# Simulated properties of Si3Sn2Se9O, polymorph F2 (part 1 of 2)

The nominal charges in Si3Sn2Se9O are Si +4, Sn +4, Se -2 and O -2. A structure search gave the polymorphs and their orderings their names. “The learned potential” is the interatomic potential of that search. PET-MAD and PET-OMat are open learned potentials, and are named wherever they're used. Our DFT code, like VASP, is a plane-wave DFT code. These logs supplement a report on the compound, whose other calculations supply the inputs that aren't derived here.

F2-1, one ordering of polymorph F2, as relaxed in r²SCAN+rVV10 with no U, in fractional coordinates:
C2; a 18.527, b 9.376, c 18.537, α 90.0, β 90.3, γ 90.0
Si 4c 0.852 0.127 0.045
Si 4c 0.750 0.633 0.256
Si 4c 0.630 0.087 0.472
Si 2a 0.000 0.884 0.000
Si 4c 0.533 0.672 0.627
Si 4c 0.956 0.645 0.849
Si 2b 0.000 0.384 0.500
Sn 4c 0.698 0.393 0.587
Sn 4c 0.595 0.373 0.311
Sn 4c 0.903 0.376 0.205
Sn 4c 0.801 0.389 0.898
Se 4c 0.756 0.014 0.994
Se 4c 0.638 0.580 0.669
Se 4c 0.802 0.235 0.143
Se 4c 0.512 0.261 0.756
Se 4c 0.659 0.007 0.692
Se 4c 0.553 0.523 0.418
Se 4c 0.700 0.769 0.343
Se 4c 0.905 0.249 0.955
Se 4c 0.946 0.000 0.094
Se 4c 0.587 0.246 0.553
Se 4c 0.802 0.752 0.163
Se 4c 0.955 0.514 0.099
Se 4c 0.841 0.000 0.793
Se 4c 0.988 0.267 0.730
Se 4c 0.678 0.188 0.371
Se 4c 0.861 0.532 0.797
Se 4c 0.727 0.971 0.522
Se 4c 0.907 0.766 0.944
O 4c 0.560 0.982 0.460
O 4c 0.541 0.787 0.560
Si has 4 Se/O at 1.63–2.29 Å; Sn has 4 Se at 2.55–2.57 Å.
By those neighbours, the Si polyhedra share corners with one another and form isolated groups; no two Sn share an anion. All the bonds between cations and anions together form a three-dimensional network.

A calculation below may use another cell or other axes, or relax the structure again.

## Charges and bonding of Si3Sn2Se9O in polymorph F2

Values are for ordering F2-1 (C2) alone. It stands for 100% of this polymorph's weight at 300 K, which includes any orderings that have no DFT of their own.

Bader's analysis divides space at the surfaces across which the electron density has no gradient, so that each nucleus has a basin. The basins were found in the density of all electrons, rebuilt from the projector-augmented waves, with the weights of Yu and Trinkle in critic2. The smooth valence density was then added up in them, since a grid can't resolve the cusps at the nuclei.

The cell has 60 atoms, and these vectors in Å, which fix the axes x, y and z and all fractional coordinates: a₁ = (0.0000, -9.3755, 0.0000); a₂ = (-9.2635, 4.6878, 0.0016); a₃ = (0.1006, 0.0000, -18.5372). The density is that of r²SCAN+rVV10 in VASP at 600 eV, on a 2×2×1 mesh of k-points, and is tabulated on a grid of 144×150×270 points.

```
       N       E                     dE             d eps       ncg     rms          rms(c)
DAV:   1    -0.872379059661E+03   -0.87238E+03   -0.98866E+00  2904   0.144E+01    0.588E+00
DAV:   2    -0.872283411779E+03    0.95648E-01   -0.87698E-01  3040   0.647E+00    0.438E+00
DAV:   3    -0.872319555184E+03   -0.36143E-01   -0.69058E-01  3048   0.304E+00    0.907E-01
DAV:   4    -0.872292397465E+03    0.27158E-01   -0.17080E-01  2968   0.222E+00    0.613E-01
DAV:   5    -0.872290496700E+03    0.19008E-02   -0.33573E-02  2952   0.773E-01    0.208E-01
DAV:   6    -0.872290557971E+03   -0.61271E-04   -0.39480E-03  2888   0.261E-01    0.142E-01
DAV:   7    -0.872290067229E+03    0.49074E-03   -0.84835E-04  2824   0.143E-01    0.926E-02
DAV:   8    -0.872290262940E+03   -0.19571E-03   -0.83146E-05  1568   0.784E-02    0.233E-02
DAV:   9    -0.872290125431E+03    0.13751E-03   -0.17141E-05  1288   0.519E-02    0.168E-02
DAV:  10    -0.872290152879E+03   -0.27448E-04   -0.14221E-05  1272   0.599E-02    0.319E-03
DAV:  11    -0.872290157034E+03   -0.41547E-05   -0.13549E-05  1272   0.372E-02
   1 F= -.87229016E+03 E0= -.87229016E+03  d E =-.205616E-19
```

This is critic2's table, with the atoms in order of atomic number. Volumes are in bohr³, each of 0.14818 Å³. The last column has the valence electrons in each basin, and the columns cp, ncp and mult, which label the sites, aren't used. Nor are Pop and Lap, the sums of the whole density and its Laplacian, which the cusps spoil.

```
* Integrated atomic properties
# Integrable properties 1 to 4
# Id   cp   ncp   Name  Z   mult     Volume            Pop             Lap          electrons
  1    1    1      O    8   --   1.29931066E+02  9.78976900E+00  1.09761144E+00  7.63480229E+00
  2    2    2      O    8   --   1.26369905E+02  9.66575119E+00 -1.79576700E-02  7.63788502E+00
  3    3    1      O    8   --   1.30122773E+02  9.71278604E+00  2.40180174E+00  7.63557999E+00
  4    4    2      O    8   --   1.26387509E+02  9.63123336E+00  1.32887608E+00  7.63785109E+00
  5    5    3      Si   14  --   5.92278970E+01  1.18330809E+01 -1.42463184E-01  1.89634662E+00
  6    6    4      Si   14  --   5.93133404E+01  1.32644307E+01  4.82313036E-01  1.87977356E+00
  7    7    5      Si   14  --   4.82152538E+01  1.14015365E+01 -3.27031459E-01  1.55306214E+00
  8    8    6      Si   14  --   6.13280901E+01  1.25505446E+01  8.12730891E-01  1.94555125E+00
  9    9    7      Si   14  --   4.82036910E+01  1.14668479E+01 -4.76362678E-01  1.54383073E+00
  10   10   8      Si   14  --   5.96061990E+01  1.18689053E+01  1.16436264E+00  1.91115069E+00
  11   11   5      Si   14  --   4.82003707E+01  1.15799819E+01 -3.74091533E+00  1.55300691E+00
  12   12   4      Si   14  --   5.93000383E+01  1.32643734E+01 -9.27292041E-03  1.87952128E+00
  13   13   3      Si   14  --   5.92245032E+01  1.17153231E+01 -1.57892632E-01  1.89620909E+00
  14   14   9      Si   14  --   2.00591545E+01  1.10236774E+01  1.39690003E+00  7.45115272E-01
  15   15   8      Si   14  --   5.96208349E+01  1.22894418E+01 -6.79760243E-01  1.91187092E+00
  16   16   7      Si   14  --   4.82105508E+01  1.19704174E+01  7.39230495E-01  1.54397382E+00
  17   17   10     Se   34  --   2.34484842E+02  3.39947476E+01  5.20526630E+00  6.83543196E+00
  18   18   11     Se   34  --   2.58013375E+02  3.34759456E+01  1.39517058E+00  6.88002168E+00
  19   19   12     Se   34  --   2.38111202E+02  3.32776395E+01 -2.90202466E+00  6.84406504E+00
  20   20   13     Se   34  --   2.43780660E+02  3.39596258E+01  1.48798069E+00  6.82695919E+00
  21   21   14     Se   34  --   2.34562267E+02  3.66553237E+01 -2.69942425E+00  6.85113903E+00
  22   22   15     Se   34  --   2.35112643E+02  4.61443829E+01 -5.34669709E-01  6.86143794E+00
  23   23   16     Se   34  --   2.39227730E+02  3.34086669E+01  6.22902271E-01  6.85223154E+00
  24   24   17     Se   34  --   2.31360239E+02  3.34299733E+01 -7.01673529E+00  6.83796825E+00
  25   25   18     Se   34  --   2.35264774E+02  3.38944645E+01  7.12266392E-01  7.03725434E+00
  26   26   19     Se   34  --   2.30674987E+02  3.48810666E+01 -6.79332377E-01  6.86110643E+00
  27   27   20     Se   34  --   2.40543957E+02  3.50532184E+01  6.73373639E-01  6.83923771E+00
  28   28   21     Se   34  --   2.29177075E+02  3.33414589E+01 -3.73705209E-01  6.83348620E+00
  29   29   22     Se   34  --   2.39206903E+02  3.62866413E+01 -2.29891124E+00  6.83127426E+00
  30   30   23     Se   34  --   2.49003575E+02  3.36182698E+01 -1.05426587E+00  6.84920514E+00
  31   31   24     Se   34  --   2.40744654E+02  3.34682251E+01 -9.72114582E-01  6.88113462E+00
  32   32   25     Se   34  --   2.29764539E+02  3.36102286E+01  3.61439301E+00  6.83503267E+00
  33   33   26     Se   34  --   2.52034385E+02  3.38865465E+01  3.75834771E-01  6.83323787E+00
  34   34   27     Se   34  --   2.32357690E+02  4.12805347E+01  4.51175759E+00  7.03254211E+00
  35   35   26     Se   34  --   2.51869382E+02  3.81273956E+01 -8.12619662E-01  6.83260698E+00
  36   36   25     Se   34  --   2.29854407E+02  3.42990896E+01  1.06399895E+00  6.83571036E+00
  37   37   24     Se   34  --   2.40690322E+02  3.34580341E+01 -1.28785753E+00  6.88145777E+00
  38   38   23     Se   34  --   2.49034078E+02  3.38346101E+01 -2.35598999E+00  6.84911197E+00
  39   39   22     Se   34  --   2.39076834E+02  3.61565984E+01  2.15973479E-01  6.83070982E+00
  40   40   21     Se   34  --   2.29263480E+02  3.33545966E+01 -8.96429186E-01  6.83417912E+00
  41   41   20     Se   34  --   2.40558676E+02  3.37886550E+01  7.66124335E-01  6.83946397E+00
  42   42   19     Se   34  --   2.30606868E+02  3.49856093E+01 -3.86013351E-01  6.86063867E+00
  43   43   18     Se   34  --   2.35137879E+02  3.37763951E+01  3.18822666E-01  7.03661623E+00
  44   44   17     Se   34  --   2.31386423E+02  3.34552940E+01  1.01814830E-01  6.83847924E+00
  45   45   16     Se   34  --   2.39227194E+02  3.43653857E+01  1.83752892E+00  6.85214955E+00
  46   46   15     Se   34  --   2.35002208E+02  3.43805894E+01  2.39721710E-01  6.86084858E+00
  47   47   14     Se   34  --   2.34692981E+02  3.63874722E+01 -1.05555154E+00  6.85158547E+00
  48   48   13     Se   34  --   2.43740810E+02  3.39372313E+01  1.36396435E+00  6.82682091E+00
  49   49   12     Se   34  --   2.38113441E+02  3.34149381E+01 -1.17981750E+00  6.84386835E+00
  50   50   11     Se   34  --   2.57862167E+02  3.34551002E+01  1.03101794E+00  6.87932169E+00
  51   51   10     Se   34  --   2.34574046E+02  3.40061562E+01  7.05609848E-02  6.83596051E+00
  52   52   27     Se   34  --   2.32374774E+02  3.64537594E+01  2.57398690E-01  7.03240216E+00
  53   53   28     Sn   50  --   1.43720884E+02  4.68493292E+01  4.39527487E-02  1.27378882E+01
  54   54   29     Sn   50  --   1.44095905E+02  4.77551230E+01 -1.75943575E-01  1.27391659E+01
  55   55   30     Sn   50  --   1.39330602E+02  4.77403949E+01 -6.72173315E-02  1.27463661E+01
  56   56   31     Sn   50  --   1.40188097E+02  4.67908773E+01 -1.47071937E+00  1.27514584E+01
  57   57   31     Sn   50  --   1.40189177E+02  4.67943097E+01 -1.21194834E+00  1.27514461E+01
  58   58   30     Sn   50  --   1.39356126E+02  4.90449362E+01 -9.61832356E-01  1.27464515E+01
  59   59   29     Sn   50  --   1.44061194E+02  4.74657047E+01  1.16133764E+00  1.27390274E+01
  60   60   28     Sn   50  --   1.43752784E+02  4.68026246E+01 -5.50209787E-01  1.27379693E+01
------------------------------------------------------------------------------------------------
  Sum                            1.08645074E+04  1.81757527E+03 -1.18830501E-11  4.00000001E+02
```

critic2 took 28.2 s, reading the grids included, with 16 threads (AMD EPYC).

The basins hold 400.000 of the cell's 400 valence electrons, and fill 1609.95 of its 1609.95 Å³. An atom's charge is the valence count that the calculation gives it, less the electrons N in its basin. Its radius is that of a sphere of the basin's volume.

| Site | Atoms | Fractional position | Valence | N | Charge (e) | Volume (Å³) | Radius (Å) |
| --- | --- | --- | --- | --- | --- | --- | --- |
| Si1 | 2 | 0.021 0.296 0.955 | 4 | 1.896 | +2.104 | 8.78 | 1.28 |
| Si2 | 2 | 0.617 0.500 0.744 | 4 | 1.880 | +2.120 | 8.79 | 1.28 |
| Si3 | 2 | 0.283 0.740 0.528 | 4 | 1.553 | +2.447 | 7.14 | 1.19 |
| Si4 | 1 | 0.116 0.000 0.000 | 4 | 1.946 | +2.054 | 9.09 | 1.29 |
| Si5 | 2 | 0.795 0.935 0.373 | 4 | 1.544 | +2.456 | 7.14 | 1.19 |
| Si6 | 2 | 0.399 0.087 0.151 | 4 | 1.912 | +2.088 | 8.83 | 1.28 |
| Si7 | 1 | 0.616 0.000 0.500 | 4 | 0.745 | +3.255 | 2.97 | 0.89 |
| Sn1 | 2 | 0.909 0.604 0.413 | 14 | 12.738 | +1.262 | 21.30 | 1.72 |
| Sn2 | 2 | 0.033 0.811 0.689 | 14 | 12.739 | +1.261 | 21.35 | 1.72 |
| Sn3 | 2 | 0.721 0.194 0.795 | 14 | 12.746 | +1.254 | 20.65 | 1.70 |
| Sn4 | 2 | 0.810 0.397 0.102 | 14 | 12.751 | +1.249 | 20.77 | 1.71 |
| Se1 | 2 | 0.230 0.487 0.006 | 6 | 6.836 | -0.836 | 34.75 | 2.02 |
| Se2 | 2 | 0.782 0.724 0.331 | 6 | 6.880 | -0.880 | 38.22 | 2.09 |
| Se3 | 2 | 0.962 0.395 0.857 | 6 | 6.844 | -0.844 | 35.28 | 2.03 |
| Se4 | 2 | 0.228 0.977 0.244 | 6 | 6.827 | -0.827 | 36.12 | 2.05 |
| Se5 | 2 | 0.334 0.682 0.308 | 6 | 6.851 | -0.851 | 34.77 | 2.02 |
| Se6 | 2 | 0.924 0.894 0.582 | 6 | 6.861 | -0.861 | 34.83 | 2.03 |
| Se7 | 2 | 0.531 0.599 0.657 | 6 | 6.852 | -0.852 | 35.45 | 2.04 |
| Se8 | 2 | 0.845 0.190 0.045 | 6 | 6.838 | -0.838 | 34.29 | 2.02 |
| Se9 | 2 | 0.054 0.108 0.906 | 6 | 7.037 | -1.037 | 34.85 | 2.03 |
| Se10 | 2 | 0.167 0.826 0.447 | 6 | 6.861 | -0.861 | 34.18 | 2.01 |
| Se11 | 2 | 0.446 0.396 0.837 | 6 | 6.839 | -0.839 | 35.65 | 2.04 |
| Se12 | 2 | 0.531 0.090 0.901 | 6 | 6.834 | -0.834 | 33.97 | 2.01 |
| Se13 | 2 | 0.159 0.318 0.207 | 6 | 6.831 | -0.831 | 35.44 | 2.04 |
| Se14 | 2 | 0.745 0.025 0.270 | 6 | 6.849 | -0.849 | 36.90 | 2.07 |
| Se15 | 2 | 0.134 0.643 0.628 | 6 | 6.881 | -0.881 | 35.67 | 2.04 |
| Se16 | 2 | 0.608 0.279 0.203 | 6 | 6.835 | -0.835 | 34.05 | 2.01 |
| Se17 | 2 | 0.302 0.546 0.478 | 6 | 6.833 | -0.833 | 37.34 | 2.07 |
| Se18 | 2 | 0.327 0.186 0.056 | 6 | 7.032 | -1.032 | 34.43 | 2.02 |
| O1 | 2 | 0.458 0.879 0.540 | 6 | 7.635 | -1.635 | 19.27 | 1.66 |
| O2 | 2 | 0.672 0.918 0.440 | 6 | 7.638 | -1.638 | 18.73 | 1.65 |

For an error bar the charges were found again in r²SCAN with lighter settings: 500 eV, a 2×2×1 mesh, a grid of 120×128×240 points and no rVV10.

```
* Integrated atomic properties
# Integrable properties 1 to 4
# Id   cp   ncp   Name  Z   mult     Volume            Pop             Lap          electrons
  1    1    1      O    8   --   1.29499247E+02  9.60505315E+00 -1.24262402E+00  7.62970500E+00
  2    2    2      O    8   --   1.26471979E+02  9.58857062E+00  1.29290417E+00  7.63503267E+00
  3    3    1      O    8   --   1.29815528E+02  9.59966816E+00 -5.73680499E+00  7.63099365E+00
  4    4    2      O    8   --   1.26569574E+02  9.58313379E+00  8.68940044E-01  7.63502638E+00
  5    5    3      Si   14  --   5.96770508E+01  1.18867645E+01  3.21523168E-01  1.90815617E+00
  6    6    4      Si   14  --   5.96878840E+01  1.21880403E+01  7.42303510E-01  1.89035328E+00
  7    7    5      Si   14  --   4.85726784E+01  1.18573170E+01  1.55484896E-01  1.56331048E+00
  8    8    6      Si   14  --   6.17719168E+01  1.55613216E+01  8.48700678E-01  1.95844985E+00
  9    9    7      Si   14  --   4.86510278E+01  1.11041787E+01  1.41820525E-01  1.55515545E+00
  10   10   8      Si   14  --   6.00452847E+01  1.19704915E+01 -8.07136639E-02  1.92313331E+00
  11   11   5      Si   14  --   4.85534487E+01  1.18576006E+01 -1.65101445E+00  1.56323427E+00
  12   12   4      Si   14  --   5.96595247E+01  1.21870132E+01  8.37010716E-01  1.88960798E+00
  13   13   3      Si   14  --   5.96791574E+01  1.32396027E+01  2.27368870E-01  1.90819568E+00
  14   14   9      Si   14  --   2.02424871E+01  1.31563032E+01  5.96275921E+00  7.51568799E-01
  15   15   8      Si   14  --   6.00459227E+01  1.16576829E+01 -4.46976269E-02  1.92326660E+00
  16   16   7      Si   14  --   4.86576959E+01  1.12284906E+01 -7.91080219E-02  1.55505714E+00
  17   17   10     Se   34  --   2.34317836E+02  3.32144895E+01 -9.06641848E-01  6.82978850E+00
  18   18   11     Se   34  --   2.57545454E+02  3.33985943E+01  1.00964295E+00  6.87470873E+00
  19   19   12     Se   34  --   2.38002118E+02  3.33471826E+01 -9.64235587E-01  6.84105412E+00
  20   20   13     Se   34  --   2.43697475E+02  3.34313192E+01  2.68520569E+00  6.82414847E+00
  21   21   14     Se   34  --   2.34438771E+02  3.62330634E+01 -2.83201461E+00  6.84624477E+00
  22   22   15     Se   34  --   2.34948395E+02  3.33343681E+01 -6.01136543E-01  6.85574331E+00
  23   23   16     Se   34  --   2.39093436E+02  3.36059468E+01  3.44879437E-01  6.84887726E+00
  24   24   17     Se   34  --   2.31162970E+02  3.39581917E+01 -6.15146086E-01  6.83438868E+00
  25   25   18     Se   34  --   2.35000210E+02  3.34316250E+01 -3.65204797E-01  7.03048291E+00
  26   26   19     Se   34  --   2.30571874E+02  3.41915196E+01 -1.55383698E+00  6.85795076E+00
  27   27   20     Se   34  --   2.40470072E+02  3.35130344E+01  2.78952631E-02  6.83676613E+00
  28   28   21     Se   34  --   2.28987519E+02  3.33134523E+01 -5.98735789E-01  6.82782616E+00
  29   29   22     Se   34  --   2.39012502E+02  3.38080520E+01 -1.67167880E+00  6.82648335E+00
  30   30   23     Se   34  --   2.48896831E+02  3.37875403E+01 -1.26017500E+00  6.84631902E+00
  31   31   24     Se   34  --   2.40848179E+02  3.43127513E+01 -9.33664973E-01  6.87861760E+00
  32   32   25     Se   34  --   2.29522489E+02  3.36339582E+01 -1.12469843E+00  6.82974327E+00
  33   33   26     Se   34  --   2.52167309E+02  3.46948896E+01 -8.21576749E-01  6.82895203E+00
  34   34   27     Se   34  --   2.32158695E+02  3.34872953E+01 -3.47209893E-01  7.02691289E+00
  35   35   26     Se   34  --   2.51839113E+02  3.40289776E+01  9.93441485E-01  6.82769290E+00
  36   36   25     Se   34  --   2.29671927E+02  3.33161698E+01  1.68581134E-01  6.83091614E+00
  37   37   24     Se   34  --   2.40747984E+02  3.45921105E+01  3.81448060E-02  6.87894599E+00
  38   38   23     Se   34  --   2.48958904E+02  3.34824249E+01 -6.21176546E-01  6.84673187E+00
  39   39   22     Se   34  --   2.38792083E+02  3.36990233E+01 -5.26815102E-01  6.82536046E+00
  40   40   21     Se   34  --   2.29121950E+02  3.32670940E+01 -4.60917540E-02  6.82860433E+00
  41   41   20     Se   34  --   2.40506984E+02  3.45755991E+01  7.59571181E-01  6.83756875E+00
  42   42   19     Se   34  --   2.30457506E+02  3.38720227E+01  4.90933225E+00  6.85743996E+00
  43   43   18     Se   34  --   2.34793197E+02  3.34199112E+01  1.12271594E+00  7.02976999E+00
  44   44   17     Se   34  --   2.31192328E+02  3.55768112E+01  8.27221969E-01  6.83463607E+00
  45   45   16     Se   34  --   2.39092744E+02  3.33009536E+01  1.50792485E+00  6.84870588E+00
  46   46   15     Se   34  --   2.34773806E+02  3.34609551E+01 -2.39332219E-01  6.85488618E+00
  47   47   14     Se   34  --   2.34662579E+02  3.34506289E+01 -8.00078446E-01  6.84723193E+00
  48   48   13     Se   34  --   2.43630658E+02  3.40456499E+01  1.15873457E+00  6.82391348E+00
  49   49   12     Se   34  --   2.38010717E+02  3.36455033E+01  1.48504888E+00  6.84098592E+00
  50   50   11     Se   34  --   2.57268699E+02  3.33503028E+01 -1.80925958E-01  6.87341723E+00
  51   51   10     Se   34  --   2.34470716E+02  3.32511040E+01  4.80034865E-01  6.83087270E+00
  52   52   27     Se   34  --   2.32194000E+02  3.37992185E+01 -3.16719663E-01  7.02713032E+00
  53   53   28     Sn   50  --   1.43744225E+02  4.83024446E+01  7.89487075E-01  1.27421031E+01
  54   54   29     Sn   50  --   1.44371721E+02  4.78044850E+01 -1.06265611E-01  1.27446665E+01
  55   55   30     Sn   50  --   1.39558369E+02  4.72056833E+01  3.85532745E-02  1.27519123E+01
  56   56   31     Sn   50  --   1.40242812E+02  4.69151244E+01 -5.87834699E-01  1.27562669E+01
  57   57   31     Sn   50  --   1.40244005E+02  4.64367663E+01 -2.67877073E-01  1.27562400E+01
  58   58   30     Sn   50  --   1.39601467E+02  4.92391988E+01 -6.46192280E-01  1.27520629E+01
  59   59   29     Sn   50  --   1.44311705E+02  4.66287432E+01  6.32014733E-01  1.27444543E+01
  60   60   28     Sn   50  --   1.43804667E+02  4.74497185E+01 -2.60701794E+00  1.27422315E+01
------------------------------------------------------------------------------------------------
  Sum                            1.08645074E+04  1.78308513E+03 -2.42055265E-11  4.00000002E+02
```

critic2 took 12.6 s, reading the grids included, with 16 threads (AMD EPYC).

Then they were found with those settings in the hybrid HSE06.

```
       N       E                     dE             d eps       ncg     rms          rms(c)
DAV:   1    -0.338580286519E+03   -0.33858E+03   -0.94336E+00  2512   0.125E+01    0.231E+00
DAV:   2    -0.338714626586E+03   -0.13434E+00   -0.10160E+00  2832   0.325E+00    0.242E+00
DAV:   3    -0.338709401777E+03    0.52248E-02   -0.51005E-02  2448   0.113E+00    0.200E+00
DAV:   4    -0.338705106028E+03    0.42957E-02   -0.16444E-02  2080   0.403E-01    0.154E+00
DAV:   5    -0.338704686809E+03    0.41922E-03   -0.10252E-02  1728   0.416E-01    0.119E+00
DAV:   6    -0.338704849450E+03   -0.16264E-03   -0.25588E-03  1216   0.367E-01    0.909E-01
DAV:   7    -0.338705287886E+03   -0.43844E-03   -0.47833E-03  1120   0.381E-01    0.683E-01
DAV:   8    -0.338705548999E+03   -0.26111E-03   -0.13642E-03   944   0.371E-01    0.515E-01
DAV:   9    -0.338705713171E+03   -0.16417E-03   -0.97458E-04   864   0.355E-01    0.387E-01
DAV:  10    -0.338705856239E+03   -0.14307E-03   -0.93342E-04   864   0.374E-01    0.292E-01
DAV:  11    -0.338705986237E+03   -0.13000E-03   -0.87163E-04   864   0.338E-01    0.219E-01
DAV:  12    -0.338706098642E+03   -0.11241E-03   -0.77189E-04   864   0.344E-01    0.165E-01
DAV:  13    -0.338706193825E+03   -0.95183E-04   -0.67097E-04   864   0.301E-01    0.124E-01
DAV:  14    -0.338706272107E+03   -0.78282E-04   -0.56538E-04   864   0.297E-01
   1 F= -.33870627E+03 E0= -.33870627E+03  d E =-.241643E-21
```

```
* Integrated atomic properties
# Integrable properties 1 to 4
# Id   cp   ncp   Name  Z   mult     Volume            Pop             Lap          electrons
  1    1    1      O    8   --   1.29372626E+02  9.60256889E+00 -1.15104839E+00  7.62729071E+00
  2    2    2      O    8   --   1.26239862E+02  9.58602944E+00  1.24258805E+00  7.63253162E+00
  3    3    1      O    8   --   1.29680701E+02  9.59709737E+00 -5.64478123E+00  7.62850170E+00
  4    4    2      O    8   --   1.26360507E+02  9.58062347E+00  7.78601910E-01  7.63255901E+00
  5    5    3      Si   14  --   5.97422423E+01  1.19004184E+01  3.47336064E-01  1.92183299E+00
  6    6    4      Si   14  --   5.98441078E+01  1.22035388E+01  7.21226749E-01  1.90586660E+00
  7    7    5      Si   14  --   4.87348896E+01  1.18718606E+01  1.85849212E-01  1.57779840E+00
  8    8    6      Si   14  --   6.17522309E+01  1.55723500E+01  8.27795746E-01  1.96948055E+00
  9    9    7      Si   14  --   4.88113753E+01  1.11193505E+01  2.03351318E-01  1.57025852E+00
  10   10   8      Si   14  --   6.00982669E+01  1.19834226E+01  1.08541144E-01  1.93610887E+00
  11   11   5      Si   14  --   4.87205297E+01  1.18722855E+01 -1.53080613E+00  1.57786348E+00
  12   12   4      Si   14  --   5.98119841E+01  1.22023439E+01  8.13037477E-01  1.90495544E+00
  13   13   3      Si   14  --   5.97447616E+01  1.32532619E+01  3.68036967E-01  1.92185971E+00
  14   14   9      Si   14  --   2.04825674E+01  1.31735054E+01  5.84998248E+00  7.68078480E-01
  15   15   8      Si   14  --   6.00991395E+01  1.16706143E+01  4.42098955E-02  1.93624708E+00
  16   16   7      Si   14  --   4.88177882E+01  1.12436149E+01 -1.84232495E-01  1.57011187E+00
  17   17   10     Se   34  --   2.34449225E+02  3.32137718E+01 -9.51557720E-01  6.82900837E+00
  18   18   11     Se   34  --   2.57680134E+02  3.33963895E+01  8.83001269E-01  6.87250162E+00
  19   19   12     Se   34  --   2.38160641E+02  3.33469717E+01 -9.68562808E-01  6.84080612E+00
  20   20   13     Se   34  --   2.43885749E+02  3.34308383E+01  2.11954911E+00  6.82367573E+00
  21   21   14     Se   34  --   2.34671030E+02  3.62336192E+01 -2.54732199E+00  6.84671429E+00
  22   22   15     Se   34  --   2.35272822E+02  3.33331421E+01 -6.48476001E-01  6.85445417E+00
  23   23   16     Se   34  --   2.39332475E+02  3.36053576E+01  2.11801677E-01  6.84826666E+00
  24   24   17     Se   34  --   2.31321268E+02  3.39575059E+01 -3.29179430E-01  6.83360393E+00
  25   25   18     Se   34  --   2.35057602E+02  3.34273269E+01 -5.69008274E-01  7.02614610E+00
  26   26   19     Se   34  --   2.30832091E+02  3.41900086E+01 -1.47778639E+00  6.85631897E+00
  27   27   20     Se   34  --   2.40617243E+02  3.35126498E+01 -4.76486641E-02  6.83634035E+00
  28   28   21     Se   34  --   2.29129002E+02  3.33127005E+01 -5.62208924E-01  6.82697977E+00
  29   29   22     Se   34  --   2.39176547E+02  3.38075127E+01 -1.60353528E+00  6.82592239E+00
  30   30   23     Se   34  --   2.49013401E+02  3.37854226E+01 -1.33825820E+00  6.84405081E+00
  31   31   24     Se   34  --   2.40925217E+02  3.43116390E+01 -7.96402411E-01  6.87742274E+00
  32   32   25     Se   34  --   2.29665469E+02  3.36343055E+01 -1.06926708E+00  6.82999031E+00
  33   33   26     Se   34  --   2.52377966E+02  3.46926311E+01 -9.53172702E-01  6.82660422E+00
  34   34   27     Se   34  --   2.32228617E+02  3.34833821E+01 -2.25569418E-01  7.02291567E+00
  35   35   26     Se   34  --   2.52021195E+02  3.40267095E+01  1.01323619E+00  6.82533743E+00
  36   36   25     Se   34  --   2.29817588E+02  3.33166159E+01 -1.67992920E-02  6.83124910E+00
  37   37   24     Se   34  --   2.40816260E+02  3.45908738E+01  6.40608137E-02  6.87761230E+00
  38   38   23     Se   34  --   2.49079379E+02  3.34804211E+01 -5.59396434E-01  6.84458544E+00
  39   39   22     Se   34  --   2.38954020E+02  3.36984634E+01 -4.32587333E-01  6.82473382E+00
  40   40   21     Se   34  --   2.29262058E+02  3.32662890E+01  3.24671429E-02  6.82770867E+00
  41   41   20     Se   34  --   2.40655793E+02  3.45753527E+01  6.94217889E-01  6.83724628E+00
  42   42   19     Se   34  --   2.30713401E+02  3.38704730E+01  4.42567931E+00  6.85577942E+00
  43   43   18     Se   34  --   2.34840252E+02  3.34152249E+01  9.73836974E-01  7.02505604E+00
  44   44   17     Se   34  --   2.31350002E+02  3.55760701E+01  1.06182984E+00  6.83384338E+00
  45   45   16     Se   34  --   2.39332132E+02  3.33003155E+01  1.37377094E+00  6.84804010E+00
  46   46   15     Se   34  --   2.35102367E+02  3.34597927E+01 -2.18775249E-01  6.85365716E+00
  47   47   14     Se   34  --   2.34894689E+02  3.34511269E+01 -6.26290306E-01  6.84765173E+00
  48   48   13     Se   34  --   2.43814048E+02  3.40450151E+01  1.27905510E+00  6.82329156E+00
  49   49   12     Se   34  --   2.38171091E+02  3.36453545E+01  1.55270235E+00  6.84080770E+00
  50   50   11     Se   34  --   2.57393227E+02  3.33480776E+01 -7.99052747E-02  6.87117799E+00
  51   51   10     Se   34  --   2.34601181E+02  3.32503439E+01  2.11607094E-01  6.83005697E+00
  52   52   27     Se   34  --   2.32261498E+02  3.37952122E+01 -4.29993988E-01  7.02304374E+00
  53   53   28     Sn   50  --   1.42845423E+02  4.82875628E+01  7.76890077E-01  1.27275063E+01
  54   54   29     Sn   50  --   1.43506905E+02  4.77895103E+01  1.23371858E-02  1.27299433E+01
  55   55   30     Sn   50  --   1.38808324E+02  4.71916143E+01 -5.24764060E-02  1.27382807E+01
  56   56   31     Sn   50  --   1.39474222E+02  4.69007197E+01 -6.63055506E-01  1.27422781E+01
  57   57   31     Sn   50  --   1.39474909E+02  4.64223556E+01 -3.01986615E-01  1.27422456E+01
  58   58   30     Sn   50  --   1.38851811E+02  4.92254054E+01 -5.78531870E-01  1.27384342E+01
  59   59   29     Sn   50  --   1.43446689E+02  4.66136291E+01  6.37091707E-01  1.27297354E+01
  60   60   28     Sn   50  --   1.42908869E+02  4.74347153E+01 -2.25506986E+00  1.27276326E+01
------------------------------------------------------------------------------------------------
  Sum                            1.08645074E+04  1.78308531E+03  2.13562501E-12  4.00000002E+02
```

The error bar is the root of the sum of the squares of the two changes in each element's mean. It covers the settings and the choice between these two functionals, and not the choice of how to divide space. The runs have the same k-points, so it doesn't cover those either.

| Element | First run (e) | Lighter settings (e) | HSE06 (e) | ± |
| --- | --- | --- | --- | --- |
| Si | +2.312 | +2.301 | +2.287 | 0.018 |
| Sn | +1.256 | +1.251 | +1.266 | 0.015 |
| Se | -0.868 | -0.864 | -0.862 | 0.004 |
| O | -1.637 | -1.633 | -1.630 | 0.005 |

Hirshfeld's rule divides space otherwise. It shares the density at each point among the atoms in proportion to their free, neutral densities, and usually gives smaller charges. Here it was applied to the smooth valence density of the first run.

```
* Integrated atomic properties
# Integrable properties 1 to 4
# Id   cp   ncp   Name  Z   mult     Volume            Pop             Lap          electrons
  1    1    1      O    8   --   6.86808256E+01  8.43241733E+00 -2.97369575E+00  6.25822049E+00
  2    2    2      O    8   --   6.70208397E+01  8.30516387E+00 -2.96217402E+00  6.25788577E+00
  3    3    1      O    8   --   6.86808394E+01  8.35469377E+00 -2.96330346E+00  6.25822095E+00
  4    4    2      O    8   --   6.70208584E+01  8.27066983E+00 -2.96081985E+00  6.25788542E+00
  5    5    3      Si   14  --   1.39889348E+02  1.37992470E+01  1.83234306E+00  3.82490877E+00
  6    6    4      Si   14  --   1.43953568E+02  1.52485215E+01  1.86359481E+00  3.82615742E+00
  7    7    5      Si   14  --   1.48009946E+02  1.35979059E+01  2.86819346E+00  3.73056069E+00
  8    8    6      Si   14  --   1.39172480E+02  1.44434072E+01  1.83466745E+00  3.80177057E+00
  9    9    7      Si   14  --   1.49281844E+02  1.36730757E+01  2.85810658E+00  3.73104360E+00
  10   10   8      Si   14  --   1.39121255E+02  1.38175034E+01  1.84050656E+00  3.82263614E+00
  11   11   5      Si   14  --   1.48010113E+02  1.37763902E+01  2.87833976E+00  3.73056597E+00
  12   12   4      Si   14  --   1.43953560E+02  1.52487238E+01  1.86429623E+00  3.82615736E+00
  13   13   3      Si   14  --   1.39889313E+02  1.36816304E+01  1.83146365E+00  3.82490851E+00
  14   14   9      Si   14  --   1.51737812E+02  1.37721862E+01  5.87022037E+00  3.53024695E+00
  15   15   8      Si   14  --   1.39121086E+02  1.42372932E+01  1.83848828E+00  3.82263146E+00
  16   16   7      Si   14  --   1.49282142E+02  1.41765167E+01  2.89399795E+00  3.73105788E+00
  17   17   10     Se   34  --   1.98154760E+02  3.32653225E+01 -7.21706770E-01  6.12438669E+00
  18   18   11     Se   34  --   2.11256359E+02  3.27238273E+01 -7.56522964E-01  6.14623799E+00
  19   19   12     Se   34  --   2.00106374E+02  3.25473353E+01 -7.30517245E-01  6.13210031E+00
  20   20   13     Se   34  --   2.04286864E+02  3.32413271E+01 -7.18402279E-01  6.12664413E+00
  21   21   14     Se   34  --   1.95662295E+02  3.59174701E+01 -7.47806112E-01  6.13181623E+00
  22   22   15     Se   34  --   1.94380021E+02  4.53913004E+01 -7.72509413E-01  6.12718346E+00
  23   23   16     Se   34  --   2.00080203E+02  3.26710160E+01 -7.37172213E-01  6.13299492E+00
  24   24   17     Se   34  --   1.95044348E+02  3.26995838E+01 -7.14559672E-01  6.12604108E+00
  25   25   18     Se   34  --   1.95589755E+02  3.29388564E+01 -9.20034235E-01  6.10025528E+00
  26   26   19     Se   34  --   1.92333295E+02  3.41251738E+01 -7.18177831E-01  6.12419612E+00
  27   27   20     Se   34  --   2.01147318E+02  3.43273213E+01 -7.31461568E-01  6.13144417E+00
  28   28   21     Se   34  --   1.94036100E+02  3.26116090E+01 -7.13847926E-01  6.12210501E+00
  29   29   22     Se   34  --   2.00948006E+02  3.55653805E+01 -7.33880148E-01  6.12797471E+00
  30   30   23     Se   34  --   2.06074137E+02  3.28809733E+01 -7.15422514E-01  6.13024641E+00
  31   31   24     Se   34  --   1.98323308E+02  3.27085108E+01 -7.65461482E-01  6.13988260E+00
  32   32   25     Se   34  --   1.94593482E+02  3.28847432E+01 -7.20538762E-01  6.12789608E+00
  33   33   26     Se   34  --   2.07863646E+02  3.31679454E+01 -7.04679883E-01  6.13237276E+00
  34   34   27     Se   34  --   1.92800552E+02  4.03314144E+01 -9.48162659E-01  6.10181993E+00
  35   35   26     Se   34  --   2.07863665E+02  3.74094249E+01 -7.21262597E-01  6.13237313E+00
  36   36   25     Se   34  --   1.94593382E+02  3.35729289E+01 -7.25532432E-01  6.12789535E+00
  37   37   24     Se   34  --   1.98323334E+02  3.26979964E+01 -7.67948831E-01  6.13988280E+00
  38   38   23     Se   34  --   2.06074222E+02  3.30974097E+01 -7.18701411E-01  6.13024615E+00
  39   39   22     Se   34  --   2.00948079E+02  3.54358970E+01 -7.32777192E-01  6.12797518E+00
  40   40   21     Se   34  --   1.94036139E+02  3.26240522E+01 -7.10837505E-01  6.12210416E+00
  41   41   20     Se   34  --   2.01147392E+02  3.30625319E+01 -7.26263941E-01  6.13144465E+00
  42   42   19     Se   34  --   1.92333281E+02  3.42301889E+01 -7.19855699E-01  6.12419504E+00
  43   43   18     Se   34  --   1.95589706E+02  3.28214156E+01 -9.19295295E-01  6.10025510E+00
  44   44   17     Se   34  --   1.95044371E+02  3.27243861E+01 -7.15008117E-01  6.12604117E+00
  45   45   16     Se   34  --   2.00080133E+02  3.36278138E+01 -7.41392409E-01  6.13299454E+00
  46   46   15     Se   34  --   1.94380004E+02  3.36280933E+01 -7.20421646E-01  6.12718328E+00
  47   47   14     Se   34  --   1.95662327E+02  3.56491820E+01 -7.46845619E-01  6.13181658E+00
  48   48   13     Se   34  --   2.04286818E+02  3.32190778E+01 -7.19257558E-01  6.12664359E+00
  49   49   12     Se   34  --   2.00106351E+02  3.26848309E+01 -7.29493252E-01  6.13210011E+00
  50   50   11     Se   34  --   2.11256375E+02  3.27036745E+01 -7.58175414E-01  6.14623831E+00
  51   51   10     Se   34  --   1.98154757E+02  3.32762077E+01 -7.21464094E-01  6.12438669E+00
  52   52   27     Se   34  --   1.92800590E+02  3.55047917E+01 -9.27715113E-01  6.10181993E+00
  53   53   28     Sn   50  --   2.17111477E+02  4.77897870E+01  1.09814807E+00  1.36432763E+01
  54   54   29     Sn   50  --   2.15336833E+02  4.86936060E+01  1.10208085E+00  1.36426164E+01
  55   55   30     Sn   50  --   2.08318170E+02  4.86842150E+01  1.08358500E+00  1.36543271E+01
  56   56   31     Sn   50  --   2.07393485E+02  4.77319311E+01  1.06710985E+00  1.36567559E+01
  57   57   31     Sn   50  --   2.07393483E+02  4.77353758E+01  1.07054032E+00  1.36567558E+01
  58   58   30     Sn   50  --   2.08318131E+02  4.99886698E+01  1.07930364E+00  1.36543262E+01
  59   59   29     Sn   50  --   2.15336931E+02  4.84043283E+01  1.08673667E+00  1.36426195E+01
  60   60   28     Sn   50  --   2.17111318E+02  4.77429968E+01  1.09138235E+00  1.36432722E+01
------------------------------------------------------------------------------------------------
  Sum                            1.08645074E+04  1.81757527E+03  1.07256426E-11  4.00000001E+02
```

critic2 took 34.2 s, reading the grids included, with 16 threads (AMD EPYC).

| Element | Valence | Mean N | Hirshfeld charge (e) | Bader charge (e) |
| --- | --- | --- | --- | --- |
| Si | 4 | 3.767 | +0.233 | +2.312 |
| Sn | 14 | 13.649 | +0.351 | +1.256 |
| Se | 6 | 6.127 | -0.127 | -0.868 |
| O | 6 | 6.258 | -0.258 | -1.637 |

The nominal charges are oxidation states that were assumed with the composition, and not calculated, so they need not be this structure's. Against them the mean Bader charges are Si +2.31 for +4 (58%), Sn +1.26 for +4 (31%), Se -0.87 for -2 (43%) and O -1.64 for -2 (82%).

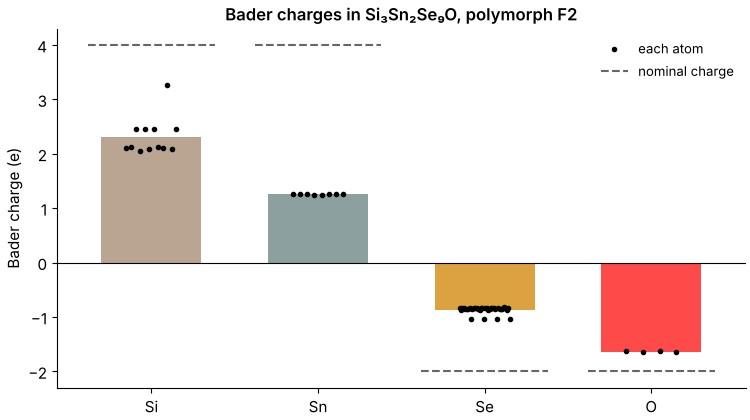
The Bader charge of each atom (dots) and each element's mean (bars), with the assumed nominal charges (dashed).

Neighbours are pairs with no third atom in the sphere that they span, and within 1.2 times either atom's nearest distance, with each distance scaled by the two covalent radii. A contact with under a fifth of the density of the densest one between the same elements is left out, as is one whose line dips twice. Along each pair's straight line the density of all electrons was interpolated, and its least value found. That lies close to the bond critical point of an unbent bond. It is low where closed shells touch, and higher where electrons are shared. Its place divides the distance into two radii.

| Pair | Distance (Å) | In the cell | Least density (e/Å³) | First radius (Å) | Second radius (Å) |
| --- | --- | --- | --- | --- | --- |
| Si7–O2 | 1.627 | 2 | 1.038 | 0.68 | 0.94 |
| Si7–O1 | 1.629 | 2 | 1.035 | 0.68 | 0.94 |
| Si5–O2 | 1.639 | 2 | 1.000 | 0.69 | 0.95 |
| Si3–O1 | 1.641 | 2 | 0.997 | 0.67 | 0.97 |
| Si6–Se12 | 2.264 | 2 | 0.643 | 0.82 | 1.45 |
| Si2–Se7 | 2.266 | 2 | 0.640 | 0.82 | 1.45 |
| Si3–Se10 | 2.266 | 2 | 0.647 | 0.82 | 1.45 |
| Si1–Se8 | 2.267 | 2 | 0.639 | 0.82 | 1.45 |
| Si2–Se5 | 2.269 | 2 | 0.636 | 0.82 | 1.45 |
| Si1–Se1 | 2.270 | 2 | 0.638 | 0.82 | 1.45 |
| Si3–Se15 | 2.271 | 2 | 0.641 | 0.82 | 1.45 |
| Si6–Se16 | 2.272 | 2 | 0.636 | 0.82 | 1.45 |
| Si5–Se2 | 2.273 | 2 | 0.638 | 0.82 | 1.45 |
| Si5–Se6 | 2.273 | 2 | 0.639 | 0.82 | 1.45 |
| Si1–Se3 | 2.274 | 2 | 0.633 | 0.82 | 1.46 |
| Si2–Se11 | 2.275 | 2 | 0.633 | 0.82 | 1.46 |
| Si5–Se14 | 2.275 | 2 | 0.642 | 0.82 | 1.46 |
| Si2–Se13 | 2.276 | 2 | 0.632 | 0.82 | 1.46 |
| Si1–Se9 | 2.284 | 2 | 0.626 | 0.82 | 1.46 |
| Si6–Se4 | 2.287 | 2 | 0.621 | 0.82 | 1.46 |
| Si4–Se18 | 2.288 | 2 | 0.625 | 0.82 | 1.46 |
| Si4–Se9 | 2.288 | 2 | 0.625 | 0.82 | 1.46 |
| Si6–Se18 | 2.291 | 2 | 0.620 | 0.82 | 1.47 |
| Si3–Se17 | 2.294 | 2 | 0.626 | 0.83 | 1.47 |
| Sn4–Se8 | 2.546 | 2 | 0.505 | 1.22 | 1.32 |
| Sn3–Se12 | 2.548 | 2 | 0.504 | 1.22 | 1.32 |
| Sn1–Se10 | 2.549 | 2 | 0.501 | 1.22 | 1.33 |
| Sn2–Se6 | 2.549 | 2 | 0.501 | 1.22 | 1.33 |
| Sn2–Se4 | 2.550 | 2 | 0.504 | 1.22 | 1.33 |
| Sn3–Se5 | 2.550 | 2 | 0.501 | 1.22 | 1.33 |
| Sn4–Se1 | 2.552 | 2 | 0.501 | 1.22 | 1.33 |
| Sn3–Se3 | 2.557 | 2 | 0.496 | 1.23 | 1.33 |
| Sn4–Se16 | 2.557 | 2 | 0.496 | 1.23 | 1.33 |
| Sn1–Se7 | 2.560 | 2 | 0.492 | 1.23 | 1.33 |
| Sn3–Se14 | 2.561 | 2 | 0.492 | 1.23 | 1.33 |
| Sn4–Se11 | 2.561 | 2 | 0.493 | 1.23 | 1.33 |
| Sn1–Se17 | 2.566 | 2 | 0.490 | 1.23 | 1.33 |
| Sn2–Se13 | 2.566 | 2 | 0.488 | 1.23 | 1.33 |
| Sn1–Se2 | 2.571 | 2 | 0.483 | 1.23 | 1.34 |
| Sn2–Se15 | 2.575 | 2 | 0.480 | 1.24 | 1.34 |

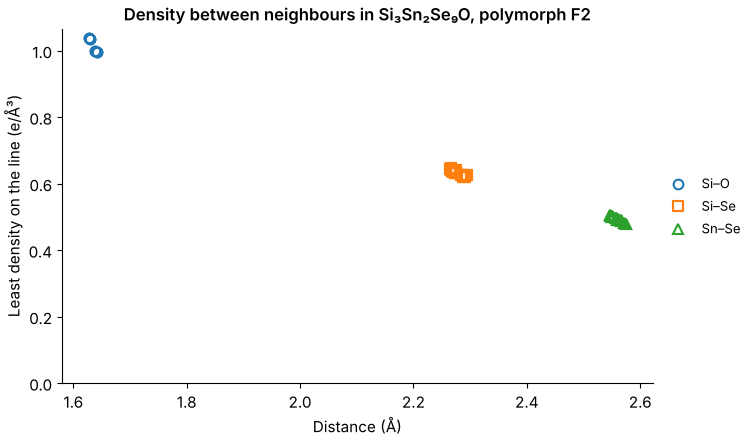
The least electron density on the straight line between each pair of neighbours, against their distance.

This is the density in e/Å³ along the densest contact of each pair of elements, against the share of the way from the first atom to the second.

| Share | Si–O, 1.63 Å | Si–Se, 2.27 Å | Sn–Se, 2.55 Å |
| --- | --- | --- | --- |
| 0.15 | 35.1 | 12.2 | 24.1 |
| 0.20 | 14.4 | 3.32 | 11.8 |
| 0.25 | 5.68 | 1.17 | 4.61 |
| 0.30 | 2.42 | 0.717 | 1.87 |
| 0.35 | 1.33 | 0.649 | 0.922 |
| 0.40 | 1.05 | 0.657 | 0.607 |
| 0.45 | 1.08 | 0.686 | 0.514 |
| 0.50 | 1.26 | 0.739 | 0.512 |
| 0.55 | 1.57 | 0.823 | 0.566 |
| 0.60 | 2.01 | 0.948 | 0.674 |
| 0.65 | 2.62 | 1.14 | 0.843 |
| 0.70 | 3.48 | 1.58 | 1.13 |
| 0.75 | 4.58 | 3.05 | 1.87 |
| 0.80 | 5.88 | 9.12 | 5.05 |
| 0.85 | 8.09 | 32.9 | 20.5 |

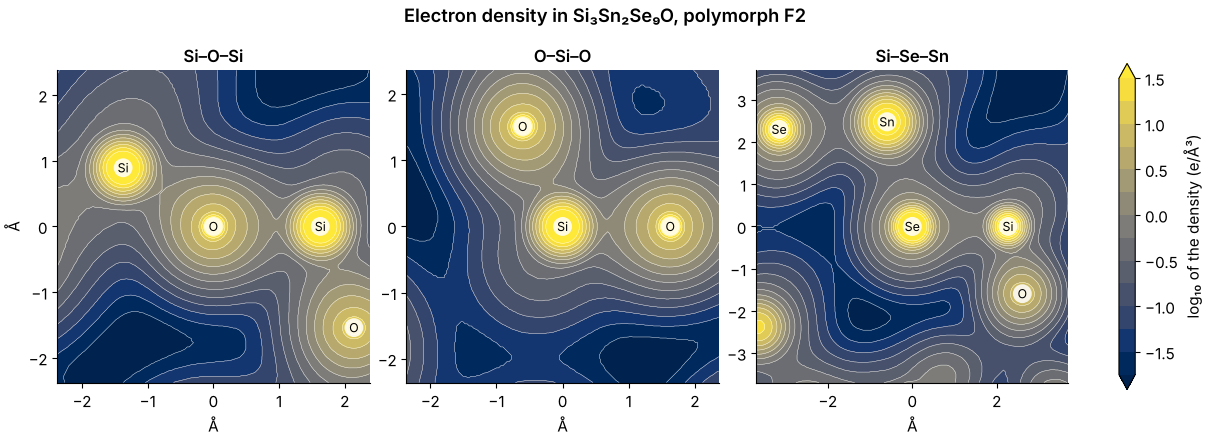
The density of all electrons in planes through Si–O–Si, O–Si–O and Si–Se–Sn, with contours a quarter of a decade apart. Atoms within 0.35 Å of a plane are labelled.

The electron localisation function, ELF, is near 1 where electrons pair, 0.5 in a uniform gas, and near 0 between closed shells. It was found from the smooth valence orbitals on a grid of 56×64×112 points, so it is only qualitative near a nucleus, and means nothing inside the cores. These are its values along the same lines.

| Share | Si–O | Si–Se | Sn–Se |
| --- | --- | --- | --- |
| 0.25 | 0.32 | 0.75 | 0.13 |
| 0.30 | 0.52 | 0.86 | 0.26 |
| 0.35 | 0.69 | 0.90 | 0.33 |
| 0.40 | 0.78 | 0.91 | 0.36 |
| 0.45 | 0.82 | 0.90 | 0.46 |
| 0.50 | 0.84 | 0.89 | 0.64 |
| 0.55 | 0.86 | 0.88 | 0.76 |
| 0.60 | 0.86 | 0.87 | 0.81 |
| 0.65 | 0.85 | 0.84 | 0.82 |
| 0.70 | 0.81 | 0.79 | 0.81 |
| 0.75 | 0.75 | 0.72 | 0.76 |

| Pair | Mean ELF where the density is least |
| --- | --- |
| Si–O | 0.78 |
| Si–Se | 0.89 |
| Sn–Se | 0.56 |

Only the outer shell of Si counts in this ELF, which raises it beside that element even where a bond is ionic. A high value there doesn't show covalent bonding.

Its maxima above 0.6 that lie over 0.45 Å from every nucleus mark bonding pairs, lone pairs, or the closed outer shell of an anion or a cation. One this close to a heavy atom can lie inside its core. In a void with almost no density the function is unreliable. Those over 0.5 Å beyond the nearest atom's covalent radius aren't listed. This is the highest beside each site.

| Nearest site | ELF | Fractional position | Distance (Å) | Next nearest | Its distance (Å) |
| --- | --- | --- | --- | --- | --- |
| Se17 | 0.94 | 0.214 0.500 0.455 | 0.85 | Si3 | 2.64 |
| Se9 | 0.94 | 0.964 0.047 0.884 | 0.90 | Si1 | 2.72 |
| Se14 | 0.94 | 0.786 0.953 0.759 | 0.92 | Si5 | 2.68 |
| Se18 | 0.94 | 0.411 0.219 0.027 | 0.88 | Si6 | 2.66 |
| Se13 | 0.94 | 0.071 0.250 0.188 | 0.88 | Si2 | 2.73 |
| Se2 | 0.94 | 0.107 0.250 0.705 | 0.92 | Si5 | 2.67 |
| Se16 | 0.94 | 0.411 0.750 0.768 | 0.88 | Si6 | 2.71 |
| Se7 | 0.94 | 0.607 0.641 0.625 | 0.88 | Si2 | 2.69 |
| Se4 | 0.94 | 0.196 0.062 0.777 | 0.88 | Si6 | 2.63 |
| Se11 | 0.94 | 0.125 0.625 0.134 | 0.83 | Si2 | 2.59 |
| Se5 | 0.94 | 0.304 0.750 0.321 | 0.91 | Si2 | 2.67 |
| Se3 | 0.94 | 0.929 0.453 0.875 | 0.86 | Si1 | 2.63 |
| Se1 | 0.94 | 0.821 0.547 0.964 | 0.86 | Si1 | 2.65 |
| Se15 | 0.93 | 0.464 0.422 0.393 | 0.91 | Si3 | 2.58 |
| Se12 | 0.93 | 0.500 0.156 0.911 | 0.87 | Si6 | 2.60 |
| Se8 | 0.93 | 0.750 0.141 0.027 | 0.87 | Si1 | 2.68 |
| Se6 | 0.93 | 0.018 0.188 0.429 | 0.92 | Si5 | 2.71 |
| Se10 | 0.93 | 0.232 0.859 0.411 | 0.87 | Si3 | 2.66 |
| Si5 | 0.91 | 0.946 0.156 0.634 | 0.93 | Se2 | 1.37 |
| Si3 | 0.91 | 0.232 0.719 0.571 | 0.90 | Se15 | 1.39 |
| Si4 | 0.90 | 0.036 0.953 0.036 | 0.96 | Se9 | 1.34 |
| Si1 | 0.90 | 0.821 0.781 0.062 | 0.95 | Se9 | 1.34 |
| Si6 | 0.90 | 0.232 0.875 0.884 | 0.93 | Se18 | 1.38 |
| Si2 | 0.90 | 0.714 0.578 0.759 | 0.94 | Se13 | 1.34 |
| O1 | 0.87 | 0.464 0.891 0.571 | 0.59 | Si3 | 1.89 |
| O2 | 0.87 | 0.625 0.859 0.438 | 0.57 | Si5 | 1.86 |

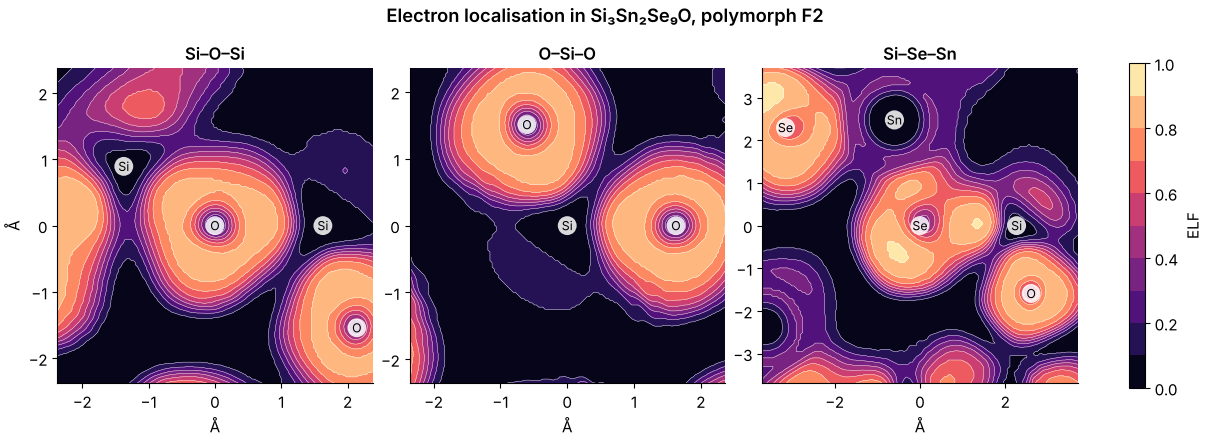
The electron localisation function of the valence electrons in planes through Si–O–Si, O–Si–O and Si–Se–Sn. Atoms within 0.35 Å of a plane are labelled, and values inside their cores mean nothing. Any specks or ragged edges where the density is low are numerical noise.

VASP averages an electron's electrostatic energy in the smooth density over a small sphere round each nucleus. Between atoms of one element, a lower energy tends to bind the core electrons more tightly. It isn't a core level, which also feels exchange and correlation, and the true shape of the atom's own shells inside its sphere. So calculated core levels can split by more or less. These are VASP's values in eV, with the atoms in order of atomic number.

```
 average (electrostatic) potential at core
       1-122.8843       2-122.8932       3-122.8844       4-122.8932       5 -90.7520
       6 -90.7633       7 -90.9916       8 -90.8396       9 -90.9826      10 -90.7940
      11 -90.9916      12 -90.7633      13 -90.7520      14 -91.0994      15 -90.7940
      16 -90.9826      17 -59.9084      18 -59.8763      19 -59.8919      20 -59.9344
      21 -59.8692      22 -59.9478      23 -59.8639      24 -59.8961      25 -59.8993
      26 -59.9244      27 -59.8897      28 -59.9107      29 -59.9158      30 -59.8762
      31 -59.8953      32 -59.8931      33 -59.8876      34 -59.8999      35 -59.8876
      36 -59.8931      37 -59.8953      38 -59.8762      39 -59.9158      40 -59.9107
      41 -59.8897      42 -59.9244      43 -59.8993      44 -59.8961      45 -59.8639
      46 -59.9478      47 -59.8692      48 -59.9344      49 -59.8919      50 -59.8763
      51 -59.9084      52 -59.8999      53 -84.4046      54 -84.4259      55 -84.3349
      56 -84.3193      57 -84.3193      58 -84.3349      59 -84.4259      60 -84.4046
```

| Site | Energy at the core (eV) | Below the element's mean (eV) | Madelung potential of the Bader charges (V) | Of the nominal charges (V) |
| --- | --- | --- | --- | --- |
| Si1 | -90.752 | -0.12 | -16.56 | -33.13 |
| Si2 | -90.763 | -0.11 | -16.77 | -33.42 |
| Si3 | -90.992 | +0.12 | -22.55 | -36.93 |
| Si4 | -90.840 | -0.04 | -16.06 | -32.96 |
| Si5 | -90.983 | +0.11 | -22.67 | -37.19 |
| Si6 | -90.794 | -0.08 | -16.47 | -33.10 |
| Si7 | -91.099 | +0.22 | -38.17 | -45.97 |
| Sn1 | -84.405 | +0.03 | -10.18 | -29.86 |
| Sn2 | -84.426 | +0.05 | -10.09 | -29.76 |
| Sn3 | -84.335 | -0.04 | -10.00 | -29.75 |
| Sn4 | -84.319 | -0.05 | -9.75 | -29.44 |
| Se1 | -59.908 | +0.01 | +8.47 | +19.75 |
| Se2 | -59.876 | -0.02 | +8.45 | +19.22 |
| Se3 | -59.892 | -0.01 | +8.19 | +19.55 |
| Se4 | -59.934 | +0.04 | +8.27 | +19.73 |
| Se5 | -59.869 | -0.03 | +8.51 | +19.76 |
| Se6 | -59.948 | +0.05 | +8.60 | +19.30 |
| Se7 | -59.864 | -0.03 | +8.54 | +19.81 |
| Se8 | -59.896 | 0.00 | +8.69 | +19.74 |
| Se9 | -59.899 | 0.00 | +11.53 | +20.96 |
| Se10 | -59.924 | +0.03 | +8.50 | +19.16 |
| Se11 | -59.890 | -0.01 | +8.50 | +19.70 |
| Se12 | -59.911 | +0.01 | +8.56 | +19.63 |
| Se13 | -59.916 | +0.02 | +8.42 | +19.54 |
| Se14 | -59.876 | -0.02 | +8.58 | +19.33 |
| Se15 | -59.895 | 0.00 | +8.44 | +19.28 |
| Se16 | -59.893 | -0.01 | +8.03 | +19.50 |
| Se17 | -59.888 | -0.01 | +8.37 | +19.34 |
| Se18 | -59.900 | 0.00 | +11.38 | +20.70 |
| O1 | -122.884 | 0.00 | +25.15 | +33.14 |
| O2 | -122.893 | 0.00 | +25.31 | +33.24 |

The Madelung potentials are Ewald sums over point charges at the other nuclei. A higher one binds electrons more tightly, but it leaves out the atom's own charge and the shapes of its neighbours, so it need not follow small shifts. Their energy, E = ½ Σ qV, is -9.42 eV per atom with the Bader charges and -36.15 with the nominal ones.

## Elastic constants of Si3Sn2Se9O, polymorph F2

The elastic tensor says how hard the crystal is to deform in each way, and so whether it is mechanically stable, how stiff a polycrystal or a film of it would be, and how fast sound travels in it. It is found here by straining the cell a little, relaxing the atoms and reading the stress.

The values are for this polymorph's structure F2-1.

### The set-up

The calculations are in VASP, with the projector augmented-wave method, plane waves up to 600 eV and r²SCAN+rVV10. The cell has 60 atoms, and its k-mesh is 3×2×1, centred on Γ. There is no spin polarisation or spin–orbit coupling. Every distorted cell keeps that mesh and the same Fourier grids, of which the finer is 144×150×270, so that the errors of the grids cancel between cells. VASP calculates one fixed geometry at a time, which is called a point, and a quasi-Newton optimiser outside it moves the atoms between points, with a first guess at the curvatures that it corrects as it goes. The first point of a run starts from rough orbitals in PBE.

These settings move the minimum a little, so the cell was relaxed again, from where an earlier relaxation had ended, and then the atoms alone. The points' volumes were 1609.95, 1577.95, 1609.79, 1609.79, 1609.79, 1609.79, 1609.79, 1609.79, 1609.79, 1609.79, 1609.79, 1609.79 and 1609.79 Å³. The second is a deliberate change, which tests the stress against the energy. A soft crystal's stress depends strongly on where its atoms sit, so the limit on forces is 3 meV/Å, or 6 after eight points. VASP's input for the last of these points was:

```
ENCUT = 600
PREC = Normal
LASPH = True
GGA_COMPAT = False
LMAXMIX = 6
LREAL = False
ISIF = 2
ALGO = Normal
EDIFF = 3e-06
NELM = 100
NELMIN = 14
NBANDS = 254
ISMEAR = 0
SIGMA = 0.03
NGXF = 144
NGYF = 150
NGZF = 270
NGX = 60
NGY = 72
NGZ = 120
AMIX = 0.4
AMIX_MAG = 0.6
BMIX_MAG = 0.3
AMIN = 0.1
METAGGA = R2SCAN
LUSE_VDW = True
IVDW_NL = 2
BPARAM = 11.95
CPARAM = 0.0093
```

At the first point the electrons settled in these cycles, whose columns are the step, the energy in eV, its change, the change of the band energy, the number of evaluations, and the residuals of the orbitals and of the density:

```
DAV:   1    -0.872326296265E+03   -0.87233E+03   -0.98461E+00  3352   0.134E+01    0.512E+00
DAV:   2    -0.872292484739E+03    0.33812E-01   -0.13577E+00  4056   0.780E+00    0.470E+00
DAV:   3    -0.872296024763E+03   -0.35400E-02   -0.25973E-01  4056   0.170E+00    0.242E+00
DAV:   4    -0.872305552929E+03   -0.95282E-02   -0.50004E-02  3968   0.115E+00    0.357E-01
DAV:   5    -0.872304143848E+03    0.14091E-02   -0.47483E-03  3944   0.447E-01    0.255E-01
DAV:   6    -0.872303979396E+03    0.16445E-03   -0.36939E-03  3976   0.219E-01    0.120E-01
DAV:   7    -0.872303788347E+03    0.19105E-03   -0.43803E-04  3880   0.130E-01    0.650E-02
DAV:   8    -0.872303571281E+03    0.21707E-03   -0.42230E-04  3712   0.682E-02    0.325E-02
DAV:   9    -0.872303585451E+03   -0.14169E-04   -0.27115E-05  2600   0.471E-02    0.142E-02
DAV:  10    -0.872303570177E+03    0.15273E-04   -0.20107E-05  2200   0.244E-02    0.394E-03
DAV:  11    -0.872303584182E+03   -0.14005E-04   -0.36547E-06  1848   0.234E-02    0.286E-03
DAV:  12    -0.872303576182E+03    0.80000E-05   -0.18465E-06  1696   0.149E-02    0.981E-04
DAV:  13    -0.872303576070E+03    0.11213E-06   -0.15080E-06  1696   0.168E-02
```

For each point the next listing has VASP's last cycle, its energy in eV and its stress, and then the largest force. The stress is in kbar, in the order xx, yy, zz, xy, yz, zx, and is positive in compression. Below, stresses are multiplied by −0.1, to be in GPa and positive in tension, and are put in the order xx, yy, zz, yz, xz, xy.

```
point 1
DAV:  13    -0.872303576070E+03    0.11213E-06   -0.15080E-06  1696   0.168E-02
   1 F= -.87230358E+03 E0= -.87230358E+03  d E =-.189454E-14
  in kB      -0.81061    -0.62023    -0.63034     0.00000     0.00000    -0.03663
  largest force 20.6 meV/Å
point 2
DAV:  12    -0.872255273593E+03   -0.29645E-05   -0.66110E-06  1680   0.208E-02
   1 F= -.87225527E+03 E0= -.87225527E+03  d E =-.168688E-11
  in kB       3.66584     4.41350     3.91733     0.00000     0.00000    -0.03045
  largest force 26.8 meV/Å
point 3
DAV:  10    -0.872304783813E+03   -0.14926E-05   -0.55640E-06  1856   0.257E-02
   1 F= -.87230478E+03 E0= -.87230478E+03  d E =-.873568E-13
  in kB      -0.48970    -0.43717    -0.53164     0.00000     0.00000     0.02015
  largest force 10.3 meV/Å
point 4
DAV:   5    -0.872304782720E+03   -0.11607E-06   -0.15515E-06  1480   0.125E-02
   1 F= -.87230478E+03 E0= -.87230478E+03  d E =-.555106E-12
  in kB      -0.50493    -0.45445    -0.54588     0.00000    -0.00000     0.02107
  largest force 10.8 meV/Å
point 5
DAV:   8    -0.872305152646E+03   -0.97125E-06   -0.27674E-05  2336   0.235E-02
   1 F= -.87230515E+03 E0= -.87230515E+03  d E =-.295346E-11
  in kB      -0.22716    -0.34175    -0.38261     0.00000    -0.00000    -0.00639
  largest force 9.4 meV/Å
point 6
DAV:   6    -0.872305369697E+03    0.12002E-05   -0.22940E-06  1712   0.222E-02
   1 F= -.87230537E+03 E0= -.87230537E+03  d E =-.640263E-26
  in kB      -0.34817    -0.38732    -0.46409     0.00000    -0.00000     0.00180
  largest force 2.8 meV/Å
point 7
DAV:   5    -0.872305375330E+03   -0.12170E-05   -0.17545E-05  2128   0.256E-02
   1 F= -.87230538E+03 E0= -.87230538E+03  d E =-.270529E-25
  in kB      -0.34793    -0.39843    -0.49231     0.00000    -0.00000    -0.00319
  largest force 8.9 meV/Å
point 8
DAV:  14    -0.872268401054E+03    0.15149E-07   -0.10334E-06  1552   0.130E-02
   1 F= -.87226840E+03 E0= -.87226840E+03  d E =-.788097E-24
  in kB      -0.29047    -0.47913    -1.64692    -0.00000    -0.00000    -0.32708
  largest force 86.9 meV/Å
point 9
DAV:  14    -0.872305154498E+03   -0.19085E-06   -0.36553E-06  1720   0.175E-02
   1 F= -.87230515E+03 E0= -.87230515E+03  d E =-.351211E-23
  in kB      -0.26871    -0.36015    -0.49756    -0.00000    -0.00000    -0.02734
  largest force 7.9 meV/Å
point 10
DAV:  14    -0.872305343403E+03   -0.71384E-07   -0.51343E-07  1312   0.892E-03
   1 F= -.87230534E+03 E0= -.87230534E+03  d E =-.132573E-22
  in kB      -0.32256    -0.38196    -0.49929     0.00000    -0.00000    -0.01218
  largest force 4.6 meV/Å
point 11
DAV:  14    -0.872305284447E+03   -0.53042E-07   -0.66870E-07  1168   0.962E-03
   1 F= -.87230528E+03 E0= -.87230528E+03  d E =-.477922E-22
  in kB      -0.34586    -0.37748    -0.48770     0.00000    -0.00000    -0.01319
  largest force 9.4 meV/Å
point 12
DAV:  14    -0.872305345175E+03   -0.79541E-07   -0.36954E-07  1144   0.642E-03
   1 F= -.87230535E+03 E0= -.87230535E+03  d E =-.111410E-21
  in kB      -0.33090    -0.38392    -0.49477     0.00000    -0.00000    -0.01140
  largest force 3.0 meV/Å
point 13
DAV:  14    -0.872305345217E+03   -0.30937E-07   -0.90999E-08  1120   0.438E-03
   1 F= -.87230535E+03 E0= -.87230535E+03  d E =-.307896E-21
  in kB      -0.33816    -0.39111    -0.50138     0.00000    -0.00000    -0.01149
  largest force 3.7 meV/Å
```

The last point's cell, and its atoms' positions in Å and forces in eV/Å, follow. The atoms are in the order 4 O, 12 Si, 36 Se and 8 Sn.

```
  volume of cell :     1609.79
      direct lattice vectors                 reciprocal lattice vectors
     0.000000000 -9.372529410 -0.000000000    -0.054008181 -0.106694784 -0.000304373
    -9.257858955  4.686264705  0.000392275    -0.108016361  0.000000000 -0.000608746
     0.104555775 -0.000000000-18.552445814    -0.000002284  0.000000000 -0.053901262

 POSITION                                       TOTAL-FORCE (eV/Angst)
 -----------------------------------------------------------------------------------
     -8.08475     -0.17217    -10.02178         0.000861     -0.000551     -0.000295
     -8.45370     -2.00400     -8.15950         0.002691     -0.000274     -0.002580
     -1.06855     -4.85843     -8.53027        -0.000861     -0.000551      0.000295
     -0.69960     -6.69026    -10.39255        -0.002691     -0.000274      0.002580
     -2.63458      1.19046    -17.70787         0.000040     -0.000068     -0.000014
     -4.55020     -3.44446    -13.81366        -0.000087     -0.000016      0.000037
     -6.79669      0.82105     -9.80579         0.000125     -0.000028     -0.000063
      0.00000     -1.09110     -0.00000         0.000000     -0.000017     -0.000000
     -8.62032     -3.07138     -6.92685         0.000275     -0.000352     -0.000028
     -0.79830     -3.32920     -2.79897         0.000037     -0.000039      0.000013
     -2.35661     -3.86522     -8.74626        -0.000125     -0.000028      0.000063
     -4.60311      1.24180     -4.73840         0.000087     -0.000016     -0.000037
     -6.51872     -3.49581     -0.84418        -0.000040     -0.000068      0.000014
      0.05228     -5.77550     -9.27622         0.000000     -0.000228     -0.000000
     -8.35501      1.35706    -15.75309        -0.000037     -0.000039     -0.000013
     -0.53298     -7.75765    -11.62520        -0.000275     -0.000352      0.000028
     -4.50571      0.12881     -0.10543         0.000515     -0.000243     -0.000058
     -6.68309     -3.95163     -6.12727        -0.000861     -0.000636      0.000878
     -3.56699     -7.16543    -15.90072         0.000230     -0.000290      0.000172
     -9.01904      2.43811     -4.52637         0.000244     -0.000656      0.000144
     -6.27354      0.05497     -5.71272         0.001437     -0.000641      0.000083
     -8.20503     -4.47445    -10.79982        -0.000074      0.000065     -0.000147
     -5.47750     -2.16256    -12.19070        -0.000092      0.000512     -0.000486
     -1.75099     -7.02911     -0.83925        -0.000034     -0.000013      0.000252
     -0.90302      0.00139    -16.81360         0.000196     -0.000181     -0.000200
     -7.59842      2.30458     -8.29239         0.000069     -0.000057      0.000131
     -3.57364     -2.32574    -15.53755        -0.000335     -0.000451     -0.000151
     -0.73847     -4.55454    -16.71912        -0.000240     -0.000239      0.000143
     -2.91562      0.00460     -3.84412         0.001042      0.000567      0.000536
     -0.20738     -6.85418     -5.01847        -0.000323      0.001344     -0.000431
     -5.89133      1.76253    -11.66434        -0.000380      0.000253     -0.000337
     -2.56734     -4.38589     -3.75615        -0.000299     -0.000341      0.000265
     -4.99626     -0.25927     -8.88298         0.000794      0.001347     -0.000651
     -1.71676     -2.19643     -1.03247         0.000086     -0.000255      0.000017
     -4.15704     -4.94554     -9.66907        -0.000794      0.001347      0.000651
     -6.58596      0.30037    -14.79590         0.000299     -0.000341     -0.000265
     -3.26198     -2.92373     -6.88772         0.000380      0.000253      0.000337
     -8.94593     -2.16791    -13.53358         0.000323      0.001344      0.000431
     -6.23768     -4.68166    -14.70794        -0.001042      0.000567     -0.000536
     -8.41484      0.13173     -1.83294         0.000240     -0.000239     -0.000143
     -5.57966      2.36053     -3.01450         0.000335     -0.000451      0.000151
     -1.55488     -2.38169    -10.25966        -0.000069     -0.000057     -0.000131
     -8.25028     -4.68488     -1.73845        -0.000196     -0.000181      0.000200
     -7.40231     -2.34285    -17.71280         0.000034     -0.000013     -0.000252
     -3.67580     -6.84883     -6.36135         0.000092      0.000512      0.000486
     -0.94827      0.21181     -7.75223         0.000074      0.000065      0.000147
     -2.87976     -4.63130    -12.83933        -0.001437     -0.000641     -0.000083
     -0.13427     -2.24815    -14.02568        -0.000244     -0.000656     -0.000144
     -5.58631     -2.47917     -2.65133        -0.000230     -0.000290     -0.000172
     -2.47022      0.73464    -12.42479         0.000861     -0.000636     -0.000878
     -4.64759     -4.55746    -18.44662        -0.000515     -0.000243      0.000058
     -7.43655      2.48984    -17.51959        -0.000086     -0.000255     -0.000017
     -5.55508     -5.68676     -7.65181         0.000055     -0.000230     -0.001209
     -7.43458      3.49366    -12.78086        -0.000727      0.001409      0.002967
     -1.70547     -5.84612    -14.74768         0.000439     -0.000035     -0.001003
     -3.67344     -5.72994     -1.88558        -0.000017      0.000221     -0.000666
     -5.47986     -1.04368    -16.66647         0.000017      0.000221      0.000666
     -7.44783     -1.15986     -3.80437        -0.000439     -0.000035      0.001003
     -1.71872     -1.19261     -5.77120         0.000727      0.001409     -0.002967
     -3.59822     -1.00050    -10.90025        -0.000055     -0.000230      0.001209
 -----------------------------------------------------------------------------------
    total drift:                                0.000093      0.000940      0.000035
```

This is the unstrained structure of polymorph F2. Reduced by its symmetry, with the conventional cell in Å and degrees and one atom of each site, it is:

```
C2; a 18.516, b 9.373, c 18.553, α 90.0, β 90.3, γ 90.0
Si 4c 0.852 0.127 0.046
Si 4c 0.750 0.632 0.255
Si 4c 0.630 0.088 0.471
Si 2a 0.000 0.884 0.000
Si 4c 0.532 0.672 0.627
Si 4c 0.956 0.645 0.849
Si 2b 0.000 0.384 0.500
Sn 4c 0.698 0.393 0.588
Sn 4c 0.595 0.373 0.311
Sn 4c 0.903 0.376 0.205
Sn 4c 0.801 0.389 0.898
Se 4c 0.757 0.014 0.994
Se 4c 0.637 0.578 0.670
Se 4c 0.803 0.235 0.143
Se 4c 0.512 0.260 0.756
Se 4c 0.659 0.006 0.692
Se 4c 0.554 0.523 0.418
Se 4c 0.700 0.769 0.343
Se 4c 0.905 0.250 0.955
Se 4c 0.946 0.000 0.094
Se 4c 0.587 0.246 0.553
Se 4c 0.802 0.752 0.162
Se 4c 0.955 0.514 0.099
Se 4c 0.841 0.000 0.793
Se 4c 0.987 0.269 0.729
Se 4c 0.678 0.188 0.371
Se 4c 0.860 0.532 0.798
Se 4c 0.727 0.972 0.521
Se 4c 0.907 0.766 0.944
O 4c 0.560 0.982 0.460
O 4c 0.541 0.786 0.560
Si has 4 Se/O at 1.63–2.29 Å; Sn has 4 Se at 2.55–2.57 Å.
```

Tensors and directions refer to the frame that has x along a and y along b. In it the conventional cell's vectors, in Å, are:

```
a = 18.5157 0.0000 -0.0008
b = 0.0000 9.3725 0.0000
c = -0.1046 0.0000 18.5524
```

### The strained cells

Hooke's law in Voigt's notation is σ = C ε, where the indices 1 to 6 stand for xx, yy, zz, yz, xz and xy, and a shear is the engineering strain, twice the tensor's entry. The symmetry of this cell leaves 13 independent constants. Each strain gives six stresses, and 4 strains fix them all. Each is taken with both signs, and half the difference of the two stresses is used, which cancels the stress at rest and the term of second order. In each run the first point has the atoms carried along by the strain, and the later ones relax them at a fixed cell. The last geometry is calculated again, from its own orbitals, since the stress settles later than the energy. The forces' change between such repeats is their noise, and can take them a little over the limit.

Strain 1 is ε₁ = 1%.

```
point 1
DAV:  11    -0.872245934637E+03    0.15705E-06   -0.45835E-06  1840   0.198E-02
   1 F= -.87224593E+03 E0= -.87224593E+03  d E =-.218530E-20
  in kB     -12.07315    -5.46186    -4.41232     0.00000     0.00000    -1.09548
  largest force 214.3 meV/Å
point 2
DAV:  12    -0.872285217693E+03    0.14799E-05   -0.13603E-05  2072   0.224E-02
   1 F= -.87228522E+03 E0= -.87228522E+03  d E =-.226339E-20
  in kB      -3.63276    -2.37074    -1.00527    -0.00000     0.00000     0.30367
  largest force 16.2 meV/Å
point 3
DAV:   7    -0.872285598097E+03    0.25717E-05   -0.91351E-06  1984   0.244E-02
   1 F= -.87228560E+03 E0= -.87228560E+03  d E =-.768928E-17
  in kB      -4.32873    -2.60710    -1.15194    -0.00000     0.00000     0.29074
  largest force 4.3 meV/Å
point 4
DAV:   6    -0.872285574563E+03   -0.19279E-06   -0.13944E-05  2072   0.232E-02
   1 F= -.87228557E+03 E0= -.87228557E+03  d E =-.250088E-15
  in kB      -4.37842    -2.63236    -1.18652    -0.00000     0.00000     0.28650
  largest force 11.0 meV/Å
point 5
DAV:  14    -0.872285613117E+03   -0.92754E-07   -0.56854E-07  1288   0.807E-03
   1 F= -.87228561E+03 E0= -.87228561E+03  d E =-.380570E-15
  in kB      -4.32092    -2.61540    -1.20900    -0.00000     0.00000     0.27819
  largest force 3.8 meV/Å
point 6
DAV:  14    -0.872285631364E+03   -0.22119E-07   -0.29954E-07  1216   0.702E-03
   1 F= -.87228563E+03 E0= -.87228563E+03  d E =-.668334E-14
  in kB      -4.26311    -2.58825    -1.15868    -0.00000     0.00000     0.28332
  largest force 3.3 meV/Å
point 7
DAV:  14    -0.872285630646E+03    0.55610E-07   -0.36697E-07  1192   0.879E-03
   1 F= -.87228563E+03 E0= -.87228563E+03  d E =-.279864E-13
  in kB      -4.27625    -2.59342    -1.16937    -0.00000     0.00000     0.28085
  largest force 2.6 meV/Å
point 8
DAV:  14    -0.872285630574E+03   -0.90004E-08   -0.86791E-08  1192   0.428E-03
   1 F= -.87228563E+03 E0= -.87228563E+03  d E =-.781948E-13
  in kB      -4.27804    -2.59598    -1.17194    -0.00000     0.00000     0.28085
  largest force 1.8 meV/Å
```

The last point's cell, positions and forces are:

```
  volume of cell :     1625.88
      direct lattice vectors                 reciprocal lattice vectors
     0.000000000 -9.372529400  0.000000000    -0.053473446 -0.106694784 -0.000304373
    -9.350437600  4.686264700  0.000392300    -0.106946892 -0.000000000 -0.000608747
     0.105601400  0.000000000-18.552445800    -0.000002261 -0.000000000 -0.053901262

 POSITION                                       TOTAL-FORCE (eV/Angst)
 -----------------------------------------------------------------------------------
     -8.16897     -0.16317    -10.01211         0.000095      0.001373     -0.000116
     -8.55124     -1.99618     -8.15716        -0.000704      0.001331     -0.000530
     -1.07586     -4.84943     -8.53995        -0.000095      0.001373      0.000116
     -0.69360     -6.68244    -10.39489         0.000704      0.001331      0.000530
     -2.65700      1.18354    -17.70327        -0.000011     -0.000211      0.000064
     -4.58938     -3.44915    -13.81310        -0.000060     -0.000023     -0.000008
     -6.86958      0.81810     -9.80410        -0.000098      0.000052     -0.000162
      0.00000     -1.08828      0.00000         0.000000     -0.000119      0.000000
     -8.70333     -3.07087     -6.92921        -0.000011     -0.000288      0.000177
     -0.81104     -3.33602     -2.79863         0.000017     -0.000093      0.000038
     -2.37526     -3.86816     -8.74795         0.000098      0.000052      0.000162
     -4.65546      1.23711     -4.73896         0.000060     -0.000023      0.000008
     -6.58783     -3.50272     -0.84878         0.000011     -0.000211     -0.000064
      0.05280     -5.76615     -9.27622         0.000000      0.000028      0.000000
     -8.43380      1.35025    -15.75342        -0.000017     -0.000093     -0.000038
     -0.54150     -7.75713    -11.62284         0.000011     -0.000288     -0.000177
     -4.53380      0.12296     -0.09839         0.000039     -0.000290      0.000112
     -6.74729     -3.93600     -6.14999        -0.000185     -0.000216      0.000182
     -3.58479     -7.16748    -15.89575        -0.000030     -0.000289      0.000055
     -9.13244      2.43388     -4.52949         0.000239     -0.000147      0.000090
     -6.34177      0.06317     -5.70520         0.000024     -0.000125     -0.000100
     -8.29900     -4.47352    -10.80408         0.000199      0.000072      0.000141
     -5.51320     -2.16484    -12.19013        -0.000048     -0.000023      0.000121
     -1.78583     -7.02801     -0.83664        -0.000026     -0.000206     -0.000015
     -0.91157      0.00409    -16.81659        -0.000011     -0.000154      0.000090
     -7.65435      2.31488     -8.29390        -0.000008      0.000179      0.000056
     -3.62317     -2.33242    -15.54400         0.000085     -0.000073      0.000220
     -0.73469     -4.55506    -16.71494         0.000002     -0.000240     -0.000015
     -2.95747      0.00267     -3.85415         0.000051      0.000047      0.000107
     -0.19032     -6.86287     -5.01284        -0.000187     -0.000099     -0.000054
     -5.96300      1.75898    -11.66389        -0.000105     -0.000030     -0.000207
     -2.59002     -4.38894     -3.74753        -0.000022     -0.000181     -0.000057
     -5.06917     -0.27106     -8.88509         0.000015      0.000077      0.000154
     -1.71870     -2.19408     -1.03198        -0.000136     -0.000174      0.000051
     -4.17567     -4.95732     -9.66696        -0.000015      0.000077     -0.000154
     -6.65481      0.29732    -14.80452         0.000022     -0.000181      0.000057
     -3.28183     -2.92728     -6.88817         0.000105     -0.000030      0.000207
     -9.05451     -2.17661    -13.53921         0.000187     -0.000099      0.000054
     -6.28736     -4.68360    -14.69790        -0.000051      0.000047     -0.000107
     -8.51015      0.13121     -1.83711        -0.000002     -0.000240      0.000015
     -5.62166      2.35385     -3.00805        -0.000085     -0.000073     -0.000220
     -1.59049     -2.37139    -10.25815         0.000008      0.000179     -0.000056
     -8.33326     -4.68217     -1.73547         0.000011     -0.000154     -0.000090
     -7.45901     -2.34175    -17.71542         0.000026     -0.000206      0.000015
     -3.73164     -6.85111     -6.36193         0.000048     -0.000023     -0.000121
     -0.94584      0.21274     -7.74798        -0.000199      0.000072     -0.000141
     -2.90306     -4.62309    -12.84685        -0.000024     -0.000125      0.000100
     -0.11240     -2.25239    -14.02256        -0.000239     -0.000147     -0.000090
     -5.66004     -2.48121     -2.65631         0.000030     -0.000289     -0.000055
     -2.49754      0.75026    -12.40206         0.000185     -0.000216     -0.000182
     -4.71104     -4.56331    -18.45367        -0.000039     -0.000290     -0.000112
     -7.52614      2.49218    -17.52007         0.000136     -0.000174     -0.000051
     -5.60454     -5.68019     -7.65930        -0.000094     -0.000253      0.001725
     -7.50512      3.49497    -12.77892        -0.000266     -0.000062     -0.000305
     -1.72036     -5.84382    -14.74885         0.000236     -0.000057     -0.001387
     -3.71329     -5.73277     -1.88348        -0.000787      0.000150      0.001540
     -5.53154     -1.04651    -16.66857         0.000787      0.000150     -0.001540
     -7.52448     -1.15756     -3.80320        -0.000236     -0.000057      0.001387
     -1.73972     -1.19129     -5.77313         0.000266     -0.000062      0.000305
     -3.64029     -0.99393    -10.89276         0.000094     -0.000253     -0.001725
 -----------------------------------------------------------------------------------
    total drift:                                0.000188      0.001837      0.000029
```

Strain 1 reversed is ε₁ = −1%.

```
point 1
DAV:  13    -0.872243728976E+03    0.21014E-05   -0.13226E-06  1696   0.143E-02
   1 F= -.87224373E+03 E0= -.87224373E+03  d E =-.919287E-16
  in kB      11.95540     5.09326     3.66855    -0.00000    -0.00000     1.28040
  largest force 230.9 meV/Å
point 2
DAV:  11    -0.872282351867E+03   -0.18905E-05   -0.15570E-05  2168   0.229E-02
   1 F= -.87228235E+03 E0= -.87228235E+03  d E =-.306453E-22
  in kB       3.54367     1.80709     0.03564     0.00000    -0.00000    -0.12536
  largest force 41.8 meV/Å
point 3
DAV:   8    -0.872283801032E+03    0.17736E-05   -0.21340E-06  1712   0.220E-02
   1 F= -.87228380E+03 E0= -.87228380E+03  d E =-.324800E-22
  in kB       3.82660     1.94197     0.23691     0.00000    -0.00000    -0.33072
  largest force 18.2 meV/Å
point 4
DAV:   6    -0.872284312927E+03    0.20854E-05   -0.10683E-05  2144   0.297E-02
   1 F= -.87228431E+03 E0= -.87228431E+03  d E =-.612553E-22
  in kB       3.91255     1.99534     0.30172     0.00000    -0.00000    -0.28289
  largest force 10.2 meV/Å
point 5
DAV:  14    -0.872284391242E+03   -0.94271E-07   -0.69112E-07  1264   0.949E-03
   1 F= -.87228439E+03 E0= -.87228439E+03  d E =-.308978E-21
  in kB       3.85405     1.94993     0.28854     0.00000    -0.00000    -0.26893
  largest force 8.4 meV/Å
point 6
DAV:  14    -0.872284388341E+03   -0.67750E-07   -0.74535E-07  1216   0.112E-02
   1 F= -.87228439E+03 E0= -.87228439E+03  d E =-.852547E-21
  in kB       3.82808     1.97797     0.29919     0.00000    -0.00000    -0.26540
  largest force 7.7 meV/Å
point 7
DAV:  14    -0.872284404953E+03   -0.57611E-07   -0.46968E-07  1192   0.831E-03
   1 F= -.87228440E+03 E0= -.87228440E+03  d E =-.142309E-20
  in kB       3.80197     1.94112     0.26962     0.00000    -0.00000    -0.26421
  largest force 3.2 meV/Å
point 8
DAV:  14    -0.872284413426E+03    0.13464E-07   -0.45695E-07  1144   0.976E-03
   1 F= -.87228441E+03 E0= -.87228441E+03  d E =-.304103E-20
  in kB       3.81754     1.95276     0.29413     0.00000    -0.00000    -0.26943
  largest force 5.6 meV/Å
point 9
DAV:  14    -0.872284404630E+03   -0.12428E-06   -0.82614E-07  1120   0.982E-03
   1 F= -.87228440E+03 E0= -.87228440E+03  d E =-.610364E-20
  in kB       3.86576     2.00390     0.33976     0.00000    -0.00000    -0.26679
  largest force 4.4 meV/Å
point 10
DAV:  14    -0.872284404836E+03    0.30504E-07   -0.19408E-07  1120   0.528E-03
   1 F= -.87228440E+03 E0= -.87228440E+03  d E =-.130008E-19
  in kB       3.80662     1.94433     0.27914     0.00000    -0.00000    -0.26512
  largest force 3.8 meV/Å
```

The last point's cell, positions and forces are:

```
  volume of cell :     1593.69
      direct lattice vectors                 reciprocal lattice vectors
    -0.000000000 -9.372529400  0.000000000    -0.054553718 -0.106694784 -0.000304373
    -9.165280400  4.686264700  0.000392300    -0.109107435 -0.000000000 -0.000608746
     0.103510200  0.000000000-18.552445800    -0.000002307 -0.000000000 -0.053901262

 POSITION                                       TOTAL-FORCE (eV/Angst)
 -----------------------------------------------------------------------------------
     -8.00146     -0.17944    -10.03319        -0.000292     -0.001749     -0.001004
     -8.35292     -2.01039     -8.16415         0.001912     -0.002684     -0.001906
     -1.06031     -4.86570     -8.51886         0.000292     -0.001749      0.001004
     -0.70885     -6.69666    -10.38791        -0.001912     -0.002684      0.001906
     -2.61212      1.19561    -17.71243        -0.000077      0.000202      0.000074
     -4.51715     -3.44028    -13.81542        -0.000014      0.000190      0.000025
     -6.72474      0.82567     -9.80898         0.000086      0.000031     -0.000386
      0.00000     -1.09581      0.00000        -0.000000      0.000248     -0.000000
     -8.53459     -3.06969     -6.92616         0.000102      0.000084      0.000076
     -0.78383     -3.32439     -2.79988        -0.000023      0.000231      0.000084
     -2.33703     -3.86059     -8.74308        -0.000086      0.000031      0.000386
     -4.54462      1.24598     -4.73664         0.000014      0.000190     -0.000025
     -6.44965     -3.49065     -0.83962         0.000077      0.000202     -0.000074
      0.05176     -5.78313     -9.27622        -0.000000      0.000322     -0.000000
     -8.27794      1.36187    -15.75217         0.000023      0.000231     -0.000084
     -0.52718     -7.75596    -11.62589        -0.000102      0.000084     -0.000076
     -4.47675      0.13243     -0.11333         0.000520     -0.000303     -0.000108
     -6.61894     -3.96729     -6.10326         0.000071     -0.000332      0.000239
     -3.54996     -7.16628    -15.90564        -0.000121      0.000376      0.000219
     -8.90318      2.43825     -4.52452         0.000042      0.000155     -0.000070
     -6.19525      0.04236     -5.71986        -0.000017      0.000131     -0.000117
     -8.11407     -4.47440    -10.79525         0.000129      0.000137      0.000222
     -5.44435     -2.15850    -12.19187         0.000121      0.000299      0.000049
     -1.71552     -7.03074     -0.84038         0.000090      0.000060     -0.000234
     -0.89505     -0.00383    -16.81064         0.000403      0.000791     -0.000051
     -7.54139      2.29352     -8.28906        -0.000261     -0.000051     -0.000109
     -3.52740     -2.32142    -15.53154         0.000002      0.000307      0.000149
     -0.74419     -4.55546    -16.72295         0.000231     -0.000050     -0.000056
     -2.86501      0.00975     -3.83276         0.000045      0.000392      0.000261
     -0.22156     -6.83815     -5.02834        -0.000116      0.000352      0.000033
     -5.82101      1.76981    -11.66542        -0.000163     -0.000181     -0.000401
     -2.54358     -4.38450     -3.76434        -0.000263      0.000731      0.000118
     -4.92178     -0.24262     -8.88393         0.000027      0.000185      0.000090
     -1.71378     -2.20101     -1.03396        -0.000075      0.000476     -0.000011
     -4.13999     -4.92888     -9.66812        -0.000027      0.000185     -0.000090
     -6.51819      0.30177    -14.78772         0.000263      0.000731     -0.000118
     -3.24076     -2.91645     -6.88663         0.000163     -0.000181      0.000401
     -8.84021     -2.15189    -13.52371         0.000116      0.000352     -0.000033
     -6.19676     -4.67652    -14.71930        -0.000045      0.000392     -0.000261
     -8.31758      0.13081     -1.82910        -0.000231     -0.000050      0.000056
     -5.53437      2.36484     -3.02051        -0.000002      0.000307     -0.000149
     -1.52038     -2.39275    -10.26299         0.000261     -0.000051      0.000109
     -8.16672     -4.69009     -1.74142        -0.000403      0.000791      0.000051
     -7.34625     -2.34447    -17.71167        -0.000090      0.000060      0.000234
     -3.61742     -6.84476     -6.36018        -0.000121      0.000299     -0.000049
     -0.94770      0.21186     -7.75681        -0.000129      0.000137     -0.000222
     -2.86652     -4.64391    -12.83219         0.000017      0.000131      0.000117
     -0.15859     -2.24801    -14.02753        -0.000042      0.000155      0.000070
     -5.51181     -2.48001     -2.64642         0.000121      0.000376     -0.000219
     -2.44283      0.71897    -12.44879        -0.000071     -0.000332     -0.000239
     -4.58502     -4.55384    -18.43872        -0.000520     -0.000303      0.000108
     -7.34800      2.48526    -17.51810         0.000075      0.000476      0.000011
     -5.50496     -5.69360     -7.64237        -0.000586      0.001429     -0.001089
     -7.36825      3.49342    -12.78293         0.001139     -0.000317      0.001249
     -1.69418     -5.84820    -14.74606        -0.000651     -0.000874      0.000389
     -3.63252     -5.72760     -1.88660         0.001191     -0.000302      0.002786
     -5.42925     -1.04133    -16.66545        -0.001191     -0.000302     -0.002786
     -7.36759     -1.16193     -3.80600         0.000651     -0.000874     -0.000389
     -1.69352     -1.19284     -5.76913        -0.001139     -0.000317     -0.001249
     -3.55681     -1.00734    -10.90969         0.000586      0.001429      0.001089
 -----------------------------------------------------------------------------------
    total drift:                                0.000304     -0.003261      0.000038
```

Strain 2 is ε₂ = 1%.

```
point 1
DAV:  15    -0.872272468861E+03    0.16608E-05   -0.13764E-06  1696   0.133E-02
   1 F= -.87227247E+03 E0= -.87227247E+03  d E =-.883025E-19
  in kB      -5.46161    -6.86308    -5.61866     0.00000    -0.00000    -0.04725
  largest force 144.6 meV/Å
point 2
DAV:  14    -0.872283548135E+03    0.69459E-06   -0.59534E-06  1592   0.180E-02
   1 F= -.87228355E+03 E0= -.87228355E+03  d E =-.583177E-14
  in kB      -2.46649    -4.50954    -2.49130     0.00000    -0.00000    -0.01355
  largest force 9.4 meV/Å
point 3
DAV:   7    -0.872283748912E+03   -0.19268E-05   -0.22613E-05  2576   0.224E-02
   1 F= -.87228375E+03 E0= -.87228375E+03  d E =-.670470E-13
  in kB      -2.54533    -4.66999    -2.65921     0.00000    -0.00000    -0.01953
  largest force 3.7 meV/Å
point 4
DAV:   6    -0.872283744593E+03    0.43328E-08   -0.19880E-06  1432   0.197E-02
   1 F= -.87228374E+03 E0= -.87228374E+03  d E =-.327036E-12
  in kB      -2.59506    -4.70061    -2.69921     0.00000    -0.00000    -0.01760
  largest force 5.3 meV/Å
point 5
DAV:  14    -0.872283611292E+03   -0.23461E-06   -0.52947E-07  1240   0.927E-03
   1 F= -.87228361E+03 E0= -.87228361E+03  d E =-.342037E-11
  in kB      -2.66916    -4.74167    -2.76728     0.00000     0.00000    -0.00885
  largest force 13.4 meV/Å
point 6
DAV:  14    -0.872283764415E+03   -0.22583E-06   -0.60795E-07  1216   0.862E-03
   1 F= -.87228376E+03 E0= -.87228376E+03  d E =-.705143E-11
  in kB      -2.60401    -4.69214    -2.70837     0.00000    -0.00000    -0.01814
  largest force 4.1 meV/Å
point 7
DAV:  14    -0.872283759601E+03   -0.52878E-07   -0.36023E-07  1192   0.597E-03
   1 F= -.87228376E+03 E0= -.87228376E+03  d E =-.791812E-26
  in kB      -2.53888    -4.65344    -2.66637     0.00000    -0.00000    -0.01917
  largest force 4.6 meV/Å
point 8
DAV:  14    -0.872283770769E+03   -0.11882E-07   -0.32504E-07  1144   0.630E-03
   1 F= -.87228377E+03 E0= -.87228377E+03  d E =-.342785E-25
  in kB      -2.57212    -4.67164    -2.69010     0.00000    -0.00000    -0.02097
  largest force 1.6 meV/Å
point 9
DAV:  14    -0.872283770722E+03   -0.36380E-10   -0.83654E-08  1120   0.385E-03
   1 F= -.87228377E+03 E0= -.87228377E+03  d E =-.191424E-24
  in kB      -2.57600    -4.67544    -2.69371     0.00000    -0.00000    -0.02096
  largest force 2.6 meV/Å
```

The last point's cell, positions and forces are:

```
  volume of cell :     1625.88
      direct lattice vectors                 reciprocal lattice vectors
     0.000000026 -9.466254700  0.000000000    -0.054008180 -0.105638400 -0.000304373
    -9.257859013  4.733127325  0.000392300    -0.108016361 -0.000000000 -0.000608747
     0.104555800 -0.000000000-18.552445800    -0.000002284 -0.000000000 -0.053901262

 POSITION                                       TOTAL-FORCE (eV/Angst)
 -----------------------------------------------------------------------------------
     -8.07946     -0.17542    -10.00644         0.000358     -0.000024      0.001221
     -8.46870     -2.02177     -8.15470        -0.001118     -0.000375      0.000719
     -1.07385     -4.90855     -8.54561        -0.000358     -0.000024     -0.001221
     -0.68460     -6.75489    -10.39735         0.001118     -0.000375     -0.000719
     -2.63161      1.19962    -17.70558         0.000001      0.000094     -0.000092
     -4.54711     -3.47935    -13.81251        -0.000063      0.000085      0.000012
     -6.79708      0.82830     -9.80201        -0.000059     -0.000031      0.000104
      0.00000     -1.10380      0.00000        -0.000000      0.000048     -0.000000
     -8.62564     -3.09812     -6.92793         0.000074      0.000134     -0.000188
     -0.80236     -3.36332     -2.79660         0.000007      0.000087      0.000094
     -2.35622     -3.90483     -8.75004         0.000059     -0.000031     -0.000104
     -4.60620      1.25378     -4.73955         0.000063      0.000085     -0.000012
     -6.52169     -3.53351     -0.84647        -0.000001      0.000094      0.000092
      0.05228     -5.83268     -9.27622         0.000000     -0.000018      0.000000
     -8.35094      1.36981    -15.75546        -0.000007      0.000087     -0.000094
     -0.52767     -7.83125    -11.62412        -0.000074      0.000134      0.000188
     -4.50286      0.12989     -0.09821         0.000264     -0.000200     -0.000369
     -6.68618     -3.98802     -6.13777         0.000807      0.000587     -0.000436
     -3.55751     -7.23857    -15.89924        -0.000320      0.000034     -0.000502
     -9.02729      2.45949     -4.52266         0.000028      0.000009     -0.000045
     -6.28159      0.06281     -5.70588         0.001177     -0.000212      0.000248
     -8.20633     -4.51556    -10.80279        -0.000614      0.000111     -0.000231
     -5.46504     -2.18326    -12.19168        -0.000755     -0.000642      0.000577
     -1.75421     -7.10257     -0.83558        -0.000187      0.000072     -0.000268
     -0.90229     -0.00104    -16.81742        -0.000132      0.000044     -0.000202
     -7.59698      2.32487     -8.29590         0.000070     -0.000306      0.000233
     -3.58161     -2.36013    -15.54482        -0.000377      0.000947      0.000604
     -0.73422     -4.59667    -16.71641        -0.000510      0.000131      0.000121
     -2.91721      0.00644     -3.85664         0.000704      0.000448      0.000337
     -0.20522     -6.92402     -5.01591         0.000957     -0.000341      0.000363
     -5.90102      1.77739    -11.66412         0.000127      0.000548      0.000331
     -2.57030     -4.43062     -3.74871         0.000384      0.000050      0.000342
     -4.99065     -0.25160     -8.88692        -0.000515     -0.000335      0.000039
     -1.71390     -2.21831     -1.03209         0.000328     -0.000179     -0.000300
     -4.16266     -4.98473     -9.66514         0.000515     -0.000335     -0.000039
     -6.58300      0.30251    -14.80334        -0.000384      0.000050     -0.000342
     -3.25228     -2.95574     -6.88793        -0.000127      0.000548     -0.000331
     -8.94809     -2.19090    -13.53615        -0.000957     -0.000341     -0.000363
     -6.23609     -4.72669    -14.69541        -0.000704      0.000448     -0.000337
     -8.41908      0.13646     -1.83564         0.000510      0.000131     -0.000121
     -5.57169      2.37300     -3.00723         0.000377      0.000947     -0.000604
     -1.55632     -2.40825    -10.25615        -0.000070     -0.000306     -0.000233
     -8.25101     -4.73417     -1.73463         0.000132      0.000044      0.000202
     -7.39909     -2.36945    -17.71647         0.000187      0.000072      0.000268
     -3.68826     -6.91639     -6.36038         0.000755     -0.000642     -0.000577
     -0.94698      0.21757     -7.74926         0.000614      0.000111      0.000231
     -2.87171     -4.67032    -12.84617        -0.001177     -0.000212     -0.000248
     -0.12602     -2.27363    -14.02939        -0.000028      0.000009      0.000045
     -5.59579     -2.50544     -2.65281         0.000320      0.000034      0.000502
     -2.46713      0.74511    -12.41428        -0.000807      0.000587      0.000436
     -4.65044     -4.60324    -18.45385        -0.000264     -0.000200      0.000369
     -7.43941      2.51481    -17.51997        -0.000328     -0.000179      0.000300
     -5.56318     -5.74142     -7.65185        -0.000693      0.000426      0.000073
     -7.43470      3.52704    -12.77491        -0.000770      0.000187     -0.002515
     -1.70259     -5.90113    -14.75076         0.000890     -0.000640     -0.001406
     -3.67179     -5.79189     -1.88388         0.000523     -0.000726      0.000103
     -5.48151     -1.05876    -16.66817        -0.000523     -0.000726     -0.000103
     -7.45072     -1.16801     -3.80129        -0.000890     -0.000640      0.001406
     -1.71861     -1.20609     -5.77715         0.000770      0.000187      0.002515
     -3.59012     -1.00829    -10.90021         0.000693      0.000426     -0.000073
 -----------------------------------------------------------------------------------
    total drift:                                0.000115     -0.000746      0.000104
```

Strain 2 reversed is ε₂ = −1%.

```
point 1
DAV:   9    -0.872272032184E+03    0.16964E-05   -0.12060E-05  2224   0.307E-02
   1 F= -.87227203E+03 E0= -.87227203E+03  d E =-.670265E-15
  in kB       5.10263     6.29979     4.93628     0.00000    -0.00000     0.02796
  largest force 152.7 meV/Å
point 2
DAV:  12    -0.872278678417E+03    0.24338E-05   -0.67283E-06  1984   0.204E-02
   1 F= -.87227868E+03 E0= -.87227868E+03  d E =-.483564E-17
  in kB       1.55071     3.45609     1.07042     0.00000     0.00000     0.00231
  largest force 66.9 meV/Å
point 3
DAV:  10    -0.872268369302E+03    0.15324E-05   -0.14724E-05  2312   0.206E-02
   1 F= -.87226837E+03 E0= -.87226837E+03  d E =-.203711E-12
  in kB       0.15606     2.93031     0.84881     0.00000    -0.00000     0.09956
  largest force 101.2 meV/Å
point 4
DAV:  10    -0.872283444908E+03    0.12578E-05   -0.12437E-05  2240   0.276E-02
   1 F= -.87228344E+03 E0= -.87228344E+03  d E =-.722643E-12
  in kB       2.12655     4.05131     2.00379     0.00000    -0.00000     0.02218
  largest force 16.0 meV/Å
point 5
DAV:  14    -0.872283361106E+03    0.22515E-06   -0.11650E-06  1336   0.145E-02
   1 F= -.87228336E+03 E0= -.87228336E+03  d E =-.129664E-24
  in kB       1.99394     3.98285     1.95478     0.00000    -0.00000     0.03708
  largest force 13.9 meV/Å
point 6
DAV:  14    -0.872283768409E+03   -0.12091E-06   -0.11796E-06  1312   0.158E-02
   1 F= -.87228377E+03 E0= -.87228377E+03  d E =-.200343E-23
  in kB       1.95030     3.92855     1.81800     0.00000     0.00000     0.00859
  largest force 6.3 meV/Å
point 7
DAV:  14    -0.872283729502E+03   -0.18613E-06   -0.76566E-07  1216   0.999E-03
   1 F= -.87228373E+03 E0= -.87228373E+03  d E =-.881052E-23
  in kB       1.92859     3.93356     1.88388     0.00000    -0.00000     0.03453
  largest force 9.2 meV/Å
point 8
DAV:  14    -0.872283768207E+03   -0.22010E-07   -0.65537E-07  1168   0.108E-02
   1 F= -.87228377E+03 E0= -.87228377E+03  d E =-.249148E-22
  in kB       1.98071     3.95510     1.86739     0.00000    -0.00000     0.02099
  largest force 5.7 meV/Å
point 9
DAV:  14    -0.872283767547E+03   -0.46071E-07   -0.59998E-07  1144   0.799E-03
   1 F= -.87228377E+03 E0= -.87228377E+03  d E =-.485220E-22
  in kB       1.95000     3.92312     1.84919     0.00000     0.00000     0.01038
  largest force 7.4 meV/Å
point 10
DAV:  14    -0.872283781112E+03   -0.10732E-06   -0.55812E-07  1120   0.798E-03
   1 F= -.87228378E+03 E0= -.87228378E+03  d E =-.659129E-22
  in kB       1.97514     3.95854     1.87707     0.00000    -0.00000     0.01827
  largest force 2.5 meV/Å
point 11
DAV:  14    -0.872283781656E+03   -0.40600E-08   -0.56392E-08  1120   0.329E-03
   1 F= -.87228378E+03 E0= -.87228378E+03  d E =-.908239E-22
  in kB       1.94324     3.92559     1.84466     0.00000    -0.00000     0.01845
  largest force 1.8 meV/Å
```

The last point's cell, positions and forces are:

```
  volume of cell :     1593.69
      direct lattice vectors                 reciprocal lattice vectors
    -0.000000025 -9.278804100 -0.000000000    -0.054008181 -0.107772509 -0.000304373
    -9.257858987  4.639402075  0.000392300    -0.108016361  0.000000000 -0.000608747
     0.104555800  0.000000000-18.552445800    -0.000002284  0.000000000 -0.053901262

 POSITION                                       TOTAL-FORCE (eV/Angst)
 -----------------------------------------------------------------------------------
     -8.09208     -0.16734    -10.04083        -0.000131      0.000342      0.000037
     -8.43372     -1.98519     -8.16814        -0.001229      0.000214      0.001181
     -1.06122     -4.80674     -8.51122         0.000131      0.000342     -0.000037
     -0.71959     -6.62459    -10.38391         0.001229      0.000214     -0.001181
     -2.63711      1.17955    -17.70908        -0.000030     -0.000037      0.000082
     -4.55765     -3.41020    -13.81641        -0.000032     -0.000082      0.000215
     -6.79807      0.81531     -9.81271         0.000015     -0.000229      0.000011
     -0.00000     -1.08046     -0.00000        -0.000000     -0.000045     -0.000000
     -8.61315     -3.04211     -6.92841         0.000178      0.000086     -0.000073
     -0.79366     -3.29695     -2.80177        -0.000065     -0.000055     -0.000001
     -2.35523     -3.82409     -8.73934        -0.000015     -0.000229     -0.000011
     -4.59565      1.22920     -4.73564         0.000032     -0.000082     -0.000215
     -6.51619     -3.45985     -0.84297         0.000030     -0.000037     -0.000082
      0.05228     -5.71658     -9.27622        -0.000000     -0.000052     -0.000000
     -8.35964      1.34245    -15.75028         0.000065     -0.000055      0.000001
     -0.54015     -7.68151    -11.62364        -0.000178      0.000086      0.000073
     -4.50723      0.12568     -0.11283         0.000086      0.000004      0.000029
     -6.68266     -3.91801     -6.11460         0.000597     -0.000025     -0.000618
     -3.57605     -7.09572    -15.90026        -0.000132      0.000425     -0.000142
     -9.00893      2.41331     -4.53077        -0.000170     -0.000115      0.000227
     -6.25694      0.04272     -5.71959        -0.000506      0.000666      0.000111
     -8.20396     -4.43036    -10.79622        -0.000297     -0.000159     -0.000349
     -5.49118     -2.13975    -12.19153         0.000119     -0.000135      0.000589
     -1.74710     -6.95584     -0.84052        -0.000148     -0.000072     -0.000110
     -0.90326      0.00157    -16.80942         0.000154      0.000179     -0.000051
     -7.59975      2.28332     -8.28842        -0.000372     -0.000254     -0.000432
     -3.56741     -2.29510    -15.53205         0.000085      0.000389      0.000403
     -0.74374     -4.51386    -16.72119         0.000216      0.000045     -0.000333
     -2.90656      0.00656     -3.82991        -0.000345     -0.000287     -0.000427
     -0.20879     -6.77587     -5.02701         0.000411     -0.000128     -0.000005
     -5.88276      1.75187    -11.66600        -0.000233     -0.000471     -0.000217
     -2.56445     -4.34302     -3.76298        -0.000113      0.000289      0.000145
     -5.00117     -0.26173     -8.88241        -0.000464     -0.000663      0.000266
     -1.71922     -2.17717     -1.03297        -0.000048      0.000382     -0.000001
     -4.15214     -4.90113     -9.66965         0.000464     -0.000663     -0.000266
     -6.58885      0.29638    -14.78908         0.000113      0.000289     -0.000145
     -3.27054     -2.88753     -6.88605         0.000233     -0.000471      0.000217
     -8.94452     -2.13647    -13.52505        -0.000411     -0.000128      0.000005
     -6.24675     -4.63285    -14.72214         0.000345     -0.000287      0.000427
     -8.40956      0.12555     -1.83086        -0.000216      0.000045      0.000333
     -5.58589      2.34430     -3.02000        -0.000085      0.000389     -0.000403
     -1.55355     -2.35608    -10.26364         0.000372     -0.000254      0.000432
     -8.25004     -4.63783     -1.74263        -0.000154      0.000179      0.000051
     -7.40620     -2.31644    -17.71154         0.000148     -0.000072      0.000110
     -3.66212     -6.77915     -6.36053        -0.000119     -0.000135     -0.000589
     -0.94934      0.20904     -7.75584         0.000297     -0.000159      0.000349
     -2.89637     -4.59668    -12.83246         0.000506      0.000666     -0.000111
     -0.14438     -2.22609    -14.02128         0.000170     -0.000115     -0.000227
     -5.57726     -2.45632     -2.65179         0.000132      0.000425      0.000142
     -2.47064      0.72139    -12.43745        -0.000597     -0.000025      0.000618
     -4.64607     -4.51372    -18.43922        -0.000086      0.000004     -0.000029
     -7.43409      2.46223    -17.51909         0.000048      0.000382      0.000001
     -5.54708     -5.63282     -7.65046        -0.000427     -0.001524      0.000769
     -7.43823      3.46246    -12.78732        -0.000059      0.000433      0.000305
     -1.71011     -5.79090    -14.74345         0.000272     -0.000354      0.000882
     -3.67470     -5.66956     -1.88628         0.000300      0.001186     -0.000386
     -5.47860     -1.03016    -16.66578        -0.000300      0.001186      0.000386
     -7.44320     -1.15150     -3.80860        -0.000272     -0.000354     -0.000882
     -1.71507     -1.17694     -5.76474         0.000059      0.000433     -0.000305
     -3.60622     -0.99342    -10.90159         0.000427     -0.001524     -0.000769
 -----------------------------------------------------------------------------------
    total drift:                                0.000158      0.000981     -0.000036
```

Strain 3 is ε₃ = 1%, ε₄ = 1.5%.

```
point 1
DAV:  13    -0.872177817904E+03    0.47862E-06   -0.16351E-06  1696   0.194E-02
   1 F= -.87217782E+03 E0= -.87217782E+03  d E =-.762733E-25
  in kB      -4.12537    -5.34812   -11.98511    -0.08641    -8.91466     1.15090
  largest force 512.5 meV/Å
point 2
DAV:  12    -0.872225611024E+03    0.21644E-05   -0.28574E-05  2552   0.241E-02
   1 F= -.87222561E+03 E0= -.87222561E+03  d E =-.733402E-13
  in kB      -0.52952    -1.88978    -2.54575    -0.24789    -2.42545    -0.40191
  largest force 354.6 meV/Å
point 3
DAV:  10    -0.872239603359E+03    0.59741E-06   -0.16561E-06  1712   0.179E-02
   1 F= -.87223960E+03 E0= -.87223960E+03  d E =-.566949E-13
  in kB      -0.27874    -1.82651    -2.55824    -0.09285    -1.08513    -0.61531
  largest force 231.7 meV/Å
point 4
DAV:  10    -0.872259316658E+03   -0.52654E-06   -0.12139E-05  2128   0.253E-02
   1 F= -.87225932E+03 E0= -.87225932E+03  d E =-.160980E-25
  in kB      -1.09635    -2.71021    -4.94799    -0.04303    -3.89245    -0.08795
  largest force 43.1 meV/Å
point 5
DAV:  14    -0.872260226616E+03   -0.23749E-07   -0.97491E-07  1408   0.120E-02
   1 F= -.87226023E+03 E0= -.87226023E+03  d E =-.281920E-25
  in kB      -1.14532    -2.58681    -4.25674    -0.05517    -3.20471    -0.15099
  largest force 26.8 meV/Å
point 6
DAV:  14    -0.872260740744E+03    0.22370E-07   -0.83837E-07  1336   0.115E-02
   1 F= -.87226074E+03 E0= -.87226074E+03  d E =-.158441E-24
  in kB      -0.94614    -2.47915    -4.06013    -0.07842    -3.12967    -0.24901
  largest force 15.3 meV/Å
point 7
DAV:  14    -0.872260872941E+03   -0.15679E-06   -0.74164E-07  1216   0.102E-02
   1 F= -.87226087E+03 E0= -.87226087E+03  d E =-.136939E-23
  in kB      -1.03088    -2.54496    -4.27994    -0.05784    -3.30403    -0.19031
  largest force 7.1 meV/Å
point 8
DAV:  14    -0.872260883291E+03   -0.90553E-07   -0.63092E-07  1192   0.882E-03
   1 F= -.87226088E+03 E0= -.87226088E+03  d E =-.530670E-23
  in kB      -1.03899    -2.56210    -4.26020    -0.05904    -3.26880    -0.19537
  largest force 11.4 meV/Å
point 9
DAV:  14    -0.872260905858E+03   -0.25724E-07   -0.67268E-07  1120   0.901E-03
   1 F= -.87226091E+03 E0= -.87226091E+03  d E =-.179705E-22
  in kB      -1.02097    -2.52793    -4.19566    -0.06957    -3.24782    -0.21078
  largest force 11.5 meV/Å
point 10
DAV:  14    -0.872260911729E+03   -0.44132E-07   -0.50884E-07  1120   0.739E-03
   1 F= -.87226091E+03 E0= -.87226091E+03  d E =-.578643E-22
  in kB      -1.01611    -2.53076    -4.21038    -0.05927    -3.26230    -0.20289
  largest force 5.7 meV/Å
point 11
DAV:  14    -0.872260911960E+03   -0.10514E-07   -0.11303E-07  1120   0.450E-03
   1 F= -.87226091E+03 E0= -.87226091E+03  d E =-.178042E-21
  in kB      -1.01749    -2.53176    -4.21136    -0.05847    -3.26271    -0.20293
  largest force 3.4 meV/Å
```

The last point's cell, positions and forces are:

```
  volume of cell :     1625.79
      direct lattice vectors                 reciprocal lattice vectors
    -0.000000000 -9.372529400 -0.070294000    -0.054008180 -0.106698466  0.000490955
    -9.257859000  4.686267600  0.035543200    -0.108016361  0.000004521 -0.000602753
     0.104555800 -0.139143300-18.737970300    -0.000002284  0.000400279 -0.053370558

 POSITION                                       TOTAL-FORCE (eV/Angst)
 -----------------------------------------------------------------------------------
     -8.09272     -0.22942    -10.12509         0.002319     -0.002083     -0.001263
     -8.43861     -2.06644     -8.26559         0.001095     -0.002060     -0.000504
     -1.07573     -4.94817     -8.67112         0.003080      0.001174     -0.000589
     -0.67896     -6.77676    -10.53952         0.000241      0.001022     -0.000374
     -2.63381      1.06088    -17.86450         0.000319     -0.000172     -0.000518
     -4.55620     -3.54549    -13.97162         0.000143     -0.000325     -0.000247
     -6.79550      0.75148     -9.90548         0.000045     -0.000379     -0.000348
     -0.00513     -1.09843     -0.01403         0.000367     -0.000070     -0.000251
     -8.60792     -3.11986     -7.02101        -0.000738      0.000207      0.000101
     -0.79385     -3.34036     -2.84350        -0.000021     -0.000280     -0.000432
     -2.35051     -3.93385     -8.86126         0.000322     -0.000773     -0.000653
     -4.59054      1.21231     -4.77260         0.000194      0.000052     -0.000509
     -6.51945     -3.49407     -0.87722         0.000196     -0.000238     -0.000495
     -9.20244     -1.16416     -9.38468         0.000308      0.000776      0.000712
     -8.35454      1.23693    -15.89266         0.000264     -0.000242     -0.000421
     -0.53324     -7.83757    -11.78170         0.000155     -0.001120     -0.001237
     -4.51026      0.15070     -0.08211        -0.000833      0.000708     -0.000434
     -6.67523     -4.01413     -6.22700        -0.000178      0.000281     -0.000162
     -3.55431     -7.30730    -16.10853        -0.000260      0.000128      0.000520
     -9.01206      2.43543     -4.52850         0.000466      0.000847      0.000501
     -6.26782      0.04133     -5.75423        -0.001436      0.000868     -0.000465
     -8.21124     -4.58049    -10.95639         0.000121      0.000245     -0.001057
     -5.47257     -2.25245    -12.34530        -0.000534      0.000342      0.000051
     -1.75250     -7.01761     -0.88087         0.000061      0.000063     -0.000005
     -0.90461     -0.15475    -17.00314        -0.000498      0.000107      0.000587
     -7.59001      2.22861     -8.37563        -0.000123      0.000085     -0.000026
     -3.58545     -2.45223    -15.71519        -0.000161     -0.000331     -0.000298
     -0.74317     -4.67073    -16.89250        -0.000670     -0.000103     -0.000174
     -2.90234     -0.04139     -3.90552        -0.000472     -0.000300      0.000219
     -0.19634     -6.88110     -5.15247        -0.000195     -0.000443      0.000448
     -5.89807      1.68319    -11.77278         0.000643      0.000090      0.000188
     -2.55979     -4.39547     -3.81149        -0.000358     -0.000105     -0.000876
     -5.00371     -0.34953     -8.99035        -0.000044     -0.000299      0.000446
     -1.70747     -2.21758     -1.06228        -0.000312      0.000240      0.000162
     -4.17433     -4.97645     -9.78077         0.000291     -0.000593     -0.000612
     -6.58307      0.16779    -14.95376        -0.000546      0.000083      0.000272
     -3.22741     -2.99804     -6.98057         0.000416     -0.000871      0.001238
     -8.95469     -2.24778    -13.65890         0.000094     -0.000214     -0.000308
     -6.25288     -4.76757    -14.87250        -0.001248      0.000184      0.001389
     -8.41088      0.09839     -1.87097        -0.000485     -0.000153      0.000281
     -5.55969      2.33061     -3.03877        -0.000254     -0.000582      0.000757
     -1.55921     -2.45469    -10.38316         0.000618      0.000273      0.000225
     -8.25138     -4.68063     -1.77786        -0.000593     -0.000153     -0.000632
     -7.39840     -2.48479    -17.91982        -0.000138     -0.000032      0.000480
     -3.67254     -6.88922     -6.48019         0.000581      0.000696      0.000586
     -0.93841      0.16591     -7.81671         0.000004     -0.000290     -0.000693
     -2.89519     -4.75127    -13.00738        -0.000566      0.000653      0.000492
     -0.13164     -2.37080    -14.19242        -0.000450      0.000201      0.000021
     -5.59111     -2.48265     -2.69061         0.000292      0.000573      0.000320
     -2.47838      0.66864    -12.51199        -0.000940      0.000105     -0.000216
     -4.64809     -4.71257    -18.68569        -0.000168      0.000047      0.000216
     -7.43970      2.35588    -17.67110        -0.000117     -0.000372     -0.000326
     -5.56455     -5.74730     -7.77076         0.000040      0.000377      0.001010
     -7.45846      3.39949    -12.88732         0.000451      0.000085     -0.000623
     -1.72254     -5.96232    -14.92639         0.000700      0.001024      0.001000
     -3.67936     -5.74142     -1.94899         0.000200      0.001032      0.000236
     -5.49558     -1.17420    -16.84166        -0.000736     -0.000536      0.001011
     -7.45755     -1.18201     -3.86135        -0.000811      0.000631      0.002054
     -1.71621     -1.24306     -5.84343        -0.000049     -0.000639      0.000456
     -3.61403     -1.08894    -11.01749        -0.000094      0.000559     -0.001230
 -----------------------------------------------------------------------------------
    total drift:                                0.000875      0.005386      0.001461
```

Strain 3 reversed is ε₃ = −1%, ε₄ = −1.5%.

```
point 1
DAV:  13    -0.872171029638E+03    0.75055E-06   -0.85265E-07  1696   0.129E-02
   1 F= -.87217103E+03 E0= -.87217103E+03  d E =-.204385E-14
  in kB       3.99916     5.24405    12.05817     0.01070     9.84367    -1.44322
  largest force 591.5 meV/Å
point 2
DAV:  12    -0.872253088367E+03   -0.13904E-05   -0.14442E-05  2272   0.196E-02
   1 F= -.87225309E+03 E0= -.87225309E+03  d E =-.596116E-23
  in kB       0.10585     1.72156     3.15258     0.07082     3.07807     0.04035
  largest force 60.7 meV/Å
point 3
DAV:  12    -0.872253954578E+03   -0.46016E-06   -0.21801E-06  1720   0.153E-02
   1 F= -.87225395E+03 E0= -.87225395E+03  d E =-.852435E-22
  in kB       0.37293     2.01718     3.17278     0.08103     3.49135     0.32643
  largest force 72.2 meV/Å
point 4
DAV:  23    -0.872258687256E+03    0.90359E-06   -0.19029E-06  1288   0.158E-02
   1 F= -.87225869E+03 E0= -.87225869E+03  d E =-.789124E-21
  in kB       0.51279     2.04678     3.75572     0.08748     3.63441     0.23190
  largest force 9.5 meV/Å
point 5
DAV:  14    -0.872258736393E+03    0.93969E-08   -0.84322E-07  1312   0.105E-02
   1 F= -.87225874E+03 E0= -.87225874E+03  d E =-.441830E-20
  in kB       0.46124     2.01298     3.64419     0.12108     3.54445     0.18776
  largest force 10.7 meV/Å
point 6
DAV:  14    -0.872258918516E+03   -0.12865E-06   -0.13080E-06  1240   0.138E-02
   1 F= -.87225892E+03 E0= -.87225892E+03  d E =-.106333E-19
  in kB       0.45424     2.01292     3.62239     0.07426     3.56523     0.20807
  largest force 6.5 meV/Å
point 7
DAV:  14    -0.872258888584E+03   -0.77180E-07   -0.69850E-07  1216   0.968E-03
   1 F= -.87225889E+03 E0= -.87225889E+03  d E =-.202994E-19
  in kB       0.47018     2.02680     3.64387     0.12088     3.60168     0.21343
  largest force 13.8 meV/Å
point 8
DAV:  14    -0.872258937599E+03   -0.55261E-07   -0.74159E-07  1168   0.962E-03
   1 F= -.87225894E+03 E0= -.87225894E+03  d E =-.588221E-19
  in kB       0.45353     2.01602     3.62368     0.09017     3.57387     0.20735
  largest force 5.3 meV/Å
point 9
DAV:  14    -0.872258938809E+03   -0.98051E-07   -0.65397E-07  1120   0.801E-03
   1 F= -.87225894E+03 E0= -.87225894E+03  d E =-.101287E-18
  in kB       0.45982     2.02167     3.62595     0.09571     3.57830     0.20914
  largest force 6.7 meV/Å
point 10
DAV:  14    -0.872258952931E+03   -0.69467E-07   -0.62948E-07  1120   0.809E-03
   1 F= -.87225895E+03 E0= -.87225895E+03  d E =-.240326E-18
  in kB       0.45855     2.02017     3.62682     0.09489     3.59622     0.21086
  largest force 3.4 meV/Å
point 11
DAV:  14    -0.872258953248E+03   -0.10070E-07   -0.14107E-07  1120   0.561E-03
   1 F= -.87225895E+03 E0= -.87225895E+03  d E =-.538062E-18
  in kB       0.45265     2.01415     3.62094     0.09565     3.59632     0.21069
  largest force 2.9 meV/Å
```

The last point's cell, positions and forces are:

```
  volume of cell :     1593.60
      direct lattice vectors                 reciprocal lattice vectors
    -0.000000000 -9.372529400  0.070294000    -0.054008181 -0.106703153 -0.001115805
    -9.257859000  4.686261800 -0.034758600    -0.108016361 -0.000004612 -0.000614930
     0.104555800  0.139143300-18.366921300    -0.000002284 -0.000408366 -0.054448813

 POSITION                                       TOTAL-FORCE (eV/Angst)
 -----------------------------------------------------------------------------------
     -8.08108     -0.11222     -9.91883         0.001181     -0.000959     -0.000995
     -8.46633     -1.93742     -8.05179         0.000208     -0.000748     -0.000810
     -1.06250     -4.76606     -8.38431         0.000391      0.001422     -0.001113
     -0.72478     -6.60276    -10.23841         0.001488      0.000080     -0.001597
     -2.63524      1.31894    -17.54993         0.000132      0.000004      0.000110
     -4.55025     -3.34254    -13.65821        -0.000089     -0.000004     -0.000012
     -6.80073      0.89184     -9.70795        -0.000033      0.000314      0.000134
     -9.14816      3.73975    -18.39005         0.000007     -0.000017      0.000033
     -8.62982     -3.02083     -6.83273         0.000006      0.000042     -0.000022
     -0.80029     -3.32232     -2.75647         0.000059     -0.000006     -0.000047
     -2.36291     -3.79405     -8.62826        -0.000192      0.000334      0.000039
     -4.60947      1.26865     -4.70473        -0.000101     -0.000083      0.000006
     -6.51789     -3.50142     -0.81155         0.000047     -0.000000     -0.000026
      0.04737     -5.69767     -9.12868         0.000119     -0.000356      0.000608
     -8.35738      1.47766    -15.61469         0.000015     -0.000107      0.000047
     -0.53483     -7.67337    -11.46387        -0.000282     -0.000226     -0.000209
     -4.50065      0.10761     -0.12978         0.000403     -0.000644     -0.000096
     -6.69023     -3.89213     -6.02768        -0.000205     -0.000257     -0.000236
     -3.57737     -7.02975    -15.68806        -0.000449      0.000048     -0.000171
     -9.02309      2.43079     -4.52954        -0.000451     -0.000213     -0.000167
     -6.26979      0.06099     -5.67044        -0.000517      0.000465      0.000346
     -8.20040     -4.36505    -10.64206         0.000378      0.000435     -0.000375
     -5.48446     -2.06916    -12.03817        -0.000174     -0.000422      0.000351
     -1.74828     -7.03830     -0.79316        -0.000055     -0.000004      0.000176
     -0.90180      0.15453    -16.62618         0.000270      0.000133      0.000070
     -7.60617      2.37931     -8.20723        -0.000173      0.000044     -0.000448
     -3.56424     -2.19956    -15.36055         0.000030      0.000109      0.000459
     -0.73776     -4.43609    -16.54558         0.000031     -0.000220      0.000038
     -2.92031      0.05196     -3.78292        -0.000412     -0.000423     -0.000181
     -0.21340     -6.82521     -4.88422        -0.000230     -0.000028      0.000092
     -5.88804      1.84651    -11.55598         0.000373      0.000065      0.000126
     -2.57460     -4.37811     -3.70091        -0.000026     -0.000120     -0.000082
     -4.98948     -0.16623     -8.78088         0.000736      0.000856      0.000155
     -1.72421     -2.17864     -1.00589        -0.000336      0.000363     -0.000119
     -4.14090     -4.90808     -9.55508         0.000289     -0.000969     -0.000107
     -6.59046      0.43202    -14.64178         0.000128      0.000083     -0.000127
     -3.29682     -2.84428     -6.79400         0.000528     -0.000408      0.000125
     -8.93712     -2.07504    -13.39865         0.000042      0.000428      0.000064
     -6.23267     -4.58952    -14.54487         0.000198     -0.000117      0.000306
     -8.41818      0.16065     -1.79517         0.000135      0.000253     -0.000190
     -5.59627      2.38755     -2.99267         0.000124     -0.001173      0.000894
     -1.55109     -2.30931    -10.13689        -0.000076      0.000288     -0.000115
     -8.24987     -4.69100     -1.70109        -0.000087     -0.000172      0.000009
     -7.40621     -2.20369    -17.50720        -0.000171      0.000044     -0.000128
     -3.67664     -6.81079     -6.24496        -0.000176      0.000654      0.000914
     -0.95642      0.26094     -7.68684        -0.000292      0.000086     -0.000099
     -2.87431     -4.51444    -12.67381         0.000499      0.000452      0.000119
     -0.13906     -2.12587    -13.85985        -0.000111     -0.000500      0.000052
     -5.57831     -2.47941     -2.61035        -0.000340     -0.000152     -0.000147
     -2.46085      0.80289    -12.33734         0.000231     -0.000024     -0.000300
     -4.64896     -4.40842    -18.20761         0.000162      0.000367     -0.000147
     -7.43405      2.62298    -17.36883        -0.000138     -0.000168     -0.000037
     -5.54428     -5.62845     -7.53290        -0.000983     -0.000211      0.002163
     -7.41579      3.59118    -12.67459        -0.000970      0.000519     -0.002141
     -1.68883     -5.72917    -14.56861        -0.000566      0.001072      0.000466
     -3.66629     -5.72061     -1.82259        -0.000412      0.000737      0.001575
     -5.46474     -0.91396    -16.49434        -0.000121     -0.000259     -0.000584
     -7.43275     -1.13982     -3.74602        -0.001065      0.000578     -0.001083
     -1.71538     -1.14290     -5.69938        -0.000186      0.000371      0.000303
     -3.58201     -0.91216    -10.78620         0.001206     -0.001652      0.002132
 -----------------------------------------------------------------------------------
    total drift:                               -0.000481      0.003806     -0.000342
```

Strain 4 is ε₅ = 1.5%, ε₆ = 1.5%.

```
point 1
DAV:  13    -0.872172614742E+03    0.26261E-06   -0.31105E-06  1792   0.164E-02
   1 F= -.87217261E+03 E0= -.87217261E+03  d E =-.671193E-16
  in kB      -1.69920    -0.15494     1.74080    -9.37568     0.21118    -8.19912
  largest force 656.2 meV/Å
point 2
DAV:  12    -0.872259718584E+03    0.73441E-06   -0.22341E-06  1672   0.184E-02
   1 F= -.87225972E+03 E0= -.87225972E+03  d E =-.338431E-13
  in kB       0.27910    -0.23977    -0.55355    -2.93376     0.26592    -1.85050
  largest force 51.2 meV/Å
point 3
DAV:  12    -0.872262138609E+03    0.16867E-05   -0.44835E-06  1752   0.159E-02
   1 F= -.87226214E+03 E0= -.87226214E+03  d E =-.915343E-11
  in kB       0.38275    -0.20720    -0.59097    -3.57925     0.00139    -1.90360
  largest force 30.7 meV/Å
point 4
DAV:  13    -0.872262895145E+03   -0.21586E-05   -0.49376E-06  1704   0.181E-02
   1 F= -.87226290E+03 E0= -.87226290E+03  d E =-.383132E-24
  in kB       0.16216    -0.31763    -0.68528    -3.62149     0.05231    -2.09806
  largest force 13.4 meV/Å
point 5
DAV:  14    -0.872262910140E+03    0.11544E-06   -0.34899E-06  1336   0.178E-02
   1 F= -.87226291E+03 E0= -.87226291E+03  d E =-.682456E-23
  in kB       0.12046    -0.34436    -0.73055    -3.57508     0.01517    -2.08158
  largest force 11.7 meV/Å
point 6
DAV:  14    -0.872262956401E+03   -0.84743E-07   -0.50418E-07  1192   0.755E-03
   1 F= -.87226296E+03 E0= -.87226296E+03  d E =-.448651E-22
  in kB       0.17662    -0.31545    -0.70093    -3.58333     0.04863    -2.05756
  largest force 4.6 meV/Å
point 7
DAV:  14    -0.872262955257E+03   -0.10312E-06   -0.50635E-07  1168   0.759E-03
   1 F= -.87226296E+03 E0= -.87226296E+03  d E =-.228779E-21
  in kB       0.16107    -0.32637    -0.70873    -3.58189     0.03370    -2.06085
  largest force 6.9 meV/Å
point 8
DAV:  14    -0.872262958695E+03   -0.10955E-06   -0.50408E-07  1120   0.726E-03
   1 F= -.87226296E+03 E0= -.87226296E+03  d E =-.996715E-21
  in kB       0.16660    -0.30988    -0.69633    -3.58608     0.03199    -2.06652
  largest force 4.6 meV/Å
point 9
DAV:  14    -0.872262959409E+03   -0.72469E-07   -0.46485E-07  1120   0.810E-03
   1 F= -.87226296E+03 E0= -.87226296E+03  d E =-.348591E-20
  in kB       0.16220    -0.32450    -0.70827    -3.58847     0.03698    -2.06410
  largest force 5.6 meV/Å
point 10
DAV:  14    -0.872262959756E+03   -0.17670E-07   -0.66291E-08  1120   0.341E-03
   1 F= -.87226296E+03 E0= -.87226296E+03  d E =-.129151E-19
  in kB       0.15872    -0.32853    -0.71175    -3.58864     0.03796    -2.06429
  largest force 2.4 meV/Å
```

The last point's cell, positions and forces are:

```
  volume of cell :     1609.61
      direct lattice vectors                 reciprocal lattice vectors
    -0.070294000 -9.372529400  0.000000000    -0.053211673 -0.106295696  0.000094714
    -9.222709100  4.616830800 -0.069041600    -0.108023947  0.000810180  0.000201433
    -0.034587500  0.000784200-18.551661600     0.000402020 -0.000003015 -0.053904277

 POSITION                                       TOTAL-FORCE (eV/Angst)
 -----------------------------------------------------------------------------------
     -8.15254     -0.22478    -10.07600        -0.000283      0.000321      0.000591
     -8.52076     -2.08751     -8.24363        -0.002329     -0.000661     -0.000209
     -1.16843     -4.86535     -8.51510        -0.001336     -0.000690     -0.000095
     -0.81168     -6.66774    -10.40357        -0.000681     -0.000007     -0.001305
     -2.77485      1.17254    -17.72103         0.000163      0.000039      0.000076
     -4.69434     -3.48091    -13.85352         0.000124     -0.000135      0.000086
     -6.86440      0.76854     -9.85964        -0.000005      0.000042      0.000022
     -0.00832     -1.09865     -0.00354         0.000202     -0.000074     -0.000036
     -8.69384     -3.13876     -6.99699         0.000019      0.000020     -0.000119
     -0.84638     -3.33752     -2.79760         0.000129      0.000046     -0.000035
     -2.45627     -3.87634     -8.74867         0.000021      0.000258     -0.000092
     -4.62188      1.20284     -4.75953         0.000136      0.000070     -0.000152
     -6.56524     -3.55009     -0.89310         0.000110      0.000016      0.000046
     -9.27289     -1.15596     -9.34601         0.000254      0.000070     -0.000101
     -8.47822      1.29386    -15.81416         0.000153     -0.000074      0.000016
     -0.67051     -7.75225    -11.62502         0.000284      0.000010     -0.000198
     -4.50344      0.11280     -0.13276         0.000196     -0.000074     -0.000107
     -6.76776     -4.01687     -6.17489        -0.000156     -0.000008      0.000097
     -3.75398     -7.17068    -15.90986         0.000202      0.000044     -0.000046
     -9.02884      2.34615     -4.60199         0.000158     -0.000039      0.000100
     -6.27062     -0.00076     -5.75141         0.000243     -0.000057      0.000028
     -8.31864     -4.54357    -10.86539         0.000097      0.000037     -0.000195
     -5.58733     -2.17750    -12.22730         0.000225      0.000291     -0.000208
     -1.81458     -7.05531     -0.85516         0.000085      0.000134      0.000002
     -1.04516     -0.00677    -16.81595         0.000258      0.000189     -0.000032
     -7.64004      2.25739     -8.33819         0.000091      0.000045      0.000227
     -3.72088     -2.38015    -15.59208         0.000094     -0.000128     -0.000303
     -0.89396     -4.54765    -16.71929         0.000285     -0.000056     -0.000216
     -2.93083     -0.01405     -3.85223         0.000354      0.000374      0.000051
     -0.29707     -6.81443     -5.02880         0.000063      0.000116     -0.000140
     -5.96030      1.71315    -11.71928        -0.000118     -0.000094      0.000051
     -2.61713     -4.38847     -3.76066         0.000300     -0.000148     -0.000004
     -5.06523     -0.29949     -8.92856         0.000082     -0.000075     -0.000030
     -1.74044     -2.18929     -1.03009         0.000245     -0.000006      0.000103
     -4.25018     -4.95582     -9.68841        -0.000236      0.000546      0.000016
     -6.71228      0.24565    -14.84699         0.000583      0.000199      0.000026
     -3.34644     -2.91738     -6.89252        -0.000045     -0.000089      0.000049
     -9.06354     -2.25220    -13.62083         0.000219     -0.000035      0.000009
     -6.37650     -4.72058    -14.75725         0.000393     -0.000182      0.000214
     -8.43223      0.05607     -1.89750         0.000523      0.000035      0.000004
     -5.58866      2.33991     -3.04383         0.000147     -0.000208      0.000050
     -1.64259     -2.41249    -10.27853         0.000184      0.000148      0.000339
     -8.29000     -4.74450     -1.79796         0.000098     -0.000082      0.000089
     -7.57020     -2.37744    -17.76384         0.000159      0.000033     -0.000180
     -3.76809     -6.89347     -6.39176         0.000221      0.000231      0.000327
     -0.99002      0.21400     -7.75123        -0.000230      0.000130      0.000102
     -3.02360     -4.65075    -12.86623         0.000270      0.000226      0.000380
     -0.27112     -2.22216    -14.01702         0.000287      0.000011      0.000106
     -5.62661     -2.54230     -2.70243         0.000125      0.000234      0.000055
     -2.54229      0.74124    -12.42339         0.000179     -0.000313     -0.000058
     -4.84011     -4.60251    -18.47900         0.000287      0.000138      0.000213
     -7.55265      2.41386    -17.58635         0.000135      0.000223      0.000147
     -5.64941     -5.75496     -7.69590         0.000479     -0.000370      0.000472
     -7.51117      3.42459    -12.85423         0.000110     -0.000021      0.000151
     -1.86232     -5.87521    -14.77196        -0.000318      0.000213     -0.000028
     -3.73276     -5.76830     -1.92139        -0.000830     -0.000444     -0.000633
     -5.62515     -1.10061    -16.72280        -0.002164      0.000118     -0.000371
     -7.48179     -1.23189     -3.87592        -0.000399     -0.000663      0.000546
     -1.75912     -1.21621     -5.78725        -0.000326      0.000160     -0.000057
     -3.67852     -1.03568    -10.94972         0.000483     -0.000033      0.000157
 -----------------------------------------------------------------------------------
    total drift:                               -0.001330     -0.000685      0.007502
```

Strain 4 reversed is ε₅ = −1.5%, ε₆ = −1.5%.

```
point 1
DAV:  13    -0.872172360896E+03   -0.70846E-06   -0.13015E-06  1696   0.145E-02
   1 F= -.87217236E+03 E0= -.87217236E+03  d E =-.999759E-15
  in kB       1.87962    -0.03461    -2.12580     9.46159     0.30962     8.23144
  largest force 629.7 meV/Å
point 2
DAV:  11    -0.872260470004E+03   -0.43568E-06   -0.31445E-06  1768   0.174E-02
   1 F= -.87226047E+03 E0= -.87226047E+03  d E =-.200038E-17
  in kB      -0.58636    -0.32394    -0.21700     3.12309     0.43424     1.94558
  largest force 51.0 meV/Å
point 3
DAV:  12    -0.872258267115E+03   -0.22177E-06   -0.13216E-06  1600   0.158E-02
   1 F= -.87225827E+03 E0= -.87225827E+03  d E =-.335412E-16
  in kB      -0.34781    -0.04358     0.25648     3.50848     0.10613     1.77078
  largest force 93.5 meV/Å
point 4
DAV:  12    -0.872262997844E+03    0.31779E-06   -0.73322E-06  1856   0.187E-02
   1 F= -.87226300E+03 E0= -.87226300E+03  d E =-.936495E-15
  in kB      -0.75852    -0.31339    -0.10298     3.48206     0.16769     2.07877
  largest force 12.6 meV/Å
point 5
DAV:  14    -0.872263311624E+03   -0.26088E-07   -0.93538E-07  1288   0.122E-02
   1 F= -.87226331E+03 E0= -.87226331E+03  d E =-.404518E-13
  in kB      -0.65658    -0.28497    -0.11636     3.50878     0.17041     2.02471
  largest force 12.0 meV/Å
point 6
DAV:  14    -0.872263350448E+03   -0.76481E-07   -0.99729E-07  1216   0.120E-02
   1 F= -.87226335E+03 E0= -.87226335E+03  d E =-.160686E-12
  in kB      -0.68884    -0.27431    -0.09203     3.50584     0.17619     2.02283
  largest force 6.6 meV/Å
point 7
DAV:  14    -0.872263364412E+03   -0.32789E-06   -0.85172E-07  1216   0.948E-03
   1 F= -.87226336E+03 E0= -.87226336E+03  d E =-.540282E-12
  in kB      -0.70015    -0.29733    -0.11325     3.51732     0.18998     2.03743
  largest force 8.8 meV/Å
point 8
DAV:  14    -0.872263376419E+03   -0.13064E-06   -0.11258E-06  1216   0.113E-02
   1 F= -.87226338E+03 E0= -.87226338E+03  d E =-.100142E-11
  in kB      -0.67847    -0.27654    -0.10025     3.53075     0.17400     2.03229
  largest force 12.0 meV/Å
point 9
DAV:  14    -0.872263382033E+03   -0.56218E-07   -0.53609E-07  1120   0.694E-03
   1 F= -.87226338E+03 E0= -.87226338E+03  d E =-.158387E-11
  in kB      -0.68011    -0.27876    -0.10578     3.51843     0.16773     2.02898
  largest force 6.6 meV/Å
point 10
DAV:  14    -0.872263385548E+03   -0.21690E-07   -0.59650E-07  1120   0.819E-03
   1 F= -.87226339E+03 E0= -.87226339E+03  d E =-.224781E-11
  in kB      -0.69340    -0.28621    -0.10455     3.51852     0.19436     2.02988
  largest force 6.6 meV/Å
point 11
DAV:  14    -0.872263390382E+03   -0.77467E-07   -0.46088E-07  1120   0.711E-03
   1 F= -.87226339E+03 E0= -.87226339E+03  d E =-.271777E-11
  in kB      -0.67804    -0.27455    -0.09855     3.52031     0.17329     2.03354
  largest force 5.5 meV/Å
point 12
DAV:  14    -0.872263390526E+03   -0.12365E-07   -0.96584E-08  1120   0.403E-03
   1 F= -.87226339E+03 E0= -.87226339E+03  d E =-.345463E-11
  in kB      -0.68191    -0.27872    -0.10233     3.52030     0.17368     2.03367
  largest force 3.3 meV/Å
```

The last point's cell, positions and forces are:

```
  volume of cell :     1609.61
      direct lattice vectors                 reciprocal lattice vectors
     0.070294000 -9.372529400 -0.000000000    -0.054816841 -0.107105910 -0.000715499
    -9.293008900  4.755698600  0.069826200    -0.108033081 -0.000810248 -0.001418994
     0.243699100 -0.000784200-18.553230000    -0.000406589 -0.000003049 -0.053904311

 POSITION                                       TOTAL-FORCE (eV/Angst)
 -----------------------------------------------------------------------------------
     -8.01537     -0.12014     -9.96948        -0.002090      0.002176      0.000041
     -8.38115     -1.91908     -8.07629         0.000903      0.000072     -0.001623
     -0.96401     -4.84818     -8.54246        -0.001038     -0.002070     -0.000312
     -0.58957     -6.71186    -10.37603         0.000388     -0.000407     -0.000950
     -2.49460      1.20716    -17.69418        -0.000010     -0.000053      0.000031
     -4.41370     -3.40778    -13.77527         0.000249     -0.000119     -0.000071
     -6.72790      0.87411     -9.75501         0.000146     -0.000513      0.000157
      0.25087     -1.08579    -18.54967         0.000034     -0.000007     -0.000108
     -8.54156     -3.00227     -6.85739        -0.000031      0.000041     -0.000167
     -0.74844     -3.32299     -2.80040         0.000162     -0.000119     -0.000073
     -2.25329     -3.85225     -8.74208         0.000095     -0.000035      0.000059
     -4.57924      1.27876     -4.71680         0.000119     -0.000096     -0.000050
     -6.47299     -3.44373     -0.79549         0.000048     -0.000106     -0.000017
      0.15718     -5.77662     -9.27390        -0.000107     -0.000062      0.000171
     -8.23481      1.42023    -15.69162         0.000101      0.000010     -0.000185
     -0.39700     -7.75941    -11.62158         0.000055     -0.000081     -0.000156
     -4.50867      0.14487     -0.07775         0.000027     -0.000141     -0.000050
     -6.59493     -3.88750     -6.07890        -0.000182     -0.000056      0.000158
     -3.37933     -7.16390    -15.88970         0.000136     -0.000187     -0.000022
     -9.00539      2.52304     -4.45256         0.000150     -0.000676     -0.000419
     -6.26892      0.10568     -5.67256         0.000174      0.000036      0.000012
     -8.09319     -4.40328    -10.73235        -0.000126     -0.000142      0.000042
     -5.37038     -2.14378    -12.15603        -0.000045     -0.000053     -0.000127
     -1.68775     -7.00424     -0.82283         0.000172      0.000105     -0.000046
     -0.76250      0.00702    -16.81081         0.000276     -0.000131     -0.000044
     -7.55412      2.35147     -8.24844        -0.000647      0.000211     -0.000396
     -3.43166     -2.27523    -15.48551         0.000037      0.000253      0.000031
     -0.58848     -4.55970    -16.71625        -0.000221      0.000448      0.000027
     -2.89337      0.02469     -3.83444         0.000157     -0.000118      0.000168
     -0.11403     -6.88882     -5.01225         0.000175      0.000512     -0.000277
     -5.82571      1.81348    -11.61418        -0.000023     -0.000175     -0.000059
     -2.51741     -4.38363     -3.75000        -0.000094     -0.000045      0.000030
     -4.92435     -0.21542     -8.84112         0.000208      0.000083      0.000208
     -1.69273     -2.20473     -1.03689         0.000287     -0.000277     -0.000200
     -4.06163     -4.93172     -9.64636        -0.000162      0.000107      0.000255
     -6.46237      0.35468    -14.74525         0.000028     -0.000046     -0.000017
     -3.17382     -2.92530     -6.88289         0.000164     -0.000042     -0.000098
     -8.82950     -2.07305    -13.43880         0.000117     -0.000364     -0.000340
     -6.11100     -4.63702    -14.65862        -0.000093      0.000219     -0.000063
     -8.39751      0.20419     -1.76677         0.000095     -0.000499     -0.000044
     -5.56827      2.38018     -2.98765         0.000293     -0.000308      0.000144
     -1.46716     -2.35323    -10.24536         0.000168      0.000081      0.000254
     -8.21293     -4.62583     -1.67824         0.000229     -0.000032     -0.000020
     -7.23548     -2.30849    -17.66409         0.000243      0.000033     -0.000150
     -3.58116     -6.80787     -6.33326         0.000861      0.000247      0.000112
     -0.90200      0.21099     -7.75202        -0.000017      0.000052      0.000073
     -2.74856     -4.61664    -12.81273        -0.000057     -0.000062     -0.000035
     -0.00160     -2.27323    -14.03576         0.000053      0.000563     -0.000424
     -5.54641     -2.42057     -2.60144         0.000095     -0.000074      0.000061
     -2.39776      0.73055    -12.42545        -0.000182     -0.000002      0.000036
     -4.45813     -4.51714    -18.41348         0.000069     -0.000028      0.000150
     -7.32272      2.56231    -17.45404         0.000007     -0.000090     -0.000014
     -5.45794     -5.62006     -7.60725         0.000633      0.000307     -0.000740
     -7.36425      3.56465    -12.70696        -0.000620      0.000692      0.001620
     -1.55159     -5.81665    -14.72111        -0.000726     -0.000793     -0.001425
     -3.61364     -5.69258     -1.84940        -0.001031      0.001694      0.000941
     -5.33684     -0.98610    -16.61138         0.000479     -0.000600     -0.001168
     -7.41166     -1.08785     -3.73207        -0.000867      0.001067      0.002992
     -1.67249     -1.16813     -5.75389        -0.000575      0.000651     -0.000313
     -3.51696     -0.96572    -10.85408         0.001311     -0.001051      0.002431
 -----------------------------------------------------------------------------------
    total drift:                                0.000366      0.002968     -0.001738
```

### From the stresses to their changes

With a finite basis, VASP's normal stresses carry an offset, which its energies don't, and which falls as one over the volume. It can be read from any strain that changes the volume, provided that both its cells settled and stayed in the same state. Between the two signs, Simpson's rule gives the work per volume as (σ₊ + 4σ₀ + σ₋)·ε/3, and the excess of that over the rise in energy per volume, divided by the change in relative volume, is the offset.

| strain | work (MPa) | rise in energy (MPa) | change in relative volume | offset (GPa) |
| --- | --- | --- | --- | --- |
| 1 | 0.61 | -0.12 | 0.020 | 0.037 |
| 2 | 0.77 | 0.00 | 0.020 | 0.039 |
| 3 | 0.70 | -0.19 | 0.020 | 0.045 |

Their median, 0.039 GPa, times the unstrained volume over the cell's own, is taken off every normal stress from here on. The values span 0.008 GPa. That leaves the unstrained cell with a stress of -0.005 0.001 0.012 0.000 0.001 0.000 GPa.

Strain 1. Less the offset, the relaxed stress is 0.390 0.221 0.079 0.000 -0.028 0.000 GPa, and the opposite strain's -0.420 -0.233 -0.067 0.000 0.027 0.000. Half their difference is 0.405 0.227 0.073 0.000 -0.027 0.000 GPa. From the first points, with the atoms clamped, it is 1.202 0.528 0.404 0.000 0.119 0.000 GPa. The atoms relaxed away from where the strain put them. Taking half the difference between the two signs, the root mean square and the largest shift of each element are, in mÅ: O 15.2 and 16.6; Si 7.5 and 10.4; Se 18.8 and 28.2; Sn 7.7 and 12.2.

Strain 2. Less the offset, the relaxed stress is 0.219 0.429 0.231 0.000 0.002 0.000 GPa, and the opposite strain's -0.233 -0.431 -0.223 0.000 -0.002 0.000. Half their difference is 0.226 0.430 0.227 0.000 0.002 0.000 GPa. From the first points, with the atoms clamped, it is 0.529 0.659 0.528 0.000 0.004 0.000 GPa. The atoms relaxed away from where the strain put them. Taking half the difference between the two signs, the root mean square and the largest shift of each element are, in mÅ: O 18.6 and 18.8; Si 5.0 and 6.8; Se 9.7 and 17.0; Sn 6.7 and 8.5.

Strain 3. Less the offset, the relaxed stress is 0.064 0.215 0.383 0.326 0.020 0.006 GPa, and the opposite strain's -0.084 -0.240 -0.401 -0.360 -0.021 -0.010. Half their difference is 0.074 0.228 0.392 0.343 0.021 0.008 GPa. From the first points, with the atoms clamped, it is 0.407 0.530 1.203 0.938 -0.130 0.005 GPa. The atoms relaxed away from where the strain put them. Taking half the difference between the two signs, the root mean square and the largest shift of each element are, in mÅ: O 24.9 and 35.3; Si 11.4 and 16.4; Se 27.2 and 46.8; Sn 16.2 and 21.9.

Strain 4. Less the offset, the relaxed stress is -0.054 -0.006 0.033 -0.004 0.206 0.359 GPa, and the opposite strain's 0.030 -0.011 -0.028 -0.017 -0.203 -0.352. Half their difference is -0.042 0.002 0.030 0.007 0.205 0.355 GPa. From the first points, with the atoms clamped, it is 0.179 0.006 -0.193 0.005 0.822 0.942 GPa. The atoms relaxed away from where the strain put them. Taking half the difference between the two signs, the root mean square and the largest shift of each element are, in mÅ: O 25.8 and 33.3; Si 12.1 and 17.6; Se 23.7 and 42.7; Sn 21.7 and 26.3.

### Checks

The energies give a second estimate of each strain's stiffness, ε·Cε/|ε|², which owes nothing to the stresses. It can be much noisier, since the number of plane waves changes in steps with the cell, and so is only a check against gross errors. The sag is the work done on a cell, by the trapezoid rule, less its rise in energy, as a mean over the two signs. It is near zero if the response is linear, and large if the atoms or electrons fell into another state.

| strain | stiffness from the stresses (GPa) | from the energies (GPa) | mean sag (meV/atom) | largest shift of an atom (mÅ) | largest stress that the fit misses (GPa) |
| --- | --- | --- | --- | --- | --- |
| 1 | 40.5 | 40.5 | 0.000 | 29.7 | 0.001 |
| 2 | 43.0 | 42.9 | 0.001 | 21.8 | 0.001 |
| 3 | 27.9 | 27.8 | 0.002 | 51.3 | 0.000 |
| 4 | 18.7 | 18.7 | 0.001 | 46.9 | 0.000 |

To test the k-mesh, strain 1's relaxed cells were calculated again on a 3×3×2 mesh, without relaxing further. Less the offset, the stress came out, in GPa, as:

```
strain 1          0.3894 0.2231 0.0819 0.0000 -0.0282 0.0000
strain 1 reversed -0.4225 -0.2334 -0.0664 0.0000 0.0260 0.0000
```

Divided by the strain's smallest component, 1%, the change in half their difference moves a constant by at most 0.13 GPa.

To test the strain's size, strain 4 was repeated at half of it.

For ε₅ = 0.75%, ε₆ = 0.75%, the points were:

```
point 1
DAV:  10    -0.872272081305E+03   -0.13080E-05   -0.17749E-05  2288   0.197E-02
   1 F= -.87227208E+03 E0= -.87227208E+03  d E =-.105545E-14
  in kB      -1.10809    -0.33255     0.55589    -4.70414     0.06807    -4.11125
  largest force 324.5 meV/Å
point 2
DAV:  10    -0.872294075208E+03    0.20673E-05   -0.78086E-06  2088   0.247E-02
   1 F= -.87229408E+03 E0= -.87229408E+03  d E =-.162407E-16
  in kB      -0.15386    -0.36708    -0.55917    -1.49371     0.05090    -0.94677
  largest force 16.4 meV/Å
point 3
DAV:   9    -0.872294469082E+03    0.30308E-06   -0.20381E-05  2280   0.245E-02
   1 F= -.87229447E+03 E0= -.87229447E+03  d E =-.879707E-13
  in kB      -0.05300    -0.40034    -0.65765    -1.79049     0.01210    -0.93695
  largest force 15.3 meV/Å
point 4
DAV:   7    -0.872294814401E+03    0.25240E-05   -0.23792E-05  2368   0.307E-02
   1 F= -.87229481E+03 E0= -.87229481E+03  d E =-.406921E-11
  in kB      -0.17412    -0.42167    -0.64315    -1.79810     0.02915    -1.05363
  largest force 4.5 meV/Å
point 5
DAV:  14    -0.872294812634E+03   -0.74775E-07   -0.11615E-06  1328   0.840E-03
   1 F= -.87229481E+03 E0= -.87229481E+03  d E =-.283895E-24
  in kB      -0.14084    -0.38603    -0.60058    -1.77460     0.03089    -1.03589
  largest force 10.2 meV/Å
point 6
DAV:  14    -0.872294860028E+03   -0.64356E-07   -0.73548E-07  1216   0.101E-02
   1 F= -.87229486E+03 E0= -.87229486E+03  d E =-.363525E-23
  in kB      -0.13712    -0.39168    -0.61438    -1.76992     0.02864    -1.02541
  largest force 3.4 meV/Å
point 7
DAV:  14    -0.872294848811E+03   -0.13631E-06   -0.52680E-07  1192   0.736E-03
   1 F= -.87229485E+03 E0= -.87229485E+03  d E =-.182374E-22
  in kB      -0.13999    -0.39545    -0.61772    -1.78206     0.02706    -1.03172
  largest force 5.4 meV/Å
point 8
DAV:  14    -0.872294861169E+03   -0.71028E-07   -0.52419E-07  1168   0.731E-03
   1 F= -.87229486E+03 E0= -.87229486E+03  d E =-.646231E-22
  in kB      -0.14201    -0.39517    -0.61642    -1.77590     0.02103    -1.03210
  largest force 3.3 meV/Å
point 9
DAV:  14    -0.872294860450E+03   -0.60369E-07   -0.41099E-07  1120   0.615E-03
   1 F= -.87229486E+03 E0= -.87229486E+03  d E =-.188021E-21
  in kB      -0.13263    -0.38914    -0.61310    -1.78324     0.02399    -1.03109
  largest force 6.7 meV/Å
point 10
DAV:  14    -0.872294861171E+03   -0.57760E-07   -0.52362E-07  1120   0.115E-02
   1 F= -.87229486E+03 E0= -.87229486E+03  d E =-.512810E-21
  in kB      -0.14496    -0.40101    -0.62437    -1.78086     0.02650    -1.03248
  largest force 5.4 meV/Å
point 11
DAV:  14    -0.872294861231E+03   -0.63956E-08   -0.56022E-08  1120   0.327E-03
   1 F= -.87229486E+03 E0= -.87229486E+03  d E =-.130032E-20
  in kB      -0.14099    -0.39725    -0.62037    -1.78094     0.02609    -1.03223
  largest force 2.6 meV/Å
```

For ε₅ = −0.75%, ε₆ = −0.75%, the points were:

```
point 1
DAV:  13    -0.872272229607E+03   -0.18923E-05   -0.15322E-06  1696   0.172E-02
   1 F= -.87227223E+03 E0= -.87227223E+03  d E =-.324381E-25
  in kB       0.66511    -0.28199    -1.38617     4.71015     0.11588     4.10243
  largest force 317.3 meV/Å
point 2
DAV:  10    -0.872294219394E+03    0.17891E-05   -0.55521E-06  1928   0.175E-02
   1 F= -.87229422E+03 E0= -.87229422E+03  d E =-.172445E-18
  in kB      -0.42307    -0.30734    -0.25472     1.57317     0.15872     0.96761
  largest force 24.6 meV/Å
point 3
DAV:   8    -0.872292213744E+03    0.27338E-05   -0.12994E-05  2200   0.311E-02
   1 F= -.87229221E+03 E0= -.87229221E+03  d E =-.165569E-14
  in kB      -0.63614    -0.46810    -0.49677     1.67968     0.13270     0.89891
  largest force 84.0 meV/Å
point 4
DAV:   8    -0.872294776172E+03    0.23434E-05   -0.24940E-06  1776   0.262E-02
   1 F= -.87229478E+03 E0= -.87229478E+03  d E =-.276589E-14
  in kB      -0.57025    -0.36741    -0.28238     1.80336     0.05423     1.01336
  largest force 6.5 meV/Å
point 5
DAV:  14    -0.872294745869E+03   -0.17283E-06   -0.86236E-07  1264   0.101E-02
   1 F= -.87229475E+03 E0= -.87229475E+03  d E =-.577448E-12
  in kB      -0.55669    -0.36924    -0.31911     1.80382     0.08461     1.03297
  largest force 13.5 meV/Å
point 6
DAV:  14    -0.872294788409E+03   -0.39330E-07   -0.93811E-07  1216   0.115E-02
   1 F= -.87229479E+03 E0= -.87229479E+03  d E =-.706804E-11
  in kB      -0.54382    -0.37467    -0.33834     1.74808     0.09585     1.02412
  largest force 4.1 meV/Å
point 7
DAV:  14    -0.872294767171E+03   -0.95606E-07   -0.57235E-07  1216   0.873E-03
   1 F= -.87229477E+03 E0= -.87229477E+03  d E =-.309744E-25
  in kB      -0.53300    -0.34018    -0.24634     1.77079     0.08183     1.00148
  largest force 12.8 meV/Å
point 8
DAV:  14    -0.872294792066E+03   -0.17500E-06   -0.69250E-07  1168   0.865E-03
   1 F= -.87229479E+03 E0= -.87229479E+03  d E =-.193370E-24
  in kB      -0.54786    -0.37165    -0.32205     1.76983     0.07642     1.01717
  largest force 10.3 meV/Å
point 9
DAV:  14    -0.872294744302E+03   -0.61846E-08   -0.14572E-06  1216   0.145E-02
   1 F= -.87229474E+03 E0= -.87229474E+03  d E =-.876629E-24
  in kB      -0.55664    -0.36800    -0.32396     1.75649     0.11151     1.03083
  largest force 14.1 meV/Å
point 10
DAV:  14    -0.872294820578E+03   -0.41182E-07   -0.14447E-06  1192   0.130E-02
   1 F= -.87229482E+03 E0= -.87229482E+03  d E =-.259395E-23
  in kB      -0.55208    -0.36550    -0.30795     1.77290     0.09008     1.02094
  largest force 3.7 meV/Å
point 11
DAV:  14    -0.872294821255E+03   -0.19307E-07   -0.18882E-07  1120   0.638E-03
   1 F= -.87229482E+03 E0= -.87229482E+03  d E =-.772156E-23
  in kB      -0.55092    -0.36459    -0.30671     1.77185     0.08912     1.02115
  largest force 2.6 meV/Å
```

Less the offset, the relaxed stress is -0.024 0.001 0.024 -0.003 0.103 0.178 GPa, and the opposite strain's 0.017 -0.002 -0.008 -0.009 -0.102 -0.177. Half their difference is -0.020 0.002 0.016 0.003 0.103 0.178 GPa. Doubled, that is -0.041 0.003 0.031 0.006 0.205 0.355 GPa, against the whole strain's -0.042 0.002 0.030 0.007 0.205 0.355. The difference has a part of 0.0009 GPa that is common to the three normal stresses, and at most 0.0005 GPa besides. The first is read as noise in the pressure, which any strain would have, and over a normal strain of 1% it is 0.09 GPa in a constant. The second holds noise as well as any curvature, and over the whole strain's smallest component, 1.5%, it is 0.03 GPa.

### The tensor

A least-squares fit of a tensor with the crystal's symmetry to all these stresses has 7 to spare. It leaves at most 0.05 GPa unexplained in a constant, and a standard deviation of 0.05 GPa. With the atoms relaxed it is, in GPa:

```
    40.5     22.7      7.3      0.0     -2.8      0.0
    22.7     43.0     22.7      0.0      0.2      0.0
     7.3     22.7     39.2      0.0      2.0      0.0
     0.0      0.0      0.0     22.9      0.0      0.5
    -2.8      0.2      2.0      0.0     13.7      0.0
     0.0      0.0      0.0      0.5      0.0     23.7
```

With the atoms clamped it is:

```
   120.2     52.8     40.6      0.0     11.9      0.0
    52.8     65.9     52.9      0.0      0.4      0.0
    40.6     52.9    120.3      0.0    -12.9      0.0
     0.0      0.0      0.0     62.5      0.0      0.3
    11.9      0.4    -12.9      0.0     54.8      0.0
     0.0      0.0      0.0      0.3      0.0     62.8
```

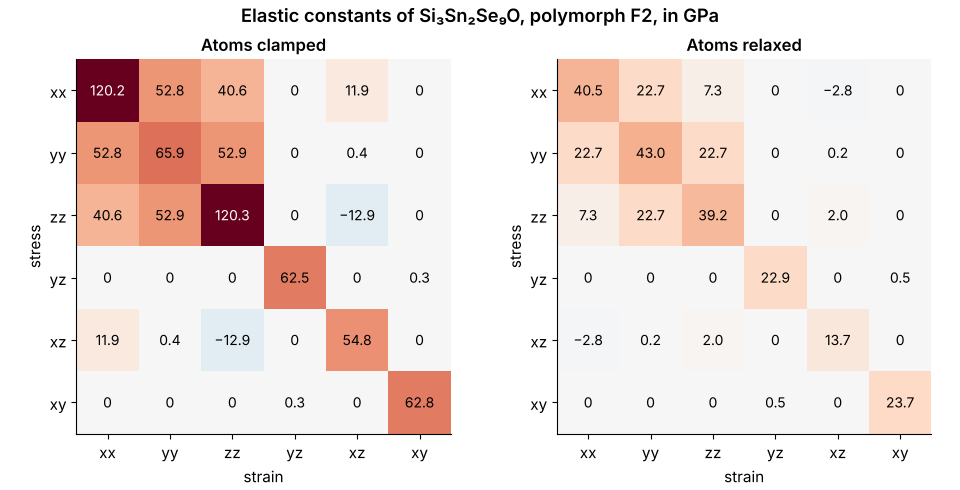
The elastic constants of polymorph F2 in GPa, with the atoms carried along by the strain (left) and after they relax (right). The atoms' own relaxation lowers the six diagonal constants by 35 to 75%.

The error bar of a constant is taken as the root of the summed squares of the fit's scatter, the change with the mesh and the change with the size of the strain, which is √(0.05² + 0.13² + 0.03²) = 0.14 GPa. A constant with an index of 1, 2 or 3 also has the noise in the pressure, which makes √(0.14² + 0.09²) = 0.17 GPa. It covers those alone, as far as the runs here test them. It leaves out the cutoff, the Fourier grids, the limit on forces, the stress left in the unstrained cell, the functional's error and the effect of temperature.

A crystal is mechanically stable if every strain costs energy, which needs all six eigenvalues to be positive in Kelvin's form, where each shear's row and column is multiplied by √2. They are 12.9, 24.4, 35.4, 45.3, 47.8 and 77.3 GPa. It is mechanically stable, since the tensor's least eigenvalue is 12.9 GPa, for a strain in the proportions ε₁ = −0.65, ε₂ = 1, ε₃ = −0.68, ε₅ = −0.08. This tests uniform strains only. The atoms relax within each strained cell's own size and symmetry, so an unstable vibration need not show.

### A polycrystal's moduli

The compliance is the tensor's inverse. In 1/TPa it is:

```
   36.72   -22.44     5.79     0.00     6.90     0.00
  -22.44    47.31   -23.16     0.00    -1.71     0.00
    5.79   -23.16    38.09     0.00    -4.22     0.00
    0.00     0.00     0.00    43.76     0.00    -0.89
    6.90    -1.71    -4.22     0.00    75.26     0.00
    0.00     0.00     0.00    -0.89     0.00    42.22
```

Voigt's bound gives every grain the same strain. With A = C₁₁ + C₂₂ + C₃₃ = 122.7, B = C₁₂ + C₁₃ + C₂₃ = 52.8 and D = C₄₄ + C₅₅ + C₆₆ = 60.2 GPa, the bulk modulus is (A + 2B)/9 = 25.4 GPa and the shear modulus (A − B + 3D)/15 = 16.7 GPa. Reuss's bound gives every grain the same stress. The same sums of the compliance are A′ = 122.12, B′ = -39.82 and D′ = 161.24 per TPa, so the bulk modulus is 1/(A′ + 2B′) = 23.5 GPa and the shear modulus 15/(4A′ − 4B′ + 3D′) = 13.3 GPa.

Hill's means of the two bounds are K = 24.5 GPa and G = 15.0 GPa. Young's modulus is then 9KG/(3K + G) = 37.3 GPa, and Poisson's ratio (3K − 2G)/(6K + 2G) = 0.246. The universal index of anisotropy comes from the ratios of the bounds, as 5 × 16.706/13.257 + 25.362/23.538 − 6 = 1.38, where an isotropic solid has 0.

Pugh's ratio K/G is 1.63. The larger it is, the more easily the crystal shears for its resistance to compression.

### How it depends on direction

Written with four indices, C_ijkl is the entry of Voigt's matrix, and S_ijkl is that of the compliance above, halved for each of its two pairs of indices that is a shear. Along a unit vector n, Young's modulus is 1/(S_ijkl n_i n_j n_k n_l), and the linear compressibility, by which a pressure shortens that direction, is S_ijkk n_i n_j. The shear modulus and Poisson's ratio also depend on a second direction at right angles, so the table has their ranges. The squares of the three sound speeds are the eigenvalues of C_ijkl n_j n_l over the density. The directions are those of the conventional cell.

| direction | Young's modulus (GPa) | linear compressibility (1/TPa) | shear modulus (GPa) | Poisson's ratio | sound speeds (km/s) |
| --- | --- | --- | --- | --- | --- |
| [1 0 0] | 27.2 | 20.07 | 13.3 to 23.7 | -0.16 to 0.61 | 1.76, 2.34, 3.07 |
| [0 1 0] | 21.1 | 1.70 | 22.6 to 23.9 | 0.46 to 0.50 | 2.29, 2.35, 3.15 |
| [0 0 1] | 26.2 | 20.71 | 13.3 to 22.8 | -0.15 to 0.61 | 1.77, 2.30, 3.01 |
| [1 1 0] | 40.3 | 16.32 | 10.0 to 14.8 | 0.00 to 0.35 | 1.69, 1.94, 3.46 |
| [1 0 1] | 24.0 | 20.87 | 15.8 to 23.8 | -0.07 to 0.57 | 1.92, 2.34, 2.92 |
| [1 0 −1] | 25.6 | 19.91 | 15.8 to 22.8 | -0.07 to 0.56 | 1.92, 2.30, 2.98 |
| [0 1 1] | 38.8 | 16.84 | 9.9 to 14.6 | 0.00 to 0.35 | 1.69, 1.92, 3.41 |
| [1 1 1] | 30.5 | 18.69 | 12.4 to 16.4 | 0.00 to 0.43 | 1.83, 2.01, 3.26 |
| [1 1 −1] | 31.9 | 17.85 | 12.6 to 16.6 | 0.00 to 0.43 | 1.84, 2.02, 3.27 |

Over all directions, given as Cartesian unit vectors, Young's modulus runs from 21.1 GPa along (0.00, 1.00, 0.00) to 51.0 GPa along (0.74, 0.65, -0.18), and the linear compressibility runs from 1.70 per TPa along (0.00, 1.00, 0.00) to 20.97 per TPa along (0.47, 0.00, 0.88). The shear modulus runs from 7.3 to 23.9 GPa, and Poisson's ratio from -0.22 to 0.64. For some directions of pull it widens sideways, with a negative Poisson's ratio.

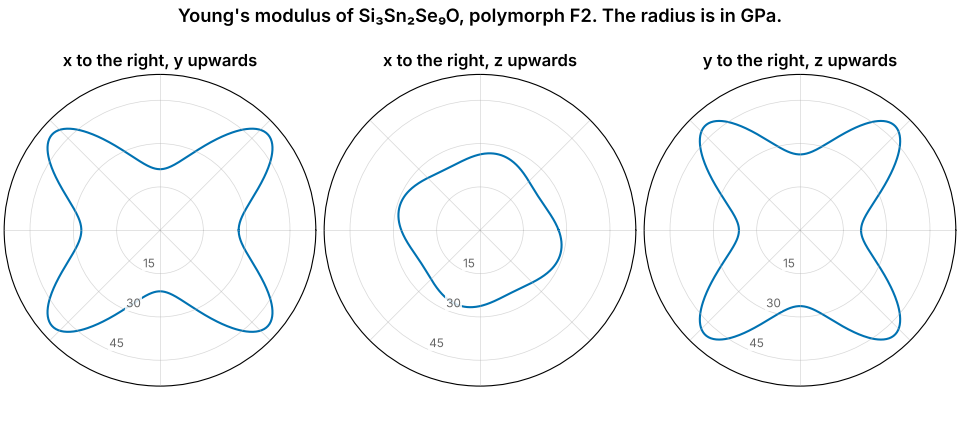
Young's modulus of polymorph F2 along each direction in the three Cartesian planes. An isotropic solid would give three equal circles. Over all directions, in these planes or not, it runs from 21.1 to 51.0 GPa.

### Sound and the Debye temperature

With the standard atomic masses, the cell's 4193.65 u in 1609.79 Å³ make a density ρ of 4.326 g/cm³. In a polycrystal the longitudinal speed is √((K + 4G/3)/ρ) = 3.205 km/s and the transverse √(G/ρ) = 1.861 km/s. With these as v_l and v_t, Debye's mean speed is v = [(2/v_t³ + 1/v_l³)/3]^(−1/3) = 2.065 km/s. Averaging the single crystal's own 1/v³ over directions gives 2.046 km/s instead. With 60 atoms in the cell, Debye's wave number is k_D = (6π² N/V)^(1/3) = 1.3020 per Å, and the Debye temperature is ħ k_D v/k_B = 205 K. It governs the lattice's heat capacity at low temperatures, and ignores the optical branches.

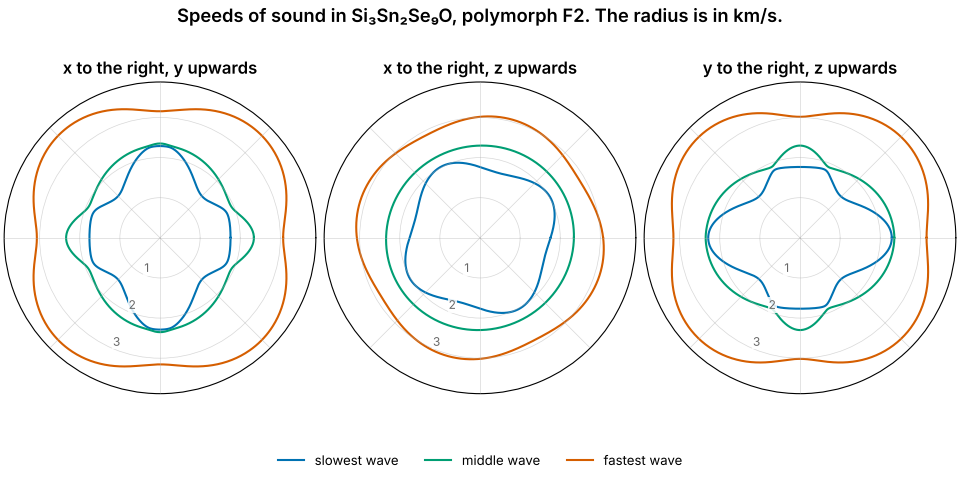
The phase speeds of the three sound waves of polymorph F2 along each direction in the three Cartesian planes. In these planes the slowest falls to 1.45 km/s, and the fastest reaches 3.60 km/s.

For error bars, the working above was repeated on 1,000 tensors. In each, every independent constant was shifted by a Gaussian draw with a standard deviation of 0.14 GPa. The noise in the pressure, 0.09 GPa, was drawn once for all the constants whose indices are both at most 3, and separately for each that has one such index. Half the range that holds the middle 68% of the results gives K = 24.5 ± 0.1 GPa, G = 15.0 ± 0.1 GPa, a Young's modulus of 37.3 ± 0.1 GPa, a Poisson's ratio of 0.246 ± 0.001, a longitudinal speed of 3.205 ± 0.005 km/s, a transverse speed of 1.861 ± 0.004 km/s and a Debye temperature of 205.4 ± 0.4 K. These leave out the uncertainty of Hill's mean itself, which the bounds put within ±0.9 GPa for K and ±1.7 GPa for G.

### Films

A film that is held to a substrate has an equal strain e in its plane and no stress on its faces. Its energy per volume is M e², where M is the plane's biaxial modulus, and its strain along the normal is proportional to e. The tensor gives these for the low-index planes:

| plane | biaxial modulus (GPa) | normal strain over e | energy at a misfit of 2% (meV/atom) |
| --- | --- | --- | --- |
| (1 0 0) | 51.9 | -0.77 | 3.5 |
| (0 1 0) | 23.2 | -1.06 | 1.6 |
| (0 0 1) | 52.2 | -0.78 | 3.5 |
| (1 1 0) | 33.5 | -0.79 | 2.2 |
| (1 0 1) | 47.7 | -0.91 | 3.2 |
| (1 0 −1) | 48.2 | -0.87 | 3.2 |
| (0 1 1) | 33.0 | -0.80 | 2.2 |
| (1 1 1) | 43.0 | -0.58 | 2.9 |
| (1 1 −1) | 42.4 | -0.61 | 2.8 |

### How far to trust it

These are the constants of a perfect crystal at 0 K without vibrations. Warming usually softens a crystal, and pores soften a polycrystal much more. No error bar here covers the functional's own error. The cell has no centre of inversion, so a strain may polarise it. These constants are at zero electric field, and the sound speeds leave out the stiffening that such a polarisation would bring.

## Compression and biaxial strain of Si3Sn2Se9O, polymorph F2

The elastic constants hold for small strains. These calculations go further, to see how the crystal stiffens under pressure, which of its bonds give way, and what it would cost to hold it to a substrate. They also follow its gap.

The values are for this polymorph's structure F2-1.

### The set-up

The settings and the unstrained structure are those of the elastic constants: VASP with plane waves up to 600 eV and r²SCAN+rVV10, in a cell of 60 atoms with a 3×2×1 k-mesh. There is no spin polarisation or spin–orbit coupling. Normal stresses first have the finite basis's offset taken off, which the strained cells put at 0.039 GPa, with tension positive, times the unstrained volume over the cell's own. The unstrained cell keeps a stress of -0.005 0.001 0.012 0.000 0.001 0.000 GPa, with tension positive and in the order xx, yy, zz, yz, xz, xy. All pressures, stresses and energies here are counted from the unstrained cell's. A gap is the least over the k-mesh and the two k-points at which an earlier k-mesh had its band edges, so an edge that moved elsewhere, or to another k-point that was equivalent before the strain, would be missed. The k-points are in the calculated cell's reciprocal vectors. A relaxation starts from a guess in the open learned potential PET-OMat, as far as that stays near the start, and DFT takes it to forces under 10 meV/Å, or 20 after eight points. One that doesn't get there may end by repeating its best geometry. For each point the listings have VASP's last cycle, its energy in eV and its stress, and then the largest force. The stress is in kbar, in the order xx, yy, zz, xy, yz, zx, and is positive in compression, so a tenth of the mean of the first three is a pressure in GPa. The unstrained cell's last point was:

```
DAV:  14    -0.872305345217E+03   -0.30937E-07   -0.90999E-08  1120   0.438E-03
   1 F= -.87230535E+03 E0= -.87230535E+03  d E =-.307896E-21
  in kB      -0.33816    -0.39111    -0.50138     0.00000    -0.00000    -0.01149
```

The levels, in eV, are:

```
on the mesh  k = 0.0000 0.0000 0.0000  highest filled 1.8403  lowest empty 3.6654
on the mesh  k = 0.0000 0.5000 0.0000  highest filled 1.8031  lowest empty 3.6018
at an edge   k = 0.0000 0.0000 0.0000  highest filled 1.8404  lowest empty 3.6654
at an edge   k = 0.0000 0.3333 0.0000  highest filled 1.8022  lowest empty 3.6581
```

The gap is 3.6018 − 1.8404 = 1.7614 eV.

### Under pressure

At each pressure the cell and the atoms relax to the least enthalpy, E + PV. The cell keeps its atoms and whatever symmetry it has, so a transition that needs a larger or less symmetric one would not show. Space groups are those found within 0.01 Å.

At a target of 0.50 GPa the points were:

```
point 1
DAV:  15    -0.872249335785E+03    0.45946E-06   -0.17941E-06  1696   0.157E-02
   1 F= -.87224934E+03 E0= -.87224934E+03  d E =-.955449E-14
  in kB       4.37642     4.53868     4.07477     0.00000     0.00000     0.00077
  largest force 22.4 meV/Å
point 2
DAV:   7    -0.872258944651E+03   -0.18861E-05   -0.16017E-05  2496   0.399E-02
   1 F= -.87225894E+03 E0= -.87225894E+03  d E =-.209243E-11
  in kB       4.53165     4.42824     4.34828    -0.00000    -0.00000     0.00582
  largest force 6.0 meV/Å
point 3
DAV:   7    -0.872255899015E+03   -0.15615E-05   -0.88580E-06  1984   0.292E-02
   1 F= -.87225590E+03 E0= -.87225590E+03  d E =-.145366E-22
  in kB       4.80026     4.73221     4.59295    -0.00000    -0.00000     0.01007
  largest force 6.0 meV/Å
```

The last point's cell, positions and forces are:

```
  volume of cell :     1577.35
      direct lattice vectors                 reciprocal lattice vectors
    -0.000000026 -9.363900558 -0.000000000    -0.054530942 -0.106793103 -0.000322286
    -9.169123338  4.681950304  0.002893183    -0.109061884  0.000000000 -0.000644571
     0.108577945 -0.000000000-18.371453786    -0.000017175  0.000000000 -0.054432375

 POSITION                                       TOTAL-FORCE (eV/Angst)
 -----------------------------------------------------------------------------------
     -8.00358     -0.17399     -9.94397         0.000974     -0.001090     -0.000390
     -8.34865     -2.00304     -8.07606         0.002001     -0.000596     -0.001271
     -1.05696     -4.85594     -8.42459        -0.000974     -0.001090      0.000390
     -0.71190     -6.68499    -10.29250        -0.002001     -0.000596      0.001271
     -2.60858      1.18783    -17.54290         0.000193      0.000147     -0.000336
     -4.50859     -3.44200    -13.68113        -0.000642      0.000539      0.000382
     -6.72384      0.82536     -9.70923         0.000143     -0.000138      0.000647
     -0.00000     -1.08768     -0.00000         0.000000      0.000413      0.000000
     -8.54001     -3.07116     -6.84793        -0.000527      0.000631      0.000636
     -0.78493     -3.32611     -2.77237         0.000227      0.000116      0.000302
     -2.33671     -3.85659     -8.65933        -0.000143     -0.000138     -0.000647
     -4.55196      1.23995     -4.68743         0.000642      0.000539     -0.000382
     -6.45196     -3.49412     -0.82566        -0.000193      0.000147      0.000336
      0.05429     -5.77119     -9.18573         0.000000      0.000224      0.000000
     -8.27562      1.35584    -15.59619        -0.000227      0.000116     -0.000302
     -0.52054     -7.75311    -11.52063         0.000527      0.000631     -0.000636
     -4.47475      0.12751     -0.13308        -0.000881      0.000284     -0.000023
     -6.62696     -3.96890     -6.02196         0.000020     -0.000033      0.001568
     -3.55465     -7.15951    -15.74796        -0.001737      0.000286      0.000533
     -8.90791      2.42624     -4.49540         0.001907     -0.000046     -0.000362
     -6.20224      0.03581     -5.67109        -0.000283      0.000649     -0.001415
     -8.10839     -4.46321    -10.67427         0.001573     -0.000307     -0.002272
     -5.44475     -2.16135    -12.06534        -0.002083     -0.000088     -0.000024
     -1.71386     -7.02818     -0.84549         0.001564      0.000602      0.000265
     -0.88896      0.00230    -16.62911        -0.000676     -0.000033      0.000578
     -7.54747      2.29587     -8.19862        -0.001191      0.000746     -0.001025
     -3.51021     -2.31082    -15.38086         0.001835      0.000552     -0.000286
     -0.73648     -4.54680    -16.58398         0.000022      0.000239     -0.000734
     -2.87513      0.00809     -3.77313         0.001345     -0.000350     -0.002769
     -0.22846     -6.84382     -4.95428        -0.001882     -0.000015      0.000485
     -5.80183      1.77719    -11.54939         0.001574      0.000112      0.000735
     -2.54649     -4.37930     -3.73866        -0.000041     -0.000490     -0.001335
     -4.92697     -0.24920     -8.77956         0.000196     -0.001206      0.001259
     -1.71949     -2.19210     -1.01968        -0.001717     -0.000064      0.000029
     -4.13357     -4.93115     -9.58900        -0.000196     -0.001206     -0.001259
     -6.51405      0.30265    -14.62990         0.000041     -0.000490      0.001335
     -3.25872     -2.90476     -6.81917        -0.001574      0.000112     -0.000735
     -8.83209     -2.16186    -13.41428         0.001882     -0.000015     -0.000485
     -6.18542     -4.67386    -14.59544        -0.001345     -0.000350      0.002769
     -8.32406      0.13515     -1.78458        -0.000022      0.000239      0.000734
     -5.55033      2.37113     -2.98770        -0.001835      0.000552      0.000286
     -1.51308     -2.38608    -10.16994         0.001191      0.000746      0.001025
     -8.17159     -4.67965     -1.73945         0.000676     -0.000033     -0.000578
     -7.34668     -2.34623    -17.52307        -0.001564      0.000602     -0.000265
     -3.61580     -6.84330     -6.30322         0.002083     -0.000088      0.000024
     -0.95215      0.21874     -7.69429        -0.001573     -0.000307      0.002272
     -2.85831     -4.64614    -12.69747         0.000283      0.000649      0.001415
     -0.15263     -2.25571    -13.87316        -0.001907     -0.000046      0.000362
     -5.50590     -2.47756     -2.62060         0.001737      0.000286     -0.000533
     -2.43359      0.71305    -12.34660        -0.000020     -0.000033     -0.001568
     -4.58579     -4.55444    -18.23548         0.000881      0.000284      0.000023
     -7.34105      2.48985    -17.34888         0.001717     -0.000064     -0.000029
     -5.50747     -5.68396     -7.56634         0.002103     -0.002033     -0.005260
     -7.35734      3.49490    -12.65734        -0.000709      0.000846      0.001510
     -1.68754     -5.84282    -14.61352         0.000042     -0.001838     -0.000706
     -3.63871     -5.72120     -1.86557         0.001938      0.002258     -0.001127
     -5.42184     -1.03925    -16.50299        -0.001938      0.002258      0.001127
     -7.37301     -1.16087     -3.75504        -0.000042     -0.001838      0.000706
     -1.70321     -1.18705     -5.71122         0.000709      0.000846     -0.001510
     -3.55308     -1.00201    -10.80222        -0.002103     -0.002033      0.005260
 -----------------------------------------------------------------------------------
    total drift:                                0.000158      0.000186     -0.000002
```

The levels, in eV, are:

```
on the mesh  k = 0.0000 0.0000 0.0000  highest filled 2.0461  lowest empty 3.8399
on the mesh  k = 0.0000 0.5000 0.0000  highest filled 2.0028  lowest empty 3.7754
at an edge   k = 0.0000 0.0000 0.0000  highest filled 2.0461  lowest empty 3.8398
at an edge   k = 0.0000 0.3333 0.0000  highest filled 2.0025  lowest empty 3.8378
```

The gap is 3.7754 − 2.0461 = 1.7293 eV.

At a target of 1.50 GPa the points were:

```
point 1
DAV:  13    -0.871862282876E+03   -0.69224E-06   -0.12817E-06  1696   0.155E-02
   1 F= -.87186228E+03 E0= -.87186228E+03  d E =-.665313E-26
  in kB      13.86237    14.33878    13.76243    -0.00000    -0.00000    -0.20357
  largest force 62.9 meV/Å
point 2
DAV:  10    -0.871949771945E+03   -0.12267E-05   -0.99459E-06  2024   0.228E-02
   1 F= -.87194977E+03 E0= -.87194977E+03  d E =-.552419E-20
  in kB      14.58080    14.18999    14.39888     0.00000    -0.00000    -0.04762
  largest force 21.9 meV/Å
point 3
DAV:   8    -0.871931398317E+03   -0.14320E-05   -0.33026E-06  1696   0.313E-02
   1 F= -.87193140E+03 E0= -.87193140E+03  d E =-.804433E-15
  in kB      14.64717    14.47880    14.49773     0.00000    -0.00000    -0.04712
  largest force 10.3 meV/Å
point 4
DAV:   6    -0.871925975878E+03   -0.15309E-05   -0.30335E-06  1696   0.300E-02
   1 F= -.87192598E+03 E0= -.87192598E+03  d E =-.134333E-14
  in kB      14.69537    14.65291    14.58134     0.00000    -0.00000    -0.04864
  largest force 9.4 meV/Å
```

The last point's cell, positions and forces are:

```
  volume of cell :     1523.61
      direct lattice vectors                 reciprocal lattice vectors
     0.000000026 -9.351048137  0.000000000    -0.055423501 -0.106939884 -0.000336730
    -9.021469840  4.675524043  0.004295706    -0.110847003 -0.000000000 -0.000673459
     0.109730065  0.000000000-18.060850675    -0.000026365 -0.000000000 -0.055368538

 POSITION                                       TOTAL-FORCE (eV/Angst)
 -----------------------------------------------------------------------------------
     -7.87124     -0.18034     -9.81125         0.004177      0.000147      0.008370
     -8.17840     -2.00447     -7.93409        -0.004240     -0.004738     -0.001266
     -1.04050     -4.85586     -8.24530        -0.004177      0.000147     -0.008370
     -0.73334     -6.67999    -10.12247         0.004240     -0.004738      0.001266
     -2.57098      1.18644    -17.25897        -0.000510      0.000061      0.000565
     -4.44016     -3.43646    -13.45173         0.000522     -0.000703     -0.000078
     -6.60548      0.82823     -9.54464         0.001155      0.000335     -0.001066
      0.00000     -1.07920      0.00000        -0.000000      0.000194     -0.000000
     -8.40917     -3.07383     -6.71416        -0.000324     -0.000541     -0.000395
     -0.76342     -3.31965     -2.72547        -0.000730     -0.000471     -0.000738
     -2.30626     -3.84729     -8.51192        -0.001155      0.000335      0.001066
     -4.47158      1.23906     -4.60482        -0.000522     -0.000703      0.000078
     -6.34076     -3.48908     -0.79758         0.000510      0.000061     -0.000565
      0.05487     -5.76825     -9.03043         0.000000     -0.000808      0.000000
     -8.14832      1.35588    -15.33109         0.000730     -0.000471      0.000738
     -0.50257     -7.74936    -11.34240         0.000324     -0.000541      0.000395
     -4.42590      0.13280     -0.17859         0.002128     -0.001349      0.000037
     -6.53555     -3.99832     -5.84842         0.000518      0.000489     -0.000261
     -3.53906     -7.14845    -15.48441         0.000801      0.000291     -0.000305
     -8.72819      2.40768     -4.44635        -0.001211     -0.000701      0.000810
     -6.09647      0.01371     -5.59973         0.002525     -0.002534      0.001045
     -7.95026     -4.44665    -10.46389        -0.000530      0.000042      0.004086
     -5.39177     -2.15969    -11.84793         0.002413      0.001173      0.001368
     -1.65157     -7.02435     -0.85430        -0.002692     -0.000827     -0.000338
     -0.87231      0.00586    -16.31298         0.001011      0.000843     -0.000127
     -7.46651      2.28284     -8.04606         0.000569     -0.000639      0.003167
     -3.41145     -2.28263    -15.11248        -0.000264     -0.000885      0.000211
     -0.73788     -4.53177    -16.35171         0.000709     -0.000586      0.000741
     -2.81629      0.01014     -3.66069        -0.000223      0.000738      0.005359
     -0.26494     -6.83404     -4.84055         0.000555      0.002134     -0.000836
     -5.65376      1.79535    -11.35249         0.000096      0.001115     -0.001035
     -2.51006     -4.36811     -3.70876        -0.001414      0.000614      0.001597
     -4.81927     -0.24140     -8.60116         0.002793      0.003116     -0.004474
     -1.72456     -2.18187     -0.99727         0.001132     -0.000605      0.000184
     -4.09247     -4.91693     -9.45540        -0.002793      0.003116      0.004474
     -6.40168      0.30741    -14.34780         0.001414      0.000614     -0.001597
     -3.25798     -2.88017     -6.70407        -0.000096      0.001115      0.001035
     -8.64680     -2.15851    -13.21601        -0.000555      0.002134      0.000836
     -6.09545     -4.66539    -14.39587         0.000223      0.000738     -0.005359
     -8.17386      0.14375     -1.70484        -0.000709     -0.000586     -0.000741
     -5.50029      2.39289     -2.94408         0.000264     -0.000885     -0.000211
     -1.44523     -2.39268    -10.01049        -0.000569     -0.000639     -0.003167
     -8.03943     -4.66967     -1.74358        -0.001011      0.000843      0.000127
     -7.26017     -2.34882    -17.20225         0.002692     -0.000827      0.000338
     -3.51997     -6.83521     -6.20863        -0.002413      0.001173     -0.001368
     -0.96148      0.22888     -7.59266         0.000530      0.000042     -0.004086
     -2.81527     -4.66181    -12.45683        -0.002525     -0.002534     -0.001045
     -0.18355     -2.26784    -13.61021         0.001211     -0.000701     -0.000810
     -5.37268     -2.47292     -2.57215        -0.000801      0.000291      0.000305
     -2.37619      0.67720    -12.20814        -0.000518      0.000489      0.000261
     -4.48584     -4.54272    -17.87796        -0.002128     -0.001349     -0.000037
     -7.18718      2.49366    -17.05929        -0.001132     -0.000605     -0.000184
     -5.43206     -5.68105     -7.42530        -0.003796      0.004493      0.005425
     -7.22837      3.49227    -12.44441         0.003296      0.000096     -0.005121
     -1.65994     -5.83840    -14.38407         0.000164      0.002946     -0.000931
     -3.57976     -5.70559     -1.83228        -0.006648     -0.003750      0.000492
     -5.33198     -1.03006    -16.22427         0.006648     -0.003750     -0.000492
     -7.25180     -1.16288     -3.67248        -0.000164      0.002946      0.000931
     -1.68337     -1.18325     -5.61215        -0.003296      0.000096      0.005121
     -3.47968     -1.00553    -10.63126         0.003796      0.004493     -0.005425
 -----------------------------------------------------------------------------------
    total drift:                                0.000308     -0.001581     -0.000110
```

The levels, in eV, are:

```
on the mesh  k = 0.0000 0.0000 0.0000  highest filled 2.4105  lowest empty 4.1409
on the mesh  k = 0.0000 0.5000 0.0000  highest filled 2.3550  lowest empty 4.0737
at an edge   k = 0.0000 0.0000 0.0000  highest filled 2.4105  lowest empty 4.1410
at an edge   k = 0.0000 0.3333 0.0000  highest filled 2.3558  lowest empty 4.1480
```

The gap is 4.0737 − 2.4105 = 1.6632 eV.

At a target of 3.00 GPa the points were:

```
point 1
DAV:  12    -0.870836574232E+03    0.99847E-06   -0.23984E-06  1696   0.216E-02
   1 F= -.87083657E+03 E0= -.87083657E+03  d E =-.132381E-16
  in kB      28.51664    29.13819    28.54692    -0.00000    -0.00000    -0.16890
  largest force 104.0 meV/Å
point 2
DAV:  12    -0.871093681852E+03    0.13628E-05   -0.52848E-06  1936   0.194E-02
   1 F= -.87109368E+03 E0= -.87109368E+03  d E =-.504397E-12
  in kB      29.10551    28.76833    28.68484     0.00000    -0.00000    -0.12742
  largest force 55.6 meV/Å
point 3
DAV:  10    -0.871060596448E+03    0.24862E-05   -0.63289E-06  2032   0.257E-02
   1 F= -.87106060E+03 E0= -.87106060E+03  d E =-.333698E-20
  in kB      30.00444    29.55991    29.77665     0.00000    -0.00000    -0.03776
  largest force 27.6 meV/Å
point 4
DAV:   7    -0.871037760668E+03   -0.28451E-05   -0.19749E-05  2520   0.226E-02
   1 F= -.87103776E+03 E0= -.87103776E+03  d E =-.292447E-15
  in kB      29.76281    29.74229    29.61161     0.00000    -0.00000    -0.04367
  largest force 8.0 meV/Å
point 5
DAV:   7    -0.871051818522E+03    0.95119E-06   -0.45794E-06  1800   0.222E-02
   1 F= -.87105182E+03 E0= -.87105182E+03  d E =-.291945E-15
  in kB      29.43866    29.39836    29.27141     0.00000    -0.00000    -0.01543
  largest force 3.9 meV/Å
point 6
DAV:   6    -0.871047049191E+03   -0.90474E-06   -0.58782E-06  1664   0.238E-02
   1 F= -.87104705E+03 E0= -.87104705E+03  d E =-.779937E-15
  in kB      29.64190    29.57438    29.47909     0.00000    -0.00000    -0.01055
  largest force 3.4 meV/Å
```

The last point's cell, positions and forces are:

```
  volume of cell :     1460.08
      direct lattice vectors                 reciprocal lattice vectors
     0.000000027 -9.329245832  0.000000000    -0.056520491 -0.107189801 -0.000368035
    -8.846401257  4.664622891  0.008007346    -0.113040983 -0.000000000 -0.000736071
     0.115199479  0.000000000-17.691587272    -0.000051163 -0.000000000 -0.056524374

 POSITION                                       TOTAL-FORCE (eV/Angst)
 -----------------------------------------------------------------------------------
     -7.71203     -0.18589     -9.65033        -0.000607     -0.001244     -0.001883
     -7.97456     -2.00533     -7.76501         0.002676     -0.000853     -0.001973
     -1.01917     -4.85051     -8.03325         0.000607     -0.001244      0.001883
     -0.75664     -6.66995     -9.91857        -0.002676     -0.000853      0.001973
     -2.51854      1.18324    -16.91742         0.000041     -0.000194     -0.000082
     -4.35681     -3.42879    -13.17790        -0.000281      0.000089      0.000027
     -6.46310      0.83450     -9.35213        -0.000395     -0.000247      0.000240
      0.00000     -1.06968      0.00000        -0.000000      0.000067     -0.000000
     -8.25126     -3.07384     -6.55423        -0.000095      0.000932      0.000193
     -0.74356     -3.31387     -2.66576         0.000525      0.000490      0.000194
     -2.26810     -3.83012     -8.33145         0.000395     -0.000247     -0.000240
     -4.37439      1.23584     -4.50568         0.000281      0.000089     -0.000027
     -6.21266     -3.48138     -0.76616        -0.000041     -0.000194      0.000082
      0.05760     -5.75931     -8.84579         0.000000     -0.000302      0.000000
     -7.98765      1.35075    -15.01782        -0.000525      0.000490     -0.000194
     -0.47994     -7.73847    -11.12935         0.000095      0.000932     -0.000193
     -4.36281      0.13847     -0.22976        -0.000175     -0.000006     -0.000316
     -6.42805     -4.02514     -5.63597         0.000197      0.000008      0.000034
     -3.51226     -7.13168    -15.16872        -0.000334     -0.000385      0.000435
     -8.52436      2.37358     -4.38592         0.000358      0.000083     -0.000111
     -5.96350     -0.02024     -5.51236         0.000930     -0.000059     -0.000122
     -7.76649     -4.42991    -10.21352        -0.000153      0.000215     -0.000024
     -5.32336     -2.15660    -11.58678        -0.000672     -0.000067     -0.000465
     -1.58020     -7.01420     -0.86256         0.000573      0.000246      0.000344
     -0.84330      0.01034    -15.93569         0.000046     -0.000117      0.000329
     -7.36453      2.26305     -7.86043        -0.000283      0.000237     -0.000386
     -3.28959     -2.25079    -14.78933         0.000563      0.000206     -0.000431
     -0.73307     -4.51226    -16.07532         0.000097     -0.000061     -0.000240
     -2.74434      0.01643     -3.52202         0.000903      0.000563      0.000227
     -0.30671     -6.80966     -4.71133         0.000329      0.000577     -0.000792
     -5.47554      1.81846    -11.11927        -0.000190      0.000417      0.000200
     -2.47332     -4.35382     -3.66712         0.000171      0.000149     -0.000267
     -4.68067     -0.21819     -8.40135        -0.000466     -0.000335      0.000153
     -1.73109     -2.17183     -0.96532        -0.000355     -0.000209      0.000022
     -4.05053     -4.88281     -9.28223         0.000466     -0.000335     -0.000153
     -6.25788      0.31081    -14.01646        -0.000171      0.000149      0.000267
     -3.25566     -2.84616     -6.56431         0.000190      0.000417     -0.000200
     -8.42449     -2.14503    -12.97225        -0.000329      0.000577      0.000792
     -5.98686     -4.64819    -14.16156        -0.000903      0.000563     -0.000227
     -7.99813      0.15236     -1.60826        -0.000097     -0.000061      0.000240
     -5.44162      2.41384     -2.89425        -0.000563      0.000206      0.000431
     -1.36667     -2.40157     -9.82315         0.000283      0.000237      0.000386
     -7.88790     -4.65428     -1.74789        -0.000046     -0.000117     -0.000329
     -7.15100     -2.34958    -16.82102        -0.000573      0.000246     -0.000344
     -3.40785     -6.82122     -6.09680         0.000672     -0.000067      0.000465
     -0.96471      0.23471     -7.47006         0.000153      0.000215      0.000024
     -2.76770     -4.68486    -12.17122        -0.000930     -0.000059      0.000122
     -0.20684     -2.29104    -13.29766        -0.000358      0.000083      0.000111
     -5.21894     -2.46706     -2.51486         0.000334     -0.000385     -0.000435
     -2.30315      0.63948    -12.04761        -0.000197      0.000008     -0.000034
     -4.36840     -4.52615    -17.45382         0.000175     -0.000006      0.000316
     -7.00011      2.49279    -16.71826         0.000355     -0.000209     -0.000022
     -5.34481     -5.66961     -7.24671        -0.000081     -0.000108     -0.000112
     -7.06874      3.48969    -12.19494        -0.000878      0.000638     -0.000825
     -1.62170     -5.82584    -14.11144         0.000029     -0.000902     -0.000706
     -3.51520     -5.68800     -1.78885         0.001623      0.000057     -0.000526
     -5.21600     -1.02338    -15.89473        -0.001623      0.000057      0.000526
     -7.10950     -1.16121     -3.57214        -0.000029     -0.000902      0.000706
     -1.66247     -1.17494     -5.48864         0.000878      0.000638      0.000825
     -3.38640     -1.00499    -10.43687         0.000081     -0.000108      0.000112
 -----------------------------------------------------------------------------------
    total drift:                                0.000043     -0.001016     -0.000087
```

The levels, in eV, are:

```
on the mesh  k = 0.0000 0.0000 0.0000  highest filled 2.8804  lowest empty 4.5248
on the mesh  k = 0.0000 0.5000 0.0000  highest filled 2.8143  lowest empty 4.4520
at an edge   k = 0.0000 0.0000 0.0000  highest filled 2.8804  lowest empty 4.5248
at an edge   k = 0.0000 0.3333 0.0000  highest filled 2.8172  lowest empty 4.5425
```

The gap is 4.4520 − 2.8804 = 1.5716 eV.

Together, the points are:

| pressure (GPa) | volume (Å³/atom) | energy (meV/atom) | a, b, c (Å) | space group | gap (eV) | Si–O (Å) | Si–Se (Å) | Sn–Se (Å) |
| --- | --- | --- | --- | --- | --- | --- | --- | --- |
| 0.000 | 26.830 | 0.00 | 18.5157, 9.3725, 18.5527 | C2 | 1.761 | 1.6341 | 2.2760 | 2.5563 |
| 0.513 | 26.289 | 0.82 | 18.3382, 9.3639, 18.3718 | C2 | 1.729 | 1.6337 | 2.2730 | 2.5516 |
| 1.508 | 25.394 | 6.32 | 18.0429, 9.3510, 18.0612 | C2 | 1.663 | 1.6332 | 2.2677 | 2.5434 |
| 3.001 | 24.335 | 20.97 | 17.6928, 9.3292, 17.6920 | C2 | 1.572 | 1.6327 | 2.2607 | 2.5324 |

By 3.00 GPa the crystal's lengths have changed by -3.20% on average, and its mean bond lengths by -0.08% for Si–O, -0.67% for Si–Se and -0.94% for Sn–Se. The columns of bonds follow the same pairs of atoms at every pressure, those that at rest are within 1.2 times an atom's nearest distance and under 1 Å longer than the sum of the covalent radii, or else under 1.1 times that sum, counting only a cation's distances to anions. No kind of bond shortens nearly as much as the cell, so the volume is lost largely by bending or from the spaces between the polyhedra.

The Birch–Murnaghan equation of third order is P = (3K/2)(x⁷ − x⁵)[1 + (3/4)(K′ − 4)(x² − 1)], with x = (V₀/V)^(1/3). With V₀ held at 26.830 Å³/atom, a fit to 4 points gives K = 23.7 ± 0.1 GPa and K′ = 5.34 ± 0.13, where the error bars are the standard errors of the fit. It returns the pressures 0.000 0.509 1.510 3.001 GPa, and misses none by more than 0.003. A single crystal under pressure has the same stress everywhere, so K should equal Reuss's bound from the elastic tensor, which is 23.5 GPa.

The parabola through the three points nearest to zero pressure gives the gap a slope of -61.3 ± 5.5 meV/GPa. Against the logarithm of the volume the slope, which is the gap's deformation potential, is +1.45 ± 0.11 eV. The error bar is the largest change as further points join the fit.

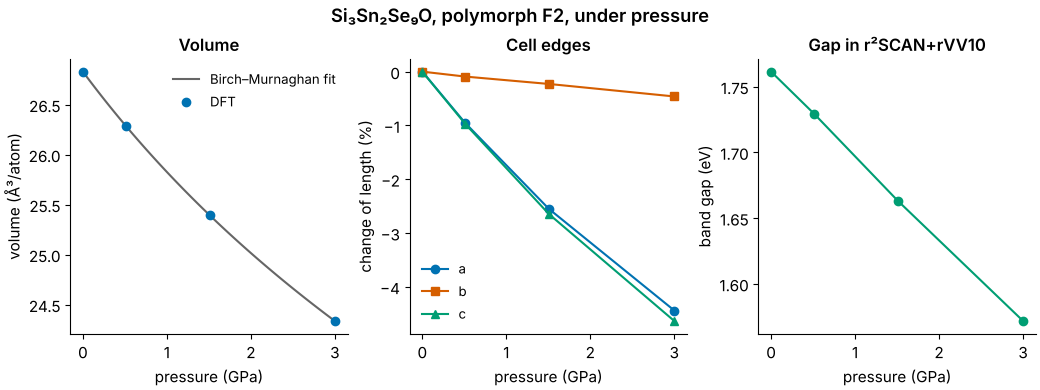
The volume of polymorph F2 against pressure (left), and the change in its cell's edges (middle) and its gap in DFT (right). That is the conventional C2 cell of these runs, whose a, b and c at rest are 18.52, 9.37 and 18.55 Å. At 3.00 GPa the volume is 9.3% smaller than at rest.

### As a strained film

The (0 0 1) planes are the lattice's most widely spaced, with the normal (0.00, 0.00, 1.00), and are the one orientation tried for a film. That plane is stretched or squeezed equally in all directions, as a substrate would hold it, with a positive misfit for a stretch, while the atoms, the thickness and the tilt of the cell's third axis relax. The cell is bulk crystal, with no surface or interface.

At a misfit of -2.0% the points were:

```
point 1
DAV:   9    -0.872078229480E+03    0.12610E-05   -0.70945E-06  1952   0.252E-02
   1 F= -.87207823E+03 E0= -.87207823E+03  d E =-.567479E-12
  in kB      10.17521     8.24456    -1.83694     0.00000    -0.00000    -0.20509
  largest force 39.4 meV/Å
point 2
DAV:  13    -0.872084968258E+03   -0.29194E-06   -0.21650E-05  2408   0.196E-02
   1 F= -.87208497E+03 E0= -.87208497E+03  d E =-.128249E-19
  in kB      11.94999     9.56003    -0.36774     0.00000    -0.00000    -0.20951
  largest force 24.1 meV/Å
point 3
DAV:   8    -0.872086406413E+03    0.21321E-05   -0.61735E-06  2024   0.219E-02
   1 F= -.87208641E+03 E0= -.87208641E+03  d E =-.128384E-15
  in kB      11.88435     9.53792    -0.34444     0.00000    -0.00000    -0.06289
  largest force 16.5 meV/Å
point 4
DAV:   6    -0.872086548143E+03    0.16517E-05   -0.36132E-06  1784   0.238E-02
   1 F= -.87208655E+03 E0= -.87208655E+03  d E =-.482421E-15
  in kB      11.81675     9.45182    -0.46678     0.00000    -0.00000    -0.04321
  largest force 9.2 meV/Å
```

The last point's cell, positions and forces are:

```
  volume of cell :     1571.59
      direct lattice vectors                 reciprocal lattice vectors
    -0.000000000 -9.185078800  0.000000000    -0.055111934 -0.108872229 -0.000468582
    -9.072688965  4.592539400  0.028677149    -0.110223868  0.000000000 -0.000937163
     0.160350552  0.000000000-18.859531576    -0.000167603 -0.000000000 -0.053025011

 POSITION                                       TOTAL-FORCE (eV/Angst)
 -----------------------------------------------------------------------------------
     -7.90138     -0.19374    -10.20013        -0.001547      0.001430     -0.000810
     -8.19587     -1.99588     -8.30181        -0.004952      0.000599      0.003008
     -1.01096     -4.78628     -8.63073         0.001547      0.001430      0.000810
     -0.71647     -6.58842    -10.52904         0.004952      0.000599     -0.003008
     -2.53792      1.19515    -17.99829        -0.000324     -0.000488      0.000064
     -4.45813     -3.35652    -14.02957        -0.001269      0.000587     -0.001246
     -6.62843      0.81184     -9.96642         0.001605      0.001137     -0.000144
     -0.00000     -1.08292      0.00000        -0.000000     -0.000983      0.000000
     -8.40471     -3.00660     -7.02725         0.000574     -0.001308     -0.000478
     -0.75303     -3.24288     -2.85053        -0.000712     -0.000556     -0.000059
     -2.28391     -3.78070     -8.86443        -0.001605      0.001137      0.000144
     -4.45421      1.23602     -4.80129         0.001269      0.000587      0.001246
     -6.37442     -3.39739     -0.83257         0.000324     -0.000488     -0.000064
      0.08018     -5.69075     -9.42977        -0.000000     -0.002126      0.000000
     -8.15931      1.34966    -15.98032         0.000712     -0.000556      0.000059
     -0.50763     -7.59914    -11.80361        -0.000574     -0.001308      0.000478
     -4.45912      0.13879     -0.08814         0.000952     -0.001386     -0.000239
     -6.51430     -3.90706     -6.16879        -0.000980     -0.000330      0.001248
     -3.48435     -7.02275    -16.17082        -0.000136     -0.000064      0.000193
     -8.75726      2.40635     -4.54592         0.001165      0.003001     -0.000163
     -6.07796      0.02401     -5.80194         0.000401     -0.000811     -0.000352
     -7.99354     -4.40062    -10.95864        -0.001846     -0.000932      0.007393
     -5.39231     -2.10458    -12.38972        -0.000001     -0.003183      0.002896
     -1.67711     -6.87790     -0.82795        -0.000425     -0.000774     -0.001534
     -0.83211     -0.01477    -17.10378         0.000641      0.000860      0.000315
     -7.45224      2.23203     -8.41036        -0.000523      0.000182     -0.000517
     -3.44408     -2.26553    -15.74882         0.001734      0.001184      0.002021
     -0.71232     -4.48195    -16.96663        -0.000871      0.000343     -0.000326
     -2.77516      0.01610     -3.89033        -0.002993      0.000097      0.008689
     -0.20748     -6.65183     -5.18270        -0.001153     -0.002731     -0.000897
     -5.73306      1.72773    -11.83839        -0.000841      0.000114     -0.002077
     -2.50476     -4.29879     -3.82265        -0.001151      0.001474      0.000040
     -4.82053     -0.23344     -9.03751         0.003158      0.001714      0.001777
     -1.70361     -2.17306     -1.06091        -0.000471     -0.000382      0.000419
     -4.09180     -4.82598     -9.79334        -0.003158      0.001714     -0.001777
     -6.40757      0.29375    -15.00820         0.001151      0.001474     -0.000040
     -3.17928     -2.86481     -6.99247         0.000841      0.000114      0.002077
     -8.70486     -2.05929    -13.64816         0.001153     -0.002731      0.000897
     -6.13717     -4.57644    -14.94052         0.002993      0.000097     -0.008689
     -8.20002      0.11059     -1.86423         0.000871      0.000343      0.000326
     -5.46826      2.32701     -3.08204        -0.001734      0.001184     -0.002021
     -1.46010     -2.36051    -10.42050         0.000523      0.000182      0.000517
     -8.08023     -4.60731     -1.72707        -0.000641      0.000860     -0.000315
     -7.23523     -2.28536    -18.00290         0.000425     -0.000774      0.001534
     -3.52002     -6.69711     -6.44113         0.000001     -0.003183     -0.002896
     -0.91879      0.19192     -7.87222         0.001846     -0.000932     -0.007393
     -2.83438     -4.56852    -13.02892        -0.000401     -0.000811      0.000352
     -0.15508     -2.18619    -14.28494        -0.001165      0.003001      0.000163
     -5.42799     -2.43021     -2.66003         0.000136     -0.000064     -0.000193
     -2.39803      0.68548    -12.66206         0.000980     -0.000330     -0.001248
     -4.45322     -4.45374    -18.74272        -0.000952     -0.001386      0.000239
     -7.20872      2.41948    -17.76994         0.000471     -0.000382     -0.000419
     -5.41156     -5.59478     -7.74684        -0.004872      0.004059      0.000914
     -7.27975      3.42606    -12.98035         0.001156     -0.002027     -0.005603
     -1.64651     -5.73090    -14.95694        -0.000614      0.000207     -0.000337
     -3.58214     -5.59657     -1.91144        -0.007807     -0.000461     -0.003778
     -5.33020     -1.00403    -16.91941         0.007807     -0.000461      0.003778
     -7.26582     -1.13836     -3.87392         0.000614      0.000207      0.000337
     -1.63259     -1.16648     -5.85051        -0.001156     -0.002027      0.005603
     -3.50077     -1.00224    -11.08402         0.004872      0.004059     -0.000914
 -----------------------------------------------------------------------------------
    total drift:                               -0.000087      0.001934      0.000345
```

The levels, in eV, are:

```
on the mesh  k = 0.0000 0.0000 0.0000  highest filled 2.1085  lowest empty 3.8523
on the mesh  k = 0.0000 0.5000 0.0000  highest filled 1.9902  lowest empty 3.8402
at an edge   k = 0.0000 0.0000 0.0000  highest filled 2.1084  lowest empty 3.8523
at an edge   k = 0.0000 0.3333 0.0000  highest filled 1.9860  lowest empty 3.8988
```

The gap is 3.8402 − 2.1085 = 1.7317 eV.

At a misfit of +2.0% the points were:

```
point 1
DAV:  14    -0.872096824551E+03    0.26954E-05   -0.13172E-06  1696   0.144E-02
   1 F= -.87209682E+03 E0= -.87209682E+03  d E =-.465985E-20
  in kB     -10.00883    -8.88014     0.92835     0.00000     0.00000    -0.22070
  largest force 47.2 meV/Å
point 2
DAV:  10    -0.872102739225E+03   -0.11394E-05   -0.15485E-05  2184   0.257E-02
   1 F= -.87210274E+03 E0= -.87210274E+03  d E =-.475658E-13
  in kB     -10.94173    -9.80574    -0.63447     0.00000     0.00000    -0.03163
  largest force 23.3 meV/Å
point 3
DAV:   7    -0.872104207298E+03   -0.82990E-06   -0.13522E-05  2272   0.228E-02
   1 F= -.87210421E+03 E0= -.87210421E+03  d E =-.486987E-12
  in kB     -10.76423    -9.69665    -0.52715     0.00000     0.00000    -0.00170
  largest force 6.9 meV/Å
```

The last point's cell, positions and forces are:

```
  volume of cell :     1649.98
      direct lattice vectors                 reciprocal lattice vectors
     0.000000000 -9.559980000 -0.000000000    -0.052949031 -0.104602729 -0.000159006
    -9.442965754  4.779990000 -0.025853943    -0.105898063 -0.000000000 -0.000318013
     0.054886466  0.000000000-18.277172624     0.000149798  0.000000000 -0.054712608

 POSITION                                       TOTAL-FORCE (eV/Angst)
 -----------------------------------------------------------------------------------
     -8.26735     -0.15116     -9.85829        -0.002951      0.001287      0.002318
     -8.70389     -2.01286     -8.03583        -0.003270      0.005691      0.002271
     -1.12073     -4.93115     -8.44474         0.002951      0.001287     -0.002318
     -0.68419     -6.79285    -10.26720         0.003270      0.005691     -0.002271
     -2.72496      1.18414    -17.44710         0.000156     -0.001875     -0.000755
     -4.64900     -3.52983    -13.62195        -0.000476      0.000098      0.000483
     -6.96587      0.83276     -9.66286         0.001160     -0.000075     -0.001224
      0.00000     -1.10399     -0.00000         0.000000      0.000127      0.000000
     -8.82775     -3.12849     -6.84168        -0.002137     -0.002143     -0.001492
     -0.83918     -3.41832     -2.75320        -0.000157     -0.001578     -0.000908
     -2.42221     -3.94723     -8.64017        -0.001160     -0.000075      0.001224
     -4.73908      1.25016     -4.68108         0.000476      0.000098     -0.000483
     -6.66312     -3.59585     -0.85593        -0.000156     -0.001875      0.000755
      0.02744     -5.86052     -9.13859        -0.000000      0.001815     -0.000000
     -8.54890      1.36167    -15.54983         0.000157     -0.001578      0.000908
     -0.56033     -7.90848    -11.46134         0.002137     -0.002143      0.001492
     -4.54836      0.11195     -0.12127        -0.000183      0.001698      0.000369
     -6.84783     -3.99241     -6.10181         0.000387     -0.001804      0.005176
     -3.64537     -7.31126    -15.66098         0.001607     -0.000251      0.001656
     -9.27540      2.46103     -4.51378        -0.000683      0.000732     -0.001290
     -6.45085      0.08276     -5.62673        -0.000502      0.000336      0.001314
     -8.41638     -4.54514    -10.66348         0.001008      0.000833     -0.001184
     -5.55842     -2.21814    -12.00946        -0.001397      0.001924     -0.001120
     -1.82329     -7.18343     -0.84741        -0.001034      0.000916      0.002322
     -0.97131      0.00976    -16.55538        -0.000103      0.000382     -0.001446
     -7.74134      2.37219     -8.18386        -0.002138      0.000253     -0.002168
     -3.70938     -2.39102    -15.35379        -0.000096     -0.000564      0.000156
     -0.76010     -4.63458    -16.49612        -0.000827      0.001755      0.001151
     -3.03832      0.00021     -3.80636         0.000848      0.001232     -0.002467
     -0.19492     -7.03386     -4.87831         0.001162     -0.000180      0.000848
     -6.05222      1.80382    -11.50740        -0.002377     -0.001951      0.000107
     -2.62600     -4.47846     -3.69109        -0.000438      0.000601     -0.000081
     -5.16698     -0.27663     -8.75176        -0.001758     -0.001456      0.000001
     -1.72554     -2.22352     -1.01104         0.000788     -0.000715     -0.000020
     -4.22110     -5.05662     -9.55126         0.001758     -0.001456     -0.000001
     -6.76208      0.30153    -14.61193         0.000438      0.000601      0.000081
     -3.33586     -2.97617     -6.79563         0.002377     -0.001951     -0.000107
     -9.19316     -2.25387    -13.42471        -0.001162     -0.000180     -0.000848
     -6.34976     -4.77978    -14.49667        -0.000848      0.001232      0.002467
     -8.62798      0.14541     -1.80691         0.000827      0.001755     -0.001151
     -5.67870      2.38897     -2.94924         0.000096     -0.000564     -0.000156
     -1.64674     -2.40780    -10.11917         0.002138      0.000253      0.002168
     -8.41677     -4.77023     -1.74765         0.000103      0.000382      0.001446
     -7.56478     -2.40344    -17.45562         0.001034      0.000916     -0.002322
     -3.82966     -6.99813     -6.29356         0.001397      0.001924      0.001120
     -0.97170      0.23485     -7.63955        -0.001008      0.000833      0.001184
     -2.93723     -4.69723    -12.67629         0.000502      0.000336     -0.001314
     -0.11267     -2.31896    -13.78924         0.000683      0.000732      0.001290
     -5.74271     -2.53127     -2.64205        -0.001607     -0.000251     -0.001656
     -2.54025      0.78758    -12.20121        -0.000387     -0.001804     -0.005176
     -4.83972     -4.66804    -18.18176         0.000183      0.001698     -0.000369
     -7.66254      2.55647    -17.29199        -0.000788     -0.000715      0.000020
     -5.69753     -5.78011     -7.56838         0.002696     -0.001889     -0.003519
     -7.59411      3.56328    -12.60280        -0.001052     -0.003104      0.001613
     -1.76781     -5.96043    -14.56230        -0.000533     -0.000659     -0.001608
     -3.76011     -5.86397     -1.85756        -0.000253     -0.000464     -0.001764
     -5.62797     -1.08398    -16.44547         0.000253     -0.000464      0.001764
     -7.62027     -1.18044     -3.74073         0.000533     -0.000659      0.001608
     -1.79397     -1.21671     -5.70023         0.001052     -0.003104     -0.001613
     -3.69054     -1.00012    -10.73465        -0.002696     -0.001889      0.003519
 -----------------------------------------------------------------------------------
    total drift:                               -0.000105      0.014481      0.000167
```

The levels, in eV, are:

```
on the mesh  k = 0.0000 0.0000 0.0000  highest filled 1.6321  lowest empty 3.4477
on the mesh  k = 0.0000 0.5000 0.0000  highest filled 1.6178  lowest empty 3.3529
at an edge   k = 0.0000 0.0000 0.0000  highest filled 1.6320  lowest empty 3.4477
at an edge   k = 0.0000 0.3333 0.0000  highest filled 1.6210  lowest empty 3.4054
```

The gap is 3.3529 − 1.6321 = 1.7208 eV.

The stress that the unstrained cell keeps does work on any strain, which would favour one sign. So the strain energy is the energy less V₀ σ₀:ε, where ε is the whole strain of the relaxed cell. Together, the points are:

| misfit (%) | energy (meV/atom) | strain energy (meV/atom) | from the elastic tensor (meV/atom) | mean tension in the plane (GPa) | strain along the normal (%) | space group | gap (eV) |
| --- | --- | --- | --- | --- | --- | --- | --- |
| -2.0 | 3.65 | 3.60 | 3.50 | -1.101 | 1.65 | C2 | 1.732 |
| 0.0 | 0.00 | 0.00 | 0.00 | 0.000 | 0.00 | C2 | 1.761 |
| 2.0 | 3.35 | 3.39 | 3.50 | 0.988 | -1.48 | C2 | 1.721 |

The elastic tensor gives this plane a biaxial modulus M of 52.2 GPa, an energy of M e² per volume, and a strain along the normal of -0.78 e. The strain energies depart from that as the response stops being linear.

A strain can split a band edge or change which band it is, so the gap's slope is given for each side, from the unstrained point and the nearest other. For each 1% by which the misfit rises it is +15 meV when squeezed and -20 meV when stretched.

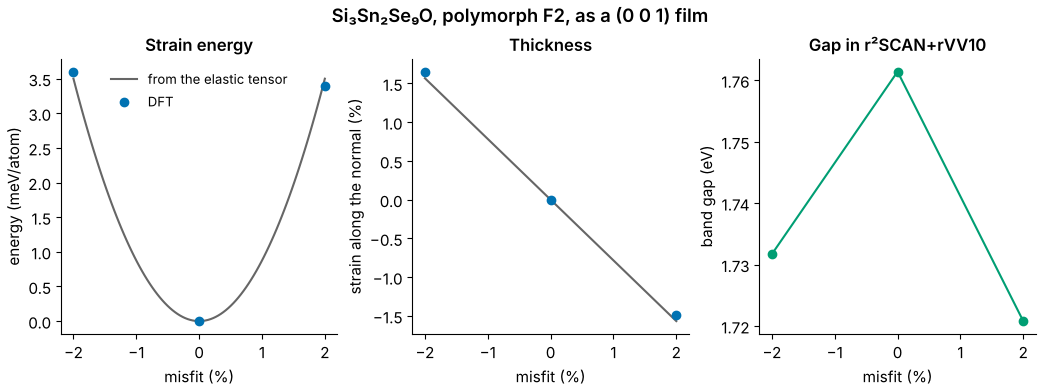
The strain energy of polymorph F2 when its (0 0 1) plane is stretched or squeezed equally in all directions (left), and its strain along the normal (middle) and its gap in DFT (right). The grey lines are what the elastic tensor predicts.

### How far to trust it

The error bars are those of the fits, and leave out the functional's error and the effect of temperature. These runs follow this polymorph alone, in its own cell and symmetry, so they would miss most transitions. These gaps are those of r²SCAN+rVV10, which are usually too small, so their changes mean more than their sizes.

## Ideal strength of Si3Sn2Se9O, polymorph F2

The ideal strength is the highest stress that a perfect crystal bears before it gives way. A real one fails at its flaws far sooner, but the ideal strength sets the limit, and shows which bonds go first and whether shear or tension is the easier way to fail.

The values are for this polymorph's structure F2-1.

The settings and the unstrained structure are those of the elastic constants: VASP with plane waves up to 600 eV and r²SCAN+rVV10, in a cell of 60 atoms with a 3×2×1 k-mesh. There is no spin polarisation or spin–orbit coupling. A load is applied in steps, each to the last one's relaxed cell. One strain is imposed, and the other five and the atoms relax until those stresses match the unstrained cell's, to forces under 10 meV/Å, or 20 after eight points. A relaxation starts from a guess in the open learned potential PET-OMat, where that stays near the start. That guess could break a bond too soon, so where the stress falls by over 3% straight after its highest, the step is done again without it. A load ends once its stress has fallen by about 2% from its highest, or after twelve steps, or at a step that doesn't settle. So only the first peak is found, which may be a slip or a change of structure rather than a fracture. The first pull is across the most widely spaced planes. The shear slides the most widely spaced planes along their shortest repeat, in one sense only. The cell keeps whatever symmetry the load leaves it, so a weaker way of failing that breaks that symmetry, or needs a larger cell, would be missed. The numbers of k-points and of points in the Fourier grids stay as they were, so along a stretch the k-mesh gets finer and the grids coarser.

For each point the listings have VASP's last cycle, its energy in eV and its stress, and then the largest force. The stress is in kbar, in the order xx, yy, zz, xy, yz, zx, and is positive in compression. In the tables it is multiplied by −0.1 and resolved on the load. It is the true stress, and the strain is the engineering one. Normal stresses first have the finite basis's offset taken off, which is 0.039 GPa, with tension positive, times the unstrained volume over the cell's own. The unstrained cell keeps a stress of -0.005 0.001 0.012 0.000 0.001 0.000 GPa, with tension positive and in the order xx, yy, zz, yz, xz, xy. Indices are the conventional cell's, and Cartesian directions refer to the frame that has x along a and y along b. The unstrained cell's last point was:

```
DAV:  14    -0.872305345217E+03   -0.30937E-07   -0.90999E-08  1120   0.438E-03
   1 F= -.87230535E+03 E0= -.87230535E+03  d E =-.307896E-21
  in kB      -0.33816    -0.39111    -0.50138     0.00000    -0.00000    -0.01149
```

Gaps are followed on the k-mesh alone, whose points are in the calculated cell's reciprocal vectors, so the true one may be smaller.

The levels, in eV, are:

```
on the mesh  k = 0.0000 0.0000 0.0000  highest filled 1.8403  lowest empty 3.6654
on the mesh  k = 0.0000 0.5000 0.0000  highest filled 1.8031  lowest empty 3.6018
```

The gap is 3.6018 − 1.8403 = 1.7615 eV.

### The pull across (0 0 1)

In Cartesian axes the pull is along (0.00, 0.00, 1.00). Each step adds a strain of 4% to the last cell.

Step 1:

```
point 1
DAV:  13    -0.872094624797E+03    0.13627E-05   -0.13983E-06  1696   0.131E-02
   1 F= -.87209462E+03 E0= -.87209462E+03  d E =-.198716E-11
  in kB       0.49049     0.64066    -9.12048    -0.00000    -0.00000     0.01265
  largest force 42.9 meV/Å
point 2
DAV:  11    -0.872100327968E+03    0.45224E-06   -0.30490E-06  1712   0.202E-02
   1 F= -.87210033E+03 E0= -.87210033E+03  d E =-.524657E-19
  in kB      -0.26771    -0.65910   -10.65908     0.00000    -0.00000    -0.01166
  largest force 12.3 meV/Å
point 3
DAV:   7    -0.872101226273E+03    0.17853E-05   -0.22067E-05  2320   0.313E-02
   1 F= -.87210123E+03 E0= -.87210123E+03  d E =-.291887E-17
  in kB      -0.33637    -0.39948   -10.40076     0.00000    -0.00000    -0.01935
  largest force 9.7 meV/Å
```

The last point's cell, positions and forces are:

```
  volume of cell :     1645.34
      direct lattice vectors                 reciprocal lattice vectors
     0.000000025 -9.159284650  0.000000000    -0.053705029 -0.109178832 -0.000454942
    -9.310354774  4.579642300  0.028308037    -0.107410059 -0.000000000 -0.000909883
     0.163448377 -0.000000000-19.294781440    -0.000157585 -0.000000000 -0.051828820

 POSITION                                       TOTAL-FORCE (eV/Angst)
 -----------------------------------------------------------------------------------
     -8.11589     -0.18066    -10.38924        -0.001074     -0.001374     -0.003371
     -8.46134     -1.98538     -8.49856         0.006048     -0.005035     -0.005675
     -1.03102     -4.76030     -8.87723         0.001074     -0.001374      0.003371
     -0.68557     -6.56502    -10.76792        -0.006048     -0.005035      0.005675
     -2.59247      1.19266    -18.38977        -0.000264      0.001402      0.000175
     -4.55401     -3.34943    -14.35010         0.000260      0.000197     -0.000653
     -6.81617      0.80151    -10.20156        -0.000814      0.002003     -0.000175
      0.00000     -1.08550      0.00000        -0.000000      0.000597     -0.000000
     -8.61477     -2.99314     -7.21312         0.000628      0.000387      0.001034
     -0.78980     -3.23619     -2.91134        -0.000772      0.001102      0.000573
     -2.33073     -3.77814     -9.06492         0.000814      0.002003      0.000175
     -4.59290      1.23021     -4.91637        -0.000260      0.000197      0.000653
     -6.55444     -3.38699     -0.87670         0.000264      0.001402     -0.000175
      0.08172     -5.66615     -9.64739        -0.000000      0.000703     -0.000000
     -8.35710      1.34346    -16.35514         0.000772      0.001102     -0.000573
     -0.53214     -7.57278    -12.05335        -0.000628      0.000387     -0.001034
     -4.54015      0.13910     -0.01731        -0.001412      0.000164      0.000371
     -6.66626     -3.84464     -6.41189         0.001226      0.001636     -0.001044
     -3.50478     -7.00758    -16.53043        -0.000038      0.002293     -0.001640
     -9.05405      2.42537     -4.61149        -0.001742     -0.006323      0.002491
     -6.27083      0.06729     -5.89282        -0.001406     -0.000424     -0.000378
     -8.23996     -4.40712    -11.25641         0.000618      0.001023      0.000803
     -5.47496     -2.10455    -12.69201        -0.001262     -0.001266     -0.000520
     -1.77463     -6.84086     -0.80816        -0.000155     -0.001343      0.000022
     -0.84965     -0.01395    -17.54502         0.000188     -0.000480     -0.001246
     -7.58270      2.24919     -8.63471         0.001040     -0.000390      0.001512
     -3.58895     -2.28482    -16.11982        -0.000376      0.000461     -0.000798
     -0.70312     -4.48075    -17.29310        -0.000294     -0.000558     -0.000978
     -2.88742      0.00345     -4.04994         0.000837     -0.000142     -0.000460
     -0.15769     -6.64856     -5.33790         0.000846      0.004531     -0.000302
     -5.95426      1.68886    -12.11289         0.001274      0.000321      0.000162
     -2.56336     -4.29326     -3.86029         0.000881     -0.000111     -0.000009
     -4.99892     -0.25900     -9.29379         0.001042     -0.000805      0.000159
     -1.70031     -2.17505     -1.08657         0.000030      0.000947     -0.000690
     -4.14798     -4.83865     -9.97268        -0.001042     -0.000805     -0.000159
     -6.58355      0.28638    -15.40619        -0.000881     -0.000111      0.000009
     -3.19264     -2.89078     -7.15359        -0.001274      0.000321     -0.000162
     -8.98922     -2.06891    -13.92858        -0.000846      0.004531      0.000302
     -6.25949     -4.57619    -15.21653        -0.000837     -0.000142      0.000460
     -8.44379      0.09889     -1.97338         0.000294     -0.000558      0.000978
     -5.55796      2.29483     -3.14666         0.000376      0.000461      0.000798
     -1.56421     -2.33045    -10.63176        -0.001040     -0.000390     -0.001512
     -8.29726     -4.59359     -1.72145        -0.000188     -0.000480      0.001246
     -7.37228     -2.26121    -18.45831         0.000155     -0.001343     -0.000022
     -3.67195     -6.68419     -6.57447         0.001262     -0.001266      0.000520
     -0.90695      0.17252     -8.01007        -0.000618      0.001023     -0.000803
     -2.87608     -4.51236    -13.37365         0.001406     -0.000424      0.000378
     -0.09286     -2.15427    -14.65498         0.001742     -0.006323     -0.002491
     -5.64213     -2.42793     -2.73604         0.000038      0.002293      0.001640
     -2.48064      0.73500    -12.85458        -0.001226      0.001636      0.001044
     -4.60676     -4.44055    -19.24917         0.001412      0.000164     -0.000371
     -7.44660      2.40459    -18.17990        -0.000030      0.000947      0.000690
     -5.53120     -5.57149     -7.94080        -0.001093      0.000592      0.000014
     -7.47262      3.41229    -13.27982        -0.001190      0.000325     -0.000387
     -1.67429     -5.71277    -15.28096         0.000306     -0.000646     -0.002578
     -3.67847     -5.59229     -1.95688        -0.000081      0.000864      0.001065
     -5.46844     -1.01265    -17.30959         0.000081      0.000864     -0.001065
     -7.47262     -1.13313     -3.98551        -0.000306     -0.000646      0.002578
     -1.67429     -1.16735     -5.98665         0.001190      0.000325      0.000387
     -3.61571     -0.99185    -11.32567         0.001093      0.000592     -0.000014
 -----------------------------------------------------------------------------------
    total drift:                                0.000318     -0.021412      0.000363
```

The levels, in eV, are:

```
on the mesh  k = 0.0000 0.0000 0.0000  highest filled 1.6357  lowest empty 3.4761
on the mesh  k = 0.0000 0.5000 0.0000  highest filled 1.5482  lowest empty 3.4596
```

The gap is 3.4596 − 1.6357 = 1.8239 eV.

Step 2:

```
point 1
DAV:  13    -0.871495084357E+03   -0.39053E-06   -0.15527E-06  1696   0.133E-02
   1 F= -.87149508E+03 E0= -.87149508E+03  d E =-.407602E-21
  in kB       0.42321     0.80550   -18.43281    -0.00000    -0.00000    -0.02853
  largest force 34.0 meV/Å
point 2
DAV:  10    -0.871498582497E+03   -0.30581E-06   -0.87158E-06  2088   0.224E-02
   1 F= -.87149858E+03 E0= -.87149858E+03  d E =-.143092E-11
  in kB      -0.27874    -0.55219   -19.95362     0.00000    -0.00000    -0.01325
  largest force 28.8 meV/Å
point 3
DAV:   8    -0.871500334223E+03    0.26556E-05   -0.95134E-06  2032   0.223E-02
   1 F= -.87150033E+03 E0= -.87150033E+03  d E =-.277639E-24
  in kB      -0.43953    -0.51561   -19.95347     0.00000    -0.00000    -0.00660
  largest force 9.2 meV/Å
point 4
DAV:   6    -0.871500625617E+03   -0.15653E-05   -0.79133E-06  1896   0.318E-02
   1 F= -.87150063E+03 E0= -.87150063E+03  d E =-.633454E-23
  in kB      -0.24418    -0.29521   -19.69109     0.00000    -0.00000    -0.01837
  largest force 9.1 meV/Å
```

The last point's cell, positions and forces are:

```
  volume of cell :     1682.23
      direct lattice vectors                 reciprocal lattice vectors
     0.000000024 -8.955755106  0.000000000    -0.053416184 -0.111660043 -0.000667405
    -9.361326775  4.477877528  0.069451280    -0.106832368 -0.000000000 -0.001334810
     0.250728298 -0.000000000-20.067202264    -0.000369740 -0.000000000 -0.049837177

 POSITION                                       TOTAL-FORCE (eV/Angst)
 -----------------------------------------------------------------------------------
     -8.12723     -0.18975    -10.75046         0.000238     -0.005396      0.000365
     -8.46720     -1.97222     -8.83207        -0.008263      0.000376      0.003890
     -0.98337     -4.66763     -9.24729        -0.000238     -0.005396     -0.000365
     -0.64340     -6.45010    -11.16568         0.008263      0.000376     -0.003890
     -2.51984      1.19595    -19.09307        -0.000651     -0.000171     -0.000222
     -4.51612     -3.25784    -14.90770        -0.000608      0.000383     -0.000259
     -6.81896      0.78613    -10.60038         0.000831     -0.000727      0.000613
      0.00000     -1.07878      0.00000         0.000000     -0.000551      0.000000
     -8.60676     -2.91495     -7.49396         0.000630     -0.001441     -0.001338
     -0.79107     -3.14773     -3.01634         0.000109     -0.000978      0.001733
     -2.29164     -3.69175     -9.39737        -0.000831     -0.000727     -0.000613
     -4.59448      1.22003     -5.09005         0.000608      0.000383      0.000259
     -6.59076     -3.28193     -0.90468         0.000651     -0.000171      0.000222
      0.12536     -5.56383    -10.03360        -0.000000      0.000939     -0.000000
     -8.31952      1.33014    -16.98141        -0.000109     -0.000978     -0.001733
     -0.50384     -7.39282    -12.50379        -0.000630     -0.001441      0.001338
     -4.32470      0.15346    -19.98335         0.002498     -0.000275     -0.003010
     -6.64182     -3.73084     -6.69778        -0.000579     -0.001634      0.001486
     -3.40711     -6.85366    -17.18410         0.000483     -0.001400      0.000680
     -9.09923      2.40730     -4.68022         0.001016     -0.000565     -0.001081
     -6.30088      0.09714     -6.05213         0.001311      0.000974      0.000348
     -8.24669     -4.34592    -11.73512         0.001035      0.001454     -0.000337
     -5.43644     -2.05653    -13.21415         0.000162     -0.002984      0.002403
     -1.79862     -6.66043     -0.76968         0.000865     -0.001837      0.001042
     -0.76488     -0.02919    -18.30449        -0.000153      0.001174     -0.000388
     -7.55363      2.20298     -8.98653         0.000092      0.000567     -0.003843
     -3.57283     -2.24981    -16.72833         0.001565      0.005381      0.002434
     -0.62371     -4.41905    -17.90123        -0.003401      0.001878     -0.000586
     -2.87482     -0.00806     -4.26094        -0.001495      0.000586      0.002166
     -0.11066     -6.45278     -5.66201        -0.000821     -0.000941      0.002342
     -5.99618      1.61778    -12.56044         0.001755      0.000484     -0.000665
     -2.56926     -4.20572     -3.95365         0.004121     -0.001970     -0.002184
     -4.98326     -0.26506     -9.72365         0.000042     -0.000577      0.000124
     -1.68645     -2.14932     -1.13872        -0.000375      0.001028      0.000630
     -4.12733     -4.74294    -10.27410        -0.000042     -0.000577     -0.000124
     -6.54134      0.27216    -16.04410        -0.004121     -0.001970      0.002184
     -3.11442     -2.86010     -7.43731        -0.001755      0.000484      0.000665
     -8.99994     -1.97491    -14.33574         0.000821     -0.000941     -0.002342
     -6.23578     -4.48593    -15.73681         0.001495      0.000586     -0.002166
     -8.48689      0.05882     -2.09652         0.003401      0.001878      0.000586
     -5.53777      2.22807     -3.26942        -0.001565      0.005381     -0.002434
     -1.55697     -2.27490    -11.01122        -0.000092      0.000567      0.003843
     -8.34572     -4.50707     -1.69326         0.000153      0.001174      0.000388
     -7.31198     -2.18256    -19.22807        -0.000865     -0.001837     -0.001042
     -3.67416     -6.53441     -6.78360        -0.000162     -0.002984     -0.002403
     -0.86391      0.13196     -8.26263        -0.001035      0.001454      0.000337
     -2.80971     -4.38074    -13.94562        -0.001311      0.000974     -0.000348
     -0.01137     -2.07057    -15.31753        -0.001016     -0.000565      0.001081
     -5.70349     -2.37578     -2.81365        -0.000483     -0.001400     -0.000680
     -2.46878      0.74704    -13.29997         0.000579     -0.001634     -0.001486
     -4.78590     -4.32442     -0.01440        -0.002498     -0.000275      0.003010
     -7.42414      2.32856    -18.85903         0.000375      0.001028     -0.000630
     -5.50129     -5.45422     -8.22693        -0.001140      0.001804      0.000935
     -7.47889      3.33231    -13.79620         0.002271      0.001227     -0.004788
     -1.59921     -5.58702    -15.84916        -0.000051      0.002776     -0.000687
     -3.68325     -5.46866     -2.02028        -0.002387      0.000609      0.001470
     -5.42735     -0.99078    -17.97747         0.002387      0.000609     -0.001470
     -7.51138     -1.10914     -4.14859         0.000051      0.002776      0.000687
     -1.63170     -1.14557     -6.20155        -0.002271      0.001227      0.004788
     -3.60931     -0.97634    -11.77082         0.001140      0.001804     -0.000935
 -----------------------------------------------------------------------------------
    total drift:                                0.000055     -0.008252      0.000298
```

The levels, in eV, are:

```
on the mesh  k = 0.0000 0.0000 0.0000  highest filled 1.4425  lowest empty 3.2770
```

The gap is 3.2770 − 1.4425 = 1.8345 eV.

Step 3:

```
point 1
DAV:  13    -0.870493890576E+03   -0.14333E-05   -0.21369E-06  1696   0.149E-02
   1 F= -.87049389E+03 E0= -.87049389E+03  d E =-.531896E-13
  in kB       0.87127     0.30783   -27.94752     0.00000    -0.00000     0.15653
  largest force 38.9 meV/Å
point 2
DAV:  11    -0.870498807512E+03    0.91882E-06   -0.32975E-06  1720   0.221E-02
   1 F= -.87049881E+03 E0= -.87049881E+03  d E =-.123768E-22
  in kB      -0.32736    -0.64596   -28.99546     0.00000    -0.00000    -0.00714
  largest force 25.9 meV/Å
point 3
DAV:   7    -0.870500320959E+03   -0.10721E-05   -0.88059E-06  2120   0.184E-02
   1 F= -.87050032E+03 E0= -.87050032E+03  d E =-.217006E-20
  in kB      -0.34281    -0.46367   -28.96293     0.00000    -0.00000    -0.02434
  largest force 7.0 meV/Å
```

The last point's cell, positions and forces are:

```
  volume of cell :     1723.44
      direct lattice vectors                 reciprocal lattice vectors
     0.000000000 -8.773133774 -0.000000000    -0.053121249 -0.113984356 -0.000887681
    -9.414356925  4.386566887  0.115354307    -0.106242498  0.000000000 -0.001775363
     0.348760547 -0.000000000-20.870772228    -0.000587210  0.000000000 -0.047923708

 POSITION                                       TOTAL-FORCE (eV/Angst)
 -----------------------------------------------------------------------------------
     -8.13065     -0.19690    -11.11344        -0.000360     -0.003709      0.001856
     -8.48548     -1.96213     -9.16660        -0.000645     -0.003986     -0.001573
     -0.93495     -4.58346     -9.64198         0.000360     -0.003709     -0.001856
     -0.58012     -6.34870    -11.58882         0.000645     -0.003986      0.001573
     -2.43382      1.19813    -19.82051        -0.001809      0.000813      0.000511
     -4.46072     -3.17141    -15.48887        -0.000167      0.001270      0.000697
     -6.81707      0.77669    -11.00974        -0.002379      0.001748      0.002037
      0.00000     -1.07381     -0.00000         0.000000     -0.000266      0.000000
     -8.60382     -2.84233     -7.78068        -0.001758      0.002101      0.000334
     -0.79387     -3.06756     -3.11709        -0.000065      0.001793      0.002853
     -2.24852     -3.60988     -9.74568         0.002379      0.001748     -0.002037
     -4.60488      1.21516     -5.26655         0.000167      0.001270     -0.000697
     -6.63178     -3.18844     -0.93491         0.001809      0.000813     -0.000511
      0.17438     -5.47248    -10.43539         0.000000     -0.000313      0.000000
     -8.27173      1.31900    -17.63832         0.000065      0.001793     -0.002853
     -0.46178     -7.22890    -12.97474         0.001758      0.002101     -0.000334
     -4.25746      0.16531    -20.67844         0.000506     -0.000542     -0.000263
     -6.61640     -3.61375     -6.99600         0.000016     -0.000131     -0.000597
     -3.28994     -6.72482    -17.85968         0.001488      0.002487     -0.001708
     -9.15778      2.38925     -4.74922        -0.000913      0.001648      0.000620
     -6.35035      0.13634     -6.19962        -0.002964      0.000831      0.000025
     -8.24532     -4.29681    -12.24246        -0.001909     -0.000783     -0.001061
     -5.38011     -2.02544    -13.75217        -0.001374      0.001236     -0.001682
     -1.82774     -6.50173     -0.72919         0.002402      0.004824      0.002811
     -0.66451     -0.04303    -19.09420         0.000581     -0.001131      0.001068
     -7.52208      2.17654     -9.36075         0.002503     -0.000860      0.001468
     -3.54353     -2.20684    -17.35326         0.001843     -0.005359      0.001840
     -0.53329     -4.36345    -18.54104         0.000140     -0.000038     -0.000837
     -2.87649     -0.02349     -4.47779        -0.000530     -0.002131     -0.000642
     -0.06344     -6.29065     -5.98134         0.003084     -0.000849     -0.002502
     -6.03179      1.55319    -13.01566         0.005304      0.004150      0.001940
     -2.57656     -4.13038     -4.03601        -0.002071     -0.000954      0.000748
     -4.96247     -0.27313    -10.17820         0.001536     -0.003592      0.001239
     -1.67225     -2.12571     -1.19108         0.001600     -0.001328     -0.000061
     -4.10312     -4.65970    -10.57722        -0.001536     -0.003592     -0.001239
     -6.48904      0.25619    -16.71940         0.002071     -0.000954     -0.000748
     -3.03381     -2.83338     -7.73976        -0.005304      0.004150     -0.001940
     -9.00215     -1.90408    -14.77408        -0.003084     -0.000849      0.002502
     -6.18911     -4.41005    -16.27763         0.000530     -0.002131      0.000642
     -8.53230      0.02311     -2.21438        -0.000140     -0.000038      0.000837
     -5.52206      2.17972     -3.40216        -0.001843     -0.005359     -0.001840
     -1.54351     -2.21003    -11.39467        -0.002503     -0.000860     -0.001468
     -8.40109     -4.42959     -1.66122        -0.000581     -0.001131     -0.001068
     -7.23785     -2.11517    -20.02623        -0.002402      0.004824     -0.002811
     -3.68549     -6.41201     -7.00324         0.001374      0.001236      0.001682
     -0.82028      0.08976     -8.51296         0.001909     -0.000783      0.001061
     -2.71525     -4.25023    -14.55580         0.002964      0.000831     -0.000025
      0.09219     -1.99732    -16.00620         0.000913      0.001648     -0.000620
     -5.77565     -2.33825     -2.89574        -0.001488      0.002487      0.001708
     -2.44920      0.77281    -13.75941        -0.000016     -0.000131      0.000597
     -4.80814     -4.22126     -0.07697        -0.000506     -0.000542      0.000263
     -7.39335      2.26085    -19.56434        -0.001600     -0.001328      0.000061
     -5.47305     -5.34341     -8.51549        -0.000640      0.002140      0.001565
     -7.46911      3.25765    -14.33711        -0.003376      0.000772     -0.003476
     -1.50251     -5.47523    -16.45053         0.000278     -0.000460     -0.000412
     -3.69045     -5.36517     -2.07951         0.000883      0.000328     -0.000830
     -5.37514     -0.97861    -18.67591        -0.000883      0.000328      0.000830
     -7.56308     -1.08867     -4.30489        -0.000278     -0.000460      0.000412
     -1.59648     -1.12891     -6.41831         0.003376      0.000772      0.003476
     -3.59254     -0.95685    -12.23993         0.000640      0.002140     -0.001565
 -----------------------------------------------------------------------------------
    total drift:                               -0.000044     -0.000427     -0.000038
```

The levels, in eV, are:

```
on the mesh  k = 0.0000 0.0000 0.0000  highest filled 1.2446  lowest empty 3.0467
```

The gap is 3.0467 − 1.2446 = 1.8021 eV.

Step 4:

```
point 1
DAV:  14    -0.869084717360E+03    0.85646E-06   -0.24665E-06  1696   0.200E-02
   1 F= -.86908472E+03 E0= -.86908472E+03  d E =-.523284E-22
  in kB       0.69706     0.58301   -36.73927     0.00000    -0.00000     0.08232
  largest force 32.8 meV/Å
point 2
DAV:  10    -0.869091798426E+03   -0.22798E-05   -0.16528E-05  2368   0.239E-02
   1 F= -.86909180E+03 E0= -.86909180E+03  d E =-.413603E-15
  in kB      -0.43139    -0.41746   -37.67335    -0.00000    -0.00000    -0.07329
  largest force 16.4 meV/Å
point 3
DAV:   6    -0.869092538538E+03    0.10127E-05   -0.23754E-05  2456   0.484E-02
   1 F= -.86909254E+03 E0= -.86909254E+03  d E =-.115854E-11
  in kB      -0.30940    -0.42681   -37.62091    -0.00000    -0.00000    -0.00917
  largest force 10.1 meV/Å
point 4
DAV:   8    -0.869092790145E+03    0.27244E-06   -0.19843E-06  1520   0.228E-02
   1 F= -.86909279E+03 E0= -.86909279E+03  d E =-.184116E-22
  in kB      -0.30406    -0.32165   -37.61805    -0.00000    -0.00000    -0.06423
  largest force 13.4 meV/Å
point 5
DAV:   8    -0.869092608459E+03   -0.19139E-06   -0.22866E-06  1472   0.159E-02
   1 F= -.86909261E+03 E0= -.86909261E+03  d E =-.267734E-22
  in kB      -0.26942    -0.31773   -37.59028    -0.00000    -0.00000    -0.05568
  largest force 4.9 meV/Å
```

The last point's cell, positions and forces are:

```
  volume of cell :     1767.30
      direct lattice vectors                 reciprocal lattice vectors
    -0.000000000 -8.597146838 -0.000000000    -0.052797830 -0.116317660 -0.001117951
    -9.473620477  4.298573419  0.166919306    -0.105595661  0.000000000 -0.002235902
     0.459629260 -0.000000000-21.707059954    -0.000811992  0.000000000 -0.046085155

 POSITION                                       TOTAL-FORCE (eV/Angst)
 -----------------------------------------------------------------------------------
     -8.12324     -0.19822    -11.46368        -0.000945      0.000569     -0.000924
     -8.52178     -1.95206     -9.50257         0.003488      0.001814     -0.002942
     -0.89075     -4.49680    -10.07646         0.000945      0.000569      0.000924
     -0.49221     -6.25063    -12.03757        -0.003488      0.001814      0.002942
     -2.33134      1.19912    -20.57302         0.000169     -0.000492      0.000043
     -4.38667     -3.09036    -16.09037         0.000206     -0.000119      0.000355
     -6.80664      0.77206    -11.41025         0.000055     -0.000746     -0.000248
     -0.00000     -1.06688     -0.00000        -0.000000     -0.000165     -0.000000
     -8.60520     -2.77118     -8.07347         0.000380     -0.000180     -0.000242
     -0.81006     -2.99139     -3.21349        -0.000248     -0.000275     -0.000136
     -2.20735     -3.52652    -10.12989        -0.000055     -0.000746      0.000248
     -4.62732      1.20821     -5.44977        -0.000206     -0.000119     -0.000355
     -6.68265     -3.09945     -0.96712        -0.000169     -0.000492     -0.000043
      0.22981     -5.38326    -10.85353         0.000000     -0.000054     -0.000000
     -8.20393      1.30719    -18.32665         0.000248     -0.000275      0.000136
     -0.40879     -7.06975    -13.46667        -0.000380     -0.000180      0.000242
     -4.17152      0.17383    -21.39869        -0.000208     -0.000217      0.000031
     -6.57916     -3.46590     -7.31745         0.000671      0.000442     -0.000607
     -3.15562     -6.60122    -18.56402        -0.000681     -0.000627      0.001014
     -9.24118      2.36061     -4.81896         0.000627      0.001011     -0.000584
     -6.42847      0.19101     -6.33918         0.000901      0.001542      0.001052
     -8.25441     -4.26237    -12.76844        -0.002883      0.000034     -0.000575
     -5.30937     -1.98210    -14.32557         0.000356     -0.001345      0.000773
     -1.85956     -6.34241     -0.67932         0.000568      0.001090      0.000214
     -0.54584     -0.05455    -19.91286        -0.000152     -0.000348      0.000235
     -7.48260      2.16352     -9.73457        -0.000038     -0.000497     -0.000207
     -3.50684     -2.18930    -18.01289        -0.001006     -0.000628     -0.000599
     -0.41637     -4.31281    -19.21117         0.000851     -0.000230      0.000647
     -2.89488     -0.05572     -4.71716         0.000252     -0.000326     -0.000522
     -0.01349     -6.15104     -6.30013         0.000304      0.000734      0.000067
     -6.05445      1.50001    -13.45591        -0.000638      0.000549     -0.000831
     -2.60651     -4.05198     -4.10225        -0.000367      0.000155      0.000309
     -4.93537     -0.29232    -10.64361        -0.001904     -0.001064     -0.001272
     -1.66030     -2.10169     -1.23856        -0.000155     -0.000416     -0.000495
     -4.07862     -4.59089    -10.89653         0.001904     -0.001064      0.001272
     -6.40748      0.24659    -17.43789         0.000367      0.000155     -0.000309
     -2.95955     -2.79857     -8.08423         0.000638      0.000549      0.000831
     -9.00050     -1.85246    -15.24001        -0.000304      0.000734     -0.000067
     -6.11911     -4.35430    -16.82298        -0.000252     -0.000326      0.000522
     -8.59762     -0.01424     -2.32897        -0.000851     -0.000230     -0.000647
     -5.50715      2.10927     -3.52725         0.001006     -0.000628      0.000599
     -1.53139     -2.13506    -11.80557         0.000038     -0.000497      0.000207
     -8.46815     -4.35312     -1.62728         0.000152     -0.000348     -0.000235
     -7.15443     -2.04383    -20.86082        -0.000568      0.001090     -0.000214
     -3.70462     -6.28068     -7.21457        -0.000356     -0.001345     -0.000773
     -0.75958      0.03621     -8.77170         0.002883      0.000034      0.000575
     -2.58552     -4.10756    -15.20096        -0.000901      0.001542     -0.001052
      0.22719     -1.93797    -16.72119        -0.000627      0.001011      0.000584
     -5.85837     -2.30265     -2.97612         0.000681     -0.000627     -0.001014
     -2.43483      0.83267    -14.22270        -0.000671      0.000442      0.000607
     -4.84247     -4.12475     -0.14145         0.000208     -0.000217     -0.000031
     -7.35369      2.19689    -20.30158         0.000155     -0.000416      0.000495
     -5.43997     -5.22111     -8.80859         0.000793     -0.003008      0.000058
     -7.44800      3.17486    -14.88785        -0.000833      0.003366      0.001150
     -1.38535     -5.36927    -17.08554        -0.001802     -0.000300      0.001034
     -3.70597     -5.27943     -2.13103         0.000426     -0.000380      0.000044
     -5.30802     -0.98086    -19.40911        -0.000426     -0.000380     -0.000044
     -7.62865     -1.07070     -4.45460         0.001802     -0.000300     -0.001034
     -1.56599     -1.12371     -6.65229         0.000833      0.003366     -0.001150
     -3.57402     -0.92254    -12.73155        -0.000793     -0.003008     -0.000058
 -----------------------------------------------------------------------------------
    total drift:                                0.000230     -0.002568      0.000059
```

The levels, in eV, are:

```
on the mesh  k = 0.0000 0.0000 0.0000  highest filled 1.0500  lowest empty 2.7824
```

The gap is 2.7824 − 1.0500 = 1.7324 eV.

Step 5:

```
point 1
DAV:  13    -0.867249784351E+03   -0.24673E-05   -0.14682E-06  1648   0.176E-02
   1 F= -.86724978E+03 E0= -.86724978E+03  d E =-.200626E-17
  in kB       0.99285     0.54197   -44.79999    -0.00000     0.00000    -0.10833
  largest force 94.5 meV/Å
point 2
DAV:  13    -0.867264173424E+03    0.10915E-05   -0.18241E-06  1552   0.196E-02
   1 F= -.86726417E+03 E0= -.86726417E+03  d E =-.663893E-12
  in kB      -0.77027    -0.47617   -46.50045     0.00000     0.00000    -0.00569
  largest force 99.0 meV/Å
point 3
DAV:  12    -0.867268257400E+03    0.14194E-05   -0.10401E-05  2016   0.167E-02
   1 F= -.86726826E+03 E0= -.86726826E+03  d E =-.941805E-12
  in kB      -0.51131    -0.46019   -46.32554     0.00000     0.00000     0.02340
  largest force 38.3 meV/Å
point 4
DAV:   8    -0.867268400374E+03   -0.23114E-05   -0.64145E-06  1968   0.297E-02
   1 F= -.86726840E+03 E0= -.86726840E+03  d E =-.189155E-11
  in kB      -0.25422    -0.33321   -46.16242    -0.00000     0.00000    -0.04300
  largest force 10.9 meV/Å
point 5
DAV:   6    -0.867268448194E+03    0.45992E-06   -0.97238E-06  2112   0.254E-02
   1 F= -.86726845E+03 E0= -.86726845E+03  d E =-.425177E-11
  in kB      -0.26061    -0.32284   -46.24549    -0.00000     0.00000    -0.05574
  largest force 4.8 meV/Å
```

The last point's cell, positions and forces are:

```
  volume of cell :     1813.81
      direct lattice vectors                 reciprocal lattice vectors
    -0.000000022 -8.423348294 -0.000000001    -0.052424711 -0.118717636 -0.001324397
    -9.543009021  4.211674172  0.218577332    -0.104849420  0.000000000 -0.002648794
     0.570368308  0.000000000-22.577366032    -0.001015074  0.000000000 -0.044317790

 POSITION                                       TOTAL-FORCE (eV/Angst)
 -----------------------------------------------------------------------------------
     -8.13795     -0.18690    -11.85006         0.000496     -0.000852      0.003370
     -8.55742     -1.93201     -9.86310        -0.001474     -0.000086      0.000980
     -0.83469     -4.39857    -10.50873        -0.000496     -0.000852     -0.003370
     -0.41523     -6.14368    -12.49569         0.001474     -0.000086     -0.000980
     -2.23203      1.18994    -21.35935         0.000486     -0.000338     -0.000350
     -4.32610     -3.00762    -16.71804         0.000638      0.000063     -0.000694
     -6.81279      0.77136    -11.84145        -0.000063     -0.000367     -0.000281
     -0.00000     -1.06540     -0.00000         0.000000      0.000004      0.000000
     -8.59757     -2.69242     -8.39460         0.000550     -0.000540     -0.000593
     -0.82711     -2.91827     -3.31634        -0.000515     -0.000696     -0.000091
     -2.15985     -3.44032    -10.51734         0.000063     -0.000367      0.000281
     -4.64654      1.20405     -5.64075        -0.000638      0.000063      0.000694
     -6.74061     -3.02174     -0.99944        -0.000486     -0.000338      0.000350
      0.28518     -5.28354    -11.28868         0.000000      0.000076      0.000000
     -8.14553      1.29341    -19.04245         0.000515     -0.000696      0.000091
     -0.37507     -6.90409    -13.96419        -0.000550     -0.000540      0.000593
     -4.08932      0.17480    -22.15347         0.000183      0.000373      0.000471
     -6.52492     -3.28976     -7.68503        -0.001316      0.001040     -0.003465
     -3.02219     -6.49124    -19.30317        -0.000483     -0.000019      0.001054
     -9.33610      2.31907     -4.90416         0.000808      0.000476     -0.000810
     -6.50265      0.24212     -6.47215         0.000970     -0.000948     -0.001724
     -8.30137     -4.22923    -13.31134        -0.004211     -0.000678     -0.000948
     -5.23640     -1.93720    -14.91549         0.000244     -0.000459      0.000178
     -1.89610     -6.19953     -0.63240         0.000399      0.001267      0.000099
     -0.42959     -0.07118    -20.76633        -0.000799      0.000398      0.000363
     -7.45089      2.16376    -10.14157        -0.000606     -0.000789      0.000963
     -3.48767     -2.18030    -18.70223        -0.000047      0.000765     -0.000546
     -0.29786     -4.26355    -19.90765         0.002344     -0.000756      0.001144
     -2.90114     -0.07626     -4.97417         0.001922      0.002215      0.000803
      0.05540     -6.02248     -6.63298         0.000124     -0.000039      0.000009
     -6.09608      1.44965    -13.92417         0.000656      0.000657      0.000111
     -2.64887     -3.96640     -4.15964        -0.001542      0.001367      0.001415
     -4.93921     -0.32285    -11.13061        -0.001234     -0.001769     -0.000724
     -1.64526     -2.08266     -1.29050        -0.000221      0.000844     -0.000481
     -4.03343     -4.53453    -11.22818         0.001234     -0.001769      0.000724
     -6.32377      0.24528    -18.19915         0.001542      0.001367     -0.001415
     -2.87656     -2.76202     -8.43462        -0.000656      0.000657     -0.000111
     -9.02804     -1.81080    -15.72580        -0.000124     -0.000039     -0.000009
     -6.07150     -4.28793    -17.38461        -0.001922      0.002215     -0.000803
     -8.67478     -0.05188     -2.45113        -0.002344     -0.000756     -0.001144
     -5.48497      2.03138     -3.65656         0.000047      0.000765      0.000546
     -1.52175     -2.04791    -12.21722         0.000606     -0.000789     -0.000963
     -8.54305     -4.28286     -1.59246         0.000799      0.000398     -0.000363
     -7.07654     -1.98785    -21.72639        -0.000399      0.001267     -0.000099
     -3.73624     -6.14887     -7.44329        -0.000244     -0.000459     -0.000178
     -0.67127     -0.01756     -9.04744         0.004211     -0.000678      0.000948
     -2.46999     -3.96955    -15.88664        -0.000970     -0.000948      0.001724
      0.36346     -1.89260    -17.45463        -0.000808      0.000476      0.000810
     -5.95045     -2.27956     -3.05562         0.000483     -0.000019     -0.001054
     -2.44772      0.92191    -14.67376         0.001316      0.001040      0.003465
     -4.88332     -4.03688     -0.20532        -0.000183      0.000373     -0.000471
     -7.32739      2.12901    -21.06829         0.000221      0.000844      0.000481
     -5.41129     -5.09955     -9.12947        -0.001580     -0.001236      0.000060
     -7.44832      3.10124    -15.45681        -0.002940      0.000964      0.003663
     -1.27289     -5.27115    -17.75322        -0.002203     -0.002427      0.001427
     -3.72221     -5.20185     -2.17729         0.002048      0.001529      0.000379
     -5.25043     -0.99017    -20.18150        -0.002048      0.001529     -0.000379
     -7.69975     -1.05948     -4.60557         0.002203     -0.002427     -0.001427
     -1.52432     -1.11043     -6.90198         0.002940      0.000964     -0.003663
     -3.56135     -0.88787    -13.22932         0.001580     -0.001236     -0.000060
 -----------------------------------------------------------------------------------
    total drift:                               -0.000014      0.001012      0.000116
```

The levels, in eV, are:

```
on the mesh  k = 0.0000 0.0000 0.0000  highest filled 0.8512  lowest empty 2.4831
```

The gap is 2.4831 − 0.8512 = 1.6319 eV.

Step 6:

```
point 1
DAV:  11    -0.864277115286E+03   -0.28668E-05   -0.10711E-05  2176   0.244E-02
   1 F= -.86427712E+03 E0= -.86427712E+03  d E =-.111380E-14
  in kB     -12.01019   -12.37376   -84.74618    -0.00000    -0.00000     2.12819
  largest force 875.5 meV/Å
point 2
DAV:  12    -0.864958029155E+03    0.13391E-05   -0.25397E-05  2400   0.216E-02
   1 F= -.86495803E+03 E0= -.86495803E+03  d E =-.250182E-12
  in kB      -0.67833    -2.89241   -59.97076    -0.00000     0.00000    -1.10659
  largest force 84.7 meV/Å
point 3
DAV:  13    -0.865004758924E+03    0.13055E-05   -0.16259E-05  2256   0.285E-02
   1 F= -.86500476E+03 E0= -.86500476E+03  d E =-.964243E-16
  in kB      -0.26971    -0.48260   -55.15593    -0.00000     0.00000    -0.04090
  largest force 37.3 meV/Å
point 4
DAV:   9    -0.865010114168E+03    0.55384E-06   -0.84269E-06  2032   0.256E-02
   1 F= -.86501011E+03 E0= -.86501011E+03  d E =-.965983E-16
  in kB      -0.39359    -0.36541   -54.85048     0.00000     0.00000     0.13804
  largest force 31.8 meV/Å
point 5
DAV:   6    -0.865010321075E+03   -0.23482E-05   -0.95596E-06  2160   0.346E-02
   1 F= -.86501032E+03 E0= -.86501032E+03  d E =-.431121E-15
  in kB      -0.17199    -0.24984   -54.68332    -0.00000     0.00000     0.13769
  largest force 15.5 meV/Å
point 6
DAV:   7    -0.865010751519E+03   -0.45618E-06   -0.16142E-05  2400   0.191E-02
   1 F= -.86501075E+03 E0= -.86501075E+03  d E =-.905940E-15
  in kB      -0.30438    -0.38763   -54.71814    -0.00000     0.00000     0.11333
  largest force 12.8 meV/Å
point 7
DAV:   6    -0.865010721944E+03    0.12910E-05   -0.19854E-05  2384   0.375E-02
   1 F= -.86501072E+03 E0= -.86501072E+03  d E =-.308916E-16
  in kB      -0.18118    -0.23643   -54.63851    -0.00000     0.00000     0.10265
  largest force 5.4 meV/Å
```

The last point's cell, positions and forces are:

```
  volume of cell :     1861.11
      direct lattice vectors                 reciprocal lattice vectors
    -0.000000022 -8.243114352 -0.000000001    -0.052005458 -0.121313372 -0.001528401
    -9.622431247  4.121557201  0.274102136    -0.104010915  0.000000000 -0.003056803
     0.690155547 -0.000000000-23.483266292    -0.001214040  0.000000000 -0.042619194

 POSITION                                       TOTAL-FORCE (eV/Angst)
 -----------------------------------------------------------------------------------
     -8.16552     -0.16314    -12.26132         0.002447     -0.004217      0.002223
     -8.59151     -1.90305    -10.24430         0.002564     -0.001942     -0.002225
     -0.76676     -4.28469    -10.94784        -0.002447     -0.004217     -0.002223
     -0.34077     -6.02461    -12.96487        -0.002564     -0.001942      0.002225
     -2.13124      1.17479    -22.18628         0.000358      0.000222      0.000181
     -4.28229     -2.92143    -17.36997        -0.000504     -0.000108     -0.000627
     -6.82417      0.77094    -12.29273        -0.000274      0.000346     -0.000206
     -0.00000     -1.06725     -0.00000        -0.000000     -0.000365     -0.000000
     -8.57851     -2.60809     -8.74245         0.002065     -0.000489      0.001598
     -0.83848     -2.84377     -3.43459        -0.000160      0.000365      0.000005
     -2.10811     -3.35062    -10.91643         0.000274      0.000346      0.000206
     -4.64999      1.20013     -5.83919         0.000504     -0.000108      0.000627
     -6.80104     -2.94677     -1.02288        -0.000358      0.000222     -0.000181
      0.34508     -5.16918    -11.74163         0.000000      0.001015      0.000000
     -8.09380      1.27779    -19.77457         0.000160      0.000365     -0.000005
     -0.35376     -6.72965    -14.46671        -0.002065     -0.000489     -0.001598
     -4.00949      0.17204    -22.94004        -0.000337     -0.000265     -0.000266
     -6.45457     -3.08033     -8.09472        -0.001481      0.000661     -0.001564
     -2.88620     -6.38273    -20.08355         0.000158     -0.000430      0.000442
     -9.43121      2.25932     -5.01063        -0.000566      0.000527      0.000043
     -6.55027      0.27516     -6.60978        -0.001616      0.000127      0.000755
     -8.39418     -4.20804    -13.85976         0.000116      0.000574     -0.001032
     -5.16267     -1.88001    -15.52549         0.000058      0.000232     -0.000001
     -1.93952     -6.06376     -0.59458        -0.000509     -0.000339     -0.000520
     -0.31213     -0.08925    -21.65952        -0.000142     -0.000379      0.000337
     -7.41443      2.16336    -10.56433         0.000684      0.000325      0.000210
     -3.48068     -2.17810    -19.41396         0.000017     -0.000664      0.000605
     -0.16957     -4.21913    -20.61779         0.000555      0.000272      0.000021
     -2.87054     -0.07132     -5.25199        -0.000330      0.000036     -0.000861
      0.14627     -5.89580     -6.98764         0.000997      0.000345     -0.000694
     -6.14553      1.40381    -14.40943        -0.000121      0.000319     -0.000240
     -2.70350     -3.85481     -4.21792        -0.000002      0.000205      0.000005
     -4.96224     -0.37405    -11.64055         0.000208     -0.000158      0.000701
     -1.62059     -2.06735     -1.35368         0.000055     -0.000269      0.000364
     -3.97004     -4.49561    -11.56861        -0.000208     -0.000158     -0.000701
     -6.22877      0.26675    -18.99125         0.000002      0.000205     -0.000005
     -2.78675     -2.71774     -8.79974         0.000121      0.000319      0.000240
     -9.07854     -1.77425    -16.22153        -0.000997      0.000345      0.000694
     -6.06174     -4.19287    -17.95717         0.000330      0.000036      0.000861
     -8.76271     -0.09758     -2.59137        -0.000555      0.000272     -0.000021
     -5.45159      1.94346     -3.79520        -0.000017     -0.000664     -0.000605
     -1.51785     -1.95819    -12.64484        -0.000684      0.000325     -0.000210
     -8.62014     -4.21081     -1.54964         0.000142     -0.000379     -0.000337
     -6.99276     -1.94220    -22.61458         0.000509     -0.000339      0.000520
     -3.76961     -6.00156     -7.68367        -0.000058      0.000232      0.000001
     -0.53809     -0.08649     -9.34941        -0.000116      0.000574      0.001032
     -2.38201     -3.84640    -16.59939         0.001616      0.000127     -0.000755
      0.49894     -1.86224    -18.19853         0.000566      0.000527     -0.000043
     -6.04607     -2.26117     -3.12561        -0.000158     -0.000430     -0.000442
     -2.47771      1.04123    -15.11445         0.001481      0.000661      0.001564
     -4.92279     -3.94952     -0.26912         0.000337     -0.000265      0.000266
     -7.31168      2.05421    -21.85548        -0.000055     -0.000269     -0.000364
     -5.38054     -4.96969     -9.46616        -0.000651      0.001867      0.000754
     -7.47160      3.03125    -16.03227         0.000163      0.001500     -0.001209
     -1.16804     -5.18007    -18.44091        -0.001357      0.000809     -0.000313
     -3.73799     -5.11664     -2.22908         0.000328      0.000201      0.000873
     -5.19428     -0.99509    -20.98008        -0.000328      0.000201     -0.000873
     -7.76424     -1.05852     -4.76825         0.001357      0.000809      0.000313
     -1.46067     -1.09031     -7.17689        -0.000163      0.001500      0.001209
     -3.55174     -0.84814    -13.74300         0.000651      0.001867     -0.000754
 -----------------------------------------------------------------------------------
    total drift:                                0.000225      0.008384      0.000222
```

The levels, in eV, are:

```
on the mesh  k = 0.0000 0.0000 0.0000  highest filled 0.6578  lowest empty 2.1527
on the mesh  k = 0.0000 0.5000 0.0000  highest filled 0.6405  lowest empty 2.1507
```

The gap is 2.1507 − 0.6578 = 1.4929 eV.

Step 7:

```
point 1
DAV:  13    -0.861591329000E+03    0.20396E-05   -0.17074E-06  1640   0.153E-02
   1 F= -.86159133E+03 E0= -.86159133E+03  d E =-.270782E-13
  in kB     -11.27271   -11.43305   -91.21093     0.00000    -0.00000     2.11700
  largest force 901.1 meV/Å
point 2
DAV:  13    -0.862248862696E+03    0.11718E-05   -0.17940E-06  1600   0.145E-02
   1 F= -.86224886E+03 E0= -.86224886E+03  d E =-.534749E-21
  in kB      -0.65442    -2.81182   -68.07538    -0.00000    -0.00000    -0.89241
  largest force 89.3 meV/Å
point 3
DAV:  11    -0.862297156859E+03    0.27004E-05   -0.16068E-06  1624   0.205E-02
   1 F= -.86229716E+03 E0= -.86229716E+03  d E =-.609700E-23
  in kB      -0.22429    -0.62275   -63.54068     0.00000    -0.00000    -0.02738
  largest force 44.3 meV/Å
point 4
DAV:  13    -0.862301762928E+03    0.97184E-06   -0.18765E-06  1504   0.156E-02
   1 F= -.86230176E+03 E0= -.86230176E+03  d E =-.120869E-20
  in kB      -0.36999    -0.45480   -62.63407     0.00000    -0.00000     0.10236
  largest force 53.4 meV/Å
point 5
DAV:  10    -0.862304671119E+03    0.19238E-05   -0.37617E-06  1696   0.250E-02
   1 F= -.86230467E+03 E0= -.86230467E+03  d E =-.478660E-20
  in kB      -0.54284    -0.01842   -62.80896     0.00000    -0.00000     0.21468
  largest force 71.8 meV/Å
point 6
DAV:  10    -0.862308267775E+03   -0.21284E-05   -0.29054E-06  1624   0.199E-02
   1 F= -.86230827E+03 E0= -.86230827E+03  d E =-.450435E-20
  in kB      -0.07379    -0.23304   -62.61899     0.00000    -0.00000     0.13016
  largest force 36.8 meV/Å
point 7
DAV:   8    -0.862308525689E+03    0.20483E-05   -0.66138E-06  1824   0.277E-02
   1 F= -.86230853E+03 E0= -.86230853E+03  d E =-.909082E-20
  in kB      -0.32820    -0.39284   -62.62234     0.00000    -0.00000     0.06502
  largest force 15.2 meV/Å
point 8
DAV:   7    -0.862308709419E+03    0.12042E-05   -0.20707E-05  2208   0.245E-02
   1 F= -.86230871E+03 E0= -.86230871E+03  d E =-.166455E-19
  in kB      -0.25918    -0.29865   -62.67447     0.00000    -0.00000     0.10854
  largest force 5.0 meV/Å
```

The last point's cell, positions and forces are:

```
  volume of cell :     1907.41
      direct lattice vectors                 reciprocal lattice vectors
     0.000000000 -8.044122406 -0.000000000    -0.051504374 -0.124314369 -0.001672866
    -9.718405675  4.022061203  0.323038493    -0.103008748  0.000000000 -0.003345732
     0.793336494 -0.000000000-24.425328486    -0.001362348  0.000000000 -0.040985357

 POSITION                                       TOTAL-FORCE (eV/Angst)
 -----------------------------------------------------------------------------------
     -8.22191     -0.13440    -12.70312         0.002417     -0.003504      0.002674
     -8.64316     -1.87024    -10.65453         0.000188     -0.002484     -0.000987
     -0.70316     -4.15646    -11.39917        -0.002417     -0.003504     -0.002674
     -0.28191     -5.89230    -13.44776        -0.000188     -0.002484      0.000987
     -2.05935      1.15022    -23.06759         0.000585      0.000348     -0.000240
     -4.26056     -2.82488    -18.03850         0.001090      0.000328     -0.000644
     -6.86329      0.77124    -12.77923         0.000001      0.000324     -0.000850
      0.00000     -1.07421      0.00000         0.000000      0.000497     -0.000000
     -8.56731     -2.52011     -9.12387         0.002957     -0.000383      0.002141
     -0.85248     -2.75795     -3.56667        -0.001059      0.000402      0.001031
     -2.06178     -3.25082    -11.32306        -0.000001      0.000324      0.000850
     -4.66451      1.19718     -6.06379        -0.001090      0.000328      0.000644
     -6.86572     -2.87184     -1.03470        -0.000585      0.000348      0.000240
      0.39667     -5.04058    -12.21266         0.000000      0.001781     -0.000000
     -8.07259      1.26412    -20.53562         0.001059      0.000402     -0.001031
     -0.35776     -6.54217    -14.97842        -0.002957     -0.000383     -0.002141
     -3.96263      0.15767    -23.76263         0.000030      0.000327     -0.000371
     -6.39281     -2.84193     -8.55425        -0.004015     -0.000317     -0.001813
     -2.77467     -6.25501    -20.92235         0.000311      0.000381      0.000536
      0.17378     -1.82392     -5.46202        -0.000177      0.000906     -0.000473
     -6.60240      0.28889     -6.75873        -0.000506      0.000066     -0.000006
     -8.55445     -4.19972    -14.43404        -0.000339     -0.000419     -0.002256
     -5.09149     -1.82460    -16.13649        -0.000329      0.000123     -0.000161
     -1.99955     -5.94176     -0.58895        -0.000103      0.000347     -0.000079
     -0.22052     -0.10469    -22.59764        -0.000440      0.000233      0.000602
     -7.39798      2.17905    -11.03334        -0.000107      0.000659      0.000357
     -3.49849     -2.16430    -20.13870         0.000379      0.000072      0.000363
     -0.04325     -4.17066    -21.35324        -0.000739      0.000011      0.001022
     -2.83649     -0.03918     -5.55506         0.000863      0.000371     -0.000076
     -9.46771     -1.74991     -7.03202         0.001082     -0.000480      0.000019
     -6.23083      1.34313    -14.93379         0.000410      0.000767      0.000312
     -2.77242     -3.70377     -4.28650         0.000524      0.000405     -0.000118
     -5.02522     -0.43300    -12.17109         0.000688     -0.000812     -0.000832
     -1.59049     -2.05454     -1.42210         0.000031      0.000125     -0.000564
     -3.89985     -4.45507    -11.93120        -0.000688     -0.000812      0.000832
     -6.15265      0.31829    -19.81579        -0.000524      0.000405      0.000118
     -2.69424     -2.67893     -9.16850        -0.000410      0.000767     -0.000312
      0.54264     -5.77197    -17.07027        -0.001082     -0.000480     -0.000019
     -6.08858     -4.06124    -18.54723        -0.000863      0.000371      0.000076
     -8.88182     -0.14860     -2.74905         0.000739      0.000011     -0.001022
     -5.42658      1.85776     -3.96359        -0.000379      0.000072     -0.000363
     -1.52709     -1.84301    -13.06895         0.000107      0.000659     -0.000357
     -8.70455     -4.12676     -1.50465         0.000440      0.000233     -0.000602
     -6.92552     -1.91969    -23.51334         0.000103      0.000347      0.000079
     -3.83358     -5.84666     -7.96580         0.000329      0.000123      0.000161
     -0.37062     -0.17766     -9.66825         0.000339     -0.000419      0.002256
     -2.32266     -3.73317    -17.34356         0.000506      0.000066      0.000006
     -9.09885      2.19814    -18.64027         0.000177      0.000906      0.000473
     -6.15040     -2.23295     -3.17994        -0.000311      0.000381     -0.000536
     -2.53226      1.18013    -15.54804         0.004015     -0.000317      0.001813
     -4.96244     -3.86439     -0.33966        -0.000030      0.000327      0.000371
     -7.33458      1.96752    -22.68019        -0.000031      0.000125      0.000564
     -5.36870     -4.81652     -9.84487         0.000067      0.000609      0.000644
     -7.53323      2.96431    -16.63272         0.000317      0.000422      0.000815
     -1.08761     -5.08802    -19.16594         0.000733      0.000037     -0.000210
     -3.76423     -5.01746     -2.30384         0.000364     -0.000003      0.000197
     -5.16083     -0.99540    -21.79845        -0.000364     -0.000003     -0.000197
     -7.83746     -1.06595     -4.93635        -0.000733      0.000037      0.000210
     -1.39184     -1.05775     -7.46957        -0.000317      0.000422     -0.000815
     -3.55637     -0.79446    -14.25742        -0.000067      0.000609     -0.000644
 -----------------------------------------------------------------------------------
    total drift:                               -0.000277     -0.006387     -0.000023
```

The levels, in eV, are:

```
on the mesh  k = 0.0000 0.5000 0.0000  highest filled 0.5478  lowest empty 1.7547
```

The gap is 1.7547 − 0.5478 = 1.2069 eV.

Step 8:

```
point 1
DAV:  12    -0.858490242563E+03   -0.26131E-05   -0.19541E-06  1624   0.191E-02
   1 F= -.85849024E+03 E0= -.85849024E+03  d E =-.274881E-16
  in kB     -10.71382   -10.71994   -96.93287    -0.00000     0.00000     2.02569
  largest force 928.2 meV/Å
point 2
DAV:  14    -0.859128338490E+03    0.21371E-05   -0.10758E-05  1960   0.210E-02
   1 F= -.85912834E+03 E0= -.85912834E+03  d E =-.121270E-13
  in kB      -0.86594    -3.05513   -75.89092     0.00000     0.00000    -0.66839
  largest force 98.2 meV/Å
point 3
DAV:  13    -0.859182505190E+03   -0.18654E-05   -0.31695E-06  1608   0.206E-02
   1 F= -.85918251E+03 E0= -.85918251E+03  d E =-.383610E-12
  in kB      -0.13236    -0.83480   -71.19766     0.00000     0.00000    -0.06734
  largest force 37.8 meV/Å
point 4
DAV:  10    -0.859197902155E+03   -0.34763E-06   -0.95585E-06  2040   0.229E-02
   1 F= -.85919790E+03 E0= -.85919790E+03  d E =-.659482E-25
  in kB      -0.37073    -0.25036   -70.21664    -0.00000     0.00000     0.06680
  largest force 52.0 meV/Å
point 5
DAV:  10    -0.859204239228E+03   -0.45031E-06   -0.97119E-06  2016   0.251E-02
   1 F= -.85920424E+03 E0= -.85920424E+03  d E =-.891915E-20
  in kB      -0.51380    -0.23610   -69.99577    -0.00000     0.00000     0.24684
  largest force 68.4 meV/Å
point 6
DAV:   8    -0.859209548168E+03    0.71796E-06   -0.21510E-05  2272   0.441E-02
   1 F= -.85920955E+03 E0= -.85920955E+03  d E =-.240878E-16
  in kB      -0.50214    -0.44602   -69.93219    -0.00000     0.00000     0.07702
  largest force 85.3 meV/Å
point 7
DAV:  10    -0.859210142212E+03    0.98939E-06   -0.78513E-06  1776   0.244E-02
   1 F= -.85921014E+03 E0= -.85921014E+03  d E =-.270331E-15
  in kB      -0.02319    -0.27386   -69.66261    -0.00000     0.00000     0.03016
  largest force 34.5 meV/Å
point 8
DAV:  10    -0.859212246203E+03    0.11531E-05   -0.28902E-06  1504   0.263E-02
   1 F= -.85921225E+03 E0= -.85921225E+03  d E =-.840927E-15
  in kB      -0.26092    -0.37569   -69.53913    -0.00000     0.00000     0.03781
  largest force 18.9 meV/Å
point 9
DAV:   8    -0.859212699002E+03    0.24749E-05   -0.55358E-06  1632   0.268E-02
   1 F= -.85921270E+03 E0= -.85921270E+03  d E =-.358964E-13
  in kB      -0.28133    -0.27093   -69.59496    -0.00000     0.00000     0.09375
  largest force 16.8 meV/Å
```

The last point's cell, positions and forces are:

```
  volume of cell :     1940.43
      direct lattice vectors                 reciprocal lattice vectors
     0.000000000 -7.767753860  0.000000000    -0.050847774 -0.128737344 -0.001725704
    -9.845434260  3.883876930  0.358355999    -0.101695548 -0.000000000 -0.003451409
     0.862183220  0.000000000-25.404174741    -0.001434536 -0.000000000 -0.039412295

 POSITION                                       TOTAL-FORCE (eV/Angst)
 -----------------------------------------------------------------------------------
     -8.32989     -0.09811    -13.18267         0.011150     -0.007870      0.005821
     -8.74540     -1.82829    -11.09358        -0.004150     -0.006348     -0.000516
     -0.65336     -3.98199    -11.86315        -0.011150     -0.007870     -0.005821
     -0.23785     -5.71217    -13.95224         0.004150     -0.006348      0.000516
     -2.04031      1.11353    -24.02545         0.003534     -0.000333     -0.000482
     -4.27581     -2.69638    -18.73958         0.000963     -0.000981     -0.001052
     -6.94816      0.76576    -13.31933        -0.005933     -0.000585      0.000094
      0.00000     -1.08933      0.00000        -0.000000     -0.000649      0.000000
     -8.57150     -2.42830     -9.54851        -0.003629     -0.001052      0.000649
     -0.89093     -2.63520     -3.73049        -0.007808      0.001721      0.000199
     -2.03509     -3.11812    -11.72649         0.005933     -0.000585     -0.000094
     -4.70744      1.18750     -6.30624        -0.000963     -0.000981      0.001052
     -6.94294     -2.77035     -1.02037        -0.003534     -0.000333      0.000482
      0.43109     -4.86569    -12.70209        -0.000000     -0.000707      0.000000
     -8.09232      1.24867    -21.31533         0.007808      0.001721     -0.000199
     -0.41175     -6.31218    -15.49731         0.003629     -0.001052     -0.000649
     -3.97603      0.13838    -24.64132        -0.001961      0.000550      0.002873
     -6.34817     -2.52647     -9.08251         0.009591      0.011580     -0.000557
     -2.70985     -6.04069    -21.84741        -0.000296      0.001989      0.002353
      0.15428     -1.73540     -5.64189         0.003031      0.000041      0.001208
     -6.67329      0.27193     -6.91800         0.000758      0.000507      0.000795
     -8.93767      3.48147    -15.05429         0.006049     -0.006869     -0.012044
     -5.02740     -1.76072    -16.75844        -0.001972     -0.000953      0.001420
     -2.07453     -5.78383     -0.63171         0.000459      0.000275     -0.000821
     -0.18619     -0.12588    -23.58903        -0.001254     -0.000737     -0.000013
     -7.40790      2.20645    -11.56602         0.000357      0.001916      0.000255
     -3.55810     -2.12071    -20.89179         0.002149     -0.000498     -0.000956
      0.14612     -4.15751    -22.10233        -0.006261     -0.002784      0.006416
     -2.80041      0.03695     -5.88703        -0.001153      0.001185      0.000228
     -9.49519     -1.71578     -7.41489        -0.002203     -0.000925     -0.001307
     -6.36887      1.27318    -15.50715        -0.001000      0.001311     -0.002675
     -2.90346     -3.43007     -4.36786         0.010753      0.001982      0.004041
     -5.15703     -0.52043    -12.74017         0.004558      0.000185     -0.003316
     -1.55525     -2.02968     -1.50287        -0.002213     -0.000315     -0.001776
     -3.82622     -4.40431    -12.30565        -0.004558      0.000185      0.003316
     -6.07979      0.45380    -20.67795        -0.010753      0.001982     -0.004041
     -2.61438     -2.61070     -9.53867         0.001000      0.001311      0.002675
      0.51194     -5.59965    -17.63093         0.002203     -0.000925      0.001307
     -6.18284     -3.84693    -19.15879         0.001153      0.001185     -0.000228
     -9.12937     -0.27363     -2.94349         0.006261     -0.002784     -0.006416
     -5.42515      1.76317     -4.15403        -0.002149     -0.000498      0.000956
     -1.57535     -1.67743    -13.47980        -0.000357      0.001916     -0.000255
     -8.79706     -4.00976     -1.45679         0.001254     -0.000737      0.000013
     -6.90872     -1.89995    -24.41411        -0.000459      0.000275      0.000821
     -3.95585     -5.64459     -8.28738         0.001972     -0.000953     -0.001420
     -0.04558     -0.40241     -9.99152        -0.006049     -0.006869      0.012044
     -2.30996     -3.61195    -18.12782        -0.000758      0.000507     -0.000795
     -9.13753      2.14848    -19.40392        -0.003031      0.000041     -0.001208
     -6.27340     -2.15682     -3.19841         0.000296      0.001989     -0.002353
     -2.63508     -6.41034    -15.96331        -0.009591      0.011580      0.000557
     -5.00722     -3.74550     -0.40450         0.001961      0.000550     -0.002873
     -7.42800      1.85420    -23.54295         0.002213     -0.000315      0.001776
     -5.38961     -4.59816    -10.26745        -0.001064     -0.001706     -0.008441
     -7.68277      2.91357    -17.25400        -0.014521      0.003283      0.007859
     -1.04154     -4.97260    -19.93648         0.007687      0.001138     -0.006931
     -3.81062     -4.84870     -2.40383         0.000215      0.004974     -0.001147
     -5.17263     -0.96482    -22.64199        -0.000215      0.004974      0.001147
     -7.94171     -1.08872     -5.10934        -0.007687      0.001138      0.006931
     -1.30048     -0.97031     -7.79182         0.014521      0.003283     -0.007859
     -3.59364     -0.71428    -14.77837         0.001064     -0.001706      0.008441
 -----------------------------------------------------------------------------------
    total drift:                               -0.000194      0.003026      0.000025
```

The levels, in eV, are:

```
on the mesh  k = 0.0000 0.5000 0.0000  highest filled 0.5177  lowest empty 1.3593
```

The gap is 1.3593 − 0.5177 = 0.8416 eV.

Step 9:

```
point 1
DAV:  14    -0.855059765818E+03   -0.99394E-06   -0.17843E-06  1600   0.175E-02
   1 F= -.85505977E+03 E0= -.85505977E+03  d E =-.248259E-11
  in kB     -10.43319   -10.24039  -101.32471    -0.00000    -0.00000     2.23612
  largest force 955.0 meV/Å
point 2
DAV:  14    -0.855659004642E+03    0.10292E-05   -0.17017E-05  2168   0.216E-02
   1 F= -.85565900E+03 E0= -.85565900E+03  d E =-.706260E-15
  in kB      -1.49988    -3.75240   -82.80227     0.00000    -0.00000    -0.13451
  largest force 139.2 meV/Å
point 3
DAV:  11    -0.855734549048E+03   -0.54091E-06   -0.55545E-06  1808   0.253E-02
   1 F= -.85573455E+03 E0= -.85573455E+03  d E =-.276324E-14
  in kB       0.09291    -1.53341   -77.74403     0.00000    -0.00000    -0.11787
  largest force 56.2 meV/Å
point 4
DAV:  12    -0.855796262322E+03   -0.13475E-05   -0.24661E-06  1568   0.209E-02
   1 F= -.85579626E+03 E0= -.85579626E+03  d E =-.119499E-10
  in kB       0.35510    -0.74090   -75.40703     0.00000    -0.00000     0.25254
  largest force 99.9 meV/Å
point 5
DAV:  10    -0.855881079171E+03   -0.29485E-05   -0.60422E-06  1784   0.279E-02
   1 F= -.85588108E+03 E0= -.85588108E+03  d E =-.143081E-19
  in kB       0.21500    -0.52051   -73.19705     0.00000    -0.00000     0.76298
  largest force 172.3 meV/Å
point 6
DAV:  13    -0.856019932562E+03   -0.18688E-05   -0.21173E-06  1480   0.184E-02
   1 F= -.85601993E+03 E0= -.85601993E+03  d E =-.112553E-10
  in kB       0.29655    -0.33638   -70.44995     0.00000    -0.00000     1.37263
  largest force 291.0 meV/Å
point 7
DAV:  12    -0.856251453120E+03   -0.20320E-05   -0.11499E-05  2032   0.288E-02
   1 F= -.85625145E+03 E0= -.85625145E+03  d E =-.559963E-05
  in kB       0.50580     0.29726   -66.65437     0.00000     0.00000     2.29048
  largest force 376.7 meV/Å
point 8
DAV:  16    -0.856537969823E+03   -0.49017E-06   -0.18906E-06  1408   0.187E-02
   1 F= -.85653797E+03 E0= -.85653745E+03  d E =-.103351E-02
  in kB       0.82788     1.17578   -62.47437    -0.00000     0.00000     3.24517
  largest force 433.1 meV/Å
point 9
DAV:  16    -0.857018295837E+03   -0.70306E-06   -0.34508E-06  1480   0.226E-02
   1 F= -.85701830E+03 E0= -.85701730E+03  d E =-.200040E-02
  in kB       1.15171     0.28931   -57.36552     0.00000     0.00000     3.33133
  largest force 456.4 meV/Å
point 10
DAV:  15    -0.857541908980E+03   -0.18331E-06   -0.68487E-06  1888   0.155E-02
   1 F= -.85754191E+03 E0= -.85754167E+03  d E =-.469494E-03
  in kB       1.02864     0.42902   -53.50034     0.00000     0.00000     3.52752
  largest force 390.8 meV/Å
point 11
DAV:  20    -0.858095071982E+03    0.46114E-06   -0.64400E-06  1728   0.174E-02
   1 F= -.85809507E+03 E0= -.85809507E+03  d E =-.129066E-05
  in kB      -0.01347     1.52911   -51.52942    -0.00000     0.00000     2.83819
  largest force 591.5 meV/Å
point 12
DAV:  17    -0.858551754215E+03    0.75194E-06   -0.43419E-06  1624   0.212E-02
   1 F= -.85855175E+03 E0= -.85855175E+03  d E =-.743225E-08
  in kB      -0.24705    -0.18530   -48.94318     0.00000     0.00000     2.40274
  largest force 629.5 meV/Å
point 13
DAV:  15    -0.859008028585E+03    0.16500E-06   -0.22605E-06  1504   0.180E-02
   1 F= -.85900803E+03 E0= -.85900803E+03  d E =-.907538E-17
  in kB      -1.94923    -1.42223   -48.56846    -0.00000    -0.00000     1.09850
  largest force 724.3 meV/Å
point 14
DAV:  24    -0.859474599469E+03   -0.45071E-06   -0.29983E-06  1480   0.123E-02
   1 F= -.85947460E+03 E0= -.85947460E+03  d E =-.695045E-23
  in kB      -2.38827    -1.91766   -46.34906    -0.00000    -0.00000     1.13025
  largest force 751.9 meV/Å
point 15
DAV:  15    -0.859901492794E+03   -0.19168E-05   -0.45416E-06  1720   0.167E-02
   1 F= -.85990149E+03 E0= -.85990149E+03  d E =-.351232E-23
  in kB      -1.65635    -0.53468   -43.71289    -0.00000     0.00000     1.42811
  largest force 755.0 meV/Å
point 16
DAV:  12    -0.859901496251E+03    0.11062E-05   -0.21552E-06  1648   0.188E-02
   1 F= -.85990150E+03 E0= -.85990150E+03  d E =-.356299E-16
  in kB      -1.67789    -0.55837   -43.74464     0.00000    -0.00000     1.42647
  largest force 756.6 meV/Å
point 17
DAV:  17    -0.860362399330E+03   -0.24004E-06   -0.15739E-06  1480   0.128E-02
   1 F= -.86036240E+03 E0= -.86036240E+03  d E =-.853195E-16
  in kB      -1.06279     0.11488   -42.25171     0.00000    -0.00000     1.32254
  largest force 721.8 meV/Å
point 18
DAV:  24    -0.860802443217E+03   -0.20809E-05   -0.19185E-06  1392   0.130E-02
   1 F= -.86080244E+03 E0= -.86080244E+03  d E =-.366286E-15
  in kB      -0.63894     0.61957   -40.46086     0.00000    -0.00000     1.38972
  largest force 594.4 meV/Å
point 19
DAV:  21    -0.861230357113E+03   -0.10657E-05   -0.10689E-06  1384   0.144E-02
   1 F= -.86123036E+03 E0= -.86123036E+03  d E =-.444617E-15
  in kB      -0.10586     0.85386   -39.17058     0.00000    -0.00000     1.12692
  largest force 363.7 meV/Å
```

The last point's cell, positions and forces are:

```
  volume of cell :     1883.88
      direct lattice vectors                 reciprocal lattice vectors
    -0.000000000 -7.215599071 -0.000000000    -0.050532187 -0.138588631  0.000596480
    -9.895481655  3.607799536 -0.067612683    -0.101064374 -0.000000000  0.001192960
    -0.311462792 -0.000000000-26.386287389     0.000258969  0.000000000 -0.037901530

 POSITION                                       TOTAL-FORCE (eV/Angst)
 -----------------------------------------------------------------------------------
     -9.00408     -0.16289    -14.06457        -0.027149     -0.052118      0.016781
     -9.35717     -2.02107    -12.12582        -0.123120      0.159516     -0.214047
     -1.20287     -3.77069    -12.38933         0.027149     -0.052118     -0.016781
     -0.84977     -5.62887    -14.32808         0.123120      0.159516      0.214047
     -3.26844      0.98932    -25.44009        -0.025204      0.008647     -0.007991
     -5.12627     -2.65950    -19.62901         0.040036     -0.078874      0.049178
     -7.54504      0.53651    -13.98950         0.071548      0.054269      0.082552
     -0.00000     -1.11124     -0.00000        -0.000000     -0.012994      0.000000
     -9.11556     -2.55171    -10.60099         0.021849     -0.152983     -0.029364
     -0.96159     -2.29105     -3.78880         0.063596     -0.066366      0.120212
     -2.66190     -3.07129    -12.46440        -0.071548      0.054269     -0.082552
     -5.08067      0.94830     -6.82489        -0.040036     -0.078874     -0.049178
     -6.93851     -2.61847     -1.01381         0.025204      0.008647      0.007991
     -0.15573     -4.70822    -13.19314        -0.000000     -0.329524     -0.000000
     -9.24536      1.31675    -22.66510        -0.063596     -0.066366     -0.120212
     -1.09138     -6.15951    -15.85291        -0.021849     -0.152983      0.029364
     -5.13020     -0.17616    -25.92465         0.086802     -0.104127     -0.062017
     -6.96362     -2.03266    -10.07919        -0.023589      0.047427      0.008137
     -4.21605     -5.27064    -23.54191        -0.090035      0.106588     -0.132137
     -9.82979      2.46612     -5.47694        -0.031054      0.079447      0.185325
     -7.04334     -0.19788     -7.15256         0.020416     -0.183318      0.179791
     -0.75400     -1.25073    -15.86683        -0.143551     -0.029673      0.254270
     -5.76717     -1.61331    -17.72071        -0.073210      0.022834     -0.030898
     -2.13713     -5.52599     -1.08121         0.030460     -0.032236     -0.049074
     -1.45606     -0.11967    -24.66444        -0.000386      0.013701      0.000904
     -7.77133      2.38627    -12.49484         0.073716     -0.003650     -0.008696
     -4.39289     -1.81993    -21.82717        -0.013086      0.301120      0.028131
     -0.64774     -4.06972    -23.21620        -0.130059     -0.035125      0.061676
     -3.08226      0.10609     -6.22163        -0.056985      0.050771      0.115108
     -0.45629     -5.19111     -8.91668        -0.112308     -0.104651     -0.025002
     -6.86605      1.34998    -15.95262        -0.055522      0.104747      0.167281
     -3.02149     -2.99036     -4.54135         0.074184     -0.071407      0.029936
     -5.93518     -0.92249    -13.32509         0.018807     -0.048113     -0.023613
     -1.62003     -1.89582     -1.50783        -0.041114      0.016971      0.061723
     -4.27176     -4.53029    -13.12881        -0.018807     -0.048113      0.023613
     -7.18546      0.61744    -21.91255        -0.074184     -0.071407     -0.029936
     -3.34089     -2.25782    -10.50128         0.055522      0.104747     -0.167281
     -9.75065     -1.58331    -17.53722         0.112308     -0.104651      0.025002
     -7.12468     -3.50171    -20.23227         0.056985      0.050771     -0.115108
     -9.55921     -0.46192     -3.23770         0.130059     -0.035125     -0.061676
     -5.81405      1.78787     -4.62673         0.013086      0.301120     -0.028131
     -2.43562     -1.22153    -13.95906        -0.073716     -0.003650      0.008696
     -8.75089     -3.72746     -1.78946         0.000386      0.013701     -0.000904
     -8.06981     -1.91819    -25.37269        -0.030460     -0.032236      0.049074
     -4.43978     -5.22111     -8.73319         0.073210      0.022834      0.030898
     -9.45295      2.35707    -10.58707         0.143551     -0.029673     -0.254270
     -3.16360     -3.80568    -19.30134        -0.020416     -0.183318     -0.179791
     -0.37716     -1.14168    -20.97696         0.031054      0.079447     -0.185325
     -5.99090     -1.66284     -2.91199         0.090035      0.106588      0.132137
     -3.24332     -5.64046    -16.37471         0.023589      0.047427     -0.008137
     -5.07675     -3.78396     -0.52925        -0.086802     -0.104127      0.062017
     -8.58691      1.71198    -24.94607         0.041114      0.016971     -0.061723
     -5.45797     -3.94626    -10.89021         0.137666      0.045631      0.103260
     -9.01610      3.18793    -18.35110         0.081704     -0.161460     -0.225847
     -2.75052     -3.97455    -21.84148        -0.125776      0.254323     -0.227529
     -3.96209     -4.53726     -2.70780         0.020420      0.029369      0.074830
     -6.24486     -0.92946    -23.74610        -0.020420      0.029369     -0.074830
     -7.45642     -0.36675     -4.61242         0.125776      0.254323      0.227529
     -1.19084     -0.41987     -8.10280        -0.081704     -0.161460      0.225847
     -4.74897     -0.33846    -15.56369        -0.137666      0.045631     -0.103260
 -----------------------------------------------------------------------------------
    total drift:                               -0.000000      0.019203      0.000039
```

The levels, in eV, are:

```
on the mesh  k = 0.0000 0.5000 0.0000  highest filled 1.0357  lowest empty 1.8066
on the mesh  k = 0.0000 0.0000 0.0000  highest filled 1.0292  lowest empty 1.6706
```

The gap is 1.6706 − 1.0357 = 0.6349 eV.

The table follows the longest of each kind of bond that the unstrained crystal has, which are the contacts within 1.2 times an atom's nearest distance and under 1 Å longer than the sum of the covalent radii, or else under 1.1 times that sum, counting only a cation's distances to anions. Together, the steps are:

| strain (%) | stress (GPa) | energy (meV/atom) | volume (Å³/atom) | space group | gap on the mesh (eV) | longest Si–O (Å) | longest Si–Se (Å) | longest Sn–Se (Å) |
| --- | --- | --- | --- | --- | --- | --- | --- | --- |
| 0.00 | 0.012 | 0.00 | 26.830 | C2 | 1.762 | 1.641 | 2.294 | 2.574 |
| 4.00 | 1.002 | 3.40 | 27.422 | C2 | 1.824 | 1.641 | 2.299 | 2.576 |
| 8.16 | 1.932 | 13.41 | 28.037 | C2 | 1.835 | 1.643 | 2.307 | 2.584 |
| 12.49 | 2.860 | 30.08 | 28.724 | C2 | 1.802 | 1.646 | 2.317 | 2.602 |
| 16.99 | 3.724 | 53.55 | 29.455 | C2 | 1.732 | 1.649 | 2.327 | 2.624 |
| 21.68 | 4.590 | 83.95 | 30.230 | C2 | 1.632 | 1.654 | 2.343 | 2.652 |
| 26.56 | 5.431 | 121.58 | 31.018 | C2 | 1.493 | 1.659 | 2.370 | 2.688 |
| 31.64 | 6.235 | 166.61 | 31.790 | C2 | 1.207 | 1.665 | 2.404 | 2.742 |
| 36.91 | 6.928 | 218.21 | 32.341 | C2 | 0.842 | 1.667 | 2.432 | 2.850 |
| 42.23 | 3.884 | 184.58 | 31.398 | C2 | 0.635 | 1.633 | 2.465 | 5.383 |

At step 9 the atoms were still moving when the relaxation stopped, with a force of 364 meV/Å, so that row is no relaxed state. In the relaxed steps the other five stresses stay within 0.012 GPa of the unstrained cell's. The first step's rise in stress over its strain is 24.8 GPa, where the elastic tensor, calculated separately, gives 26.3 for a very small one. The work of a step is the mean of stress times volume at its two ends, times its logarithmic strain, summed over the components. Up to step 8 that comes to 218.1 meV per atom, against a rise in energy of 218.2.

The stress was at its highest in the last relaxed step, and the next step did not settle, so that stress, 6.93 GPa at a strain of 36.9%, is only a lower bound on this path's strength.

### The shear on (0 0 1) along [0 −1 0]

In Cartesian axes the plane's normal is (0.00, 0.00, 1.00), and the side that it faces slides along (0.00, -1.00, 0.00). Each step adds a strain of 5.3% to the last cell.

Step 1:

```
point 1
DAV:  13    -0.871971996293E+03   -0.24103E-05   -0.13096E-06  1696   0.168E-02
   1 F= -.87197200E+03 E0= -.87197200E+03  d E =-.235953E-14
  in kB      -0.25075    -0.33822    -0.34938    -0.01879    10.99813     0.02707
  largest force 58.8 meV/Å
point 2
DAV:  12    -0.871972002760E+03   -0.20876E-06   -0.27012E-06  1776   0.185E-02
   1 F= -.87197200E+03 E0= -.87197200E+03  d E =-.114557E-10
  in kB      -0.44770    -0.81670    -0.75182    -0.01433    12.61154    -0.06735
  largest force 110.7 meV/Å
point 3
DAV:  12    -0.871980218670E+03    0.33677E-06   -0.18770E-06  1568   0.170E-02
   1 F= -.87198022E+03 E0= -.87198022E+03  d E =-.969380E-21
  in kB      -0.28776    -0.32875    -0.45053     0.01937    12.04260     0.01178
  largest force 39.6 meV/Å
point 4
DAV:   9    -0.871980894797E+03   -0.62962E-06   -0.20715E-05  2416   0.297E-02
   1 F= -.87198089E+03 E0= -.87198089E+03  d E =-.230614E-19
  in kB      -0.31060    -0.45277    -0.52040     0.01261    12.03717    -0.02827
  largest force 28.7 meV/Å
point 5
DAV:   8    -0.871981194626E+03    0.23008E-05   -0.40444E-06  1864   0.224E-02
   1 F= -.87198119E+03 E0= -.87198119E+03  d E =-.614008E-18
  in kB      -0.32516    -0.39175    -0.49860     0.00018    11.95084    -0.01186
  largest force 7.7 meV/Å
```

The last point's cell, positions and forces are:

```
  volume of cell :     1615.58
      direct lattice vectors                 reciprocal lattice vectors
    -0.004193290 -9.336554528  0.000000415    -0.053818049 -0.107081721 -0.005942175
    -9.279816414  4.664134566 -0.003691841    -0.107736210  0.000048387 -0.000558508
     0.097085808  0.985712137-18.642453744     0.000021334 -0.000000012 -0.053640897

 POSITION                                       TOTAL-FORCE (eV/Angst)
 -----------------------------------------------------------------------------------
     -8.09149      0.27810    -10.03447        -0.006406      0.004074     -0.001259
     -8.54303     -1.57634     -8.19743         0.000208     -0.000068     -0.001323
     -1.05146     -4.31083     -8.53071        -0.004168     -0.001284      0.001409
     -0.77357     -6.10324    -10.42307        -0.001252      0.002454     -0.000831
     -2.64733      2.13904    -17.81153         0.000357     -0.000030     -0.000005
     -4.59346     -2.68795    -13.90031         0.000439      0.000038      0.000468
     -6.83843      1.31865     -9.84989         0.000484      0.000766     -0.000283
     -9.16323      4.56119    -18.62971        -0.000345      0.000004     -0.000375
     -8.66000     -2.68736     -6.99603         0.000043     -0.000159      0.000379
     -0.80450     -3.19013     -2.84503        -0.000286     -0.000260      0.000490
     -2.38143     -3.37810     -8.77454        -0.000104      0.000620      0.000125
     -4.61798      1.48003     -4.78256         0.000174     -0.000344      0.001372
     -6.53667     -3.44754     -0.87963         0.000242      0.000247      0.000471
      0.03261     -5.26205     -9.28708         0.000823     -0.001161      0.000393
     -8.39643      2.21269    -15.86235         0.000222      0.000013      0.000439
     -0.57085     -7.11196    -11.69739        -0.000503     -0.000475      0.000370
     -4.50323      0.06808     -0.10393         0.000130      0.000145      0.000314
     -6.69472     -3.53788     -6.22060         0.001251      0.001105     -0.000691
     -3.59053     -6.23176    -15.98782        -0.000420      0.000098     -0.000435
     -9.06071      2.57255     -4.58500         0.000599     -0.000320     -0.000293
     -6.25921      0.26149     -5.75852         0.001126      0.000415     -0.000730
     -8.24715     -3.82512    -10.85370         0.000159     -0.000085      0.000770
     -5.51438     -1.49355    -12.21695         0.000087      0.000594     -0.001819
     -1.76615     -6.99661     -0.84320         0.000204     -0.000712      0.000034
     -0.90644      0.97654    -16.89172         0.000587     -0.000099      0.000157
     -7.62116      2.76013     -8.30116        -0.001106      0.000042     -0.000289
     -3.61934     -1.48914    -15.58135        -0.000615     -0.002219     -0.000962
     -0.75544     -3.69621    -16.79732         0.000370     -0.000288      0.000596
     -2.90826      0.28150     -3.86838         0.001111      0.001184     -0.000347
     -0.19763     -6.54134     -5.04049         0.000413      0.001158     -0.000423
     -5.97868      2.31136    -11.71460        -0.000186     -0.000503     -0.000072
     -2.58991     -4.24127     -3.77184         0.000694      0.000160     -0.000156
     -4.97873      0.32557     -8.94783        -0.000965     -0.005554      0.001767
     -1.72178     -2.11862     -1.04701         0.000371      0.001396     -0.001080
     -4.12429     -4.53020     -9.72211        -0.000747      0.003387     -0.000377
     -6.63313      1.15541    -14.88891         0.000306     -0.000627      0.000165
     -3.31615     -2.49622     -6.91070         0.000003      0.001754     -0.000714
     -8.99089     -1.44603    -13.56595        -0.000662     -0.001772      0.000173
     -6.27381     -3.94889    -14.76273         0.000520     -0.001132      0.000361
     -8.43130      0.26818     -1.87390         0.000449     -0.000362     -0.000425
     -5.59396      2.49927     -3.00658        -0.000043      0.001117     -0.000353
     -1.58140     -1.86588    -10.27436        -0.000662     -0.000129      0.000196
     -8.26833     -4.66251     -1.73153         0.001066     -0.000252      0.000198
     -7.42884     -1.34189    -17.82585         0.000259      0.000584     -0.000809
     -3.70505     -6.49863     -6.35830         0.001717      0.000555     -0.001354
     -0.95507      0.55819     -7.77570         0.000756      0.000102     -0.000626
     -2.89519     -3.83512    -12.92602         0.000538     -0.000234      0.000129
     -0.15798     -1.39767    -14.12556         0.000118      0.000232      0.000299
     -5.61694     -2.40428     -2.68786         0.000552     -0.000854     -0.000361
     -2.48716      1.32509    -12.50588         0.000056      0.000415      0.000982
     -4.66385     -3.49456    -18.55422         0.000830     -0.000163      0.000127
     -7.47972      3.38642    -17.61166        -0.000248     -0.001429     -0.000127
     -5.52261     -5.28028     -7.69927        -0.001465      0.003135      0.000557
     -7.43105      4.13984    -12.82937         0.000610     -0.001400      0.001586
     -1.67460     -5.01779    -14.81400        -0.000355     -0.001457      0.000595
     -3.64479     -5.62519     -1.89361         0.002177      0.000035      0.000575
     -5.46469     -0.14039    -16.75090        -0.000267     -0.001328      0.001226
     -7.41075     -0.98151     -3.83926         0.000788      0.000883     -0.000886
     -1.67867     -0.87535     -5.78560         0.001928      0.002479      0.000515
     -3.57435     -0.41713    -10.95259        -0.001962     -0.004490      0.000168
 -----------------------------------------------------------------------------------
    total drift:                               -0.003457      0.006843      0.007304
```

The levels, in eV, are:

```
on the mesh  k = 0.0000 0.0000 0.0000  highest filled 1.8661  lowest empty 3.6217
on the mesh  k = 0.0000 0.5000 0.0000  highest filled 1.7794  lowest empty 3.5637
```

The gap is 3.5637 − 1.8661 = 1.6976 eV.

Step 2:

```
point 1
DAV:  13    -0.871041160518E+03   -0.49892E-06   -0.24200E-06  1768   0.172E-02
   1 F= -.87104116E+03 E0= -.87104116E+03  d E =-.962909E-14
  in kB      -0.03512     0.14293    -0.14908    -0.04616    21.52270     0.00268
  largest force 51.1 meV/Å
point 2
DAV:  10    -0.871047724771E+03    0.74245E-06   -0.27785E-05  2520   0.239E-02
   1 F= -.87104772E+03 E0= -.87104772E+03  d E =-.355830E-13
  in kB      -0.42281    -0.55813    -0.62253    -0.01211    22.82346     0.06348
  largest force 38.0 meV/Å
point 3
DAV:  12    -0.871050725566E+03    0.23489E-05   -0.71236E-06  1824   0.196E-02
   1 F= -.87105073E+03 E0= -.87105073E+03  d E =-.116670E-19
  in kB      -0.25746    -0.37360    -0.48544    -0.00644    22.50082     0.00127
  largest force 11.8 meV/Å
point 4
DAV:   8    -0.871050792511E+03    0.57798E-06   -0.22796E-06  1624   0.191E-02
   1 F= -.87105079E+03 E0= -.87105079E+03  d E =-.860626E-18
  in kB      -0.32731    -0.34738    -0.47686     0.00780    22.46821    -0.01853
  largest force 11.5 meV/Å
point 5
DAV:   8    -0.871050808642E+03    0.16189E-06   -0.19715E-06  1488   0.190E-02
   1 F= -.87105081E+03 E0= -.87105081E+03  d E =-.260250E-16
  in kB      -0.35976    -0.43674    -0.54220     0.00586    22.47978    -0.00193
  largest force 5.8 meV/Å
```

The last point's cell, positions and forces are:

```
  volume of cell :     1632.12
      direct lattice vectors                 reciprocal lattice vectors
    -0.007701258 -9.237451800 -0.000002188    -0.053370821 -0.108210465 -0.011471408
    -9.347929459  4.611424043 -0.008514329    -0.106931133  0.000089149 -0.000494139
     0.088940104  1.958997125-18.893129321     0.000048195 -0.000000028 -0.052929070

 POSITION                                       TOTAL-FORCE (eV/Angst)
 -----------------------------------------------------------------------------------
     -8.16289      0.72911    -10.13460        -0.001055      0.000459     -0.000478
     -8.67958     -1.13488     -8.31491         0.000901     -0.000023     -0.000488
     -1.05263     -3.74887     -8.60989        -0.000393     -0.000244      0.000320
     -0.84997     -5.48815    -10.53396         0.001147      0.000066     -0.000436
     -2.66519      3.06808    -18.05893        -0.000182      0.000476     -0.000045
     -4.66596     -1.92490    -14.10335        -0.000082     -0.000413     -0.000245
     -6.92845      1.79543     -9.98629         0.001428      0.001166      0.000305
     -9.20703      5.49158    -18.86671        -0.000321      0.000018      0.000069
     -8.73613     -2.27434     -7.13441         0.000059     -0.000374      0.000477
     -0.79581     -3.01458     -2.91410        -0.000111     -0.000355     -0.000090
     -2.42290     -2.87935     -8.87457         0.000478     -0.000445      0.000101
     -4.64088      1.73331     -4.87105        -0.000282      0.000389     -0.000363
     -6.57647     -3.35866     -0.93992        -0.000074      0.000171     -0.000205
      0.00304     -4.72046     -9.38025        -0.001950     -0.000263      0.000222
     -8.48015      3.04805    -16.10099         0.000121     -0.000401     -0.000055
     -0.62781     -6.43198    -11.85254        -0.000416     -0.000097      0.000058
     -4.50777      0.00342     -0.08237        -0.000491      0.001112      0.000899
     -6.73175     -3.08229     -6.39918         0.000564      0.000955     -0.001689
     -3.61857     -5.26963    -16.21082         0.000160      0.000752      0.000411
     -9.15190      2.72225     -4.67447        -0.000027     -0.000160     -0.000245
     -6.26887      0.50958     -5.84606        -0.000024      0.000537      0.000093
     -8.34635     -3.17306    -11.01068        -0.000841     -0.000129      0.000022
     -5.57912     -0.84093    -12.34994        -0.000148     -0.000274     -0.000621
     -1.79209     -6.91457     -0.83936        -0.000290      0.000643      0.000090
     -0.90128      1.94048    -17.12739        -0.000540      0.000255      0.000469
     -7.67558      3.19903     -8.39796         0.000526     -0.002410      0.001569
     -3.70546     -0.66219    -15.75474        -0.000265     -0.000146     -0.000478
     -0.77275     -2.83228    -16.98945         0.000776     -0.000461      0.000526
     -2.90235      0.57487     -3.95239         0.000338      0.001463      0.000084
     -0.16549     -6.15830     -5.13322         0.000647      0.000185     -0.000559
     -6.12785      2.80779    -11.87884         0.003111      0.004078      0.002648
     -2.60400     -4.06276     -3.79495         0.000104     -0.000378      0.000269
     -5.03225      0.86177     -9.09049        -0.001073     -0.000921     -0.001184
     -1.70808     -2.02618     -1.07100        -0.000164     -0.000579      0.000389
     -4.12117     -4.07753     -9.84347         0.001199     -0.001336     -0.001019
     -6.71425      1.99137    -15.12306        -0.000079     -0.000509      0.000220
     -3.36866     -2.05568     -6.99678        -0.000237      0.000497     -0.000470
     -9.11080     -0.73889    -13.69179         0.000246      0.000956      0.000922
     -6.34617     -3.20585    -14.92230         0.000564     -0.000542     -0.000728
     -8.46534      0.41254     -1.96178        -0.000233     -0.000371      0.000094
     -5.60594      2.63785     -3.03499        -0.000532      0.000864     -0.000457
     -1.64090     -1.35201    -10.37780         0.000354     -0.000146     -0.000371
     -8.31281     -4.60866     -1.72570        -0.000549      0.000307      0.000296
     -7.47920     -0.30796    -18.12676        -0.000320      0.002114     -0.001305
     -3.75373     -6.08801     -6.41762        -0.000196      0.000327     -0.000760
     -0.96300      0.90593     -7.85624        -0.000123     -0.000040      0.000478
     -2.93230     -3.01822    -13.13132        -0.000546     -0.000049      0.000195
     -0.17206     -0.55257    -14.34020         0.000207     -0.000585      0.000302
     -5.68160     -2.31367     -2.77223        -0.000080     -0.001152     -0.000753
     -2.54217      1.90284    -12.64772         0.000460     -0.000340     -0.000854
     -4.69961     -2.39384    -18.84108        -0.001007     -0.000254      0.000458
     -7.56902      4.24655    -17.84757        -0.000355     -0.000452     -0.000324
     -5.51924     -4.84560     -7.81981        -0.000078     -0.001896     -0.001397
     -7.47813      4.73883    -12.98720         0.000128      0.000452     -0.000672
     -1.65815     -4.17284    -14.99285         0.001147     -0.002502      0.002757
     -3.61957     -5.47594     -1.90890        -0.001055      0.000299      0.001103
     -5.47758      0.75474    -16.97989         0.000109     -0.000583      0.001916
     -7.39834     -0.78722     -3.93162        -0.000093      0.000496      0.000750
     -1.64106     -0.55178     -5.85615         0.000532      0.001429     -0.000352
     -3.59788      0.14553    -11.08132        -0.001095     -0.001634     -0.001868
 -----------------------------------------------------------------------------------
    total drift:                                0.001397     -0.003574      0.003898
```

The levels, in eV, are:

```
on the mesh  k = 0.0000 0.0000 0.0000  highest filled 1.8546  lowest empty 3.4748
on the mesh  k = 0.0000 0.5000 0.0000  highest filled 1.7147  lowest empty 3.4485
```

The gap is 3.4485 − 1.8546 = 1.5939 eV.

Step 3:

```
point 1
DAV:  12    -0.868984971639E+03    0.12929E-05   -0.76767E-06  1992   0.183E-02
   1 F= -.86898497E+03 E0= -.86898497E+03  d E =-.653033E-16
  in kB       3.16273    -2.85330     8.20066    -0.07924    53.28970     0.12516
  largest force 1756.3 meV/Å
point 2
DAV:  14    -0.869573828679E+03    0.84925E-06   -0.28852E-06  1712   0.177E-02
   1 F= -.86957383E+03 E0= -.86957383E+03  d E =-.967121E-19
  in kB       0.84802    -0.69571     2.40849     0.12545    32.63441    -0.45955
  largest force 143.4 meV/Å
point 3
DAV:  11    -0.869594775266E+03    0.16404E-05   -0.32648E-06  1744   0.211E-02
   1 F= -.86959478E+03 E0= -.86959478E+03  d E =-.553965E-18
  in kB      -0.46197    -0.17227    -0.54032    -0.06911    31.08767    -0.04293
  largest force 69.8 meV/Å
point 4
DAV:  10    -0.869597048060E+03    0.12920E-05   -0.10130E-05  2120   0.263E-02
   1 F= -.86959705E+03 E0= -.86959705E+03  d E =-.197595E-14
  in kB      -0.40334    -0.33657    -1.24123     0.09403    30.81001    -0.02737
  largest force 75.8 meV/Å
point 5
DAV:  10    -0.869598410417E+03   -0.24070E-06   -0.26410E-06  1696   0.208E-02
   1 F= -.86959841E+03 E0= -.86959841E+03  d E =-.633679E-11
  in kB      -0.11752    -0.71479    -0.43658    -0.13147    30.74263     0.16355
  largest force 85.7 meV/Å
point 6
DAV:  10    -0.869597278503E+03    0.17096E-05   -0.49475E-06  1952   0.216E-02
   1 F= -.86959728E+03 E0= -.86959728E+03  d E =-.584605E-21
  in kB      -0.40298    -0.44806     0.07593     0.03679    30.91597    -0.11339
  largest force 70.7 meV/Å
point 7
DAV:  10    -0.869602368937E+03    0.16826E-05   -0.28359E-06  1728   0.206E-02
   1 F= -.86960237E+03 E0= -.86960237E+03  d E =-.156359E-20
  in kB      -0.25148    -0.51826    -0.47085     0.00115    30.89364     0.01909
  largest force 40.8 meV/Å
point 8
DAV:   8    -0.869602538462E+03    0.19591E-05   -0.28240E-05  2640   0.387E-02
   1 F= -.86960254E+03 E0= -.86960254E+03  d E =-.224706E-20
  in kB      -0.37013    -0.36373    -0.49188    -0.03106    30.78505    -0.00774
  largest force 42.5 meV/Å
point 9
DAV:   7    -0.869603417669E+03   -0.36180E-06   -0.17234E-05  2376   0.226E-02
   1 F= -.86960342E+03 E0= -.86960342E+03  d E =-.502309E-20
  in kB      -0.26597    -0.38050    -0.47907    -0.01192    30.78696     0.00112
  largest force 12.2 meV/Å
```

The last point's cell, positions and forces are:

```
  volume of cell :     1654.14
      direct lattice vectors                 reciprocal lattice vectors
    -0.010860454 -9.104066816 -0.000001747    -0.052814207 -0.109778015 -0.016935251
    -9.438607355  4.542183994 -0.008230235    -0.105886623  0.000126315 -0.000485484
     0.091696788  2.923822741-19.238826162     0.000045302 -0.000000044 -0.051978014

 POSITION                                       TOTAL-FORCE (eV/Angst)
 -----------------------------------------------------------------------------------
     -8.25382      1.16282    -10.27877         0.004595     -0.002675      0.002217
     -8.82366     -0.69526     -8.46321        -0.006211     -0.008971     -0.005498
     -1.05212     -3.19374     -8.73280         0.003205     -0.000908     -0.003997
     -0.91295     -4.87905    -10.68222         0.002467      0.009623      0.001164
     -2.67176      3.99628    -18.38646        -0.001296      0.000053      0.000714
     -4.73801     -1.14625    -14.36982        -0.003362      0.001517      0.003183
     -7.03202      2.25064    -10.19194         0.001731     -0.003031      0.001630
     -9.25397      6.41065    -19.19557        -0.000929      0.000027     -0.000117
     -8.82584     -1.85417     -7.29932         0.004993     -0.001261      0.003255
     -0.78363     -2.81792     -2.98706         0.002095      0.005544     -0.003617
     -2.45858     -2.38699     -9.01621        -0.002720      0.000090      0.001143
     -4.67538      2.00231     -4.97968        -0.001600      0.001335     -0.002064
     -6.63224     -3.23288     -1.01582        -0.000433      0.000205     -0.000428
     -0.01758     -4.17847     -9.51680         0.000188      0.004402     -0.002647
     -8.57378      3.88445    -16.41593         0.000156     -0.001093      0.001025
     -0.68071     -5.74556    -12.05036         0.002541      0.005677     -0.010250
     -4.51338     -0.04643     -0.04812        -0.000377     -0.000926      0.000696
     -6.78322     -2.62402     -6.61268         0.002177      0.001190      0.000320
     -3.62834     -4.28730    -16.50537         0.001161      0.000125      0.001871
     -9.27397      2.89025     -4.76166         0.000421      0.006067      0.002071
     -6.30913      0.79935     -5.95078         0.000072      0.002350     -0.000920
     -8.45929     -2.53664    -11.22567         0.001502     -0.001337     -0.001547
     -5.63273     -0.22900    -12.51371        -0.001098      0.002117     -0.006046
     -1.82705     -6.79772     -0.83179        -0.001337     -0.000328     -0.000077
     -0.87697      2.90440    -17.45755         0.001035      0.000079     -0.000092
     -7.74439      3.65009     -8.59224        -0.001078      0.001281     -0.001566
     -3.80518      0.17895    -15.99588        -0.000453      0.000326     -0.001942
     -0.77476     -1.96211    -17.25002         0.000078      0.000965     -0.000494
     -2.91106      0.87073     -4.07106         0.003173      0.000212      0.005130
     -0.12271     -5.74722     -5.26074        -0.002568     -0.000987      0.003868
     -6.34246      3.21091    -12.16926        -0.001828     -0.001268     -0.001930
     -2.61311     -3.86901     -3.81584        -0.000447      0.000550     -0.001089
     -5.11744      1.36598     -9.26750        -0.001318     -0.001576     -0.000185
     -1.68332     -1.92727     -1.09037         0.000796     -0.001304     -0.001255
     -4.12179     -3.61920    -10.00060        -0.000114     -0.002145     -0.000012
     -6.80197      2.81874    -15.44793        -0.000414      0.000198     -0.000007
     -3.41459     -1.61578     -7.12701        -0.002141     -0.001243     -0.000088
     -9.25824     -0.04220    -13.85638        -0.002400      0.000616      0.000742
     -6.41846     -2.44317    -15.14335        -0.001128     -0.001880      0.001708
     -8.50974      0.56085     -2.06700        -0.000143      0.002355     -0.001352
     -5.61936      2.78084     -3.08011         0.000219     -0.000516      0.002758
     -1.70223     -0.85652    -10.53351         0.000626      0.002432      0.000202
     -8.37422     -4.52345     -1.72015        -0.000681      0.000655     -0.001396
     -7.52993      0.76281    -18.53887        -0.000053     -0.001633      0.001441
     -3.81638     -5.63644     -6.50260        -0.000261      0.000470     -0.001309
     -0.97696      1.25530     -7.96501         0.008711     -0.006507      0.002170
     -2.95539     -2.17105    -13.41153         0.001971     -0.000714      0.002700
     -0.16068      0.29855    -14.62415        -0.001170     -0.000416     -0.000228
     -5.76703     -2.20324     -2.88578        -0.001330     -0.001751      0.002121
     -2.60200      2.45815    -12.81965        -0.001744      0.002864     -0.000722
     -4.74650     -1.27027    -19.23045         0.000623      0.002332      0.000230
     -7.66852      5.09732    -18.16879        -0.000064      0.000317      0.000204
     -5.53082     -4.40384     -7.98692         0.002653     -0.000716      0.002646
     -7.52905      5.30855    -13.21317        -0.001317     -0.004539      0.002127
     -1.62756     -3.31492    -15.23578        -0.001789     -0.001823     -0.001852
     -3.60229     -5.29881     -1.92166         0.000168     -0.000558      0.000328
     -5.49390      1.65092    -17.30116         0.002293     -0.000089      0.000173
     -7.40565     -0.57771     -4.05302        -0.000560     -0.001015     -0.000817
     -1.61201     -0.22766     -5.95869        -0.006920     -0.003250      0.002660
     -3.62722      0.69353    -11.23569        -0.000367     -0.001515      0.003046
 -----------------------------------------------------------------------------------
    total drift:                                0.006650      0.006204     -0.023120
```

The levels, in eV, are:

```
on the mesh  k = 0.0000 0.0000 0.0000  highest filled 1.7948  lowest empty 3.2154
```

The gap is 3.2154 − 1.7948 = 1.4206 eV.

Step 4:

```
point 1
DAV:  13    -0.867114520267E+03    0.15153E-05   -0.11565E-06  1696   0.131E-02
   1 F= -.86711452E+03 E0= -.86711452E+03  d E =-.193248E-22
  in kB       3.81543    -3.99245     9.38240    -0.39215    59.22219     0.03263
  largest force 1721.6 meV/Å
point 2
DAV:  14    -0.867704668550E+03    0.21832E-05   -0.32983E-06  1768   0.209E-02
   1 F= -.86770467E+03 E0= -.86770467E+03  d E =-.596237E-21
  in kB       1.01660    -0.82719     2.61345     0.09812    39.82864    -0.32745
  largest force 144.4 meV/Å
point 3
DAV:  10    -0.867749225924E+03    0.24782E-06   -0.10296E-05  2080   0.283E-02
   1 F= -.86774923E+03 E0= -.86774923E+03  d E =-.114014E-21
  in kB      -0.11928    -0.81936     0.00094     0.10624    38.05386    -0.06248
  largest force 105.7 meV/Å
point 4
DAV:  13    -0.867768788932E+03    0.59076E-06   -0.45281E-06  1800   0.176E-02
   1 F= -.86776879E+03 E0= -.86776879E+03  d E =-.110626E-19
  in kB      -0.78349    -0.79553    -1.08267     0.23209    36.76609     0.14165
  largest force 97.8 meV/Å
point 5
DAV:  12    -0.867766425991E+03    0.22543E-05   -0.29391E-05  2368   0.221E-02
   1 F= -.86776643E+03 E0= -.86776643E+03  d E =-.371211E-19
  in kB      -0.74431    -0.72800    -1.59557    -0.11652    35.50846     0.08990
  largest force 160.5 meV/Å
point 6
DAV:  12    -0.867774895228E+03    0.51739E-06   -0.88615E-06  2056   0.234E-02
   1 F= -.86777490E+03 E0= -.86777490E+03  d E =-.310877E-16
  in kB      -0.35587    -0.20966    -0.50777    -0.00865    36.45425     0.00888
  largest force 96.7 meV/Å
point 7
DAV:  11    -0.867778156263E+03    0.18321E-05   -0.60622E-06  1800   0.211E-02
   1 F= -.86777816E+03 E0= -.86777816E+03  d E =-.115318E-14
  in kB      -0.22420    -0.38718    -0.36360     0.01936    36.37640     0.02423
  largest force 49.0 meV/Å
point 8
DAV:  13    -0.867777857430E+03   -0.38353E-06   -0.28331E-06  1608   0.177E-02
   1 F= -.86777786E+03 E0= -.86777786E+03  d E =-.159449E-15
  in kB      -0.34631    -0.44594    -0.71248     0.03646    36.31733     0.01892
  largest force 44.2 meV/Å
point 9
DAV:  10    -0.867778986783E+03    0.23832E-05   -0.12290E-05  2144   0.215E-02
   1 F= -.86777899E+03 E0= -.86777899E+03  d E =-.250539E-15
  in kB      -0.33033    -0.35775    -0.47191     0.02273    36.37593     0.01640
  largest force 11.9 meV/Å
```

The last point's cell, positions and forces are:

```
  volume of cell :     1673.86
      direct lattice vectors                 reciprocal lattice vectors
    -0.025624072 -8.950209656 -0.000019087    -0.052042684 -0.111580183 -0.022292524
    -9.532032131  4.450679809 -0.024004863    -0.104768617  0.000299949 -0.000299805
     0.067186900  3.883281998-19.593739053     0.000128406 -0.000000259 -0.051036322

 POSITION                                       TOTAL-FORCE (eV/Angst)
 -----------------------------------------------------------------------------------
     -8.30379      1.51337    -10.40458         0.001293      0.005159      0.001008
     -8.97386     -0.32170     -8.60685        -0.001398      0.005003     -0.005452
     -1.03053     -2.66603     -8.85759         0.001788     -0.001201     -0.000897
     -0.94891     -4.29688    -10.82316        -0.002021      0.000782      0.000160
     -2.71930      4.94626    -18.71572        -0.000771      0.000961     -0.000648
     -4.86268     -0.31126    -14.65651         0.001591      0.001268     -0.007399
     -7.10458      2.62807    -10.47839        -0.004320     -0.003318      0.010591
     -9.34775      7.33203    -19.55990        -0.000791      0.000796     -0.000595
     -8.92700     -1.48783     -7.45239        -0.002351     -0.000603      0.000201
     -0.78762     -2.61370     -3.04772        -0.000242      0.001356     -0.001260
     -2.46679     -1.91837     -9.16047        -0.000482     -0.001619      0.000188
     -4.73396      2.25744     -5.07582         0.000444     -0.000442     -0.000373
     -6.71737     -3.08296     -1.08819        -0.000374     -0.000258      0.000352
     -0.01589     -3.67590     -9.64124         0.007209     -0.005515      0.001957
     -8.73748      4.75189    -16.77232        -0.000601      0.001352      0.000219
     -0.73529     -5.06014    -12.25564         0.002552     -0.000683      0.001661
     -4.53553     -0.04829     -0.02529        -0.001838     -0.000165      0.001698
     -6.86246     -2.24235     -6.80035        -0.000135     -0.006541      0.002264
     -3.68177     -3.27305    -16.79570        -0.000554      0.002484     -0.000379
     -9.40843      3.05680     -4.83178        -0.000152     -0.000189      0.000699
     -6.37278      1.08258     -6.05574         0.000607     -0.002173     -0.001034
     -8.57034     -1.93922    -11.52357        -0.000353      0.000417     -0.002179
     -5.69307      0.37541    -12.64762        -0.001215     -0.004501      0.009217
     -1.88454     -6.64148     -0.82085        -0.001124      0.000482     -0.000042
     -0.89846      3.87663    -17.80007        -0.001889      0.000570     -0.000410
     -7.80340      4.17549     -9.01278         0.005530     -0.003845     -0.004106
     -3.93572      1.10440    -16.21454         0.002546      0.001948      0.002821
     -0.83067     -1.05719    -17.52668        -0.001108      0.000954      0.001075
     -2.95498      1.13700     -4.17382        -0.000231     -0.000445      0.000190
     -0.10280     -5.35156     -5.37077         0.002975     -0.004208      0.003295
     -6.68135      3.40952    -12.62972         0.004365     -0.001630     -0.004715
     -2.63973     -3.66216     -3.83117        -0.000323      0.000178      0.000044
     -5.19100      1.84579     -9.43197        -0.000190      0.001604     -0.002176
     -1.67311     -1.81281     -1.10632         0.000132      0.000687     -0.000093
     -4.10626     -3.16973    -10.15284         0.001678      0.000118      0.001176
     -6.95245      3.67063    -15.82792        -0.001370      0.001194      0.000532
     -3.45458     -1.20675     -7.26912         0.001511     -0.003172     -0.000028
     -9.46143      0.66123    -14.04514        -0.001018      0.000105      0.000909
     -6.54933     -1.58077    -15.41126         0.001296      0.003547     -0.000314
     -8.57630      0.69004     -2.18086        -0.000634      0.000510      0.000087
     -5.65023      2.90827     -3.11535        -0.000646     -0.000644     -0.000068
     -1.74832     -0.39831    -10.71549         0.000359     -0.001092     -0.000241
     -8.46868     -4.39231     -1.73191        -0.001138      0.000720      0.000888
     -7.61951      1.84001    -18.93734        -0.002937      0.002137     -0.001233
     -3.91719     -5.16685     -6.56147        -0.000523     -0.001814     -0.000259
     -0.98683      1.55230     -8.05207         0.000607     -0.000056     -0.000218
     -3.03142     -1.27182    -13.70919        -0.001478      0.001070      0.000625
     -0.17080      1.20601    -14.92125        -0.000436      0.001270     -0.002552
     -5.86728     -2.06811     -2.98608        -0.001586      0.002501      0.000874
     -2.68214      3.02161    -12.96626         0.002488      0.000310     -0.000107
     -4.92582     -4.02952     -0.03047        -0.000283      0.000000      0.000530
     -7.81425      5.96159    -18.52857        -0.001783      0.000377     -0.000270
     -5.56354     -4.00039     -8.18982        -0.001010     -0.004045     -0.001312
     -7.55815      5.80044    -13.52957        -0.001502      0.000923     -0.003248
     -1.64007     -2.42058    -15.48502        -0.001075      0.003492     -0.003582
     -3.61658     -5.10480     -1.93311        -0.002315      0.002084     -0.002254
     -5.53931      2.56447    -17.65450         0.000502      0.002584     -0.000869
     -7.44323     -0.38368     -4.18926        -0.000716     -0.000343      0.002455
     -1.61074      0.07012     -6.04113         0.000084     -0.000730      0.000796
     -3.63614      1.22501    -11.37576         0.003357      0.000288      0.001803
 -----------------------------------------------------------------------------------
    total drift:                               -0.013685      0.010969     -0.002748
```

The levels, in eV, are:

```
on the mesh  k = 0.0000 0.0000 0.0000  highest filled 1.7177  lowest empty 2.9425
```

The gap is 2.9425 − 1.7177 = 1.2248 eV.

Step 5:

```
point 1
DAV:  13    -0.865018791480E+03    0.70046E-06   -0.13798E-06  1688   0.144E-02
   1 F= -.86501879E+03 E0= -.86501879E+03  d E =-.483341E-14
  in kB       4.17680    -4.99334     9.32606    -0.76215    62.24786    -0.12642
  largest force 1689.5 meV/Å
point 2
DAV:  14    -0.865580024139E+03    0.22908E-05   -0.19256E-06  1632   0.172E-02
   1 F= -.86558002E+03 E0= -.86558002E+03  d E =-.636808E-18
  in kB       1.16951    -0.83040     2.36713     0.07858    44.27080    -0.33780
  largest force 131.1 meV/Å
point 3
DAV:  11    -0.865615164766E+03    0.72188E-06   -0.88404E-06  2064   0.227E-02
   1 F= -.86561516E+03 E0= -.86561516E+03  d E =-.193208E-17
  in kB      -0.45899    -0.66111    -0.55821     0.18593    42.47857    -0.22957
  largest force 146.2 meV/Å
point 4
DAV:  13    -0.865609127570E+03   -0.39301E-07   -0.98414E-06  2120   0.156E-02
   1 F= -.86560913E+03 E0= -.86560913E+03  d E =-.517282E-16
  in kB      -0.93982    -0.15832    -1.29945    -0.11318    41.66163     0.13995
  largest force 205.8 meV/Å
point 5
DAV:   9    -0.865623872598E+03    0.20590E-05   -0.26837E-05  2432   0.234E-02
   1 F= -.86562387E+03 E0= -.86562387E+03  d E =-.259879E-14
  in kB      -0.30953    -0.33788    -0.62835     0.05962    42.02591     0.04099
  largest force 41.5 meV/Å
point 6
DAV:   9    -0.865625238919E+03    0.10589E-05   -0.14598E-05  2392   0.275E-02
   1 F= -.86562524E+03 E0= -.86562524E+03  d E =-.225790E-15
  in kB      -0.35190    -0.45746    -0.44898     0.06382    41.92894     0.01881
  largest force 53.0 meV/Å
point 7
DAV:   8    -0.865625619244E+03   -0.22657E-05   -0.65499E-06  1840   0.274E-02
   1 F= -.86562562E+03 E0= -.86562562E+03  d E =-.370062E-15
  in kB      -0.33930    -0.32107    -0.53489     0.07365    41.95586    -0.00322
  largest force 19.2 meV/Å
point 8
DAV:   8    -0.865625711742E+03    0.18146E-05   -0.56524E-06  1808   0.205E-02
   1 F= -.86562571E+03 E0= -.86562571E+03  d E =-.201881E-15
  in kB      -0.33130    -0.34940    -0.50175     0.05537    41.93357     0.01552
  largest force 15.1 meV/Å
point 9
DAV:   7    -0.865625904727E+03    0.12391E-05   -0.11546E-05  2232   0.219E-02
   1 F= -.86562590E+03 E0= -.86562590E+03  d E =-.122866E-15
  in kB      -0.34536    -0.38982    -0.49559     0.06699    41.90772     0.01045
  largest force 9.3 meV/Å
```

The last point's cell, positions and forces are:

```
  volume of cell :     1684.61
      direct lattice vectors                 reciprocal lattice vectors
    -0.034896141 -8.770683486 -0.000106999    -0.051236221 -0.113812008 -0.027647443
    -9.638843298  4.353113689 -0.057101146    -0.103561221  0.000412041  0.000070729
     0.005630078  4.829482872-19.891228535     0.000297566 -0.000000571 -0.050273470

 POSITION                                       TOTAL-FORCE (eV/Angst)
 -----------------------------------------------------------------------------------
     -8.39615      1.92949    -10.55601         0.003764      0.000530      0.001198
     -9.12023      0.09546     -8.76691        -0.001699     -0.004522     -0.004117
     -1.01983     -2.10671     -8.96176         0.005622     -0.002978      0.002070
     -0.99751     -3.67194    -10.94386        -0.002297      0.003889      0.005280
     -2.81011      5.85626    -18.99602        -0.000244     -0.000224      0.000328
     -4.99725      0.53543    -14.95007        -0.000413     -0.000102     -0.005090
     -7.21605      3.05136    -10.74174        -0.002756      0.001379      0.008330
     -9.49259      8.18914    -19.85521         0.000560      0.000071      0.000179
     -9.06526     -1.08318     -7.62064        -0.001162      0.000464     -0.001098
     -0.80092     -2.41221     -3.09732         0.000292      0.000822     -0.000188
     -2.49252     -1.43222     -9.27809        -0.000863      0.000075     -0.000523
     -4.81406      2.50398     -5.14942        -0.000783     -0.001072      0.000364
     -6.82643     -2.94975     -1.16847        -0.000257     -0.000892      0.000628
     -0.02152     -3.12893     -9.75756         0.000098     -0.000981     -0.000819
     -8.91472      5.56179    -17.07003        -0.000055     -0.001541      0.001183
     -0.79974     -4.34174    -12.42576        -0.000879      0.005107     -0.004329
     -4.56851      4.78345    -19.91687         0.000059      0.000544      0.000083
     -7.01794     -1.89886     -6.95100         0.002046     -0.002529     -0.001102
     -3.77469     -2.27270    -17.04070         0.000203      0.000019     -0.000085
     -9.56464      3.24804     -4.88474        -0.000569     -0.001042     -0.000070
     -6.45087      1.36488     -6.15651        -0.000414     -0.000288     -0.000367
     -8.70783     -1.30665    -11.82269         0.001839      0.000736      0.000728
     -5.79297      1.02873    -12.83422         0.000296     -0.000710      0.003815
     -1.92858     -6.47268     -0.80080        -0.000699      0.000766     -0.000617
     -0.98670      4.78191    -18.06977        -0.001499     -0.000975     -0.000876
     -7.88366      4.70574     -9.39395         0.003326     -0.003155     -0.003460
     -4.05789      2.04340    -16.40794         0.001921     -0.000653      0.001813
     -0.90981     -0.16220    -17.74589        -0.000321      0.002554     -0.001456
     -3.02082      1.38378     -4.26292        -0.000332     -0.000357     -0.000268
     -0.12250     -4.90532     -5.48819         0.000899     -0.002429      0.000026
     -6.79407      3.80768    -12.90647         0.001196     -0.005014     -0.000888
     -2.69469     -3.43032     -3.82983        -0.000377     -0.000279      0.000500
     -5.31406      2.30895     -9.59720         0.000560      0.000378     -0.000306
     -1.66039     -1.74572     -1.09162        -0.000074     -0.001204      0.000360
     -4.11833     -2.68849    -10.27460         0.000822     -0.002571     -0.000704
     -7.13219      4.43173    -16.14458         0.001503     -0.001751     -0.001091
     -3.49900     -0.78421     -7.38301        -0.001321      0.000099     -0.000608
     -0.05505     -2.94972    -14.14195         0.001651     -0.000932      0.003019
     -6.72148     -0.66032    -15.69203         0.000534      0.002104     -0.001021
     -8.67513      0.78294     -2.31990        -0.000054     -0.000357     -0.000343
     -5.69657      2.98485     -3.12129         0.000251     -0.000260      0.001262
     -1.83928      0.06811    -10.89999        -0.000711      0.000075     -0.000298
     -8.59009     -4.27612     -1.73430        -0.000984      0.000173      0.000862
     -7.75605      2.88644    -19.28025         0.000507     -0.000933     -0.000514
     -4.06834     -4.62394     -6.55239         0.002750     -0.001843      0.003582
     -1.02244      1.86705     -8.15030        -0.000567      0.000188      0.002100
     -3.16761     -0.41163    -13.96803        -0.001758      0.000848     -0.000636
     -0.18993      2.06974    -15.15485        -0.000300     -0.001094     -0.000280
     -6.00777     -1.96086     -3.10448        -0.000468      0.000562      0.000113
     -2.76804      3.59503    -13.09734        -0.000457      0.000678     -0.000040
     -5.04418     -3.89365     -0.06708        -0.002041     -0.001267     -0.001455
     -7.98955      6.78003    -18.83256        -0.000775      0.000088     -0.000718
     -5.62665     -3.61372     -8.38581        -0.005142      0.002691     -0.003724
     -7.61298      6.32822    -13.86631         0.000186      0.003501     -0.001006
     -1.69170     -1.54810    -15.69544         0.000365      0.000224     -0.002147
     -3.63491     -4.92029     -1.93971         0.000943      0.000018      0.000396
     -5.61780      3.43477    -17.98502        -0.001318      0.001215      0.001890
     -7.51590     -0.21827     -4.36203         0.000889      0.001804      0.001170
     -1.61207      0.39140     -6.11700        -0.000502      0.001198     -0.002286
     -3.68019      1.75744    -11.53108        -0.000995      0.009152      0.001253
 -----------------------------------------------------------------------------------
    total drift:                                0.002940      0.007867     -0.001918
```

The levels, in eV, are:

```
on the mesh  k = 0.0000 0.0000 0.0000  highest filled 1.6992  lowest empty 2.7805
on the mesh  k = 0.3333 0.0000 0.0000  highest filled 1.6568  lowest empty 2.7636
```

The gap is 2.7636 − 1.6992 = 1.0644 eV.

Step 6:

```
point 1
DAV:  12    -0.862601951188E+03   -0.10217E-05   -0.28681E-06  1776   0.194E-02
   1 F= -.86260195E+03 E0= -.86260195E+03  d E =-.114487E-14
  in kB       4.53261    -6.01772     9.06921    -1.16458    65.39994    -0.25434
  largest force 1624.5 meV/Å
point 2
DAV:  14    -0.863117074571E+03   -0.23199E-06   -0.11412E-05  2080   0.180E-02
   1 F= -.86311707E+03 E0= -.86311707E+03  d E =-.703860E-16
  in kB       1.18461    -1.28156     2.31983     0.07337    49.76967    -0.45339
  largest force 103.9 meV/Å
point 3
DAV:  13    -0.863198121481E+03   -0.15617E-06   -0.90860E-06  2080   0.151E-02
   1 F= -.86319812E+03 E0= -.86319812E+03  d E =-.223438E-21
  in kB      -0.24557    -0.78004    -0.15978     0.06018    47.06597    -0.27738
  largest force 204.8 meV/Å
point 4
DAV:  13    -0.863294233853E+03   -0.15327E-05   -0.17797E-05  2208   0.131E-02
   1 F= -.86329423E+03 E0= -.86329423E+03  d E =-.992633E-25
  in kB      -1.14337     0.02695    -1.35020    -0.01599    44.34980    -0.13757
  largest force 317.6 meV/Å
point 5
DAV:  10    -0.863424030491E+03    0.21188E-05   -0.11113E-05  2304   0.233E-02
   1 F= -.86342403E+03 E0= -.86342403E+03  d E =-.110745E-16
  in kB      -1.03858     1.08780    -1.23433    -0.05840    42.36602    -0.10539
  largest force 372.0 meV/Å
point 6
DAV:  14    -0.863513296232E+03   -0.77676E-06   -0.75595E-06  2048   0.186E-02
   1 F= -.86351330E+03 E0= -.86351330E+03  d E =-.218049E-25
  in kB       0.80105     2.28554     1.00355     0.23456    41.70050     0.09320
  largest force 646.8 meV/Å
point 7
DAV:  11    -0.863607361309E+03    0.20669E-05   -0.12877E-05  2312   0.215E-02
   1 F= -.86360736E+03 E0= -.86360736E+03  d E =-.699351E-14
  in kB      -1.10652     1.66283    -1.77743    -0.47983    39.73699    -0.32563
  largest force 1268.7 meV/Å
point 8
DAV:  12    -0.863568160648E+03    0.89650E-06   -0.31612E-06  1856   0.166E-02
   1 F= -.86356816E+03 E0= -.86356816E+03  d E =-.401299E-18
  in kB      -3.59762    -3.48573    -3.18051     1.06741    40.84479    -0.49582
  largest force 1605.6 meV/Å
point 9
DAV:  13    -0.863867288680E+03    0.20080E-05   -0.11431E-05  2224   0.208E-02
   1 F= -.86386729E+03 E0= -.86386729E+03  d E =-.803777E-23
  in kB      -2.70189    -0.76620    -2.33010     0.76482    38.85875    -0.07663
  largest force 445.5 meV/Å
point 10
DAV:  14    -0.863957433654E+03    0.23866E-05   -0.19340E-05  2408   0.208E-02
   1 F= -.86395743E+03 E0= -.86395743E+03  d E =-.242396E-15
  in kB       0.28995     0.81785    -0.30211    -0.12952    38.45124    -0.12850
  largest force 722.9 meV/Å
point 11
DAV:  11    -0.864079868268E+03    0.21903E-05   -0.48303E-06  1944   0.215E-02
   1 F= -.86407987E+03 E0= -.86407987E+03  d E =-.539079E-14
  in kB      -0.68033     1.20504    -1.14256    -0.17407    38.21143     0.01647
  largest force 359.1 meV/Å
point 12
DAV:  16    -0.864199323000E+03    0.15032E-05   -0.30520E-06  1624   0.164E-02
   1 F= -.86419932E+03 E0= -.86419932E+03  d E =-.508216E-22
  in kB      -1.93008    -0.72091    -1.79555     0.16817    37.67569     0.30469
  largest force 479.3 meV/Å
point 13
DAV:  15    -0.864289081927E+03    0.19387E-05   -0.21715E-06  1536   0.157E-02
   1 F= -.86428908E+03 E0= -.86428908E+03  d E =-.329099E-22
  in kB      -0.68016     0.95332    -1.00412    -0.70070    38.35948    -0.16289
  largest force 376.1 meV/Å
point 14
DAV:  14    -0.864379712486E+03    0.56867E-06   -0.10903E-05  2112   0.168E-02
   1 F= -.86437971E+03 E0= -.86437971E+03  d E =-.395307E-19
  in kB      -0.45353     0.53527    -0.45744    -0.85963    38.12913    -0.28946
  largest force 330.9 meV/Å
point 15
DAV:  14    -0.864457747812E+03    0.24360E-05   -0.43182E-06  1880   0.164E-02
   1 F= -.86445775E+03 E0= -.86445775E+03  d E =-.100820E-15
  in kB      -0.51745     0.42001    -0.52257    -1.03817    38.20526    -0.35447
  largest force 145.8 meV/Å
point 16
DAV:  13    -0.864513303059E+03    0.45371E-06   -0.34497E-06  1816   0.191E-02
   1 F= -.86451330E+03 E0= -.86451330E+03  d E =-.468739E-16
  in kB      -0.27289    -0.16009    -0.73868    -0.35480    37.58733     0.07090
  largest force 159.8 meV/Å
point 17
DAV:  14    -0.864559118204E+03    0.10333E-05   -0.72395E-06  1976   0.137E-02
   1 F= -.86455912E+03 E0= -.86455912E+03  d E =-.444068E-16
  in kB      -0.89489    -0.67923    -0.56753    -0.08388    37.50463     0.09974
  largest force 167.0 meV/Å
point 18
DAV:  13    -0.864589131692E+03    0.16315E-06   -0.13079E-05  2240   0.258E-02
   1 F= -.86458913E+03 E0= -.86458913E+03  d E =-.907305E-17
  in kB      -0.37653    -0.98780    -0.98077    -0.32512    37.13203     0.49071
  largest force 135.7 meV/Å
```

The last point's cell, positions and forces are:

```
  volume of cell :     1719.93
      direct lattice vectors                 reciprocal lattice vectors
    -0.131650524 -8.944560046  0.000926625    -0.051820110 -0.111040671 -0.034635838
    -9.441578525  4.335430747  0.226773601    -0.105274382  0.001549174 -0.002966288
     0.658793554  6.006938849-20.243577826    -0.001181682  0.000012271 -0.049433197

 POSITION                                       TOTAL-FORCE (eV/Angst)
 -----------------------------------------------------------------------------------
     -7.87818      1.85351     -9.76260         0.003150      0.000752     -0.057679
     -9.05200     -0.07296     -8.47860         0.020539      0.012561     -0.009219
     -0.87427     -2.04133     -8.82106        -0.007163      0.008049     -0.011537
     -0.73530     -3.32476    -10.96542         0.010142     -0.003267      0.047143
     -2.18916     -1.65637    -19.38284         0.003787      0.000618     -0.009016
     -4.23605      2.15025    -15.69333         0.003087     -0.003851     -0.022113
     -6.70798      2.88096    -10.21634        -0.086028      0.096343      0.041715
     -8.63097      9.50250    -19.97778        -0.000794      0.016921     -0.007473
     -8.95842     -1.23272     -7.33632        -0.009764     -0.051869      0.023168
     -0.79748     -2.30514     -3.11976        -0.000316      0.006185     -0.000471
     -2.33043     -1.40417     -9.27388        -0.004135      0.000669     -0.000993
     -4.67370      2.56222     -5.04621         0.040428      0.039487     -0.028263
     -6.69630     -2.90115     -0.94487         0.020137      0.014421     -0.018797
      0.11624     -3.08375     -9.60807         0.039749      0.013939     -0.029212
     -8.09127      6.84734    -17.16583        -0.046547      0.049490      0.044632
     -0.45832     -3.86899    -12.48731         0.027126     -0.018616     -0.013518
     -4.49643      0.21880     -0.05704         0.009516      0.017093      0.001174
     -6.91137     -2.01311     -6.60828         0.007555     -0.014405     -0.011286
     -3.14477     -1.01218    -17.43643        -0.014576      0.007187      0.005394
     -9.31802      3.24343     -4.65342        -0.002870      0.002922     -0.004087
     -6.30235      1.34254     -5.99238        -0.009243     -0.003189     -0.003210
     -7.94598     -0.53938    -12.10785        -0.001181     -0.026954     -0.049640
     -5.27256      2.15533    -13.34714        -0.027787     -0.004342     -0.021206
     -1.85829     -6.35028     -0.75613        -0.001769      0.005250     -0.002944
     -0.41361     -2.81059    -18.45793        -0.000442      0.007265     -0.007478
     -7.44625      4.78753     -9.27397         0.093611     -0.050624      0.023299
     -3.04194      3.76117    -16.73272         0.016184      0.033248      0.010762
     -0.21779      0.92905    -17.85666        -0.003330      0.030712     -0.004569
     -2.84174      1.48177     -4.20086         0.000709     -0.015388      0.018619
     -0.20115     -4.98173     -5.50601         0.005482     -0.006810      0.015565
     -6.50573      3.87196    -12.27055         0.004435     -0.033295      0.099023
     -2.65089     -3.39306     -3.85191        -0.009667      0.002999     -0.002178
     -4.74572      1.99349     -9.54968        -0.023602     -0.019634      0.026670
     -1.66749     -1.51075     -1.17715         0.007431      0.000270     -0.025500
     -3.89916     -2.83889    -10.12893        -0.017764     -0.009686      0.006225
     -6.18409      5.90063    -16.28215         0.014020      0.023396      0.016848
     -3.41809     -0.69706     -7.42837         0.000085     -0.021769     -0.009991
      0.11830     -2.16297    -14.08890        -0.006809     -0.011117      0.007347
     -6.03222      1.39904    -16.66332        -0.008068      0.024442     -0.018848
     -8.45822      0.88287     -2.07825        -0.002776      0.001579     -0.000938
     -5.53462      3.18244     -3.05343         0.000472      0.000433     -0.028742
     -1.78342     -0.09287    -11.15254         0.013340     -0.011645      0.024748
     -8.42625     -4.29931     -1.47532        -0.003320      0.008479     -0.007169
     -6.93205      4.17270    -19.43268        -0.001525     -0.018750     -0.011113
     -3.92705     -4.95861     -6.62270        -0.045692      0.007813      0.041660
     -0.89815      1.81222     -8.19561         0.023838     -0.014373      0.012652
     -2.79365      0.82563    -14.45577        -0.023749     -0.015350      0.030643
     -8.84155      8.12395    -15.53625        -0.015657     -0.053681     -0.072572
     -5.91875     -1.94592     -2.92393        -0.043795      0.016529      0.033997
     -2.30827      4.11909    -13.03991        -0.014713     -0.004134      0.006251
     -4.84269     -3.79180      0.05504         0.004487      0.004251     -0.003270
     -7.24466      7.90682    -19.08368        -0.006276      0.007156     -0.002878
     -5.41121     -3.45361     -8.13822        -0.024521     -0.062382     -0.007157
     -6.48394     -0.56964    -14.58540         0.023365      0.029028      0.047706
     -1.11619     -0.56115    -15.87930         0.034454     -0.012886     -0.003137
     -3.57735     -4.81726     -1.90430        -0.000205      0.016109      0.010408
     -4.79715      4.97694    -18.25588         0.001475     -0.006499     -0.008619
     -7.39393     -0.15642     -4.13671         0.028004     -0.041473     -0.008710
     -1.54944      0.43739     -6.11052        -0.000270      0.004821     -0.005840
     -3.20386      2.05515    -11.63930         0.007745      0.025572     -0.066279
 -----------------------------------------------------------------------------------
    total drift:                                0.005393     -0.000467     -0.010940
```

The levels, in eV, are:

```
on the mesh  k = 0.3333 0.0000 0.0000  highest filled 1.7888  lowest empty 2.4872
on the mesh  k = 0.0000 0.0000 0.0000  highest filled 1.7241  lowest empty 2.4746
```

The gap is 2.4746 − 1.7888 = 0.6858 eV.

The table follows the longest of each kind of bond that the unstrained crystal has, which are the contacts within 1.2 times an atom's nearest distance and under 1 Å longer than the sum of the covalent radii, or else under 1.1 times that sum, counting only a cation's distances to anions. Together, the steps are:

| strain (%) | stress (GPa) | energy (meV/atom) | volume (Å³/atom) | space group | gap on the mesh (eV) | longest Si–O (Å) | longest Si–Se (Å) | longest Sn–Se (Å) |
| --- | --- | --- | --- | --- | --- | --- | --- | --- |
| 0.00 | 0.000 | 0.00 | 26.830 | C2 | 1.762 | 1.641 | 2.294 | 2.574 |
| 5.31 | 1.195 | 5.40 | 26.926 | P1 | 1.698 | 1.643 | 2.297 | 2.588 |
| 10.56 | 2.248 | 20.91 | 27.202 | P1 | 1.594 | 1.644 | 2.306 | 2.604 |
| 15.76 | 3.079 | 45.03 | 27.569 | P1 | 1.421 | 1.646 | 2.319 | 2.626 |
| 20.93 | 3.638 | 75.44 | 27.898 | P1 | 1.225 | 1.647 | 2.328 | 2.701 |
| 26.03 | 4.191 | 111.32 | 28.077 | P1 | 1.064 | 1.650 | 2.341 | 2.819 |
| 32.37 | 3.713 | 128.60 | 28.665 | P1 | 0.686 | 1.653 | 2.565 | 5.066 |

At step 6 the atoms were still moving when the relaxation stopped, with a force of 136 meV/Å, so that row is no relaxed state. In the relaxed steps the other five stresses stay within 0.007 GPa of the unstrained cell's. The first step's rise in stress over its strain is 22.5 GPa, where the elastic tensor, calculated separately, gives 22.9 for a very small one. The work of a step is the mean of stress times volume at its two ends, times its logarithmic strain, summed over the components. Up to step 5 that comes to 111.0 meV per atom, against a rise in energy of 111.3.

The stress was at its highest in the last relaxed step, and the next step did not settle, so that stress, 4.19 GPa at a strain of 26.0%, is only a lower bound on this path's strength. By the last relaxed step a new bond has formed, Sn–Se, from 3.87 Å at rest to 3.00, so the structure is rearranging and not only stretching. A contact that was no bond at rest counts as a new one once it comes from beyond 1.25 to within 1.15 times its atom's nearest distance at rest, or from beyond 1.5 to within 1.2, if it is then under 1 Å longer than the sum of the covalent radii.

### All the loads

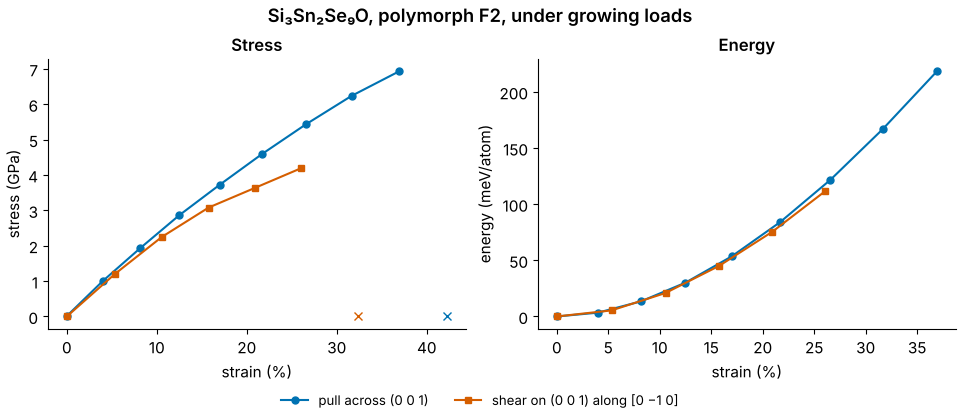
The stress (left) and the energy (right) of polymorph F2 along each load, with the other strains and the atoms relaxed at every step. A curve that ends without a peak gives only a lower bound on its strength. A cross at zero stress marks the strain of a further step, which isn't drawn since its atoms didn't settle.

In the pull across (0 0 1), the atoms were still moving when the last step stopped, with a force of 364 meV/Å. By then one Sn–Se contact had come from 4.08 Å at rest to a bond's 2.68, so the structure may have been changing into another. In the shear on (0 0 1) along [0 −1 0], the atoms were still moving when the last step stopped, with a force of 136 meV/Å. By then one Sn–Se contact had come from 3.87 Å at rest to a bond's 3.00, so the structure may have been changing into another. These strengths are for a perfect crystal at 0 K, with its symmetry kept, and along these loads alone. The weakest direction may be another, and vibrations and flaws would lower them all. Their ranges come from the steps' size alone, and leave out the k-mesh and the functional's error.

## Vibrations at the zone centre, in DFT: polymorph F2 of Si3Sn2Se9O

The state of this polymorph that was run is F2-1.

### The relaxed cell

Frequencies are curvatures of the energy at its minimum, and a low one moves a lot with a small error in the structure. So the cell and the atoms were relaxed again with the settings that give the forces: r²SCAN+rVV10 in our DFT code, with projector-augmented waves up to 500 eV and a mesh of 4×3×2 k-points through Γ. All the runs here are without spin polarisation or spin–orbit coupling. Our DFT code's steps follow, between which the energy can also shift slightly as the basis follows the cell. The aim was forces under 0.004 eV/Å and stresses under 0.01 GPa.

| Step | Energy above the lowest (meV/atom) | Largest force component (eV/Å) | Pressure (GPa) |
| --- | --- | --- | --- |
| 1 | 0.060 | 0.0324 | -0.113 |
| 2 | 0.010 | 0.0097 | 0.009 |
| 3 | 0.003 | 0.0097 | 0.002 |
| 4 | 0.001 | 0.0060 | -0.002 |
| 5 | 0.000 | 0.0011 | 0.000 |

The volume went from 26.833 to 26.767 Å³ per atom. The total energy at rest is -4257.0870 eV per atom, which compares only with runs of the same build and settings. The space group is C2 and the point group 2. The gap on this mesh is 1.83 eV. The primitive cell that it returned, averaged over that symmetry, has these vectors, as rows in Å. They fix the Cartesian axes x, y and z of every tensor below:

```
  0.0000   -9.3743    0.0000
 -9.2492    4.6872   -0.0006
  0.1024    0.0000  -18.5229
```

The conventional cell, to whose axes a, b and c the modes' labels refer, is:

```
18.4984   0.0000   0.0012
 0.0000   9.3743   0.0000
-0.1024   0.0000  18.5229
```

| Atom | Fractional coordinates in the primitive cell |
| --- | --- |
| O1 | 0.45777 0.87916 0.54012 |
| O2 | 0.67285 0.91827 0.43973 |
| O3 | 0.57861 0.12084 0.45988 |
| O4 | 0.75458 0.08173 0.56027 |
| Si1 | 0.02086 0.29537 0.95449 |
| Si2 | 0.61772 0.50023 0.74467 |
| Si3 | 0.28207 0.73995 0.52860 |
| Si4 | 0.11647 0.00000 0.00000 |
| Si5 | 0.79530 0.93529 0.37326 |
| Si6 | 0.39934 0.08788 0.15082 |
| Si7 | 0.54212 0.26005 0.47140 |
| Si8 | 0.11749 0.49977 0.25533 |
| Si9 | 0.72548 0.70463 0.04551 |
| Si10 | 0.61605 0.00000 0.50000 |
| Si11 | 0.31146 0.91212 0.84918 |
| Si12 | 0.86001 0.06471 0.62674 |
| Se1 | 0.22993 0.48675 0.00588 |
| Se2 | 0.78457 0.72554 0.33000 |
| Se3 | 0.96229 0.39520 0.85698 |
| Se4 | 0.22860 0.97668 0.24413 |
| Se5 | 0.33495 0.68065 0.30793 |
| Se6 | 0.92386 0.89290 0.58217 |
| Se7 | 0.53043 0.59941 0.65705 |
| Se8 | 0.84485 0.18953 0.04536 |
| Se9 | 0.05371 0.10768 0.90611 |
| Se10 | 0.16681 0.82581 0.44687 |
| Se11 | 0.44569 0.39536 0.83757 |
| Se12 | 0.53103 0.09013 0.90143 |
| Se13 | 0.15782 0.31676 0.20695 |
| Se14 | 0.74378 0.02547 0.27026 |
| Se15 | 0.13306 0.64326 0.62890 |
| Se16 | 0.60799 0.27971 0.20247 |
| Se17 | 0.29936 0.54455 0.47885 |
| Se18 | 0.32760 0.18631 0.05558 |
| Se19 | 0.75481 0.45545 0.52115 |
| Se20 | 0.32829 0.72029 0.79753 |
| Se21 | 0.48980 0.35674 0.37110 |
| Se22 | 0.71830 0.97453 0.72974 |
| Se23 | 0.84106 0.68324 0.79305 |
| Se24 | 0.44089 0.90987 0.09857 |
| Se25 | 0.05033 0.60464 0.16243 |
| Se26 | 0.34100 0.17419 0.55313 |
| Se27 | 0.94603 0.89232 0.09389 |
| Se28 | 0.65533 0.81047 0.95464 |
| Se29 | 0.93103 0.40059 0.34295 |
| Se30 | 0.03097 0.10710 0.41783 |
| Se31 | 0.65430 0.31935 0.69207 |
| Se32 | 0.25191 0.02332 0.75587 |
| Se33 | 0.56709 0.60480 0.14302 |
| Se34 | 0.05903 0.27446 0.67000 |
| Se35 | 0.74318 0.51325 0.99412 |
| Se36 | 0.14129 0.81369 0.94442 |
| Sn1 | 0.90907 0.60469 0.41228 |
| Sn2 | 0.03274 0.81104 0.68903 |
| Sn3 | 0.72038 0.19335 0.79508 |
| Sn4 | 0.81045 0.39795 0.10157 |
| Sn5 | 0.41249 0.60205 0.89843 |
| Sn6 | 0.52703 0.80665 0.20492 |
| Sn7 | 0.22169 0.18896 0.31097 |
| Sn8 | 0.30438 0.39531 0.58772 |

### Displaced cells and force constants

Each atom that symmetry doesn't relate to an earlier one was moved by 0.015 Å, in as many directions as its site's symmetry needs, and in both senses unless symmetry turns one into the other. That takes 180 cells, where there would be 360 without symmetry. Our DFT code returned these energies in eV (at zero smearing) and forces along x, y and z in eV/Å, with the shifts in Å:

```
at rest; energy -255425.217681
O1 -0.00021 0.00088 -0.00067
O2 -0.00101 -0.00028 -0.00085
O3 0.00020 0.00091 0.00066
O4 0.00101 -0.00029 0.00079
Si1 0.00020 0.00015 0.00031
Si2 0.00005 0.00016 -0.00072
Si3 -0.00030 -0.00012 0.00034
Si4 0.00002 0.00026 -0.00008
Si5 0.00008 -0.00036 -0.00027
Si6 0.00007 0.00039 -0.00041
Si7 0.00031 -0.00019 -0.00019
Si8 -0.00007 0.00027 0.00068
Si9 -0.00018 0.00014 -0.00026
Si10 0.00004 -0.00001 0.00003
Si11 -0.00007 0.00041 0.00040
Si12 -0.00011 -0.00033 0.00036
Se1 0.00002 0.00002 0.00051
Se2 0.00028 -0.00008 0.00036
Se3 -0.00071 -0.00029 -0.00041
Se4 0.00031 -0.00019 0.00019
Se5 -0.00015 -0.00001 0.00032
Se6 0.00059 0.00014 -0.00017
Se7 -0.00038 -0.00023 0.00006
Se8 0.00014 -0.00037 -0.00012
Se9 -0.00029 -0.00008 -0.00012
Se10 0.00028 -0.00031 0.00001
Se11 0.00038 -0.00010 0.00063
Se12 -0.00003 -0.00005 0.00012
Se13 0.00017 0.00037 0.00011
Se14 -0.00092 -0.00065 -0.00011
Se15 0.00000 -0.00001 0.00009
Se16 -0.00011 -0.00010 0.00037
Se17 -0.00033 0.00026 0.00041
Se18 -0.00020 -0.00009 -0.00018
Se19 0.00037 0.00030 -0.00040
Se20 0.00018 -0.00003 -0.00034
Se21 -0.00003 0.00000 -0.00012
Se22 0.00112 -0.00071 0.00021
Se23 -0.00012 0.00036 -0.00007
Se24 -0.00002 -0.00007 -0.00002
Se25 -0.00042 -0.00012 -0.00065
Se26 -0.00026 -0.00025 -0.00020
Se27 0.00023 -0.00018 0.00019
Se28 -0.00025 -0.00033 0.00006
Se29 0.00006 -0.00030 -0.00003
Se30 -0.00059 0.00017 0.00022
Se31 0.00013 0.00000 -0.00032
Se32 -0.00031 -0.00004 -0.00024
Se33 0.00063 -0.00019 0.00045
Se34 -0.00013 -0.00001 -0.00047
Se35 0.00007 0.00002 -0.00050
Se36 0.00021 -0.00021 0.00017
Sn1 -0.00056 0.00036 0.00034
Sn2 -0.00003 -0.00005 0.00050
Sn3 -0.00027 0.00019 0.00028
Sn4 -0.00029 0.00021 -0.00010
Sn5 0.00033 0.00016 0.00002
Sn6 0.00024 0.00013 -0.00037
Sn7 0.00006 -0.00001 -0.00057
Sn8 0.00059 0.00038 -0.00028

O1 moved by 0.00000 -0.01500 0.00000; energy -255425.215151
O1 0.32370 0.33627 -0.07286
O2 -0.00902 -0.03638 0.04421
O3 -0.01002 0.01285 0.00467
O4 -0.02892 -0.03538 -0.01553
Si1 0.00011 0.00028 0.00057
Si2 0.00087 0.00097 0.00009
Si3 -0.14464 -0.14428 -0.02444
Si4 -0.00002 0.00030 0.00003
Si5 -0.00169 0.01337 -0.01520
Si6 0.00027 0.00014 -0.00032
Si7 0.00693 -0.00507 0.00160
Si8 -0.00017 -0.00036 0.00163
Si9 -0.00025 0.00000 -0.00020
Si10 -0.10986 -0.12887 0.06979
Si11 -0.00023 0.00005 -0.00001
Si12 -0.00263 0.01600 0.01837
Se1 -0.00008 -0.00004 0.00050
Se2 0.00095 -0.00498 -0.00015
Se3 -0.00081 -0.00025 -0.00075
Se4 0.00012 -0.00010 0.00044
Se5 0.00025 -0.00003 -0.00007
Se6 0.00275 -0.00212 -0.00200
Se7 -0.00105 -0.00069 0.00039
Se8 0.00012 -0.00040 -0.00018
Se9 -0.00019 -0.00013 -0.00019
Se10 -0.01938 -0.01988 -0.01158
Se11 0.00023 -0.00014 0.00022
Se12 0.00006 0.00024 0.00005
Se13 -0.00008 0.00054 0.00013
Se14 -0.00018 -0.00097 0.00250
Se15 -0.00721 -0.00835 0.00540
Se16 -0.00019 -0.00009 0.00028
Se17 -0.00133 0.00300 0.00137
Se18 -0.00019 -0.00011 -0.00038
Se19 -0.00171 -0.00032 -0.00098
Se20 -0.00003 -0.00007 -0.00057
Se21 -0.00094 0.00024 -0.00006
Se22 0.00070 -0.00076 -0.00211
Se23 -0.00001 -0.00042 0.00005
Se24 0.00006 0.00003 0.00004
Se25 -0.00041 -0.00011 -0.00079
Se26 -0.00080 -0.00069 0.00018
Se27 0.00024 -0.00013 0.00022
Se28 -0.00031 -0.00030 0.00021
Se29 -0.00069 -0.00045 -0.00086
Se30 -0.00132 -0.00204 0.00205
Se31 -0.00028 0.00005 -0.00030
Se32 0.00053 -0.00015 0.00028
Se33 0.00083 -0.00006 0.00018
Se34 -0.00195 -0.00210 -0.00186
Se35 0.00004 0.00007 -0.00056
Se36 0.00025 -0.00019 0.00026
Sn1 0.00951 0.00573 0.00104
Sn2 -0.00459 0.00546 -0.00083
Sn3 0.00115 -0.00098 0.00121
Sn4 -0.00014 0.00020 0.00000
Sn5 0.00073 0.00011 0.00005
Sn6 -0.00124 -0.00010 -0.00029
Sn7 0.00030 0.00055 -0.00192
Sn8 0.00185 0.00106 -0.00300

O1 moved by 0.00000 0.01500 0.00000; energy -255425.215172
O1 -0.32630 -0.33557 0.06401
O2 0.00682 0.03558 -0.04526
O3 0.01088 -0.01104 -0.00351
O4 0.03025 0.03442 0.01697
Si1 0.00030 0.00003 0.00005
Si2 -0.00077 -0.00066 -0.00154
Si3 0.15509 0.14911 0.02659
Si4 0.00005 0.00022 -0.00019
Si5 0.00186 -0.01410 0.01471
Si6 -0.00012 0.00064 -0.00050
Si7 -0.00648 0.00482 -0.00202
Si8 0.00004 0.00090 -0.00027
Si9 -0.00011 0.00028 -0.00032
Si10 0.10135 0.12491 -0.06443
Si11 0.00009 0.00077 0.00081
Si12 0.00242 -0.01661 -0.01757
Se1 0.00012 0.00008 0.00052
Se2 -0.00040 0.00486 0.00090
Se3 -0.00061 -0.00032 -0.00006
Se4 0.00050 -0.00028 -0.00005
Se5 -0.00056 0.00001 0.00072
Se6 -0.00155 0.00240 0.00167
Se7 0.00027 0.00023 -0.00025
Se8 0.00015 -0.00035 -0.00006
Se9 -0.00038 -0.00003 -0.00004
Se10 0.02016 0.01964 0.01196
Se11 0.00053 -0.00006 0.00105
Se12 -0.00012 -0.00035 0.00019
Se13 0.00043 0.00019 0.00009
Se14 -0.00167 -0.00032 -0.00270
Se15 0.00741 0.00840 -0.00533
Se16 -0.00004 -0.00011 0.00047
Se17 0.00049 -0.00252 -0.00056
Se18 -0.00021 -0.00007 0.00003
Se19 0.00247 0.00093 0.00018
Se20 0.00039 0.00002 -0.00011
Se21 0.00088 -0.00026 -0.00019
Se22 0.00154 -0.00066 0.00252
Se23 -0.00023 0.00115 -0.00019
Se24 -0.00010 -0.00017 -0.00008
Se25 -0.00043 -0.00012 -0.00051
Se26 0.00029 0.00020 -0.00056
Se27 0.00023 -0.00022 0.00016
Se28 -0.00018 -0.00036 -0.00010
Se29 0.00083 -0.00014 0.00081
Se30 0.00014 0.00236 -0.00161
Se31 0.00054 -0.00005 -0.00033
Se32 -0.00116 0.00007 -0.00075
Se33 0.00044 -0.00032 0.00072
Se34 0.00167 0.00206 0.00093
Se35 0.00009 -0.00003 -0.00044
Se36 0.00017 -0.00022 0.00009
Sn1 -0.01070 -0.00504 -0.00030
Sn2 0.00454 -0.00557 0.00185
Sn3 -0.00169 0.00135 -0.00065
Sn4 -0.00043 0.00021 -0.00020
Sn5 -0.00007 0.00022 -0.00001
Sn6 0.00172 0.00035 -0.00046
Sn7 -0.00017 -0.00055 0.00079
Sn8 -0.00065 -0.00032 0.00237

O1 moved by -0.01338 0.00678 0.00000; energy -255425.216281
O1 0.27976 0.13814 -0.04520
O2 0.00728 0.00033 -0.00456
O3 -0.04271 0.00476 0.02181
O4 -0.00696 -0.02537 -0.00866
Si1 0.00029 0.00024 0.00019
Si2 0.00136 -0.00072 -0.00142
Si3 -0.12545 -0.06491 -0.01606
Si4 -0.00015 0.00026 -0.00031
Si5 0.00110 0.00088 -0.00111
Si6 0.00015 0.00043 -0.00075
Si7 0.01705 -0.01479 0.00279
Si8 0.00015 0.00037 0.00053
Si9 -0.00002 0.00012 -0.00058
Si10 -0.10607 -0.03744 0.04718
Si11 -0.00021 0.00042 0.00009
Si12 -0.00190 0.00739 0.00959
Se1 -0.00007 -0.00004 0.00059
Se2 0.00012 0.00029 0.00065
Se3 -0.00069 -0.00029 -0.00046
Se4 0.00034 -0.00021 0.00045
Se5 -0.00034 0.00027 0.00083
Se6 0.00171 -0.00113 -0.00079
Se7 -0.00137 0.00111 0.00125
Se8 0.00012 -0.00044 0.00003
Se9 -0.00029 -0.00008 -0.00003
Se10 0.00518 0.00015 0.00078
Se11 0.00010 -0.00016 0.00107
Se12 0.00002 0.00009 0.00011
Se13 0.00013 0.00041 0.00019
Se14 -0.00086 -0.00051 0.00006
Se15 -0.00128 -0.00721 0.00311
Se16 -0.00017 -0.00013 0.00043
Se17 -0.02236 -0.00247 -0.00192
Se18 -0.00015 -0.00004 -0.00003
Se19 -0.00198 0.00049 -0.00013
Se20 0.00009 -0.00005 -0.00043
Se21 -0.00131 0.00220 0.00102
Se22 0.00077 -0.00111 -0.00092
Se23 -0.00003 0.00012 0.00028
Se24 0.00006 -0.00007 0.00000
Se25 -0.00047 -0.00006 -0.00050
Se26 -0.00356 0.00293 -0.00192
Se27 0.00023 -0.00017 0.00031
Se28 -0.00028 -0.00026 0.00038
Se29 0.00043 -0.00070 -0.00004
Se30 -0.00060 -0.00032 -0.00008
Se31 -0.00022 0.00045 0.00013
Se32 0.00031 -0.00010 0.00023
Se33 0.00069 -0.00020 0.00061
Se34 -0.00169 -0.00060 -0.00083
Se35 0.00001 0.00002 -0.00041
Se36 0.00034 -0.00026 0.00032
Sn1 -0.00104 0.00078 -0.00016
Sn2 -0.00334 0.00205 -0.00006
Sn3 0.00018 -0.00001 0.00050
Sn4 -0.00027 0.00025 -0.00040
Sn5 0.00033 0.00026 -0.00040
Sn6 -0.00016 -0.00033 -0.00070
Sn7 -0.00015 -0.00082 -0.00075
Sn8 0.00789 -0.00416 -0.00591

O1 moved by 0.01338 -0.00678 0.00000; energy -255425.216261
O1 -0.28146 -0.13776 0.04164
O2 -0.00926 -0.00061 0.00260
O3 0.04244 -0.00308 -0.01989
O4 0.00903 0.02464 0.01026
Si1 0.00012 0.00007 0.00044
Si2 -0.00127 0.00104 0.00000
Si3 0.12701 0.06904 0.01713
Si4 0.00019 0.00027 0.00015
Si5 -0.00097 -0.00168 0.00067
Si6 0.00000 0.00036 -0.00006
Si7 -0.01635 0.01436 -0.00317
Si8 -0.00028 0.00017 0.00084
Si9 -0.00035 0.00015 0.00008
Si10 0.10542 0.03458 -0.04576
Si11 0.00007 0.00040 0.00072
Si12 0.00166 -0.00810 -0.00892
Se1 0.00011 0.00008 0.00043
Se2 0.00042 -0.00045 0.00007
Se3 -0.00073 -0.00028 -0.00036
Se4 0.00029 -0.00017 -0.00007
Se5 0.00003 -0.00030 -0.00018
Se6 -0.00053 0.00141 0.00046
Se7 0.00060 -0.00158 -0.00115
Se8 0.00016 -0.00030 -0.00027
Se9 -0.00029 -0.00007 -0.00021
Se10 -0.00480 -0.00092 -0.00084
Se11 0.00066 -0.00003 0.00019
Se12 -0.00007 -0.00020 0.00013
Se13 0.00022 0.00033 0.00003
Se14 -0.00098 -0.00078 -0.00030
Se15 0.00129 0.00729 -0.00299
Se16 -0.00006 -0.00007 0.00031
Se17 0.02218 0.00303 0.00292
Se18 -0.00024 -0.00014 -0.00032
Se19 0.00268 0.00011 -0.00069
Se20 0.00026 0.00000 -0.00026
Se21 0.00125 -0.00218 -0.00125
Se22 0.00148 -0.00032 0.00135
Se23 -0.00022 0.00060 -0.00042
Se24 -0.00010 -0.00008 -0.00005
Se25 -0.00037 -0.00017 -0.00081
Se26 0.00303 -0.00343 0.00151
Se27 0.00023 -0.00019 0.00006
Se28 -0.00021 -0.00040 -0.00027
Se29 -0.00031 0.00010 -0.00001
Se30 -0.00056 0.00068 0.00051
Se31 0.00049 -0.00044 -0.00077
Se32 -0.00094 0.00002 -0.00070
Se33 0.00058 -0.00017 0.00027
Se34 0.00143 0.00059 -0.00011
Se35 0.00012 0.00001 -0.00060
Se36 0.00009 -0.00015 0.00002
Sn1 0.00001 -0.00005 0.00084
Sn2 0.00331 -0.00215 0.00105
Sn3 -0.00073 0.00038 0.00007
Sn4 -0.00030 0.00017 0.00021
Sn5 0.00033 0.00006 0.00045
Sn6 0.00065 0.00060 -0.00003
Sn7 0.00025 0.00080 -0.00038
Sn8 -0.00671 0.00493 0.00542

O1 moved by 0.00008 0.00000 -0.01500; energy -255425.216500
O1 -0.08299 -0.06668 0.15769
O2 0.00620 0.02940 -0.02281
O3 0.02572 -0.00323 -0.00210
O4 -0.00642 -0.00806 0.00700
Si1 -0.00025 0.00006 0.00127
Si2 -0.00001 -0.00028 0.00017
Si3 -0.03358 -0.02683 -0.03731
Si4 0.00043 0.00027 0.00103
Si5 -0.00097 -0.00630 0.00856
Si6 -0.00043 0.00052 0.00058
Si7 -0.00636 0.00804 -0.00347
Si8 -0.00016 0.00040 0.00166
Si9 -0.00086 0.00011 0.00096
Si10 0.09649 0.07798 -0.10840
Si11 -0.00055 0.00051 0.00183
Si12 0.00082 0.00231 0.00152
Se1 0.00020 0.00003 0.00007
Se2 -0.00062 -0.00024 -0.00072
Se3 -0.00089 -0.00045 -0.00097
Se4 0.00042 -0.00001 -0.00040
Se5 -0.00011 -0.00044 0.00027
Se6 0.00024 0.00044 -0.00059
Se7 -0.00065 -0.00023 -0.00003
Se8 0.00011 -0.00010 -0.00076
Se9 -0.00022 -0.00012 -0.00057
Se10 -0.00926 -0.01098 -0.00179
Se11 0.00047 0.00012 0.00005
Se12 -0.00005 -0.00009 -0.00016
Se13 0.00023 0.00043 -0.00010
Se14 -0.00094 -0.00083 -0.00182
Se15 0.00744 0.00971 -0.00203
Se16 0.00001 -0.00008 0.00007
Se17 -0.00405 0.00059 0.00497
Se18 -0.00026 -0.00035 -0.00085
Se19 0.00087 -0.00039 -0.00056
Se20 0.00031 -0.00016 -0.00015
Se21 0.00062 -0.00046 -0.00022
Se22 0.00028 -0.00107 -0.00058
Se23 -0.00014 0.00094 -0.00017
Se24 0.00005 -0.00019 -0.00038
Se25 -0.00051 -0.00035 -0.00132
Se26 -0.00020 -0.00136 0.00063
Se27 0.00034 -0.00012 -0.00029
Se28 -0.00019 -0.00063 -0.00074
Se29 -0.00026 -0.00014 -0.00021
Se30 0.00058 0.00145 -0.00141
Se31 0.00046 0.00028 -0.00079
Se32 -0.00064 -0.00010 -0.00127
Se33 0.00062 0.00002 -0.00043
Se34 -0.00006 -0.00056 0.00014
Se35 0.00017 0.00004 -0.00094
Se36 0.00013 0.00004 -0.00057
Sn1 0.00400 -0.00021 0.00090
Sn2 0.00279 -0.00381 0.00275
Sn3 0.00080 -0.00019 0.00165
Sn4 0.00008 0.00009 0.00102
Sn5 0.00043 0.00041 0.00121
Sn6 0.00110 0.00078 0.00124
Sn7 -0.00007 -0.00036 0.00106
Sn8 -0.00069 0.00043 -0.00339

O1 moved by -0.00008 0.00000 0.01500; energy -255425.216483
O1 0.08906 0.07378 -0.15844
O2 -0.00838 -0.03070 0.02153
O3 -0.02576 0.00507 0.00347
O4 0.00848 0.00757 -0.00541
Si1 0.00066 0.00025 -0.00065
Si2 0.00012 0.00059 -0.00160
Si3 0.03150 0.02543 0.03681
Si4 -0.00040 0.00025 -0.00119
Si5 0.00113 0.00561 -0.00918
Si6 0.00057 0.00026 -0.00139
Si7 0.00700 -0.00845 0.00309
Si8 0.00003 0.00013 -0.00029
Si9 0.00050 0.00017 -0.00147
Si10 -0.10092 -0.08169 0.10879
Si11 0.00041 0.00031 -0.00102
Si12 -0.00102 -0.00300 -0.00088
Se1 -0.00016 0.00001 0.00095
Se2 0.00118 0.00007 0.00146
Se3 -0.00053 -0.00013 0.00015
Se4 0.00020 -0.00037 0.00078
Se5 -0.00020 0.00042 0.00037
Se6 0.00094 -0.00016 0.00026
Se7 -0.00013 -0.00021 0.00015
Se8 0.00016 -0.00065 0.00053
Se9 -0.00036 -0.00004 0.00033
Se10 0.00979 0.01048 0.00181
Se11 0.00029 -0.00032 0.00122
Se12 0.00000 -0.00001 0.00040
Se13 0.00012 0.00030 0.00032
Se14 -0.00090 -0.00046 0.00160
Se15 -0.00735 -0.00966 0.00214
Se16 -0.00024 -0.00011 0.00068
Se17 0.00336 -0.00010 -0.00415
Se18 -0.00014 0.00016 0.00050
Se19 -0.00015 0.00100 -0.00025
Se20 0.00004 0.00010 -0.00053
Se21 -0.00069 0.00046 -0.00002
Se22 0.00195 -0.00037 0.00100
Se23 -0.00010 -0.00022 0.00004
Se24 -0.00009 0.00005 0.00034
Se25 -0.00033 0.00012 0.00001
Se26 -0.00032 0.00086 -0.00102
Se27 0.00012 -0.00024 0.00067
Se28 -0.00030 -0.00003 0.00086
Se29 0.00038 -0.00046 0.00015
Se30 -0.00176 -0.00113 0.00187
Se31 -0.00020 -0.00028 0.00015
Se32 0.00001 0.00002 0.00080
Se33 0.00064 -0.00040 0.00132
Se34 -0.00021 0.00054 -0.00107
Se35 -0.00004 0.00000 -0.00006
Se36 0.00030 -0.00045 0.00092
Sn1 -0.00510 0.00097 -0.00023
Sn2 -0.00286 0.00371 -0.00176
Sn3 -0.00134 0.00056 -0.00109
Sn4 -0.00065 0.00032 -0.00122
Sn5 0.00022 -0.00008 -0.00116
Sn6 -0.00062 -0.00053 -0.00199
Sn7 0.00018 0.00036 -0.00220
Sn8 0.00189 0.00031 0.00280

O2 moved by 0.00000 -0.01500 0.00000; energy -255425.214993
O1 -0.01785 -0.03491 0.02892
O2 -0.07158 0.35910 -0.33781
O3 0.04563 -0.03389 0.00865
O4 0.00560 0.01176 0.01070
Si1 0.00068 0.00013 -0.00068
Si2 0.00036 0.00002 -0.00184
Si3 0.01876 0.01565 0.00459
Si4 -0.00033 0.00027 -0.00109
Si5 -0.02175 -0.16998 0.16327
Si6 0.00097 0.00020 -0.00157
Si7 -0.01668 0.01234 0.00201
Si8 0.00166 0.00061 0.00082
Si9 0.00019 0.00031 -0.00134
Si10 0.06554 -0.12515 0.10283
Si11 0.00018 0.00052 -0.00052
Si12 0.00146 -0.00598 -0.00480
Se1 -0.00009 0.00000 0.00093
Se2 0.00604 -0.00919 0.00749
Se3 -0.00065 -0.00011 0.00027
Se4 -0.00043 -0.00066 0.00132
Se5 -0.00004 -0.00029 0.00081
Se6 0.00073 -0.00042 -0.00027
Se7 -0.00017 0.00001 0.00053
Se8 0.00014 -0.00059 0.00046
Se9 -0.00039 -0.00002 0.00029
Se10 -0.00165 -0.00309 -0.00293
Se11 0.00038 -0.00029 0.00132
Se12 -0.00006 -0.00019 0.00038
Se13 -0.00116 0.00033 0.00067
Se14 -0.00031 0.00217 0.00178
Se15 -0.00133 -0.00203 0.00121
Se16 -0.00056 0.00007 0.00078
Se17 -0.00239 0.00047 0.00073
Se18 -0.00016 0.00013 0.00039
Se19 0.00373 0.00010 -0.00217
Se20 0.00006 -0.00001 -0.00013
Se21 -0.00055 -0.00486 -0.00144
Se22 0.00116 -0.00086 0.00152
Se23 0.00001 0.00028 0.00008
Se24 0.00018 0.00002 0.00047
Se25 -0.00064 -0.00023 -0.00042
Se26 0.00155 -0.00204 -0.00029
Se27 0.00018 -0.00027 0.00055
Se28 -0.00024 -0.00012 0.00078
Se29 -0.00012 -0.00099 -0.00101
Se30 -0.01333 -0.01980 0.01915
Se31 0.00012 -0.00023 -0.00012
Se32 -0.00006 -0.00005 0.00027
Se33 0.00069 -0.00014 0.00110
Se34 -0.00001 0.00029 0.00018
Se35 -0.00003 -0.00003 -0.00025
Se36 0.00029 -0.00042 0.00083
Sn1 -0.00169 0.00616 0.00781
Sn2 -0.00151 0.00137 -0.00064
Sn3 -0.00105 0.00072 -0.00116
Sn4 -0.00042 0.00026 -0.00126
Sn5 0.00006 0.00007 -0.00109
Sn6 -0.00150 -0.00118 -0.00061
Sn7 0.00205 0.00505 -0.00974
Sn8 0.00034 -0.00037 -0.00068

O2 moved by 0.00000 0.01500 0.00000; energy -255425.215000
O1 0.01757 0.03705 -0.03099
O2 0.07695 -0.35666 0.33250
O3 -0.04582 0.03592 -0.00749
O4 -0.00339 -0.01232 -0.00863
Si1 -0.00027 0.00018 0.00130
Si2 -0.00026 0.00030 0.00040
Si3 -0.01943 -0.01592 -0.00391
Si4 0.00036 0.00025 0.00092
Si5 0.02059 0.16219 -0.15124
Si6 -0.00082 0.00059 0.00074
Si7 0.01722 -0.01269 -0.00237
Si8 -0.00177 -0.00007 0.00054
Si9 -0.00055 -0.00003 0.00083
Si10 -0.07090 0.12917 -0.11142
Si11 -0.00033 0.00030 0.00133
Si12 -0.00166 0.00516 0.00537
Se1 0.00013 0.00004 0.00010
Se2 -0.00536 0.00894 -0.00657
Se3 -0.00077 -0.00046 -0.00108
Se4 0.00105 0.00027 -0.00093
Se5 -0.00028 0.00026 -0.00017
Se6 0.00044 0.00070 -0.00007
Se7 -0.00060 -0.00047 -0.00041
Se8 0.00013 -0.00016 -0.00069
Se9 -0.00019 -0.00013 -0.00053
Se10 0.00221 0.00247 0.00294
Se11 0.00039 0.00009 -0.00004
Se12 0.00000 0.00008 -0.00014
Se13 0.00150 0.00041 -0.00043
Se14 -0.00153 -0.00340 -0.00217
Se15 0.00134 0.00202 -0.00105
Se16 0.00033 -0.00026 -0.00004
Se17 0.00175 0.00005 0.00009
Se18 -0.00023 -0.00031 -0.00074
Se19 -0.00301 0.00050 0.00136
Se20 0.00029 -0.00005 -0.00055
Se21 0.00046 0.00482 0.00119
Se22 0.00108 -0.00057 -0.00108
Se23 -0.00026 0.00044 -0.00021
Se24 -0.00022 -0.00017 -0.00051
Se25 -0.00020 0.00000 -0.00089
Se26 -0.00206 0.00155 -0.00011
Se27 0.00029 -0.00008 -0.00018
Se28 -0.00025 -0.00054 -0.00065
Se29 0.00024 0.00038 0.00096
Se30 0.01177 0.01975 -0.01849
Se31 0.00015 0.00023 -0.00051
Se32 -0.00057 -0.00003 -0.00073
Se33 0.00057 -0.00025 -0.00021
Se34 -0.00025 -0.00030 -0.00110
Se35 0.00016 0.00006 -0.00075
Se36 0.00014 0.00001 -0.00048
Sn1 0.00055 -0.00542 -0.00711
Sn2 0.00147 -0.00149 0.00163
Sn3 0.00049 -0.00034 0.00171
Sn4 -0.00015 0.00015 0.00105
Sn5 0.00060 0.00026 0.00114
Sn6 0.00203 0.00147 -0.00011
Sn7 -0.00198 -0.00504 0.00854
Sn8 0.00085 0.00112 0.00014

O2 moved by -0.01338 0.00678 0.00000; energy -255425.215733
O1 0.01255 0.01005 -0.00769
O2 0.17563 -0.23325 0.24218
O3 -0.04239 0.04371 -0.00991
O4 -0.00479 -0.00981 -0.02706
Si1 -0.00009 0.00021 0.00097
Si2 0.00018 -0.00006 -0.00012
Si3 -0.00689 -0.00486 -0.00264
Si4 0.00016 0.00017 0.00052
Si5 -0.01980 0.05522 -0.04827
Si6 0.00032 0.00075 0.00003
Si7 0.01783 -0.01082 -0.00005
Si8 0.00046 0.00001 0.00076
Si9 -0.00067 -0.00006 0.00056
Si10 -0.12833 0.13295 -0.14276
Si11 -0.00015 0.00027 0.00080
Si12 -0.00306 0.00990 0.00921
Se1 0.00006 -0.00001 0.00025
Se2 -0.00598 0.01371 -0.00959
Se3 -0.00076 -0.00041 -0.00090
Se4 -0.00002 -0.00044 0.00032
Se5 -0.00086 -0.00008 0.00035
Se6 0.00058 -0.00013 -0.00002
Se7 -0.00076 -0.00009 -0.00017
Se8 0.00007 -0.00025 -0.00048
Se9 -0.00019 -0.00010 -0.00039
Se10 0.00040 0.00134 0.00191
Se11 0.00029 0.00002 0.00028
Se12 0.00001 0.00015 -0.00002
Se13 0.00025 0.00067 0.00002
Se14 0.00224 -0.00204 0.00132
Se15 0.00048 0.00049 -0.00017
Se16 0.00002 -0.00036 -0.00003
Se17 -0.00068 0.00004 0.00129
Se18 -0.00023 -0.00021 -0.00047
Se19 -0.00342 0.00015 0.00077
Se20 0.00023 -0.00002 -0.00049
Se21 -0.00069 0.00199 0.00125
Se22 0.00123 -0.00087 -0.00172
Se23 -0.00019 0.00036 -0.00011
Se24 0.00006 -0.00024 -0.00016
Se25 -0.00090 -0.00007 -0.00108
Se26 -0.00285 0.00177 -0.00097
Se27 0.00030 -0.00006 0.00003
Se28 -0.00019 -0.00049 -0.00038
Se29 -0.00017 0.00025 0.00043
Se30 0.00189 -0.00133 -0.00022
Se31 0.00001 0.00029 -0.00034
Se32 -0.00047 0.00005 -0.00029
Se33 0.00092 -0.00020 -0.00021
Se34 -0.00081 -0.00065 -0.00099
Se35 0.00008 0.00000 -0.00073
Se36 0.00018 -0.00007 -0.00016
Sn1 0.00356 -0.00544 -0.00693
Sn2 0.00088 -0.00043 0.00099
Sn3 0.00049 -0.00042 0.00145
Sn4 0.00032 0.00029 0.00069
Sn5 0.00049 0.00027 0.00067
Sn6 -0.00056 0.00049 0.00087
Sn7 0.00068 -0.00229 -0.00097
Sn8 0.00304 -0.00002 -0.00143

O2 moved by 0.01338 -0.00678 0.00000; energy -255425.215757
O1 -0.01283 -0.00835 0.00633
O2 -0.17189 0.22286 -0.23105
O3 0.04170 -0.04063 0.01091
O4 0.00680 0.00910 0.02828
Si1 0.00049 0.00010 -0.00033
Si2 -0.00008 0.00037 -0.00131
Si3 0.00631 0.00462 0.00332
Si4 -0.00013 0.00035 -0.00068
Si5 0.01920 -0.05519 0.04745
Si6 -0.00018 0.00004 -0.00084
Si7 -0.01704 0.01033 -0.00035
Si8 -0.00059 0.00055 0.00059
Si9 0.00030 0.00034 -0.00106
Si10 0.12401 -0.12500 0.13099
Si11 0.00000 0.00055 0.00001
Si12 0.00282 -0.01052 -0.00846
Se1 -0.00002 0.00004 0.00077
Se2 0.00669 -0.01405 0.01055
Se3 -0.00066 -0.00017 0.00008
Se4 0.00065 0.00006 0.00006
Se5 0.00054 0.00004 0.00030
Se6 0.00062 0.00041 -0.00032
Se7 -0.00002 -0.00037 0.00028
Se8 0.00020 -0.00049 0.00024
Se9 -0.00038 -0.00005 0.00015
Se10 0.00015 -0.00196 -0.00189
Se11 0.00047 -0.00022 0.00098
Se12 -0.00006 -0.00025 0.00026
Se13 0.00011 0.00006 0.00020
Se14 -0.00410 0.00078 -0.00169
Se15 -0.00048 -0.00051 0.00034
Se16 -0.00025 0.00017 0.00077
Se17 0.00003 0.00049 -0.00047
Se18 -0.00017 0.00002 0.00012
Se19 0.00411 0.00046 -0.00156
Se20 0.00012 -0.00004 -0.00020
Se21 0.00062 -0.00193 -0.00147
Se22 0.00101 -0.00056 0.00212
Se23 -0.00005 0.00036 -0.00002
Se24 -0.00010 0.00009 0.00011
Se25 0.00006 -0.00016 -0.00023
Se26 0.00230 -0.00222 0.00057
Se27 0.00016 -0.00030 0.00033
Se28 -0.00030 -0.00017 0.00049
Se29 0.00030 -0.00086 -0.00047
Se30 -0.00299 0.00184 0.00049
Se31 0.00026 -0.00029 -0.00029
Se32 -0.00016 -0.00013 -0.00019
Se33 0.00034 -0.00018 0.00110
Se34 0.00054 0.00063 0.00005
Se35 0.00005 0.00003 -0.00027
Se36 0.00024 -0.00034 0.00050
Sn1 -0.00470 0.00617 0.00759
Sn2 -0.00094 0.00034 0.00002
Sn3 -0.00103 0.00079 -0.00087
Sn4 -0.00089 0.00012 -0.00088
Sn5 0.00017 0.00005 -0.00061
Sn6 0.00111 -0.00021 -0.00159
Sn7 -0.00060 0.00223 -0.00009
Sn8 -0.00183 0.00078 0.00087

O2 moved by 0.00008 0.00000 -0.01500; energy -255425.214201
O1 0.01849 0.04604 -0.02297
O2 0.09896 -0.33333 0.46490
O3 -0.01830 0.01678 0.00691
O4 -0.02547 -0.00992 -0.04846
Si1 -0.00080 -0.00006 0.00245
Si2 -0.00062 -0.00012 0.00087
Si3 -0.01871 -0.01583 -0.00661
Si4 0.00031 0.00013 0.00222
Si5 0.02397 0.14745 -0.19995
Si6 -0.00079 0.00185 0.00060
Si7 0.01084 -0.00675 -0.00221
Si8 0.00062 0.00136 0.00138
Si9 -0.00113 0.00007 0.00234
Si10 -0.09229 0.11207 -0.18136
Si11 -0.00149 0.00021 0.00275
Si12 -0.00315 0.01763 0.01985
Se1 0.00023 0.00002 -0.00033
Se2 -0.00661 0.01251 -0.00342
Se3 -0.00085 -0.00062 -0.00190
Se4 0.00053 -0.00044 -0.00004
Se5 -0.00219 -0.00159 -0.00042
Se6 0.00276 -0.00198 -0.00361
Se7 -0.00074 -0.00070 -0.00004
Se8 0.00011 0.00029 -0.00118
Se9 -0.00004 -0.00018 -0.00098
Se10 0.00192 0.00319 0.00376
Se11 0.00035 0.00038 -0.00069
Se12 0.00003 0.00004 -0.00069
Se13 0.00066 0.00065 0.00046
Se14 -0.00006 0.00354 -0.02376
Se15 0.00156 0.00127 -0.00073
Se16 0.00018 -0.00039 -0.00033
Se17 0.00154 0.00050 0.00062
Se18 -0.00016 -0.00059 -0.00119
Se19 -0.00220 0.00029 0.00172
Se20 0.00048 -0.00007 -0.00094
Se21 -0.00011 0.00215 0.00161
Se22 0.00084 -0.00054 -0.00361
Se23 0.00026 0.00044 -0.00059
Se24 -0.00002 -0.00150 -0.00065
Se25 -0.00078 -0.00024 -0.00147
Se26 -0.00101 0.00012 0.00085
Se27 0.00066 -0.00001 -0.00091
Se28 -0.00024 -0.00088 -0.00136
Se29 -0.00077 -0.00025 0.00132
Se30 0.00423 0.00890 -0.00287
Se31 -0.00010 0.00046 -0.00071
Se32 0.00014 -0.00067 -0.00201
Se33 0.00001 -0.00002 -0.00122
Se34 -0.00159 -0.00212 -0.00155
Se35 0.00019 0.00012 -0.00128
Se36 0.00022 0.00033 -0.00141
Sn1 0.00051 -0.00481 -0.00899
Sn2 -0.00098 0.00064 0.00437
Sn3 0.00194 -0.00077 0.00315
Sn4 0.00005 -0.00015 0.00194
Sn5 0.00099 0.00035 0.00234
Sn6 0.00846 0.00523 0.00455
Sn7 -0.00162 -0.00268 0.00098
Sn8 0.00079 0.00223 -0.00152

O2 moved by -0.00008 0.00000 0.01500; energy -255425.214161
O1 -0.01877 -0.04352 0.02125
O2 -0.09017 0.33636 -0.46945
O3 0.01912 -0.01538 -0.00537
O4 0.02673 0.00937 0.04930
Si1 0.00121 0.00038 -0.00183
Si2 0.00072 0.00044 -0.00231
Si3 0.01803 0.01558 0.00724
Si4 -0.00027 0.00039 -0.00238
Si5 -0.02564 -0.16312 0.21233
Si6 0.00093 -0.00108 -0.00140
Si7 -0.01037 0.00646 0.00180
Si8 -0.00076 -0.00081 -0.00002
Si9 0.00077 0.00021 -0.00286
Si10 0.08374 -0.10103 0.17170
Si11 0.00134 0.00061 -0.00195
Si12 0.00291 -0.01818 -0.01903
Se1 -0.00019 0.00002 0.00135
Se2 0.00733 -0.01290 0.00420
Se3 -0.00057 0.00004 0.00108
Se4 0.00010 0.00007 0.00041
Se5 0.00190 0.00158 0.00107
Se6 -0.00157 0.00225 0.00328
Se7 -0.00003 0.00024 0.00016
Se8 0.00016 -0.00104 0.00094
Se9 -0.00054 0.00003 0.00075
Se10 -0.00136 -0.00381 -0.00375
Se11 0.00042 -0.00058 0.00196
Se12 -0.00008 -0.00014 0.00093
Se13 -0.00030 0.00009 -0.00025
Se14 -0.00196 -0.00491 0.02414
Se15 -0.00154 -0.00129 0.00090
Se16 -0.00041 0.00020 0.00108
Se17 -0.00218 0.00001 0.00023
Se18 -0.00023 0.00040 0.00084
Se19 0.00297 0.00033 -0.00253
Se20 -0.00012 0.00002 0.00026
Se21 0.00006 -0.00214 -0.00187
Se22 0.00140 -0.00089 0.00401
Se23 -0.00050 0.00028 0.00046
Se24 -0.00002 0.00137 0.00061
Se25 -0.00005 0.00001 0.00015
Se26 0.00052 -0.00065 -0.00122
Se27 -0.00019 -0.00035 0.00128
Se28 -0.00026 0.00022 0.00148
Se29 0.00091 -0.00035 -0.00137
Se30 -0.00536 -0.00846 0.00306
Se31 0.00036 -0.00046 0.00008
Se32 -0.00077 0.00060 0.00154
Se33 0.00126 -0.00036 0.00211
Se34 0.00131 0.00206 0.00062
Se35 -0.00005 -0.00009 0.00028
Se36 0.00021 -0.00075 0.00176
Sn1 -0.00167 0.00554 0.00975
Sn2 0.00091 -0.00075 -0.00338
Sn3 -0.00248 0.00114 -0.00259
Sn4 -0.00062 0.00057 -0.00213
Sn5 -0.00034 -0.00003 -0.00229
Sn6 -0.00805 -0.00503 -0.00530
Sn7 0.00173 0.00266 -0.00202
Sn8 0.00038 -0.00146 0.00093

Si1 moved by 0.00000 -0.01500 0.00000; energy -255425.216263
O1 -0.00006 0.00100 -0.00076
O2 -0.00096 -0.00031 -0.00106
O3 0.00029 0.00077 0.00069
O4 0.00114 -0.00012 0.00086
Si1 0.00447 0.18888 -0.00431
Si2 -0.00033 -0.00133 0.00265
Si3 -0.00059 -0.00031 0.00074
Si4 0.00971 -0.01140 -0.01210
Si5 0.00010 0.00007 -0.00014
Si6 0.00032 -0.00150 -0.00433
Si7 0.00034 -0.00001 -0.00014
Si8 -0.00005 0.00020 0.00133
Si9 0.00426 -0.00192 0.00013
Si10 -0.00010 -0.00010 0.00012
Si11 -0.00380 -0.00272 0.00080
Si12 -0.00053 -0.00063 -0.00002
Se1 -0.04528 -0.03732 -0.03065
Se2 0.00032 -0.00017 0.00032
Se3 0.02654 -0.03462 -0.04201
Se4 0.00054 -0.00005 0.00117
Se5 -0.00039 -0.00017 0.00026
Se6 0.00108 -0.00021 -0.00017
Se7 -0.00051 -0.00031 -0.00076
Se8 -0.03341 -0.04169 0.04442
Se9 0.04617 -0.04175 0.03227
Se10 0.00029 -0.00030 0.00000
Se11 0.00089 0.00091 -0.00176
Se12 0.00196 0.00131 0.00017
Se13 0.00088 0.00056 -0.00065
Se14 -0.00096 -0.00093 0.00030
Se15 0.00007 -0.00005 -0.00071
Se16 0.00102 0.00266 0.00103
Se17 -0.00056 0.00027 0.00031
Se18 -0.00068 0.00072 0.00254
Se19 0.00023 0.00022 -0.00043
Se20 0.00115 0.00012 -0.00202
Se21 0.00013 -0.00016 -0.00054
Se22 0.00210 -0.00044 0.00101
Se23 0.00040 0.00014 -0.00098
Se24 -0.00084 -0.00016 0.00104
Se25 -0.00202 -0.00021 -0.00134
Se26 -0.00035 -0.00042 0.00007
Se27 -0.00207 -0.00054 0.00290
Se28 -0.00172 0.00237 -0.00012
Se29 0.00008 -0.00024 0.00014
Se30 -0.00055 0.00017 0.00033
Se31 -0.00087 0.00220 -0.00107
Se32 0.00058 0.00011 -0.00035
Se33 -0.00049 -0.00022 0.00052
Se34 -0.00045 -0.00014 -0.00022
Se35 -0.00267 0.00131 -0.00095
Se36 0.00066 0.00357 -0.00037
Sn1 -0.00048 0.00042 0.00032
Sn2 0.00034 0.00048 0.00209
Sn3 -0.00749 -0.00938 -0.00711
Sn4 0.00953 -0.01081 0.00839
Sn5 -0.00769 -0.00872 0.01072
Sn6 -0.00035 0.00000 -0.00191
Sn7 -0.00102 -0.00004 -0.00050
Sn8 0.00167 0.00091 -0.00017

Si1 moved by 0.00000 0.01500 0.00000; energy -255425.216269
O1 -0.00036 0.00075 -0.00058
O2 -0.00106 -0.00025 -0.00063
O3 0.00011 0.00104 0.00063
O4 0.00087 -0.00045 0.00072
Si1 -0.00488 -0.18838 0.00527
Si2 0.00045 0.00161 -0.00406
Si3 -0.00001 0.00007 -0.00007
Si4 -0.00957 0.01187 0.01203
Si5 0.00005 -0.00080 -0.00041
Si6 -0.00018 0.00225 0.00347
Si7 0.00027 -0.00036 -0.00025
Si8 -0.00008 0.00033 0.00002
Si9 -0.00464 0.00224 -0.00063
Si10 0.00018 0.00008 -0.00006
Si11 0.00368 0.00357 -0.00002
Si12 0.00030 -0.00002 0.00074
Se1 0.04381 0.03711 0.03094
Se2 0.00024 0.00001 0.00041
Se3 -0.02854 0.03419 0.04250
Se4 0.00009 -0.00033 -0.00078
Se5 0.00008 0.00015 0.00039
Se6 0.00010 0.00049 -0.00017
Se7 -0.00026 -0.00015 0.00088
Se8 0.03469 0.04145 -0.04648
Se9 -0.04486 0.04101 -0.03164
Se10 0.00027 -0.00031 0.00001
Se11 -0.00013 -0.00111 0.00303
Se12 -0.00201 -0.00141 0.00007
Se13 -0.00053 0.00018 0.00089
Se14 -0.00089 -0.00036 -0.00052
Se15 -0.00006 0.00002 0.00088
Se16 -0.00125 -0.00281 -0.00031
Se17 -0.00009 0.00025 0.00051
Se18 0.00029 -0.00091 -0.00288
Se19 0.00050 0.00038 -0.00037
Se20 -0.00078 -0.00017 0.00135
Se21 -0.00019 0.00016 0.00030
Se22 0.00015 -0.00099 -0.00060
Se23 -0.00065 0.00058 0.00084
Se24 0.00081 0.00003 -0.00107
Se25 0.00118 -0.00003 0.00005
Se26 -0.00017 -0.00008 -0.00045
Se27 0.00250 0.00020 -0.00253
Se28 0.00118 -0.00308 0.00024
Se29 0.00004 -0.00036 -0.00018
Se30 -0.00063 0.00016 0.00012
Se31 0.00113 -0.00215 0.00046
Se32 -0.00122 -0.00019 -0.00012
Se33 0.00177 -0.00017 0.00037
Se34 0.00017 0.00012 -0.00072
Se35 0.00280 -0.00127 -0.00005
Se36 -0.00017 -0.00405 0.00070
Sn1 -0.00065 0.00030 0.00036
Sn2 -0.00039 -0.00058 -0.00110
Sn3 0.00687 0.00975 0.00776
Sn4 -0.01005 0.01126 -0.00870
Sn5 0.00826 0.00903 -0.01072
Sn6 0.00083 0.00026 0.00118
Sn7 0.00114 0.00002 -0.00064
Sn8 -0.00048 -0.00015 -0.00039

Si1 moved by -0.01338 0.00678 0.00000; energy -255425.215876
O1 -0.00024 0.00073 -0.00104
O2 -0.00111 0.00016 -0.00164
O3 0.00030 0.00103 0.00004
O4 0.00063 -0.00069 -0.00009
Si1 0.22882 -0.07846 -0.00519
Si2 -0.00465 0.00100 -0.00255
Si3 -0.00044 0.00022 0.00076
Si4 -0.01900 0.01737 0.02132
Si5 -0.00008 -0.00055 0.00041
Si6 -0.00519 0.00144 0.00121
Si7 -0.00075 -0.00014 0.00164
Si8 0.00026 0.00020 0.00138
Si9 -0.00424 -0.00288 -0.00160
Si10 0.00040 -0.00004 0.00128
Si11 -0.00049 0.00598 -0.00139
Si12 0.00065 -0.00016 0.00166
Se1 -0.05378 -0.02097 -0.03446
Se2 0.00034 -0.00017 0.00008
Se3 -0.05789 0.03591 0.06217
Se4 0.00081 0.00014 -0.00083
Se5 -0.00014 -0.00017 0.00015
Se6 0.00020 0.00062 -0.00018
Se7 0.00030 -0.00069 0.00004
Se8 -0.03276 -0.00705 0.02173
Se9 -0.08330 0.05351 -0.05733
Se10 0.00028 -0.00055 -0.00043
Se11 0.00359 0.00166 -0.00049
Se12 -0.00242 -0.00241 -0.00035
Se13 0.00017 0.00070 -0.00042
Se14 -0.00082 -0.00067 -0.00033
Se15 0.00018 -0.00015 0.00027
Se16 -0.00087 0.00141 -0.00213
Se17 0.00000 0.00007 0.00025
Se18 0.00332 -0.00281 -0.00363
Se19 0.00059 0.00037 -0.00077
Se20 0.00245 -0.00115 -0.00067
Se21 0.00008 -0.00020 -0.00139
Se22 -0.00060 -0.00093 -0.00074
Se23 0.00004 0.00132 0.00074
Se24 0.00062 -0.00133 -0.00010
Se25 -0.00140 -0.00016 -0.00081
Se26 -0.00015 -0.00002 -0.00166
Se27 0.00456 0.00100 -0.00346
Se28 0.00169 0.00122 0.00168
Se29 -0.00019 -0.00013 -0.00058
Se30 -0.00059 0.00032 -0.00001
Se31 0.00074 -0.00359 -0.00234
Se32 0.00096 -0.00077 0.00093
Se33 0.00272 0.00077 0.00113
Se34 0.00016 0.00041 -0.00123
Se35 -0.00010 0.00098 -0.00070
Se36 0.00271 -0.00538 0.00184
Sn1 -0.00029 0.00035 0.00137
Sn2 -0.00140 -0.00098 -0.00062
Sn3 0.01550 0.00747 0.00198
Sn4 0.00936 0.00345 -0.00586
Sn5 -0.00948 -0.00686 0.00911
Sn6 -0.00051 0.00090 0.00007
Sn7 0.00054 -0.00093 0.00084
Sn8 -0.00011 0.00026 0.00095

Si1 moved by 0.01338 -0.00678 0.00000; energy -255425.215849
O1 -0.00018 0.00102 -0.00031
O2 -0.00091 -0.00072 -0.00005
O3 0.00010 0.00078 0.00128
O4 0.00139 0.00012 0.00167
Si1 -0.23268 0.08383 0.00001
Si2 0.00475 -0.00069 0.00112
Si3 -0.00017 -0.00046 -0.00009
Si4 0.01931 -0.01704 -0.02145
Si5 0.00024 -0.00018 -0.00096
Si6 0.00536 -0.00070 -0.00206
Si7 0.00135 -0.00024 -0.00203
Si8 -0.00039 0.00034 -0.00001
Si9 0.00388 0.00318 0.00111
Si10 -0.00032 0.00002 -0.00121
Si11 0.00036 -0.00514 0.00219
Si12 -0.00088 -0.00050 -0.00091
Se1 0.05285 0.01971 0.03469
Se2 0.00021 0.00002 0.00064
Se3 0.05590 -0.03557 -0.06040
Se4 -0.00019 -0.00052 0.00122
Se5 -0.00017 0.00015 0.00050
Se6 0.00099 -0.00034 -0.00015
Se7 -0.00107 0.00023 0.00007
Se8 0.03258 0.00609 -0.02147
Se9 0.08873 -0.05796 0.06068
Se10 0.00027 -0.00007 0.00044
Se11 -0.00280 -0.00184 0.00174
Se12 0.00236 0.00230 0.00057
Se13 0.00019 0.00003 0.00065
Se14 -0.00102 -0.00062 0.00010
Se15 -0.00017 0.00012 -0.00009
Se16 0.00065 -0.00156 0.00286
Se17 -0.00065 0.00044 0.00057
Se18 -0.00377 0.00267 0.00334
Se19 0.00014 0.00024 -0.00004
Se20 -0.00211 0.00110 -0.00001
Se21 -0.00015 0.00019 0.00115
Se22 0.00284 -0.00051 0.00114
Se23 -0.00029 -0.00060 -0.00088
Se24 -0.00065 0.00120 0.00006
Se25 0.00054 -0.00007 -0.00050
Se26 -0.00037 -0.00048 0.00127
Se27 -0.00413 -0.00135 0.00385
Se28 -0.00226 -0.00194 -0.00155
Se29 0.00031 -0.00046 0.00053
Se30 -0.00059 0.00002 0.00045
Se31 -0.00048 0.00360 0.00173
Se32 -0.00160 0.00070 -0.00140
Se33 -0.00145 -0.00117 -0.00024
Se34 -0.00043 -0.00042 0.00028
Se35 0.00023 -0.00094 -0.00029
Se36 -0.00220 0.00487 -0.00153
Sn1 -0.00084 0.00037 -0.00069
Sn2 0.00134 0.00087 0.00161
Sn3 -0.01605 -0.00703 -0.00142
Sn4 -0.00988 -0.00307 0.00562
Sn5 0.01011 0.00721 -0.00911
Sn6 0.00100 -0.00064 -0.00081
Sn7 -0.00043 0.00092 -0.00197
Sn8 0.00129 0.00050 -0.00151

Si1 moved by 0.00008 0.00000 -0.01500; energy -255425.215720
O1 -0.00022 0.00113 0.00029
O2 -0.00079 -0.00127 0.00130
O3 -0.00014 0.00085 0.00188
O4 0.00137 0.00080 0.00340
Si1 -0.00644 -0.00745 0.26090
Si2 0.00008 -0.00337 0.00073
Si3 0.00039 -0.00076 -0.00114
Si4 0.00134 0.00133 0.01905
Si5 0.00056 -0.00029 -0.00205
Si6 0.00000 0.00366 0.00048
Si7 0.00219 -0.00008 -0.00325
Si8 0.00095 -0.00047 -0.00246
Si9 -0.00150 -0.00021 -0.00382
Si10 -0.00070 -0.00017 -0.00310
Si11 -0.00160 0.00018 -0.00349
Si12 0.00025 0.00028 -0.00296
Se1 -0.04704 -0.02519 -0.05208
Se2 0.00016 0.00021 0.00096
Se3 0.05108 -0.03742 -0.08293
Se4 0.00001 -0.00082 0.00039
Se5 -0.00007 0.00051 0.00117
Se6 0.00082 -0.00037 0.00044
Se7 -0.00060 0.00042 0.00049
Se8 0.05531 0.04488 -0.08039
Se9 -0.04114 0.02485 -0.04961
Se10 0.00036 0.00022 0.00102
Se11 0.00091 0.00156 -0.00245
Se12 0.00297 0.00309 0.00290
Se13 -0.00070 0.00013 0.00086
Se14 -0.00094 -0.00015 0.00034
Se15 -0.00004 -0.00034 0.00034
Se16 -0.00052 -0.00332 0.00095
Se17 -0.00094 0.00052 0.00105
Se18 0.00034 -0.00211 -0.00329
Se19 0.00001 0.00024 0.00046
Se20 0.00114 -0.00061 -0.00206
Se21 -0.00038 0.00055 0.00206
Se22 0.00275 -0.00076 0.00300
Se23 -0.00111 0.00059 0.00114
Se24 -0.00098 -0.00050 0.00146
Se25 0.00165 0.00048 0.00192
Se26 -0.00038 -0.00088 0.00178
Se27 0.00162 0.00067 -0.00246
Se28 0.00318 0.00152 -0.00110
Se29 -0.00001 -0.00086 0.00133
Se30 -0.00082 -0.00014 0.00089
Se31 -0.00051 0.00370 0.00080
Se32 -0.00078 0.00038 -0.00086
Se33 0.00010 -0.00053 0.00042
Se34 -0.00062 -0.00065 -0.00001
Se35 0.00312 -0.00269 0.00202
Se36 0.00504 -0.00317 -0.00125
Sn1 -0.00129 0.00022 -0.00182
Sn2 0.00043 0.00164 -0.00067
Sn3 -0.01675 -0.01355 -0.01209
Sn4 -0.01645 0.01287 -0.01119
Sn5 0.00290 0.00055 0.01754
Sn6 0.00083 -0.00117 -0.00179
Sn7 0.00056 0.00020 -0.00287
Sn8 0.00104 0.00103 -0.00254

Si1 moved by -0.00008 0.00000 0.01500; energy -255425.215725
O1 -0.00020 0.00062 -0.00164
O2 -0.00124 0.00072 -0.00300
O3 0.00054 0.00096 -0.00055
O4 0.00065 -0.00137 -0.00182
Si1 0.00733 0.00215 -0.26119
Si2 0.00002 0.00366 -0.00215
Si3 -0.00100 0.00052 0.00181
Si4 -0.00134 -0.00079 -0.01918
Si5 -0.00041 -0.00043 0.00150
Si6 0.00016 -0.00290 -0.00131
Si7 -0.00158 -0.00030 0.00287
Si8 -0.00108 0.00101 0.00381
Si9 0.00113 0.00050 0.00330
Si10 0.00077 0.00015 0.00317
Si11 0.00146 0.00066 0.00430
Si12 -0.00047 -0.00094 0.00370
Se1 0.04603 0.02469 0.05310
Se2 0.00040 -0.00037 -0.00023
Se3 -0.05537 0.04006 0.08669
Se4 0.00061 0.00044 0.00000
Se5 -0.00023 -0.00054 -0.00052
Se6 0.00036 0.00065 -0.00077
Se7 -0.00017 -0.00088 -0.00037
Se8 -0.05236 -0.04242 0.07655
Se9 0.04135 -0.02547 0.04926
Se10 0.00020 -0.00083 -0.00101
Se11 -0.00013 -0.00176 0.00372
Se12 -0.00306 -0.00323 -0.00272
Se13 0.00104 0.00061 -0.00063
Se14 -0.00091 -0.00115 -0.00056
Se15 0.00005 0.00031 -0.00017
Se16 0.00028 0.00316 -0.00024
Se17 0.00029 0.00000 -0.00022
Se18 -0.00074 0.00194 0.00295
Se19 0.00073 0.00037 -0.00127
Se20 -0.00078 0.00057 0.00138
Se21 0.00032 -0.00055 -0.00230
Se22 -0.00051 -0.00067 -0.00258
Se23 0.00085 0.00014 -0.00127
Se24 0.00096 0.00038 -0.00151
Se25 -0.00249 -0.00072 -0.00323
Se26 -0.00014 0.00038 -0.00217
Se27 -0.00117 -0.00102 0.00283
Se28 -0.00371 -0.00221 0.00122
Se29 0.00013 0.00027 -0.00139
Se30 -0.00036 0.00048 -0.00044
Se31 0.00078 -0.00364 -0.00139
Se32 0.00015 -0.00046 0.00038
Se33 0.00117 0.00014 0.00048
Se34 0.00035 0.00063 -0.00094
Se35 -0.00296 0.00269 -0.00296
Se36 -0.00459 0.00273 0.00159
Sn1 0.00016 0.00049 0.00251
Sn2 -0.00048 -0.00174 0.00166
Sn3 0.01618 0.01400 0.01280
Sn4 0.01589 -0.01238 0.01087
Sn5 -0.00223 -0.00024 -0.01750
Sn6 -0.00035 0.00143 0.00106
Sn7 -0.00044 -0.00021 0.00173
Sn8 0.00014 -0.00028 0.00198

Si2 moved by 0.00000 -0.01500 0.00000; energy -255425.216153
O1 -0.00079 0.00169 -0.00111
O2 -0.00133 -0.00042 -0.00112
O3 0.00041 0.00028 0.00053
O4 0.00114 0.00005 -0.00029
Si1 0.00040 -0.00133 -0.00321
Si2 -0.00451 0.20346 0.00257
Si3 -0.00003 -0.00271 0.00380
Si4 -0.00040 0.00075 -0.00162
Si5 0.00017 -0.00023 -0.00023
Si6 0.00016 0.00060 -0.00044
Si7 0.00031 0.00039 -0.00075
Si8 -0.00050 0.00049 0.00081
Si9 -0.00007 0.00007 0.00048
Si10 0.00152 0.00091 0.00146
Si11 0.00426 -0.00199 0.00021
Si12 -0.00435 -0.00206 0.00058
Se1 0.00089 0.00263 0.00091
Se2 0.00039 -0.00014 0.00021
Se3 -0.00145 0.00107 0.00249
Se4 0.00036 -0.00018 0.00005
Se5 -0.00022 -0.00028 0.00033
Se6 0.00202 -0.00092 -0.00237
Se7 0.03632 -0.04761 -0.04841
Se8 0.00048 -0.00029 0.00062
Se9 -0.00090 -0.00015 0.00078
Se10 0.00015 0.00022 -0.00043
Se11 -0.03046 -0.03759 0.04259
Se12 -0.00138 -0.00007 0.00195
Se13 0.00031 0.00030 -0.00003
Se14 -0.00098 -0.00070 -0.00012
Se15 0.00117 0.00164 -0.00297
Se16 -0.00002 -0.00009 0.00047
Se17 -0.00115 0.00362 0.00097
Se18 -0.00026 -0.00033 0.00037
Se19 0.00034 0.00010 0.00195
Se20 -0.00252 0.00164 -0.00078
Se21 -0.00014 0.00015 -0.00009
Se22 0.00265 0.00219 -0.00036
Se23 -0.04818 -0.04379 -0.03389
Se24 -0.00015 -0.00005 0.00001
Se25 -0.00021 -0.00032 -0.00112
Se26 0.00171 -0.00164 0.00067
Se27 -0.00008 -0.00048 0.00015
Se28 -0.00173 -0.00030 -0.00088
Se29 0.00019 -0.00011 0.00002
Se30 -0.00060 0.00046 0.00001
Se31 0.04779 -0.04188 0.03512
Se32 -0.00160 0.00331 0.00006
Se33 0.00060 -0.00009 0.00049
Se34 0.00313 0.00159 0.00067
Se35 0.00075 0.00031 -0.00130
Se36 -0.00069 -0.00022 0.00055
Sn1 -0.00032 -0.00025 0.00020
Sn2 -0.00868 -0.01101 0.01201
Sn3 0.00825 -0.01035 -0.01015
Sn4 -0.00134 0.00013 0.00013
Sn5 0.00909 -0.01027 0.00819
Sn6 0.00055 0.00030 -0.00050
Sn7 0.00003 -0.00027 -0.00040
Sn8 -0.01049 -0.01026 -0.00982

Si2 moved by 0.00000 0.01500 0.00000; energy -255425.216158
O1 0.00036 0.00007 -0.00023
O2 -0.00070 -0.00014 -0.00056
O3 -0.00002 0.00154 0.00080
O4 0.00088 -0.00063 0.00188
Si1 0.00000 0.00161 0.00381
Si2 0.00516 -0.20314 -0.00475
Si3 -0.00057 0.00243 -0.00312
Si4 0.00043 -0.00023 0.00145
Si5 -0.00001 -0.00049 -0.00033
Si6 -0.00001 0.00019 -0.00038
Si7 0.00031 -0.00078 0.00037
Si8 0.00037 0.00004 0.00056
Si9 -0.00030 0.00021 -0.00100
Si10 -0.00143 -0.00094 -0.00141
Si11 -0.00442 0.00284 0.00061
Si12 0.00412 0.00145 0.00015
Se1 -0.00085 -0.00256 0.00008
Se2 0.00016 -0.00002 0.00051
Se3 0.00003 -0.00165 -0.00330
Se4 0.00027 -0.00020 0.00033
Se5 -0.00009 0.00026 0.00032
Se6 -0.00081 0.00120 0.00204
Se7 -0.03833 0.04817 0.05081
Se8 -0.00021 -0.00045 -0.00086
Se9 0.00033 0.00000 -0.00101
Se10 0.00041 -0.00083 0.00044
Se11 0.03205 0.03782 -0.04292
Se12 0.00130 -0.00003 -0.00171
Se13 0.00004 0.00043 0.00025
Se14 -0.00086 -0.00059 -0.00011
Se15 -0.00116 -0.00168 0.00314
Se16 -0.00021 -0.00011 0.00027
Se17 0.00050 -0.00306 -0.00009
Se18 -0.00014 0.00014 -0.00072
Se19 0.00040 0.00051 -0.00279
Se20 0.00287 -0.00169 0.00010
Se21 0.00007 -0.00015 -0.00015
Se22 -0.00034 -0.00367 0.00077
Se23 0.04589 0.04371 0.03276
Se24 0.00011 -0.00009 -0.00005
Se25 -0.00063 0.00010 -0.00019
Se26 -0.00223 0.00113 -0.00109
Se27 0.00055 0.00013 0.00022
Se28 0.00124 -0.00037 0.00101
Se29 -0.00007 -0.00048 -0.00008
Se30 -0.00058 -0.00012 0.00044
Se31 -0.04564 0.04124 -0.03468
Se32 0.00090 -0.00344 -0.00054
Se33 0.00066 -0.00030 0.00040
Se34 -0.00339 -0.00161 -0.00160
Se35 -0.00062 -0.00027 0.00032
Se36 0.00112 -0.00020 -0.00020
Sn1 -0.00081 0.00096 0.00049
Sn2 0.00855 0.01086 -0.01106
Sn3 -0.00871 0.01068 0.01076
Sn4 0.00078 0.00027 -0.00033
Sn5 -0.00837 0.01062 -0.00824
Sn6 -0.00006 -0.00004 -0.00024
Sn7 0.00008 0.00026 -0.00073
Sn8 0.01163 0.01108 0.00935

Si2 moved by -0.01338 0.00678 0.00000; energy -255425.215858
O1 0.00173 0.00125 -0.00052
O2 -0.00060 0.00006 -0.00131
O3 0.00027 0.00129 0.00064
O4 0.00225 -0.00197 0.00191
Si1 -0.00476 0.00046 0.00188
Si2 0.22369 -0.09422 -0.00839
Si3 -0.00507 0.00202 -0.00021
Si4 -0.00075 0.00102 0.00030
Si5 0.00008 -0.00040 0.00077
Si6 -0.00023 0.00023 0.00013
Si7 0.00039 -0.00062 0.00025
Si8 -0.00022 0.00055 0.00180
Si9 0.00010 0.00015 0.00032
Si10 -0.00202 -0.00097 -0.00086
Si11 -0.00343 -0.00208 -0.00085
Si12 -0.00005 0.00481 -0.00146
Se1 -0.00066 0.00132 -0.00229
Se2 -0.00014 -0.00010 0.00047
Se3 0.00282 -0.00268 -0.00368
Se4 0.00039 0.00001 -0.00018
Se5 -0.00004 0.00030 -0.00028
Se6 0.00298 -0.00136 -0.00047
Se7 -0.06434 0.05073 0.06193
Se8 0.00058 0.00004 -0.00084
Se9 0.00008 -0.00096 -0.00006
Se10 0.00054 -0.00158 -0.00037
Se11 -0.03270 -0.00614 0.02199
Se12 0.00305 0.00098 -0.00169
Se13 0.00024 0.00030 -0.00014
Se14 -0.00097 -0.00062 -0.00044
Se15 0.00268 -0.00002 0.00013
Se16 -0.00006 0.00004 0.00025
Se17 -0.00012 -0.00365 -0.00340
Se18 0.00002 -0.00011 -0.00039
Se19 0.00059 0.00000 -0.00360
Se20 -0.00037 0.00116 -0.00076
Se21 -0.00019 -0.00011 -0.00053
Se22 0.00206 -0.00451 0.00238
Se23 -0.04373 -0.01985 -0.02772
Se24 0.00016 -0.00007 -0.00041
Se25 -0.00047 -0.00020 -0.00159
Se26 -0.00269 0.00079 -0.00083
Se27 0.00026 -0.00038 0.00020
Se28 -0.00122 -0.00036 0.00003
Se29 -0.00012 -0.00060 -0.00059
Se30 -0.00040 0.00028 -0.00019
Se31 -0.08341 0.05662 -0.05782
Se32 0.00154 0.00094 0.00145
Se33 0.00045 -0.00009 -0.00006
Se34 -0.00344 -0.00301 -0.00125
Se35 0.00014 0.00018 -0.00100
Se36 0.00209 0.00005 0.00079
Sn1 0.00008 0.00199 0.00125
Sn2 -0.00996 -0.00453 0.00727
Sn3 -0.01752 0.01512 0.01662
Sn4 0.00005 -0.00052 0.00095
Sn5 0.01027 0.00257 -0.00519
Sn6 0.00027 -0.00036 0.00064
Sn7 0.00025 -0.00011 0.00040
Sn8 0.01957 0.00694 0.00466

Si2 moved by 0.01338 -0.00678 0.00000; energy -255425.215830
O1 -0.00215 0.00052 -0.00082
O2 -0.00143 -0.00062 -0.00037
O3 0.00012 0.00054 0.00069
O4 -0.00023 0.00139 -0.00031
Si1 0.00518 -0.00017 -0.00129
Si2 -0.22781 0.09830 0.00001
Si3 0.00446 -0.00228 0.00087
Si4 0.00078 -0.00050 -0.00047
Si5 0.00008 -0.00032 -0.00133
Si6 0.00037 0.00055 -0.00094
Si7 0.00022 0.00021 -0.00061
Si8 0.00008 -0.00002 -0.00043
Si9 -0.00047 0.00013 -0.00083
Si10 0.00210 0.00094 0.00090
Si11 0.00329 0.00293 0.00168
Si12 -0.00016 -0.00543 0.00221
Se1 0.00071 -0.00126 0.00330
Se2 0.00070 -0.00005 0.00026
Se3 -0.00429 0.00213 0.00290
Se4 0.00024 -0.00039 0.00056
Se5 -0.00027 -0.00032 0.00092
Se6 -0.00181 0.00164 0.00014
Se7 0.06267 -0.04938 -0.05885
Se8 -0.00031 -0.00079 0.00061
Se9 -0.00066 0.00081 -0.00017
Se10 0.00002 0.00097 0.00038
Se11 0.03301 0.00579 -0.02025
Se12 -0.00312 -0.00108 0.00193
Se13 0.00010 0.00044 0.00036
Se14 -0.00087 -0.00067 0.00021
Se15 -0.00266 -0.00002 0.00004
Se16 -0.00017 -0.00023 0.00049
Se17 -0.00054 0.00417 0.00427
Se18 -0.00041 -0.00007 0.00004
Se19 0.00016 0.00063 0.00274
Se20 0.00071 -0.00121 0.00009
Se21 0.00013 0.00011 0.00028
Se22 0.00024 0.00303 -0.00196
Se23 0.04308 0.01960 0.02720
Se24 -0.00019 -0.00007 0.00037
Se25 -0.00037 -0.00004 0.00028
Se26 0.00216 -0.00131 0.00038
Se27 0.00020 0.00003 0.00017
Se28 0.00071 -0.00030 0.00008
Se29 0.00025 0.00000 0.00053
Se30 -0.00078 0.00005 0.00063
Se31 0.08946 -0.06095 0.06123
Se32 -0.00224 -0.00106 -0.00192
Se33 0.00082 -0.00029 0.00095
Se34 0.00316 0.00300 0.00029
Se35 0.00000 -0.00014 0.00000
Se36 -0.00167 -0.00048 -0.00045
Sn1 -0.00122 -0.00127 -0.00056
Sn2 0.00989 0.00445 -0.00636
Sn3 0.01720 -0.01491 -0.01609
Sn4 -0.00062 0.00094 -0.00114
Sn5 -0.00956 -0.00228 0.00522
Sn6 0.00022 0.00061 -0.00137
Sn7 -0.00013 0.00010 -0.00152
Sn8 -0.01837 -0.00610 -0.00519

Si2 moved by 0.00008 0.00000 -0.01500; energy -255425.215804
O1 -0.00061 0.00169 0.00022
O2 -0.00091 -0.00140 0.00075
O3 0.00050 -0.00004 0.00164
O4 0.00117 -0.00042 0.00149
Si1 -0.00012 0.00350 0.00174
Si2 -0.00463 0.00114 0.25096
Si3 -0.00060 -0.00397 0.00130
Si4 0.00049 -0.00183 -0.00109
Si5 0.00056 -0.00027 -0.00186
Si6 0.00071 0.00038 -0.00161
Si7 0.00166 0.00073 -0.00374
Si8 0.00125 0.00014 -0.00159
Si9 0.00092 -0.00051 -0.00339
Si10 0.00021 0.00164 -0.00163
Si11 -0.00132 0.00012 -0.00346
Si12 -0.00249 0.00080 -0.00296
Se1 -0.00037 -0.00342 0.00125
Se2 0.00012 0.00024 0.00085
Se3 0.00001 -0.00260 -0.00356
Se4 0.00035 -0.00057 0.00128
Se5 -0.00029 -0.00012 0.00138
Se6 0.00156 -0.00102 -0.00196
Se7 0.04613 -0.04655 -0.06990
Se8 -0.00017 -0.00096 0.00019
Se9 -0.00103 0.00010 0.00087
Se10 0.00022 0.00053 0.00043
Se11 0.05398 0.04320 -0.07961
Se12 0.00071 0.00070 -0.00149
Se13 0.00009 0.00032 0.00079
Se14 -0.00090 -0.00028 0.00084
Se15 0.00025 0.00314 -0.00392
Se16 -0.00050 -0.00023 0.00081
Se17 -0.00143 0.00287 0.00100
Se18 -0.00010 0.00050 0.00017
Se19 -0.00027 0.00071 0.00051
Se20 0.00318 -0.00251 0.00306
Se21 -0.00017 0.00072 0.00150
Se22 0.00614 -0.00276 -0.00130
Se23 -0.04043 -0.02697 -0.04931
Se24 -0.00011 -0.00013 0.00062
Se25 -0.00061 0.00048 0.00126
Se26 0.00177 -0.00191 0.00279
Se27 0.00017 0.00053 0.00090
Se28 0.00177 0.00003 0.00292
Se29 -0.00008 -0.00087 0.00159
Se30 -0.00056 0.00029 0.00067
Se31 -0.04310 0.02957 -0.05513
Se32 0.00440 0.00178 -0.00100
Se33 0.00059 -0.00074 0.00180
Se34 0.00213 0.00115 0.00218
Se35 -0.00090 -0.00024 0.00018
Se36 -0.00053 -0.00012 -0.00037
Sn1 -0.00022 -0.00014 -0.00207
Sn2 0.00056 -0.00070 0.01807
Sn3 0.00023 0.00092 0.01842
Sn4 0.00028 0.00027 -0.00227
Sn5 -0.01564 0.01294 -0.01216
Sn6 -0.00040 0.00048 -0.00243
Sn7 -0.00079 -0.00023 -0.00261
Sn8 -0.01282 -0.01006 -0.01402

Si2 moved by -0.00008 0.00000 0.01500; energy -255425.215786
O1 0.00018 0.00007 -0.00155
O2 -0.00112 0.00084 -0.00243
O3 -0.00011 0.00186 -0.00031
O4 0.00086 -0.00017 0.00010
Si1 0.00054 -0.00321 -0.00113
Si2 0.00404 -0.00622 -0.25187
Si3 -0.00001 0.00369 -0.00063
Si4 -0.00048 0.00236 0.00094
Si5 -0.00040 -0.00045 0.00131
Si6 -0.00056 0.00041 0.00080
Si7 -0.00103 -0.00111 0.00336
Si8 -0.00138 0.00040 0.00295
Si9 -0.00129 0.00080 0.00287
Si10 -0.00012 -0.00166 0.00168
Si11 0.00117 0.00072 0.00425
Si12 0.00226 -0.00142 0.00370
Se1 0.00040 0.00350 -0.00028
Se2 0.00043 -0.00039 -0.00012
Se3 -0.00145 0.00202 0.00275
Se4 0.00027 0.00019 -0.00090
Se5 -0.00002 0.00010 -0.00073
Se6 -0.00036 0.00131 0.00163
Se7 -0.04922 0.04940 0.07309
Se8 0.00044 0.00022 -0.00042
Se9 0.00047 -0.00023 -0.00111
Se10 0.00034 -0.00114 -0.00042
Se11 -0.05055 -0.04025 0.07709
Se12 -0.00078 -0.00080 0.00173
Se13 0.00026 0.00041 -0.00057
Se14 -0.00094 -0.00101 -0.00106
Se15 -0.00022 -0.00318 0.00408
Se16 0.00027 0.00003 -0.00007
Se17 0.00079 -0.00232 -0.00011
Se18 -0.00029 -0.00068 -0.00052
Se19 0.00101 -0.00011 -0.00132
Se20 -0.00280 0.00242 -0.00369
Se21 0.00010 -0.00072 -0.00174
Se22 -0.00386 0.00130 0.00172
Se23 0.03944 0.02721 0.04929
Se24 0.00007 -0.00002 -0.00066
Se25 -0.00024 -0.00071 -0.00258
Se26 -0.00228 0.00141 -0.00318
Se27 0.00030 -0.00089 -0.00053
Se28 -0.00226 -0.00069 -0.00280
Se29 0.00021 0.00028 -0.00165
Se30 -0.00062 0.00004 -0.00023
Se31 0.04440 -0.03025 0.05453
Se32 -0.00508 -0.00190 0.00053
Se33 0.00068 0.00036 -0.00091
Se34 -0.00240 -0.00118 -0.00313
Se35 0.00103 0.00028 -0.00116
Se36 0.00096 -0.00030 0.00072
Sn1 -0.00092 0.00085 0.00276
Sn2 -0.00063 0.00058 -0.01707
Sn3 -0.00077 -0.00057 -0.01786
Sn4 -0.00084 0.00014 0.00206
Sn5 0.01632 -0.01255 0.01207
Sn6 0.00089 -0.00022 0.00169
Sn7 0.00090 0.00022 0.00148
Sn8 0.01398 0.01092 0.01358

Si3 moved by 0.00000 -0.01500 0.00000; energy -255425.215311
O1 -0.15500 -0.14840 -0.02843
O2 0.00170 0.01551 -0.01655
O3 0.01900 -0.00403 -0.00744
O4 0.00650 0.01217 0.00741
Si1 0.00049 -0.00004 -0.00033
Si2 0.00115 -0.00243 -0.00457
Si3 0.12482 0.31665 0.01693
Si4 -0.00002 0.00022 -0.00056
Si5 0.00149 -0.00769 0.00936
Si6 0.00014 0.00143 -0.00097
Si7 -0.01009 0.00344 -0.00127
Si8 0.00010 0.00085 -0.00023
Si9 -0.00032 0.00031 -0.00037
Si10 -0.04812 -0.03893 0.02012
Si11 0.00008 0.00032 0.00099
Si12 0.00375 -0.00802 -0.00418
Se1 0.00030 0.00009 0.00059
Se2 -0.00102 0.00354 0.00010
Se3 -0.00072 -0.00032 0.00044
Se4 0.00013 -0.00093 0.00007
Se5 -0.00120 0.00038 0.00244
Se6 -0.00205 0.00218 0.00063
Se7 -0.00075 0.00127 0.00248
Se8 0.00014 -0.00037 -0.00002
Se9 -0.00051 0.00002 0.00007
Se10 0.03987 -0.05841 -0.05194
Se11 0.00038 -0.00027 0.00209
Se12 -0.00056 -0.00046 0.00008
Se13 0.00032 0.00010 0.00013
Se14 -0.00164 -0.00026 -0.00137
Se15 -0.01632 -0.02718 0.03786
Se16 -0.00009 -0.00024 0.00067
Se17 0.03393 -0.03416 0.02733
Se18 -0.00031 -0.00010 0.00046
Se19 0.00454 0.00182 0.00065
Se20 0.00133 0.00008 -0.00050
Se21 0.00111 -0.00015 -0.00054
Se22 0.00043 -0.00089 0.00142
Se23 0.00069 0.00209 0.00069
Se24 0.00011 -0.00023 -0.00021
Se25 -0.00053 -0.00011 -0.00056
Se26 0.00057 0.00269 0.00073
Se27 0.00019 -0.00037 0.00016
Se28 0.00009 -0.00072 -0.00034
Se29 0.00234 -0.00082 0.00078
Se30 -0.00040 0.00059 -0.00145
Se31 -0.00031 0.00005 0.00046
Se32 -0.00170 0.00035 -0.00156
Se33 0.00052 -0.00043 0.00093
Se34 -0.00121 0.00053 0.00191
Se35 0.00015 -0.00013 -0.00041
Se36 0.00023 -0.00019 0.00027
Sn1 -0.01593 -0.01446 -0.00572
Sn2 0.00370 -0.01115 0.00660
Sn3 -0.00110 0.00164 -0.00203
Sn4 -0.00040 0.00024 -0.00033
Sn5 -0.00139 0.00074 -0.00032
Sn6 0.00133 -0.00030 -0.00072
Sn7 0.00188 -0.00066 0.00155
Sn8 0.00816 -0.00647 -0.01347

Si3 moved by 0.00000 0.01500 0.00000; energy -255425.215323
O1 0.14397 0.14498 0.02552
O2 -0.00368 -0.01606 0.01484
O3 -0.01869 0.00586 0.00884
O4 -0.00453 -0.01286 -0.00586
Si1 -0.00008 0.00035 0.00095
Si2 -0.00107 0.00270 0.00308
Si3 -0.11450 -0.31362 -0.01754
Si4 0.00006 0.00030 0.00040
Si5 -0.00133 0.00692 -0.00987
Si6 0.00000 -0.00064 0.00016
Si7 0.01076 -0.00382 0.00088
Si8 -0.00023 -0.00032 0.00161
Si9 -0.00005 -0.00003 -0.00014
Si10 0.04777 0.03901 -0.02013
Si11 -0.00024 0.00051 -0.00017
Si12 -0.00398 0.00740 0.00495
Se1 -0.00026 -0.00006 0.00044
Se2 0.00157 -0.00364 0.00065
Se3 -0.00070 -0.00026 -0.00126
Se4 0.00049 0.00055 0.00031
Se5 0.00089 -0.00039 -0.00183
Se6 0.00323 -0.00189 -0.00096
Se7 -0.00004 -0.00170 -0.00234
Se8 0.00013 -0.00038 -0.00022
Se9 -0.00007 -0.00017 -0.00031
Se10 -0.04093 0.05984 0.05509
Se11 0.00038 0.00008 -0.00081
Se12 0.00050 0.00035 0.00016
Se13 0.00002 0.00064 0.00009
Se14 -0.00020 -0.00103 0.00114
Se15 0.01668 0.02720 -0.03860
Se16 -0.00014 0.00004 0.00007
Se17 -0.03333 0.03437 -0.02588
Se18 -0.00009 -0.00009 -0.00081
Se19 -0.00382 -0.00121 -0.00147
Se20 -0.00097 -0.00012 -0.00016
Se21 -0.00117 0.00014 0.00031
Se22 0.00181 -0.00055 -0.00100
Se23 -0.00093 -0.00132 -0.00085
Se24 -0.00014 0.00008 0.00017
Se25 -0.00031 -0.00013 -0.00076
Se26 -0.00104 -0.00323 -0.00113
Se27 0.00027 0.00001 0.00021
Se28 -0.00058 0.00006 0.00045
Se29 -0.00222 0.00020 -0.00085
Se30 -0.00079 -0.00024 0.00188
Se31 0.00057 -0.00004 -0.00108
Se32 0.00106 -0.00043 0.00108
Se33 0.00075 0.00005 -0.00005
Se34 0.00093 -0.00055 -0.00285
Se35 -0.00001 0.00016 -0.00059
Se36 0.00020 -0.00022 0.00008
Sn1 0.01481 0.01529 0.00651
Sn2 -0.00368 0.01102 -0.00570
Sn3 0.00055 -0.00126 0.00258
Sn4 -0.00017 0.00018 0.00014
Sn5 0.00205 -0.00042 0.00037
Sn6 -0.00085 0.00055 -0.00001
Sn7 -0.00177 0.00065 -0.00270
Sn8 -0.00687 0.00719 0.01296

Si3 moved by -0.01338 0.00678 0.00000; energy -255425.215485
O1 -0.12764 -0.06846 -0.01884
O2 -0.00020 0.00956 -0.01006
O3 0.01136 -0.00281 -0.00149
O4 0.00822 0.00910 0.00727
Si1 -0.00019 -0.00002 0.00122
Si2 -0.00509 0.00155 0.00071
Si3 0.31076 -0.03282 -0.02035
Si4 0.00065 0.00035 0.00122
Si5 -0.00431 -0.00270 0.00089
Si6 -0.00030 -0.00014 0.00083
Si7 -0.00389 0.00746 -0.00045
Si8 -0.00006 -0.00001 0.00232
Si9 -0.00116 0.00003 0.00147
Si10 -0.03337 -0.02617 0.01192
Si11 0.00019 0.00058 0.00158
Si12 -0.00398 -0.00598 -0.00567
Se1 0.00015 0.00013 0.00013
Se2 0.00010 -0.00527 -0.00162
Se3 -0.00069 -0.00026 -0.00097
Se4 0.00058 0.00046 -0.00010
Se5 0.00083 -0.00113 -0.00234
Se6 0.00004 0.00136 -0.00022
Se7 0.00285 -0.00269 -0.00358
Se8 0.00010 -0.00014 -0.00068
Se9 -0.00018 -0.00014 -0.00060
Se10 -0.06094 0.05266 0.05798
Se11 0.00105 0.00042 -0.00063
Se12 0.00007 -0.00027 0.00014
Se13 0.00009 0.00078 -0.00013
Se14 -0.00020 -0.00120 -0.00146
Se15 -0.03288 0.00071 0.02502
Se16 -0.00003 0.00000 -0.00025
Se17 -0.07630 0.04973 -0.04862
Se18 -0.00024 -0.00031 -0.00113
Se19 -0.00193 -0.00157 -0.00176
Se20 0.00026 -0.00024 -0.00108
Se21 0.00126 -0.00114 -0.00003
Se22 0.00305 0.00007 0.00091
Se23 -0.00053 0.00176 -0.00201
Se24 -0.00015 -0.00015 -0.00012
Se25 -0.00050 -0.00039 -0.00140
Se26 0.00201 -0.00525 0.00035
Se27 0.00034 -0.00011 -0.00035
Se28 -0.00016 -0.00050 -0.00115
Se29 -0.00271 0.00025 -0.00068
Se30 0.00014 0.00245 0.00051
Se31 0.00099 -0.00049 -0.00053
Se32 -0.00172 0.00003 -0.00076
Se33 0.00076 0.00021 -0.00103
Se34 0.00273 0.00072 -0.00247
Se35 0.00012 0.00012 -0.00100
Se36 -0.00013 -0.00001 -0.00058
Sn1 0.02084 0.00805 0.00025
Sn2 0.00975 -0.00096 -0.00476
Sn3 -0.00075 -0.00005 0.00114
Sn4 0.00017 0.00013 0.00118
Sn5 0.00078 -0.00036 0.00167
Sn6 0.00048 0.00190 0.00195
Sn7 -0.00186 -0.00046 -0.00126
Sn8 -0.01861 0.01165 0.01949

Si3 moved by 0.01338 -0.00678 0.00000; energy -255425.215451
O1 0.12515 0.06616 0.01700
O2 -0.00183 -0.01024 0.00851
O3 -0.01106 0.00468 0.00285
O4 -0.00634 -0.00982 -0.00577
Si1 0.00060 0.00033 -0.00059
Si2 0.00520 -0.00126 -0.00217
Si3 -0.31446 0.03880 0.01488
Si4 -0.00061 0.00017 -0.00138
Si5 0.00446 0.00202 -0.00150
Si6 0.00046 0.00093 -0.00165
Si7 0.00454 -0.00786 0.00011
Si8 -0.00008 0.00053 -0.00092
Si9 0.00079 0.00025 -0.00198
Si10 0.03372 0.02606 -0.01198
Si11 -0.00034 0.00024 -0.00077
Si12 0.00378 0.00541 0.00649
Se1 -0.00011 -0.00009 0.00089
Se2 0.00045 0.00514 0.00238
Se3 -0.00073 -0.00031 0.00015
Se4 0.00004 -0.00085 0.00049
Se5 -0.00113 0.00113 0.00293
Se6 0.00114 -0.00108 -0.00011
Se7 -0.00366 0.00224 0.00373
Se8 0.00017 -0.00061 0.00044
Se9 -0.00040 -0.00001 0.00036
Se10 0.06076 -0.05133 -0.05528
Se11 -0.00028 -0.00062 0.00190
Se12 -0.00013 0.00016 0.00010
Se13 0.00025 -0.00004 0.00035
Se14 -0.00164 -0.00009 0.00124
Se15 0.03240 -0.00091 -0.02425
Se16 -0.00020 -0.00020 0.00099
Se17 0.08169 -0.05288 0.05291
Se18 -0.00016 0.00013 0.00078
Se19 0.00265 0.00217 0.00092
Se20 0.00011 0.00019 0.00041
Se21 -0.00130 0.00110 -0.00021
Se22 -0.00082 -0.00151 -0.00050
Se23 0.00030 -0.00100 0.00185
Se24 0.00012 0.00001 0.00008
Se25 -0.00034 0.00016 0.00008
Se26 -0.00246 0.00471 -0.00074
Se27 0.00012 -0.00025 0.00073
Se28 -0.00032 -0.00016 0.00126
Se29 0.00282 -0.00088 0.00058
Se30 -0.00132 -0.00212 -0.00006
Se31 -0.00073 0.00049 -0.00010
Se32 0.00107 -0.00011 0.00028
Se33 0.00051 -0.00059 0.00191
Se34 -0.00303 -0.00074 0.00154
Se35 0.00002 -0.00009 0.00000
Se36 0.00055 -0.00040 0.00093
Sn1 -0.02191 -0.00722 0.00042
Sn2 -0.00977 0.00085 0.00573
Sn3 0.00020 0.00043 -0.00058
Sn4 -0.00073 0.00029 -0.00137
Sn5 -0.00013 0.00069 -0.00162
Sn6 -0.00001 -0.00166 -0.00268
Sn7 0.00198 0.00044 0.00010
Sn8 0.02001 -0.01099 -0.02009

Si3 moved by 0.00008 0.00000 -0.01500; energy -255425.215768
O1 -0.02957 -0.02302 -0.03726
O2 -0.00222 0.00381 -0.00760
O3 0.00424 -0.00084 -0.00251
O4 0.00218 -0.00265 -0.00131
Si1 0.00089 0.00056 -0.00116
Si2 0.00122 0.00360 0.00024
Si3 -0.01564 0.01254 0.25500
Si4 -0.00127 0.00012 -0.00241
Si5 0.00238 -0.00322 0.00115
Si6 0.00088 0.00036 -0.00231
Si7 -0.00045 0.00081 -0.00287
Si8 0.00014 0.00083 -0.00287
Si9 0.00191 0.00008 -0.00332
Si10 0.00163 0.00165 0.00853
Si11 0.00107 -0.00047 -0.00368
Si12 -0.00284 0.00115 -0.00137
Se1 -0.00061 -0.00014 0.00143
Se2 0.00071 0.00306 0.00217
Se3 -0.00047 0.00000 0.00003
Se4 0.00020 -0.00071 0.00096
Se5 -0.00086 0.00105 0.00000
Se6 0.00341 -0.00378 0.00193
Se7 -0.00015 -0.00198 -0.00237
Se8 0.00026 -0.00094 0.00122
Se9 -0.00025 -0.00002 0.00078
Se10 0.04632 -0.04959 -0.06937
Se11 -0.00007 -0.00077 0.00108
Se12 0.00030 0.00078 0.00064
Se13 0.00054 -0.00032 0.00057
Se14 -0.00152 -0.00003 0.00076
Se15 0.04975 0.03159 -0.09245
Se16 -0.00019 -0.00017 0.00110
Se17 -0.03597 0.02262 -0.05137
Se18 0.00002 0.00048 0.00130
Se19 0.00336 0.00289 0.00218
Se20 -0.00111 0.00003 -0.00120
Se21 -0.00096 0.00020 -0.00006
Se22 0.00144 -0.00002 0.00028
Se23 -0.00051 -0.00393 0.00092
Se24 -0.00034 0.00005 0.00073
Se25 -0.00015 0.00047 0.00111
Se26 0.00208 -0.00103 -0.00199
Se27 0.00005 -0.00019 0.00130
Se28 -0.00061 0.00050 0.00244
Se29 0.00252 -0.00050 0.00232
Se30 -0.00209 0.00147 0.00112
Se31 -0.00080 -0.00027 0.00008
Se32 0.00202 -0.00012 0.00386
Se33 0.00028 -0.00094 0.00273
Se34 0.00036 0.00050 -0.00287
Se35 -0.00017 -0.00002 0.00059
Se36 0.00053 -0.00072 0.00183
Sn1 -0.01826 -0.01089 -0.00521
Sn2 -0.01736 0.01826 -0.01192
Sn3 -0.00063 -0.00085 -0.00070
Sn4 -0.00136 0.00036 -0.00260
Sn5 0.00101 -0.00035 -0.00256
Sn6 0.00065 -0.00023 -0.00379
Sn7 0.00109 0.00110 -0.00233
Sn8 0.00299 -0.00222 0.01911

Si3 moved by -0.00008 0.00000 0.01500; energy -255425.215789
O1 0.03104 0.02630 0.03683
O2 0.00018 -0.00448 0.00606
O3 -0.00402 0.00270 0.00392
O4 -0.00026 0.00191 0.00280
Si1 -0.00048 -0.00025 0.00179
Si2 -0.00113 -0.00331 -0.00171
Si3 0.01116 -0.02052 -0.25222
Si4 0.00130 0.00040 0.00224
Si5 -0.00222 0.00251 -0.00174
Si6 -0.00073 0.00043 0.00149
Si7 0.00116 -0.00123 0.00251
Si8 -0.00025 -0.00028 0.00424
Si9 -0.00228 0.00020 0.00280
Si10 -0.00126 -0.00141 -0.00872
Si11 -0.00121 0.00129 0.00448
Si12 0.00258 -0.00172 0.00216
Se1 0.00065 0.00017 -0.00041
Se2 -0.00015 -0.00317 -0.00141
Se3 -0.00095 -0.00057 -0.00084
Se4 0.00043 0.00033 -0.00057
Se5 0.00056 -0.00108 0.00066
Se6 -0.00216 0.00399 -0.00219
Se7 -0.00064 0.00153 0.00251
Se8 0.00001 0.00019 -0.00145
Se9 -0.00033 -0.00014 -0.00102
Se10 -0.04756 0.05221 0.07165
Se11 0.00084 0.00057 0.00019
Se12 -0.00035 -0.00089 -0.00040
Se13 -0.00021 0.00105 -0.00034
Se14 -0.00033 -0.00126 -0.00098
Se15 -0.04689 -0.02841 0.08752
Se16 -0.00004 -0.00002 -0.00036
Se17 0.03605 -0.02252 0.05215
Se18 -0.00041 -0.00066 -0.00165
Se19 -0.00269 -0.00232 -0.00305
Se20 0.00146 -0.00007 0.00055
Se21 0.00088 -0.00021 -0.00018
Se22 0.00081 -0.00142 0.00013
Se23 0.00027 0.00471 -0.00110
Se24 0.00031 -0.00019 -0.00077
Se25 -0.00069 -0.00070 -0.00243
Se26 -0.00257 0.00052 0.00160
Se27 0.00042 -0.00017 -0.00093
Se28 0.00012 -0.00116 -0.00233
Se29 -0.00240 -0.00009 -0.00237
Se30 0.00089 -0.00112 -0.00066
Se31 0.00106 0.00027 -0.00070
Se32 -0.00265 0.00003 -0.00432
Se33 0.00098 0.00056 -0.00184
Se34 -0.00064 -0.00052 0.00193
Se35 0.00030 0.00005 -0.00158
Se36 -0.00010 0.00030 -0.00147
Sn1 0.01715 0.01167 0.00598
Sn2 0.01738 -0.01827 0.01274
Sn3 0.00006 0.00122 0.00126
Sn4 0.00079 0.00006 0.00240
Sn5 -0.00035 0.00067 0.00260
Sn6 -0.00018 0.00046 0.00305
Sn7 -0.00097 -0.00110 0.00117
Sn8 -0.00175 0.00296 -0.01968

Si4 moved by -0.01338 0.00678 0.00000; energy -255425.215924
O1 -0.00040 0.00083 -0.00031
O2 -0.00098 -0.00059 -0.00053
O3 0.00002 0.00092 0.00104
O4 0.00095 0.00002 0.00099
Si1 -0.02068 0.01406 0.00101
Si2 -0.00140 -0.00043 0.00065
Si3 0.00027 -0.00014 -0.00073
Si4 0.22156 -0.07945 -0.00259
Si5 -0.00021 0.00035 -0.00019
Si6 0.01432 -0.00323 -0.01163
Si7 0.00095 -0.00014 -0.00140
Si8 -0.00052 0.00042 0.00017
Si9 -0.00897 -0.00320 0.00133
Si10 0.00018 0.00001 -0.00065
Si11 0.01658 0.01438 -0.02300
Si12 0.00015 -0.00114 0.00040
Se1 0.00512 0.00018 0.00045
Se2 0.00028 -0.00015 0.00058
Se3 -0.00128 -0.00231 -0.00160
Se4 -0.00109 -0.00059 0.00300
Se5 0.00003 0.00026 0.00052
Se6 0.00041 0.00058 0.00024
Se7 0.00067 -0.00011 0.00061
Se8 0.00354 -0.00194 0.00016
Se9 -0.03271 0.03169 0.05251
Se10 0.00023 0.00002 0.00052
Se11 0.00063 -0.00013 -0.00052
Se12 -0.00210 -0.00321 0.00407
Se13 0.00032 0.00022 0.00007
Se14 -0.00047 -0.00084 -0.00109
Se15 -0.00017 -0.00016 0.00073
Se16 0.00195 0.00281 0.00398
Se17 -0.00037 0.00040 0.00080
Se18 -0.06831 -0.01885 -0.01706
Se19 0.00028 0.00024 -0.00001
Se20 0.00340 -0.00590 0.00293
Se21 -0.00018 0.00017 0.00084
Se22 0.00135 -0.00083 -0.00035
Se23 0.00124 0.00061 -0.00083
Se24 -0.00073 0.00252 0.00256
Se25 -0.00010 -0.00013 -0.00004
Se26 -0.00034 -0.00066 0.00035
Se27 -0.01494 0.00010 0.01007
Se28 0.00213 0.00094 -0.00118
Se29 0.00066 -0.00028 0.00057
Se30 -0.00075 -0.00027 0.00043
Se31 -0.00005 -0.00026 -0.00027
Se32 -0.00263 0.00060 0.00514
Se33 0.00084 -0.00061 0.00056
Se34 -0.00023 0.00022 -0.00021
Se35 0.00284 -0.00054 -0.00098
Se36 -0.10690 0.04826 -0.03226
Sn1 -0.00109 0.00048 -0.00052
Sn2 -0.00103 -0.00090 -0.00146
Sn3 -0.00005 0.00398 -0.00116
Sn4 -0.00564 0.00019 0.00214
Sn5 -0.00461 0.00245 0.00510
Sn6 -0.00140 -0.00177 -0.00070
Sn7 -0.00041 0.00083 -0.00222
Sn8 -0.00013 0.00002 -0.00104

Si4 moved by 0.01338 -0.00678 0.00000; energy -255425.215898
O1 -0.00002 0.00093 -0.00104
O2 -0.00105 0.00003 -0.00117
O3 0.00038 0.00089 0.00029
O4 0.00107 -0.00059 0.00060
Si1 0.02102 -0.01365 -0.00020
Si2 0.00151 0.00076 -0.00209
Si3 -0.00088 -0.00010 0.00141
Si4 -0.22496 0.08337 -0.00414
Si5 0.00037 -0.00107 -0.00035
Si6 -0.01422 0.00409 0.01078
Si7 -0.00034 -0.00025 0.00101
Si8 0.00039 0.00012 0.00120
Si9 0.00851 0.00347 -0.00194
Si10 -0.00011 -0.00003 0.00073
Si11 -0.01670 -0.01373 0.02397
Si12 -0.00038 0.00049 0.00032
Se1 -0.00508 -0.00015 0.00056
Se2 0.00027 0.00000 0.00015
Se3 -0.00022 0.00182 0.00079
Se4 0.00172 0.00021 -0.00262
Se5 -0.00034 -0.00028 0.00012
Se6 0.00078 -0.00030 -0.00058
Se7 -0.00144 -0.00035 -0.00050
Se8 -0.00324 0.00118 -0.00039
Se9 0.03119 -0.03050 -0.05008
Se10 0.00033 -0.00064 -0.00051
Se11 0.00014 -0.00007 0.00179
Se12 0.00208 0.00317 -0.00390
Se13 0.00003 0.00051 0.00015
Se14 -0.00138 -0.00045 0.00086
Se15 0.00018 0.00013 -0.00056
Se16 -0.00218 -0.00303 -0.00327
Se17 -0.00028 0.00012 0.00003
Se18 0.06725 0.01755 0.01611
Se19 0.00046 0.00037 -0.00080
Se20 -0.00307 0.00582 -0.00356
Se21 0.00012 -0.00017 -0.00108
Se22 0.00090 -0.00060 0.00077
Se23 -0.00152 0.00009 0.00068
Se24 0.00067 -0.00263 -0.00255
Se25 -0.00074 -0.00010 -0.00128
Se26 -0.00017 0.00016 -0.00075
Se27 0.01513 -0.00065 -0.00919
Se28 -0.00263 -0.00160 0.00132
Se29 -0.00053 -0.00031 -0.00062
Se30 -0.00043 0.00060 0.00001
Se31 0.00031 0.00027 -0.00037
Se32 0.00199 -0.00064 -0.00570
Se33 0.00047 0.00029 0.00031
Se34 -0.00003 -0.00025 -0.00072
Se35 -0.00270 0.00055 0.00000
Se36 0.11285 -0.05223 0.03645
Sn1 -0.00004 0.00024 0.00121
Sn2 0.00101 0.00081 0.00247
Sn3 -0.00052 -0.00367 0.00172
Sn4 0.00505 0.00025 -0.00235
Sn5 0.00526 -0.00212 -0.00505
Sn6 0.00191 0.00199 -0.00005
Sn7 0.00052 -0.00084 0.00109
Sn8 0.00132 0.00075 0.00048

Si4 moved by 0.00008 0.00000 -0.01500; energy -255425.215751
O1 -0.00041 0.00099 0.00043
O2 -0.00085 -0.00128 0.00145
O3 0.00000 0.00080 0.00177
O4 0.00117 0.00072 0.00309
Si1 0.01809 -0.01193 0.01952
Si2 -0.00029 -0.00138 -0.00173
Si3 0.00091 -0.00060 -0.00198
Si4 -0.00059 -0.00190 0.25737
Si5 0.00073 -0.00040 -0.00251
Si6 -0.00120 -0.00915 -0.01453
Si7 0.00152 0.00029 -0.00251
Si8 -0.00040 0.00180 -0.00035
Si9 0.01783 0.01229 0.01894
Si10 -0.00054 -0.00001 -0.00310
Si11 -0.00121 0.00989 -0.01374
Si12 0.00054 -0.00029 -0.00188
Se1 -0.00324 -0.00042 -0.00197
Se2 0.00008 0.00027 0.00093
Se3 -0.00525 0.00466 0.00149
Se4 0.00010 -0.00045 0.00319
Se5 -0.00031 -0.00054 0.00104
Se6 0.00058 0.00041 0.00057
Se7 -0.00025 0.00044 0.00108
Se8 -0.00368 0.00391 -0.00344
Se9 0.02728 -0.03652 -0.10037
Se10 0.00020 0.00037 0.00124
Se11 0.00047 0.00002 0.00039
Se12 0.00027 -0.00169 0.00287
Se13 0.00004 -0.00002 0.00091
Se14 -0.00097 -0.00039 0.00108
Se15 0.00016 -0.00043 0.00136
Se16 -0.00008 0.00086 -0.00053
Se17 -0.00077 0.00042 0.00119
Se18 -0.03524 -0.01905 -0.02867
Se19 -0.00008 0.00014 0.00037
Se20 0.00023 -0.00105 -0.00118
Se21 0.00012 0.00041 0.00116
Se22 0.00107 -0.00097 0.00141
Se23 -0.00025 0.00074 0.00072
Se24 0.00029 0.00158 0.00275
Se25 -0.00034 -0.00022 -0.00088
Se26 -0.00034 -0.00092 0.00104
Se27 0.03037 0.03920 -0.10379
Se28 -0.00414 -0.00468 -0.00330
Se29 0.00019 -0.00096 0.00100
Se30 -0.00060 -0.00011 0.00096
Se31 -0.00003 0.00053 0.00040
Se32 -0.00054 0.00023 0.00277
Se33 -0.00386 -0.00512 0.00236
Se34 -0.00033 -0.00036 0.00009
Se35 -0.00324 0.00044 -0.00296
Se36 -0.03378 0.01807 -0.02811
Sn1 -0.00090 0.00000 -0.00175
Sn2 -0.00193 -0.00035 -0.00242
Sn3 -0.00171 -0.00208 -0.00359
Sn4 0.00363 -0.00433 0.00012
Sn5 0.00424 0.00473 0.00029
Sn6 -0.00120 0.00238 -0.00424
Sn7 -0.00185 0.00030 -0.00349
Sn8 0.00026 0.00074 -0.00238

Si5 moved by 0.00000 -0.01500 0.00000; energy -255425.215285
O1 0.00820 0.01467 -0.00661
O2 -0.02258 -0.16274 0.14817
O3 -0.01673 0.01720 -0.00206
O4 -0.00764 -0.00587 -0.01718
Si1 0.00021 0.00059 0.00039
Si2 0.00007 0.00029 -0.00062
Si3 -0.00666 -0.00744 -0.00258
Si4 0.00087 0.00037 -0.00011
Si5 0.01438 0.31890 -0.11646
Si6 -0.00094 -0.00166 0.00283
Si7 0.01056 -0.00788 -0.00158
Si8 -0.00490 -0.00146 -0.00047
Si9 -0.00022 -0.00017 -0.00086
Si10 0.02152 -0.04228 0.04858
Si11 -0.00005 0.00048 0.00037
Si12 -0.00072 0.00703 0.00665
Se1 0.00004 0.00005 0.00050
Se2 0.03834 -0.02540 0.01368
Se3 -0.00083 -0.00030 -0.00026
Se4 0.00137 0.00158 -0.00327
Se5 0.00222 0.00116 0.00054
Se6 0.00179 0.00026 -0.00145
Se7 -0.00042 -0.00035 0.00036
Se8 0.00010 -0.00074 -0.00063
Se9 -0.00032 -0.00012 -0.00025
Se10 0.00108 0.00156 0.00247
Se11 0.00042 -0.00011 0.00052
Se12 -0.00010 -0.00005 0.00014
Se13 0.00244 -0.00041 -0.00247
Se14 0.02085 -0.02983 -0.03357
Se15 0.00042 0.00030 0.00051
Se16 0.00107 -0.00022 -0.00049
Se17 0.00070 -0.00024 0.00105
Se18 -0.00045 -0.00003 -0.00084
Se19 -0.00226 0.00086 0.00098
Se20 0.00025 -0.00010 -0.00033
Se21 -0.00041 0.00298 0.00040
Se22 0.00115 -0.00081 -0.00089
Se23 -0.00019 0.00033 0.00014
Se24 -0.00054 0.00250 -0.00061
Se25 0.00052 -0.00012 -0.00074
Se26 -0.00131 0.00028 0.00028
Se27 -0.00023 -0.00014 0.00074
Se28 -0.00027 -0.00024 -0.00011
Se29 0.00250 0.00123 -0.00011
Se30 -0.05261 -0.05277 -0.03757
Se31 -0.00004 0.00024 -0.00001
Se32 -0.00021 -0.00007 -0.00037
Se33 0.00210 0.00003 0.00077
Se34 -0.00051 -0.00072 -0.00074
Se35 0.00025 -0.00014 -0.00040
Se36 0.00000 -0.00027 0.00044
Sn1 0.00502 -0.01050 -0.00417
Sn2 -0.00064 -0.00024 0.00093
Sn3 0.00035 -0.00040 0.00047
Sn4 0.00004 0.00034 0.00097
Sn5 0.00025 0.00016 0.00019
Sn6 -0.00995 -0.00762 -0.00777
Sn7 -0.00687 -0.01297 0.01471
Sn8 -0.00051 0.00105 -0.00223

Si5 moved by 0.00000 0.01500 0.00000; energy -255425.215245
O1 -0.00859 -0.01281 0.00522
O2 0.02196 0.16941 -0.16203
O3 0.01716 -0.01541 0.00344
O4 0.00960 0.00528 0.01871
Si1 0.00019 -0.00028 0.00024
Si2 0.00003 0.00003 -0.00081
Si3 0.00603 0.00717 0.00323
Si4 -0.00084 0.00014 -0.00005
Si5 -0.01326 -0.32534 0.12885
Si6 0.00110 0.00242 -0.00362
Si7 -0.01001 0.00754 0.00119
Si8 0.00480 0.00205 0.00180
Si9 -0.00015 0.00045 0.00036
Si10 -0.02140 0.04226 -0.04902
Si11 -0.00010 0.00034 0.00044
Si12 0.00048 -0.00766 -0.00590
Se1 0.00000 -0.00002 0.00051
Se2 -0.03705 0.02530 -0.01274
Se3 -0.00059 -0.00028 -0.00056
Se4 -0.00073 -0.00197 0.00366
Se5 -0.00255 -0.00120 0.00010
Se6 -0.00059 0.00003 0.00112
Se7 -0.00035 -0.00011 -0.00024
Se8 0.00017 -0.00001 0.00039
Se9 -0.00026 -0.00003 0.00001
Se10 -0.00053 -0.00219 -0.00246
Se11 0.00035 -0.00009 0.00075
Se12 0.00005 -0.00006 0.00010
Se13 -0.00208 0.00115 0.00270
Se14 -0.02303 0.02851 0.03413
Se15 -0.00041 -0.00033 -0.00033
Se16 -0.00130 0.00004 0.00122
Se17 -0.00135 0.00076 -0.00022
Se18 0.00005 -0.00015 0.00049
Se19 0.00300 -0.00025 -0.00180
Se20 0.00011 0.00004 -0.00036
Se21 0.00032 -0.00304 -0.00063
Se22 0.00109 -0.00062 0.00131
Se23 -0.00006 0.00039 -0.00027
Se24 0.00051 -0.00260 0.00060
Se25 -0.00137 -0.00012 -0.00058
Se26 0.00080 -0.00079 -0.00068
Se27 0.00070 -0.00021 -0.00037
Se28 -0.00022 -0.00042 0.00023
Se29 -0.00233 -0.00189 0.00007
Se30 0.04864 0.05156 0.03664
Se31 0.00030 -0.00023 -0.00063
Se32 -0.00042 -0.00001 -0.00011
Se33 -0.00082 -0.00041 0.00012
Se34 0.00024 0.00069 -0.00019
Se35 -0.00011 0.00017 -0.00061
Se36 0.00043 -0.00014 -0.00010
Sn1 -0.00607 0.01127 0.00492
Sn2 0.00058 0.00014 0.00007
Sn3 -0.00090 0.00078 0.00010
Sn4 -0.00060 0.00007 -0.00116
Sn5 0.00041 0.00017 -0.00014
Sn6 0.01040 0.00789 0.00714
Sn7 0.00687 0.01288 -0.01590
Sn8 0.00171 -0.00028 0.00167

Si5 moved by -0.01338 0.00678 0.00000; energy -255425.215784
O1 -0.00373 -0.00682 0.00101
O2 -0.01957 0.05534 -0.04855
O3 0.00488 -0.00418 0.00273
O4 0.00262 0.00082 0.00611
Si1 0.00005 -0.00001 0.00071
Si2 0.00008 0.00018 -0.00033
Si3 -0.00122 0.00439 0.00366
Si4 -0.00038 0.00076 0.00052
Si5 0.21488 -0.13138 0.06088
Si6 -0.00386 0.00188 -0.00252
Si7 -0.00647 -0.00015 -0.00200
Si8 0.00028 0.00484 -0.00094
Si9 0.00041 0.00064 0.00036
Si10 -0.00607 0.02153 -0.02458
Si11 -0.00053 0.00009 0.00116
Si12 0.00042 -0.00309 -0.00228
Se1 0.00009 0.00007 0.00030
Se2 -0.09623 0.03396 -0.04390
Se3 -0.00062 -0.00036 -0.00077
Se4 0.00288 0.00072 0.00030
Se5 -0.00188 -0.00137 0.00008
Se6 0.00060 0.00080 0.00000
Se7 -0.00022 -0.00033 -0.00027
Se8 0.00020 -0.00020 0.00008
Se9 -0.00025 -0.00016 -0.00015
Se10 0.00263 -0.00499 -0.00371
Se11 0.00028 0.00003 0.00039
Se12 0.00013 0.00001 -0.00018
Se13 0.00192 -0.00041 -0.00036
Se14 -0.05378 0.02900 0.05513
Se15 0.00022 0.00012 -0.00086
Se16 -0.00048 0.00117 0.00158
Se17 -0.00034 0.00025 -0.00024
Se18 0.00035 -0.00044 -0.00004
Se19 0.00539 0.00016 -0.00179
Se20 0.00020 0.00006 -0.00051
Se21 0.00123 0.00240 0.00048
Se22 0.00104 -0.00056 0.00034
Se23 -0.00019 0.00037 -0.00014
Se24 -0.00041 -0.00346 -0.00188
Se25 0.00032 -0.00075 0.00013
Se26 0.00149 0.00140 0.00062
Se27 0.00055 -0.00041 -0.00067
Se28 -0.00049 -0.00039 0.00000
Se29 0.00073 -0.00464 0.00168
Se30 -0.03971 -0.01812 -0.02465
Se31 0.00015 -0.00035 -0.00086
Se32 -0.00032 -0.00013 -0.00069
Se33 -0.00160 -0.00038 0.00059
Se34 -0.00004 0.00024 -0.00044
Se35 0.00001 0.00026 -0.00051
Se36 0.00040 -0.00018 -0.00070
Sn1 -0.01770 0.02260 0.01755
Sn2 0.00033 -0.00039 0.00115
Sn3 -0.00042 0.00071 0.00084
Sn4 -0.00145 -0.00022 -0.00111
Sn5 0.00063 0.00005 0.00047
Sn6 0.01899 0.00379 -0.00049
Sn7 -0.00591 -0.00521 0.00680
Sn8 -0.00054 0.00041 0.00045

Si5 moved by 0.01338 -0.00678 0.00000; energy -255425.215742
O1 0.00339 0.00876 -0.00246
O2 0.01843 -0.05703 0.04768
O3 -0.00460 0.00606 -0.00137
O4 -0.00070 -0.00143 -0.00468
Si1 0.00036 0.00033 -0.00008
Si2 0.00002 0.00014 -0.00110
Si3 0.00055 -0.00473 -0.00303
Si4 0.00041 -0.00024 -0.00068
Si5 -0.22339 0.13527 -0.06733
Si6 0.00400 -0.00109 0.00172
Si7 0.00710 -0.00022 0.00161
Si8 -0.00039 -0.00430 0.00229
Si9 -0.00078 -0.00037 -0.00085
Si10 0.00654 -0.02182 0.02475
Si11 0.00038 0.00072 -0.00034
Si12 -0.00065 0.00248 0.00307
Se1 -0.00005 -0.00003 0.00072
Se2 0.10425 -0.03749 0.04797
Se3 -0.00080 -0.00021 -0.00006
Se4 -0.00223 -0.00110 0.00007
Se5 0.00156 0.00133 0.00054
Se6 0.00059 -0.00053 -0.00034
Se7 -0.00055 -0.00013 0.00039
Se8 0.00007 -0.00055 -0.00032
Se9 -0.00032 0.00001 -0.00009
Se10 -0.00212 0.00442 0.00377
Se11 0.00049 -0.00023 0.00087
Se12 -0.00019 -0.00012 0.00041
Se13 -0.00158 0.00114 0.00059
Se14 0.05168 -0.02977 -0.05341
Se15 -0.00021 -0.00014 0.00104
Se16 0.00026 -0.00137 -0.00086
Se17 -0.00031 0.00027 0.00107
Se18 -0.00074 0.00025 -0.00032
Se19 -0.00467 0.00046 0.00096
Se20 0.00016 -0.00012 -0.00018
Se21 -0.00136 -0.00246 -0.00070
Se22 0.00120 -0.00086 0.00006
Se23 -0.00005 0.00035 0.00000
Se24 0.00037 0.00332 0.00185
Se25 -0.00116 0.00053 -0.00144
Se26 -0.00201 -0.00191 -0.00101
Se27 -0.00009 0.00006 0.00104
Se28 -0.00001 -0.00027 0.00011
Se29 -0.00056 0.00397 -0.00172
Se30 0.03868 0.01797 0.02492
Se31 0.00011 0.00035 0.00023
Se32 -0.00031 0.00005 0.00021
Se33 0.00286 -0.00001 0.00029
Se34 -0.00023 -0.00028 -0.00049
Se35 0.00013 -0.00023 -0.00049
Se36 0.00003 -0.00024 0.00103
Sn1 0.01681 -0.02200 -0.01679
Sn2 -0.00040 0.00029 -0.00015
Sn3 -0.00013 -0.00034 -0.00027
Sn4 0.00088 0.00061 0.00092
Sn5 0.00003 0.00028 -0.00041
Sn6 -0.01846 -0.00343 -0.00023
Sn7 0.00598 0.00523 -0.00798
Sn8 0.00174 0.00036 -0.00101

Si5 moved by 0.00008 0.00000 -0.01500; energy -255425.214583
O1 -0.00877 -0.01402 0.00809
O2 0.02609 0.16456 -0.21360
O3 0.01968 -0.01708 0.00196
O4 0.00835 0.00480 0.02030
Si1 0.00105 0.00029 -0.00147
Si2 0.00125 0.00021 -0.00230
Si3 0.00591 0.00947 0.00181
Si4 0.00008 0.00022 -0.00232
Si5 0.00886 -0.13230 0.41475
Si6 0.00022 -0.00332 0.00029
Si7 -0.00881 0.00439 -0.00199
Si8 -0.00200 0.00004 -0.00265
Si9 0.00106 0.00052 -0.00358
Si10 -0.02488 0.04756 -0.05544
Si11 0.00149 0.00060 -0.00217
Si12 0.00006 -0.00661 -0.00974
Se1 -0.00013 0.00011 0.00127
Se2 -0.04204 0.00926 -0.03972
Se3 -0.00061 0.00002 0.00101
Se4 0.00106 0.00174 -0.00206
Se5 0.00377 0.00260 0.00288
Se6 -0.00078 0.00085 0.00102
Se7 -0.00022 0.00036 0.00054
Se8 0.00018 -0.00100 0.00048
Se9 -0.00058 0.00010 0.00067
Se10 -0.00009 -0.00339 -0.00313
Se11 0.00031 -0.00056 0.00189
Se12 -0.00009 -0.00006 0.00096
Se13 0.00104 -0.00028 -0.00186
Se14 0.05035 -0.03952 -0.08939
Se15 -0.00048 -0.00051 0.00083
Se16 -0.00082 0.00012 0.00174
Se17 -0.00120 -0.00020 0.00140
Se18 -0.00043 0.00058 0.00041
Se19 0.00385 0.00040 -0.00226
Se20 -0.00007 0.00000 0.00030
Se21 0.00296 0.00410 -0.00198
Se22 0.00151 -0.00122 0.00279
Se23 -0.00071 0.00031 0.00073
Se24 0.00003 0.00355 0.00141
Se25 -0.00028 -0.00045 -0.00030
Se26 0.00044 -0.00194 -0.00029
Se27 -0.00043 -0.00029 0.00132
Se28 -0.00027 0.00025 0.00145
Se29 0.00333 -0.00130 -0.00059
Se30 -0.03594 -0.02498 -0.04857
Se31 0.00016 -0.00033 -0.00004
Se32 -0.00086 0.00077 0.00169
Se33 0.00283 -0.00053 0.00267
Se34 0.00073 0.00049 0.00048
Se35 -0.00008 -0.00052 0.00046
Se36 0.00012 -0.00067 0.00207
Sn1 0.00117 0.00576 0.01363
Sn2 0.00128 -0.00169 -0.00319
Sn3 -0.00197 0.00084 -0.00216
Sn4 0.00003 0.00184 -0.00163
Sn5 -0.00045 -0.00002 -0.00221
Sn6 -0.01907 -0.01074 -0.01334
Sn7 0.00274 -0.00227 0.01777
Sn8 0.00005 -0.00089 -0.00109

Si5 moved by -0.00008 0.00000 0.01500; energy -255425.214615
O1 0.00839 0.01587 -0.00957
O2 -0.02626 -0.15030 0.19865
O3 -0.01932 0.01889 -0.00064
O4 -0.00633 -0.00540 -0.01870
Si1 -0.00063 0.00002 0.00208
Si2 -0.00115 0.00011 0.00087
Si3 -0.00656 -0.00975 -0.00112
Si4 -0.00006 0.00030 0.00216
Si5 -0.00767 0.11325 -0.40730
Si6 -0.00007 0.00408 -0.00110
Si7 0.00942 -0.00478 0.00161
Si8 0.00187 0.00052 0.00401
Si9 -0.00143 -0.00024 0.00307
Si10 0.02502 -0.04700 0.05533
Si11 -0.00162 0.00022 0.00297
Si12 -0.00031 0.00595 0.01043
Se1 0.00016 -0.00007 -0.00025
Se2 0.04302 -0.00948 0.04010
Se3 -0.00082 -0.00059 -0.00182
Se4 -0.00042 -0.00213 0.00245
Se5 -0.00410 -0.00264 -0.00228
Se6 0.00195 -0.00054 -0.00132
Se7 -0.00055 -0.00082 -0.00042
Se8 0.00009 0.00025 -0.00072
Se9 0.00000 -0.00025 -0.00090
Se10 0.00063 0.00276 0.00313
Se11 0.00045 0.00036 -0.00062
Se12 0.00004 -0.00004 -0.00072
Se13 -0.00067 0.00103 0.00209
Se14 -0.05509 0.04141 0.09472
Se15 0.00050 0.00050 -0.00067
Se16 0.00058 -0.00029 -0.00100
Se17 0.00055 0.00072 -0.00058
Se18 0.00004 -0.00076 -0.00076
Se19 -0.00311 0.00022 0.00143
Se20 0.00042 -0.00006 -0.00098
Se21 -0.00307 -0.00413 0.00173
Se22 0.00074 -0.00021 -0.00237
Se23 0.00046 0.00041 -0.00086
Se24 -0.00005 -0.00366 -0.00141
Se25 -0.00056 0.00021 -0.00101
Se26 -0.00096 0.00145 -0.00010
Se27 0.00089 -0.00006 -0.00096
Se28 -0.00022 -0.00091 -0.00133
Se29 -0.00316 0.00066 0.00054
Se30 0.03430 0.02512 0.04912
Se31 0.00010 0.00033 -0.00059
Se32 0.00022 -0.00084 -0.00215
Se33 -0.00157 0.00014 -0.00178
Se34 -0.00099 -0.00051 -0.00141
Se35 0.00021 0.00055 -0.00146
Se36 0.00031 0.00026 -0.00172
Sn1 -0.00230 -0.00508 -0.01290
Sn2 -0.00131 0.00156 0.00416
Sn3 0.00141 -0.00047 0.00272
Sn4 -0.00059 -0.00143 0.00142
Sn5 0.00111 0.00035 0.00225
Sn6 0.01957 0.01108 0.01276
Sn7 -0.00264 0.00220 -0.01888
Sn8 0.00114 0.00166 0.00055

Si6 moved by 0.00000 -0.01500 0.00000; energy -255425.216260
O1 -0.00030 0.00062 -0.00055
O2 -0.00071 -0.00047 0.00062
O3 0.00037 0.00055 0.00057
O4 0.00111 -0.00018 0.00099
Si1 0.00046 -0.00174 0.00361
Si2 -0.00003 0.00036 -0.00074
Si3 -0.00038 0.00092 0.00030
Si4 -0.00997 -0.01122 -0.00960
Si5 0.00070 -0.00242 -0.00399
Si6 -0.00544 0.18906 -0.00337
Si7 0.00017 -0.00029 0.00068
Si8 0.00396 -0.00213 0.00101
Si9 -0.00480 -0.00299 -0.00005
Si10 -0.00042 0.00049 -0.00060
Si11 0.00005 0.00046 -0.00050
Si12 0.00020 -0.00025 0.00018
Se1 0.00040 -0.00007 -0.00020
Se2 -0.00029 0.00061 0.00094
Se3 -0.00113 -0.00016 -0.00111
Se4 -0.03020 -0.03482 0.03851
Se5 -0.00163 -0.00037 0.00182
Se6 0.00060 -0.00001 -0.00014
Se7 -0.00044 -0.00016 0.00029
Se8 0.00051 0.00079 -0.00265
Se9 -0.00150 0.00340 0.00008
Se10 0.00094 -0.00089 0.00037
Se11 0.00044 -0.00036 0.00016
Se12 -0.00091 0.00019 0.00084
Se13 -0.00199 0.00141 -0.00011
Se14 -0.00150 0.00010 0.00286
Se15 0.00016 -0.00011 -0.00038
Se16 -0.04429 -0.03608 -0.02825
Se17 -0.00039 0.00034 0.00051
Se18 0.02914 -0.03709 -0.04090
Se19 0.00029 0.00011 -0.00048
Se20 0.00047 -0.00024 -0.00017
Se21 -0.00204 -0.00004 -0.00103
Se22 0.00094 -0.00094 0.00066
Se23 -0.00001 0.00043 -0.00003
Se24 0.04972 -0.04676 0.03713
Se25 -0.00202 0.00248 -0.00081
Se26 -0.00033 -0.00012 0.00017
Se27 0.00254 0.00064 0.00013
Se28 0.00090 -0.00017 -0.00017
Se29 -0.00103 -0.00034 -0.00002
Se30 -0.00033 0.00252 0.00041
Se31 0.00008 0.00000 -0.00038
Se32 -0.00034 0.00005 -0.00031
Se33 0.00181 0.00289 0.00003
Se34 -0.00021 -0.00006 -0.00039
Se35 0.00177 0.00025 -0.00230
Se36 0.00246 -0.00036 0.00185
Sn1 -0.00128 0.00004 -0.00107
Sn2 -0.00006 -0.00018 0.00063
Sn3 0.00071 0.00020 -0.00003
Sn4 -0.00781 -0.00964 0.00852
Sn5 0.00080 0.00046 0.00150
Sn6 0.00920 -0.01069 -0.01233
Sn7 0.01023 -0.00829 0.00778
Sn8 0.00063 0.00029 -0.00050

Si6 moved by 0.00000 0.01500 0.00000; energy -255425.216273
O1 -0.00012 0.00113 -0.00080
O2 -0.00131 -0.00008 -0.00231
O3 0.00002 0.00127 0.00076
O4 0.00090 -0.00039 0.00059
Si1 -0.00004 0.00201 -0.00296
Si2 0.00013 -0.00005 -0.00070
Si3 -0.00023 -0.00116 0.00037
Si4 0.00988 0.01177 0.00954
Si5 -0.00056 0.00166 0.00340
Si6 0.00490 -0.18799 0.00184
Si7 0.00045 -0.00010 -0.00108
Si8 -0.00411 0.00270 0.00037
Si9 0.00448 0.00330 -0.00048
Si10 0.00049 -0.00052 0.00067
Si11 -0.00020 0.00035 0.00132
Si12 -0.00043 -0.00040 0.00055
Se1 -0.00037 0.00011 0.00122
Se2 0.00084 -0.00075 -0.00020
Se3 -0.00030 -0.00041 0.00028
Se4 0.03159 0.03474 -0.03956
Se5 0.00131 0.00036 -0.00118
Se6 0.00058 0.00028 -0.00020
Se7 -0.00033 -0.00030 -0.00018
Se8 -0.00024 -0.00154 0.00242
Se9 0.00094 -0.00349 -0.00027
Se10 -0.00038 0.00027 -0.00035
Se11 0.00032 0.00017 0.00111
Se12 0.00086 -0.00028 -0.00062
Se13 0.00233 -0.00067 0.00033
Se14 -0.00035 -0.00140 -0.00309
Se15 -0.00015 0.00008 0.00055
Se16 0.04264 0.03565 0.02832
Se17 -0.00026 0.00018 0.00031
Se18 -0.03027 0.03733 0.04220
Se19 0.00045 0.00049 -0.00032
Se20 -0.00012 0.00018 -0.00052
Se21 0.00197 0.00003 0.00082
Se22 0.00130 -0.00049 -0.00024
Se23 -0.00024 0.00029 -0.00010
Se24 -0.04766 0.04585 -0.03598
Se25 0.00113 -0.00276 -0.00051
Se26 -0.00019 -0.00038 -0.00055
Se27 -0.00207 -0.00098 0.00025
Se28 -0.00140 -0.00050 0.00029
Se29 0.00116 -0.00026 -0.00003
Se30 -0.00085 -0.00214 0.00001
Se31 0.00018 0.00000 -0.00025
Se32 -0.00029 -0.00013 -0.00017
Se33 -0.00050 -0.00332 0.00087
Se34 -0.00005 0.00003 -0.00054
Se35 -0.00164 -0.00021 0.00131
Se36 -0.00203 -0.00006 -0.00153
Sn1 0.00014 0.00067 0.00176
Sn2 0.00000 0.00008 0.00037
Sn3 -0.00126 0.00017 0.00060
Sn4 0.00715 0.01004 -0.00877
Sn5 -0.00014 -0.00013 -0.00146
Sn6 -0.00860 0.01089 0.01161
Sn7 -0.01003 0.00829 -0.00900
Sn8 0.00056 0.00047 -0.00007

Si6 moved by -0.01338 0.00678 0.00000; energy -255425.215841
O1 -0.00001 0.00116 -0.00118
O2 -0.00050 0.00061 -0.00227
O3 -0.00009 0.00121 0.00028
O4 0.00101 -0.00056 -0.00056
Si1 -0.00507 0.00121 -0.00127
Si2 -0.00017 0.00014 -0.00015
Si3 -0.00062 -0.00052 0.00107
Si4 0.01995 0.00783 0.00324
Si5 -0.00459 -0.00036 0.00148
Si6 0.22994 -0.08702 0.00313
Si7 0.00070 -0.00029 0.00043
Si8 -0.00330 -0.00250 -0.00058
Si9 -0.00020 0.00490 -0.00172
Si10 0.00047 -0.00093 0.00180
Si11 0.00012 0.00027 0.00180
Si12 -0.00070 -0.00038 0.00184
Se1 -0.00001 0.00091 0.00133
Se2 0.00122 -0.00068 0.00050
Se3 0.00012 -0.00075 -0.00055
Se4 -0.03477 -0.00727 0.02192
Se5 0.00291 0.00109 -0.00157
Se6 0.00061 0.00004 -0.00059
Se7 -0.00032 -0.00050 -0.00052
Se8 0.00328 0.00139 -0.00101
Se9 -0.00019 -0.00499 -0.00381
Se10 0.00033 -0.00007 -0.00011
Se11 0.00045 0.00008 0.00076
Se12 0.00085 -0.00047 -0.00087
Se13 -0.00037 0.00132 -0.00028
Se14 0.00225 -0.00307 -0.00364
Se15 -0.00005 0.00012 -0.00024
Se16 -0.05263 -0.01963 -0.03415
Se17 -0.00001 0.00017 0.00015
Se18 -0.05805 0.03822 0.05760
Se19 0.00041 0.00005 -0.00036
Se20 -0.00002 0.00039 -0.00048
Se21 -0.00120 -0.00022 -0.00054
Se22 0.00129 -0.00038 -0.00081
Se23 -0.00015 0.00034 -0.00038
Se24 -0.08589 0.05945 -0.06147
Se25 0.00141 0.00185 0.00097
Se26 -0.00048 -0.00032 -0.00057
Se27 -0.00239 -0.00233 -0.00036
Se28 0.00092 -0.00127 0.00098
Se29 0.00213 0.00041 0.00090
Se30 -0.00180 0.00130 -0.00230
Se31 0.00022 -0.00010 -0.00051
Se32 -0.00054 -0.00015 -0.00060
Se33 0.00142 -0.00445 0.00229
Se34 -0.00001 0.00015 -0.00079
Se35 0.00207 -0.00090 -0.00103
Se36 -0.00301 0.00008 -0.00166
Sn1 -0.00171 0.00147 0.00047
Sn2 0.00039 0.00008 0.00137
Sn3 -0.00077 0.00079 0.00165
Sn4 -0.00984 -0.00702 0.00916
Sn5 -0.00088 -0.00049 -0.00100
Sn6 -0.01538 0.01634 0.01801
Sn7 0.01044 0.00369 -0.00588
Sn8 0.00083 0.00056 0.00068

Si6 moved by 0.01338 -0.00678 0.00000; energy -255425.215809
O1 -0.00041 0.00059 -0.00017
O2 -0.00153 -0.00116 0.00058
O3 0.00049 0.00060 0.00105
O4 0.00101 -0.00001 0.00214
Si1 0.00548 -0.00092 0.00190
Si2 0.00028 0.00018 -0.00129
Si3 0.00001 0.00029 -0.00040
Si4 -0.01993 -0.00724 -0.00343
Si5 0.00476 -0.00039 -0.00207
Si6 -0.23373 0.09273 -0.00995
Si7 -0.00009 -0.00009 -0.00081
Si8 0.00315 0.00306 0.00195
Si9 -0.00017 -0.00462 0.00122
Si10 -0.00040 0.00090 -0.00174
Si11 -0.00027 0.00053 -0.00096
Si12 0.00047 -0.00027 -0.00110
Se1 0.00005 -0.00087 -0.00032
Se2 -0.00066 0.00054 0.00024
Se3 -0.00154 0.00018 -0.00027
Se4 0.03503 0.00683 -0.02119
Se5 -0.00323 -0.00110 0.00221
Se6 0.00058 0.00024 0.00026
Se7 -0.00045 0.00004 0.00064
Se8 -0.00298 -0.00212 0.00075
Se9 -0.00038 0.00486 0.00360
Se10 0.00022 -0.00055 0.00012
Se11 0.00032 -0.00028 0.00052
Se12 -0.00091 0.00038 0.00108
Se13 0.00073 -0.00057 0.00051
Se14 -0.00415 0.00181 0.00345
Se15 0.00005 -0.00015 0.00041
Se16 0.05142 0.01815 0.03413
Se17 -0.00064 0.00035 0.00068
Se18 0.05703 -0.03727 -0.05538
Se19 0.00032 0.00055 -0.00044
Se20 0.00038 -0.00044 -0.00021
Se21 0.00112 0.00021 0.00029
Se22 0.00096 -0.00105 0.00123
Se23 -0.00010 0.00038 0.00025
Se24 0.09162 -0.06411 0.06551
Se25 -0.00232 -0.00215 -0.00227
Se26 -0.00003 -0.00017 0.00018
Se27 0.00285 0.00195 0.00072
Se28 -0.00140 0.00060 -0.00085
Se29 -0.00201 -0.00101 -0.00095
Se30 0.00063 -0.00094 0.00273
Se31 0.00004 0.00010 -0.00013
Se32 -0.00009 0.00008 0.00012
Se33 -0.00010 0.00401 -0.00141
Se34 -0.00025 -0.00018 -0.00014
Se35 -0.00195 0.00094 0.00004
Se36 0.00342 -0.00051 0.00196
Sn1 0.00058 -0.00076 0.00022
Sn2 -0.00045 -0.00018 -0.00037
Sn3 0.00022 -0.00042 -0.00108
Sn4 0.00923 0.00746 -0.00942
Sn5 0.00154 0.00080 0.00104
Sn6 0.01608 -0.01626 -0.01882
Sn7 -0.01026 -0.00376 0.00471
Sn8 0.00036 0.00020 -0.00124

Si6 moved by 0.00008 0.00000 -0.01500; energy -255425.215811
O1 -0.00056 0.00096 0.00031
O2 -0.00111 -0.00143 0.00016
O3 -0.00036 0.00132 0.00209
O4 0.00098 0.00064 0.00315
Si1 0.00009 -0.00376 0.00121
Si2 0.00063 0.00013 -0.00193
Si3 0.00080 -0.00068 -0.00156
Si4 -0.01955 -0.01328 -0.01422
Si5 -0.00063 0.00286 0.00040
Si6 0.00444 -0.00466 0.24972
Si7 0.00192 -0.00077 -0.00428
Si8 -0.00157 0.00050 -0.00318
Si9 -0.00197 -0.00028 -0.00415
Si10 0.00024 -0.00030 -0.00276
Si11 0.00101 0.00132 -0.00295
Si12 0.00071 -0.00029 -0.00221
Se1 -0.00100 0.00040 0.00176
Se2 -0.00007 -0.00072 0.00119
Se3 -0.00116 0.00030 -0.00003
Se4 0.05194 0.03841 -0.07338
Se5 0.00065 0.00050 -0.00107
Se6 0.00056 0.00026 0.00064
Se7 -0.00029 0.00018 0.00116
Se8 0.00089 0.00179 -0.00322
Se9 -0.00032 0.00373 0.00192
Se10 0.00009 0.00046 0.00028
Se11 0.00039 -0.00067 0.00094
Se12 -0.00108 0.00009 0.00067
Se13 0.00371 -0.00247 0.00312
Se14 -0.00024 -0.00225 -0.00326
Se15 -0.00001 -0.00030 0.00152
Se16 -0.04635 -0.02337 -0.05099
Se17 -0.00049 0.00030 0.00108
Se18 0.04885 -0.03701 -0.07234
Se19 0.00022 0.00091 0.00044
Se20 0.00017 -0.00065 0.00026
Se21 0.00213 0.00113 0.00261
Se22 0.00097 -0.00129 0.00182
Se23 -0.00011 0.00043 0.00053
Se24 -0.04455 0.02972 -0.05321
Se25 0.00296 0.00180 -0.00154
Se26 -0.00022 -0.00108 0.00114
Se27 0.00363 0.00301 0.00291
Se28 -0.00065 0.00007 -0.00018
Se29 -0.00030 -0.00055 -0.00026
Se30 -0.00005 -0.00278 0.00139
Se31 -0.00017 0.00017 0.00038
Se32 -0.00032 0.00044 0.00105
Se33 0.00469 -0.00287 -0.00094
Se34 -0.00021 -0.00037 0.00010
Se35 0.00139 -0.00048 -0.00225
Se36 0.00348 -0.00078 0.00370
Sn1 -0.00014 -0.00102 -0.00083
Sn2 -0.00096 -0.00015 -0.00161
Sn3 0.00030 0.00016 -0.00202
Sn4 0.00093 -0.00148 0.01688
Sn5 0.00071 0.00170 -0.00106
Sn6 0.00233 0.00064 0.01728
Sn7 -0.01703 0.01061 -0.01405
Sn8 -0.00033 0.00080 -0.00236

Si6 moved by -0.00008 0.00000 0.01500; energy -255425.215797
O1 0.00014 0.00079 -0.00166
O2 -0.00091 0.00088 -0.00185
O3 0.00076 0.00050 -0.00076
O4 0.00103 -0.00121 -0.00157
Si1 0.00032 0.00404 -0.00058
Si2 -0.00053 0.00019 0.00049
Si3 -0.00141 0.00045 0.00223
Si4 0.01953 0.01391 0.01424
Si5 0.00079 -0.00361 -0.00097
Si6 -0.00455 0.00048 -0.25079
Si7 -0.00131 0.00039 0.00388
Si8 0.00145 0.00005 0.00453
Si9 0.00161 0.00058 0.00365
Si10 -0.00016 0.00026 0.00282
Si11 -0.00115 -0.00050 0.00377
Si12 -0.00094 -0.00036 0.00294
Se1 0.00104 -0.00036 -0.00074
Se2 0.00062 0.00058 -0.00046
Se3 -0.00026 -0.00087 -0.00079
Se4 -0.04865 -0.03591 0.07014
Se5 -0.00097 -0.00052 0.00171
Se6 0.00062 0.00001 -0.00097
Se7 -0.00048 -0.00064 -0.00104
Se8 -0.00060 -0.00253 0.00298
Se9 -0.00022 -0.00381 -0.00210
Se10 0.00047 -0.00108 -0.00027
Se11 0.00037 0.00047 0.00033
Se12 0.00103 -0.00019 -0.00044
Se13 -0.00335 0.00318 -0.00284
Se14 -0.00163 0.00096 0.00304
Se15 0.00002 0.00028 -0.00135
Se16 0.04510 0.02269 0.05176
Se17 -0.00016 0.00022 -0.00025
Se18 -0.05165 0.03992 0.07576
Se19 0.00052 -0.00030 -0.00125
Se20 0.00017 0.00059 -0.00094
Se21 -0.00219 -0.00114 -0.00285
Se22 0.00127 -0.00014 -0.00139
Se23 -0.00013 0.00029 -0.00067
Se24 0.04556 -0.03052 0.05319
Se25 -0.00385 -0.00206 0.00023
Se26 -0.00029 0.00059 -0.00153
Se27 -0.00321 -0.00342 -0.00261
Se28 0.00016 -0.00073 0.00029
Se29 0.00043 -0.00005 0.00021
Se30 -0.00113 0.00315 -0.00098
Se31 0.00043 -0.00016 -0.00101
Se32 -0.00031 -0.00051 -0.00152
Se33 -0.00338 0.00245 0.00183
Se34 -0.00005 0.00034 -0.00103
Se35 -0.00125 0.00052 0.00126
Se36 -0.00306 0.00036 -0.00337
Sn1 -0.00100 0.00174 0.00152
Sn2 0.00090 0.00005 0.00261
Sn3 -0.00086 0.00020 0.00258
Sn4 -0.00150 0.00187 -0.01708
Sn5 -0.00004 -0.00137 0.00110
Sn6 -0.00185 -0.00041 -0.01802
Sn7 0.01716 -0.01053 0.01278
Sn8 0.00152 -0.00004 0.00179

Si10 moved by -0.01338 0.00678 0.00000; energy -255425.212750
O1 -0.10620 -0.03475 0.05010
O2 -0.13018 0.11405 -0.12235
O3 -0.21022 0.16086 0.13110
O4 -0.05732 -0.00303 -0.02890
Si1 0.00054 0.00007 -0.00027
Si2 -0.00107 0.00105 -0.00134
Si3 -0.03340 -0.02513 0.00072
Si4 0.00016 0.00028 -0.00060
Si5 0.00219 0.03775 -0.04366
Si6 0.00066 -0.00024 -0.00010
Si7 -0.07743 0.06057 0.00166
Si8 -0.00173 -0.00147 0.00157
Si9 0.00008 0.00031 -0.00098
Si10 0.58985 -0.29700 -0.00965
Si11 -0.00018 0.00059 0.00045
Si12 0.00455 -0.00030 -0.00047
Se1 0.00008 0.00007 0.00076
Se2 0.00426 -0.00367 0.00204
Se3 -0.00092 -0.00006 0.00030
Se4 -0.00049 -0.00040 -0.00022
Se5 0.00119 0.00076 -0.00053
Se6 -0.00072 0.00280 0.00129
Se7 0.00045 -0.00125 0.00073
Se8 0.00018 -0.00049 -0.00009
Se9 -0.00041 -0.00001 0.00003
Se10 0.00577 0.00425 0.00095
Se11 0.00083 -0.00028 0.00073
Se12 -0.00026 -0.00037 0.00022
Se13 -0.00020 -0.00015 0.00000
Se14 -0.00148 -0.00138 0.00911
Se15 0.00216 0.00296 -0.00152
Se16 -0.00021 0.00014 0.00080
Se17 0.00507 -0.00055 -0.00039
Se18 -0.00035 0.00001 -0.00009
Se19 0.01257 0.00090 -0.00216
Se20 0.00023 -0.00014 -0.00010
Se21 0.00307 -0.00831 -0.00508
Se22 0.00030 -0.00036 0.00245
Se23 0.00038 0.00065 -0.00021
Se24 -0.00016 0.00054 0.00030
Se25 0.00021 0.00007 -0.00082
Se26 0.00914 -0.00900 0.00377
Se27 0.00004 -0.00027 0.00042
Se28 -0.00021 -0.00025 0.00029
Se29 0.00070 0.00065 -0.00141
Se30 -0.00514 -0.00652 0.00541
Se31 0.00033 -0.00059 -0.00086
Se32 -0.00011 -0.00019 -0.00090
Se33 0.00070 -0.00027 0.00113
Se34 0.00063 -0.00196 0.00048
Se35 0.00019 -0.00007 -0.00035
Se36 0.00013 -0.00031 0.00053
Sn1 -0.00879 0.00015 0.00910
Sn2 -0.00075 -0.00082 0.00153
Sn3 0.00001 0.00029 -0.00122
Sn4 -0.00065 0.00023 -0.00024
Sn5 -0.00006 0.00010 -0.00029
Sn6 -0.00241 -0.00154 -0.00235
Sn7 0.00393 0.00613 -0.00187
Sn8 -0.00952 0.00489 0.00105

Si10 moved by 0.01338 -0.00678 0.00000; energy -255425.212837
O1 0.10608 0.03883 -0.05260
O2 0.13290 -0.12269 0.13245
O3 0.19176 -0.14255 -0.11533
O4 0.06096 0.00363 0.03238
Si1 -0.00013 0.00024 0.00089
Si2 0.00118 -0.00075 -0.00012
Si3 0.03271 0.02516 -0.00011
Si4 -0.00013 0.00024 0.00043
Si5 -0.00201 -0.03875 0.04357
Si6 -0.00051 0.00103 -0.00072
Si7 0.07733 -0.06019 -0.00145
Si8 0.00160 0.00199 -0.00020
Si9 -0.00044 -0.00003 0.00047
Si10 -0.57685 0.28424 -0.01832
Si11 0.00005 0.00023 0.00035
Si12 -0.00484 -0.00023 0.00125
Se1 -0.00004 -0.00004 0.00027
Se2 -0.00367 0.00350 -0.00130
Se3 -0.00051 -0.00052 -0.00112
Se4 0.00111 0.00001 0.00062
Se5 -0.00150 -0.00078 0.00118
Se6 0.00190 -0.00250 -0.00157
Se7 -0.00123 0.00081 -0.00060
Se8 0.00009 -0.00026 -0.00014
Se9 -0.00016 -0.00014 -0.00026
Se10 -0.00519 -0.00487 -0.00092
Se11 -0.00007 0.00008 0.00054
Se12 0.00020 0.00027 0.00002
Se13 0.00054 0.00089 0.00023
Se14 -0.00038 0.00010 -0.00930
Se15 -0.00210 -0.00295 0.00166
Se16 -0.00003 -0.00033 -0.00006
Se17 -0.00573 0.00103 0.00125
Se18 -0.00004 -0.00019 -0.00026
Se19 -0.01178 -0.00032 0.00131
Se20 0.00012 0.00008 -0.00058
Se21 -0.00321 0.00838 0.00489
Se22 0.00194 -0.00108 -0.00209
Se23 -0.00062 0.00008 0.00008
Se24 0.00012 -0.00068 -0.00034
Se25 -0.00105 -0.00030 -0.00049
Se26 -0.00955 0.00838 -0.00412
Se27 0.00042 -0.00009 -0.00005
Se28 -0.00028 -0.00041 -0.00017
Se29 -0.00056 -0.00123 0.00133
Se30 0.00396 0.00690 -0.00499
Se31 -0.00007 0.00060 0.00023
Se32 -0.00053 0.00013 0.00044
Se33 0.00057 -0.00011 -0.00024
Se34 -0.00091 0.00189 -0.00144
Se35 -0.00005 0.00010 -0.00065
Se36 0.00030 -0.00011 -0.00018
Sn1 0.00760 0.00054 -0.00836
Sn2 0.00075 0.00068 -0.00056
Sn3 -0.00053 0.00006 0.00178
Sn4 0.00008 0.00019 0.00004
Sn5 0.00071 0.00023 0.00033
Sn6 0.00289 0.00179 0.00160
Sn7 -0.00384 -0.00616 0.00072
Sn8 0.01068 -0.00408 -0.00168

Si10 moved by 0.00008 0.00000 -0.01500; energy -255425.212783
O1 0.08889 0.07018 -0.10962
O2 -0.09531 0.10115 -0.17256
O3 0.08520 -0.06511 -0.10770
O4 -0.10178 -0.11244 -0.18066
Si1 0.00164 0.00025 -0.00282
Si2 -0.00022 0.00159 -0.00237
Si3 0.02370 0.02031 0.00909
Si4 -0.00076 0.00026 -0.00322
Si5 -0.00268 0.04800 -0.05542
Si6 0.00173 -0.00024 -0.00319
Si7 0.02417 -0.02052 0.00856
Si8 -0.00031 -0.00115 -0.00097
Si9 0.00126 0.00005 -0.00338
Si10 0.00152 0.00791 0.65295
Si11 0.00159 0.00104 -0.00238
Si12 -0.00323 -0.04933 -0.05503
Se1 -0.00027 0.00004 0.00168
Se2 0.00379 -0.00655 0.00234
Se3 -0.00027 0.00012 0.00167
Se4 -0.00019 -0.00053 0.00202
Se5 0.00056 0.00121 0.00075
Se6 -0.00298 0.00692 0.00666
Se7 0.00021 0.00019 -0.00062
Se8 0.00016 -0.00114 0.00170
Se9 -0.00066 0.00009 0.00119
Se10 -0.00399 -0.00732 -0.00492
Se11 0.00066 -0.00080 0.00236
Se12 -0.00010 -0.00067 0.00116
Se13 -0.00009 0.00052 0.00064
Se14 0.00080 -0.00078 0.00832
Se15 -0.00200 -0.00065 0.00036
Se16 -0.00051 -0.00018 0.00116
Se17 -0.00572 0.00009 -0.00204
Se18 -0.00014 0.00061 0.00170
Se19 -0.00507 0.00046 -0.00288
Se20 -0.00022 0.00006 0.00045
Se21 -0.00206 0.00065 0.00018
Se22 0.00288 -0.00054 0.00868
Se23 -0.00038 0.00020 0.00045
Se24 -0.00009 0.00054 0.00102
Se25 -0.00014 0.00058 0.00107
Se26 -0.00449 0.00673 -0.00512
Se27 -0.00014 -0.00034 0.00149
Se28 -0.00023 0.00044 0.00188
Se29 0.00066 -0.00072 -0.00070
Se30 -0.00416 -0.00654 0.00701
Se31 0.00086 -0.00124 0.00012
Se32 -0.00082 0.00029 0.00158
Se33 0.00107 -0.00060 0.00252
Se34 0.00333 0.00641 0.00143
Se35 -0.00022 0.00000 0.00067
Se36 0.00027 -0.00090 0.00205
Sn1 0.00205 0.00552 0.00414
Sn2 0.00033 -0.00095 -0.00487
Sn3 -0.00532 0.00265 -0.00464
Sn4 -0.00113 0.00059 -0.00319
Sn5 -0.00051 -0.00022 -0.00306
Sn6 -0.00477 -0.00232 -0.00527
Sn7 0.00039 0.00088 -0.00595
Sn8 0.00321 -0.00475 0.00351

Se1 moved by 0.00000 -0.01500 0.00000; energy -255425.217084
O1 -0.00030 0.00082 -0.00067
O2 -0.00105 -0.00030 -0.00084
O3 0.00017 0.00096 0.00064
O4 0.00105 -0.00033 0.00069
Si1 -0.04066 -0.03696 -0.02449
Si2 0.00283 0.00276 -0.00417
Si3 -0.00014 -0.00005 0.00018
Si4 0.00043 0.00069 -0.00052
Si5 0.00015 -0.00033 -0.00019
Si6 0.00103 0.00029 -0.00004
Si7 0.00026 -0.00033 -0.00016
Si8 -0.00039 0.00055 0.00093
Si9 -0.00192 0.00143 0.00245
Si10 0.00012 0.00002 0.00005
Si11 0.00083 0.00063 0.00091
Si12 -0.00031 -0.00048 0.00090
Se1 0.07296 0.07947 -0.00870
Se2 0.00027 -0.00007 0.00038
Se3 -0.00999 -0.00659 -0.00737
Se4 0.00017 -0.00010 -0.00015
Se5 -0.00007 -0.00002 0.00029
Se6 0.00044 0.00031 -0.00017
Se7 -0.00045 -0.00022 0.00079
Se8 -0.00647 -0.00599 0.00284
Se9 0.00047 0.00165 0.00074
Se10 0.00027 -0.00031 0.00002
Se11 -0.00357 -0.00371 0.00659
Se12 -0.00045 -0.00052 -0.00008
Se13 0.00008 0.00066 0.00007
Se14 -0.00093 -0.00067 -0.00029
Se15 -0.00008 -0.00006 0.00032
Se16 -0.00025 -0.00028 0.00045
Se17 -0.00024 0.00026 0.00049
Se18 0.00124 -0.00162 -0.00128
Se19 0.00044 0.00031 -0.00039
Se20 0.00022 0.00105 -0.00076
Se21 -0.00010 0.00004 -0.00003
Se22 0.00066 -0.00088 -0.00054
Se23 -0.00033 0.00020 0.00038
Se24 -0.00023 -0.00039 -0.00016
Se25 0.00054 -0.00106 0.00143
Se26 -0.00025 -0.00035 -0.00045
Se27 0.00024 -0.00047 -0.00033
Se28 -0.00297 -0.00401 0.00049
Se29 0.00014 -0.00034 -0.00007
Se30 -0.00077 0.00010 0.00030
Se31 0.00089 -0.00349 0.00014
Se32 -0.00069 -0.00001 -0.00037
Se33 0.00010 -0.00170 -0.00216
Se34 0.00003 0.00004 -0.00056
Se35 0.00091 -0.00082 -0.00094
Se36 0.00055 -0.00084 0.00021
Sn1 -0.00063 0.00036 0.00035
Sn2 0.00022 -0.00021 -0.00003
Sn3 0.00350 0.00393 0.00107
Sn4 -0.00272 0.00075 -0.00128
Sn5 -0.01615 -0.02381 0.03412
Sn6 0.00026 0.00020 0.00002
Sn7 0.00055 -0.00041 -0.00061
Sn8 0.00008 0.00025 -0.00047

Se1 moved by 0.00000 0.01500 0.00000; energy -255425.217084
O1 -0.00012 0.00093 -0.00068
O2 -0.00097 -0.00026 -0.00084
O3 0.00023 0.00086 0.00068
O4 0.00097 -0.00024 0.00090
Si1 0.04266 0.03747 0.02586
Si2 -0.00270 -0.00243 0.00272
Si3 -0.00046 -0.00020 0.00049
Si4 -0.00037 -0.00016 0.00033
Si5 0.00000 -0.00040 -0.00037
Si6 -0.00087 0.00048 -0.00081
Si7 0.00036 -0.00005 -0.00024
Si8 0.00026 -0.00003 0.00042
Si9 0.00153 -0.00116 -0.00290
Si10 -0.00004 -0.00005 0.00001
Si11 -0.00099 0.00016 -0.00009
Si12 0.00008 -0.00017 -0.00017
Se1 -0.07395 -0.07964 0.00795
Se2 0.00029 -0.00008 0.00035
Se3 0.00864 0.00605 0.00664
Se4 0.00045 -0.00028 0.00053
Se5 -0.00024 -0.00001 0.00036
Se6 0.00075 -0.00004 -0.00017
Se7 -0.00033 -0.00023 -0.00067
Se8 0.00690 0.00535 -0.00313
Se9 -0.00110 -0.00182 -0.00100
Se10 0.00029 -0.00030 -0.00001
Se11 0.00433 0.00346 -0.00522
Se12 0.00040 0.00042 0.00032
Se13 0.00026 0.00008 0.00016
Se14 -0.00091 -0.00062 0.00007
Se15 0.00008 0.00003 -0.00015
Se16 0.00002 0.00009 0.00028
Se17 -0.00041 0.00025 0.00034
Se18 -0.00161 0.00142 0.00094
Se19 0.00029 0.00030 -0.00042
Se20 0.00013 -0.00110 0.00008
Se21 0.00004 -0.00004 -0.00021
Se22 0.00159 -0.00055 0.00096
Se23 0.00008 0.00051 -0.00051
Se24 0.00020 0.00025 0.00013
Se25 -0.00140 0.00086 -0.00277
Se26 -0.00027 -0.00015 0.00007
Se27 0.00021 0.00010 0.00070
Se28 0.00237 0.00324 -0.00038
Se29 -0.00002 -0.00025 0.00003
Se30 -0.00041 0.00024 0.00015
Se31 -0.00063 0.00349 -0.00076
Se32 0.00006 -0.00006 -0.00010
Se33 0.00115 0.00129 0.00300
Se34 -0.00029 -0.00007 -0.00037
Se35 -0.00077 0.00084 -0.00007
Se36 -0.00013 0.00044 0.00015
Sn1 -0.00050 0.00036 0.00032
Sn2 -0.00028 0.00012 0.00102
Sn3 -0.00405 -0.00357 -0.00048
Sn4 0.00216 -0.00028 0.00109
Sn5 0.01616 0.02416 -0.03315
Sn6 0.00022 0.00006 -0.00077
Sn7 -0.00044 0.00041 -0.00053
Sn8 0.00111 0.00051 -0.00010

Se1 moved by -0.01338 0.00678 0.00000; energy -255425.217219
O1 -0.00030 0.00081 -0.00052
O2 -0.00100 -0.00037 -0.00066
O3 0.00015 0.00091 0.00077
O4 0.00096 -0.00018 0.00095
Si1 -0.05396 -0.02206 -0.02985
Si2 -0.00150 -0.00024 0.00049
Si3 -0.00012 0.00009 -0.00015
Si4 0.00377 -0.00221 -0.00277
Si5 0.00012 -0.00036 -0.00044
Si6 -0.00021 0.00077 -0.00149
Si7 0.00041 -0.00020 -0.00042
Si8 0.00047 -0.00049 -0.00030
Si9 -0.00082 0.00201 0.00124
Si10 0.00009 0.00004 -0.00023
Si11 0.00230 -0.00122 0.00137
Si12 0.00000 -0.00042 -0.00001
Se1 0.08350 0.02886 0.02393
Se2 0.00032 -0.00007 0.00041
Se3 0.00042 -0.00053 -0.00057
Se4 0.00020 -0.00044 0.00042
Se5 -0.00021 0.00022 0.00043
Se6 0.00061 0.00014 -0.00015
Se7 -0.00028 -0.00028 -0.00022
Se8 -0.00143 -0.00352 0.00105
Se9 -0.01301 -0.00148 -0.00417
Se10 0.00026 -0.00024 0.00020
Se11 0.00257 0.00174 -0.00235
Se12 -0.00034 0.00010 0.00024
Se13 -0.00009 0.00034 0.00064
Se14 -0.00106 -0.00055 -0.00011
Se15 0.00004 0.00013 0.00059
Se16 0.00002 -0.00021 0.00054
Se17 -0.00032 0.00021 0.00047
Se18 -0.00355 0.00305 0.00265
Se19 0.00038 0.00030 -0.00030
Se20 -0.00270 -0.00037 0.00224
Se21 -0.00001 0.00003 0.00007
Se22 0.00131 -0.00066 0.00047
Se23 0.00009 0.00046 -0.00035
Se24 -0.00061 0.00019 0.00092
Se25 -0.00047 0.00024 -0.00116
Se26 -0.00023 -0.00030 -0.00007
Se27 -0.00046 -0.00049 0.00026
Se28 -0.00245 -0.00418 0.00018
Se29 -0.00002 -0.00028 0.00030
Se30 -0.00057 0.00016 0.00025
Se31 -0.00036 0.00114 -0.00078
Se32 -0.00077 0.00074 -0.00004
Se33 -0.00008 -0.00064 -0.00087
Se34 -0.00022 -0.00004 -0.00032
Se35 0.00034 -0.00036 -0.00091
Se36 -0.00309 0.00248 -0.00034
Sn1 -0.00078 0.00038 0.00003
Sn2 -0.00007 -0.00065 0.00063
Sn3 0.00026 -0.00033 0.00041
Sn4 -0.00057 0.00172 0.00056
Sn5 -0.00829 -0.00365 0.00869
Sn6 0.00098 -0.00108 -0.00062
Sn7 -0.00019 0.00028 -0.00083
Sn8 0.00054 0.00048 -0.00041

Se1 moved by 0.01338 -0.00678 0.00000; energy -255425.217216
O1 -0.00012 0.00094 -0.00083
O2 -0.00102 -0.00019 -0.00103
O3 0.00025 0.00091 0.00056
O4 0.00106 -0.00039 0.00064
Si1 0.05529 0.02378 0.03124
Si2 0.00158 0.00055 -0.00193
Si3 -0.00048 -0.00033 0.00082
Si4 -0.00373 0.00278 0.00266
Si5 0.00003 -0.00037 -0.00010
Si6 0.00037 0.00000 0.00067
Si7 0.00020 -0.00018 0.00003
Si8 -0.00059 0.00099 0.00165
Si9 0.00043 -0.00170 -0.00175
Si10 -0.00001 -0.00006 0.00030
Si11 -0.00243 0.00203 -0.00056
Si12 -0.00023 -0.00024 0.00073
Se1 -0.08485 -0.03025 -0.02339
Se2 0.00023 -0.00009 0.00032
Se3 -0.00194 -0.00011 -0.00031
Se4 0.00042 0.00006 -0.00003
Se5 -0.00010 -0.00024 0.00022
Se6 0.00058 0.00013 -0.00019
Se7 -0.00048 -0.00018 0.00034
Se8 0.00178 0.00281 -0.00129
Se9 0.01264 0.00138 0.00405
Se10 0.00030 -0.00038 -0.00019
Se11 -0.00180 -0.00194 0.00362
Se12 0.00028 -0.00021 0.00000
Se13 0.00044 0.00039 -0.00042
Se14 -0.00079 -0.00074 -0.00012
Se15 -0.00003 -0.00016 -0.00041
Se16 -0.00025 0.00002 0.00020
Se17 -0.00033 0.00030 0.00035
Se18 0.00324 -0.00335 -0.00308
Se19 0.00035 0.00030 -0.00051
Se20 0.00303 0.00031 -0.00287
Se21 -0.00005 -0.00003 -0.00031
Se22 0.00093 -0.00077 -0.00005
Se23 -0.00033 0.00026 0.00022
Se24 0.00056 -0.00034 -0.00097
Se25 -0.00037 -0.00047 -0.00012
Se26 -0.00029 -0.00020 -0.00032
Se27 0.00093 0.00012 0.00011
Se28 0.00191 0.00345 -0.00005
Se29 0.00014 -0.00031 -0.00034
Se30 -0.00061 0.00018 0.00019
Se31 0.00062 -0.00115 0.00014
Se32 0.00014 -0.00082 -0.00043
Se33 0.00135 0.00023 0.00176
Se34 -0.00004 0.00001 -0.00062
Se35 -0.00020 0.00039 -0.00009
Se36 0.00343 -0.00285 0.00069
Sn1 -0.00035 0.00033 0.00065
Sn2 0.00000 0.00055 0.00035
Sn3 -0.00077 0.00071 0.00014
Sn4 0.00001 -0.00132 -0.00076
Sn5 0.00920 0.00411 -0.00906
Sn6 -0.00048 0.00133 -0.00010
Sn7 0.00030 -0.00029 -0.00030
Sn8 0.00065 0.00029 -0.00016

Se1 moved by 0.00008 0.00000 -0.01500; energy -255425.216503
O1 -0.00012 0.00086 -0.00111
O2 -0.00109 0.00014 -0.00168
O3 0.00028 0.00097 0.00023
O4 0.00088 -0.00054 0.00001
Si1 -0.05307 -0.03004 -0.05237
Si2 -0.00284 0.00057 0.00002
Si3 -0.00069 -0.00005 0.00125
Si4 -0.00031 -0.00022 -0.00255
Si5 -0.00017 -0.00037 0.00048
Si6 0.00064 -0.00033 0.00085
Si7 -0.00021 -0.00028 0.00089
Si8 -0.00104 0.00109 0.00134
Si9 -0.00062 0.00057 0.00221
Si10 0.00026 -0.00012 0.00121
Si11 -0.00160 0.00221 -0.00135
Si12 -0.00007 -0.00043 0.00132
Se1 0.02193 -0.00794 0.15608
Se2 0.00035 -0.00021 0.00010
Se3 -0.00992 -0.00747 -0.00582
Se4 0.00032 0.00012 -0.00017
Se5 0.00002 -0.00016 -0.00004
Se6 0.00057 0.00016 -0.00028
Se7 -0.00019 -0.00056 -0.00024
Se8 0.00866 0.00896 -0.00193
Se9 -0.00450 -0.00082 0.00050
Se10 0.00031 -0.00054 -0.00047
Se11 0.00414 0.00198 -0.00211
Se12 -0.00056 -0.00066 0.00008
Se13 0.00065 0.00025 -0.00017
Se14 -0.00094 -0.00089 -0.00052
Se15 -0.00005 -0.00010 -0.00043
Se16 -0.00023 0.00032 0.00023
Se17 -0.00019 0.00018 0.00019
Se18 0.00103 -0.00082 -0.00071
Se19 0.00052 0.00038 -0.00073
Se20 0.00306 0.00035 -0.00223
Se21 -0.00001 -0.00020 -0.00079
Se22 0.00095 -0.00066 -0.00018
Se23 0.00022 0.00046 -0.00030
Se24 0.00089 0.00026 -0.00106
Se25 -0.00151 0.00113 -0.00486
Se26 -0.00026 -0.00015 -0.00088
Se27 0.00031 -0.00050 0.00043
Se28 -0.00378 -0.00402 0.00115
Se29 0.00030 -0.00009 -0.00073
Se30 -0.00056 0.00023 -0.00010
Se31 -0.00004 -0.00039 -0.00145
Se32 0.00002 -0.00049 0.00008
Se33 -0.00012 -0.00136 -0.00149
Se34 -0.00002 0.00019 -0.00076
Se35 -0.00062 0.00045 -0.00133
Se36 0.00094 -0.00110 0.00114
Sn1 -0.00038 0.00038 0.00132
Sn2 -0.00002 0.00006 0.00100
Sn3 0.00328 0.00058 -0.00048
Sn4 0.00244 -0.00185 0.00243
Sn5 0.03194 0.03972 -0.08639
Sn6 -0.00025 0.00042 0.00048
Sn7 0.00035 -0.00013 0.00002
Sn8 0.00074 0.00047 0.00063

Se1 moved by -0.00008 0.00000 0.01500; energy -255425.216503
O1 -0.00030 0.00089 -0.00023
O2 -0.00093 -0.00070 0.00000
O3 0.00012 0.00085 0.00110
O4 0.00114 -0.00003 0.00158
Si1 0.05474 0.03105 0.05289
Si2 0.00300 -0.00025 -0.00148
Si3 0.00008 -0.00020 -0.00059
Si4 0.00035 0.00071 0.00236
Si5 0.00032 -0.00036 -0.00104
Si6 -0.00049 0.00110 -0.00166
Si7 0.00083 -0.00010 -0.00128
Si8 0.00090 -0.00053 0.00000
Si9 0.00027 -0.00030 -0.00273
Si10 -0.00018 0.00009 -0.00115
Si11 0.00147 -0.00142 0.00218
Si12 -0.00016 -0.00022 -0.00060
Se1 -0.02115 0.00956 -0.15826
Se2 0.00021 0.00006 0.00063
Se3 0.00861 0.00705 0.00511
Se4 0.00031 -0.00050 0.00056
Se5 -0.00032 0.00013 0.00069
Se6 0.00062 0.00012 -0.00006
Se7 -0.00058 0.00011 0.00036
Se8 -0.00835 -0.00967 0.00171
Se9 0.00393 0.00067 -0.00076
Se10 0.00025 -0.00008 0.00049
Se11 -0.00341 -0.00231 0.00352
Se12 0.00052 0.00056 0.00016
Se13 -0.00029 0.00047 0.00039
Se14 -0.00090 -0.00040 0.00030
Se15 0.00006 0.00007 0.00061
Se16 -0.00001 -0.00051 0.00051
Se17 -0.00046 0.00034 0.00063
Se18 -0.00141 0.00065 0.00037
Se19 0.00021 0.00023 -0.00007
Se20 -0.00278 -0.00041 0.00162
Se21 -0.00005 0.00020 0.00055
Se22 0.00130 -0.00077 0.00059
Se23 -0.00047 0.00025 0.00017
Se24 -0.00092 -0.00040 0.00102
Se25 0.00064 -0.00132 0.00346
Se26 -0.00026 -0.00035 0.00049
Se27 0.00016 0.00016 -0.00006
Se28 0.00326 0.00336 -0.00102
Se29 -0.00017 -0.00051 0.00068
Se30 -0.00062 0.00010 0.00054
Se31 0.00030 0.00039 0.00086
Se32 -0.00066 0.00043 -0.00055
Se33 0.00136 0.00096 0.00236
Se34 -0.00024 -0.00022 -0.00018
Se35 0.00075 -0.00042 0.00033
Se36 -0.00051 0.00069 -0.00080
Sn1 -0.00075 0.00034 -0.00065
Sn2 -0.00004 -0.00017 -0.00001
Sn3 -0.00384 -0.00016 0.00106
Sn4 -0.00301 0.00227 -0.00262
Sn5 -0.03336 -0.04181 0.08950
Sn6 0.00072 -0.00016 -0.00122
Sn7 -0.00024 0.00012 -0.00118
Sn8 0.00044 0.00028 -0.00121

Se2 moved by 0.00000 -0.01500 0.00000; energy -255425.216946
O1 -0.00230 -0.00408 -0.00086
O2 0.00989 -0.00934 0.01186
O3 0.00192 -0.00117 0.00122
O4 0.00157 0.00000 0.00288
Si1 0.00005 0.00007 0.00060
Si2 -0.00001 0.00010 -0.00040
Si3 -0.00437 0.00350 0.00344
Si4 -0.00016 0.00008 0.00026
Si5 0.02676 -0.02565 0.00910
Si6 -0.00028 0.00106 -0.00105
Si7 -0.00079 0.00034 -0.00072
Si8 0.00250 0.00188 -0.00048
Si9 -0.00058 0.00001 0.00038
Si10 -0.00088 0.00610 -0.00645
Si11 -0.00023 0.00036 0.00076
Si12 -0.00005 -0.00103 -0.00014
Se1 0.00003 0.00002 0.00037
Se2 -0.07164 0.09825 0.03862
Se3 -0.00071 -0.00036 -0.00065
Se4 0.00010 -0.00093 0.00127
Se5 -0.00269 -0.00338 -0.00034
Se6 0.00035 0.00020 -0.00007
Se7 -0.00041 -0.00027 -0.00021
Se8 0.00011 -0.00025 -0.00018
Se9 -0.00021 -0.00007 -0.00025
Se10 0.00505 -0.00686 -0.00664
Se11 0.00035 -0.00002 0.00043
Se12 0.00001 -0.00004 -0.00001
Se13 0.00023 0.00017 0.00059
Se14 0.01013 -0.00813 -0.00684
Se15 0.00052 0.00012 -0.00089
Se16 0.00009 -0.00072 0.00017
Se17 0.00021 0.00003 -0.00015
Se18 -0.00009 -0.00016 -0.00004
Se19 0.00055 0.00072 0.00012
Se20 0.00022 -0.00002 -0.00044
Se21 -0.00085 -0.00004 0.00049
Se22 0.00108 -0.00064 0.00016
Se23 -0.00014 0.00040 -0.00016
Se24 0.00020 -0.00072 -0.00025
Se25 -0.00099 -0.00042 -0.00009
Se26 0.00005 -0.00005 -0.00029
Se27 0.00038 -0.00015 0.00008
Se28 -0.00022 -0.00044 -0.00019
Se29 0.00072 -0.00252 0.00030
Se30 -0.00276 0.00202 -0.00103
Se31 0.00016 -0.00005 -0.00070
Se32 -0.00037 -0.00007 -0.00043
Se33 0.00001 -0.00061 -0.00136
Se34 -0.00002 0.00009 -0.00045
Se35 0.00007 0.00007 -0.00070
Se36 0.00024 -0.00011 -0.00014
Sn1 0.02303 -0.04848 -0.04222
Sn2 0.00047 -0.00052 0.00099
Sn3 -0.00026 0.00035 0.00069
Sn4 -0.00033 -0.00007 -0.00015
Sn5 0.00045 0.00022 0.00040
Sn6 0.00346 0.00124 0.00088
Sn7 -0.00023 -0.00024 -0.00137
Sn8 0.00063 0.00019 0.00025

Se2 moved by 0.00000 0.01500 0.00000; energy -255425.216950
O1 0.00186 0.00576 -0.00051
O2 -0.01205 0.00879 -0.01367
O3 -0.00153 0.00299 0.00011
O4 0.00043 -0.00059 -0.00131
Si1 0.00035 0.00024 0.00002
Si2 0.00011 0.00022 -0.00103
Si3 0.00367 -0.00369 -0.00274
Si4 0.00019 0.00044 -0.00042
Si5 -0.02756 0.02506 -0.00994
Si6 0.00041 -0.00029 0.00025
Si7 0.00140 -0.00073 0.00031
Si8 -0.00263 -0.00131 0.00181
Si9 0.00022 0.00028 -0.00090
Si10 0.00097 -0.00609 0.00647
Si11 0.00008 0.00046 0.00005
Si12 -0.00018 0.00038 0.00087
Se1 0.00001 0.00001 0.00065
Se2 0.07185 -0.09716 -0.03566
Se3 -0.00071 -0.00021 -0.00017
Se4 0.00052 0.00054 -0.00089
Se5 0.00241 0.00345 0.00100
Se6 0.00084 0.00008 -0.00027
Se7 -0.00036 -0.00019 0.00032
Se8 0.00017 -0.00050 -0.00006
Se9 -0.00037 -0.00008 0.00001
Se10 -0.00448 0.00606 0.00648
Se11 0.00042 -0.00018 0.00084
Se12 -0.00007 -0.00006 0.00025
Se13 0.00013 0.00055 -0.00036
Se14 -0.01220 0.00691 0.00670
Se15 -0.00050 -0.00015 0.00104
Se16 -0.00032 0.00052 0.00057
Se17 -0.00085 0.00048 0.00097
Se18 -0.00031 -0.00002 -0.00031
Se19 0.00020 -0.00011 -0.00094
Se20 0.00013 -0.00003 -0.00024
Se21 0.00080 0.00005 -0.00071
Se22 0.00116 -0.00079 0.00025
Se23 -0.00011 0.00032 0.00003
Se24 -0.00024 0.00058 0.00021
Se25 0.00016 0.00019 -0.00121
Se26 -0.00056 -0.00044 -0.00010
Se27 0.00009 -0.00020 0.00030
Se28 -0.00028 -0.00022 0.00031
Se29 -0.00052 0.00183 -0.00033
Se30 0.00171 -0.00166 0.00151
Se31 0.00010 0.00006 0.00006
Se32 -0.00026 -0.00001 -0.00004
Se33 0.00126 0.00024 0.00228
Se34 -0.00024 -0.00012 -0.00049
Se35 0.00007 -0.00004 -0.00030
Se36 0.00019 -0.00030 0.00048
Sn1 -0.02263 0.04788 0.04105
Sn2 -0.00053 0.00041 0.00000
Sn3 -0.00029 0.00002 -0.00013
Sn4 -0.00024 0.00049 -0.00004
Sn5 0.00020 0.00011 -0.00035
Sn6 -0.00296 -0.00098 -0.00154
Sn7 0.00030 0.00018 0.00028
Sn8 0.00055 0.00057 -0.00081

Se2 moved by -0.01338 0.00678 0.00000; energy -255425.216206
O1 0.00089 0.00370 -0.00141
O2 -0.00979 0.00896 -0.01292
O3 -0.00296 0.00346 0.00047
O4 0.00013 -0.00053 -0.00146
Si1 0.00035 0.00023 0.00008
Si2 -0.00029 0.00029 -0.00099
Si3 0.00073 -0.00290 -0.00067
Si4 0.00005 0.00023 -0.00040
Si5 -0.09909 0.04648 -0.04489
Si6 0.00093 -0.00041 -0.00040
Si7 0.00318 0.00049 0.00047
Si8 -0.00301 -0.00334 0.00318
Si9 0.00015 0.00047 -0.00096
Si10 0.00282 -0.00592 0.00607
Si11 0.00008 0.00050 0.00018
Si12 -0.00022 0.00033 0.00137
Se1 0.00005 0.00001 0.00063
Se2 0.16617 -0.10909 0.01269
Se3 -0.00076 -0.00020 -0.00018
Se4 -0.00087 -0.00067 0.00042
Se5 0.00227 0.00231 0.00052
Se6 0.00069 -0.00015 -0.00013
Se7 -0.00036 -0.00030 0.00022
Se8 0.00007 -0.00049 -0.00015
Se9 -0.00033 -0.00006 -0.00004
Se10 -0.00181 0.00177 0.00228
Se11 0.00053 -0.00020 0.00081
Se12 -0.00017 -0.00008 0.00028
Se13 -0.00040 0.00098 -0.00017
Se14 -0.01310 0.00895 0.00837
Se15 -0.00014 0.00000 0.00042
Se16 -0.00038 0.00019 0.00074
Se17 -0.00063 0.00058 0.00048
Se18 -0.00043 0.00006 -0.00023
Se19 -0.00230 0.00075 0.00048
Se20 0.00017 -0.00004 -0.00027
Se21 -0.00517 -0.00351 -0.00024
Se22 0.00108 -0.00068 0.00011
Se23 -0.00001 0.00036 -0.00008
Se24 -0.00019 0.00060 0.00057
Se25 -0.00025 0.00039 -0.00184
Se26 -0.00051 -0.00118 0.00013
Se27 0.00010 -0.00015 0.00032
Se28 -0.00022 -0.00027 0.00032
Se29 -0.00209 0.00486 -0.00036
Se30 -0.01274 -0.00253 -0.00175
Se31 0.00009 0.00027 0.00038
Se32 -0.00027 -0.00004 -0.00016
Se33 0.00104 -0.00033 0.00106
Se34 -0.00021 -0.00016 -0.00056
Se35 0.00005 -0.00015 -0.00031
Se36 0.00019 -0.00026 0.00045
Sn1 -0.02379 0.04183 0.03263
Sn2 -0.00040 0.00032 0.00035
Sn3 -0.00001 -0.00033 -0.00015
Sn4 0.00026 0.00089 0.00018
Sn5 0.00007 0.00011 -0.00027
Sn6 -0.00248 -0.00139 -0.00228
Sn7 0.00244 0.00381 -0.00324
Sn8 0.00081 0.00114 -0.00012

Se2 moved by 0.01338 -0.00678 0.00000; energy -255425.216248
O1 -0.00130 -0.00196 0.00005
O2 0.00763 -0.00941 0.01110
O3 0.00336 -0.00165 0.00087
O4 0.00189 -0.00005 0.00302
Si1 0.00005 0.00008 0.00055
Si2 0.00039 0.00003 -0.00043
Si3 -0.00137 0.00266 0.00136
Si4 -0.00002 0.00028 0.00025
Si5 0.09188 -0.04376 0.04061
Si6 -0.00075 0.00121 -0.00038
Si7 -0.00260 -0.00092 -0.00091
Si8 0.00295 0.00392 -0.00188
Si9 -0.00053 -0.00021 0.00048
Si10 -0.00275 0.00590 -0.00601
Si11 -0.00023 0.00031 0.00064
Si12 -0.00001 -0.00098 -0.00062
Se1 -0.00002 0.00003 0.00038
Se2 -0.15896 0.10730 -0.00611
Se3 -0.00066 -0.00038 -0.00065
Se4 0.00151 0.00028 -0.00004
Se5 -0.00259 -0.00237 0.00013
Se6 0.00050 0.00043 -0.00021
Se7 -0.00041 -0.00016 -0.00012
Se8 0.00020 -0.00026 -0.00009
Se9 -0.00024 -0.00010 -0.00020
Se10 0.00231 -0.00244 -0.00231
Se11 0.00023 0.00000 0.00045
Se12 0.00012 -0.00003 -0.00004
Se13 0.00075 -0.00026 0.00042
Se14 0.01085 -0.01000 -0.00833
Se15 0.00015 -0.00002 -0.00025
Se16 0.00018 -0.00041 -0.00005
Se17 -0.00002 -0.00006 0.00034
Se18 0.00004 -0.00025 -0.00013
Se19 0.00312 -0.00016 -0.00138
Se20 0.00018 -0.00002 -0.00042
Se21 0.00521 0.00360 0.00004
Se22 0.00116 -0.00075 0.00030
Se23 -0.00024 0.00036 -0.00006
Se24 0.00015 -0.00075 -0.00061
Se25 -0.00058 -0.00062 0.00055
Se26 0.00000 0.00070 -0.00053
Se27 0.00037 -0.00020 0.00005
Se28 -0.00027 -0.00040 -0.00022
Se29 0.00239 -0.00567 0.00037
Se30 0.01147 0.00288 0.00213
Se31 0.00018 -0.00027 -0.00102
Se32 -0.00035 -0.00003 -0.00032
Se33 0.00022 -0.00005 -0.00024
Se34 -0.00006 0.00013 -0.00037
Se35 0.00008 0.00019 -0.00069
Se36 0.00024 -0.00015 -0.00011
Sn1 0.02365 -0.04309 -0.03392
Sn2 0.00035 -0.00042 0.00066
Sn3 -0.00054 0.00071 0.00072
Sn4 -0.00085 -0.00052 -0.00036
Sn5 0.00060 0.00021 0.00034
Sn6 0.00298 0.00176 0.00159
Sn7 -0.00236 -0.00383 0.00207
Sn8 0.00039 -0.00039 -0.00043

Se2 moved by 0.00008 0.00000 -0.01500; energy -255425.216888
O1 -0.00016 0.00033 -0.00177
O2 -0.00874 0.00677 -0.00464
O3 -0.00089 0.00228 0.00126
O4 0.00075 -0.00093 -0.00028
Si1 -0.00013 0.00011 0.00091
Si2 0.00009 0.00001 -0.00023
Si3 -0.00270 -0.00038 0.00213
Si4 0.00028 0.00031 0.00048
Si5 -0.04451 0.01272 -0.03997
Si6 0.00050 0.00096 0.00042
Si7 -0.00075 -0.00258 -0.00261
Si8 -0.00034 -0.00084 0.00331
Si9 -0.00090 -0.00011 0.00022
Si10 0.00150 -0.00075 0.00195
Si11 -0.00040 0.00033 0.00096
Si12 -0.00022 -0.00006 0.00130
Se1 0.00008 0.00003 0.00025
Se2 0.02870 0.03824 0.10556
Se3 -0.00069 -0.00042 -0.00084
Se4 0.00057 -0.00015 -0.00026
Se5 -0.00100 -0.00120 -0.00050
Se6 0.00083 0.00016 -0.00022
Se7 -0.00043 -0.00032 -0.00009
Se8 0.00012 -0.00019 -0.00043
Se9 -0.00024 -0.00011 -0.00035
Se10 0.00289 -0.00394 -0.00254
Se11 0.00029 0.00008 0.00024
Se12 0.00010 -0.00004 -0.00015
Se13 -0.00007 0.00107 0.00013
Se14 0.00889 -0.00742 -0.00466
Se15 0.00016 0.00013 -0.00027
Se16 0.00048 -0.00027 -0.00027
Se17 -0.00012 0.00032 -0.00003
Se18 -0.00031 -0.00027 -0.00051
Se19 0.00371 -0.00060 -0.00097
Se20 0.00025 -0.00005 -0.00050
Se21 0.00045 0.00021 0.00070
Se22 0.00107 -0.00063 -0.00017
Se23 -0.00009 0.00038 -0.00022
Se24 0.00002 -0.00038 -0.00035
Se25 -0.00048 -0.00024 -0.00136
Se26 -0.00030 0.00003 0.00013
Se27 0.00027 -0.00017 0.00026
Se28 -0.00018 -0.00050 -0.00039
Se29 -0.00266 0.00376 0.00009
Se30 -0.00750 -0.00101 0.00168
Se31 0.00010 -0.00013 -0.00091
Se32 -0.00028 -0.00017 -0.00061
Se33 -0.00008 -0.00078 -0.00285
Se34 -0.00023 -0.00003 -0.00065
Se35 0.00019 0.00011 -0.00079
Se36 0.00015 -0.00007 -0.00022
Sn1 0.01898 -0.04528 -0.05328
Sn2 0.00004 0.00000 0.00125
Sn3 -0.00017 0.00046 0.00105
Sn4 -0.00019 0.00001 0.00066
Sn5 0.00056 0.00022 0.00068
Sn6 0.00195 -0.00018 0.00162
Sn7 -0.00005 0.00073 -0.00358
Sn8 0.00085 0.00046 0.00021

Se2 moved by -0.00008 0.00000 0.01500; energy -255425.216899
O1 -0.00027 0.00139 0.00041
O2 0.00665 -0.00723 0.00299
O3 0.00130 -0.00048 0.00006
O4 0.00127 0.00035 0.00188
Si1 0.00054 0.00020 -0.00029
Si2 0.00001 0.00031 -0.00121
Si3 0.00206 0.00015 -0.00143
Si4 -0.00025 0.00021 -0.00064
Si5 0.04395 -0.01328 0.03986
Si6 -0.00036 -0.00018 -0.00124
Si7 0.00136 0.00219 0.00221
Si8 0.00021 0.00139 -0.00197
Si9 0.00054 0.00039 -0.00071
Si10 -0.00143 0.00078 -0.00190
Si11 0.00026 0.00049 -0.00016
Si12 0.00000 -0.00060 -0.00058
Se1 -0.00004 0.00000 0.00077
Se2 -0.02830 -0.03683 -0.10473
Se3 -0.00074 -0.00015 0.00002
Se4 0.00005 -0.00024 0.00065
Se5 0.00069 0.00119 0.00116
Se6 0.00036 0.00012 -0.00012
Se7 -0.00034 -0.00014 0.00021
Se8 0.00016 -0.00056 0.00019
Se9 -0.00033 -0.00004 0.00011
Se10 -0.00236 0.00320 0.00250
Se11 0.00048 -0.00028 0.00103
Se12 -0.00015 -0.00006 0.00039
Se13 0.00042 -0.00034 0.00009
Se14 -0.01084 0.00619 0.00444
Se15 -0.00015 -0.00016 0.00044
Se16 -0.00072 0.00008 0.00101
Se17 -0.00052 0.00020 0.00086
Se18 -0.00009 0.00008 0.00016
Se19 -0.00290 0.00121 0.00013
Se20 0.00011 -0.00001 -0.00018
Se21 -0.00053 -0.00022 -0.00094
Se22 0.00117 -0.00080 0.00058
Se23 -0.00015 0.00034 0.00008
Se24 -0.00006 0.00024 0.00032
Se25 -0.00036 0.00002 0.00006
Se26 -0.00021 -0.00052 -0.00052
Se27 0.00019 -0.00019 0.00011
Se28 -0.00031 -0.00015 0.00051
Se29 0.00285 -0.00442 -0.00015
Se30 0.00630 0.00133 -0.00120
Se31 0.00016 0.00013 0.00028
Se32 -0.00035 0.00010 0.00014
Se33 0.00136 0.00042 0.00382
Se34 -0.00004 0.00001 -0.00029
Se35 -0.00005 -0.00008 -0.00021
Se36 0.00028 -0.00034 0.00056
Sn1 -0.01913 0.04426 0.05339
Sn2 -0.00010 -0.00010 -0.00026
Sn3 -0.00037 -0.00008 -0.00049
Sn4 -0.00038 0.00040 -0.00086
Sn5 0.00010 0.00010 -0.00063
Sn6 -0.00145 0.00046 -0.00241
Sn7 0.00014 -0.00076 0.00245
Sn8 0.00034 0.00030 -0.00078

Se3 moved by 0.00000 -0.01500 0.00000; energy -255425.217047
O1 -0.00020 0.00091 -0.00083
O2 -0.00106 -0.00010 -0.00117
O3 0.00015 0.00103 0.00045
O4 0.00099 -0.00023 0.00063
Si1 0.02315 -0.03433 -0.03898
Si2 -0.00194 0.00152 -0.00303
Si3 -0.00029 -0.00015 0.00062
Si4 -0.00087 0.00304 0.00485
Si5 -0.00001 -0.00037 0.00003
Si6 -0.00039 0.00052 0.00018
Si7 -0.00002 -0.00043 0.00055
Si8 -0.00023 0.00037 0.00123
Si9 -0.00128 0.00012 0.00007
Si10 0.00021 -0.00017 0.00044
Si11 0.00309 0.00350 0.00306
Si12 -0.00002 -0.00010 0.00069
Se1 -0.00344 -0.00636 -0.00686
Se2 0.00034 -0.00015 0.00023
Se3 0.01449 0.08480 0.07438
Se4 0.00033 -0.00011 -0.00007
Se5 -0.00016 -0.00014 0.00026
Se6 0.00042 0.00007 -0.00027
Se7 0.00008 -0.00045 0.00028
Se8 -0.00091 0.00195 0.00147
Se9 0.00577 -0.00598 -0.01099
Se10 0.00031 -0.00041 -0.00021
Se11 0.00044 -0.00139 0.00205
Se12 -0.00650 -0.00467 -0.00425
Se13 0.00015 0.00033 -0.00002
Se14 -0.00094 -0.00074 -0.00033
Se15 -0.00007 0.00001 0.00020
Se16 -0.00020 -0.00015 0.00016
Se17 -0.00028 0.00020 0.00044
Se18 -0.00001 -0.00045 -0.00078
Se19 0.00058 0.00043 -0.00060
Se20 -0.00325 -0.00084 0.00070
Se21 0.00001 -0.00009 -0.00049
Se22 0.00140 0.00006 0.00045
Se23 0.00186 -0.00068 -0.00044
Se24 0.00021 0.00001 -0.00034
Se25 -0.00039 -0.00016 -0.00093
Se26 -0.00024 -0.00057 -0.00099
Se27 0.00129 -0.00008 -0.00057
Se28 -0.00041 -0.00064 0.00048
Se29 0.00009 -0.00017 -0.00038
Se30 -0.00062 0.00018 0.00007
Se31 0.00016 -0.00317 -0.00230
Se32 -0.00086 -0.00010 -0.00016
Se33 0.00095 -0.00054 0.00025
Se34 0.00024 -0.00043 0.00014
Se35 0.00132 -0.00147 0.00065
Se36 0.00096 -0.00474 0.00073
Sn1 -0.00059 0.00030 0.00087
Sn2 0.00009 -0.00005 0.00019
Sn3 -0.03640 -0.02977 -0.01870
Sn4 -0.00016 0.00003 -0.00014
Sn5 0.00183 0.00012 -0.00323
Sn6 0.00033 0.00003 0.00027
Sn7 0.00024 0.00000 -0.00006
Sn8 0.00024 0.00086 0.00006

Se3 moved by 0.00000 0.01500 0.00000; energy -255425.217038
O1 -0.00022 0.00084 -0.00051
O2 -0.00096 -0.00046 -0.00051
O3 0.00025 0.00078 0.00087
O4 0.00103 -0.00034 0.00096
Si1 -0.02212 0.03448 0.03819
Si2 0.00208 -0.00121 0.00161
Si3 -0.00031 -0.00009 0.00005
Si4 0.00094 -0.00251 -0.00501
Si5 0.00016 -0.00036 -0.00058
Si6 0.00053 0.00027 -0.00098
Si7 0.00063 0.00005 -0.00094
Si8 0.00010 0.00016 0.00012
Si9 0.00087 0.00017 -0.00059
Si10 -0.00014 0.00015 -0.00038
Si11 -0.00324 -0.00271 -0.00229
Si12 -0.00020 -0.00054 0.00002
Se1 0.00344 0.00629 0.00770
Se2 0.00021 0.00000 0.00050
Se3 -0.01785 -0.08542 -0.07453
Se4 0.00029 -0.00027 0.00046
Se5 -0.00015 0.00012 0.00039
Se6 0.00076 0.00021 -0.00006
Se7 -0.00086 0.00000 -0.00016
Se8 0.00115 -0.00269 -0.00163
Se9 -0.00624 0.00578 0.01068
Se10 0.00025 -0.00020 0.00023
Se11 0.00032 0.00116 -0.00078
Se12 0.00658 0.00466 0.00449
Se13 0.00020 0.00040 0.00024
Se14 -0.00091 -0.00055 0.00010
Se15 0.00008 -0.00004 -0.00003
Se16 -0.00003 -0.00005 0.00058
Se17 -0.00036 0.00032 0.00038
Se18 -0.00038 0.00027 0.00043
Se19 0.00015 0.00017 -0.00021
Se20 0.00357 0.00075 -0.00136
Se21 -0.00007 0.00010 0.00026
Se22 0.00086 -0.00148 -0.00002
Se23 -0.00214 0.00142 0.00032
Se24 -0.00024 -0.00015 0.00029
Se25 -0.00045 -0.00007 -0.00037
Se26 -0.00028 0.00008 0.00060
Se27 -0.00082 -0.00028 0.00092
Se28 -0.00008 -0.00003 -0.00037
Se29 0.00003 -0.00042 0.00033
Se30 -0.00056 0.00015 0.00038
Se31 0.00008 0.00328 0.00176
Se32 0.00023 0.00003 -0.00031
Se33 0.00032 0.00017 0.00065
Se34 -0.00051 0.00041 -0.00106
Se35 -0.00117 0.00152 -0.00167
Se36 -0.00051 0.00433 -0.00038
Sn1 -0.00054 0.00042 -0.00020
Sn2 -0.00015 -0.00006 0.00080
Sn3 0.03704 0.03034 0.02016
Sn4 -0.00043 0.00040 -0.00009
Sn5 -0.00119 0.00016 0.00329
Sn6 0.00016 0.00023 -0.00101
Sn7 -0.00012 -0.00001 -0.00108
Sn8 0.00094 -0.00011 -0.00063

Se3 moved by -0.01338 0.00678 0.00000; energy -255425.216796
O1 -0.00025 0.00077 -0.00076
O2 -0.00102 -0.00030 -0.00083
O3 0.00037 0.00067 0.00075
O4 0.00133 -0.00037 0.00031
Si1 -0.05423 0.03981 0.06358
Si2 0.00420 -0.00111 0.00100
Si3 -0.00030 -0.00011 0.00042
Si4 0.00026 -0.00030 -0.00632
Si5 0.00015 -0.00046 -0.00031
Si6 0.00092 -0.00003 -0.00106
Si7 0.00052 0.00002 -0.00084
Si8 -0.00019 0.00024 0.00039
Si9 0.00188 0.00116 -0.00088
Si10 -0.00011 0.00033 0.00025
Si11 -0.00021 -0.00203 0.00280
Si12 -0.00172 -0.00172 0.00217
Se1 -0.00144 -0.00546 -0.00449
Se2 0.00020 -0.00004 0.00045
Se3 0.12041 -0.02419 -0.05382
Se4 0.00027 -0.00025 0.00046
Se5 -0.00011 0.00021 0.00026
Se6 0.00080 0.00045 -0.00018
Se7 -0.00127 0.00006 -0.00002
Se8 0.00092 -0.00101 0.00298
Se9 -0.00709 0.00816 0.01335
Se10 0.00019 -0.00027 -0.00002
Se11 -0.00067 0.00005 0.00050
Se12 -0.00046 -0.00098 -0.00144
Se13 0.00018 0.00027 0.00034
Se14 -0.00105 -0.00052 -0.00009
Se15 0.00016 0.00006 -0.00019
Se16 0.00004 -0.00006 0.00064
Se17 -0.00038 0.00034 0.00031
Se18 -0.00069 0.00063 0.00105
Se19 0.00019 0.00020 -0.00040
Se20 -0.00325 -0.00049 0.00003
Se21 -0.00008 0.00008 0.00017
Se22 -0.00021 -0.00138 -0.00245
Se23 -0.00284 0.00128 0.00092
Se24 -0.00029 0.00006 0.00011
Se25 -0.00017 -0.00006 -0.00059
Se26 -0.00027 0.00007 0.00056
Se27 -0.00079 -0.00070 0.00095
Se28 -0.00060 -0.00054 0.00001
Se29 0.00007 -0.00038 0.00020
Se30 -0.00054 0.00017 0.00027
Se31 0.00019 0.00551 0.00371
Se32 -0.00043 -0.00009 -0.00064
Se33 -0.00053 -0.00031 0.00006
Se34 -0.00017 0.00074 -0.00139
Se35 -0.00145 0.00117 -0.00171
Se36 -0.00172 0.00231 -0.00005
Sn1 -0.00040 0.00052 0.00004
Sn2 0.00018 0.00003 0.00080
Sn3 -0.05133 -0.02381 -0.01811
Sn4 -0.00210 0.00078 -0.00007
Sn5 0.00290 0.00106 -0.00115
Sn6 0.00091 -0.00024 -0.00060
Sn7 -0.00010 0.00010 -0.00094
Sn8 0.00123 -0.00013 -0.00048

Se3 moved by 0.01338 -0.00678 0.00000; energy -255425.216776
O1 -0.00018 0.00098 -0.00059
O2 -0.00101 -0.00025 -0.00087
O3 0.00003 0.00114 0.00057
O4 0.00068 -0.00021 0.00127
Si1 0.05511 -0.04043 -0.06573
Si2 -0.00406 0.00145 -0.00244
Si3 -0.00031 -0.00012 0.00025
Si4 -0.00022 0.00081 0.00619
Si5 0.00000 -0.00026 -0.00023
Si6 -0.00078 0.00082 0.00026
Si7 0.00008 -0.00040 0.00046
Si8 0.00006 0.00029 0.00097
Si9 -0.00224 -0.00088 0.00035
Si10 0.00019 -0.00035 -0.00017
Si11 0.00009 0.00284 -0.00199
Si12 0.00151 0.00108 -0.00144
Se1 0.00150 0.00544 0.00550
Se2 0.00036 -0.00011 0.00028
Se3 -0.12268 0.02391 0.05562
Se4 0.00036 -0.00014 -0.00008
Se5 -0.00019 -0.00023 0.00038
Se6 0.00038 -0.00018 -0.00015
Se7 0.00049 -0.00053 0.00013
Se8 -0.00066 0.00026 -0.00322
Se9 0.00675 -0.00856 -0.01385
Se10 0.00037 -0.00035 0.00003
Se11 0.00144 -0.00025 0.00078
Se12 0.00039 0.00089 0.00164
Se13 0.00017 0.00046 -0.00012
Se14 -0.00080 -0.00077 -0.00014
Se15 -0.00014 -0.00009 0.00036
Se16 -0.00027 -0.00014 0.00010
Se17 -0.00026 0.00017 0.00051
Se18 0.00030 -0.00083 -0.00141
Se19 0.00054 0.00041 -0.00041
Se20 0.00355 0.00041 -0.00070
Se21 0.00002 -0.00008 -0.00041
Se22 0.00248 -0.00005 0.00291
Se23 0.00255 -0.00053 -0.00103
Se24 0.00025 -0.00020 -0.00016
Se25 -0.00067 -0.00018 -0.00072
Se26 -0.00025 -0.00056 -0.00096
Se27 0.00126 0.00034 -0.00058
Se28 0.00011 -0.00011 0.00012
Se29 0.00005 -0.00021 -0.00025
Se30 -0.00064 0.00016 0.00017
Se31 0.00009 -0.00550 -0.00428
Se32 -0.00020 0.00002 0.00018
Se33 0.00178 -0.00006 0.00083
Se34 -0.00010 -0.00075 0.00044
Se35 0.00157 -0.00112 0.00068
Se36 0.00219 -0.00278 0.00039
Sn1 -0.00073 0.00020 0.00065
Sn2 -0.00025 -0.00015 0.00021
Sn3 0.05092 0.02509 0.01905
Sn4 0.00153 -0.00036 -0.00012
Sn5 -0.00225 -0.00069 0.00117
Sn6 -0.00041 0.00049 -0.00013
Sn7 0.00021 -0.00012 -0.00019
Sn8 -0.00005 0.00089 -0.00007

Se3 moved by 0.00008 0.00000 -0.01500; energy -255425.216672
O1 -0.00044 0.00053 -0.00123
O2 -0.00122 0.00039 -0.00233
O3 0.00025 0.00117 -0.00021
O4 0.00061 -0.00094 -0.00086
Si1 0.04925 -0.04394 -0.08675
Si2 -0.00219 0.00304 -0.00386
Si3 -0.00050 0.00072 0.00077
Si4 -0.00059 0.00171 0.00184
Si5 -0.00024 -0.00021 0.00114
Si6 -0.00044 -0.00031 -0.00004
Si7 -0.00109 -0.00068 0.00208
Si8 -0.00061 0.00022 0.00203
Si9 0.00061 0.00006 -0.00028
Si10 0.00082 -0.00004 0.00211
Si11 0.00177 0.00085 -0.00099
Si12 0.00024 -0.00064 0.00257
Se1 -0.00370 -0.00700 -0.00504
Se2 0.00042 -0.00032 -0.00006
Se3 -0.02707 0.07545 0.13558
Se4 0.00040 0.00010 -0.00030
Se5 -0.00011 0.00012 -0.00025
Se6 0.00016 0.00070 -0.00032
Se7 0.00019 -0.00083 0.00022
Se8 0.00402 -0.00050 -0.01229
Se9 0.00254 -0.00338 -0.00374
Se10 0.00022 -0.00061 -0.00055
Se11 0.00097 -0.00108 0.00232
Se12 0.00006 0.00031 0.00087
Se13 0.00047 0.00041 -0.00052
Se14 -0.00100 -0.00108 -0.00076
Se15 -0.00008 -0.00007 0.00033
Se16 0.00002 0.00064 0.00013
Se17 0.00030 -0.00001 0.00016
Se18 -0.00021 -0.00007 -0.00002
Se19 0.00078 0.00046 -0.00094
Se20 -0.00006 0.00013 0.00066
Se21 0.00018 -0.00034 -0.00129
Se22 -0.00087 -0.00115 -0.00188
Se23 0.00237 -0.00054 -0.00080
Se24 0.00012 0.00031 -0.00049
Se25 -0.00079 -0.00027 -0.00152
Se26 -0.00014 0.00002 -0.00217
Se27 0.00050 -0.00034 0.00044
Se28 -0.00076 -0.00026 0.00076
Se29 0.00012 0.00009 -0.00087
Se30 -0.00058 0.00024 -0.00021
Se31 0.00019 -0.00580 -0.00305
Se32 -0.00033 0.00055 0.00063
Se33 0.00011 0.00001 -0.00024
Se34 -0.00033 0.00178 -0.00376
Se35 -0.00273 0.00262 -0.00245
Se36 0.00063 -0.00143 0.00036
Sn1 -0.00036 0.00038 0.00184
Sn2 -0.00040 -0.00182 0.00019
Sn3 -0.02544 -0.01858 -0.01936
Sn4 0.00385 -0.00280 0.00278
Sn5 0.00018 0.00194 -0.00314
Sn6 0.00052 -0.00007 0.00081
Sn7 0.00012 0.00002 0.00099
Sn8 -0.00072 0.00014 0.00094

Se3 moved by -0.00008 0.00000 0.01500; energy -255425.216682
O1 0.00002 0.00122 -0.00011
O2 -0.00080 -0.00095 0.00065
O3 0.00015 0.00063 0.00154
O4 0.00141 0.00037 0.00246
Si1 -0.04592 0.04094 0.08294
Si2 0.00230 -0.00276 0.00248
Si3 -0.00011 -0.00097 -0.00010
Si4 0.00061 -0.00119 -0.00203
Si5 0.00040 -0.00052 -0.00169
Si6 0.00059 0.00108 -0.00079
Si7 0.00171 0.00030 -0.00248
Si8 0.00048 0.00031 -0.00068
Si9 -0.00098 0.00023 -0.00023
Si10 -0.00075 0.00001 -0.00205
Si11 -0.00194 0.00000 0.00181
Si12 -0.00045 0.00000 -0.00186
Se1 0.00366 0.00691 0.00584
Se2 0.00014 0.00017 0.00079
Se3 0.02180 -0.07333 -0.13192
Se4 0.00022 -0.00048 0.00069
Se5 -0.00019 -0.00015 0.00090
Se6 0.00104 -0.00043 -0.00001
Se7 -0.00097 0.00038 -0.00010
Se8 -0.00361 -0.00029 0.01184
Se9 -0.00310 0.00324 0.00356
Se10 0.00034 0.00000 0.00056
Se11 -0.00020 0.00090 -0.00106
Se12 -0.00010 -0.00041 -0.00066
Se13 -0.00012 0.00032 0.00074
Se14 -0.00084 -0.00022 0.00054
Se15 0.00008 0.00004 -0.00016
Se16 -0.00025 -0.00083 0.00061
Se17 -0.00095 0.00053 0.00067
Se18 -0.00018 -0.00011 -0.00033
Se19 -0.00005 0.00014 0.00013
Se20 0.00049 -0.00018 -0.00136
Se21 -0.00025 0.00035 0.00106
Se22 0.00317 -0.00027 0.00234
Se23 -0.00265 0.00128 0.00066
Se24 -0.00016 -0.00044 0.00045
Se25 -0.00006 0.00005 0.00022
Se26 -0.00038 -0.00053 0.00179
Se27 -0.00004 -0.00001 -0.00006
Se28 0.00027 -0.00040 -0.00064
Se29 0.00000 -0.00069 0.00082
Se30 -0.00060 0.00009 0.00066
Se31 0.00005 0.00595 0.00255
Se32 -0.00030 -0.00063 -0.00111
Se33 0.00116 -0.00039 0.00115
Se34 0.00007 -0.00186 0.00291
Se35 0.00283 -0.00253 0.00143
Se36 -0.00021 0.00102 -0.00002
Sn1 -0.00077 0.00034 -0.00117
Sn2 0.00035 0.00174 0.00081
Sn3 0.02565 0.01953 0.02003
Sn4 -0.00438 0.00318 -0.00298
Sn5 0.00046 -0.00165 0.00320
Sn6 -0.00005 0.00034 -0.00156
Sn7 -0.00001 -0.00003 -0.00213
Sn8 0.00193 0.00062 -0.00150

Se4 moved by 0.00000 -0.01500 0.00000; energy -255425.217148
O1 -0.00019 0.00096 -0.00050
O2 -0.00152 -0.00073 -0.00111
O3 0.00032 0.00080 0.00073
O4 0.00092 -0.00029 0.00142
Si1 0.00065 0.00030 -0.00032
Si2 0.00028 0.00017 -0.00110
Si3 0.00005 -0.00085 -0.00018
Si4 -0.00054 0.00002 -0.00032
Si5 0.00197 0.00140 0.00166
Si6 -0.02586 -0.03452 0.03733
Si7 0.00003 0.00020 -0.00012
Si8 -0.00289 0.00365 -0.00116
Si9 0.00059 0.00029 -0.00067
Si10 0.00001 0.00038 -0.00030
Si11 0.00001 0.00050 -0.00007
Si12 0.00001 -0.00036 -0.00044
Se1 -0.00022 0.00010 0.00081
Se2 -0.00062 -0.00080 0.00041
Se3 -0.00073 -0.00021 -0.00012
Se4 -0.00585 0.07124 -0.06812
Se5 0.00314 -0.00107 -0.00077
Se6 0.00058 0.00033 0.00008
Se7 -0.00037 -0.00013 0.00028
Se8 0.00004 -0.00057 0.00040
Se9 -0.00011 -0.00011 0.00007
Se10 -0.00025 0.00023 0.00030
Se11 0.00041 -0.00018 0.00091
Se12 -0.00001 -0.00010 0.00028
Se13 0.00639 -0.00370 0.00371
Se14 -0.00118 -0.00161 -0.00125
Se15 -0.00018 -0.00002 0.00071
Se16 -0.00637 -0.00629 0.00900
Se17 -0.00047 0.00026 0.00060
Se18 0.00050 0.00193 -0.00099
Se19 0.00036 0.00014 -0.00050
Se20 0.00013 -0.00012 -0.00033
Se21 -0.00090 0.00073 -0.00113
Se22 0.00115 -0.00082 0.00050
Se23 -0.00022 0.00033 0.00012
Se24 0.00272 -0.00627 0.00637
Se25 0.00015 -0.00306 -0.00122
Se26 -0.00021 -0.00030 -0.00019
Se27 -0.00076 -0.00209 -0.00201
Se28 -0.00044 -0.00072 0.00032
Se29 0.00035 -0.00035 -0.00022
Se30 0.00043 -0.00251 0.00187
Se31 0.00009 0.00000 -0.00014
Se32 -0.00031 0.00004 0.00007
Se33 0.00072 -0.00026 -0.00014
Se34 -0.00011 -0.00004 -0.00033
Se35 -0.00082 0.00005 -0.00004
Se36 0.00024 -0.00026 0.00037
Sn1 -0.00013 0.00088 0.00069
Sn2 -0.00020 -0.00009 -0.00016
Sn3 -0.00044 0.00021 -0.00022
Sn4 0.00054 0.00304 -0.00402
Sn5 0.00023 -0.00008 -0.00057
Sn6 -0.00106 0.00012 0.00301
Sn7 0.02957 -0.02009 0.01749
Sn8 0.00037 0.00030 -0.00073

Se4 moved by 0.00000 0.01500 0.00000; energy -255425.217145
O1 -0.00023 0.00078 -0.00085
O2 -0.00049 0.00019 -0.00059
O3 0.00008 0.00102 0.00060
O4 0.00110 -0.00027 0.00015
Si1 -0.00024 0.00002 0.00093
Si2 -0.00018 0.00014 -0.00034
Si3 -0.00067 0.00062 0.00086
Si4 0.00060 0.00051 0.00020
Si5 -0.00187 -0.00214 -0.00223
Si6 0.02522 0.03505 -0.03666
Si7 0.00058 -0.00058 -0.00027
Si8 0.00277 -0.00310 0.00255
Si9 -0.00091 -0.00001 0.00017
Si10 0.00006 -0.00043 0.00037
Si11 -0.00016 0.00032 0.00088
Si12 -0.00024 -0.00030 0.00118
Se1 0.00025 -0.00007 0.00021
Se2 0.00120 0.00067 0.00032
Se3 -0.00069 -0.00037 -0.00070
Se4 0.00800 -0.07114 0.06747
Se5 -0.00343 0.00103 0.00140
Se6 0.00060 -0.00005 -0.00042
Se7 -0.00039 -0.00033 -0.00017
Se8 0.00023 -0.00018 -0.00063
Se9 -0.00047 -0.00005 -0.00031
Se10 0.00081 -0.00086 -0.00028
Se11 0.00035 -0.00002 0.00036
Se12 -0.00004 0.00000 -0.00004
Se13 -0.00615 0.00449 -0.00348
Se14 -0.00067 0.00031 0.00103
Se15 0.00020 0.00000 -0.00055
Se16 0.00605 0.00606 -0.00819
Se17 -0.00018 0.00026 0.00022
Se18 -0.00086 -0.00210 0.00058
Se19 0.00037 0.00048 -0.00030
Se20 0.00022 0.00006 -0.00035
Se21 0.00083 -0.00074 0.00089
Se22 0.00109 -0.00061 -0.00009
Se23 -0.00003 0.00039 -0.00025
Se24 -0.00271 0.00601 -0.00626
Se25 -0.00101 0.00283 -0.00009
Se26 -0.00031 -0.00019 -0.00020
Se27 0.00121 0.00174 0.00241
Se28 -0.00006 0.00006 -0.00021
Se29 -0.00023 -0.00024 0.00017
Se30 -0.00163 0.00293 -0.00150
Se31 0.00017 0.00000 -0.00050
Se32 -0.00032 -0.00012 -0.00055
Se33 0.00054 -0.00013 0.00104
Se34 -0.00015 0.00002 -0.00060
Se35 0.00096 -0.00001 -0.00095
Se36 0.00018 -0.00015 -0.00003
Sn1 -0.00100 -0.00017 0.00000
Sn2 0.00014 -0.00001 0.00117
Sn3 -0.00012 0.00017 0.00079
Sn4 -0.00114 -0.00263 0.00381
Sn5 0.00043 0.00041 0.00063
Sn6 0.00156 0.00006 -0.00375
Sn7 -0.03002 0.01993 -0.01921
Sn8 0.00082 0.00046 0.00017

Se4 moved by -0.01338 0.00678 0.00000; energy -255425.216550
O1 -0.00028 0.00067 -0.00066
O2 -0.00145 -0.00073 -0.00054
O3 0.00115 0.00020 0.00035
O4 0.00101 -0.00051 0.00091
Si1 0.00060 0.00030 0.00033
Si2 0.00004 0.00019 -0.00050
Si3 -0.00028 0.00006 0.00047
Si4 -0.00157 -0.00051 -0.00015
Si5 0.00225 -0.00024 -0.00048
Si6 -0.03703 -0.01151 0.02737
Si7 -0.00161 0.00087 0.00186
Si8 0.00259 -0.00017 0.00579
Si9 0.00117 -0.00073 -0.00048
Si10 -0.00025 0.00080 -0.00026
Si11 -0.00035 0.00039 0.00062
Si12 -0.00013 -0.00041 0.00026
Se1 -0.00005 -0.00015 0.00038
Se2 -0.00060 0.00008 0.00057
Se3 -0.00073 -0.00031 -0.00046
Se4 0.14929 -0.03957 0.02403
Se5 -0.00579 0.00176 0.00178
Se6 0.00056 0.00025 -0.00013
Se7 -0.00041 -0.00024 -0.00006
Se8 -0.00042 -0.00075 0.00026
Se9 -0.00016 0.00004 -0.00012
Se10 0.00017 -0.00045 -0.00005
Se11 0.00023 -0.00010 0.00047
Se12 -0.00006 0.00005 0.00018
Se13 -0.00681 0.00507 -0.00588
Se14 -0.00178 0.00007 0.00085
Se15 -0.00011 0.00001 -0.00008
Se16 -0.00217 -0.00366 0.00457
Se17 -0.00038 0.00024 0.00029
Se18 -0.00008 -0.00162 0.00337
Se19 0.00023 -0.00037 -0.00088
Se20 0.00020 -0.00016 -0.00045
Se21 -0.00164 -0.00035 -0.00298
Se22 0.00113 -0.00069 0.00019
Se23 -0.00011 0.00037 -0.00012
Se24 -0.00294 0.01096 -0.00968
Se25 -0.00295 0.00099 -0.00132
Se26 -0.00012 0.00004 -0.00058
Se27 0.00000 0.00000 0.00019
Se28 -0.00120 0.00015 -0.00066
Se29 -0.00029 -0.00026 -0.00044
Se30 0.00012 -0.00175 0.00225
Se31 0.00015 -0.00002 -0.00041
Se32 -0.00028 -0.00008 -0.00036
Se33 0.00023 0.00032 0.00070
Se34 -0.00013 0.00005 -0.00049
Se35 -0.00016 0.00034 -0.00040
Se36 0.00051 -0.00016 0.00002
Sn1 0.00016 0.00040 0.00029
Sn2 0.00007 -0.00021 0.00071
Sn3 -0.00028 0.00013 0.00043
Sn4 -0.00110 -0.00087 -0.00246
Sn5 0.00118 0.00059 0.00036
Sn6 0.00354 -0.00147 -0.00414
Sn7 -0.09353 0.04254 -0.04464
Sn8 0.00065 0.00012 0.00002

Se4 moved by 0.01338 -0.00678 0.00000; energy -255425.216582
O1 -0.00014 0.00108 -0.00069
O2 -0.00058 0.00017 -0.00115
O3 -0.00075 0.00161 0.00097
O4 0.00101 -0.00007 0.00067
Si1 -0.00020 0.00003 0.00029
Si2 0.00005 0.00012 -0.00093
Si3 -0.00033 -0.00029 0.00021
Si4 0.00163 0.00105 0.00002
Si5 -0.00207 -0.00051 -0.00007
Si6 0.03761 0.01215 -0.02831
Si7 0.00219 -0.00124 -0.00221
Si8 -0.00262 0.00066 -0.00435
Si9 -0.00153 0.00101 -0.00005
Si10 0.00032 -0.00082 0.00034
Si11 0.00020 0.00043 0.00020
Si12 -0.00010 -0.00025 0.00048
Se1 0.00009 0.00018 0.00064
Se2 0.00116 -0.00021 0.00015
Se3 -0.00069 -0.00027 -0.00036
Se4 -0.14495 0.03720 -0.02029
Se5 0.00560 -0.00185 -0.00119
Se6 0.00063 0.00003 -0.00021
Se7 -0.00036 -0.00022 0.00018
Se8 0.00071 0.00000 -0.00049
Se9 -0.00042 -0.00021 -0.00013
Se10 0.00039 -0.00017 0.00006
Se11 0.00054 -0.00009 0.00080
Se12 0.00001 -0.00016 0.00006
Se13 0.00685 -0.00411 0.00604
Se14 -0.00007 -0.00136 -0.00106
Se15 0.00012 -0.00004 0.00024
Se16 0.00197 0.00348 -0.00387
Se17 -0.00027 0.00027 0.00053
Se18 -0.00028 0.00143 -0.00375
Se19 0.00051 0.00097 0.00006
Se20 0.00016 0.00010 -0.00024
Se21 0.00151 0.00031 0.00265
Se22 0.00111 -0.00073 0.00022
Se23 -0.00013 0.00035 -0.00001
Se24 0.00292 -0.01117 0.00976
Se25 0.00210 -0.00113 0.00007
Se26 -0.00040 -0.00053 0.00018
Se27 0.00043 -0.00038 0.00016
Se28 0.00070 -0.00081 0.00076
Se29 0.00040 -0.00034 0.00039
Se30 -0.00130 0.00212 -0.00182
Se31 0.00011 0.00002 -0.00023
Se32 -0.00034 0.00001 -0.00012
Se33 0.00104 -0.00070 0.00020
Se34 -0.00014 -0.00008 -0.00044
Se35 0.00030 -0.00031 -0.00060
Se36 -0.00009 -0.00025 0.00032
Sn1 -0.00129 0.00033 0.00039
Sn2 -0.00013 0.00011 0.00029
Sn3 -0.00027 0.00025 0.00014
Sn4 0.00054 0.00121 0.00228
Sn5 -0.00051 -0.00026 -0.00030
Sn6 -0.00306 0.00167 0.00337
Sn7 0.08960 -0.04045 0.04031
Sn8 0.00054 0.00064 -0.00057

Se4 moved by 0.00008 0.00000 -0.01500; energy -255425.216747
O1 0.00021 0.00112 -0.00127
O2 -0.00029 0.00086 -0.00106
O3 0.00097 0.00039 -0.00037
O4 0.00121 -0.00078 -0.00099
Si1 -0.00046 0.00112 0.00051
Si2 -0.00044 0.00002 0.00037
Si3 -0.00070 -0.00025 0.00109
Si4 0.00461 0.00312 0.00295
Si5 -0.00158 -0.00386 -0.00257
Si6 0.04299 0.03815 -0.07045
Si7 -0.00094 0.00113 0.00389
Si8 0.00198 -0.00003 -0.00010
Si9 0.00105 0.00027 -0.00087
Si10 -0.00057 -0.00030 0.00186
Si11 -0.00051 0.00048 0.00169
Si12 -0.00069 -0.00020 0.00229
Se1 0.00010 -0.00032 0.00014
Se2 0.00111 0.00102 -0.00009
Se3 -0.00054 -0.00055 -0.00090
Se4 -0.00821 -0.06690 0.12361
Se5 -0.00040 -0.00003 0.00135
Se6 0.00072 -0.00009 -0.00075
Se7 -0.00044 -0.00048 -0.00064
Se8 0.00003 -0.00064 0.00019
Se9 -0.00027 -0.00131 -0.00071
Se10 0.00083 -0.00063 -0.00100
Se11 0.00026 0.00027 0.00009
Se12 0.00034 -0.00005 -0.00049
Se13 -0.00018 0.00031 0.00072
Se14 -0.00031 0.00013 0.00156
Se15 -0.00006 0.00020 -0.00091
Se16 0.00282 0.00294 -0.00221
Se17 -0.00034 0.00034 -0.00006
Se18 0.00312 0.00076 -0.01121
Se19 0.00026 -0.00068 -0.00093
Se20 0.00024 -0.00018 -0.00072
Se21 -0.00468 -0.00045 -0.00351
Se22 0.00116 -0.00039 -0.00069
Se23 0.00001 0.00038 -0.00052
Se24 -0.00272 0.00716 -0.00526
Se25 -0.00144 0.00063 -0.00080
Se26 -0.00037 0.00029 -0.00121
Se27 -0.00299 -0.00408 -0.00335
Se28 -0.00111 -0.00045 -0.00075
Se29 0.00003 -0.00090 0.00073
Se30 -0.00239 0.00465 -0.00220
Se31 0.00025 -0.00002 -0.00078
Se32 -0.00029 -0.00035 -0.00095
Se33 0.00021 -0.00026 0.00131
Se34 -0.00014 0.00018 -0.00084
Se35 0.00022 0.00015 -0.00019
Se36 -0.00036 -0.00004 -0.00076
Sn1 -0.00070 0.00232 -0.00004
Sn2 0.00038 0.00009 0.00192
Sn3 -0.00037 0.00016 0.00173
Sn4 -0.00124 -0.00133 0.00072
Sn5 0.00094 0.00031 0.00101
Sn6 -0.00005 -0.00210 -0.00415
Sn7 -0.03177 0.01859 -0.02660
Sn8 0.00150 0.00008 0.00116

Se4 moved by -0.00008 0.00000 0.01500; energy -255425.216736
O1 -0.00062 0.00063 -0.00009
O2 -0.00172 -0.00140 -0.00062
O3 -0.00058 0.00142 0.00169
O4 0.00081 0.00021 0.00256
Si1 0.00086 -0.00082 0.00012
Si2 0.00054 0.00030 -0.00180
Si3 0.00009 0.00000 -0.00043
Si4 -0.00464 -0.00265 -0.00311
Si5 0.00171 0.00308 0.00197
Si6 -0.04557 -0.04031 0.07314
Si7 0.00154 -0.00150 -0.00426
Si8 -0.00209 0.00059 0.00146
Si9 -0.00141 0.00003 0.00036
Si10 0.00064 0.00026 -0.00178
Si11 0.00037 0.00034 -0.00088
Si12 0.00046 -0.00045 -0.00155
Se1 -0.00006 0.00036 0.00088
Se2 -0.00052 -0.00114 0.00081
Se3 -0.00088 -0.00002 0.00008
Se4 0.01274 0.06866 -0.12674
Se5 0.00003 0.00003 -0.00068
Se6 0.00047 0.00037 0.00041
Se7 -0.00033 0.00002 0.00076
Se8 0.00024 -0.00011 -0.00044
Se9 -0.00030 0.00117 0.00047
Se10 -0.00026 0.00002 0.00096
Se11 0.00050 -0.00047 0.00118
Se12 -0.00039 -0.00005 0.00072
Se13 0.00051 0.00043 -0.00046
Se14 -0.00153 -0.00141 -0.00176
Se15 0.00007 -0.00023 0.00108
Se16 -0.00304 -0.00312 0.00290
Se17 -0.00031 0.00018 0.00088
Se18 -0.00365 -0.00097 0.01107
Se19 0.00047 0.00129 0.00012
Se20 0.00011 0.00013 0.00003
Se21 0.00452 0.00042 0.00324
Se22 0.00108 -0.00104 0.00110
Se23 -0.00025 0.00034 0.00038
Se24 0.00274 -0.00742 0.00542
Se25 0.00063 -0.00086 -0.00051
Se26 -0.00015 -0.00079 0.00082
Se27 0.00351 0.00384 0.00379
Se28 0.00061 -0.00020 0.00086
Se29 0.00009 0.00030 -0.00077
Se30 0.00119 -0.00419 0.00252
Se31 0.00001 0.00002 0.00014
Se32 -0.00034 0.00027 0.00047
Se33 0.00106 -0.00011 -0.00042
Se34 -0.00012 -0.00021 -0.00009
Se35 -0.00009 -0.00012 -0.00082
Se36 0.00079 -0.00036 0.00111
Sn1 -0.00043 -0.00158 0.00073
Sn2 -0.00044 -0.00019 -0.00093
Sn3 -0.00018 0.00021 -0.00116
Sn4 0.00067 0.00173 -0.00090
Sn5 -0.00027 0.00002 -0.00095
Sn6 0.00054 0.00232 0.00338
Sn7 0.03087 -0.01793 0.02521
Sn8 -0.00030 0.00068 -0.00171

Se5 moved by 0.00000 -0.01500 0.00000; energy -255425.217025
O1 0.00010 0.00086 -0.00111
O2 -0.00123 -0.00057 -0.00244
O3 -0.00033 0.00096 0.00037
O4 0.00079 -0.00052 0.00033
Si1 -0.00005 0.00000 0.00083
Si2 0.00026 -0.00011 -0.00083
Si3 -0.00138 0.00025 0.00140
Si4 0.00032 0.00026 -0.00061
Si5 -0.00086 0.00084 0.00235
Si6 0.00110 0.00002 0.00012
Si7 0.00084 -0.00015 0.00007
Si8 -0.04387 -0.04099 -0.02895
Si9 0.00276 0.00232 -0.00391
Si10 0.00081 -0.00021 0.00129
Si11 0.00004 0.00041 0.00024
Si12 0.00016 -0.00009 0.00070
Se1 0.00028 0.00001 0.00037
Se2 0.00118 -0.00354 -0.00084
Se3 -0.00053 -0.00042 -0.00027
Se4 0.00180 -0.00123 0.00018
Se5 0.07964 0.08738 -0.00844
Se6 0.00056 0.00011 -0.00017
Se7 -0.00061 0.00006 0.00045
Se8 -0.00034 -0.00045 -0.00076
Se9 -0.00039 0.00005 -0.00013
Se10 0.00283 -0.00218 0.00343
Se11 0.00041 -0.00016 0.00047
Se12 -0.00006 -0.00004 0.00016
Se13 0.00036 0.00224 0.00091
Se14 -0.00420 -0.00458 0.00025
Se15 0.00013 -0.00009 -0.00002
Se16 -0.00050 -0.00046 0.00007
Se17 -0.00049 0.00087 -0.00013
Se18 -0.00056 -0.00007 -0.00033
Se19 0.00072 0.00016 -0.00024
Se20 0.00021 -0.00002 -0.00027
Se21 -0.00061 -0.00029 -0.00033
Se22 0.00103 -0.00080 0.00023
Se23 -0.00008 0.00049 -0.00001
Se24 0.00007 0.00093 -0.00044
Se25 -0.00954 -0.00687 -0.00742
Se26 -0.00050 -0.00009 -0.00034
Se27 -0.00001 -0.00044 0.00075
Se28 -0.00022 -0.00031 0.00087
Se29 -0.00627 -0.00703 0.00316
Se30 -0.00099 -0.00039 -0.00019
Se31 0.00008 0.00007 -0.00030
Se32 -0.00029 -0.00004 -0.00022
Se33 -0.00391 -0.00344 0.00634
Se34 -0.00041 -0.00007 -0.00033
Se35 0.00055 -0.00347 -0.00009
Se36 0.00012 -0.00024 0.00043
Sn1 -0.00437 0.00103 -0.00015
Sn2 -0.00012 -0.00005 0.00058
Sn3 -0.00035 0.00014 0.00011
Sn4 0.00396 0.00365 0.00096
Sn5 -0.00017 0.00014 -0.00016
Sn6 -0.02016 -0.02409 0.03406
Sn7 0.00087 0.00033 -0.00169
Sn8 0.00141 -0.00007 -0.00035

Se5 moved by 0.00000 0.01500 0.00000; energy -255425.217022
O1 -0.00052 0.00090 -0.00024
O2 -0.00081 -0.00002 0.00072
O3 0.00072 0.00086 0.00095
O4 0.00122 -0.00006 0.00125
Si1 0.00046 0.00032 -0.00021
Si2 -0.00016 0.00043 -0.00061
Si3 0.00077 -0.00052 -0.00072
Si4 -0.00028 0.00027 0.00044
Si5 0.00098 -0.00152 -0.00288
Si6 -0.00099 0.00075 -0.00092
Si7 -0.00021 -0.00024 -0.00047
Si8 0.04574 0.04213 0.03138
Si9 -0.00309 -0.00203 0.00340
Si10 -0.00072 0.00017 -0.00119
Si11 -0.00018 0.00041 0.00056
Si12 -0.00039 -0.00056 0.00003
Se1 -0.00024 0.00002 0.00066
Se2 -0.00061 0.00329 0.00154
Se3 -0.00089 -0.00016 -0.00054
Se4 -0.00119 0.00087 0.00022
Se5 -0.08112 -0.08787 0.00691
Se6 0.00062 0.00017 -0.00016
Se7 -0.00016 -0.00052 -0.00034
Se8 0.00062 -0.00030 0.00052
Se9 -0.00019 -0.00021 -0.00010
Se10 -0.00232 0.00157 -0.00347
Se11 0.00035 -0.00004 0.00080
Se12 0.00000 -0.00006 0.00009
Se13 -0.00009 -0.00152 -0.00073
Se14 0.00220 0.00318 -0.00048
Se15 -0.00012 0.00007 0.00020
Se16 0.00028 0.00027 0.00067
Se17 -0.00017 -0.00032 0.00100
Se18 0.00017 -0.00012 -0.00002
Se19 0.00001 0.00044 -0.00057
Se20 0.00014 -0.00003 -0.00041
Se21 0.00055 0.00029 0.00010
Se22 0.00121 -0.00063 0.00019
Se23 -0.00017 0.00023 -0.00012
Se24 -0.00009 -0.00108 0.00038
Se25 0.00879 0.00670 0.00621
Se26 -0.00002 -0.00041 -0.00005
Se27 0.00047 0.00008 -0.00037
Se28 -0.00028 -0.00034 -0.00074
Se29 0.00654 0.00655 -0.00326
Se30 -0.00019 0.00072 0.00064
Se31 0.00018 -0.00007 -0.00034
Se32 -0.00033 -0.00004 -0.00025
Se33 0.00516 0.00301 -0.00535
Se34 0.00014 0.00004 -0.00060
Se35 -0.00042 0.00351 -0.00088
Se36 0.00031 -0.00017 -0.00008
Sn1 0.00326 -0.00027 0.00083
Sn2 0.00006 -0.00005 0.00041
Sn3 -0.00020 0.00023 0.00044
Sn4 -0.00455 -0.00325 -0.00112
Sn5 0.00083 0.00018 0.00020
Sn6 0.01987 0.02427 -0.03383
Sn7 -0.00075 -0.00034 0.00052
Sn8 -0.00023 0.00082 -0.00021

Se5 moved by -0.01338 0.00678 0.00000; energy -255425.217291
O1 -0.00035 0.00126 -0.00044
O2 -0.00158 -0.00006 -0.00197
O3 -0.00010 0.00125 0.00108
O4 0.00097 -0.00017 0.00079
Si1 0.00023 0.00002 0.00014
Si2 0.00004 0.00022 -0.00079
Si3 0.00070 -0.00125 -0.00078
Si4 -0.00012 -0.00010 0.00001
Si5 -0.00016 0.00126 0.00205
Si6 0.00201 -0.00075 0.00010
Si7 0.00074 0.00018 -0.00114
Si8 -0.04488 -0.02205 -0.02485
Si9 -0.00135 0.00004 0.00082
Si10 0.00047 -0.00107 0.00013
Si11 -0.00005 0.00045 0.00021
Si12 -0.00030 -0.00028 0.00024
Se1 -0.00011 0.00009 0.00073
Se2 0.00115 -0.00080 0.00017
Se3 -0.00076 -0.00023 -0.00043
Se4 -0.00463 0.00326 -0.00001
Se5 0.07427 0.03142 0.01885
Se6 0.00073 0.00010 -0.00010
Se7 -0.00032 -0.00027 0.00008
Se8 0.00043 -0.00038 -0.00002
Se9 -0.00025 -0.00005 -0.00011
Se10 -0.00034 0.00104 -0.00207
Se11 0.00041 -0.00011 0.00069
Se12 -0.00004 -0.00018 0.00018
Se13 -0.01456 -0.00125 -0.00599
Se14 -0.00401 -0.00444 -0.00050
Se15 -0.00007 0.00013 0.00027
Se16 -0.00047 0.00002 0.00053
Se17 -0.00146 0.00028 0.00317
Se18 -0.00058 0.00068 0.00006
Se19 0.00046 0.00014 -0.00019
Se20 0.00018 -0.00004 -0.00033
Se21 -0.00056 0.00037 0.00078
Se22 0.00117 -0.00073 0.00030
Se23 -0.00014 0.00033 -0.00002
Se24 -0.00250 -0.00024 0.00240
Se25 0.00126 0.00007 -0.00034
Se26 -0.00023 -0.00065 -0.00012
Se27 0.00047 -0.00015 -0.00007
Se28 -0.00016 -0.00039 -0.00014
Se29 -0.00144 -0.00318 0.00075
Se30 -0.00122 -0.00043 0.00000
Se31 0.00009 0.00001 -0.00026
Se32 -0.00032 0.00000 -0.00014
Se33 0.00275 0.00123 -0.00213
Se34 -0.00003 -0.00002 -0.00055
Se35 -0.00030 0.00091 -0.00083
Se36 0.00017 -0.00016 0.00026
Sn1 -0.00064 0.00232 0.00070
Sn2 -0.00010 -0.00007 0.00026
Sn3 -0.00021 0.00027 0.00015
Sn4 -0.00024 -0.00007 -0.00012
Sn5 0.00030 0.00014 -0.00007
Sn6 -0.00895 -0.00688 0.01102
Sn7 0.00425 -0.00181 -0.00248
Sn8 0.00029 0.00078 0.00007

Se5 moved by 0.01338 -0.00678 0.00000; energy -255425.217287
O1 -0.00007 0.00051 -0.00091
O2 -0.00047 -0.00052 0.00025
O3 0.00051 0.00057 0.00024
O4 0.00105 -0.00040 0.00078
Si1 0.00018 0.00029 0.00048
Si2 0.00006 0.00009 -0.00065
Si3 -0.00129 0.00095 0.00144
Si4 0.00015 0.00062 -0.00018
Si5 0.00030 -0.00193 -0.00260
Si6 -0.00186 0.00154 -0.00090
Si7 -0.00012 -0.00056 0.00076
Si8 0.04516 0.02371 0.02667
Si9 0.00097 0.00023 -0.00133
Si10 -0.00038 0.00102 -0.00003
Si11 -0.00009 0.00036 0.00060
Si12 0.00006 -0.00037 0.00049
Se1 0.00015 -0.00006 0.00029
Se2 -0.00060 0.00066 0.00057
Se3 -0.00067 -0.00034 -0.00038
Se4 0.00514 -0.00355 0.00041
Se5 -0.07531 -0.03274 -0.01855
Se6 0.00047 0.00017 -0.00024
Se7 -0.00044 -0.00019 0.00003
Se8 -0.00016 -0.00037 -0.00022
Se9 -0.00032 -0.00010 -0.00013
Se10 0.00090 -0.00165 0.00210
Se11 0.00035 -0.00009 0.00058
Se12 -0.00002 0.00007 0.00006
Se13 0.01510 0.00205 0.00636
Se14 0.00208 0.00308 0.00028
Se15 0.00007 -0.00016 -0.00008
Se16 0.00023 -0.00021 0.00020
Se17 0.00080 0.00025 -0.00235
Se18 0.00019 -0.00086 -0.00040
Se19 0.00027 0.00047 -0.00062
Se20 0.00017 -0.00002 -0.00035
Se21 0.00051 -0.00039 -0.00103
Se22 0.00107 -0.00069 0.00012
Se23 -0.00011 0.00038 -0.00011
Se24 0.00245 0.00010 -0.00240
Se25 -0.00218 -0.00034 -0.00100
Se26 -0.00029 0.00015 -0.00028
Se27 0.00000 -0.00020 0.00044
Se28 -0.00033 -0.00027 0.00026
Se29 0.00163 0.00266 -0.00081
Se30 0.00005 0.00076 0.00044
Se31 0.00017 -0.00001 -0.00038
Se32 -0.00031 -0.00007 -0.00033
Se33 -0.00148 -0.00162 0.00303
Se34 -0.00023 -0.00001 -0.00038
Se35 0.00043 -0.00088 -0.00018
Se36 0.00025 -0.00025 0.00009
Sn1 -0.00043 -0.00160 -0.00001
Sn2 0.00003 -0.00003 0.00073
Sn3 -0.00034 0.00011 0.00041
Sn4 -0.00029 0.00048 -0.00007
Sn5 0.00036 0.00019 0.00012
Sn6 0.00973 0.00717 -0.01210
Sn7 -0.00414 0.00183 0.00138
Sn8 0.00090 -0.00001 -0.00062

Se5 moved by 0.00008 0.00000 -0.01500; energy -255425.216504
O1 0.00016 0.00048 -0.00072
O2 -0.00074 0.00020 -0.00158
O3 0.00072 0.00089 0.00020
O4 0.00108 -0.00047 0.00041
Si1 -0.00003 0.00009 0.00116
Si2 -0.00062 0.00017 0.00034
Si3 -0.00220 0.00205 -0.00004
Si4 0.00016 0.00010 0.00064
Si5 -0.00005 -0.00015 0.00228
Si6 -0.00129 0.00188 -0.00179
Si7 0.00046 -0.00095 0.00020
Si8 -0.04800 -0.03393 -0.05418
Si9 -0.00283 0.00090 0.00081
Si10 -0.00076 0.00034 0.00045
Si11 -0.00032 0.00047 0.00110
Si12 -0.00057 -0.00064 0.00063
Se1 0.00012 -0.00002 0.00015
Se2 0.00015 -0.00073 -0.00046
Se3 -0.00081 -0.00035 -0.00099
Se4 0.00145 -0.00129 0.00121
Se5 0.01659 -0.00755 0.15627
Se6 0.00053 0.00013 -0.00035
Se7 -0.00030 -0.00079 -0.00095
Se8 -0.00010 -0.00028 -0.00059
Se9 -0.00024 0.00000 -0.00030
Se10 -0.00193 0.00287 -0.00580
Se11 0.00038 0.00002 -0.00004
Se12 0.00004 0.00003 -0.00022
Se13 -0.00618 -0.00038 0.00094
Se14 -0.00561 -0.00412 0.00087
Se15 0.00034 -0.00031 -0.00016
Se16 -0.00062 -0.00064 0.00009
Se17 0.00247 -0.00112 -0.00257
Se18 0.00006 -0.00048 -0.00009
Se19 0.00051 0.00076 -0.00040
Se20 0.00028 -0.00007 -0.00054
Se21 -0.00011 0.00077 0.00045
Se22 0.00120 -0.00038 -0.00029
Se23 -0.00008 0.00025 -0.00043
Se24 0.00272 0.00022 -0.00193
Se25 -0.00903 -0.00691 -0.00529
Se26 -0.00011 -0.00017 -0.00037
Se27 0.00060 -0.00002 -0.00014
Se28 -0.00009 -0.00062 -0.00032
Se29 0.00766 0.00903 -0.00155
Se30 -0.00070 -0.00029 0.00042
Se31 0.00021 -0.00002 -0.00071
Se32 -0.00033 -0.00021 -0.00070
Se33 0.00408 0.00177 -0.00227
Se34 0.00047 0.00037 -0.00106
Se35 -0.00021 -0.00044 -0.00164
Se36 0.00014 -0.00008 -0.00013
Sn1 0.00137 -0.00071 0.00266
Sn2 0.00010 0.00013 0.00139
Sn3 0.00004 0.00008 0.00133
Sn4 0.00365 0.00030 -0.00051
Sn5 0.00057 0.00045 0.00092
Sn6 0.03472 0.03885 -0.08107
Sn7 -0.00055 -0.00016 -0.00357
Sn8 0.00139 0.00070 -0.00119

Se5 moved by -0.00008 0.00000 0.01500; energy -255425.216501
O1 -0.00057 0.00127 -0.00062
O2 -0.00129 -0.00077 -0.00011
O3 -0.00032 0.00092 0.00113
O4 0.00094 -0.00009 0.00119
Si1 0.00043 0.00021 -0.00053
Si2 0.00071 0.00015 -0.00177
Si3 0.00155 -0.00223 0.00064
Si4 -0.00012 0.00042 -0.00080
Si5 0.00023 -0.00056 -0.00283
Si6 0.00146 -0.00114 0.00101
Si7 0.00017 0.00058 -0.00060
Si8 0.04917 0.03535 0.05552
Si9 0.00251 -0.00062 -0.00135
Si10 0.00082 -0.00037 -0.00039
Si11 0.00017 0.00034 -0.00030
Si12 0.00033 -0.00002 0.00008
Se1 -0.00008 0.00006 0.00088
Se2 0.00041 0.00057 0.00119
Se3 -0.00061 -0.00022 0.00017
Se4 -0.00083 0.00092 -0.00084
Se5 -0.01612 0.00872 -0.15820
Se6 0.00065 0.00015 0.00002
Se7 -0.00047 0.00031 0.00105
Se8 0.00038 -0.00047 0.00034
Se9 -0.00034 -0.00015 0.00006
Se10 0.00244 -0.00339 0.00571
Se11 0.00038 -0.00022 0.00131
Se12 -0.00010 -0.00014 0.00046
Se13 0.00651 0.00112 -0.00077
Se14 0.00373 0.00282 -0.00108
Se15 -0.00032 0.00027 0.00036
Se16 0.00040 0.00045 0.00064
Se17 -0.00307 0.00161 0.00339
Se18 -0.00047 0.00031 -0.00027
Se19 0.00022 -0.00016 -0.00040
Se20 0.00008 0.00001 -0.00014
Se21 0.00004 -0.00077 -0.00069
Se22 0.00105 -0.00105 0.00071
Se23 -0.00017 0.00046 0.00030
Se24 -0.00285 -0.00036 0.00200
Se25 0.00826 0.00679 0.00404
Se26 -0.00039 -0.00034 -0.00001
Se27 -0.00014 -0.00034 0.00051
Se28 -0.00040 -0.00003 0.00044
Se29 -0.00753 -0.00961 0.00153
Se30 -0.00048 0.00063 0.00003
Se31 0.00005 0.00002 0.00008
Se32 -0.00030 0.00014 0.00023
Se33 -0.00283 -0.00228 0.00329
Se34 -0.00071 -0.00039 0.00011
Se35 0.00035 0.00046 0.00067
Se36 0.00028 -0.00033 0.00048
Sn1 -0.00252 0.00146 -0.00199
Sn2 -0.00017 -0.00022 -0.00040
Sn3 -0.00058 0.00030 -0.00077
Sn4 -0.00422 0.00017 0.00034
Sn5 0.00008 -0.00013 -0.00087
Sn6 -0.03636 -0.04081 0.08291
Sn7 0.00069 0.00013 0.00241
Sn8 -0.00016 0.00006 0.00054

Se6 moved by 0.00000 -0.01500 0.00000; energy -255425.216791
O1 -0.00278 -0.00139 -0.00038
O2 -0.00160 -0.00082 -0.00296
O3 0.00188 -0.00129 -0.00061
O4 0.01264 -0.01984 -0.00774
Si1 0.00057 -0.00019 -0.00020
Si2 -0.00216 -0.00091 -0.00191
Si3 0.00212 0.00190 -0.00358
Si4 0.00051 0.00026 0.00019
Si5 0.00088 -0.00026 0.00043
Si6 -0.00011 0.00025 -0.00028
Si7 -0.00248 0.00022 -0.00149
Si8 -0.00034 0.00056 0.00056
Si9 -0.00036 0.00014 0.00006
Si10 0.00527 0.00451 0.00682
Si11 -0.00252 0.00274 0.00335
Si12 0.04516 -0.05177 0.02500
Se1 0.00011 0.00019 0.00053
Se2 -0.00002 -0.00001 0.00038
Se3 -0.00040 -0.00035 0.00016
Se4 0.00053 0.00000 -0.00004
Se5 -0.00021 -0.00004 0.00031
Se6 -0.08329 0.11835 0.01684
Se7 -0.00179 -0.00120 0.00011
Se8 -0.00005 -0.00047 -0.00023
Se9 -0.00046 -0.00005 -0.00006
Se10 0.00081 -0.00363 0.00464
Se11 0.00075 0.00030 0.00099
Se12 -0.00005 -0.00311 0.00016
Se13 0.00068 0.00031 -0.00034
Se14 -0.00113 -0.00068 -0.00033
Se15 0.00280 -0.00569 -0.00028
Se16 -0.00005 -0.00004 0.00031
Se17 0.00000 0.00004 0.00108
Se18 -0.00029 -0.00020 -0.00006
Se19 0.00053 0.00049 0.00053
Se20 0.00042 -0.00038 -0.00042
Se21 0.00019 0.00034 0.00035
Se22 0.01021 -0.00555 0.00738
Se23 0.00136 0.00158 -0.00112
Se24 -0.00003 -0.00004 -0.00013
Se25 -0.00039 -0.00023 -0.00074
Se26 -0.00228 -0.00276 0.00110
Se27 0.00022 -0.00016 0.00005
Se28 -0.00017 -0.00033 -0.00034
Se29 0.00009 -0.00040 0.00023
Se30 -0.00034 0.00169 -0.00077
Se31 0.00107 -0.00055 0.00015
Se32 0.00323 -0.00278 -0.00468
Se33 0.00062 -0.00018 0.00037
Se34 0.00198 0.00181 0.00072
Se35 0.00011 -0.00005 -0.00056
Se36 0.00007 -0.00025 -0.00050
Sn1 -0.00023 0.00038 -0.00080
Sn2 0.01506 -0.03159 -0.04297
Sn3 -0.00500 0.00295 -0.00122
Sn4 -0.00022 0.00023 0.00012
Sn5 0.00011 -0.00010 0.00050
Sn6 0.00047 0.00015 -0.00026
Sn7 -0.00043 -0.00157 -0.00006
Sn8 -0.00125 -0.00052 0.00164

Se6 moved by 0.00000 0.01500 0.00000; energy -255425.216789
O1 0.00235 0.00313 -0.00096
O2 -0.00043 0.00030 0.00128
O3 -0.00147 0.00310 0.00194
O4 -0.01096 0.01971 0.00949
Si1 -0.00016 0.00050 0.00082
Si2 0.00228 0.00120 0.00045
Si3 -0.00268 -0.00217 0.00417
Si4 -0.00047 0.00026 -0.00035
Si5 -0.00073 -0.00048 -0.00097
Si6 0.00026 0.00054 -0.00053
Si7 0.00306 -0.00061 0.00113
Si8 0.00021 -0.00002 0.00081
Si9 -0.00001 0.00013 -0.00056
Si10 -0.00523 -0.00447 -0.00672
Si11 0.00234 -0.00191 -0.00254
Si12 -0.04820 0.05257 -0.02564
Se1 -0.00007 -0.00016 0.00049
Se2 0.00057 -0.00014 0.00034
Se3 -0.00104 -0.00022 -0.00097
Se4 0.00009 -0.00038 0.00042
Se5 -0.00010 0.00002 0.00033
Se6 0.08692 -0.11924 -0.01427
Se7 0.00103 0.00075 -0.00001
Se8 0.00033 -0.00028 -0.00001
Se9 -0.00011 -0.00010 -0.00018
Se10 -0.00025 0.00296 -0.00453
Se11 0.00002 -0.00050 0.00029
Se12 -0.00001 0.00301 0.00006
Se13 -0.00033 0.00042 0.00056
Se14 -0.00071 -0.00062 0.00010
Se15 -0.00268 0.00548 0.00048
Se16 -0.00018 -0.00016 0.00043
Se17 -0.00065 0.00048 -0.00023
Se18 -0.00010 0.00001 -0.00030
Se19 0.00019 0.00012 -0.00134
Se20 -0.00007 0.00032 -0.00026
Se21 -0.00025 -0.00034 -0.00059
Se22 -0.00805 0.00417 -0.00704
Se23 -0.00160 -0.00086 0.00098
Se24 -0.00001 -0.00011 0.00008
Se25 -0.00044 0.00000 -0.00058
Se26 0.00169 0.00222 -0.00149
Se27 0.00024 -0.00020 0.00032
Se28 -0.00032 -0.00033 0.00046
Se29 0.00003 -0.00020 -0.00029
Se30 -0.00082 -0.00135 0.00119
Se31 -0.00082 0.00056 -0.00078
Se32 -0.00386 0.00265 0.00412
Se33 0.00064 -0.00020 0.00052
Se34 -0.00222 -0.00188 -0.00164
Se35 0.00002 0.00008 -0.00044
Se36 0.00036 -0.00016 0.00085
Sn1 -0.00088 0.00035 0.00148
Sn2 -0.01436 0.03102 0.04236
Sn3 0.00447 -0.00258 0.00175
Sn4 -0.00035 0.00018 -0.00031
Sn5 0.00055 0.00043 -0.00045
Sn6 0.00002 0.00011 -0.00047
Sn7 0.00054 0.00156 -0.00107
Sn8 0.00242 0.00130 -0.00219

Se6 moved by -0.01338 0.00678 0.00000; energy -255425.216289
O1 0.00304 0.00381 -0.00110
O2 -0.00070 0.00011 0.00205
O3 -0.00091 0.00256 0.00229
O4 -0.00772 0.02011 0.00902
Si1 -0.00013 0.00075 0.00074
Si2 0.00409 0.00189 0.00068
Si3 -0.00312 -0.00340 0.00455
Si4 -0.00038 0.00029 -0.00022
Si5 0.00025 0.00065 -0.00181
Si6 0.00018 0.00047 -0.00049
Si7 0.00239 -0.00056 -0.00092
Si8 0.00024 0.00014 0.00077
Si9 -0.00009 0.00010 -0.00060
Si10 -0.00527 -0.00523 -0.00623
Si11 -0.00006 -0.00088 -0.00046
Si12 -0.08600 0.07109 -0.04450
Se1 -0.00008 -0.00020 0.00048
Se2 0.00040 -0.00032 0.00056
Se3 -0.00072 -0.00041 -0.00105
Se4 0.00017 -0.00029 0.00041
Se5 -0.00002 -0.00002 0.00027
Se6 0.14195 -0.13197 0.01357
Se7 -0.00373 -0.00227 0.00003
Se8 0.00021 -0.00035 -0.00020
Se9 -0.00024 -0.00016 -0.00004
Se10 -0.00070 0.00308 -0.00451
Se11 -0.00024 -0.00094 0.00077
Se12 -0.00014 0.00127 -0.00033
Se13 -0.00018 0.00040 0.00042
Se14 -0.00085 -0.00066 0.00017
Se15 -0.00352 0.00821 0.00080
Se16 -0.00021 -0.00012 0.00042
Se17 -0.00132 0.00055 -0.00031
Se18 -0.00008 -0.00003 -0.00029
Se19 -0.00077 -0.00022 -0.00033
Se20 0.00024 0.00016 -0.00071
Se21 -0.00030 0.00002 -0.00008
Se22 -0.00510 0.00379 -0.00590
Se23 -0.00333 0.00006 0.00365
Se24 0.00002 -0.00011 0.00005
Se25 -0.00048 -0.00002 -0.00056
Se26 -0.00168 -0.00241 0.00140
Se27 0.00027 -0.00016 0.00027
Se28 -0.00033 -0.00040 0.00048
Se29 -0.00009 -0.00037 -0.00012
Se30 -0.00185 -0.00074 0.00219
Se31 -0.00111 0.00061 -0.00063
Se32 -0.00076 0.00027 0.00017
Se33 0.00068 -0.00017 0.00049
Se34 -0.01433 0.00116 -0.00731
Se35 -0.00002 0.00020 -0.00044
Se36 0.00047 -0.00013 0.00044
Sn1 -0.00014 0.00141 0.00039
Sn2 -0.01821 0.02581 0.03448
Sn3 0.00361 -0.00214 0.00170
Sn4 -0.00014 0.00001 -0.00029
Sn5 0.00036 0.00088 -0.00034
Sn6 -0.00006 0.00005 -0.00047
Sn7 0.00014 0.00069 -0.00074
Sn8 0.00642 0.00406 -0.00274

Se6 moved by 0.01338 -0.00678 0.00000; energy -255425.216340
O1 -0.00346 -0.00206 -0.00024
O2 -0.00132 -0.00066 -0.00373
O3 0.00130 -0.00073 -0.00095
O4 0.00941 -0.02015 -0.00729
Si1 0.00054 -0.00044 -0.00012
Si2 -0.00399 -0.00159 -0.00213
Si3 0.00253 0.00314 -0.00390
Si4 0.00041 0.00023 0.00005
Si5 -0.00010 -0.00137 0.00125
Si6 -0.00003 0.00032 -0.00033
Si7 -0.00175 0.00016 0.00055
Si8 -0.00037 0.00039 0.00060
Si9 -0.00028 0.00018 0.00009
Si10 0.00534 0.00521 0.00630
Si11 -0.00006 0.00169 0.00126
Si12 0.08044 -0.06647 0.04182
Se1 0.00012 0.00023 0.00054
Se2 0.00016 0.00017 0.00017
Se3 -0.00070 -0.00017 0.00024
Se4 0.00045 -0.00010 -0.00002
Se5 -0.00029 0.00000 0.00037
Se6 -0.13510 0.12733 -0.00913
Se7 0.00295 0.00182 0.00009
Se8 0.00006 -0.00040 -0.00003
Se9 -0.00034 0.00001 -0.00020
Se10 0.00126 -0.00375 0.00461
Se11 0.00101 0.00074 0.00050
Se12 0.00009 -0.00136 0.00057
Se13 0.00053 0.00033 -0.00020
Se14 -0.00099 -0.00064 -0.00040
Se15 0.00367 -0.00841 -0.00061
Se16 -0.00002 -0.00008 0.00032
Se17 0.00066 -0.00004 0.00116
Se18 -0.00032 -0.00015 -0.00006
Se19 0.00154 0.00085 -0.00048
Se20 0.00011 -0.00022 0.00003
Se21 0.00024 -0.00002 -0.00016
Se22 0.00735 -0.00516 0.00623
Se23 0.00309 0.00068 -0.00385
Se24 -0.00005 -0.00004 -0.00009
Se25 -0.00036 -0.00021 -0.00075
Se26 0.00119 0.00191 -0.00181
Se27 0.00019 -0.00020 0.00010
Se28 -0.00016 -0.00026 -0.00036
Se29 0.00022 -0.00023 0.00006
Se30 0.00066 0.00106 -0.00170
Se31 0.00137 -0.00060 0.00000
Se32 0.00009 -0.00034 -0.00064
Se33 0.00059 -0.00021 0.00040
Se34 0.01380 -0.00117 0.00622
Se35 0.00015 -0.00017 -0.00055
Se36 -0.00004 -0.00028 -0.00009
Sn1 -0.00098 -0.00071 0.00032
Sn2 0.01823 -0.02670 -0.03485
Sn3 -0.00415 0.00250 -0.00114
Sn4 -0.00044 0.00040 0.00010
Sn5 0.00030 -0.00056 0.00039
Sn6 0.00055 0.00021 -0.00027
Sn7 -0.00002 -0.00069 -0.00040
Sn8 -0.00524 -0.00323 0.00215

Se6 moved by 0.00008 0.00000 -0.01500; energy -255425.216561
O1 -0.00185 -0.00097 -0.00111
O2 -0.00091 -0.00035 -0.00428
O3 0.00081 -0.00093 -0.00099
O4 0.01017 -0.01919 -0.00222
Si1 0.00019 0.00015 0.00091
Si2 -0.00143 -0.00208 -0.00255
Si3 0.00005 0.00068 0.00238
Si4 0.00037 0.00004 0.00066
Si5 -0.00038 -0.00164 0.00091
Si6 -0.00039 0.00042 0.00040
Si7 -0.00024 0.00147 0.00070
Si8 -0.00063 0.00048 0.00113
Si9 -0.00039 0.00003 0.00041
Si10 0.00380 0.00419 0.00691
Si11 -0.00281 0.00021 0.00158
Si12 -0.04670 0.03682 -0.04837
Se1 0.00004 0.00002 0.00040
Se2 0.00037 0.00002 0.00031
Se3 -0.00078 -0.00039 -0.00055
Se4 0.00048 0.00005 -0.00039
Se5 -0.00008 -0.00002 0.00014
Se6 0.02016 0.01726 0.15005
Se7 0.00091 0.00184 0.00116
Se8 0.00000 -0.00036 -0.00061
Se9 -0.00024 -0.00010 -0.00042
Se10 -0.00064 0.00233 -0.00272
Se11 0.00050 0.00037 0.00098
Se12 -0.00023 -0.00023 -0.00085
Se13 0.00063 0.00028 -0.00057
Se14 -0.00089 -0.00069 -0.00058
Se15 -0.00240 0.00458 0.00077
Se16 0.00000 -0.00006 0.00016
Se17 -0.00059 0.00038 0.00043
Se18 -0.00025 -0.00020 -0.00073
Se19 0.00050 0.00015 -0.00115
Se20 0.00061 -0.00032 -0.00082
Se21 -0.00005 -0.00025 -0.00051
Se22 -0.00655 0.00474 -0.00428
Se23 0.00291 -0.00011 -0.00273
Se24 0.00004 -0.00006 -0.00031
Se25 -0.00038 -0.00035 -0.00108
Se26 0.00032 -0.00014 -0.00049
Se27 0.00029 -0.00010 -0.00006
Se28 -0.00028 -0.00035 -0.00021
Se29 0.00007 -0.00012 -0.00033
Se30 0.00108 0.00115 -0.00183
Se31 -0.00033 0.00042 -0.00012
Se32 0.00283 -0.00176 -0.00263
Se33 0.00061 -0.00003 0.00001
Se34 -0.00285 0.00124 0.00102
Se35 0.00014 -0.00006 -0.00082
Se36 0.00027 0.00002 -0.00023
Sn1 -0.00117 0.00004 0.00099
Sn2 0.02082 -0.05016 -0.08749
Sn3 0.00294 0.00127 -0.00005
Sn4 -0.00005 0.00027 0.00073
Sn5 0.00034 0.00016 0.00061
Sn6 0.00046 0.00013 0.00039
Sn7 0.00038 -0.00054 -0.00023
Sn8 0.00041 0.00035 -0.00185

Se6 moved by -0.00008 0.00000 0.01500; energy -255425.216570
O1 0.00143 0.00273 -0.00024
O2 -0.00115 -0.00015 0.00263
O3 -0.00039 0.00274 0.00230
O4 -0.00814 0.01859 0.00367
Si1 0.00022 0.00016 -0.00030
Si2 0.00152 0.00235 0.00107
Si3 -0.00066 -0.00094 -0.00171
Si4 -0.00033 0.00048 -0.00082
Si5 0.00055 0.00095 -0.00144
Si6 0.00054 0.00036 -0.00121
Si7 0.00082 -0.00187 -0.00108
Si8 0.00051 0.00005 0.00024
Si9 0.00002 0.00025 -0.00092
Si10 -0.00367 -0.00420 -0.00679
Si11 0.00262 0.00061 -0.00075
Si12 0.04569 -0.03681 0.04943
Se1 0.00000 0.00002 0.00062
Se2 0.00018 -0.00018 0.00042
Se3 -0.00064 -0.00018 -0.00025
Se4 0.00015 -0.00044 0.00078
Se5 -0.00023 -0.00001 0.00050
Se6 -0.01969 -0.01484 -0.14750
Se7 -0.00169 -0.00228 -0.00102
Se8 0.00027 -0.00039 0.00037
Se9 -0.00033 -0.00005 0.00018
Se10 0.00122 -0.00300 0.00277
Se11 0.00026 -0.00056 0.00029
Se12 0.00017 0.00011 0.00106
Se13 -0.00029 0.00046 0.00081
Se14 -0.00096 -0.00061 0.00034
Se15 0.00243 -0.00463 -0.00059
Se16 -0.00023 -0.00013 0.00059
Se17 -0.00006 0.00015 0.00040
Se18 -0.00015 0.00001 0.00037
Se19 0.00025 0.00047 0.00035
Se20 -0.00025 0.00026 0.00014
Se21 0.00000 0.00026 0.00026
Se22 0.00871 -0.00605 0.00462
Se23 -0.00306 0.00083 0.00248
Se24 -0.00007 -0.00009 0.00026
Se25 -0.00046 0.00012 -0.00023
Se26 -0.00082 -0.00031 0.00008
Se27 0.00017 -0.00026 0.00043
Se28 -0.00021 -0.00030 0.00033
Se29 0.00005 -0.00047 0.00028
Se30 -0.00230 -0.00082 0.00229
Se31 0.00058 -0.00042 -0.00051
Se32 -0.00343 0.00159 0.00204
Se33 0.00066 -0.00035 0.00088
Se34 0.00262 -0.00127 -0.00191
Se35 0.00000 0.00009 -0.00018
Se36 0.00016 -0.00043 0.00058
Sn1 0.00006 0.00070 -0.00032
Sn2 -0.01943 0.04724 0.08549
Sn3 -0.00349 -0.00085 0.00058
Sn4 -0.00052 0.00014 -0.00093
Sn5 0.00031 0.00016 -0.00056
Sn6 0.00003 0.00013 -0.00112
Sn7 -0.00028 0.00053 -0.00086
Sn8 0.00075 0.00037 0.00131

Se7 moved by 0.00000 -0.01500 0.00000; energy -255425.216991
O1 0.00106 0.00043 -0.00067
O2 -0.00074 -0.00004 -0.00131
O3 0.00072 0.00075 0.00051
O4 0.00073 -0.00097 0.00075
Si1 -0.00036 0.00008 0.00096
Si2 0.03253 -0.04822 -0.04969
Si3 -0.00231 0.00134 -0.00141
Si4 0.00007 0.00011 0.00058
Si5 -0.00009 -0.00048 0.00031
Si6 -0.00020 0.00046 0.00000
Si7 -0.00006 -0.00070 0.00002
Si8 0.00018 0.00045 0.00125
Si9 -0.00039 0.00020 0.00030
Si10 -0.00106 0.00008 0.00044
Si11 -0.00087 0.00037 0.00064
Si12 0.00391 0.00125 0.00135
Se1 -0.00004 0.00002 0.00018
Se2 0.00018 -0.00012 0.00027
Se3 -0.00050 -0.00052 -0.00101
Se4 0.00035 -0.00010 -0.00006
Se5 -0.00006 0.00028 -0.00023
Se6 -0.00221 -0.00084 0.00189
Se7 -0.00529 0.09229 0.08375
Se8 0.00015 -0.00024 -0.00040
Se9 -0.00005 -0.00004 -0.00045
Se10 0.00052 -0.00088 -0.00007
Se11 0.00005 0.00218 0.00067
Se12 0.00068 0.00001 -0.00013
Se13 0.00017 0.00029 0.00005
Se14 -0.00090 -0.00066 -0.00035
Se15 0.00121 -0.00367 0.00159
Se16 -0.00008 -0.00009 0.00023
Se17 -0.00072 -0.00378 -0.00321
Se18 -0.00025 -0.00021 -0.00049
Se19 0.00087 -0.00091 0.00158
Se20 0.00105 -0.00164 0.00046
Se21 0.00000 0.00001 -0.00017
Se22 0.00080 -0.00304 0.00096
Se23 -0.00335 -0.00641 -0.00545
Se24 0.00016 -0.00009 -0.00028
Se25 -0.00052 -0.00025 -0.00099
Se26 0.00030 0.00059 0.00039
Se27 0.00030 -0.00027 0.00011
Se28 -0.00029 -0.00040 -0.00020
Se29 -0.00020 -0.00068 -0.00015
Se30 -0.00046 0.00007 0.00005
Se31 0.00690 -0.00683 -0.00966
Se32 -0.00033 -0.00009 0.00037
Se33 0.00067 -0.00007 0.00006
Se34 -0.00488 -0.00216 -0.00457
Se35 0.00007 -0.00003 -0.00071
Se36 0.00041 -0.00050 -0.00003
Sn1 0.00037 0.00091 0.00039
Sn2 0.00057 0.00091 -0.00398
Sn3 -0.00175 0.00265 0.00466
Sn4 -0.00009 0.00018 0.00043
Sn5 0.00110 -0.00038 0.00031
Sn6 0.00015 -0.00028 0.00033
Sn7 0.00011 -0.00007 -0.00006
Sn8 -0.02831 -0.02026 -0.02015

Se7 moved by 0.00000 0.01500 0.00000; energy -255425.216989
O1 -0.00150 0.00135 -0.00066
O2 -0.00129 -0.00052 -0.00037
O3 -0.00034 0.00106 0.00082
O4 0.00129 0.00040 0.00085
Si1 0.00076 0.00024 -0.00033
Si2 -0.03117 0.04757 0.04588
Si3 0.00171 -0.00163 0.00212
Si4 -0.00005 0.00041 -0.00075
Si5 0.00025 -0.00024 -0.00086
Si6 0.00035 0.00032 -0.00082
Si7 0.00069 0.00032 -0.00039
Si8 -0.00031 0.00008 0.00010
Si9 0.00003 0.00008 -0.00082
Si10 0.00115 -0.00011 -0.00039
Si11 0.00068 0.00045 0.00015
Si12 -0.00416 -0.00188 -0.00066
Se1 0.00007 0.00001 0.00085
Se2 0.00038 -0.00003 0.00046
Se3 -0.00093 -0.00006 0.00019
Se4 0.00027 -0.00029 0.00044
Se5 -0.00025 -0.00030 0.00087
Se6 0.00336 0.00111 -0.00220
Se7 0.00238 -0.09187 -0.08204
Se8 0.00012 -0.00051 0.00017
Se9 -0.00052 -0.00012 0.00021
Se10 0.00004 0.00028 0.00008
Se11 0.00068 -0.00235 0.00067
Se12 -0.00074 -0.00011 0.00036
Se13 0.00018 0.00044 0.00017
Se14 -0.00095 -0.00064 0.00012
Se15 -0.00122 0.00374 -0.00143
Se16 -0.00015 -0.00011 0.00051
Se17 0.00007 0.00440 0.00421
Se18 -0.00014 0.00003 0.00014
Se19 -0.00012 0.00151 -0.00236
Se20 -0.00069 0.00160 -0.00116
Se21 -0.00006 -0.00001 -0.00007
Se22 0.00149 0.00160 -0.00055
Se23 0.00304 0.00700 0.00518
Se24 -0.00019 -0.00005 0.00024
Se25 -0.00032 0.00002 -0.00032
Se26 -0.00083 -0.00107 -0.00079
Se27 0.00016 -0.00008 0.00026
Se28 -0.00020 -0.00026 0.00033
Se29 0.00032 0.00008 0.00010
Se30 -0.00072 0.00027 0.00040
Se31 -0.00653 0.00675 0.00890
Se32 -0.00030 0.00001 -0.00084
Se33 0.00060 -0.00032 0.00083
Se34 0.00472 0.00218 0.00366
Se35 0.00006 0.00006 -0.00029
Se36 0.00002 0.00009 0.00038
Sn1 -0.00151 -0.00021 0.00031
Sn2 -0.00063 -0.00105 0.00497
Sn3 0.00123 -0.00228 -0.00407
Sn4 -0.00048 0.00023 -0.00063
Sn5 -0.00046 0.00071 -0.00029
Sn6 0.00034 0.00054 -0.00108
Sn7 0.00000 0.00006 -0.00108
Sn8 0.03028 0.02106 0.02028

Se7 moved by -0.01338 0.00678 0.00000; energy -255425.216659
O1 -0.00207 0.00050 -0.00091
O2 -0.00141 -0.00020 -0.00095
O3 -0.00002 0.00164 0.00045
O4 0.00082 0.00018 0.00006
Si1 0.00108 0.00008 -0.00016
Si2 -0.06059 0.05417 0.06156
Si3 0.00368 -0.00111 0.00136
Si4 0.00082 -0.00013 -0.00026
Si5 0.00030 -0.00034 -0.00039
Si6 0.00023 0.00031 -0.00051
Si7 -0.00124 -0.00198 0.00190
Si8 -0.00030 0.00007 0.00029
Si9 -0.00033 0.00010 -0.00057
Si10 0.00128 -0.00027 0.00039
Si11 0.00186 0.00141 -0.00003
Si12 -0.00018 -0.00320 0.00284
Se1 0.00012 -0.00004 0.00083
Se2 0.00033 -0.00008 0.00037
Se3 -0.00148 0.00023 0.00037
Se4 0.00028 -0.00023 0.00026
Se5 -0.00024 -0.00034 0.00064
Se6 -0.00214 -0.00069 0.00005
Se7 0.13002 -0.04468 -0.04737
Se8 0.00008 -0.00046 0.00005
Se9 -0.00053 0.00005 0.00003
Se10 -0.00032 0.00003 0.00010
Se11 0.00085 -0.00030 0.00645
Se12 -0.00086 -0.00045 0.00040
Se13 0.00020 0.00041 0.00014
Se14 -0.00100 -0.00073 -0.00012
Se15 -0.00153 0.00236 -0.00058
Se16 -0.00011 -0.00012 0.00041
Se17 0.00026 0.00510 0.00681
Se18 -0.00035 0.00002 -0.00017
Se19 0.00057 0.00176 -0.00238
Se20 -0.00127 0.00108 -0.00133
Se21 0.00027 -0.00002 -0.00056
Se22 -0.00080 0.00135 -0.00094
Se23 -0.00052 -0.00533 -0.00367
Se24 -0.00016 -0.00005 0.00015
Se25 -0.00036 -0.00002 -0.00039
Se26 -0.00307 0.00036 -0.00367
Se27 0.00021 0.00006 0.00008
Se28 0.00005 -0.00030 0.00013
Se29 0.00019 0.00011 0.00006
Se30 -0.00079 0.00018 0.00031
Se31 -0.00724 0.00867 0.01053
Se32 -0.00052 -0.00027 -0.00053
Se33 0.00064 -0.00027 0.00068
Se34 0.00009 0.00043 -0.00110
Se35 0.00002 -0.00004 -0.00020
Se36 -0.00098 -0.00001 -0.00039
Sn1 -0.00102 0.00002 0.00056
Sn2 0.00236 0.00039 0.00032
Sn3 0.00046 -0.00092 -0.00549
Sn4 -0.00036 0.00032 -0.00044
Sn5 -0.00198 0.00114 0.00012
Sn6 0.00043 0.00060 -0.00072
Sn7 0.00002 0.00021 -0.00057
Sn8 -0.05373 -0.02077 -0.02427

Se7 moved by 0.01338 -0.00678 0.00000; energy -255425.216643
O1 0.00165 0.00126 -0.00043
O2 -0.00062 -0.00036 -0.00073
O3 0.00041 0.00016 0.00088
O4 0.00120 -0.00075 0.00152
Si1 -0.00068 0.00024 0.00080
Si2 0.06146 -0.05572 -0.06616
Si3 -0.00431 0.00087 -0.00071
Si4 -0.00078 0.00065 0.00010
Si5 -0.00014 -0.00038 -0.00016
Si6 -0.00009 0.00047 -0.00031
Si7 0.00188 0.00163 -0.00229
Si8 0.00017 0.00047 0.00107
Si9 -0.00004 0.00018 0.00006
Si10 -0.00120 0.00023 -0.00032
Si11 -0.00199 -0.00058 0.00082
Si12 -0.00001 0.00253 -0.00207
Se1 -0.00008 0.00007 0.00018
Se2 0.00022 -0.00007 0.00036
Se3 0.00006 -0.00081 -0.00121
Se4 0.00035 -0.00016 0.00013
Se5 -0.00007 0.00032 0.00000
Se6 0.00329 0.00094 -0.00038
Se7 -0.13225 0.04539 0.05010
Se8 0.00020 -0.00029 -0.00029
Se9 -0.00005 -0.00020 -0.00027
Se10 0.00089 -0.00065 -0.00009
Se11 -0.00012 0.00011 -0.00518
Se12 0.00080 0.00034 -0.00016
Se13 0.00015 0.00032 0.00008
Se14 -0.00084 -0.00056 -0.00011
Se15 0.00153 -0.00235 0.00075
Se16 -0.00012 -0.00007 0.00033
Se17 -0.00087 -0.00460 -0.00592
Se18 -0.00004 -0.00020 -0.00018
Se19 0.00016 -0.00118 0.00159
Se20 0.00160 -0.00112 0.00061
Se21 -0.00034 0.00002 0.00032
Se22 0.00308 -0.00283 0.00135
Se23 0.00031 0.00602 0.00355
Se24 0.00013 -0.00009 -0.00019
Se25 -0.00048 -0.00022 -0.00092
Se26 0.00264 -0.00087 0.00334
Se27 0.00025 -0.00041 0.00029
Se28 -0.00053 -0.00036 -0.00001
Se29 -0.00007 -0.00070 -0.00012
Se30 -0.00039 0.00015 0.00013
Se31 0.00769 -0.00890 -0.01136
Se32 -0.00011 0.00019 0.00006
Se33 0.00063 -0.00011 0.00021
Se34 -0.00035 -0.00043 0.00013
Se35 0.00011 0.00007 -0.00080
Se36 0.00140 -0.00039 0.00073
Sn1 -0.00011 0.00070 0.00013
Sn2 -0.00242 -0.00047 0.00069
Sn3 -0.00103 0.00130 0.00608
Sn4 -0.00021 0.00010 0.00025
Sn5 0.00262 -0.00081 -0.00007
Sn6 0.00006 -0.00035 -0.00001
Sn7 0.00009 -0.00022 -0.00056
Sn8 0.05533 0.02249 0.02435

Se7 moved by 0.00008 0.00000 -0.01500; energy -255425.216728
O1 0.00130 0.00121 -0.00075
O2 -0.00103 0.00019 -0.00095
O3 -0.00024 0.00173 0.00049
O4 0.00102 0.00069 0.00214
Si1 -0.00023 -0.00067 0.00073
Si2 0.04405 -0.05136 -0.07375
Si3 -0.00319 0.00228 -0.00212
Si4 0.00065 0.00032 0.00094
Si5 -0.00014 -0.00006 0.00021
Si6 -0.00046 0.00063 0.00069
Si7 0.00003 -0.00099 0.00213
Si8 -0.00067 0.00022 0.00230
Si9 -0.00072 -0.00002 0.00110
Si10 -0.00036 -0.00225 -0.00065
Si11 0.00095 0.00041 0.00018
Si12 0.00173 -0.00021 -0.00021
Se1 0.00008 0.00075 0.00021
Se2 0.00033 -0.00034 0.00021
Se3 -0.00068 -0.00006 -0.00025
Se4 0.00029 0.00004 -0.00051
Se5 0.00008 0.00038 -0.00068
Se6 0.00064 0.00022 0.00091
Se7 -0.01562 0.08401 0.12743
Se8 0.00021 -0.00008 -0.00066
Se9 -0.00012 0.00013 -0.00060
Se10 0.00076 -0.00149 0.00002
Se11 0.00618 -0.00198 -0.01375
Se12 0.00033 -0.00028 0.00046
Se13 0.00010 0.00049 -0.00027
Se14 -0.00086 -0.00084 -0.00067
Se15 0.00102 -0.00332 0.00261
Se16 0.00003 -0.00009 0.00006
Se17 0.00006 -0.00643 -0.00479
Se18 -0.00042 -0.00053 -0.00080
Se19 -0.00020 0.00246 -0.00400
Se20 -0.00288 0.00256 -0.00254
Se21 -0.00004 -0.00037 -0.00103
Se22 0.00013 -0.00159 0.00011
Se23 -0.00265 -0.00608 -0.00347
Se24 0.00024 -0.00010 -0.00054
Se25 -0.00041 -0.00052 -0.00175
Se26 -0.00300 0.00062 -0.00221
Se27 0.00026 -0.00006 -0.00035
Se28 -0.00064 -0.00040 -0.00076
Se29 0.00010 -0.00018 -0.00131
Se30 -0.00056 -0.00009 -0.00009
Se31 0.00266 -0.00325 -0.00186
Se32 -0.00088 0.00016 0.00051
Se33 0.00070 0.00016 -0.00040
Se34 -0.00036 -0.00032 -0.00034
Se35 0.00040 0.00007 -0.00120
Se36 -0.00057 0.00004 -0.00058
Sn1 -0.00105 0.00159 0.00181
Sn2 -0.00064 0.00243 -0.00356
Sn3 -0.00136 0.00169 0.00094
Sn4 -0.00023 0.00025 0.00135
Sn5 0.00464 -0.00294 0.00325
Sn6 0.00030 -0.00045 0.00119
Sn7 0.00070 0.00015 0.00067
Sn8 -0.02975 -0.01853 -0.02530

Se7 moved by -0.00008 0.00000 0.01500; energy -255425.216744
O1 -0.00173 0.00055 -0.00058
O2 -0.00100 -0.00075 -0.00075
O3 0.00064 0.00007 0.00084
O4 0.00100 -0.00128 -0.00056
Si1 0.00064 0.00097 -0.00012
Si2 -0.04166 0.04831 0.06930
Si3 0.00259 -0.00255 0.00279
Si4 -0.00063 0.00021 -0.00111
Si5 0.00029 -0.00067 -0.00075
Si6 0.00061 0.00016 -0.00150
Si7 0.00060 0.00062 -0.00252
Si8 0.00053 0.00032 -0.00094
Si9 0.00036 0.00030 -0.00161
Si10 0.00044 0.00225 0.00072
Si11 -0.00111 0.00043 0.00063
Si12 -0.00196 -0.00041 0.00094
Se1 -0.00004 -0.00071 0.00081
Se2 0.00022 0.00019 0.00052
Se3 -0.00074 -0.00051 -0.00056
Se4 0.00033 -0.00042 0.00089
Se5 -0.00038 -0.00041 0.00132
Se6 0.00059 0.00008 -0.00126
Se7 0.01127 -0.08184 -0.12435
Se8 0.00006 -0.00067 0.00042
Se9 -0.00045 -0.00028 0.00036
Se10 -0.00021 0.00088 -0.00001
Se11 -0.00522 0.00173 0.01474
Se12 -0.00039 0.00017 -0.00021
Se13 0.00025 0.00025 0.00049
Se14 -0.00098 -0.00045 0.00044
Se15 -0.00102 0.00330 -0.00245
Se16 -0.00026 -0.00011 0.00068
Se17 -0.00076 0.00707 0.00583
Se18 0.00002 0.00035 0.00045
Se19 0.00096 -0.00191 0.00323
Se20 0.00320 -0.00255 0.00183
Se21 -0.00002 0.00037 0.00079
Se22 0.00209 0.00016 0.00031
Se23 0.00235 0.00666 0.00317
Se24 -0.00027 -0.00004 0.00050
Se25 -0.00043 0.00029 0.00044
Se26 0.00253 -0.00111 0.00183
Se27 0.00020 -0.00030 0.00072
Se28 0.00014 -0.00025 0.00088
Se29 0.00002 -0.00042 0.00125
Se30 -0.00062 0.00043 0.00053
Se31 -0.00240 0.00325 0.00127
Se32 0.00024 -0.00024 -0.00098
Se33 0.00056 -0.00054 0.00129
Se34 0.00011 0.00030 -0.00060
Se35 -0.00026 -0.00003 0.00020
Se36 0.00101 -0.00045 0.00093
Sn1 -0.00008 -0.00088 -0.00114
Sn2 0.00059 -0.00255 0.00454
Sn3 0.00081 -0.00132 -0.00040
Sn4 -0.00034 0.00016 -0.00155
Sn5 -0.00394 0.00323 -0.00321
Sn6 0.00019 0.00070 -0.00193
Sn7 -0.00059 -0.00016 -0.00181
Sn8 0.03202 0.02007 0.02499

Se8 moved by 0.00000 -0.01500 0.00000; energy -255425.216987
O1 -0.00030 0.00085 -0.00040
O2 -0.00099 -0.00049 -0.00018
O3 0.00010 0.00094 0.00096
O4 0.00109 -0.00008 0.00134
Si1 -0.02876 -0.04165 0.04474
Si2 0.00055 0.00024 -0.00131
Si3 -0.00003 -0.00011 -0.00022
Si4 -0.00157 0.00055 0.00423
Si5 0.00009 -0.00073 -0.00090
Si6 0.00260 0.00156 0.00175
Si7 0.00069 -0.00058 -0.00102
Si8 -0.00005 0.00031 0.00032
Si9 -0.00333 0.00287 -0.00212
Si10 -0.00007 0.00002 -0.00073
Si11 0.00091 0.00058 0.00002
Si12 -0.00009 -0.00024 -0.00021
Se1 -0.00645 -0.00567 0.00983
Se2 0.00021 0.00005 0.00055
Se3 -0.00023 0.00204 -0.00053
Se4 -0.00020 -0.00039 -0.00007
Se5 -0.00019 -0.00009 0.00042
Se6 0.00057 0.00005 -0.00015
Se7 -0.00041 -0.00009 0.00035
Se8 -0.01039 0.09292 -0.07932
Se9 0.00301 -0.00756 0.00626
Se10 0.00029 -0.00018 0.00028
Se11 0.00020 -0.00044 0.00118
Se12 -0.00110 -0.00186 -0.00123
Se13 0.00038 -0.00036 -0.00043
Se14 -0.00091 -0.00044 -0.00005
Se15 0.00006 -0.00008 0.00048
Se16 0.00012 -0.00398 0.00228
Se17 -0.00036 0.00028 0.00060
Se18 -0.00046 -0.00076 -0.00144
Se19 0.00032 0.00032 -0.00028
Se20 -0.00080 0.00002 0.00000
Se21 0.00000 -0.00016 0.00086
Se22 0.00116 -0.00077 0.00045
Se23 -0.00035 0.00044 0.00026
Se24 -0.00277 -0.00185 0.00066
Se25 -0.00077 0.00083 -0.00088
Se26 -0.00032 -0.00041 0.00029
Se27 0.00394 -0.00159 -0.00145
Se28 0.00015 -0.00333 -0.00033
Se29 0.00006 -0.00037 0.00005
Se30 -0.00051 0.00017 0.00025
Se31 0.00019 0.00002 -0.00002
Se32 -0.00066 -0.00042 -0.00012
Se33 0.00102 -0.00049 0.00038
Se34 -0.00015 -0.00013 -0.00029
Se35 0.00612 -0.00357 0.00323
Se36 0.00045 -0.00041 -0.00054
Sn1 -0.00074 0.00023 -0.00014
Sn2 -0.00003 -0.00030 -0.00012
Sn3 -0.00085 -0.00035 0.00006
Sn4 0.03777 -0.02956 0.01853
Sn5 0.00115 0.00261 -0.00428
Sn6 0.00035 0.00045 -0.00002
Sn7 -0.00014 0.00068 -0.00100
Sn8 0.00039 0.00049 -0.00086

Se8 moved by 0.00000 0.01500 0.00000; energy -255425.216977
O1 -0.00012 0.00090 -0.00095
O2 -0.00104 -0.00006 -0.00152
O3 0.00030 0.00088 0.00037
O4 0.00093 -0.00050 0.00024
Si1 0.02813 0.04149 -0.04221
Si2 -0.00045 0.00008 -0.00014
Si3 -0.00057 -0.00013 0.00090
Si4 0.00161 -0.00009 -0.00439
Si5 0.00007 0.00001 0.00036
Si6 -0.00251 -0.00077 -0.00259
Si7 -0.00008 0.00020 0.00063
Si8 -0.00009 0.00024 0.00104
Si9 0.00298 -0.00259 0.00165
Si10 0.00015 -0.00005 0.00080
Si11 -0.00102 0.00025 0.00080
Si12 -0.00014 -0.00041 0.00095
Se1 0.00639 0.00566 -0.00874
Se2 0.00034 -0.00020 0.00018
Se3 -0.00116 -0.00260 -0.00033
Se4 0.00084 0.00001 0.00046
Se5 -0.00011 0.00006 0.00023
Se6 0.00061 0.00023 -0.00018
Se7 -0.00036 -0.00037 -0.00023
Se8 0.01305 -0.09340 0.07789
Se9 -0.00352 0.00727 -0.00634
Se10 0.00027 -0.00044 -0.00027
Se11 0.00056 0.00024 0.00009
Se12 0.00103 0.00177 0.00150
Se13 -0.00005 0.00108 0.00065
Se14 -0.00094 -0.00085 -0.00017
Se15 -0.00006 0.00005 -0.00031
Se16 -0.00033 0.00391 -0.00165
Se17 -0.00029 0.00024 0.00023
Se18 0.00007 0.00057 0.00109
Se19 0.00041 0.00029 -0.00053
Se20 0.00115 -0.00008 -0.00068
Se21 -0.00007 0.00017 -0.00110
Se22 0.00108 -0.00066 -0.00003
Se23 0.00011 0.00027 -0.00040
Se24 0.00279 0.00175 -0.00072
Se25 -0.00009 -0.00106 -0.00044
Se26 -0.00020 -0.00008 -0.00069
Se27 -0.00344 0.00120 0.00180
Se28 -0.00067 0.00267 0.00045
Se29 0.00006 -0.00023 -0.00010
Se30 -0.00067 0.00016 0.00020
Se31 0.00007 -0.00002 -0.00061
Se32 0.00002 0.00036 -0.00036
Se33 0.00024 0.00011 0.00051
Se34 -0.00012 0.00010 -0.00064
Se35 -0.00611 0.00367 -0.00422
Se36 -0.00003 0.00000 0.00089
Sn1 -0.00039 0.00048 0.00083
Sn2 -0.00002 0.00021 0.00112
Sn3 0.00031 0.00074 0.00053
Sn4 -0.03959 0.03017 -0.01957
Sn5 -0.00052 -0.00228 0.00431
Sn6 0.00013 -0.00021 -0.00072
Sn7 0.00026 -0.00070 -0.00014
Sn8 0.00079 0.00027 0.00030

Se8 moved by -0.01338 0.00678 0.00000; energy -255425.216505
O1 -0.00020 0.00087 -0.00082
O2 -0.00109 -0.00018 -0.00118
O3 0.00018 0.00095 0.00057
O4 0.00104 -0.00039 0.00055
Si1 -0.03475 -0.01142 0.02824
Si2 0.00042 0.00043 -0.00072
Si3 -0.00046 -0.00012 0.00071
Si4 0.00361 -0.00093 -0.00546
Si5 0.00012 -0.00022 0.00005
Si6 0.00222 0.00019 -0.00071
Si7 0.00036 -0.00032 -0.00014
Si8 -0.00173 0.00159 0.00265
Si9 0.00263 0.00019 0.00372
Si10 0.00013 -0.00004 0.00041
Si11 0.00117 -0.00069 0.00022
Si12 -0.00038 -0.00034 0.00061
Se1 -0.00169 -0.00338 0.00384
Se2 0.00023 -0.00016 0.00026
Se3 -0.00058 -0.00226 0.00303
Se4 -0.00006 -0.00019 0.00022
Se5 -0.00006 -0.00041 0.00006
Se6 0.00059 0.00001 -0.00030
Se7 -0.00043 -0.00028 -0.00001
Se8 0.14874 -0.05450 0.01709
Se9 -0.00417 0.01228 -0.00941
Se10 0.00029 -0.00038 -0.00017
Se11 -0.00010 -0.00042 0.00112
Se12 -0.00042 0.00044 0.00021
Se13 0.00024 0.00000 -0.00029
Se14 -0.00083 -0.00073 -0.00042
Se15 -0.00014 0.00007 -0.00017
Se16 0.00003 -0.00242 0.00234
Se17 -0.00029 0.00027 0.00032
Se18 -0.00110 0.00050 0.00092
Se19 0.00045 0.00038 -0.00041
Se20 -0.00002 0.00034 -0.00032
Se21 -0.00016 0.00016 -0.00001
Se22 0.00131 -0.00066 0.00005
Se23 -0.00021 0.00016 -0.00023
Se24 -0.00111 -0.00038 0.00057
Se25 -0.00251 -0.00017 -0.00343
Se26 -0.00027 -0.00022 -0.00021
Se27 -0.00566 0.00192 0.00201
Se28 -0.00225 0.00070 -0.00031
Se29 0.00033 -0.00022 -0.00042
Se30 -0.00067 0.00010 0.00018
Se31 0.00020 -0.00004 -0.00032
Se32 -0.00120 0.00031 -0.00106
Se33 0.00002 0.00009 0.00001
Se34 -0.00009 0.00001 -0.00049
Se35 -0.00623 0.00415 -0.00535
Se36 -0.00042 0.00021 0.00079
Sn1 -0.00058 0.00032 0.00077
Sn2 0.00084 0.00034 0.00093
Sn3 -0.00145 -0.00014 0.00055
Sn4 -0.09547 0.05544 -0.03827
Sn5 -0.00012 -0.00126 -0.00162
Sn6 0.00057 -0.00005 -0.00006
Sn7 0.00057 0.00010 -0.00052
Sn8 0.00063 0.00037 -0.00012

Se8 moved by 0.01338 -0.00678 0.00000; energy -255425.216538
O1 -0.00022 0.00088 -0.00053
O2 -0.00094 -0.00038 -0.00053
O3 0.00022 0.00086 0.00075
O4 0.00098 -0.00019 0.00103
Si1 0.03565 0.01172 -0.02791
Si2 -0.00032 -0.00011 -0.00072
Si3 -0.00015 -0.00012 -0.00002
Si4 -0.00359 0.00137 0.00529
Si5 0.00003 -0.00050 -0.00059
Si6 -0.00206 0.00058 -0.00011
Si7 0.00025 -0.00007 -0.00024
Si8 0.00157 -0.00103 -0.00125
Si9 -0.00287 0.00006 -0.00414
Si10 -0.00005 0.00001 -0.00032
Si11 -0.00131 0.00151 0.00057
Si12 0.00015 -0.00031 0.00013
Se1 0.00176 0.00342 -0.00288
Se2 0.00033 0.00001 0.00046
Se3 -0.00081 0.00167 -0.00387
Se4 0.00069 -0.00020 0.00017
Se5 -0.00025 0.00038 0.00058
Se6 0.00059 0.00026 -0.00004
Se7 -0.00034 -0.00018 0.00013
Se8 -0.14452 0.05069 -0.01415
Se9 0.00363 -0.01252 0.00930
Se10 0.00027 -0.00024 0.00018
Se11 0.00087 0.00022 0.00016
Se12 0.00034 -0.00057 0.00002
Se13 0.00011 0.00074 0.00051
Se14 -0.00102 -0.00057 0.00020
Se15 0.00015 -0.00010 0.00034
Se16 -0.00026 0.00228 -0.00164
Se17 -0.00036 0.00025 0.00050
Se18 0.00071 -0.00068 -0.00126
Se19 0.00029 0.00023 -0.00040
Se20 0.00038 -0.00039 -0.00036
Se21 0.00009 -0.00016 -0.00022
Se22 0.00093 -0.00077 0.00036
Se23 -0.00004 0.00055 0.00009
Se24 0.00108 0.00024 -0.00062
Se25 0.00158 -0.00007 0.00203
Se26 -0.00025 -0.00028 -0.00018
Se27 0.00624 -0.00236 -0.00168
Se28 0.00175 -0.00127 0.00048
Se29 -0.00021 -0.00037 0.00035
Se30 -0.00050 0.00024 0.00027
Se31 0.00006 0.00003 -0.00032
Se32 0.00056 -0.00038 0.00058
Se33 0.00123 -0.00047 0.00088
Se34 -0.00017 -0.00004 -0.00045
Se35 0.00608 -0.00389 0.00432
Se36 0.00085 -0.00062 -0.00044
Sn1 -0.00054 0.00039 -0.00007
Sn2 -0.00089 -0.00044 0.00007
Sn3 0.00093 0.00054 0.00004
Sn4 0.09052 -0.05201 0.03518
Sn5 0.00077 0.00150 0.00169
Sn6 -0.00007 0.00033 -0.00069
Sn7 -0.00045 -0.00011 -0.00060
Sn8 0.00056 0.00040 -0.00043

Se8 moved by 0.00008 0.00000 -0.01500; energy -255425.216767
O1 -0.00007 0.00081 -0.00132
O2 -0.00112 0.00029 -0.00190
O3 0.00065 0.00075 -0.00014
O4 0.00088 -0.00100 -0.00063
Si1 0.04642 0.04417 -0.07645
Si2 -0.00039 0.00089 -0.00041
Si3 -0.00089 -0.00003 0.00167
Si4 -0.00055 -0.00143 -0.00342
Si5 0.00004 -0.00087 0.00033
Si6 -0.00222 -0.00216 -0.00354
Si7 -0.00125 0.00021 0.00219
Si8 -0.00057 0.00121 0.00353
Si9 0.00154 0.00032 -0.00144
Si10 0.00018 0.00021 0.00185
Si11 0.00084 0.00065 0.00017
Si12 -0.00026 -0.00016 0.00175
Se1 0.00288 0.00305 -0.00138
Se2 0.00022 -0.00013 0.00005
Se3 0.00348 0.00124 -0.01236
Se4 0.00101 0.00033 0.00052
Se5 -0.00037 -0.00065 -0.00014
Se6 0.00044 0.00003 -0.00066
Se7 -0.00033 -0.00051 -0.00048
Se8 -0.02141 -0.07754 0.12117
Se9 -0.00316 0.00702 -0.00385
Se10 0.00021 -0.00066 -0.00065
Se11 0.00035 -0.00012 0.00087
Se12 -0.00266 -0.00303 -0.00203
Se13 0.00080 -0.00091 -0.00287
Se14 -0.00120 -0.00072 0.00002
Se15 -0.00014 0.00026 -0.00059
Se16 -0.00048 0.00625 -0.00179
Se17 -0.00010 0.00019 -0.00004
Se18 0.00054 0.00103 0.00153
Se19 0.00039 0.00018 -0.00104
Se20 0.00062 0.00012 0.00003
Se21 0.00046 -0.00053 -0.00253
Se22 0.00084 -0.00064 -0.00060
Se23 -0.00005 0.00011 -0.00048
Se24 0.00268 0.00134 -0.00083
Se25 -0.00380 0.00016 -0.00317
Se26 -0.00011 0.00030 -0.00139
Se27 -0.00056 -0.00024 0.00135
Se28 -0.00086 0.00006 -0.00005
Se29 0.00000 -0.00003 -0.00085
Se30 -0.00032 0.00057 -0.00005
Se31 0.00031 -0.00080 -0.00070
Se32 -0.00097 -0.00031 -0.00105
Se33 0.00079 -0.00062 0.00115
Se34 0.00005 0.00024 -0.00092
Se35 0.00043 -0.00043 0.00062
Se36 -0.00023 -0.00021 0.00101
Sn1 0.00019 0.00051 0.00161
Sn2 0.00064 -0.00005 0.00163
Sn3 0.00341 0.00335 0.00359
Sn4 -0.02604 0.01844 -0.01927
Sn5 -0.00050 -0.00133 0.00072
Sn6 0.00004 0.00186 -0.00063
Sn7 -0.00135 -0.00091 0.00109
Sn8 0.00067 -0.00011 0.00119

Se8 moved by -0.00008 0.00000 0.01500; energy -255425.216745
O1 -0.00035 0.00094 -0.00003
O2 -0.00090 -0.00085 0.00021
O3 -0.00024 0.00106 0.00146
O4 0.00113 0.00043 0.00221
Si1 -0.04874 -0.04715 0.08055
Si2 0.00049 -0.00058 -0.00102
Si3 0.00027 -0.00022 -0.00099
Si4 0.00059 0.00192 0.00323
Si5 0.00011 0.00014 -0.00088
Si6 0.00236 0.00292 0.00269
Si7 0.00185 -0.00058 -0.00257
Si8 0.00043 -0.00066 -0.00216
Si9 -0.00189 -0.00002 0.00090
Si10 -0.00011 -0.00024 -0.00178
Si11 -0.00097 0.00018 0.00063
Si12 0.00003 -0.00050 -0.00102
Se1 -0.00283 -0.00299 0.00233
Se2 0.00033 -0.00002 0.00068
Se3 -0.00505 -0.00187 0.01176
Se4 -0.00037 -0.00071 -0.00013
Se5 0.00006 0.00062 0.00078
Se6 0.00074 0.00025 0.00032
Se7 -0.00044 0.00005 0.00060
Se8 0.02511 0.07956 -0.12508
Se9 0.00266 -0.00727 0.00379
Se10 0.00034 0.00005 0.00066
Se11 0.00042 -0.00008 0.00040
Se12 0.00265 0.00300 0.00230
Se13 -0.00045 0.00161 0.00304
Se14 -0.00065 -0.00057 -0.00026
Se15 0.00015 -0.00028 0.00076
Se16 0.00026 -0.00630 0.00241
Se17 -0.00055 0.00032 0.00086
Se18 -0.00093 -0.00119 -0.00187
Se19 0.00034 0.00043 0.00023
Se20 -0.00026 -0.00017 -0.00072
Se21 -0.00052 0.00052 0.00228
Se22 0.00141 -0.00078 0.00101
Se23 -0.00019 0.00062 0.00035
Se24 -0.00268 -0.00145 0.00079
Se25 0.00289 -0.00040 0.00184
Se26 -0.00041 -0.00080 0.00100
Se27 0.00096 -0.00009 -0.00097
Se28 0.00039 -0.00072 0.00018
Se29 0.00012 -0.00056 0.00079
Se30 -0.00086 -0.00023 0.00050
Se31 -0.00004 0.00081 0.00006
Se32 0.00033 0.00023 0.00057
Se33 0.00048 0.00023 -0.00025
Se34 -0.00031 -0.00026 -0.00002
Se35 -0.00030 0.00046 -0.00159
Se36 0.00066 -0.00020 -0.00066
Sn1 -0.00132 0.00021 -0.00092
Sn2 -0.00069 -0.00004 -0.00063
Sn3 -0.00400 -0.00302 -0.00302
Sn4 0.02489 -0.01756 0.01911
Sn5 0.00116 0.00166 -0.00064
Sn6 0.00044 -0.00158 -0.00011
Sn7 0.00145 0.00089 -0.00221
Sn8 0.00052 0.00087 -0.00175

Se9 moved by 0.00000 -0.01500 0.00000; energy -255425.216920
O1 -0.00024 0.00083 -0.00072
O2 -0.00102 -0.00022 -0.00095
O3 0.00016 0.00095 0.00060
O4 0.00092 -0.00038 0.00062
Si1 0.04071 -0.04098 0.02530
Si2 -0.00098 0.00008 -0.00054
Si3 -0.00033 -0.00003 0.00040
Si4 0.01772 -0.03467 -0.03856
Si5 -0.00004 -0.00041 -0.00010
Si6 -0.00372 0.00384 0.00333
Si7 0.00033 -0.00038 -0.00018
Si8 0.00032 -0.00004 -0.00003
Si9 -0.00129 -0.00023 -0.00112
Si10 0.00012 0.00001 0.00020
Si11 0.00193 0.00120 -0.00282
Si12 0.00013 -0.00029 0.00048
Se1 -0.00069 0.00174 -0.00023
Se2 0.00030 -0.00008 0.00033
Se3 0.00560 -0.00610 -0.00365
Se4 0.00045 -0.00021 -0.00105
Se5 -0.00006 0.00012 0.00040
Se6 0.00051 0.00016 -0.00020
Se7 -0.00023 -0.00019 0.00026
Se8 0.01023 -0.00776 0.00703
Se9 -0.07963 0.10144 0.01593
Se10 0.00029 -0.00038 -0.00007
Se11 -0.00025 -0.00138 0.00127
Se12 -0.00081 -0.00075 0.00060
Se13 -0.00013 0.00042 0.00030
Se14 -0.00086 -0.00064 -0.00034
Se15 0.00001 -0.00005 0.00013
Se16 -0.00104 -0.00462 -0.00038
Se17 -0.00023 0.00026 0.00038
Se18 0.00593 -0.00638 -0.01093
Se19 0.00044 0.00037 -0.00042
Se20 0.00040 -0.00039 0.00036
Se21 -0.00010 -0.00001 0.00020
Se22 0.00073 -0.00096 -0.00036
Se23 0.00003 0.00016 -0.00019
Se24 0.00031 -0.00040 -0.00041
Se25 0.00015 -0.00019 0.00014
Se26 -0.00026 -0.00023 -0.00027
Se27 0.00022 0.00221 0.00109
Se28 -0.00193 -0.00172 0.00012
Se29 -0.00016 -0.00039 -0.00015
Se30 -0.00062 0.00019 0.00014
Se31 0.00023 -0.00026 -0.00047
Se32 0.00045 -0.00197 0.00376
Se33 0.00116 -0.00009 0.00062
Se34 -0.00017 0.00001 -0.00048
Se35 0.00055 -0.00027 -0.00017
Se36 0.00756 -0.00731 -0.00071
Sn1 -0.00054 0.00026 0.00048
Sn2 -0.00008 -0.00021 0.00040
Sn3 0.00190 0.00145 0.00128
Sn4 -0.00464 0.00379 -0.00090
Sn5 -0.00077 0.00071 0.00062
Sn6 0.00000 0.00018 0.00009
Sn7 0.00071 -0.00002 -0.00030
Sn8 0.00031 0.00019 -0.00014

Se9 moved by 0.00000 0.01500 0.00000; energy -255425.216917
O1 -0.00018 0.00093 -0.00064
O2 -0.00101 -0.00033 -0.00074
O3 0.00023 0.00086 0.00072
O4 0.00109 -0.00019 0.00096
Si1 -0.04223 0.04178 -0.02549
Si2 0.00107 0.00023 -0.00086
Si3 -0.00028 -0.00022 0.00028
Si4 -0.01673 0.03493 0.03703
Si5 0.00019 -0.00032 -0.00044
Si6 0.00384 -0.00305 -0.00417
Si7 0.00028 0.00000 -0.00020
Si8 -0.00045 0.00057 0.00139
Si9 0.00097 0.00050 0.00059
Si10 -0.00005 -0.00004 -0.00013
Si11 -0.00204 -0.00042 0.00360
Si12 -0.00036 -0.00037 0.00024
Se1 0.00076 -0.00173 0.00127
Se2 0.00025 -0.00008 0.00040
Se3 -0.00718 0.00567 0.00290
Se4 0.00019 -0.00016 0.00142
Se5 -0.00025 -0.00014 0.00025
Se6 0.00068 0.00011 -0.00014
Se7 -0.00054 -0.00027 -0.00015
Se8 -0.01005 0.00707 -0.00737
Se9 0.08007 -0.10177 -0.01376
Se10 0.00027 -0.00024 0.00008
Se11 0.00099 0.00117 -0.00001
Se12 0.00075 0.00063 -0.00036
Se13 0.00047 0.00032 -0.00008
Se14 -0.00099 -0.00065 0.00011
Se15 0.00000 0.00002 0.00004
Se16 0.00081 0.00443 0.00110
Se17 -0.00042 0.00025 0.00045
Se18 -0.00631 0.00615 0.01044
Se19 0.00029 0.00023 -0.00038
Se20 -0.00004 0.00032 -0.00104
Se21 0.00004 0.00001 -0.00045
Se22 0.00151 -0.00046 0.00079
Se23 -0.00028 0.00056 0.00004
Se24 -0.00034 0.00026 0.00037
Se25 -0.00100 -0.00004 -0.00145
Se26 -0.00025 -0.00027 -0.00012
Se27 0.00023 -0.00256 -0.00068
Se28 0.00145 0.00107 -0.00001
Se29 0.00028 -0.00020 0.00009
Se30 -0.00055 0.00015 0.00030
Se31 0.00002 0.00027 -0.00016
Se32 -0.00107 0.00186 -0.00417
Se33 0.00010 -0.00029 0.00028
Se34 -0.00009 -0.00004 -0.00046
Se35 -0.00043 0.00031 -0.00083
Se36 -0.00695 0.00675 0.00103
Sn1 -0.00059 0.00045 0.00020
Sn2 0.00002 0.00011 0.00060
Sn3 -0.00247 -0.00105 -0.00073
Sn4 0.00408 -0.00339 0.00066
Sn5 0.00143 -0.00037 -0.00055
Sn6 0.00048 0.00009 -0.00083
Sn7 -0.00059 0.00001 -0.00083
Sn8 0.00088 0.00058 -0.00042

Se9 moved by -0.01338 0.00678 0.00000; energy -255425.216219
O1 -0.00015 0.00098 -0.00059
O2 -0.00096 -0.00039 -0.00058
O3 0.00022 0.00088 0.00079
O4 0.00109 -0.00019 0.00124
Si1 -0.08689 0.06165 -0.05019
Si2 0.00062 -0.00036 -0.00146
Si3 -0.00028 -0.00036 0.00035
Si4 -0.03080 0.03200 0.04126
Si5 0.00015 -0.00037 -0.00061
Si6 0.00133 -0.00226 -0.00215
Si7 0.00039 -0.00007 -0.00036
Si8 -0.00035 0.00068 0.00094
Si9 0.00364 0.00233 0.00138
Si10 -0.00016 -0.00009 -0.00037
Si11 -0.00254 -0.00205 0.00489
Si12 -0.00012 0.00007 -0.00027
Se1 -0.01223 -0.00006 -0.00304
Se2 0.00026 -0.00001 0.00042
Se3 -0.00796 0.00784 0.00364
Se4 0.00047 -0.00002 0.00077
Se5 -0.00021 -0.00016 0.00033
Se6 0.00060 -0.00003 -0.00012
Se7 -0.00059 -0.00004 0.00011
Se8 -0.00690 0.00593 -0.00604
Se9 0.15963 -0.11874 0.00783
Se10 0.00027 -0.00024 0.00009
Se11 -0.00121 -0.00138 0.00256
Se12 0.00103 0.00105 -0.00068
Se13 0.00029 0.00029 0.00022
Se14 -0.00099 -0.00062 0.00020
Se15 -0.00026 0.00006 -0.00013
Se16 -0.00006 0.00218 0.00042
Se17 -0.00042 0.00033 0.00047
Se18 -0.00141 0.00181 0.00308
Se19 0.00026 0.00026 -0.00036
Se20 -0.00053 0.00055 -0.00123
Se21 0.00007 0.00003 -0.00028
Se22 0.00134 -0.00059 0.00082
Se23 -0.00078 0.00035 0.00077
Se24 0.00003 0.00007 -0.00017
Se25 -0.00064 -0.00001 -0.00113
Se26 -0.00023 -0.00024 0.00001
Se27 -0.00418 -0.00125 0.00539
Se28 -0.00377 -0.00298 -0.00067
Se29 0.00017 -0.00032 0.00005
Se30 -0.00054 0.00017 0.00031
Se31 0.00021 0.00033 0.00009
Se32 -0.00132 0.00170 -0.00491
Se33 -0.00016 -0.00118 0.00061
Se34 -0.00018 -0.00015 -0.00043
Se35 -0.00084 0.00014 -0.00058
Se36 -0.01097 0.01276 0.00148
Sn1 -0.00050 0.00033 0.00012
Sn2 0.00086 0.00110 0.00042
Sn3 -0.00263 -0.00220 -0.00036
Sn4 0.00367 -0.00252 0.00031
Sn5 0.00474 0.00177 -0.00247
Sn6 0.00023 0.00073 -0.00068
Sn7 -0.00050 0.00003 -0.00091
Sn8 0.00072 0.00044 -0.00063

Se9 moved by 0.01338 -0.00678 0.00000; energy -255425.216242
O1 -0.00027 0.00077 -0.00076
O2 -0.00106 -0.00016 -0.00112
O3 0.00018 0.00093 0.00054
O4 0.00093 -0.00038 0.00033
Si1 0.08150 -0.05703 0.04717
Si2 -0.00049 0.00067 0.00003
Si3 -0.00033 0.00012 0.00033
Si4 0.03175 -0.03285 -0.04410
Si5 0.00000 -0.00036 0.00006
Si6 -0.00117 0.00303 0.00133
Si7 0.00022 -0.00031 -0.00002
Si8 0.00022 -0.00015 0.00042
Si9 -0.00401 -0.00207 -0.00191
Si10 0.00023 0.00007 0.00044
Si11 0.00242 0.00280 -0.00409
Si12 -0.00012 -0.00073 0.00101
Se1 0.01205 0.00011 0.00394
Se2 0.00030 -0.00015 0.00031
Se3 0.00623 -0.00819 -0.00431
Se4 0.00016 -0.00036 -0.00038
Se5 -0.00010 0.00014 0.00031
Se6 0.00059 0.00031 -0.00022
Se7 -0.00018 -0.00042 0.00000
Se8 0.00712 -0.00660 0.00569
Se9 -0.15511 0.11565 -0.00157
Se10 0.00029 -0.00037 -0.00008
Se11 0.00196 0.00116 -0.00129
Se12 -0.00108 -0.00117 0.00092
Se13 0.00006 0.00044 0.00000
Se14 -0.00086 -0.00067 -0.00043
Se15 0.00027 -0.00009 0.00031
Se16 -0.00016 -0.00235 0.00031
Se17 -0.00022 0.00018 0.00036
Se18 0.00097 -0.00197 -0.00342
Se19 0.00047 0.00035 -0.00045
Se20 0.00088 -0.00061 0.00056
Se21 -0.00013 -0.00003 0.00004
Se22 0.00090 -0.00085 -0.00042
Se23 0.00055 0.00037 -0.00092
Se24 -0.00006 -0.00021 0.00013
Se25 -0.00020 -0.00022 -0.00017
Se26 -0.00029 -0.00025 -0.00041
Se27 0.00465 0.00090 -0.00509
Se28 0.00327 0.00234 0.00079
Se29 -0.00005 -0.00028 -0.00011
Se30 -0.00064 0.00017 0.00013
Se31 0.00005 -0.00033 -0.00071
Se32 0.00068 -0.00179 0.00449
Se33 0.00142 0.00080 0.00029
Se34 -0.00008 0.00013 -0.00051
Se35 0.00098 -0.00010 -0.00041
Se36 0.01176 -0.01347 -0.00117
Sn1 -0.00063 0.00039 0.00056
Sn2 -0.00091 -0.00121 0.00059
Sn3 0.00207 0.00260 0.00091
Sn4 -0.00422 0.00292 -0.00051
Sn5 -0.00408 -0.00140 0.00248
Sn6 0.00026 -0.00047 -0.00005
Sn7 0.00061 -0.00004 -0.00022
Sn8 0.00048 0.00032 0.00007

Se9 moved by 0.00008 0.00000 -0.01500; energy -255425.216367
O1 -0.00014 0.00080 -0.00113
O2 -0.00111 0.00013 -0.00171
O3 0.00036 0.00088 0.00018
O4 0.00102 -0.00065 -0.00030
Si1 -0.04977 0.03217 -0.04905
Si2 0.00056 0.00105 0.00027
Si3 -0.00075 0.00007 0.00123
Si4 0.03567 -0.04746 -0.10395
Si5 -0.00002 -0.00049 0.00051
Si6 -0.00401 0.00056 0.00159
Si7 -0.00032 -0.00016 0.00092
Si8 -0.00007 0.00030 0.00139
Si9 -0.00294 -0.00260 -0.00294
Si10 0.00025 0.00009 0.00134
Si11 -0.00069 0.00048 0.00312
Si12 -0.00079 -0.00087 0.00150
Se1 -0.00405 0.00089 0.00115
Se2 0.00030 -0.00021 0.00013
Se3 0.00903 -0.01113 -0.00402
Se4 0.00041 0.00000 -0.00040
Se5 -0.00014 -0.00002 0.00015
Se6 0.00071 0.00020 -0.00047
Se7 -0.00038 -0.00056 -0.00042
Se8 -0.00718 0.00598 -0.00399
Se9 0.01080 0.01649 0.17599
Se10 0.00027 -0.00058 -0.00047
Se11 0.00121 0.00057 -0.00012
Se12 -0.00076 -0.00052 -0.00071
Se13 0.00021 0.00044 -0.00022
Se14 -0.00095 -0.00067 -0.00036
Se15 -0.00003 0.00025 -0.00041
Se16 -0.00072 -0.00078 -0.00099
Se17 -0.00020 0.00016 0.00007
Se18 0.00521 -0.00658 -0.00843
Se19 0.00052 0.00035 -0.00071
Se20 0.00035 0.00028 -0.00023
Se21 -0.00002 -0.00014 -0.00088
Se22 0.00074 -0.00069 -0.00140
Se23 0.00079 0.00035 -0.00112
Se24 0.00041 -0.00046 -0.00051
Se25 -0.00053 -0.00019 -0.00094
Se26 -0.00028 -0.00003 -0.00080
Se27 0.00665 -0.00108 -0.00513
Se28 0.00103 0.00131 0.00124
Se29 -0.00010 -0.00022 -0.00056
Se30 -0.00056 0.00030 -0.00002
Se31 0.00013 -0.00056 -0.00064
Se32 -0.00140 0.00215 -0.00378
Se33 0.00112 0.00057 0.00070
Se34 -0.00004 0.00010 -0.00039
Se35 -0.00011 0.00054 -0.00025
Se36 -0.00511 0.00551 0.00227
Sn1 -0.00026 0.00046 0.00125
Sn2 -0.00044 -0.00044 0.00119
Sn3 0.00238 0.00287 0.00304
Sn4 0.00253 0.00111 -0.00126
Sn5 -0.00053 -0.00034 -0.00193
Sn6 0.00034 0.00004 0.00034
Sn7 0.00048 -0.00045 0.00046
Sn8 0.00090 0.00045 0.00063

Se9 moved by -0.00008 0.00000 0.01500; energy -255425.216382
O1 -0.00028 0.00095 -0.00022
O2 -0.00092 -0.00069 0.00002
O3 0.00004 0.00094 0.00114
O4 0.00099 0.00008 0.00190
Si1 0.04922 -0.03123 0.04991
Si2 -0.00047 -0.00074 -0.00172
Si3 0.00014 -0.00031 -0.00056
Si4 -0.03296 0.04492 0.10021
Si5 0.00018 -0.00024 -0.00106
Si6 0.00412 0.00020 -0.00239
Si7 0.00093 -0.00022 -0.00130
Si8 -0.00006 0.00023 -0.00004
Si9 0.00256 0.00285 0.00240
Si10 -0.00018 -0.00011 -0.00128
Si11 0.00056 0.00034 -0.00236
Si12 0.00057 0.00024 -0.00078
Se1 0.00412 -0.00085 -0.00011
Se2 0.00025 0.00005 0.00060
Se3 -0.01053 0.01061 0.00319
Se4 0.00022 -0.00037 0.00079
Se5 -0.00016 0.00000 0.00050
Se6 0.00047 0.00008 0.00013
Se7 -0.00039 0.00011 0.00054
Se8 0.00738 -0.00659 0.00369
Se9 -0.01314 -0.01414 -0.17250
Se10 0.00029 -0.00004 0.00048
Se11 -0.00045 -0.00076 0.00139
Se12 0.00070 0.00042 0.00096
Se13 0.00013 0.00030 0.00044
Se14 -0.00089 -0.00062 0.00013
Se15 0.00004 -0.00028 0.00058
Se16 0.00048 0.00058 0.00169
Se17 -0.00045 0.00036 0.00075
Se18 -0.00557 0.00621 0.00789
Se19 0.00021 0.00026 -0.00009
Se20 0.00000 -0.00033 -0.00046
Se21 -0.00004 0.00014 0.00064
Se22 0.00150 -0.00073 0.00186
Se23 -0.00104 0.00036 0.00099
Se24 -0.00044 0.00031 0.00046
Se25 -0.00031 -0.00004 -0.00036
Se26 -0.00023 -0.00046 0.00041
Se27 -0.00606 0.00070 0.00537
Se28 -0.00153 -0.00197 -0.00111
Se29 0.00022 -0.00037 0.00051
Se30 -0.00062 0.00003 0.00047
Se31 0.00013 0.00056 0.00001
Se32 0.00079 -0.00225 0.00334
Se33 0.00015 -0.00093 0.00019
Se34 -0.00023 -0.00013 -0.00055
Se35 0.00024 -0.00050 -0.00074
Se36 0.00557 -0.00594 -0.00195
Sn1 -0.00086 0.00026 -0.00056
Sn2 0.00040 0.00035 -0.00018
Sn3 -0.00291 -0.00251 -0.00249
Sn4 -0.00310 -0.00065 0.00105
Sn5 0.00116 0.00064 0.00201
Sn6 0.00015 0.00021 -0.00107
Sn7 -0.00037 0.00044 -0.00159
Sn8 0.00029 0.00031 -0.00119

Se10 moved by 0.00000 -0.01500 0.00000; energy -255425.216720
O1 -0.00971 -0.01910 -0.01163
O2 -0.00058 -0.00306 0.00265
O3 -0.00315 0.00045 0.00175
O4 -0.00032 -0.00209 0.00040
Si1 -0.00006 0.00016 0.00083
Si2 -0.00112 0.00068 0.00011
Si3 0.02882 -0.06023 -0.05199
Si4 0.00043 0.00035 0.00059
Si5 -0.00421 0.00153 -0.00335
Si6 0.00005 -0.00019 0.00036
Si7 0.00438 0.00277 0.00058
Si8 -0.00053 -0.00111 0.00234
Si9 -0.00036 -0.00003 0.00038
Si10 0.00745 0.00453 -0.00694
Si11 -0.00005 0.00054 0.00124
Si12 -0.00225 0.00022 0.00203
Se1 0.00010 0.00001 0.00028
Se2 -0.00065 -0.00644 -0.00315
Se3 -0.00072 -0.00040 -0.00072
Se4 0.00044 0.00036 -0.00014
Se5 0.00042 -0.00189 0.00347
Se6 0.00275 -0.00313 0.00247
Se7 -0.00030 -0.00081 -0.00113
Se8 0.00013 -0.00025 -0.00047
Se9 -0.00025 -0.00015 -0.00039
Se10 0.00921 0.12866 0.08390
Se11 0.00055 0.00002 0.00017
Se12 -0.00009 -0.00028 0.00016
Se13 0.00064 0.00056 0.00016
Se14 -0.00003 -0.00122 -0.00029
Se15 0.00138 0.00206 -0.00182
Se16 -0.00005 -0.00006 -0.00002
Se17 0.00801 -0.00435 -0.00884
Se18 -0.00022 -0.00022 -0.00085
Se19 -0.00409 -0.00225 -0.00337
Se20 0.00021 -0.00005 -0.00060
Se21 0.00000 -0.00068 0.00021
Se22 0.00214 -0.00083 0.00028
Se23 -0.00020 0.00040 -0.00032
Se24 -0.00018 -0.00005 -0.00010
Se25 -0.00034 -0.00010 -0.00106
Se26 -0.00055 -0.00191 -0.00011
Se27 0.00022 -0.00016 -0.00003
Se28 -0.00020 -0.00049 -0.00049
Se29 -0.00104 0.00053 -0.00090
Se30 0.00305 -0.00230 0.00016
Se31 0.00050 0.00016 -0.00040
Se32 -0.00061 -0.00009 -0.00077
Se33 0.00045 -0.00051 0.00017
Se34 0.00082 0.00018 -0.00074
Se35 0.00018 -0.00009 -0.00060
Se36 0.00008 -0.00009 -0.00029
Sn1 -0.04151 -0.02990 -0.01165
Sn2 0.00148 -0.00193 0.00134
Sn3 -0.00044 -0.00022 0.00095
Sn4 -0.00015 0.00015 0.00071
Sn5 0.00041 0.00019 0.00083
Sn6 0.00137 0.00148 0.00088
Sn7 -0.00036 0.00016 -0.00122
Sn8 -0.00135 0.00050 0.00494

Se10 moved by 0.00000 0.01500 0.00000; energy -255425.216720
O1 0.00912 0.02042 0.00994
O2 -0.00145 0.00250 -0.00435
O3 0.00354 0.00133 -0.00043
O4 0.00233 0.00150 0.00118
Si1 0.00047 0.00015 -0.00021
Si2 0.00122 -0.00036 -0.00154
Si3 -0.02785 0.05802 0.04949
Si4 -0.00040 0.00018 -0.00076
Si5 0.00443 -0.00222 0.00284
Si6 0.00010 0.00097 -0.00118
Si7 -0.00378 -0.00316 -0.00101
Si8 0.00042 0.00166 -0.00097
Si9 -0.00001 0.00031 -0.00089
Si10 -0.00741 -0.00460 0.00697
Si11 -0.00009 0.00028 -0.00043
Si12 0.00199 -0.00085 -0.00133
Se1 -0.00006 0.00002 0.00074
Se2 0.00118 0.00648 0.00401
Se3 -0.00070 -0.00018 -0.00010
Se4 0.00020 -0.00074 0.00051
Se5 -0.00069 0.00186 -0.00279
Se6 -0.00157 0.00346 -0.00288
Se7 -0.00047 0.00035 0.00124
Se8 0.00015 -0.00050 0.00023
Se9 -0.00033 -0.00001 0.00015
Se10 -0.01177 -0.12756 -0.08096
Se11 0.00021 -0.00021 0.00110
Se12 0.00004 0.00018 0.00008
Se13 -0.00029 0.00017 0.00006
Se14 -0.00183 -0.00007 0.00007
Se15 -0.00139 -0.00204 0.00203
Se16 -0.00018 -0.00014 0.00076
Se17 -0.00856 0.00481 0.00958
Se18 -0.00017 0.00004 0.00049
Se19 0.00490 0.00290 0.00256
Se20 0.00014 -0.00001 -0.00009
Se21 -0.00007 0.00069 -0.00044
Se22 0.00009 -0.00060 0.00014
Se23 -0.00005 0.00032 0.00019
Se24 0.00014 -0.00009 0.00006
Se25 -0.00050 -0.00013 -0.00025
Se26 0.00006 0.00140 -0.00028
Se27 0.00025 -0.00020 0.00040
Se28 -0.00030 -0.00017 0.00061
Se29 0.00117 -0.00113 0.00085
Se30 -0.00431 0.00268 0.00029
Se31 -0.00024 -0.00016 -0.00023
Se32 -0.00002 0.00002 0.00031
Se33 0.00082 0.00014 0.00072
Se34 -0.00109 -0.00021 -0.00020
Se35 -0.00004 0.00012 -0.00040
Se36 0.00035 -0.00032 0.00064
Sn1 0.04197 0.03104 0.01295
Sn2 -0.00154 0.00184 -0.00039
Sn3 -0.00011 0.00059 -0.00038
Sn4 -0.00042 0.00026 -0.00091
Sn5 0.00026 0.00013 -0.00078
Sn6 -0.00090 -0.00124 -0.00161
Sn7 0.00047 -0.00018 0.00009
Sn8 0.00256 0.00026 -0.00548

Se10 moved by -0.01338 0.00678 0.00000; energy -255425.216652
O1 0.00015 -0.00780 -0.00429
O2 -0.00196 -0.00076 -0.00096
O3 -0.00185 0.00158 0.00020
O4 -0.00015 -0.00108 0.00028
Si1 0.00034 0.00016 0.00015
Si2 0.00077 -0.00019 -0.00114
Si3 -0.05545 0.06154 0.06344
Si4 -0.00024 0.00018 -0.00046
Si5 0.00478 -0.00047 0.00082
Si6 0.00044 0.00125 -0.00092
Si7 0.00109 -0.00226 0.00154
Si8 -0.00138 -0.00085 0.00174
Si9 -0.00004 0.00030 -0.00065
Si10 0.00407 0.00176 -0.00056
Si11 -0.00034 0.00041 0.00005
Si12 0.00212 0.00037 0.00022
Se1 -0.00004 0.00001 0.00064
Se2 0.00078 0.00711 0.00435
Se3 -0.00079 -0.00021 -0.00033
Se4 -0.00010 -0.00092 0.00083
Se5 0.00013 0.00312 -0.00302
Se6 -0.00112 0.00211 -0.00223
Se7 -0.00093 0.00024 0.00101
Se8 0.00016 -0.00042 -0.00002
Se9 -0.00031 -0.00003 -0.00001
Se10 0.12858 -0.04832 -0.05706
Se11 0.00030 -0.00014 0.00086
Se12 0.00001 0.00018 0.00001
Se13 0.00016 0.00065 -0.00004
Se14 -0.00185 -0.00047 0.00013
Se15 0.00009 0.00067 0.00454
Se16 -0.00039 -0.00016 0.00059
Se17 -0.00847 0.00670 0.00981
Se18 -0.00040 -0.00007 0.00036
Se19 -0.00005 -0.00005 -0.00185
Se20 0.00016 0.00000 -0.00006
Se21 -0.00053 0.00007 -0.00086
Se22 0.00004 -0.00047 -0.00025
Se23 0.00002 0.00040 0.00009
Se24 0.00005 -0.00010 0.00003
Se25 -0.00017 -0.00004 -0.00078
Se26 -0.00160 0.00075 -0.00081
Se27 0.00027 -0.00018 0.00026
Se28 -0.00031 -0.00020 0.00044
Se29 -0.00201 -0.00117 -0.00208
Se30 -0.00463 0.00311 0.00076
Se31 -0.00012 0.00015 -0.00015
Se32 -0.00003 -0.00006 -0.00009
Se33 0.00072 -0.00006 0.00067
Se34 -0.00068 -0.00037 -0.00039
Se35 0.00005 0.00006 -0.00046
Se36 0.00033 -0.00027 0.00042
Sn1 -0.06096 -0.02797 -0.00867
Sn2 -0.00168 0.00127 0.00069
Sn3 0.00038 0.00009 0.00002
Sn4 -0.00041 0.00027 -0.00030
Sn5 0.00039 0.00011 -0.00040
Sn6 -0.00024 -0.00066 -0.00139
Sn7 0.00083 -0.00015 0.00044
Sn8 0.00198 0.00131 -0.00517

Se10 moved by 0.01338 -0.00678 0.00000; energy -255425.216654
O1 -0.00047 0.00961 0.00299
O2 -0.00007 0.00018 -0.00071
O3 0.00221 0.00020 0.00111
O4 0.00217 0.00052 0.00132
Si1 0.00007 0.00014 0.00048
Si2 -0.00068 0.00052 -0.00029
Si3 0.05533 -0.06398 -0.06569
Si4 0.00027 0.00034 0.00029
Si5 -0.00461 -0.00021 -0.00137
Si6 -0.00029 -0.00044 0.00011
Si7 -0.00043 0.00187 -0.00192
Si8 0.00126 0.00141 -0.00036
Si9 -0.00033 -0.00002 0.00014
Si10 -0.00404 -0.00173 0.00065
Si11 0.00019 0.00040 0.00075
Si12 -0.00234 -0.00102 0.00048
Se1 0.00008 0.00003 0.00038
Se2 -0.00023 -0.00723 -0.00357
Se3 -0.00064 -0.00036 -0.00049
Se4 0.00071 0.00052 -0.00044
Se5 -0.00045 -0.00317 0.00371
Se6 0.00231 -0.00181 0.00186
Se7 0.00015 -0.00071 -0.00092
Se8 0.00011 -0.00033 -0.00022
Se9 -0.00027 -0.00012 -0.00023
Se10 -0.12946 0.04877 0.05967
Se11 0.00046 -0.00005 0.00040
Se12 -0.00007 -0.00028 0.00023
Se13 0.00018 0.00008 0.00025
Se14 0.00000 -0.00083 -0.00036
Se15 -0.00011 -0.00068 -0.00441
Se16 0.00015 -0.00004 0.00015
Se17 0.00804 -0.00641 -0.00918
Se18 0.00000 -0.00011 -0.00070
Se19 0.00081 0.00068 0.00102
Se20 0.00020 -0.00006 -0.00062
Se21 0.00047 -0.00006 0.00062
Se22 0.00219 -0.00095 0.00067
Se23 -0.00027 0.00032 -0.00023
Se24 -0.00008 -0.00005 -0.00007
Se25 -0.00067 -0.00019 -0.00054
Se26 0.00112 -0.00128 0.00040
Se27 0.00020 -0.00017 0.00011
Se28 -0.00018 -0.00046 -0.00032
Se29 0.00219 0.00058 0.00208
Se30 0.00336 -0.00269 -0.00030
Se31 0.00038 -0.00014 -0.00048
Se32 -0.00060 -0.00002 -0.00038
Se33 0.00055 -0.00032 0.00021
Se34 0.00041 0.00035 -0.00055
Se35 0.00009 -0.00002 -0.00055
Se36 0.00009 -0.00014 -0.00007
Sn1 0.06050 0.02988 0.00966
Sn2 0.00161 -0.00137 0.00029
Sn3 -0.00092 0.00029 0.00054
Sn4 -0.00015 0.00014 0.00011
Sn5 0.00027 0.00022 0.00045
Sn6 0.00073 0.00092 0.00067
Sn7 -0.00072 0.00009 -0.00154
Sn8 -0.00082 -0.00057 0.00467

Se10 moved by 0.00008 0.00000 -0.01500; energy -255425.216839
O1 -0.00525 -0.01088 -0.00251
O2 -0.00037 -0.00320 0.00290
O3 -0.00153 0.00053 0.00148
O4 0.00011 -0.00019 0.00183
Si1 -0.00029 0.00015 0.00133
Si2 -0.00059 -0.00028 -0.00030
Si3 0.03718 -0.05555 -0.07131
Si4 0.00062 0.00030 0.00115
Si5 -0.00289 0.00210 -0.00342
Si6 0.00012 0.00074 -0.00012
Si7 0.00140 -0.00112 -0.00198
Si8 -0.00029 -0.00059 0.00365
Si9 -0.00169 -0.00012 0.00170
Si10 0.00273 0.00331 -0.00484
Si11 -0.00030 0.00005 0.00174
Si12 0.00103 -0.00080 0.00027
Se1 0.00025 0.00003 0.00003
Se2 -0.00047 -0.00662 -0.00215
Se3 -0.00085 -0.00051 -0.00096
Se4 0.00039 0.00010 -0.00077
Se5 -0.00074 0.00337 -0.00538
Se6 -0.00221 0.00477 -0.00294
Se7 -0.00031 -0.00031 0.00007
Se8 0.00008 -0.00010 -0.00078
Se9 -0.00023 -0.00015 -0.00060
Se10 -0.02508 0.08385 0.11256
Se11 0.00051 0.00008 0.00010
Se12 -0.00023 -0.00004 -0.00032
Se13 -0.00034 0.00114 -0.00022
Se14 -0.00010 -0.00106 -0.00041
Se15 0.00771 -0.00330 -0.01470
Se16 -0.00029 -0.00016 0.00005
Se17 0.00199 -0.00197 -0.00008
Se18 -0.00033 -0.00037 -0.00093
Se19 0.00177 0.00145 0.00114
Se20 0.00062 0.00001 -0.00082
Se21 0.00015 0.00025 0.00043
Se22 0.00055 -0.00033 -0.00046
Se23 -0.00004 0.00102 -0.00021
Se24 0.00020 -0.00035 -0.00025
Se25 -0.00051 -0.00031 -0.00160
Se26 -0.00090 -0.00034 -0.00045
Se27 0.00043 -0.00011 -0.00042
Se28 -0.00002 -0.00082 -0.00114
Se29 -0.00352 -0.00090 -0.00205
Se30 0.00187 -0.00112 -0.00005
Se31 0.00015 0.00015 -0.00049
Se32 -0.00074 -0.00004 -0.00125
Se33 0.00108 0.00060 -0.00153
Se34 0.00019 0.00009 -0.00014
Se35 0.00008 0.00027 -0.00119
Se36 0.00004 0.00011 -0.00063
Sn1 -0.01368 -0.01047 -0.01167
Sn2 0.00347 -0.00421 0.00393
Sn3 0.00040 0.00014 0.00114
Sn4 0.00041 0.00003 0.00111
Sn5 0.00006 0.00053 0.00150
Sn6 -0.00120 0.00122 0.00207
Sn7 0.00031 -0.00188 -0.00085
Sn8 -0.00091 0.00180 -0.00030

Se10 moved by -0.00008 0.00000 0.01500; energy -255425.216852
O1 0.00481 0.01243 0.00105
O2 -0.00165 0.00265 -0.00459
O3 0.00190 0.00128 -0.00015
O4 0.00190 -0.00039 -0.00025
Si1 0.00069 0.00016 -0.00070
Si2 0.00069 0.00060 -0.00114
Si3 -0.03610 0.05192 0.06983
Si4 -0.00058 0.00023 -0.00132
Si5 0.00303 -0.00283 0.00287
Si6 0.00002 0.00003 -0.00068
Si7 -0.00074 0.00074 0.00162
Si8 0.00016 0.00114 -0.00229
Si9 0.00133 0.00040 -0.00222
Si10 -0.00265 -0.00331 0.00493
Si11 0.00016 0.00077 -0.00093
Si12 -0.00126 0.00016 0.00046
Se1 -0.00021 0.00000 0.00099
Se2 0.00103 0.00656 0.00293
Se3 -0.00057 -0.00007 0.00015
Se4 0.00022 -0.00048 0.00120
Se5 0.00045 -0.00350 0.00611
Se6 0.00337 -0.00439 0.00258
Se7 -0.00046 -0.00015 0.00005
Se8 0.00019 -0.00065 0.00054
Se9 -0.00035 0.00000 0.00036
Se10 0.02393 -0.08089 -0.10992
Se11 0.00025 -0.00028 0.00117
Se12 0.00017 -0.00007 0.00057
Se13 0.00069 -0.00041 0.00044
Se14 -0.00175 -0.00023 0.00018
Se15 -0.00750 0.00319 0.01456
Se16 0.00006 -0.00004 0.00069
Se17 -0.00265 0.00250 0.00097
Se18 -0.00007 0.00019 0.00058
Se19 -0.00105 -0.00085 -0.00199
Se20 -0.00026 -0.00006 0.00015
Se21 -0.00022 -0.00026 -0.00068
Se22 0.00169 -0.00110 0.00088
Se23 -0.00021 -0.00029 0.00009
Se24 -0.00023 0.00021 0.00020
Se25 -0.00033 0.00007 0.00028
Se26 0.00035 -0.00016 0.00005
Se27 0.00003 -0.00025 0.00079
Se28 -0.00048 0.00016 0.00125
Se29 0.00369 0.00029 0.00200
Se30 -0.00307 0.00149 0.00049
Se31 0.00011 -0.00014 -0.00014
Se32 0.00011 -0.00003 0.00078
Se33 0.00018 -0.00099 0.00244
Se34 -0.00046 -0.00011 -0.00079
Se35 0.00006 -0.00025 0.00019
Se36 0.00039 -0.00052 0.00097
Sn1 0.01240 0.01117 0.01214
Sn2 -0.00350 0.00407 -0.00296
Sn3 -0.00095 0.00023 -0.00059
Sn4 -0.00098 0.00039 -0.00130
Sn5 0.00059 -0.00021 -0.00145
Sn6 0.00170 -0.00098 -0.00282
Sn7 -0.00020 0.00190 -0.00031
Sn8 0.00210 -0.00102 -0.00028

Se11 moved by 0.00000 -0.01500 0.00000; energy -255425.217058
O1 -0.00030 0.00083 -0.00046
O2 -0.00098 -0.00047 -0.00037
O3 0.00014 0.00091 0.00090
O4 0.00101 -0.00040 0.00092
Si1 0.00266 0.00116 0.00197
Si2 -0.02619 -0.03775 0.04170
Si3 0.00019 -0.00029 -0.00033
Si4 0.00001 0.00031 0.00003
Si5 0.00022 -0.00037 -0.00074
Si6 0.00014 0.00013 -0.00098
Si7 0.00061 -0.00018 -0.00078
Si8 0.00013 0.00006 0.00009
Si9 -0.00009 0.00005 -0.00086
Si10 -0.00017 -0.00002 -0.00066
Si11 -0.00363 0.00303 -0.00153
Si12 0.00061 -0.00033 0.00070
Se1 0.00027 -0.00351 0.00260
Se2 0.00021 0.00001 0.00055
Se3 -0.00119 -0.00155 -0.00140
Se4 0.00026 -0.00027 0.00056
Se5 -0.00019 -0.00007 0.00044
Se6 -0.00015 0.00054 0.00030
Se7 0.00056 0.00204 -0.00183
Se8 -0.00039 -0.00071 -0.00014
Se9 -0.00233 -0.00133 0.00053
Se10 0.00029 -0.00019 0.00018
Se11 -0.00992 0.08314 -0.07462
Se12 0.00324 -0.00121 -0.00143
Se13 0.00013 0.00042 0.00029
Se14 -0.00091 -0.00054 0.00014
Se15 -0.00041 -0.00028 0.00058
Se16 -0.00008 -0.00012 0.00039
Se17 -0.00027 0.00020 0.00072
Se18 -0.00010 0.00013 -0.00012
Se19 0.00033 0.00023 -0.00063
Se20 0.00599 -0.00374 0.00398
Se21 -0.00004 0.00006 0.00019
Se22 0.00109 -0.00089 -0.00043
Se23 -0.00579 -0.00529 0.00918
Se24 -0.00011 -0.00011 0.00024
Se25 -0.00030 -0.00047 -0.00017
Se26 -0.00035 -0.00024 -0.00001
Se27 0.00015 -0.00025 0.00026
Se28 -0.00066 0.00062 -0.00022
Se29 0.00002 -0.00043 0.00038
Se30 -0.00064 0.00005 0.00046
Se31 0.00336 -0.00684 0.00663
Se32 -0.00004 -0.00299 -0.00098
Se33 0.00059 -0.00024 0.00061
Se34 -0.00055 -0.00032 -0.00034
Se35 0.00015 -0.00095 -0.00173
Se36 0.00056 -0.00028 0.00004
Sn1 -0.00072 0.00043 -0.00016
Sn2 0.00136 0.00232 -0.00362
Sn3 -0.00126 0.00087 0.00417
Sn4 -0.00071 0.00086 -0.00070
Sn5 0.03359 -0.02620 0.01788
Sn6 0.00011 0.00015 -0.00092
Sn7 -0.00009 0.00002 -0.00116
Sn8 0.00056 0.00026 -0.00031

Se11 moved by 0.00000 0.01500 0.00000; energy -255425.217056
O1 -0.00012 0.00092 -0.00089
O2 -0.00105 -0.00009 -0.00132
O3 0.00026 0.00090 0.00043
O4 0.00100 -0.00017 0.00067
Si1 -0.00229 -0.00085 -0.00138
Si2 0.02543 0.03767 -0.04142
Si3 -0.00080 0.00006 0.00100
Si4 0.00002 0.00020 -0.00019
Si5 -0.00007 -0.00036 0.00019
Si6 0.00001 0.00066 0.00017
Si7 0.00000 -0.00020 0.00039
Si8 -0.00026 0.00048 0.00127
Si9 -0.00028 0.00024 0.00034
Si10 0.00024 -0.00001 0.00073
Si11 0.00350 -0.00221 0.00237
Si12 -0.00082 -0.00032 0.00003
Se1 -0.00023 0.00366 -0.00169
Se2 0.00034 -0.00016 0.00018
Se3 -0.00023 0.00101 0.00059
Se4 0.00036 -0.00011 -0.00017
Se5 -0.00011 0.00005 0.00020
Se6 0.00133 -0.00026 -0.00063
Se7 -0.00128 -0.00249 0.00187
Se8 0.00067 -0.00003 -0.00010
Se9 0.00180 0.00122 -0.00078
Se10 0.00027 -0.00042 -0.00017
Se11 0.01273 -0.08316 0.07495
Se12 -0.00327 0.00108 0.00164
Se13 0.00022 0.00032 -0.00007
Se14 -0.00093 -0.00076 -0.00037
Se15 0.00042 0.00025 -0.00040
Se16 -0.00015 -0.00007 0.00035
Se17 -0.00038 0.00031 0.00010
Se18 -0.00030 -0.00031 -0.00023
Se19 0.00041 0.00038 -0.00018
Se20 -0.00575 0.00375 -0.00467
Se21 -0.00002 -0.00006 -0.00044
Se22 0.00115 -0.00054 0.00086
Se23 0.00547 0.00597 -0.00923
Se24 0.00008 -0.00003 -0.00028
Se25 -0.00054 0.00024 -0.00114
Se26 -0.00017 -0.00026 -0.00039
Se27 0.00031 -0.00011 0.00011
Se28 0.00017 -0.00127 0.00035
Se29 0.00010 -0.00016 -0.00044
Se30 -0.00054 0.00028 -0.00001
Se31 -0.00306 0.00673 -0.00711
Se32 -0.00064 0.00290 0.00051
Se33 0.00068 -0.00014 0.00029
Se34 0.00027 0.00029 -0.00060
Se35 -0.00003 0.00097 0.00072
Se36 -0.00014 -0.00013 0.00031
Sn1 -0.00041 0.00029 0.00085
Sn2 -0.00144 -0.00242 0.00459
Sn3 0.00072 -0.00054 -0.00360
Sn4 0.00015 -0.00046 0.00050
Sn5 -0.03401 0.02670 -0.01864
Sn6 0.00038 0.00011 0.00018
Sn7 0.00020 -0.00003 0.00002
Sn8 0.00065 0.00052 -0.00023

Se11 moved by -0.01338 0.00678 0.00000; energy -255425.216585
O1 -0.00052 0.00076 -0.00069
O2 -0.00112 -0.00020 -0.00110
O3 0.00018 0.00089 0.00048
O4 0.00042 -0.00004 0.00040
Si1 0.00251 0.00014 0.00003
Si2 -0.03504 -0.01070 0.02669
Si3 0.00014 -0.00003 0.00023
Si4 0.00031 0.00032 -0.00006
Si5 -0.00008 -0.00033 -0.00012
Si6 0.00014 0.00057 -0.00013
Si7 0.00003 -0.00009 0.00032
Si8 -0.00011 0.00017 0.00079
Si9 -0.00193 0.00162 0.00186
Si10 0.00067 0.00017 0.00061
Si11 0.00275 0.00062 0.00436
Si12 0.00073 -0.00117 0.00035
Se1 0.00031 -0.00186 0.00289
Se2 0.00044 -0.00015 0.00020
Se3 -0.00152 0.00035 0.00056
Se4 0.00019 -0.00013 -0.00008
Se5 -0.00009 0.00004 0.00027
Se6 0.00047 0.00029 -0.00027
Se7 -0.00043 -0.00155 0.00597
Se8 -0.00019 -0.00038 -0.00014
Se9 -0.00122 -0.00005 0.00031
Se10 0.00027 -0.00021 0.00004
Se11 0.13921 -0.04916 0.01553
Se12 -0.00565 0.00162 0.00181
Se13 0.00017 0.00044 0.00001
Se14 -0.00088 -0.00075 -0.00028
Se15 -0.00040 -0.00008 0.00030
Se16 -0.00016 -0.00015 0.00031
Se17 -0.00020 0.00047 0.00055
Se18 -0.00011 -0.00025 -0.00041
Se19 0.00042 0.00045 0.00010
Se20 -0.00528 0.00360 -0.00537
Se21 -0.00001 -0.00006 -0.00028
Se22 0.00082 -0.00031 0.00051
Se23 -0.00105 -0.00202 0.00246
Se24 -0.00014 -0.00010 -0.00012
Se25 -0.00049 -0.00006 -0.00052
Se26 0.00006 -0.00032 -0.00036
Se27 0.00031 -0.00067 0.00005
Se28 -0.00230 -0.00045 -0.00285
Se29 0.00010 -0.00014 -0.00020
Se30 -0.00062 0.00020 0.00015
Se31 -0.00373 0.01121 -0.01108
Se32 -0.00272 0.00081 -0.00081
Se33 0.00092 -0.00019 0.00004
Se34 -0.00005 0.00063 -0.00059
Se35 0.00042 -0.00042 -0.00090
Se36 -0.00024 -0.00019 -0.00003
Sn1 -0.00068 0.00004 0.00056
Sn2 -0.00052 -0.00154 -0.00063
Sn3 0.00305 -0.00119 -0.00403
Sn4 0.00019 0.00027 0.00005
Sn5 -0.08702 0.04937 -0.03757
Sn6 0.00025 0.00012 0.00008
Sn7 0.00027 -0.00009 -0.00033
Sn8 -0.00126 -0.00017 0.00010

Se11 moved by 0.01338 -0.00678 0.00000; energy -255425.216618
O1 0.00010 0.00099 -0.00066
O2 -0.00091 -0.00036 -0.00060
O3 0.00022 0.00092 0.00085
O4 0.00159 -0.00054 0.00118
Si1 -0.00210 0.00014 0.00058
Si2 0.03559 0.01095 -0.02840
Si3 -0.00074 -0.00019 0.00044
Si4 -0.00027 0.00022 -0.00011
Si5 0.00023 -0.00040 -0.00041
Si6 0.00001 0.00022 -0.00067
Si7 0.00057 -0.00029 -0.00069
Si8 -0.00002 0.00036 0.00058
Si9 0.00154 -0.00132 -0.00234
Si10 -0.00060 -0.00019 -0.00053
Si11 -0.00278 0.00017 -0.00349
Si12 -0.00096 0.00052 0.00038
Se1 -0.00027 0.00195 -0.00191
Se2 0.00011 -0.00001 0.00053
Se3 0.00010 -0.00092 -0.00137
Se4 0.00043 -0.00025 0.00046
Se5 -0.00021 -0.00006 0.00038
Se6 0.00072 0.00000 -0.00006
Se7 -0.00028 0.00107 -0.00587
Se8 0.00046 -0.00037 -0.00009
Se9 0.00065 -0.00010 -0.00056
Se10 0.00029 -0.00041 -0.00003
Se11 -0.13502 0.04628 -0.01117
Se12 0.00571 -0.00179 -0.00162
Se13 0.00018 0.00029 0.00021
Se14 -0.00097 -0.00055 0.00005
Se15 0.00042 0.00004 -0.00011
Se16 -0.00007 -0.00005 0.00043
Se17 -0.00045 0.00003 0.00028
Se18 -0.00029 0.00006 0.00006
Se19 0.00032 0.00015 -0.00091
Se20 0.00538 -0.00345 0.00463
Se21 -0.00006 0.00005 0.00003
Se22 0.00142 -0.00112 -0.00008
Se23 0.00085 0.00277 -0.00265
Se24 0.00010 -0.00004 0.00008
Se25 -0.00035 -0.00017 -0.00079
Se26 -0.00058 -0.00017 -0.00004
Se27 0.00015 0.00030 0.00031
Se28 0.00171 -0.00021 0.00288
Se29 0.00003 -0.00045 0.00015
Se30 -0.00056 0.00014 0.00029
Se31 0.00400 -0.01127 0.01058
Se32 0.00208 -0.00080 0.00039
Se33 0.00035 -0.00018 0.00084
Se34 -0.00023 -0.00066 -0.00035
Se35 -0.00028 0.00045 -0.00009
Se36 0.00065 -0.00022 0.00038
Sn1 -0.00046 0.00068 0.00013
Sn2 0.00046 0.00137 0.00165
Sn3 -0.00361 0.00149 0.00457
Sn4 -0.00076 0.00014 -0.00023
Sn5 0.08378 -0.04640 0.03477
Sn6 0.00024 0.00013 -0.00081
Sn7 -0.00015 0.00008 -0.00080
Sn8 0.00248 0.00095 -0.00062

Se11 moved by 0.00008 0.00000 -0.01500; energy -255425.216729
O1 0.00007 0.00047 -0.00126
O2 -0.00106 0.00040 -0.00218
O3 0.00030 0.00105 0.00000
O4 0.00065 -0.00053 -0.00002
Si1 -0.00229 -0.00225 -0.00281
Si2 0.04436 0.04149 -0.07728
Si3 -0.00099 0.00133 0.00078
Si4 -0.00029 0.00224 -0.00032
Si5 -0.00025 -0.00048 0.00098
Si6 -0.00003 -0.00009 -0.00010
Si7 -0.00047 -0.00029 0.00157
Si8 -0.00135 0.00074 0.00260
Si9 -0.00071 0.00083 0.00231
Si10 0.00000 -0.00030 0.00176
Si11 0.00167 0.00056 -0.00050
Si12 0.00072 -0.00023 0.00072
Se1 -0.00033 0.00601 -0.00240
Se2 0.00037 -0.00028 -0.00003
Se3 -0.00014 0.00112 0.00129
Se4 0.00027 0.00008 -0.00035
Se5 -0.00018 -0.00018 -0.00036
Se6 0.00093 0.00049 0.00018
Se7 0.00602 -0.00024 -0.01406
Se8 0.00096 0.00017 0.00012
Se9 0.00223 0.00058 -0.00088
Se10 0.00030 -0.00078 -0.00053
Se11 -0.02161 -0.07348 0.12556
Se12 -0.00066 -0.00007 0.00101
Se13 0.00035 0.00029 -0.00043
Se14 -0.00097 -0.00090 -0.00071
Se15 0.00020 -0.00023 0.00044
Se16 0.00021 0.00012 0.00026
Se17 -0.00022 -0.00094 -0.00019
Se18 -0.00044 -0.00016 -0.00006
Se19 0.00053 0.00039 -0.00084
Se20 0.00004 -0.00012 0.00018
Se21 0.00002 -0.00030 -0.00102
Se22 0.00057 -0.00076 0.00098
Se23 0.00265 0.00361 -0.00227
Se24 -0.00011 0.00010 -0.00040
Se25 -0.00002 -0.00060 -0.00281
Se26 -0.00060 0.00016 -0.00114
Se27 0.00009 -0.00097 -0.00011
Se28 -0.00344 -0.00012 -0.00246
Se29 0.00019 0.00004 -0.00113
Se30 -0.00052 0.00025 -0.00021
Se31 -0.00291 0.00671 -0.00486
Se32 -0.00136 0.00053 -0.00038
Se33 0.00056 0.00009 -0.00042
Se34 -0.00118 -0.00057 -0.00118
Se35 0.00054 -0.00211 -0.00469
Se36 0.00046 -0.00096 0.00099
Sn1 -0.00034 0.00046 0.00187
Sn2 -0.00099 -0.00132 0.00137
Sn3 -0.00046 -0.00185 -0.00301
Sn4 -0.00185 -0.00059 0.00140
Sn5 -0.02534 0.01824 -0.02022
Sn6 0.00086 0.00002 0.00087
Sn7 0.00042 0.00004 0.00084
Sn8 0.00458 0.00309 0.00355

Se11 moved by -0.00008 0.00000 0.01500; energy -255425.216729
O1 -0.00050 0.00129 -0.00009
O2 -0.00096 -0.00096 0.00048
O3 0.00009 0.00077 0.00132
O4 0.00137 -0.00006 0.00160
Si1 0.00268 0.00254 0.00340
Si2 -0.04697 -0.04441 0.07950
Si3 0.00038 -0.00158 -0.00010
Si4 0.00032 -0.00169 0.00016
Si5 0.00041 -0.00025 -0.00152
Si6 0.00018 0.00086 -0.00071
Si7 0.00108 -0.00009 -0.00196
Si8 0.00121 -0.00020 -0.00123
Si9 0.00033 -0.00054 -0.00282
Si10 0.00008 0.00028 -0.00168
Si11 -0.00180 0.00028 0.00129
Si12 -0.00094 -0.00041 0.00001
Se1 0.00038 -0.00585 0.00328
Se2 0.00018 0.00013 0.00076
Se3 -0.00128 -0.00170 -0.00209
Se4 0.00036 -0.00046 0.00074
Se5 -0.00013 0.00015 0.00100
Se6 0.00026 -0.00021 -0.00052
Se7 -0.00701 -0.00024 0.01443
Se8 -0.00068 -0.00092 -0.00036
Se9 -0.00276 -0.00070 0.00062
Se10 0.00026 0.00016 0.00054
Se11 0.02602 0.07600 -0.12801
Se12 0.00055 -0.00002 -0.00075
Se13 0.00000 0.00044 0.00064
Se14 -0.00087 -0.00040 0.00049
Se15 -0.00019 0.00021 -0.00027
Se16 -0.00044 -0.00032 0.00048
Se17 -0.00043 0.00146 0.00102
Se18 0.00005 -0.00002 -0.00030
Se19 0.00021 0.00022 0.00003
Se20 0.00030 0.00007 -0.00083
Se21 -0.00008 0.00030 0.00078
Se22 0.00168 -0.00067 -0.00056
Se23 -0.00290 -0.00288 0.00208
Se24 0.00008 -0.00024 0.00036
Se25 -0.00081 0.00036 0.00149
Se26 0.00008 -0.00065 0.00075
Se27 0.00037 0.00061 0.00048
Se28 0.00288 -0.00054 0.00255
Se29 -0.00007 -0.00063 0.00107
Se30 -0.00065 0.00009 0.00065
Se31 0.00322 -0.00682 0.00440
Se32 0.00075 -0.00060 -0.00009
Se33 0.00070 -0.00047 0.00131
Se34 0.00093 0.00056 0.00025
Se35 -0.00042 0.00208 0.00361
Se36 -0.00003 0.00054 -0.00063
Sn1 -0.00079 0.00025 -0.00119
Sn2 0.00093 0.00122 -0.00035
Sn3 -0.00009 0.00220 0.00356
Sn4 0.00126 0.00098 -0.00159
Sn5 0.02530 -0.01736 0.02020
Sn6 -0.00037 0.00023 -0.00161
Sn7 -0.00030 -0.00005 -0.00197
Sn8 -0.00343 -0.00235 -0.00411

Se12 moved by 0.00000 -0.01500 0.00000; energy -255425.216951
O1 0.00011 0.00117 -0.00071
O2 -0.00086 -0.00041 -0.00075
O3 0.00014 0.00100 0.00078
O4 0.00114 -0.00019 0.00224
Si1 -0.00176 0.00151 0.00349
Si2 0.00119 0.00013 0.00004
Si3 -0.00075 -0.00053 0.00116
Si4 -0.00321 0.00097 -0.00175
Si5 0.00015 -0.00036 -0.00029
Si6 -0.00028 0.00062 -0.00028
Si7 0.00048 -0.00034 -0.00031
Si8 -0.00007 0.00028 0.00073
Si9 0.00129 0.00004 0.00017
Si10 -0.00049 -0.00034 -0.00059
Si11 -0.04473 -0.04554 -0.02938
Si12 0.00242 0.00223 -0.00323
Se1 -0.00005 -0.00046 -0.00011
Se2 0.00026 -0.00006 0.00038
Se3 -0.00419 -0.00502 -0.00008
Se4 0.00040 -0.00024 0.00020
Se5 -0.00029 0.00000 0.00041
Se6 0.00052 -0.00292 -0.00033
Se7 -0.00080 -0.00017 -0.00017
Se8 -0.00022 -0.00221 -0.00317
Se9 0.00061 -0.00076 -0.00059
Se10 0.00042 -0.00054 0.00002
Se11 0.00170 -0.00124 0.00062
Se12 0.07686 0.09727 -0.00762
Se13 0.00022 0.00035 0.00012
Se14 -0.00100 -0.00058 0.00000
Se15 -0.00060 0.00017 -0.00068
Se16 -0.00001 -0.00011 0.00037
Se17 -0.00048 0.00042 0.00033
Se18 0.00086 -0.00117 0.00212
Se19 0.00030 0.00028 -0.00032
Se20 -0.00029 0.00189 0.00028
Se21 -0.00003 0.00003 -0.00018
Se22 -0.00256 -0.00352 0.00614
Se23 -0.00079 -0.00011 -0.00042
Se24 -0.00012 0.00024 0.00008
Se25 -0.00037 -0.00015 -0.00082
Se26 -0.00025 -0.00023 0.00009
Se27 0.00024 -0.00051 0.00057
Se28 0.00103 -0.00214 -0.00133
Se29 0.00005 -0.00032 0.00000
Se30 -0.00057 0.00020 0.00021
Se31 -0.00019 0.00101 -0.00061
Se32 -0.00957 -0.00615 -0.00753
Se33 0.00045 -0.00011 0.00007
Se34 -0.00056 -0.00067 -0.00016
Se35 -0.00008 -0.00030 -0.00082
Se36 -0.00615 -0.00738 0.00376
Sn1 -0.00057 0.00035 0.00030
Sn2 0.00502 0.00229 0.00167
Sn3 -0.01657 -0.02880 0.03823
Sn4 -0.00031 0.00031 0.00045
Sn5 0.00123 0.00062 -0.00105
Sn6 0.00072 -0.00039 -0.00050
Sn7 -0.00001 -0.00001 -0.00053
Sn8 0.00097 0.00057 -0.00075

Se12 moved by 0.00000 0.01500 0.00000; energy -255425.216947
O1 -0.00052 0.00058 -0.00064
O2 -0.00117 -0.00015 -0.00093
O3 0.00025 0.00081 0.00055
O4 0.00087 -0.00038 -0.00063
Si1 0.00214 -0.00121 -0.00281
Si2 -0.00110 0.00016 -0.00146
Si3 0.00014 0.00028 -0.00050
Si4 0.00326 -0.00039 0.00158
Si5 0.00000 -0.00037 -0.00027
Si6 0.00043 0.00015 -0.00055
Si7 0.00014 -0.00003 -0.00008
Si8 -0.00006 0.00025 0.00062
Si9 -0.00164 0.00023 -0.00072
Si10 0.00056 0.00031 0.00064
Si11 0.04678 0.04708 0.03139
Si12 -0.00261 -0.00286 0.00395
Se1 0.00008 0.00048 0.00112
Se2 0.00030 -0.00009 0.00036
Se3 0.00263 0.00431 -0.00076
Se4 0.00022 -0.00014 0.00019
Se5 -0.00002 -0.00002 0.00024
Se6 0.00067 0.00320 0.00001
Se7 0.00003 -0.00029 0.00028
Se8 0.00048 0.00142 0.00287
Se9 -0.00119 0.00062 0.00034
Se10 0.00014 -0.00007 -0.00001
Se11 -0.00095 0.00105 0.00066
Se12 -0.07846 -0.09789 0.00531
Se13 0.00013 0.00039 0.00010
Se14 -0.00084 -0.00071 -0.00022
Se15 0.00062 -0.00020 0.00085
Se16 -0.00022 -0.00008 0.00037
Se17 -0.00017 0.00009 0.00050
Se18 -0.00127 0.00102 -0.00250
Se19 0.00043 0.00032 -0.00049
Se20 0.00060 -0.00197 -0.00099
Se21 -0.00003 -0.00003 -0.00005
Se22 0.00481 0.00203 -0.00562
Se23 0.00055 0.00084 0.00029
Se24 0.00008 -0.00039 -0.00011
Se25 -0.00047 -0.00008 -0.00048
Se26 -0.00027 -0.00027 -0.00048
Se27 0.00022 0.00015 -0.00020
Se28 -0.00149 0.00146 0.00145
Se29 0.00007 -0.00027 -0.00005
Se30 -0.00061 0.00013 0.00024
Se31 0.00044 -0.00100 -0.00002
Se32 0.00902 0.00613 0.00715
Se33 0.00081 -0.00027 0.00082
Se34 0.00029 0.00064 -0.00077
Se35 0.00021 0.00033 -0.00017
Se36 0.00673 0.00710 -0.00349
Sn1 -0.00056 0.00036 0.00038
Sn2 -0.00510 -0.00240 -0.00064
Sn3 0.01527 0.02897 -0.03641
Sn4 -0.00026 0.00011 -0.00065
Sn5 -0.00054 -0.00028 0.00108
Sn6 -0.00023 0.00065 -0.00024
Sn7 0.00012 0.00000 -0.00061
Sn8 0.00022 0.00020 0.00019

Se12 moved by -0.01338 0.00678 0.00000; energy -255425.217282
O1 -0.00027 0.00082 -0.00068
O2 -0.00106 -0.00025 -0.00084
O3 0.00034 0.00079 0.00067
O4 0.00112 -0.00051 0.00014
Si1 -0.00041 0.00132 0.00156
Si2 0.00201 -0.00103 -0.00038
Si3 -0.00024 -0.00041 0.00025
Si4 0.00009 0.00132 0.00093
Si5 0.00017 -0.00043 -0.00033
Si6 0.00072 -0.00052 -0.00141
Si7 0.00015 -0.00023 -0.00043
Si8 0.00005 0.00038 0.00058
Si9 -0.00057 0.00091 -0.00133
Si10 0.00009 0.00023 0.00024
Si11 -0.04595 -0.02157 -0.02622
Si12 -0.00188 -0.00101 0.00202
Se1 -0.00046 -0.00015 0.00030
Se2 0.00015 -0.00005 0.00047
Se3 -0.00257 -0.00404 -0.00050
Se4 0.00025 -0.00015 0.00052
Se5 -0.00012 -0.00004 0.00035
Se6 0.00050 0.00150 -0.00027
Se7 -0.00071 0.00038 0.00048
Se8 -0.00056 -0.00052 -0.00113
Se9 0.00001 -0.00046 -0.00056
Se10 0.00022 -0.00026 -0.00018
Se11 -0.00449 0.00336 0.00009
Se12 0.07195 0.02449 0.02445
Se13 0.00027 0.00031 0.00015
Se14 -0.00092 -0.00062 -0.00001
Se15 0.00043 0.00013 0.00009
Se16 -0.00019 0.00017 0.00045
Se17 -0.00033 0.00029 0.00044
Se18 -0.00041 0.00025 -0.00040
Se19 0.00009 0.00013 -0.00027
Se20 -0.01311 -0.00187 -0.00554
Se21 0.00002 0.00004 -0.00002
Se22 0.00332 0.00108 -0.00345
Se23 -0.00033 0.00044 0.00020
Se24 -0.00034 -0.00013 0.00045
Se25 -0.00061 -0.00002 -0.00066
Se26 -0.00027 -0.00011 -0.00013
Se27 0.00042 -0.00032 0.00040
Se28 -0.00313 0.00291 0.00302
Se29 0.00000 -0.00044 0.00019
Se30 -0.00057 0.00016 0.00028
Se31 -0.00218 -0.00052 0.00231
Se32 0.00214 0.00028 0.00061
Se33 0.00054 -0.00042 0.00074
Se34 -0.00001 0.00009 -0.00057
Se35 -0.00055 0.00034 0.00045
Se36 -0.00041 -0.00282 0.00101
Sn1 -0.00021 0.00066 0.00012
Sn2 -0.00075 -0.00009 0.00028
Sn3 -0.00638 -0.00113 0.00467
Sn4 0.00032 -0.00097 -0.00058
Sn5 0.00418 -0.00214 -0.00136
Sn6 -0.00005 0.00044 -0.00058
Sn7 -0.00018 0.00006 -0.00080
Sn8 0.00063 -0.00004 -0.00027

Se12 moved by 0.01338 -0.00678 0.00000; energy -255425.217282
O1 -0.00015 0.00093 -0.00067
O2 -0.00096 -0.00031 -0.00086
O3 0.00006 0.00102 0.00065
O4 0.00090 -0.00006 0.00144
Si1 0.00081 -0.00098 -0.00095
Si2 -0.00191 0.00134 -0.00105
Si3 -0.00036 0.00017 0.00042
Si4 -0.00004 -0.00080 -0.00110
Si5 -0.00002 -0.00029 -0.00022
Si6 -0.00057 0.00127 0.00059
Si7 0.00046 -0.00015 0.00004
Si8 -0.00019 0.00016 0.00079
Si9 0.00023 -0.00065 0.00081
Si10 -0.00001 -0.00025 -0.00017
Si11 0.04609 0.02342 0.02743
Si12 0.00164 0.00035 -0.00129
Se1 0.00049 0.00018 0.00071
Se2 0.00040 -0.00011 0.00026
Se3 0.00110 0.00340 -0.00030
Se4 0.00038 -0.00023 -0.00013
Se5 -0.00019 0.00002 0.00030
Se6 0.00068 -0.00122 -0.00006
Se7 -0.00006 -0.00083 -0.00036
Se8 0.00084 -0.00026 0.00089
Se9 -0.00058 0.00031 0.00032
Se10 0.00033 -0.00035 0.00019
Se11 0.00513 -0.00347 0.00119
Se12 -0.07263 -0.02580 -0.02421
Se13 0.00008 0.00042 0.00007
Se14 -0.00092 -0.00068 -0.00022
Se15 -0.00042 -0.00016 0.00008
Se16 -0.00004 -0.00035 0.00029
Se17 -0.00032 0.00023 0.00039
Se18 0.00001 -0.00042 0.00008
Se19 0.00064 0.00047 -0.00054
Se20 0.01363 0.00189 0.00498
Se21 -0.00008 -0.00004 -0.00022
Se22 -0.00107 -0.00252 0.00388
Se23 0.00008 0.00028 -0.00033
Se24 0.00030 -0.00001 -0.00050
Se25 -0.00023 -0.00021 -0.00065
Se26 -0.00025 -0.00038 -0.00026
Se27 0.00004 -0.00004 -0.00002
Se28 0.00271 -0.00368 -0.00298
Se29 0.00013 -0.00015 -0.00024
Se30 -0.00061 0.00018 0.00017
Se31 0.00242 0.00052 -0.00290
Se32 -0.00286 -0.00042 -0.00114
Se33 0.00072 0.00005 0.00015
Se34 -0.00025 -0.00011 -0.00037
Se35 0.00068 -0.00032 -0.00146
Se36 0.00089 0.00244 -0.00066
Sn1 -0.00092 0.00006 0.00056
Sn2 0.00073 -0.00002 0.00072
Sn3 0.00606 0.00175 -0.00465
Sn4 -0.00087 0.00138 0.00041
Sn5 -0.00351 0.00250 0.00147
Sn6 0.00053 -0.00018 -0.00016
Sn7 0.00029 -0.00007 -0.00033
Sn8 0.00056 0.00080 -0.00029

Se12 moved by 0.00008 0.00000 -0.01500; energy -255425.216505
O1 -0.00025 0.00081 -0.00095
O2 -0.00104 -0.00002 -0.00165
O3 0.00026 0.00084 0.00031
O4 0.00110 -0.00077 0.00017
Si1 -0.00027 0.00019 0.00311
Si2 -0.00107 0.00198 -0.00233
Si3 -0.00031 -0.00017 0.00086
Si4 0.00370 -0.00131 0.00270
Si5 -0.00024 -0.00034 0.00056
Si6 -0.00066 0.00113 0.00014
Si7 0.00010 0.00000 0.00055
Si8 -0.00049 0.00024 0.00131
Si9 0.00027 -0.00093 0.00125
Si10 0.00027 0.00022 0.00107
Si11 -0.05164 -0.03543 -0.05286
Si12 -0.00248 0.00028 0.00175
Se1 0.00006 -0.00017 0.00048
Se2 0.00039 -0.00020 0.00009
Se3 -0.00465 -0.00462 0.00034
Se4 0.00046 -0.00003 -0.00041
Se5 -0.00007 0.00002 -0.00001
Se6 0.00012 0.00018 -0.00110
Se7 -0.00020 -0.00048 0.00040
Se8 -0.00045 -0.00174 -0.00228
Se9 -0.00095 0.00041 -0.00095
Se10 0.00018 -0.00026 -0.00044
Se11 0.00156 -0.00165 0.00152
Se12 0.02353 -0.00616 0.15629
Se13 0.00022 0.00038 -0.00017
Se14 -0.00091 -0.00083 -0.00060
Se15 -0.00008 0.00012 -0.00001
Se16 0.00011 -0.00022 0.00011
Se17 -0.00028 0.00028 0.00037
Se18 -0.00129 0.00101 -0.00385
Se19 0.00069 0.00046 -0.00097
Se20 -0.00507 -0.00105 -0.00023
Se21 -0.00006 -0.00018 -0.00058
Se22 0.00427 0.00119 -0.00287
Se23 -0.00077 -0.00018 -0.00006
Se24 0.00057 -0.00017 -0.00038
Se25 -0.00040 -0.00037 -0.00103
Se26 -0.00024 -0.00017 -0.00042
Se27 -0.00014 0.00020 -0.00030
Se28 0.00079 -0.00103 -0.00076
Se29 0.00012 -0.00003 -0.00054
Se30 -0.00056 0.00027 -0.00006
Se31 0.00258 0.00042 -0.00224
Se32 -0.00796 -0.00626 -0.00555
Se33 0.00062 0.00013 -0.00002
Se34 0.00041 0.00022 -0.00080
Se35 0.00106 0.00016 -0.00154
Se36 0.00783 0.01013 -0.00228
Sn1 -0.00047 0.00022 0.00125
Sn2 0.00335 -0.00102 0.00008
Sn3 0.02794 0.04347 -0.08558
Sn4 -0.00088 0.00070 0.00067
Sn5 0.00012 0.00009 -0.00223
Sn6 0.00048 -0.00003 0.00022
Sn7 0.00034 -0.00011 0.00026
Sn8 0.00036 0.00020 0.00024

Se12 moved by -0.00008 0.00000 0.01500; energy -255425.216493
O1 -0.00017 0.00094 -0.00040
O2 -0.00099 -0.00054 -0.00003
O3 0.00014 0.00097 0.00102
O4 0.00091 0.00020 0.00143
Si1 0.00068 0.00011 -0.00248
Si2 0.00118 -0.00170 0.00091
Si3 -0.00030 -0.00008 -0.00019
Si4 -0.00365 0.00186 -0.00286
Si5 0.00040 -0.00039 -0.00111
Si6 0.00080 -0.00033 -0.00098
Si7 0.00052 -0.00038 -0.00094
Si8 0.00036 0.00030 0.00004
Si9 -0.00062 0.00120 -0.00174
Si10 -0.00020 -0.00026 -0.00102
Si11 0.05274 0.03714 0.05361
Si12 0.00231 -0.00093 -0.00105
Se1 -0.00002 0.00022 0.00055
Se2 0.00016 0.00005 0.00064
Se3 0.00319 0.00404 -0.00115
Se4 0.00017 -0.00035 0.00080
Se5 -0.00024 -0.00005 0.00066
Se6 0.00108 0.00009 0.00080
Se7 -0.00058 0.00003 -0.00028
Se8 0.00071 0.00097 0.00202
Se9 0.00037 -0.00056 0.00071
Se10 0.00038 -0.00035 0.00045
Se11 -0.00078 0.00146 -0.00026
Se12 -0.02309 0.00766 -0.15918
Se13 0.00013 0.00035 0.00040
Se14 -0.00094 -0.00046 0.00037
Se15 0.00009 -0.00015 0.00017
Se16 -0.00033 0.00003 0.00063
Se17 -0.00038 0.00024 0.00046
Se18 0.00088 -0.00115 0.00343
Se19 0.00004 0.00015 0.00016
Se20 0.00544 0.00100 -0.00048
Se21 0.00000 0.00018 0.00034
Se22 -0.00203 -0.00274 0.00344
Se23 0.00053 0.00090 -0.00008
Se24 -0.00059 0.00002 0.00034
Se25 -0.00044 0.00014 -0.00027
Se26 -0.00027 -0.00033 0.00003
Se27 0.00059 -0.00057 0.00068
Se28 -0.00127 0.00038 0.00089
Se29 0.00000 -0.00056 0.00050
Se30 -0.00062 0.00006 0.00051
Se31 -0.00240 -0.00041 0.00169
Se32 0.00741 0.00633 0.00518
Se33 0.00064 -0.00050 0.00092
Se34 -0.00068 -0.00025 -0.00013
Se35 -0.00092 -0.00013 0.00054
Se36 -0.00737 -0.01050 0.00264
Sn1 -0.00066 0.00050 -0.00057
Sn2 -0.00343 0.00098 0.00093
Sn3 -0.03032 -0.04571 0.08910
Sn4 0.00029 -0.00028 -0.00087
Sn5 0.00056 0.00021 0.00227
Sn6 0.00001 0.00029 -0.00098
Sn7 -0.00023 0.00010 -0.00140
Sn8 0.00083 0.00056 -0.00081

Se13 moved by 0.00000 -0.01500 0.00000; energy -255425.217033
O1 -0.00008 0.00104 -0.00061
O2 -0.00069 -0.00032 -0.00056
O3 0.00087 0.00012 0.00008
O4 0.00105 -0.00037 0.00071
Si1 0.00068 0.00034 0.00008
Si2 -0.00006 0.00009 -0.00076
Si3 0.00002 -0.00039 -0.00035
Si4 -0.00021 0.00013 -0.00046
Si5 -0.00117 -0.00115 -0.00095
Si6 0.00168 0.00143 -0.00325
Si7 -0.00213 0.00152 0.00413
Si8 0.04314 -0.04311 0.02752
Si9 -0.00115 -0.00008 -0.00047
Si10 -0.00042 0.00026 0.00019
Si11 -0.00009 0.00048 0.00033
Si12 -0.00011 -0.00035 0.00041
Se1 0.00014 0.00031 0.00040
Se2 0.00087 -0.00026 0.00107
Se3 -0.00084 -0.00032 -0.00037
Se4 0.00345 -0.00435 0.00016
Se5 -0.00101 0.00186 -0.00042
Se6 0.00060 0.00009 -0.00025
Se7 -0.00037 -0.00030 0.00018
Se8 -0.00063 -0.00109 -0.00137
Se9 -0.00034 -0.00003 -0.00005
Se10 0.00069 -0.00011 0.00079
Se11 0.00049 -0.00005 0.00056
Se12 -0.00010 -0.00007 0.00013
Se13 -0.07514 0.08587 0.00015
Se14 -0.00242 -0.00163 -0.00012
Se15 -0.00024 -0.00020 0.00008
Se16 -0.00087 -0.00171 0.00113
Se17 -0.00046 0.00021 0.00064
Se18 0.00047 -0.00148 0.00259
Se19 -0.00038 -0.00265 -0.00023
Se20 0.00034 -0.00004 -0.00038
Se21 0.00420 -0.00238 -0.00497
Se22 0.00109 -0.00072 0.00021
Se23 -0.00009 0.00041 -0.00008
Se24 0.00014 -0.00055 0.00052
Se25 0.00505 -0.00569 -0.00384
Se26 -0.00032 -0.00021 -0.00085
Se27 0.00034 -0.00038 0.00018
Se28 -0.00007 -0.00025 0.00032
Se29 0.00977 -0.00697 0.00636
Se30 -0.00086 0.00138 0.00070
Se31 0.00009 0.00013 -0.00021
Se32 -0.00031 -0.00007 -0.00026
Se33 0.00014 -0.00124 0.00135
Se34 -0.00015 0.00002 -0.00048
Se35 0.00004 -0.00014 -0.00060
Se36 0.00022 -0.00026 0.00035
Sn1 -0.00473 0.00297 -0.00178
Sn2 0.00001 -0.00011 0.00056
Sn3 -0.00014 0.00009 0.00018
Sn4 0.00232 0.00123 0.00072
Sn5 -0.00015 -0.00026 0.00011
Sn6 -0.00037 0.00065 0.00067
Sn7 0.01725 -0.02172 -0.02969
Sn8 0.00094 0.00038 -0.00019

Se13 moved by 0.00000 0.01500 0.00000; energy -255425.217041
O1 -0.00034 0.00070 -0.00074
O2 -0.00134 -0.00024 -0.00112
O3 -0.00046 0.00168 0.00124
O4 0.00097 -0.00020 0.00087
Si1 -0.00027 -0.00004 0.00055
Si2 0.00016 0.00022 -0.00067
Si3 -0.00063 0.00015 0.00102
Si4 0.00024 0.00039 0.00031
Si5 0.00135 0.00041 0.00038
Si6 -0.00149 -0.00065 0.00239
Si7 0.00269 -0.00189 -0.00449
Si8 -0.04543 0.04439 -0.02717
Si9 0.00078 0.00035 -0.00001
Si10 0.00048 -0.00027 -0.00012
Si11 -0.00006 0.00034 0.00048
Si12 -0.00012 -0.00030 0.00032
Se1 -0.00010 -0.00027 0.00062
Se2 -0.00033 0.00012 -0.00034
Se3 -0.00058 -0.00025 -0.00045
Se4 -0.00268 0.00384 0.00024
Se5 0.00078 -0.00190 0.00110
Se6 0.00058 0.00019 -0.00008
Se7 -0.00040 -0.00015 -0.00006
Se8 0.00092 0.00035 0.00116
Se9 -0.00023 -0.00013 -0.00019
Se10 -0.00014 -0.00051 -0.00077
Se11 0.00027 -0.00015 0.00071
Se12 0.00005 -0.00003 0.00011
Se13 0.07695 -0.08574 0.00203
Se14 0.00059 0.00036 -0.00011
Se15 0.00025 0.00017 0.00009
Se16 0.00063 0.00147 -0.00038
Se17 -0.00019 0.00030 0.00018
Se18 -0.00085 0.00127 -0.00289
Se19 0.00111 0.00326 -0.00062
Se20 0.00001 -0.00002 -0.00030
Se21 -0.00423 0.00231 0.00464
Se22 0.00115 -0.00071 0.00020
Se23 -0.00016 0.00031 -0.00006
Se24 -0.00017 0.00040 -0.00056
Se25 -0.00603 0.00558 0.00258
Se26 -0.00019 -0.00028 0.00046
Se27 0.00012 0.00002 0.00017
Se28 -0.00042 -0.00041 -0.00020
Se29 -0.00975 0.00644 -0.00650
Se30 -0.00032 -0.00106 -0.00025
Se31 0.00017 -0.00013 -0.00042
Se32 -0.00032 -0.00001 -0.00021
Se33 0.00111 0.00085 -0.00047
Se34 -0.00011 -0.00005 -0.00045
Se35 0.00009 0.00017 -0.00039
Se36 0.00021 -0.00015 -0.00001
Sn1 0.00362 -0.00226 0.00243
Sn2 -0.00006 0.00001 0.00043
Sn3 -0.00041 0.00028 0.00038
Sn4 -0.00290 -0.00078 -0.00093
Sn5 0.00081 0.00059 -0.00006
Sn6 0.00084 -0.00039 -0.00139
Sn7 -0.01646 0.02164 0.02769
Sn8 0.00026 0.00038 -0.00037

Se13 moved by -0.01338 0.00678 0.00000; energy -255425.216330
O1 -0.00043 0.00057 -0.00066
O2 -0.00169 -0.00144 -0.00055
O3 0.00005 0.00116 0.00091
O4 0.00098 -0.00037 0.00116
Si1 0.00030 0.00070 -0.00035
Si2 0.00023 0.00031 -0.00077
Si3 -0.00046 0.00013 0.00098
Si4 0.00087 0.00153 -0.00001
Si5 0.00341 0.00200 0.00079
Si6 -0.00215 -0.00201 0.00398
Si7 0.00134 -0.00168 -0.00248
Si8 -0.08770 0.06433 -0.04958
Si9 0.00066 -0.00023 -0.00101
Si10 0.00030 0.00072 -0.00026
Si11 -0.00004 0.00027 0.00045
Si12 -0.00022 -0.00026 -0.00018
Se1 -0.00034 -0.00019 0.00098
Se2 -0.00054 0.00005 -0.00017
Se3 -0.00066 -0.00029 -0.00017
Se4 -0.00493 0.00715 -0.00010
Se5 -0.01458 -0.00066 -0.00516
Se6 0.00046 0.00061 0.00028
Se7 -0.00037 -0.00020 -0.00006
Se8 0.00064 0.00014 0.00100
Se9 -0.00028 -0.00036 -0.00011
Se10 0.00029 0.00002 -0.00080
Se11 0.00030 -0.00016 0.00082
Se12 0.00012 -0.00001 0.00016
Se13 0.14835 -0.10803 0.01855
Se14 -0.00448 -0.00301 -0.00005
Se15 0.00015 0.00015 0.00008
Se16 0.00101 0.00184 -0.00067
Se17 -0.00026 0.00020 0.00060
Se18 -0.00147 0.00097 -0.00396
Se19 0.00058 0.00220 -0.00075
Se20 0.00005 0.00001 -0.00030
Se21 -0.00172 0.00108 0.00181
Se22 0.00120 -0.00072 0.00029
Se23 -0.00029 0.00030 0.00008
Se24 -0.00060 0.00073 -0.00084
Se25 -0.00654 0.00754 0.00331
Se26 -0.00012 -0.00020 0.00017
Se27 -0.00040 -0.00023 0.00099
Se28 -0.00051 -0.00016 0.00000
Se29 -0.00623 0.00562 -0.00521
Se30 -0.00299 -0.00170 0.00262
Se31 0.00015 -0.00009 -0.00032
Se32 -0.00035 0.00006 -0.00011
Se33 -0.00094 -0.00151 0.00226
Se34 -0.00002 -0.00002 -0.00043
Se35 0.00020 0.00027 -0.00014
Se36 -0.00002 -0.00024 -0.00011
Sn1 0.00290 -0.00204 0.00169
Sn2 0.00003 -0.00043 0.00017
Sn3 -0.00053 0.00019 0.00016
Sn4 -0.00284 -0.00190 -0.00025
Sn5 0.00059 0.00031 -0.00021
Sn6 0.00492 0.00172 -0.00348
Sn7 -0.02546 0.02483 0.03533
Sn8 0.00006 0.00042 -0.00037

Se13 moved by 0.01338 -0.00678 0.00000; energy -255425.216361
O1 0.00002 0.00118 -0.00070
O2 -0.00033 0.00089 -0.00114
O3 0.00035 0.00065 0.00041
O4 0.00104 -0.00020 0.00041
Si1 0.00010 -0.00039 0.00098
Si2 -0.00013 0.00001 -0.00066
Si3 -0.00015 -0.00038 -0.00031
Si4 -0.00085 -0.00103 -0.00014
Si5 -0.00327 -0.00274 -0.00137
Si6 0.00233 0.00278 -0.00485
Si7 -0.00074 0.00131 0.00212
Si8 0.08177 -0.05922 0.04719
Si9 -0.00101 0.00051 0.00052
Si10 -0.00023 -0.00075 0.00034
Si11 -0.00011 0.00055 0.00036
Si12 -0.00001 -0.00039 0.00092
Se1 0.00038 0.00023 0.00005
Se2 0.00110 -0.00020 0.00091
Se3 -0.00076 -0.00028 -0.00066
Se4 0.00582 -0.00774 0.00052
Se5 0.01407 0.00064 0.00564
Se6 0.00073 -0.00033 -0.00061
Se7 -0.00040 -0.00026 0.00018
Se8 -0.00038 -0.00090 -0.00126
Se9 -0.00029 0.00021 -0.00012
Se10 0.00027 -0.00063 0.00082
Se11 0.00046 -0.00004 0.00044
Se12 -0.00018 -0.00010 0.00008
Se13 -0.14284 0.10528 -0.01235
Se14 0.00262 0.00174 -0.00017
Se15 -0.00014 -0.00017 0.00009
Se16 -0.00125 -0.00207 0.00142
Se17 -0.00039 0.00032 0.00023
Se18 0.00109 -0.00117 0.00368
Se19 0.00015 -0.00159 -0.00008
Se20 0.00031 -0.00007 -0.00039
Se21 0.00165 -0.00112 -0.00210
Se22 0.00104 -0.00071 0.00013
Se23 0.00004 0.00042 -0.00022
Se24 0.00056 -0.00089 0.00082
Se25 0.00546 -0.00760 -0.00451
Se26 -0.00040 -0.00030 -0.00057
Se27 0.00089 -0.00013 -0.00064
Se28 0.00002 -0.00050 0.00011
Se29 0.00631 -0.00614 0.00509
Se30 0.00184 0.00204 -0.00224
Se31 0.00011 0.00010 -0.00031
Se32 -0.00028 -0.00014 -0.00036
Se33 0.00221 0.00111 -0.00137
Se34 -0.00024 -0.00001 -0.00050
Se35 -0.00007 -0.00024 -0.00086
Se36 0.00045 -0.00018 0.00046
Sn1 -0.00401 0.00276 -0.00102
Sn2 -0.00009 0.00033 0.00083
Sn3 -0.00002 0.00018 0.00041
Sn4 0.00230 0.00235 0.00005
Sn5 0.00007 0.00001 0.00026
Sn6 -0.00445 -0.00142 0.00272
Sn7 0.02632 -0.02589 -0.03850
Sn8 0.00113 0.00034 -0.00019

Se13 moved by 0.00008 0.00000 -0.01500; energy -255425.216626
O1 -0.00010 0.00090 -0.00088
O2 -0.00083 0.00029 -0.00049
O3 0.00066 0.00078 0.00055
O4 0.00103 -0.00043 0.00026
Si1 -0.00078 -0.00061 0.00106
Si2 -0.00031 0.00002 -0.00004
Si3 -0.00056 -0.00010 0.00079
Si4 -0.00042 -0.00054 0.00071
Si5 -0.00179 -0.00298 -0.00229
Si6 -0.00048 0.00018 0.00254
Si7 -0.00149 -0.00096 0.00083
Si8 -0.04780 0.03366 -0.04856
Si9 0.00026 0.00105 0.00095
Si10 -0.00011 -0.00005 0.00056
Si11 -0.00041 0.00037 0.00100
Si12 -0.00009 -0.00053 0.00117
Se1 0.00058 -0.00003 0.00023
Se2 0.00019 0.00040 0.00039
Se3 -0.00052 -0.00042 -0.00104
Se4 -0.00450 0.00336 0.00075
Se5 -0.00658 0.00081 0.00121
Se6 0.00072 -0.00032 -0.00086
Se7 -0.00039 -0.00029 -0.00032
Se8 -0.00058 -0.00090 -0.00305
Se9 -0.00007 0.00012 -0.00045
Se10 0.00014 -0.00026 -0.00032
Se11 0.00036 0.00008 0.00010
Se12 0.00002 -0.00004 -0.00017
Se13 0.01577 0.00052 0.14099
Se14 0.00022 0.00063 0.00105
Se15 -0.00010 -0.00004 -0.00025
Se16 -0.00075 -0.00020 -0.00068
Se17 -0.00023 0.00032 0.00026
Se18 -0.00084 0.00108 -0.00227
Se19 0.00009 0.00063 -0.00130
Se20 0.00025 -0.00007 -0.00054
Se21 0.00266 -0.00064 -0.00143
Se22 0.00105 -0.00059 -0.00016
Se23 0.00004 0.00037 -0.00040
Se24 0.00010 0.00029 -0.00001
Se25 0.00711 -0.00933 -0.00281
Se26 -0.00021 0.00001 -0.00035
Se27 0.00112 -0.00006 -0.00087
Se28 -0.00026 -0.00066 -0.00036
Se29 -0.00670 0.00505 -0.00339
Se30 0.00315 0.00124 -0.00243
Se31 0.00021 -0.00006 -0.00068
Se32 -0.00028 -0.00022 -0.00069
Se33 0.00154 0.00020 -0.00029
Se34 -0.00019 0.00008 -0.00062
Se35 -0.00003 -0.00043 -0.00074
Se36 0.00016 0.00007 -0.00020
Sn1 0.00208 0.00090 0.00059
Sn2 0.00014 0.00039 0.00143
Sn3 -0.00008 0.00035 0.00113
Sn4 0.00251 0.00235 0.00262
Sn5 0.00057 0.00041 0.00054
Sn6 -0.00041 0.00027 -0.00311
Sn7 0.03418 -0.03657 -0.07997
Sn8 0.00094 0.00015 0.00026

Se13 moved by -0.00008 0.00000 0.01500; energy -255425.216641
O1 -0.00031 0.00086 -0.00047
O2 -0.00119 -0.00083 -0.00120
O3 -0.00025 0.00102 0.00077
O4 0.00099 -0.00014 0.00131
Si1 0.00120 0.00094 -0.00042
Si2 0.00040 0.00030 -0.00140
Si3 -0.00005 -0.00015 -0.00012
Si4 0.00048 0.00107 -0.00087
Si5 0.00193 0.00221 0.00170
Si6 0.00061 0.00059 -0.00338
Si7 0.00206 0.00057 -0.00118
Si8 0.04673 -0.03246 0.05012
Si9 -0.00063 -0.00078 -0.00148
Si10 0.00018 0.00002 -0.00048
Si11 0.00026 0.00044 -0.00019
Si12 -0.00014 -0.00012 -0.00042
Se1 -0.00056 0.00006 0.00079
Se2 0.00036 -0.00055 0.00034
Se3 -0.00091 -0.00016 0.00022
Se4 0.00516 -0.00376 -0.00038
Se5 0.00625 -0.00083 -0.00050
Se6 0.00047 0.00059 0.00053
Se7 -0.00038 -0.00017 0.00044
Se8 0.00086 0.00018 0.00288
Se9 -0.00051 -0.00027 0.00021
Se10 0.00042 -0.00036 0.00034
Se11 0.00040 -0.00028 0.00117
Se12 -0.00008 -0.00006 0.00040
Se13 -0.01642 0.00151 -0.13841
Se14 -0.00207 -0.00191 -0.00126
Se15 0.00010 0.00002 0.00042
Se16 0.00052 0.00001 0.00143
Se17 -0.00042 0.00019 0.00057
Se18 0.00045 -0.00128 0.00194
Se19 0.00063 -0.00004 0.00046
Se20 0.00010 0.00002 -0.00014
Se21 -0.00269 0.00055 0.00109
Se22 0.00119 -0.00084 0.00057
Se23 -0.00028 0.00035 0.00027
Se24 -0.00014 -0.00041 -0.00003
Se25 -0.00800 0.00915 0.00149
Se26 -0.00031 -0.00050 -0.00005
Se27 -0.00066 -0.00030 0.00124
Se28 -0.00023 0.00000 0.00048
Se29 0.00676 -0.00554 0.00329
Se30 -0.00422 -0.00088 0.00277
Se31 0.00005 0.00006 0.00004
Se32 -0.00034 0.00015 0.00021
Se33 -0.00029 -0.00058 0.00119
Se34 -0.00008 -0.00010 -0.00032
Se35 0.00017 0.00046 -0.00026
Se36 0.00026 -0.00049 0.00054
Sn1 -0.00320 -0.00014 0.00009
Sn2 -0.00020 -0.00049 -0.00043
Sn3 -0.00047 0.00003 -0.00057
Sn4 -0.00308 -0.00192 -0.00282
Sn5 0.00008 -0.00009 -0.00048
Sn6 0.00087 -0.00004 0.00238
Sn7 -0.03209 0.03450 0.07641
Sn8 0.00025 0.00061 -0.00082

Se14 moved by 0.00000 -0.01500 0.00000; energy -255425.217235
O1 -0.00023 0.00054 -0.00086
O2 -0.00120 0.00251 0.00343
O3 0.00067 0.00085 0.00102
O4 0.00126 -0.00043 0.00063
Si1 0.00003 -0.00013 0.00081
Si2 0.00005 0.00010 -0.00035
Si3 -0.00073 0.00027 0.00095
Si4 -0.00003 0.00060 0.00018
Si5 0.01840 -0.02947 -0.04111
Si6 -0.00225 0.00115 -0.00201
Si7 -0.00050 -0.00036 -0.00090
Si8 0.00266 0.00321 0.00271
Si9 -0.00009 0.00042 -0.00021
Si10 -0.00059 0.00043 -0.00015
Si11 -0.00034 0.00018 0.00097
Si12 -0.00024 -0.00042 0.00087
Se1 0.00011 -0.00001 0.00027
Se2 0.00713 -0.00760 -0.00643
Se3 -0.00062 -0.00038 -0.00084
Se4 0.00063 -0.00114 0.00096
Se5 -0.00628 -0.00386 -0.00319
Se6 0.00056 0.00011 -0.00021
Se7 -0.00048 -0.00024 -0.00014
Se8 0.00015 -0.00017 -0.00019
Se9 -0.00026 -0.00007 -0.00014
Se10 0.00019 -0.00089 -0.00041
Se11 0.00033 0.00001 0.00039
Se12 0.00004 0.00001 -0.00006
Se13 -0.00300 -0.00064 0.00137
Se14 0.00948 0.06011 0.06915
Se15 0.00005 0.00005 -0.00019
Se16 0.00305 -0.00209 -0.00114
Se17 -0.00034 0.00036 0.00005
Se18 0.00028 -0.00025 -0.00007
Se19 0.00168 0.00018 -0.00095
Se20 0.00020 -0.00002 -0.00044
Se21 -0.00001 0.00008 0.00053
Se22 0.00112 -0.00066 -0.00002
Se23 -0.00012 0.00036 -0.00019
Se24 -0.00063 -0.00279 -0.00194
Se25 -0.00078 -0.00029 -0.00061
Se26 -0.00047 -0.00036 -0.00058
Se27 0.00022 -0.00043 0.00016
Se28 -0.00028 -0.00039 -0.00001
Se29 -0.00110 -0.00261 0.00085
Se30 -0.00317 -0.00474 -0.00525
Se31 0.00020 -0.00008 -0.00065
Se32 -0.00029 -0.00014 -0.00056
Se33 0.00099 0.00058 0.00089
Se34 -0.00021 0.00006 -0.00055
Se35 0.00009 -0.00015 -0.00056
Se36 0.00028 -0.00036 -0.00037
Sn1 -0.00106 0.00489 0.00221
Sn2 0.00011 0.00001 0.00101
Sn3 -0.00026 0.00032 0.00086
Sn4 -0.00018 0.00052 -0.00033
Sn5 0.00051 0.00012 0.00045
Sn6 -0.02689 -0.01715 -0.01537
Sn7 0.00093 0.00029 -0.00395
Sn8 0.00120 0.00001 0.00022

Se14 moved by 0.00000 0.01500 0.00000; energy -255425.217215
O1 -0.00020 0.00120 -0.00048
O2 -0.00086 -0.00306 -0.00502
O3 -0.00026 0.00095 0.00032
O4 0.00077 -0.00014 0.00097
Si1 0.00038 0.00044 -0.00019
Si2 0.00005 0.00022 -0.00108
Si3 0.00013 -0.00050 -0.00027
Si4 0.00005 -0.00009 -0.00034
Si5 -0.01792 0.02887 0.03956
Si6 0.00246 -0.00035 0.00123
Si7 0.00109 -0.00002 0.00051
Si8 -0.00281 -0.00266 -0.00138
Si9 -0.00027 -0.00014 -0.00030
Si10 0.00064 -0.00041 0.00016
Si11 0.00019 0.00063 -0.00017
Si12 0.00001 -0.00024 -0.00015
Se1 -0.00008 0.00004 0.00075
Se2 -0.00649 0.00744 0.00711
Se3 -0.00081 -0.00019 0.00002
Se4 -0.00001 0.00078 -0.00058
Se5 0.00608 0.00389 0.00383
Se6 0.00062 0.00017 -0.00012
Se7 -0.00029 -0.00022 0.00025
Se8 0.00013 -0.00058 -0.00005
Se9 -0.00031 -0.00008 -0.00010
Se10 0.00037 0.00027 0.00042
Se11 0.00043 -0.00021 0.00088
Se12 -0.00009 -0.00012 0.00030
Se13 0.00333 0.00135 -0.00113
Se14 -0.01226 -0.06142 -0.06885
Se15 -0.00004 -0.00007 0.00037
Se16 -0.00333 0.00195 0.00189
Se17 -0.00030 0.00016 0.00078
Se18 -0.00069 0.00008 -0.00028
Se19 -0.00093 0.00043 0.00013
Se20 0.00015 -0.00004 -0.00024
Se21 -0.00006 -0.00008 -0.00077
Se22 0.00112 -0.00077 0.00044
Se23 -0.00013 0.00036 0.00006
Se24 0.00060 0.00275 0.00199
Se25 -0.00005 0.00006 -0.00070
Se26 -0.00004 -0.00013 0.00019
Se27 0.00025 0.00007 0.00021
Se28 -0.00021 -0.00027 0.00013
Se29 0.00125 0.00203 -0.00089
Se30 0.00194 0.00498 0.00557
Se31 0.00007 0.00008 0.00002
Se32 -0.00034 0.00007 0.00009
Se33 0.00027 -0.00096 0.00001
Se34 -0.00006 -0.00008 -0.00038
Se35 0.00004 0.00018 -0.00045
Se36 0.00015 -0.00005 0.00072
Sn1 -0.00004 -0.00418 -0.00152
Sn2 -0.00017 -0.00011 -0.00002
Sn3 -0.00029 0.00006 -0.00030
Sn4 -0.00040 -0.00013 0.00014
Sn5 0.00015 0.00021 -0.00040
Sn6 0.02786 0.01719 0.01510
Sn7 -0.00081 -0.00036 0.00281
Sn8 -0.00002 0.00075 -0.00078

Se14 moved by -0.01338 0.00678 0.00000; energy -255425.216766
O1 0.00020 0.00168 -0.00061
O2 0.00250 -0.00099 -0.00184
O3 -0.00055 0.00131 -0.00025
O4 0.00103 -0.00026 0.00062
Si1 0.00036 0.00026 0.00007
Si2 -0.00003 0.00013 -0.00086
Si3 0.00028 -0.00093 -0.00046
Si4 0.00037 -0.00013 -0.00024
Si5 -0.05089 0.03212 0.06357
Si6 0.00410 -0.00044 0.00096
Si7 0.00229 0.00049 0.00041
Si8 0.00030 -0.00239 0.00423
Si9 -0.00150 -0.00085 0.00117
Si10 -0.00039 -0.00045 0.00165
Si11 0.00013 0.00067 0.00002
Si12 -0.00012 -0.00031 0.00048
Se1 -0.00016 0.00002 0.00060
Se2 -0.00959 0.01315 0.01207
Se3 -0.00088 -0.00026 -0.00029
Se4 -0.00080 0.00001 0.00038
Se5 -0.00185 -0.00110 -0.00229
Se6 0.00058 -0.00003 -0.00012
Se7 -0.00041 -0.00020 0.00020
Se8 0.00023 -0.00046 -0.00033
Se9 -0.00034 -0.00002 -0.00014
Se10 -0.00020 0.00074 0.00091
Se11 0.00045 -0.00014 0.00070
Se12 -0.00009 -0.00016 0.00021
Se13 -0.00264 -0.00055 0.00055
Se14 0.12776 -0.01859 -0.04896
Se15 -0.00005 -0.00009 0.00032
Se16 -0.00431 0.00246 0.00281
Se17 -0.00044 0.00036 0.00053
Se18 -0.00083 0.00016 -0.00031
Se19 -0.00116 0.00026 0.00029
Se20 0.00021 -0.00009 -0.00029
Se21 -0.00045 -0.00074 -0.00051
Se22 0.00110 -0.00074 0.00027
Se23 -0.00006 0.00039 -0.00007
Se24 0.00079 0.00447 0.00370
Se25 -0.00057 -0.00001 -0.00117
Se26 -0.00077 -0.00110 -0.00053
Se27 0.00028 0.00029 -0.00014
Se28 -0.00003 -0.00034 -0.00016
Se29 -0.00149 0.00102 -0.00131
Se30 -0.00151 -0.00580 -0.00414
Se31 0.00011 0.00012 -0.00010
Se32 -0.00030 -0.00002 -0.00006
Se33 -0.00073 -0.00078 -0.00154
Se34 -0.00016 -0.00001 -0.00047
Se35 0.00003 0.00050 -0.00063
Se36 0.00011 -0.00008 0.00069
Sn1 -0.00083 -0.00361 -0.00431
Sn2 -0.00024 0.00011 0.00029
Sn3 -0.00017 0.00012 0.00001
Sn4 0.00007 0.00016 0.00033
Sn5 0.00015 0.00027 -0.00002
Sn6 -0.06202 -0.02204 -0.02394
Sn7 0.00209 0.00202 -0.00163
Sn8 0.00104 0.00043 -0.00034

Se14 moved by 0.01338 -0.00678 0.00000; energy -255425.216744
O1 -0.00062 0.00005 -0.00074
O2 -0.00454 0.00044 0.00025
O3 0.00096 0.00051 0.00156
O4 0.00099 -0.00032 0.00096
Si1 0.00004 0.00007 0.00055
Si2 0.00013 0.00019 -0.00057
Si3 -0.00090 0.00071 0.00115
Si4 -0.00034 0.00065 0.00008
Si5 0.05116 -0.03339 -0.06642
Si6 -0.00391 0.00126 -0.00177
Si7 -0.00169 -0.00090 -0.00081
Si8 -0.00040 0.00292 -0.00286
Si9 0.00114 0.00114 -0.00168
Si10 0.00042 0.00047 -0.00160
Si11 -0.00028 0.00014 0.00080
Si12 -0.00010 -0.00035 0.00025
Se1 0.00020 0.00001 0.00042
Se2 0.01041 -0.01357 -0.01159
Se3 -0.00054 -0.00032 -0.00053
Se4 0.00143 -0.00040 0.00001
Se5 0.00155 0.00111 0.00291
Se6 0.00060 0.00031 -0.00022
Se7 -0.00036 -0.00026 -0.00008
Se8 0.00004 -0.00030 0.00009
Se9 -0.00024 -0.00013 -0.00011
Se10 0.00075 -0.00138 -0.00092
Se11 0.00031 -0.00006 0.00056
Se12 0.00004 0.00005 0.00003
Se13 0.00296 0.00123 -0.00032
Se14 -0.13098 0.01693 0.05020
Se15 0.00006 0.00007 -0.00015
Se16 0.00400 -0.00260 -0.00202
Se17 -0.00021 0.00016 0.00029
Se18 0.00043 -0.00036 -0.00005
Se19 0.00193 0.00034 -0.00112
Se20 0.00015 0.00004 -0.00040
Se21 0.00039 0.00075 0.00028
Se22 0.00114 -0.00069 0.00015
Se23 -0.00019 0.00033 -0.00007
Se24 -0.00082 -0.00461 -0.00370
Se25 -0.00027 -0.00022 -0.00013
Se26 0.00026 0.00062 0.00014
Se27 0.00019 -0.00064 0.00051
Se28 -0.00047 -0.00032 0.00028
Se29 0.00165 -0.00169 0.00125
Se30 0.00038 0.00609 0.00461
Se31 0.00015 -0.00012 -0.00054
Se32 -0.00032 -0.00005 -0.00042
Se33 0.00204 0.00039 0.00248
Se34 -0.00011 -0.00001 -0.00046
Se35 0.00010 -0.00047 -0.00037
Se36 0.00032 -0.00033 -0.00036
Sn1 -0.00029 0.00438 0.00500
Sn2 0.00018 -0.00021 0.00071
Sn3 -0.00039 0.00026 0.00055
Sn4 -0.00065 0.00022 -0.00049
Sn5 0.00051 0.00006 0.00008
Sn6 0.06343 0.02349 0.02409
Sn7 -0.00201 -0.00202 0.00048
Sn8 0.00015 0.00033 -0.00022

Se14 moved by 0.00008 0.00000 -0.01500; energy -255425.216531
O1 0.00131 0.00349 -0.00238
O2 0.00174 0.00169 -0.02508
O3 -0.00225 0.00323 -0.00013
O4 -0.00049 -0.00159 -0.00304
Si1 0.00017 0.00057 0.00076
Si2 -0.00032 0.00015 0.00023
Si3 -0.00246 -0.00138 0.00119
Si4 -0.00084 0.00072 0.00110
Si5 0.04552 -0.03597 -0.09509
Si6 -0.00240 0.00336 -0.00356
Si7 0.00170 -0.00140 -0.00011
Si8 0.00206 0.00086 -0.00084
Si9 -0.00082 -0.00065 0.00251
Si10 0.00652 -0.00773 0.00853
Si11 -0.00099 -0.00004 0.00200
Si12 -0.00051 0.00078 0.00294
Se1 -0.00006 -0.00016 0.00010
Se2 0.00626 -0.00691 -0.00417
Se3 -0.00079 -0.00050 -0.00105
Se4 0.00081 -0.00133 0.00185
Se5 -0.00039 0.00036 0.00131
Se6 0.00080 -0.00008 -0.00063
Se7 -0.00051 -0.00046 -0.00049
Se8 -0.00018 -0.00032 0.00003
Se9 -0.00005 -0.00030 -0.00036
Se10 0.00047 -0.00049 -0.00029
Se11 0.00032 0.00015 0.00004
Se12 0.00014 0.00006 -0.00036
Se13 0.00029 0.00038 0.00125
Se14 -0.02444 0.06968 0.15429
Se15 0.00019 0.00027 -0.00065
Se16 0.00334 -0.00231 -0.00077
Se17 -0.00011 0.00041 -0.00013
Se18 0.00063 -0.00054 0.00007
Se19 0.00045 0.00034 -0.00027
Se20 0.00021 0.00006 -0.00069
Se21 -0.00021 -0.00023 0.00062
Se22 0.00107 -0.00049 -0.00062
Se23 -0.00003 0.00036 -0.00043
Se24 -0.00115 -0.00591 -0.00313
Se25 -0.00041 0.00053 0.00012
Se26 -0.00073 -0.00031 -0.00086
Se27 0.00064 0.00039 -0.00143
Se28 -0.00030 -0.00057 -0.00074
Se29 -0.00085 -0.00106 -0.00012
Se30 -0.00376 -0.00705 -0.00430
Se31 0.00024 -0.00002 -0.00081
Se32 -0.00018 -0.00033 -0.00113
Se33 -0.00222 -0.00042 -0.00165
Se34 -0.00026 0.00003 -0.00084
Se35 -0.00002 0.00076 -0.00088
Se36 0.00053 -0.00013 -0.00150
Sn1 -0.00217 0.00285 0.00336
Sn2 0.00013 0.00018 0.00200
Sn3 0.00006 0.00012 0.00160
Sn4 -0.00032 -0.00161 -0.00059
Sn5 0.00096 0.00022 0.00116
Sn6 -0.02757 -0.01450 -0.02399
Sn7 -0.00013 0.00255 -0.00476
Sn8 0.00138 0.00025 0.00085

Se14 moved by -0.00008 0.00000 0.01500; energy -255425.216556
O1 -0.00172 -0.00170 0.00102
O2 -0.00359 -0.00225 0.02280
O3 0.00263 -0.00139 0.00146
O4 0.00249 0.00101 0.00460
Si1 0.00024 -0.00026 -0.00014
Si2 0.00042 0.00016 -0.00167
Si3 0.00184 0.00113 -0.00053
Si4 0.00089 -0.00021 -0.00128
Si5 -0.04244 0.03204 0.08912
Si6 0.00257 -0.00259 0.00278
Si7 -0.00108 0.00102 -0.00027
Si8 -0.00221 -0.00029 0.00221
Si9 0.00046 0.00095 -0.00304
Si10 -0.00636 0.00761 -0.00843
Si11 0.00085 0.00085 -0.00120
Si12 0.00029 -0.00142 -0.00221
Se1 0.00010 0.00020 0.00092
Se2 -0.00568 0.00676 0.00496
Se3 -0.00064 -0.00007 0.00024
Se4 -0.00019 0.00094 -0.00147
Se5 0.00007 -0.00040 -0.00070
Se6 0.00039 0.00036 0.00029
Se7 -0.00026 0.00001 0.00061
Se8 0.00046 -0.00043 -0.00026
Se9 -0.00052 0.00015 0.00012
Se10 0.00009 -0.00012 0.00031
Se11 0.00044 -0.00035 0.00123
Se12 -0.00020 -0.00017 0.00060
Se13 0.00011 0.00038 -0.00105
Se14 0.01852 -0.06828 -0.14878
Se15 -0.00018 -0.00030 0.00083
Se16 -0.00361 0.00217 0.00151
Se17 -0.00053 0.00011 0.00096
Se18 -0.00103 0.00037 -0.00042
Se19 0.00028 0.00027 -0.00054
Se20 0.00014 -0.00011 0.00001
Se21 0.00015 0.00023 -0.00086
Se22 0.00117 -0.00094 0.00104
Se23 -0.00021 0.00036 0.00030
Se24 0.00111 0.00590 0.00323
Se25 -0.00043 -0.00076 -0.00143
Se26 0.00022 -0.00018 0.00048
Se27 -0.00018 -0.00076 0.00183
Se28 -0.00019 -0.00009 0.00087
Se29 0.00094 0.00046 0.00007
Se30 0.00251 0.00726 0.00455
Se31 0.00002 0.00002 0.00018
Se32 -0.00045 0.00026 0.00066
Se33 0.00354 0.00004 0.00258
Se34 -0.00001 -0.00006 -0.00009
Se35 0.00016 -0.00074 -0.00011
Se36 -0.00010 -0.00028 0.00185
Sn1 0.00103 -0.00215 -0.00268
Sn2 -0.00019 -0.00028 -0.00101
Sn3 -0.00061 0.00025 -0.00105
Sn4 -0.00025 0.00204 0.00040
Sn5 -0.00031 0.00010 -0.00112
Sn6 0.02901 0.01526 0.02348
Sn7 0.00024 -0.00258 0.00362
Sn8 -0.00020 0.00052 -0.00141

Se15 moved by 0.00000 -0.01500 0.00000; energy -255425.216951
O1 -0.01264 -0.00750 0.00901
O2 -0.00148 -0.00231 0.00044
O3 -0.00238 0.00116 0.00112
O4 0.00126 -0.00509 -0.00133
Si1 0.00003 0.00012 -0.00001
Si2 0.00087 0.00180 0.00244
Si3 -0.01341 -0.02744 0.03080
Si4 -0.00016 0.00023 -0.00049
Si5 0.00038 -0.00004 -0.00078
Si6 0.00018 0.00029 -0.00069
Si7 0.00166 -0.00033 -0.00039
Si8 -0.00002 0.00041 -0.00003
Si9 0.00012 -0.00002 -0.00080
Si10 0.00635 0.00593 -0.00059
Si11 0.00018 0.00038 -0.00072
Si12 -0.00435 0.00266 -0.00374
Se1 0.00016 -0.00003 0.00042
Se2 0.00036 0.00005 0.00051
Se3 -0.00061 -0.00026 -0.00046
Se4 0.00033 -0.00020 0.00041
Se5 -0.00003 -0.00009 0.00003
Se6 0.00700 -0.00537 0.00447
Se7 0.00039 -0.00398 -0.00326
Se8 0.00020 -0.00044 0.00015
Se9 -0.00022 -0.00011 0.00014
Se10 0.00210 0.00173 -0.00330
Se11 0.00018 -0.00035 0.00041
Se12 0.00023 0.00013 0.00026
Se13 0.00026 0.00019 0.00008
Se14 -0.00098 -0.00059 0.00017
Se15 -0.03096 0.09710 -0.06799
Se16 -0.00017 -0.00009 0.00043
Se17 0.00539 -0.00777 0.01096
Se18 -0.00015 0.00002 0.00005
Se19 -0.00175 -0.00128 -0.00143
Se20 -0.00005 -0.00100 -0.00158
Se21 -0.00002 -0.00092 0.00002
Se22 0.00191 -0.00063 0.00044
Se23 -0.00016 -0.00194 0.00049
Se24 -0.00008 -0.00004 0.00016
Se25 -0.00039 -0.00006 -0.00036
Se26 0.00002 -0.00095 -0.00044
Se27 0.00020 -0.00019 0.00033
Se28 -0.00035 -0.00049 0.00058
Se29 0.00008 -0.00029 0.00034
Se30 -0.00078 0.00050 0.00048
Se31 -0.00014 -0.00029 -0.00109
Se32 -0.00033 0.00070 0.00020
Se33 0.00059 -0.00028 0.00079
Se34 0.00388 -0.00005 -0.00066
Se35 0.00001 0.00006 -0.00030
Se36 0.00019 -0.00024 0.00040
Sn1 -0.00056 -0.00018 0.00057
Sn2 0.03950 -0.04463 0.02200
Sn3 -0.00055 0.00002 0.00089
Sn4 -0.00041 0.00021 -0.00054
Sn5 0.00048 0.00076 -0.00091
Sn6 0.00013 0.00022 -0.00095
Sn7 -0.00019 -0.00014 -0.00128
Sn8 -0.00132 0.00095 0.00418

Se15 moved by 0.00000 0.01500 0.00000; energy -255425.216945
O1 0.01211 0.00925 -0.01023
O2 -0.00054 0.00174 -0.00211
O3 0.00277 0.00066 0.00022
O4 0.00074 0.00459 0.00295
Si1 0.00037 0.00020 0.00065
Si2 -0.00081 -0.00152 -0.00389
Si3 0.01236 0.02695 -0.02900
Si4 0.00019 0.00029 0.00034
Si5 -0.00024 -0.00067 0.00022
Si6 -0.00003 0.00049 -0.00011
Si7 -0.00100 -0.00004 0.00001
Si8 -0.00012 0.00012 0.00140
Si9 -0.00048 0.00030 0.00030
Si10 -0.00632 -0.00599 0.00062
Si11 -0.00034 0.00045 0.00154
Si12 0.00415 -0.00337 0.00453
Se1 -0.00012 0.00007 0.00060
Se2 0.00020 -0.00022 0.00022
Se3 -0.00081 -0.00032 -0.00036
Se4 0.00029 -0.00018 -0.00002
Se5 -0.00027 0.00007 0.00061
Se6 -0.00597 0.00580 -0.00482
Se7 -0.00114 0.00343 0.00335
Se8 0.00008 -0.00031 -0.00039
Se9 -0.00035 -0.00004 -0.00038
Se10 -0.00150 -0.00238 0.00317
Se11 0.00059 0.00017 0.00085
Se12 -0.00028 -0.00024 -0.00002
Se13 0.00009 0.00055 0.00014
Se14 -0.00086 -0.00071 -0.00040
Se15 0.03322 -0.09822 0.06830
Se16 -0.00006 -0.00010 0.00031
Se17 -0.00598 0.00818 -0.00990
Se18 -0.00025 -0.00020 -0.00041
Se19 0.00249 0.00191 0.00065
Se20 0.00039 0.00094 0.00087
Se21 -0.00005 0.00092 -0.00025
Se22 0.00033 -0.00080 -0.00003
Se23 -0.00007 0.00276 -0.00070
Se24 0.00005 -0.00010 -0.00020
Se25 -0.00045 -0.00018 -0.00096
Se26 -0.00053 0.00043 0.00007
Se27 0.00026 -0.00017 0.00005
Se28 -0.00015 -0.00016 -0.00046
Se29 0.00003 -0.00030 -0.00040
Se30 -0.00039 -0.00018 -0.00003
Se31 0.00041 0.00030 0.00045
Se32 -0.00032 -0.00078 -0.00068
Se33 0.00067 -0.00009 0.00010
Se34 -0.00413 0.00003 -0.00027
Se35 0.00013 -0.00003 -0.00070
Se36 0.00023 -0.00017 -0.00005
Sn1 -0.00052 0.00094 0.00014
Sn2 -0.04134 0.04581 -0.02250
Sn3 0.00000 0.00035 -0.00031
Sn4 -0.00016 0.00020 0.00036
Sn5 0.00019 -0.00044 0.00097
Sn6 0.00035 0.00004 0.00022
Sn7 0.00030 0.00014 0.00015
Sn8 0.00258 -0.00018 -0.00476

Se15 moved by -0.01338 0.00678 0.00000; energy -255425.216639
O1 0.00086 -0.00184 0.00152
O2 -0.00092 -0.00054 -0.00004
O3 -0.00032 0.00161 0.00103
O4 -0.00001 0.00240 0.00170
Si1 0.00048 0.00023 0.00042
Si2 0.00286 0.00043 -0.00192
Si3 -0.03435 -0.00259 0.02954
Si4 -0.00006 0.00030 0.00025
Si5 0.00034 -0.00013 -0.00048
Si6 0.00005 0.00058 -0.00029
Si7 0.00150 -0.00113 -0.00092
Si8 -0.00029 0.00030 0.00089
Si9 -0.00013 0.00007 -0.00031
Si10 -0.00023 -0.00176 -0.00148
Si11 -0.00227 0.00222 0.00284
Si12 0.00301 -0.00137 0.00496
Se1 -0.00005 -0.00003 0.00050
Se2 0.00033 0.00031 0.00044
Se3 -0.00064 -0.00037 -0.00045
Se4 0.00010 -0.00035 0.00003
Se5 -0.00022 0.00014 0.00075
Se6 -0.00479 0.00523 -0.00444
Se7 -0.00170 0.00250 0.00245
Se8 -0.00001 -0.00029 -0.00037
Se9 -0.00058 -0.00006 -0.00027
Se10 0.00021 0.00000 0.00825
Se11 -0.00012 -0.00035 0.00090
Se12 0.00000 -0.00069 -0.00002
Se13 0.00017 0.00023 0.00003
Se14 -0.00093 -0.00064 -0.00008
Se15 0.11866 -0.07434 0.00415
Se16 -0.00009 -0.00008 0.00039
Se17 -0.00569 0.00936 -0.01211
Se18 -0.00020 -0.00016 -0.00025
Se19 -0.00010 0.00006 -0.00083
Se20 0.00091 -0.00039 -0.00058
Se21 -0.00101 0.00040 -0.00041
Se22 0.00035 -0.00077 -0.00006
Se23 0.00012 -0.00231 0.00203
Se24 0.00007 -0.00009 -0.00013
Se25 -0.00041 -0.00013 -0.00075
Se26 -0.00086 0.00003 0.00008
Se27 0.00031 -0.00011 0.00013
Se28 -0.00031 -0.00029 0.00025
Se29 0.00037 -0.00033 -0.00021
Se30 -0.00067 -0.00019 0.00008
Se31 -0.00053 0.00065 -0.00004
Se32 -0.00233 0.00040 -0.00461
Se33 0.00062 -0.00018 0.00048
Se34 -0.00743 0.00072 0.00001
Se35 0.00009 0.00006 -0.00057
Se36 0.00051 -0.00026 -0.00023
Sn1 -0.00318 -0.00045 0.00068
Sn2 -0.06740 0.06144 -0.02818
Sn3 0.00024 0.00023 -0.00028
Sn4 -0.00015 0.00010 0.00005
Sn5 0.00059 0.00037 0.00005
Sn6 0.00025 -0.00009 -0.00030
Sn7 0.00103 0.00049 -0.00021
Sn8 0.00401 0.00149 -0.00407

Se15 moved by 0.01338 -0.00678 0.00000; energy -255425.216654
O1 -0.00116 0.00363 -0.00291
O2 -0.00110 0.00000 -0.00165
O3 0.00074 0.00021 0.00030
O4 0.00199 -0.00288 -0.00008
Si1 -0.00008 0.00008 0.00021
Si2 -0.00278 -0.00014 0.00049
Si3 0.03419 0.00224 -0.02912
Si4 0.00010 0.00022 -0.00040
Si5 -0.00019 -0.00059 -0.00007
Si6 0.00010 0.00020 -0.00052
Si7 -0.00089 0.00076 0.00052
Si8 0.00016 0.00024 0.00049
Si9 -0.00024 0.00021 -0.00019
Si10 0.00023 0.00164 0.00153
Si11 0.00210 -0.00139 -0.00201
Si12 -0.00310 0.00070 -0.00416
Se1 0.00009 0.00007 0.00052
Se2 0.00022 -0.00047 0.00029
Se3 -0.00078 -0.00021 -0.00036
Se4 0.00053 -0.00002 0.00035
Se5 -0.00009 -0.00016 -0.00011
Se6 0.00578 -0.00471 0.00409
Se7 0.00095 -0.00302 -0.00235
Se8 0.00028 -0.00045 0.00013
Se9 0.00001 -0.00010 0.00003
Se10 0.00039 -0.00062 -0.00824
Se11 0.00089 0.00015 0.00037
Se12 -0.00006 0.00057 0.00026
Se13 0.00018 0.00050 0.00019
Se14 -0.00091 -0.00066 -0.00015
Se15 -0.11687 0.07124 -0.00143
Se16 -0.00014 -0.00011 0.00035
Se17 0.00505 -0.00890 0.01311
Se18 -0.00020 -0.00002 -0.00011
Se19 0.00081 0.00054 0.00002
Se20 -0.00054 0.00034 -0.00010
Se21 0.00094 -0.00040 0.00016
Se22 0.00189 -0.00065 0.00048
Se23 -0.00036 0.00308 -0.00221
Se24 -0.00010 -0.00005 0.00008
Se25 -0.00043 -0.00010 -0.00057
Se26 0.00036 -0.00053 -0.00046
Se27 0.00015 -0.00024 0.00024
Se28 -0.00018 -0.00038 -0.00014
Se29 -0.00025 -0.00027 0.00014
Se30 -0.00050 0.00051 0.00036
Se31 0.00080 -0.00065 -0.00060
Se32 0.00161 -0.00048 0.00401
Se33 0.00064 -0.00019 0.00041
Se34 0.00732 -0.00079 -0.00098
Se35 0.00005 -0.00003 -0.00043
Se36 -0.00009 -0.00015 0.00057
Sn1 0.00209 0.00120 0.00002
Sn2 0.06502 -0.05843 0.02688
Sn3 -0.00078 0.00016 0.00083
Sn4 -0.00041 0.00032 -0.00023
Sn5 0.00006 -0.00004 0.00002
Sn6 0.00024 0.00034 -0.00042
Sn7 -0.00091 -0.00050 -0.00091
Sn8 -0.00283 -0.00083 0.00346

Se15 moved by 0.00008 0.00000 -0.01500; energy -255425.216618
O1 0.00595 0.00626 -0.00277
O2 -0.00073 0.00086 -0.00167
O3 0.00151 0.00084 0.00057
O4 0.00187 0.00102 0.00254
Si1 0.00000 -0.00064 0.00056
Si2 -0.00147 -0.00292 -0.00477
Si3 0.04545 0.03658 -0.08719
Si4 0.00092 0.00061 0.00120
Si5 -0.00078 0.00005 0.00048
Si6 -0.00053 -0.00007 0.00103
Si7 0.00020 0.00025 -0.00014
Si8 -0.00051 0.00024 0.00230
Si9 -0.00183 0.00057 0.00193
Si10 -0.00367 -0.00377 0.00031
Si11 -0.00101 0.00134 0.00311
Si12 0.00080 -0.00083 -0.00151
Se1 0.00071 0.00026 -0.00001
Se2 0.00017 -0.00104 0.00001
Se3 -0.00096 -0.00017 -0.00016
Se4 0.00046 0.00044 -0.00080
Se5 -0.00001 -0.00012 0.00006
Se6 0.00121 -0.00026 0.00055
Se7 -0.00037 0.00130 0.00260
Se8 0.00005 0.00002 -0.00080
Se9 -0.00051 -0.00003 -0.00061
Se10 0.00422 -0.00223 -0.01449
Se11 0.00087 0.00039 0.00100
Se12 -0.00041 -0.00082 0.00003
Se13 0.00017 0.00036 -0.00023
Se14 -0.00080 -0.00093 -0.00086
Se15 -0.03023 -0.06665 0.14064
Se16 0.00006 0.00003 -0.00006
Se17 -0.00507 0.00660 -0.00556
Se18 -0.00031 -0.00043 -0.00113
Se19 -0.00229 -0.00179 -0.00226
Se20 0.00131 -0.00392 -0.00744
Se21 -0.00029 -0.00013 -0.00059
Se22 0.00101 -0.00137 0.00095
Se23 -0.00036 0.00526 -0.00139
Se24 0.00006 -0.00001 -0.00048
Se25 -0.00043 -0.00043 -0.00156
Se26 -0.00092 -0.00058 0.00036
Se27 0.00022 -0.00051 -0.00057
Se28 0.00037 -0.00132 -0.00236
Se29 -0.00046 -0.00025 -0.00094
Se30 -0.00031 -0.00030 -0.00016
Se31 0.00105 0.00021 0.00026
Se32 -0.00402 0.00098 -0.00363
Se33 0.00077 0.00019 -0.00073
Se34 0.00003 -0.00062 0.00036
Se35 0.00033 -0.00008 -0.00117
Se36 0.00006 -0.00001 -0.00074
Sn1 0.00463 0.00384 0.00206
Sn2 -0.01676 0.02221 -0.01692
Sn3 -0.00052 0.00155 -0.00031
Sn4 0.00011 0.00014 0.00145
Sn5 -0.00150 0.00009 0.00066
Sn6 0.00049 0.00005 0.00147
Sn7 -0.00004 0.00029 0.00076
Sn8 0.00205 -0.00060 -0.00323

Se15 moved by -0.00008 0.00000 0.01500; energy -255425.216595
O1 -0.00638 -0.00454 0.00141
O2 -0.00129 -0.00141 -0.00003
O3 -0.00113 0.00097 0.00076
O4 0.00014 -0.00160 -0.00095
Si1 0.00040 0.00094 0.00005
Si2 0.00156 0.00320 0.00325
Si3 -0.04911 -0.04012 0.09280
Si4 -0.00088 -0.00008 -0.00136
Si5 0.00093 -0.00079 -0.00101
Si6 0.00067 0.00085 -0.00184
Si7 0.00045 -0.00061 -0.00027
Si8 0.00037 0.00030 -0.00093
Si9 0.00145 -0.00028 -0.00242
Si10 0.00374 0.00374 -0.00025
Si11 0.00083 -0.00049 -0.00231
Si12 -0.00103 0.00020 0.00223
Se1 -0.00065 -0.00022 0.00102
Se2 0.00039 0.00089 0.00072
Se3 -0.00046 -0.00040 -0.00065
Se4 0.00017 -0.00082 0.00118
Se5 -0.00029 0.00010 0.00058
Se6 -0.00001 0.00053 -0.00085
Se7 -0.00042 -0.00170 -0.00245
Se8 0.00022 -0.00077 0.00056
Se9 -0.00006 -0.00012 0.00038
Se10 -0.00386 0.00164 0.01481
Se11 -0.00009 -0.00059 0.00028
Se12 0.00035 0.00070 0.00021
Se13 0.00018 0.00037 0.00044
Se14 -0.00104 -0.00036 0.00063
Se15 0.03399 0.06933 -0.14545
Se16 -0.00029 -0.00022 0.00080
Se17 0.00454 -0.00621 0.00663
Se18 -0.00008 0.00025 0.00078
Se19 0.00303 0.00243 0.00145
Se20 -0.00094 0.00375 0.00658
Se21 0.00020 0.00013 0.00034
Se22 0.00122 -0.00007 -0.00053
Se23 0.00013 -0.00440 0.00116
Se24 -0.00010 -0.00013 0.00044
Se25 -0.00040 0.00020 0.00024
Se26 0.00040 0.00007 -0.00074
Se27 0.00024 0.00014 0.00094
Se28 -0.00086 0.00064 0.00245
Se29 0.00059 -0.00034 0.00088
Se30 -0.00087 0.00064 0.00060
Se31 -0.00078 -0.00020 -0.00089
Se32 0.00330 -0.00104 0.00312
Se33 0.00050 -0.00056 0.00162
Se34 -0.00033 0.00059 -0.00128
Se35 -0.00019 0.00011 0.00017
Se36 0.00037 -0.00040 0.00108
Sn1 -0.00581 -0.00313 -0.00135
Sn2 0.01626 -0.02165 0.01778
Sn3 -0.00005 -0.00116 0.00086
Sn4 -0.00068 0.00027 -0.00163
Sn5 0.00213 0.00021 -0.00064
Sn6 0.00000 0.00020 -0.00220
Sn7 0.00018 -0.00029 -0.00188
Sn8 -0.00084 0.00135 0.00265

Se16 moved by 0.00000 -0.01500 0.00000; energy -255425.217018
O1 -0.00024 0.00088 -0.00066
O2 -0.00123 -0.00011 -0.00114
O3 0.00025 0.00086 0.00079
O4 0.00099 -0.00026 0.00084
Si1 0.00327 0.00290 -0.00291
Si2 0.00021 0.00017 -0.00085
Si3 -0.00026 -0.00026 0.00026
Si4 0.00494 0.00351 0.00095
Si5 0.00145 -0.00050 -0.00009
Si6 -0.03851 -0.03534 -0.02331
Si7 0.00049 -0.00009 -0.00024
Si8 -0.00224 0.00194 0.00316
Si9 0.00100 0.00027 0.00035
Si10 0.00023 -0.00015 -0.00005
Si11 -0.00043 0.00020 0.00102
Si12 -0.00017 -0.00040 0.00033
Se1 -0.00020 -0.00017 0.00093
Se2 0.00030 -0.00070 0.00019
Se3 -0.00070 -0.00033 0.00033
Se4 -0.00673 -0.00632 0.00316
Se5 -0.00021 -0.00038 -0.00022
Se6 0.00060 0.00020 -0.00013
Se7 -0.00041 -0.00022 0.00007
Se8 -0.00450 -0.00435 0.00619
Se9 -0.00004 -0.00460 -0.00079
Se10 0.00023 -0.00027 -0.00005
Se11 0.00031 -0.00012 0.00085
Se12 0.00026 -0.00006 0.00000
Se13 0.00155 -0.00120 0.00001
Se14 0.00091 -0.00267 -0.00234
Se15 0.00002 -0.00001 0.00022
Se16 0.07104 0.08851 -0.01500
Se17 -0.00036 0.00026 0.00040
Se18 -0.01066 -0.00600 -0.00627
Se19 0.00044 0.00038 -0.00038
Se20 0.00007 0.00009 -0.00042
Se21 0.00086 -0.00096 0.00369
Se22 0.00119 -0.00070 0.00013
Se23 -0.00017 0.00035 -0.00002
Se24 0.00108 0.00185 0.00099
Se25 -0.00252 -0.00391 -0.00058
Se26 -0.00028 -0.00027 -0.00023
Se27 -0.00024 -0.00053 -0.00012
Se28 -0.00068 -0.00028 -0.00009
Se29 -0.00036 -0.00193 -0.00261
Se30 -0.00062 -0.00018 0.00051
Se31 0.00014 0.00001 -0.00028
Se32 -0.00012 -0.00013 -0.00008
Se33 0.00153 -0.00098 0.00030
Se34 -0.00013 -0.00001 -0.00045
Se35 -0.00010 0.00109 -0.00088
Se36 -0.00056 -0.00016 -0.00072
Sn1 -0.00040 0.00061 0.00059
Sn2 -0.00014 -0.00013 0.00039
Sn3 -0.00070 0.00013 0.00017
Sn4 -0.01924 -0.03048 0.03747
Sn5 0.00059 0.00012 -0.00041
Sn6 0.00116 0.00057 -0.00039
Sn7 -0.00254 -0.00012 -0.00225
Sn8 0.00060 0.00040 -0.00034

Se16 moved by 0.00000 0.01500 0.00000; energy -255425.217015
O1 -0.00018 0.00087 -0.00069
O2 -0.00080 -0.00044 -0.00055
O3 0.00015 0.00095 0.00054
O4 0.00103 -0.00031 0.00075
Si1 -0.00283 -0.00257 0.00353
Si2 -0.00011 0.00015 -0.00059
Si3 -0.00034 0.00002 0.00041
Si4 -0.00491 -0.00300 -0.00108
Si5 -0.00127 -0.00024 -0.00051
Si6 0.04019 0.03639 0.02319
Si7 0.00011 -0.00029 -0.00014
Si8 0.00211 -0.00140 -0.00174
Si9 -0.00138 -0.00002 -0.00084
Si10 -0.00016 0.00013 0.00011
Si11 0.00028 0.00062 -0.00022
Si12 -0.00005 -0.00026 0.00039
Se1 0.00024 0.00020 0.00010
Se2 0.00025 0.00055 0.00054
Se3 -0.00073 -0.00024 -0.00114
Se4 0.00754 0.00604 -0.00282
Se5 -0.00010 0.00035 0.00086
Se6 0.00059 0.00008 -0.00020
Se7 -0.00036 -0.00024 0.00005
Se8 0.00477 0.00353 -0.00631
Se9 -0.00053 0.00445 0.00057
Se10 0.00033 -0.00035 0.00007
Se11 0.00045 -0.00007 0.00042
Se12 -0.00031 -0.00004 0.00025
Se13 -0.00121 0.00198 0.00020
Se14 -0.00272 0.00136 0.00212
Se15 -0.00001 -0.00002 -0.00004
Se16 -0.07203 -0.08871 0.01376
Se17 -0.00029 0.00026 0.00042
Se18 0.01035 0.00586 0.00603
Se19 0.00028 0.00022 -0.00043
Se20 0.00029 -0.00015 -0.00026
Se21 -0.00094 0.00098 -0.00399
Se22 0.00105 -0.00073 0.00029
Se23 -0.00008 0.00037 -0.00011
Se24 -0.00119 -0.00200 -0.00107
Se25 0.00158 0.00358 -0.00075
Se26 -0.00023 -0.00023 -0.00016
Se27 0.00071 0.00018 0.00049
Se28 0.00019 -0.00037 0.00020
Se29 0.00046 0.00130 0.00250
Se30 -0.00055 0.00052 -0.00007
Se31 0.00012 0.00000 -0.00036
Se32 -0.00050 0.00005 -0.00039
Se33 -0.00028 0.00061 0.00060
Se34 -0.00014 -0.00002 -0.00048
Se35 0.00023 -0.00106 -0.00011
Se36 0.00100 -0.00026 0.00107
Sn1 -0.00073 0.00011 0.00009
Sn2 0.00008 0.00003 0.00060
Sn3 0.00014 0.00024 0.00039
Sn4 0.01775 0.03061 -0.03642
Sn5 0.00008 0.00021 0.00046
Sn6 -0.00063 -0.00032 -0.00038
Sn7 0.00265 0.00015 0.00108
Sn8 0.00059 0.00036 -0.00023

Se16 moved by -0.01338 0.00678 0.00000; energy -255425.217194
O1 -0.00028 0.00081 -0.00057
O2 -0.00098 -0.00074 -0.00045
O3 0.00000 0.00111 0.00072
O4 0.00102 -0.00019 0.00104
Si1 -0.00143 -0.00007 0.00142
Si2 0.00007 0.00024 -0.00101
Si3 -0.00023 -0.00004 0.00031
Si4 0.00047 -0.00006 -0.00049
Si5 -0.00036 0.00074 -0.00100
Si6 -0.05334 -0.02147 -0.03072
Si7 0.00082 -0.00127 -0.00131
Si8 -0.00085 0.00194 0.00222
Si9 0.00200 -0.00079 0.00035
Si10 -0.00007 0.00020 -0.00028
Si11 0.00002 0.00024 0.00012
Si12 -0.00003 -0.00036 0.00016
Se1 0.00019 -0.00001 0.00022
Se2 0.00008 0.00039 0.00098
Se3 -0.00060 -0.00034 -0.00062
Se4 -0.00130 -0.00292 0.00143
Se5 -0.00065 -0.00020 0.00011
Se6 0.00052 0.00017 -0.00008
Se7 -0.00035 -0.00020 0.00018
Se8 0.00249 0.00161 -0.00327
Se9 -0.00077 0.00114 -0.00036
Se10 0.00006 -0.00027 -0.00013
Se11 0.00038 -0.00005 0.00082
Se12 -0.00018 0.00005 0.00037
Se13 0.00034 0.00042 -0.00041
Se14 -0.00442 0.00305 0.00393
Se15 -0.00001 -0.00007 0.00019
Se16 0.08430 0.02289 0.02686
Se17 -0.00025 0.00021 0.00042
Se18 0.00108 -0.00002 0.00006
Se19 0.00038 0.00068 -0.00030
Se20 0.00019 0.00002 -0.00030
Se21 0.00018 0.00065 -0.00084
Se22 0.00113 -0.00074 0.00028
Se23 -0.00016 0.00022 -0.00002
Se24 -0.01401 -0.00051 -0.00518
Se25 -0.00219 -0.00370 -0.00082
Se26 -0.00025 -0.00027 0.00022
Se27 -0.00017 -0.00021 0.00048
Se28 -0.00069 0.00052 0.00052
Se29 -0.00079 -0.00036 -0.00159
Se30 -0.00040 0.00011 0.00048
Se31 0.00015 -0.00003 -0.00025
Se32 -0.00040 0.00004 -0.00025
Se33 -0.00479 0.00325 0.00025
Se34 -0.00012 -0.00006 -0.00041
Se35 -0.00272 -0.00051 0.00229
Se36 0.00053 -0.00024 0.00053
Sn1 0.00002 -0.00116 0.00039
Sn2 0.00010 0.00008 0.00029
Sn3 -0.00030 0.00020 0.00012
Sn4 -0.00724 -0.00307 0.00578
Sn5 0.00019 -0.00044 0.00006
Sn6 0.00336 -0.00261 -0.00246
Sn7 -0.00004 0.00151 0.00006
Sn8 0.00029 0.00050 -0.00053

Se16 moved by 0.01338 -0.00678 0.00000; energy -255425.217190
O1 -0.00014 0.00094 -0.00078
O2 -0.00104 0.00019 -0.00124
O3 0.00041 0.00070 0.00060
O4 0.00099 -0.00038 0.00054
Si1 0.00181 0.00037 -0.00078
Si2 0.00002 0.00007 -0.00043
Si3 -0.00038 -0.00020 0.00037
Si4 -0.00038 0.00058 0.00032
Si5 0.00054 -0.00149 0.00043
Si6 0.05443 0.02365 0.03064
Si7 -0.00020 0.00087 0.00093
Si8 0.00070 -0.00137 -0.00087
Si9 -0.00236 0.00106 -0.00085
Si10 0.00014 -0.00022 0.00035
Si11 -0.00017 0.00057 0.00068
Si12 -0.00020 -0.00030 0.00057
Se1 -0.00015 0.00005 0.00079
Se2 0.00047 -0.00054 -0.00025
Se3 -0.00082 -0.00023 -0.00020
Se4 0.00200 0.00257 -0.00104
Se5 0.00034 0.00017 0.00053
Se6 0.00066 0.00011 -0.00025
Se7 -0.00042 -0.00026 -0.00006
Se8 -0.00220 -0.00236 0.00303
Se9 0.00019 -0.00130 0.00011
Se10 0.00050 -0.00035 0.00013
Se11 0.00038 -0.00014 0.00045
Se12 0.00013 -0.00015 -0.00013
Se13 0.00001 0.00031 0.00063
Se14 0.00265 -0.00446 -0.00426
Se15 0.00001 0.00004 -0.00001
Se16 -0.08579 -0.02461 -0.02653
Se17 -0.00040 0.00031 0.00040
Se18 -0.00159 -0.00021 -0.00045
Se19 0.00035 -0.00007 -0.00051
Se20 0.00017 -0.00007 -0.00038
Se21 -0.00025 -0.00062 0.00062
Se22 0.00111 -0.00069 0.00014
Se23 -0.00009 0.00050 -0.00012
Se24 0.01417 0.00043 0.00528
Se25 0.00130 0.00340 -0.00048
Se26 -0.00027 -0.00022 -0.00060
Se27 0.00062 -0.00014 -0.00011
Se28 0.00020 -0.00118 -0.00039
Se29 0.00092 -0.00027 0.00153
Se30 -0.00078 0.00023 -0.00003
Se31 0.00011 0.00003 -0.00039
Se32 -0.00023 -0.00012 -0.00022
Se33 0.00592 -0.00355 0.00066
Se34 -0.00015 0.00003 -0.00052
Se35 0.00282 0.00054 -0.00323
Se36 -0.00010 -0.00018 -0.00019
Sn1 -0.00114 0.00187 0.00031
Sn2 -0.00016 -0.00018 0.00071
Sn3 -0.00025 0.00017 0.00044
Sn4 0.00688 0.00369 -0.00641
Sn5 0.00047 0.00077 -0.00001
Sn6 -0.00286 0.00290 0.00178
Sn7 0.00016 -0.00154 -0.00122
Sn8 0.00089 0.00027 -0.00003

Se16 moved by 0.00008 0.00000 -0.01500; energy -255425.216571
O1 -0.00019 0.00078 -0.00098
O2 -0.00125 0.00013 -0.00155
O3 -0.00002 0.00114 0.00086
O4 0.00095 -0.00049 0.00019
Si1 -0.00222 0.00082 0.00087
Si2 -0.00004 0.00026 -0.00028
Si3 -0.00085 0.00018 0.00106
Si4 0.00384 -0.00014 -0.00092
Si5 0.00101 -0.00123 0.00111
Si6 -0.05146 -0.02733 -0.05186
Si7 -0.00062 -0.00002 -0.00112
Si8 -0.00076 0.00070 0.00405
Si9 -0.00141 0.00181 -0.00198
Si10 0.00042 -0.00023 0.00082
Si11 -0.00013 0.00023 0.00100
Si12 -0.00029 -0.00034 0.00100
Se1 0.00025 0.00010 0.00038
Se2 0.00062 -0.00028 -0.00028
Se3 -0.00052 -0.00050 -0.00064
Se4 0.00946 0.00846 -0.00233
Se5 -0.00012 -0.00031 0.00005
Se6 0.00062 0.00008 -0.00038
Se7 -0.00041 -0.00037 -0.00025
Se8 0.00335 0.00151 -0.00212
Se9 -0.00059 -0.00082 -0.00144
Se10 0.00033 -0.00070 -0.00031
Se11 0.00033 -0.00008 0.00052
Se12 0.00006 -0.00005 -0.00014
Se13 -0.00062 0.00113 -0.00095
Se14 0.00105 -0.00218 -0.00126
Se15 0.00006 0.00004 -0.00034
Se16 0.02196 -0.01407 0.14729
Se17 -0.00011 0.00015 0.00027
Se18 -0.00917 -0.00579 -0.00409
Se19 0.00076 0.00018 -0.00067
Se20 0.00018 0.00005 -0.00040
Se21 -0.00094 0.00123 -0.00720
Se22 0.00113 -0.00062 -0.00014
Se23 -0.00009 0.00040 -0.00026
Se24 -0.00549 -0.00070 0.00009
Se25 -0.00384 -0.00443 -0.00017
Se26 -0.00007 0.00001 -0.00067
Se27 -0.00042 -0.00087 0.00029
Se28 -0.00005 -0.00067 0.00043
Se29 -0.00062 -0.00111 -0.00221
Se30 -0.00105 0.00024 -0.00027
Se31 0.00018 -0.00007 -0.00052
Se32 -0.00042 -0.00005 -0.00061
Se33 0.00160 -0.00124 0.00146
Se34 -0.00010 0.00008 -0.00062
Se35 0.00269 0.00044 -0.00238
Se36 -0.00007 0.00001 -0.00021
Sn1 -0.00101 0.00086 0.00083
Sn2 0.00018 -0.00006 0.00119
Sn3 -0.00017 0.00043 0.00094
Sn4 0.02920 0.04284 -0.07640
Sn5 0.00041 0.00014 0.00033
Sn6 0.00029 0.00012 -0.00269
Sn7 0.00340 -0.00011 0.00335
Sn8 0.00082 0.00026 0.00027

Se16 moved by -0.00008 0.00000 0.01500; energy -255425.216571
O1 -0.00023 0.00097 -0.00037
O2 -0.00078 -0.00069 -0.00014
O3 0.00040 0.00068 0.00049
O4 0.00106 -0.00007 0.00140
Si1 0.00269 -0.00050 -0.00030
Si2 0.00014 0.00006 -0.00117
Si3 0.00024 -0.00041 -0.00040
Si4 -0.00382 0.00072 0.00077
Si5 -0.00085 0.00050 -0.00164
Si6 0.05285 0.02876 0.05096
Si7 0.00124 -0.00037 0.00063
Si8 0.00062 -0.00016 -0.00266
Si9 0.00107 -0.00157 0.00149
Si10 -0.00033 0.00019 -0.00077
Si11 -0.00001 0.00058 -0.00020
Si12 0.00007 -0.00032 -0.00028
Se1 -0.00022 -0.00007 0.00065
Se2 -0.00007 0.00012 0.00101
Se3 -0.00091 -0.00007 -0.00017
Se4 -0.00877 -0.00879 0.00271
Se5 -0.00018 0.00030 0.00059
Se6 0.00056 0.00020 0.00005
Se7 -0.00036 -0.00009 0.00038
Se8 -0.00310 -0.00242 0.00204
Se9 0.00002 0.00065 0.00124
Se10 0.00022 0.00008 0.00033
Se11 0.00044 -0.00012 0.00075
Se12 -0.00012 -0.00005 0.00039
Se13 0.00097 -0.00040 0.00116
Se14 -0.00287 0.00088 0.00104
Se15 -0.00005 -0.00008 0.00052
Se16 -0.02181 0.01551 -0.14887
Se17 -0.00053 0.00036 0.00057
Se18 0.00888 0.00575 0.00384
Se19 -0.00002 0.00043 -0.00014
Se20 0.00017 -0.00011 -0.00028
Se21 0.00085 -0.00121 0.00684
Se22 0.00111 -0.00082 0.00057
Se23 -0.00015 0.00032 0.00013
Se24 0.00549 0.00057 -0.00016
Se25 0.00296 0.00416 -0.00114
Se26 -0.00044 -0.00050 0.00029
Se27 0.00088 0.00052 0.00007
Se28 -0.00045 0.00002 -0.00031
Se29 0.00072 0.00050 0.00213
Se30 -0.00014 0.00008 0.00070
Se31 0.00008 0.00007 -0.00011
Se32 -0.00020 -0.00003 0.00014
Se33 -0.00032 0.00086 -0.00058
Se34 -0.00016 -0.00011 -0.00030
Se35 -0.00265 -0.00041 0.00147
Se36 0.00049 -0.00043 0.00056
Sn1 -0.00014 -0.00014 -0.00016
Sn2 -0.00024 -0.00003 -0.00021
Sn3 -0.00039 -0.00005 -0.00039
Sn4 -0.03150 -0.04475 0.07843
Sn5 0.00024 0.00018 -0.00030
Sn6 0.00022 0.00011 0.00195
Sn7 -0.00325 0.00015 -0.00442
Sn8 0.00037 0.00051 -0.00085

Se17 moved by 0.00000 -0.01500 0.00000; energy -255425.217249
O1 -0.00185 0.00362 -0.00033
O2 -0.00115 -0.00006 -0.00061
O3 0.00031 0.00028 0.00137
O4 0.00128 -0.00048 0.00082
Si1 0.00000 0.00017 0.00057
Si2 -0.00264 0.00350 0.00186
Si3 0.03909 -0.03433 0.02283
Si4 0.00013 0.00017 0.00008
Si5 -0.00019 -0.00086 -0.00072
Si6 0.00002 0.00047 -0.00036
Si7 0.00165 0.00134 -0.00282
Si8 0.00038 0.00005 0.00028
Si9 -0.00022 0.00006 -0.00019
Si10 -0.00076 0.00019 -0.00013
Si11 0.00030 0.00022 -0.00019
Si12 -0.00021 0.00023 0.00027
Se1 -0.00003 0.00002 0.00043
Se2 0.00052 -0.00030 0.00043
Se3 -0.00065 -0.00035 -0.00068
Se4 0.00029 -0.00019 0.00027
Se5 0.00017 0.00056 -0.00104
Se6 0.00081 -0.00008 -0.00005
Se7 0.00297 -0.00433 -0.00671
Se8 0.00015 -0.00036 -0.00018
Se9 -0.00020 -0.00007 -0.00022
Se10 0.00526 -0.00485 -0.00218
Se11 0.00060 -0.00015 -0.00057
Se12 0.00009 0.00011 0.00014
Se13 0.00009 0.00032 0.00017
Se14 -0.00076 -0.00055 0.00003
Se15 0.00616 -0.00796 0.00648
Se16 -0.00017 -0.00010 0.00027
Se17 -0.06517 0.05731 -0.00062
Se18 -0.00022 -0.00016 -0.00029
Se19 -0.00005 -0.00007 -0.00003
Se20 -0.00029 0.00005 -0.00022
Se21 0.00106 -0.00162 0.00201
Se22 0.00123 -0.00084 0.00018
Se23 -0.00075 -0.00259 -0.00041
Se24 0.00018 -0.00009 -0.00017
Se25 -0.00055 -0.00019 -0.00075
Se26 0.00150 -0.00286 -0.00135
Se27 0.00025 -0.00011 0.00015
Se28 -0.00034 -0.00032 0.00018
Se29 -0.00096 -0.00150 -0.00221
Se30 -0.00009 0.00035 0.00037
Se31 0.00039 -0.00014 -0.00078
Se32 0.00051 -0.00021 0.00075
Se33 0.00068 -0.00006 0.00029
Se34 -0.00086 0.00040 0.00045
Se35 0.00007 0.00002 -0.00058
Se36 0.00004 -0.00019 0.00004
Sn1 0.00112 0.00137 0.00093
Sn2 -0.00251 0.00445 -0.00001
Sn3 -0.00051 0.00017 0.00092
Sn4 -0.00019 0.00019 0.00004
Sn5 0.00100 -0.00004 0.00037
Sn6 -0.00008 -0.00028 -0.00047
Sn7 -0.00021 0.00050 -0.00112
Sn8 0.01332 -0.00979 -0.01698

Se17 moved by 0.00000 0.01500 0.00000; energy -255425.217255
O1 0.00151 -0.00190 -0.00100
O2 -0.00086 -0.00049 -0.00109
O3 0.00010 0.00152 -0.00003
O4 0.00074 -0.00009 0.00077
Si1 0.00040 0.00014 0.00005
Si2 0.00273 -0.00318 -0.00331
Si3 -0.04114 0.03421 -0.02276
Si4 -0.00010 0.00035 -0.00025
Si5 0.00034 0.00013 0.00020
Si6 0.00014 0.00031 -0.00044
Si7 -0.00101 -0.00170 0.00238
Si8 -0.00054 0.00045 0.00110
Si9 -0.00015 0.00022 -0.00033
Si10 0.00080 -0.00021 0.00020
Si11 -0.00045 0.00060 0.00100
Si12 0.00001 -0.00088 0.00046
Se1 0.00007 0.00001 0.00059
Se2 0.00003 0.00015 0.00031
Se3 -0.00078 -0.00022 -0.00014
Se4 0.00033 -0.00019 0.00011
Se5 -0.00048 -0.00063 0.00169
Se6 0.00037 0.00036 -0.00028
Se7 -0.00376 0.00385 0.00676
Se8 0.00012 -0.00039 -0.00006
Se9 -0.00037 -0.00008 -0.00002
Se10 -0.00479 0.00432 0.00224
Se11 0.00016 -0.00004 0.00183
Se12 -0.00015 -0.00022 0.00010
Se13 0.00027 0.00041 0.00004
Se14 -0.00109 -0.00075 -0.00027
Se15 -0.00622 0.00799 -0.00640
Se16 -0.00006 -0.00010 0.00047
Se17 0.06582 -0.05710 0.00215
Se18 -0.00018 -0.00002 -0.00007
Se19 0.00078 0.00067 -0.00078
Se20 0.00064 -0.00011 -0.00046
Se21 -0.00110 0.00157 -0.00222
Se22 0.00101 -0.00060 0.00025
Se23 0.00051 0.00332 0.00027
Se24 -0.00022 -0.00005 0.00014
Se25 -0.00029 -0.00004 -0.00057
Se26 -0.00193 0.00229 0.00093
Se27 0.00021 -0.00025 0.00023
Se28 -0.00015 -0.00034 -0.00006
Se29 0.00111 0.00092 0.00218
Se30 -0.00109 -0.00003 0.00005
Se31 -0.00013 0.00014 0.00014
Se32 -0.00116 0.00013 -0.00123
Se33 0.00058 -0.00032 0.00061
Se34 0.00058 -0.00043 -0.00136
Se35 0.00007 0.00001 -0.00042
Se36 0.00039 -0.00022 0.00031
Sn1 -0.00226 -0.00060 -0.00026
Sn2 0.00246 -0.00457 0.00097
Sn3 -0.00005 0.00022 -0.00036
Sn4 -0.00038 0.00023 -0.00023
Sn5 -0.00034 0.00036 -0.00032
Sn6 0.00059 0.00057 -0.00027
Sn7 0.00032 -0.00050 -0.00001
Sn8 -0.01195 0.01077 0.01645

Se17 moved by -0.01338 0.00678 0.00000; energy -255425.216362
O1 -0.02235 -0.00119 -0.00434
O2 -0.00224 -0.00223 0.00071
O3 -0.00314 0.00305 0.00080
O4 -0.00136 -0.00322 -0.00154
Si1 0.00051 -0.00006 -0.00035
Si2 0.00111 -0.00209 -0.00288
Si3 -0.08520 0.04718 -0.04426
Si4 -0.00010 0.00026 -0.00055
Si5 0.00064 0.00077 -0.00085
Si6 0.00039 0.00030 -0.00057
Si7 -0.00067 -0.00460 0.00364
Si8 -0.00008 0.00038 0.00031
Si9 0.00000 0.00030 -0.00061
Si10 0.00920 0.00663 -0.00471
Si11 -0.00024 0.00057 0.00054
Si12 0.00378 0.00177 0.00354
Se1 0.00008 0.00009 0.00067
Se2 0.00011 0.00050 0.00052
Se3 -0.00078 -0.00022 0.00027
Se4 0.00019 -0.00032 0.00014
Se5 -0.00150 -0.00043 0.00344
Se6 -0.00035 0.00053 -0.00046
Se7 -0.00156 0.00127 0.00346
Se8 0.00015 -0.00041 0.00011
Se9 -0.00039 0.00000 0.00003
Se10 -0.00663 0.00926 0.00309
Se11 0.00043 -0.00003 0.00127
Se12 -0.00016 -0.00026 0.00016
Se13 0.00022 0.00026 0.00016
Se14 -0.00112 -0.00071 0.00000
Se15 -0.00560 0.00869 -0.00717
Se16 -0.00003 -0.00013 0.00060
Se17 0.15535 -0.08558 0.00737
Se18 -0.00021 0.00005 0.00011
Se19 0.00126 0.00083 -0.00106
Se20 0.00044 -0.00014 -0.00005
Se21 -0.00191 0.00258 -0.00340
Se22 0.00012 -0.00183 0.00029
Se23 0.00004 0.00237 -0.00016
Se24 -0.00041 0.00000 0.00034
Se25 -0.00033 -0.00005 -0.00047
Se26 -0.00340 0.00486 0.00154
Se27 0.00015 -0.00028 0.00034
Se28 -0.00014 -0.00030 0.00003
Se29 0.00095 -0.00021 0.00042
Se30 -0.00187 -0.00006 0.00026
Se31 0.00027 -0.00025 0.00002
Se32 -0.00083 0.00004 -0.00078
Se33 0.00053 -0.00044 0.00089
Se34 -0.00243 -0.00034 0.00204
Se35 0.00011 -0.00005 -0.00033
Se36 0.00030 -0.00027 0.00046
Sn1 -0.00439 -0.00224 -0.00003
Sn2 0.00414 -0.00416 0.00190
Sn3 -0.00047 0.00122 -0.00078
Sn4 -0.00054 0.00027 -0.00044
Sn5 -0.00025 0.00009 -0.00047
Sn6 0.00046 0.00055 -0.00047
Sn7 0.00059 0.00055 -0.00037
Sn8 -0.03081 0.01690 0.03761

Se17 moved by 0.01338 -0.00678 0.00000; energy -255425.216381
O1 0.02150 0.00293 0.00282
O2 0.00022 0.00165 -0.00238
O3 0.00351 -0.00124 0.00056
O4 0.00336 0.00261 0.00311
Si1 -0.00010 0.00037 0.00098
Si2 -0.00100 0.00239 0.00144
Si3 0.07866 -0.04387 0.04139
Si4 0.00014 0.00026 0.00039
Si5 -0.00049 -0.00151 0.00030
Si6 -0.00023 0.00048 -0.00024
Si7 0.00134 0.00423 -0.00411
Si8 -0.00007 0.00014 0.00108
Si9 -0.00036 -0.00002 0.00009
Si10 -0.00909 -0.00656 0.00471
Si11 0.00009 0.00025 0.00026
Si12 -0.00401 -0.00242 -0.00279
Se1 -0.00004 -0.00006 0.00035
Se2 0.00046 -0.00065 0.00022
Se3 -0.00064 -0.00035 -0.00109
Se4 0.00043 -0.00006 0.00024
Se5 0.00119 0.00039 -0.00272
Se6 0.00154 -0.00025 0.00012
Se7 0.00072 -0.00172 -0.00336
Se8 0.00013 -0.00034 -0.00034
Se9 -0.00019 -0.00016 -0.00027
Se10 0.00693 -0.00967 -0.00299
Se11 0.00033 -0.00017 0.00000
Se12 0.00010 0.00016 0.00009
Se13 0.00013 0.00047 0.00005
Se14 -0.00072 -0.00058 -0.00023
Se15 0.00560 -0.00866 0.00726
Se16 -0.00020 -0.00006 0.00014
Se17 -0.15066 0.08305 -0.00078
Se18 -0.00018 -0.00023 -0.00047
Se19 -0.00054 -0.00024 0.00026
Se20 -0.00008 0.00008 -0.00063
Se21 0.00189 -0.00265 0.00326
Se22 0.00213 0.00040 0.00012
Se23 -0.00028 -0.00163 0.00002
Se24 0.00037 -0.00014 -0.00038
Se25 -0.00050 -0.00018 -0.00084
Se26 0.00307 -0.00550 -0.00197
Se27 0.00031 -0.00008 0.00003
Se28 -0.00035 -0.00036 0.00009
Se29 -0.00084 -0.00042 -0.00053
Se30 0.00073 0.00040 0.00019
Se31 0.00000 0.00025 -0.00066
Se32 0.00020 -0.00012 0.00031
Se33 0.00073 0.00006 0.00000
Se34 0.00218 0.00034 -0.00301
Se35 0.00002 0.00008 -0.00067
Se36 0.00012 -0.00014 -0.00011
Sn1 0.00326 0.00300 0.00071
Sn2 -0.00418 0.00404 -0.00091
Sn3 -0.00009 -0.00084 0.00134
Sn4 -0.00003 0.00014 0.00025
Sn5 0.00090 0.00024 0.00052
Sn6 0.00004 -0.00029 -0.00026
Sn7 -0.00046 -0.00056 -0.00076
Sn8 0.03302 -0.01671 -0.04019

Se17 moved by 0.00008 0.00000 -0.01500; energy -255425.216516
O1 -0.00221 0.00185 0.00392
O2 0.00014 0.00006 -0.00066
O3 0.00025 0.00147 0.00050
O4 0.00144 0.00152 0.00295
Si1 -0.00003 0.00006 0.00096
Si2 -0.00402 0.00069 -0.00017
Si3 -0.04381 0.02663 -0.05139
Si4 0.00046 0.00027 0.00071
Si5 -0.00034 0.00026 0.00071
Si6 -0.00018 0.00049 0.00026
Si7 -0.00066 -0.00122 0.00240
Si8 -0.00238 -0.00206 0.00160
Si9 -0.00061 0.00017 0.00062
Si10 -0.00149 -0.00111 -0.00238
Si11 -0.00007 0.00049 0.00126
Si12 -0.00099 -0.00175 -0.00153
Se1 0.00013 0.00009 0.00029
Se2 0.00007 -0.00064 -0.00008
Se3 -0.00081 -0.00026 -0.00067
Se4 0.00028 0.00000 -0.00028
Se5 0.00263 -0.00055 -0.00266
Se6 0.00010 0.00080 -0.00015
Se7 0.00490 -0.00402 -0.00534
Se8 0.00013 -0.00019 -0.00057
Se9 -0.00024 -0.00011 -0.00046
Se10 0.00627 -0.00955 -0.00051
Se11 0.00069 0.00021 0.00002
Se12 -0.00004 -0.00014 0.00007
Se13 0.00049 0.00059 -0.00005
Se14 -0.00097 -0.00101 -0.00066
Se15 -0.00888 0.01045 -0.00608
Se16 -0.00011 -0.00011 0.00022
Se17 0.00185 -0.00046 0.15544
Se18 -0.00034 -0.00034 -0.00071
Se19 -0.00019 -0.00007 -0.00127
Se20 0.00031 -0.00005 -0.00061
Se21 -0.00101 0.00101 -0.00195
Se22 0.00165 -0.00016 0.00034
Se23 -0.00040 0.00016 -0.00096
Se24 0.00018 -0.00015 -0.00058
Se25 0.00002 0.00010 -0.00110
Se26 -0.00335 0.00269 0.00135
Se27 0.00028 -0.00016 -0.00013
Se28 -0.00019 -0.00046 -0.00058
Se29 -0.00116 -0.00223 -0.00362
Se30 -0.00002 -0.00077 -0.00052
Se31 0.00046 -0.00017 -0.00032
Se32 -0.00090 0.00006 -0.00077
Se33 0.00055 0.00001 -0.00010
Se34 0.00124 -0.00053 -0.00106
Se35 0.00020 0.00000 -0.00083
Se36 -0.00003 -0.00012 -0.00034
Sn1 0.00205 0.00297 0.00139
Sn2 0.00441 -0.00174 -0.00051
Sn3 0.00009 -0.00008 0.00075
Sn4 -0.00025 0.00008 0.00089
Sn5 0.00053 -0.00007 0.00102
Sn6 0.00142 0.00093 -0.00073
Sn7 -0.00060 -0.00024 0.00072
Sn8 0.04310 -0.02359 -0.08805

Se17 moved by -0.00008 0.00000 0.01500; energy -255425.216544
O1 0.00196 -0.00008 -0.00521
O2 -0.00217 -0.00060 -0.00104
O3 0.00017 0.00034 0.00082
O4 0.00059 -0.00204 -0.00133
Si1 0.00043 0.00025 -0.00032
Si2 0.00403 -0.00037 -0.00124
Si3 0.04214 -0.02620 0.05220
Si4 -0.00042 0.00025 -0.00086
Si5 0.00049 -0.00100 -0.00127
Si6 0.00031 0.00029 -0.00107
Si7 0.00127 0.00086 -0.00279
Si8 0.00233 0.00268 -0.00020
Si9 0.00024 0.00011 -0.00112
Si10 0.00148 0.00099 0.00250
Si11 -0.00008 0.00033 -0.00044
Si12 0.00073 0.00105 0.00221
Se1 -0.00009 -0.00006 0.00073
Se2 0.00049 0.00049 0.00081
Se3 -0.00062 -0.00032 -0.00016
Se4 0.00035 -0.00038 0.00066
Se5 -0.00300 0.00058 0.00329
Se6 0.00107 -0.00051 -0.00018
Se7 -0.00561 0.00339 0.00523
Se8 0.00014 -0.00056 0.00033
Se9 -0.00033 -0.00004 0.00022
Se10 -0.00573 0.00896 0.00050
Se11 0.00008 -0.00040 0.00123
Se12 -0.00001 0.00003 0.00017
Se13 -0.00015 0.00014 0.00026
Se14 -0.00087 -0.00028 0.00044
Se15 0.00878 -0.01034 0.00616
Se16 -0.00012 -0.00009 0.00052
Se17 -0.00422 0.00156 -0.15148
Se18 -0.00005 0.00016 0.00035
Se19 0.00091 0.00068 0.00046
Se20 0.00004 0.00000 -0.00007
Se21 0.00098 -0.00104 0.00175
Se22 0.00061 -0.00126 0.00007
Se23 0.00015 0.00055 0.00079
Se24 -0.00021 0.00002 0.00055
Se25 -0.00088 -0.00035 -0.00023
Se26 0.00285 -0.00320 -0.00173
Se27 0.00019 -0.00020 0.00049
Se28 -0.00030 -0.00020 0.00069
Se29 0.00130 0.00170 0.00363
Se30 -0.00115 0.00110 0.00097
Se31 -0.00019 0.00016 -0.00032
Se32 0.00026 -0.00014 0.00029
Se33 0.00072 -0.00038 0.00098
Se34 -0.00141 0.00053 0.00006
Se35 -0.00006 0.00003 -0.00017
Se36 0.00045 -0.00029 0.00068
Sn1 -0.00317 -0.00223 -0.00070
Sn2 -0.00444 0.00169 0.00147
Sn3 -0.00063 0.00045 -0.00018
Sn4 -0.00030 0.00034 -0.00107
Sn5 0.00014 0.00039 -0.00096
Sn6 -0.00099 -0.00073 0.00007
Sn7 0.00072 0.00023 -0.00187
Sn8 -0.03922 0.02299 0.08445

Se18 moved by 0.00000 -0.01500 0.00000; energy -255425.216952
O1 -0.00017 0.00086 -0.00093
O2 -0.00103 -0.00006 -0.00134
O3 0.00025 0.00092 0.00042
O4 0.00096 -0.00050 0.00025
Si1 -0.00244 0.00099 -0.00172
Si2 -0.00009 -0.00007 -0.00013
Si3 -0.00055 -0.00013 0.00091
Si4 -0.03764 -0.03502 -0.01841
Si5 -0.00028 -0.00030 0.00040
Si6 0.02389 -0.03699 -0.03956
Si7 0.00008 -0.00018 0.00031
Si8 -0.00038 0.00026 0.00059
Si9 0.00365 0.00395 0.00269
Si10 0.00015 -0.00001 0.00073
Si11 -0.00032 0.00026 0.00098
Si12 -0.00012 -0.00039 0.00083
Se1 0.00281 -0.00148 -0.00021
Se2 0.00042 -0.00015 0.00019
Se3 -0.00008 -0.00064 -0.00038
Se4 -0.00039 0.00183 0.00107
Se5 0.00072 0.00002 -0.00007
Se6 0.00061 0.00003 -0.00027
Se7 -0.00033 -0.00035 -0.00038
Se8 0.00046 -0.00103 0.00099
Se9 -0.00133 -0.00627 -0.00644
Se10 0.00023 -0.00044 -0.00028
Se11 0.00032 0.00012 0.00057
Se12 -0.00020 -0.00115 0.00120
Se13 0.00069 -0.00101 0.00128
Se14 -0.00071 -0.00081 -0.00057
Se15 -0.00002 0.00010 -0.00025
Se16 -0.00305 -0.00610 -0.00549
Se17 -0.00020 0.00019 0.00016
Se18 0.01868 0.09722 0.07708
Se19 0.00043 0.00031 -0.00049
Se20 0.00018 0.00002 -0.00056
Se21 0.00005 -0.00003 -0.00031
Se22 0.00106 -0.00087 0.00013
Se23 -0.00006 0.00030 -0.00035
Se24 0.00666 -0.00734 -0.01035
Se25 -0.00040 -0.00020 0.00009
Se26 -0.00025 -0.00013 -0.00051
Se27 -0.01083 -0.00718 -0.00560
Se28 -0.00061 -0.00053 0.00006
Se29 0.00000 -0.00059 -0.00027
Se30 -0.00065 0.00012 0.00000
Se31 0.00010 -0.00003 -0.00044
Se32 -0.00033 -0.00009 -0.00040
Se33 0.00009 -0.00473 0.00167
Se34 -0.00012 0.00008 -0.00060
Se35 -0.00260 -0.00063 0.00039
Se36 0.00109 0.00196 0.00052
Sn1 -0.00037 0.00023 0.00091
Sn2 0.00020 0.00004 0.00109
Sn3 0.00016 0.00080 0.00110
Sn4 0.00072 0.00111 -0.00373
Sn5 0.00045 0.00027 -0.00017
Sn6 -0.00050 0.00317 0.00365
Sn7 0.00021 -0.00008 -0.00036
Sn8 0.00071 0.00034 0.00030

Se18 moved by 0.00000 0.01500 0.00000; energy -255425.216950
O1 -0.00026 0.00089 -0.00042
O2 -0.00100 -0.00050 -0.00035
O3 0.00015 0.00089 0.00091
O4 0.00105 -0.00007 0.00133
Si1 0.00287 -0.00065 0.00237
Si2 0.00019 0.00039 -0.00131
Si3 -0.00005 -0.00012 -0.00023
Si4 0.03905 0.03580 0.01926
Si5 0.00044 -0.00042 -0.00094
Si6 -0.02304 0.03743 0.03706
Si7 0.00053 -0.00020 -0.00071
Si8 0.00020 0.00028 0.00077
Si9 -0.00398 -0.00367 -0.00324
Si10 -0.00008 -0.00001 -0.00066
Si11 0.00018 0.00056 -0.00015
Si12 -0.00011 -0.00026 -0.00010
Se1 -0.00282 0.00155 0.00124
Se2 0.00014 -0.00001 0.00054
Se3 -0.00135 0.00007 -0.00043
Se4 0.00100 -0.00220 -0.00065
Se5 -0.00102 -0.00003 0.00071
Se6 0.00058 0.00025 -0.00006
Se7 -0.00044 -0.00011 0.00050
Se8 -0.00019 0.00030 -0.00123
Se9 0.00078 0.00626 0.00636
Se10 0.00032 -0.00018 0.00029
Se11 0.00045 -0.00032 0.00070
Se12 0.00016 0.00104 -0.00096
Se13 -0.00032 0.00174 -0.00108
Se14 -0.00113 -0.00048 0.00034
Se15 0.00002 -0.00012 0.00043
Se16 0.00276 0.00577 0.00608
Se17 -0.00045 0.00032 0.00066
Se18 -0.02140 -0.09735 -0.07669
Se19 0.00030 0.00029 -0.00032
Se20 0.00017 -0.00008 -0.00012
Se21 -0.00011 0.00003 0.00008
Se22 0.00118 -0.00056 0.00028
Se23 -0.00019 0.00042 0.00021
Se24 -0.00658 0.00713 0.01021
Se25 -0.00044 -0.00004 -0.00141
Se26 -0.00027 -0.00037 0.00012
Se27 0.01145 0.00688 0.00598
Se28 0.00012 -0.00012 0.00007
Se29 0.00014 0.00000 0.00022
Se30 -0.00053 0.00021 0.00045
Se31 0.00016 0.00004 -0.00020
Se32 -0.00029 0.00001 -0.00008
Se33 0.00120 0.00434 -0.00078
Se34 -0.00014 -0.00011 -0.00033
Se35 0.00273 0.00065 -0.00137
Se36 -0.00069 -0.00239 -0.00019
Sn1 -0.00077 0.00049 -0.00023
Sn2 -0.00026 -0.00015 -0.00010
Sn3 -0.00073 -0.00044 -0.00053
Sn4 -0.00129 -0.00073 0.00352
Sn5 0.00021 0.00004 0.00021
Sn6 0.00103 -0.00290 -0.00437
Sn7 -0.00011 0.00007 -0.00079
Sn8 0.00048 0.00042 -0.00086

Se18 moved by -0.01338 0.00678 0.00000; energy -255425.216622
O1 -0.00018 0.00089 -0.00061
O2 -0.00102 -0.00035 -0.00059
O3 0.00032 0.00086 0.00070
O4 0.00103 -0.00026 0.00104
Si1 0.00476 -0.00063 0.00174
Si2 0.00030 0.00021 -0.00090
Si3 -0.00028 -0.00022 0.00027
Si4 -0.07118 -0.02454 -0.02250
Si5 0.00067 -0.00061 -0.00078
Si6 -0.05440 0.04315 0.06012
Si7 0.00008 -0.00021 -0.00014
Si8 0.00153 0.00109 0.00006
Si9 0.00075 -0.00194 0.00272
Si10 -0.00013 0.00006 -0.00022
Si11 -0.00215 -0.00152 0.00305
Si12 -0.00002 -0.00011 0.00008
Se1 -0.00404 0.00200 0.00193
Se2 0.00003 0.00005 0.00034
Se3 -0.00141 0.00003 -0.00044
Se4 0.00103 -0.00049 0.00282
Se5 -0.00110 -0.00035 0.00073
Se6 0.00066 0.00010 -0.00017
Se7 -0.00059 -0.00023 0.00006
Se8 -0.00104 -0.00031 0.00003
Se9 0.00178 0.00822 0.00762
Se10 0.00009 -0.00027 0.00001
Se11 0.00055 -0.00011 0.00044
Se12 0.00032 0.00139 -0.00133
Se13 -0.00104 0.00159 -0.00102
Se14 -0.00142 -0.00014 0.00082
Se15 0.00003 -0.00002 0.00014
Se16 -0.00220 -0.00682 -0.00509
Se17 -0.00040 0.00027 0.00040
Se18 0.14497 -0.02621 -0.04419
Se19 0.00035 0.00046 -0.00058
Se20 0.00013 0.00065 -0.00049
Se21 0.00022 0.00003 -0.00016
Se22 0.00107 -0.00070 0.00052
Se23 -0.00038 0.00038 0.00001
Se24 -0.00648 0.00882 0.01128
Se25 -0.00072 -0.00039 -0.00077
Se26 -0.00021 -0.00018 -0.00021
Se27 -0.00283 -0.00346 -0.00202
Se28 -0.00061 -0.00045 -0.00033
Se29 -0.00102 -0.00033 -0.00063
Se30 -0.00037 0.00031 0.00037
Se31 0.00007 0.00010 -0.00033
Se32 0.00001 -0.00004 -0.00068
Se33 -0.00072 0.00118 0.00026
Se34 -0.00015 -0.00008 -0.00046
Se35 -0.00185 -0.00001 -0.00026
Se36 -0.00515 -0.00197 -0.00589
Sn1 0.00026 0.00010 0.00050
Sn2 -0.00020 -0.00001 0.00059
Sn3 -0.00004 -0.00048 -0.00014
Sn4 0.00229 0.00133 -0.00154
Sn5 0.00067 0.00007 0.00011
Sn6 0.00020 -0.00045 -0.00547
Sn7 -0.00154 0.00016 -0.00047
Sn8 0.00071 0.00039 -0.00035

Se18 moved by 0.01338 -0.00678 0.00000; energy -255425.216612
O1 -0.00024 0.00086 -0.00074
O2 -0.00101 -0.00021 -0.00110
O3 0.00008 0.00095 0.00062
O4 0.00099 -0.00032 0.00054
Si1 -0.00430 0.00097 -0.00111
Si2 -0.00020 0.00011 -0.00054
Si3 -0.00033 -0.00003 0.00041
Si4 0.07176 0.02642 0.02304
Si5 -0.00052 -0.00011 0.00024
Si6 0.05503 -0.04347 -0.06364
Si7 0.00053 -0.00017 -0.00024
Si8 -0.00166 -0.00055 0.00128
Si9 -0.00108 0.00224 -0.00322
Si10 0.00021 -0.00008 0.00030
Si11 0.00202 0.00235 -0.00224
Si12 -0.00021 -0.00055 0.00066
Se1 0.00400 -0.00192 -0.00087
Se2 0.00053 -0.00021 0.00038
Se3 -0.00001 -0.00062 -0.00038
Se4 -0.00041 0.00011 -0.00244
Se5 0.00079 0.00033 -0.00009
Se6 0.00052 0.00018 -0.00017
Se7 -0.00018 -0.00023 0.00006
Se8 0.00131 -0.00043 -0.00026
Se9 -0.00232 -0.00836 -0.00779
Se10 0.00047 -0.00034 -0.00001
Se11 0.00022 -0.00009 0.00082
Se12 -0.00038 -0.00150 0.00157
Se13 0.00138 -0.00084 0.00121
Se14 -0.00042 -0.00116 -0.00106
Se15 -0.00003 -0.00001 0.00003
Se16 0.00200 0.00656 0.00582
Se17 -0.00024 0.00025 0.00043
Se18 -0.14667 0.02599 0.04588
Se19 0.00039 0.00015 -0.00023
Se20 0.00022 -0.00070 -0.00019
Se21 -0.00028 -0.00003 -0.00007
Se22 0.00117 -0.00073 -0.00011
Se23 0.00013 0.00034 -0.00015
Se24 0.00663 -0.00922 -0.01153
Se25 -0.00012 0.00016 -0.00053
Se26 -0.00031 -0.00032 -0.00018
Se27 0.00326 0.00313 0.00236
Se28 0.00011 -0.00021 0.00046
Se29 0.00113 -0.00025 0.00057
Se30 -0.00081 0.00002 0.00007
Se31 0.00020 -0.00010 -0.00031
Se32 -0.00064 -0.00004 0.00020
Se33 0.00202 -0.00162 0.00064
Se34 -0.00011 0.00005 -0.00047
Se35 0.00194 0.00002 -0.00073
Se36 0.00566 0.00159 0.00634
Sn1 -0.00138 0.00061 0.00019
Sn2 0.00015 -0.00009 0.00041
Sn3 -0.00051 0.00086 0.00071
Sn4 -0.00287 -0.00088 0.00133
Sn5 -0.00003 0.00023 -0.00003
Sn6 0.00029 0.00069 0.00475
Sn7 0.00164 -0.00016 -0.00067
Sn8 0.00047 0.00037 -0.00021

Se18 moved by 0.00008 0.00000 -0.01500; energy -255425.216664
O1 -0.00016 0.00067 -0.00135
O2 -0.00106 0.00029 -0.00186
O3 0.00041 0.00082 -0.00008
O4 0.00097 -0.00094 -0.00079
Si1 -0.00235 0.00287 -0.00282
Si2 0.00008 0.00070 -0.00037
Si3 -0.00105 0.00052 0.00181
Si4 -0.02743 -0.01872 -0.02832
Si5 -0.00010 -0.00103 0.00031
Si6 0.04385 -0.04295 -0.07630
Si7 -0.00049 -0.00028 0.00145
Si8 0.00081 -0.00010 0.00014
Si9 0.00142 0.00070 -0.00168
Si10 0.00028 0.00028 0.00191
Si11 -0.00123 -0.00126 0.00391
Si12 -0.00094 -0.00060 0.00225
Se1 0.00267 -0.00109 -0.00002
Se2 0.00029 0.00006 0.00003
Se3 0.00036 -0.00089 -0.00025
Se4 0.00397 -0.00100 -0.01107
Se5 0.00003 -0.00016 0.00042
Se6 0.00053 0.00026 -0.00072
Se7 -0.00054 -0.00055 -0.00057
Se8 0.00072 -0.00164 0.00158
Se9 -0.00205 -0.01070 -0.00821
Se10 0.00054 -0.00098 -0.00074
Se11 0.00014 -0.00004 0.00076
Se12 0.00087 0.00222 -0.00348
Se13 -0.00274 0.00314 -0.00203
Se14 -0.00101 -0.00054 0.00013
Se15 0.00004 0.00022 -0.00087
Se16 -0.00296 -0.00626 -0.00367
Se17 -0.00006 0.00015 -0.00011
Se18 -0.01453 0.07791 0.13632
Se19 0.00062 0.00044 -0.00091
Se20 0.00012 0.00087 -0.00073
Se21 -0.00037 -0.00022 -0.00103
Se22 0.00144 -0.00017 -0.00146
Se23 -0.00035 0.00018 -0.00044
Se24 0.00279 -0.00373 -0.00249
Se25 -0.00072 0.00002 0.00016
Se26 -0.00022 0.00022 -0.00099
Se27 0.00130 0.00071 0.00231
Se28 0.00008 0.00038 0.00090
Se29 -0.00066 -0.00009 -0.00078
Se30 -0.00064 0.00085 -0.00018
Se31 0.00036 -0.00026 -0.00062
Se32 -0.00038 -0.00024 -0.00117
Se33 0.00067 -0.00075 0.00064
Se34 0.00002 0.00029 -0.00085
Se35 -0.00046 -0.00001 0.00046
Se36 -0.00638 -0.00055 -0.00450
Sn1 -0.00025 0.00028 0.00150
Sn2 0.00076 -0.00013 0.00190
Sn3 -0.00156 0.00095 0.00205
Sn4 -0.00038 0.00242 -0.00342
Sn5 0.00004 -0.00172 -0.00024
Sn6 -0.00030 0.00150 0.00053
Sn7 0.00426 -0.00239 0.00252
Sn8 0.00091 0.00011 0.00113

Se18 moved by -0.00008 0.00000 0.01500; energy -255425.216676
O1 -0.00026 0.00108 0.00000
O2 -0.00097 -0.00084 0.00017
O3 -0.00001 0.00099 0.00140
O4 0.00105 0.00037 0.00238
Si1 0.00275 -0.00255 0.00346
Si2 0.00002 -0.00039 -0.00106
Si3 0.00044 -0.00075 -0.00113
Si4 0.02853 0.01999 0.02838
Si5 0.00026 0.00030 -0.00086
Si6 -0.04129 0.04053 0.07188
Si7 0.00110 -0.00009 -0.00184
Si8 -0.00093 0.00065 0.00121
Si9 -0.00178 -0.00038 0.00119
Si10 -0.00021 -0.00031 -0.00184
Si11 0.00109 0.00209 -0.00311
Si12 0.00072 -0.00006 -0.00153
Se1 -0.00265 0.00115 0.00103
Se2 0.00027 -0.00021 0.00070
Se3 -0.00179 0.00032 -0.00057
Se4 -0.00321 0.00058 0.01121
Se5 -0.00034 0.00014 0.00023
Se6 0.00066 0.00002 0.00038
Se7 -0.00023 0.00009 0.00068
Se8 -0.00045 0.00089 -0.00182
Se9 0.00151 0.01074 0.00819
Se10 0.00002 0.00036 0.00075
Se11 0.00062 -0.00015 0.00052
Se12 -0.00093 -0.00239 0.00378
Se13 0.00303 -0.00234 0.00221
Se14 -0.00084 -0.00075 -0.00035
Se15 -0.00003 -0.00024 0.00104
Se16 0.00265 0.00593 0.00420
Se17 -0.00059 0.00037 0.00094
Se18 0.01048 -0.07567 -0.13308
Se19 0.00011 0.00017 0.00010
Se20 0.00023 -0.00092 0.00004
Se21 0.00030 0.00022 0.00079
Se22 0.00080 -0.00126 0.00189
Se23 0.00010 0.00054 0.00030
Se24 -0.00280 0.00359 0.00248
Se25 -0.00012 -0.00025 -0.00146
Se26 -0.00030 -0.00071 0.00060
Se27 -0.00089 -0.00111 -0.00198
Se28 -0.00058 -0.00104 -0.00078
Se29 0.00078 -0.00050 0.00073
Se30 -0.00054 -0.00050 0.00063
Se31 -0.00010 0.00026 -0.00001
Se32 -0.00025 0.00016 0.00070
Se33 0.00058 0.00035 0.00026
Se34 -0.00029 -0.00032 -0.00008
Se35 0.00063 0.00005 -0.00146
Se36 0.00691 0.00015 0.00485
Sn1 -0.00089 0.00044 -0.00082
Sn2 -0.00082 0.00003 -0.00090
Sn3 0.00103 -0.00060 -0.00149
Sn4 -0.00020 -0.00201 0.00320
Sn5 0.00062 0.00206 0.00029
Sn6 0.00078 -0.00123 -0.00128
Sn7 -0.00408 0.00234 -0.00364
Sn8 0.00028 0.00066 -0.00169

Sn1 moved by 0.00000 -0.01500 0.00000; energy -255425.216622
O1 0.00299 0.00622 -0.00127
O2 -0.00458 0.00551 -0.00605
O3 0.00494 0.00159 0.00064
O4 0.00183 -0.00103 -0.00105
Si1 0.00022 0.00022 0.00017
Si2 0.00158 -0.00045 -0.00121
Si3 0.00061 -0.01499 -0.01096
Si4 0.00029 0.00053 -0.00044
Si5 0.01956 -0.01120 0.00533
Si6 0.00116 0.00007 -0.00178
Si7 -0.00891 -0.00706 0.00228
Si8 -0.00191 -0.01040 0.01117
Si9 -0.00032 0.00067 -0.00092
Si10 -0.00258 -0.00473 0.00516
Si11 -0.00022 0.00032 -0.00002
Si12 -0.00048 0.00034 0.00164
Se1 0.00005 0.00002 0.00053
Se2 0.02271 -0.04752 -0.04336
Se3 -0.00056 -0.00035 -0.00039
Se4 0.00062 0.00034 0.00214
Se5 0.00238 0.00064 -0.00075
Se6 0.00179 0.00015 -0.00048
Se7 -0.00049 0.00034 0.00130
Se8 0.00004 -0.00050 0.00003
Se9 -0.00037 -0.00017 -0.00002
Se10 -0.04841 -0.03101 -0.01136
Se11 0.00006 -0.00003 0.00074
Se12 0.00030 -0.00006 -0.00002
Se13 -0.00119 0.00296 0.00064
Se14 -0.00315 0.00391 0.00238
Se15 -0.00120 -0.00058 0.00357
Se16 -0.00169 0.00015 0.00086
Se17 -0.00277 0.00125 0.00302
Se18 -0.00055 -0.00022 -0.00025
Se19 -0.01323 -0.01011 0.02278
Se20 0.00004 -0.00001 -0.00022
Se21 -0.00161 0.00055 0.00084
Se22 0.00125 -0.00109 0.00035
Se23 -0.00017 0.00036 0.00016
Se24 0.00036 0.00012 0.00016
Se25 0.00027 -0.00024 -0.00338
Se26 -0.00137 -0.00011 -0.00161
Se27 0.00026 -0.00037 0.00012
Se28 -0.00029 -0.00022 0.00055
Se29 0.03517 -0.02097 0.01978
Se30 -0.00420 -0.00075 0.00020
Se31 -0.00009 -0.00045 -0.00063
Se32 0.00002 -0.00012 0.00006
Se33 0.00096 0.00030 0.00069
Se34 -0.00090 -0.00020 -0.00055
Se35 0.00002 -0.00011 -0.00059
Se36 0.00022 -0.00025 0.00045
Sn1 0.00348 0.14069 0.00778
Sn2 -0.00157 0.00184 -0.00047
Sn3 -0.00087 0.00108 0.00021
Sn4 0.00070 0.00111 0.00040
Sn5 0.00042 0.00006 -0.00038
Sn6 -0.00284 -0.00402 -0.00041
Sn7 -0.00063 -0.00235 -0.00476
Sn8 0.00287 0.00036 -0.00282

Sn1 moved by 0.00000 0.01500 0.00000; energy -255425.216630
O1 -0.00340 -0.00455 -0.00012
O2 0.00257 -0.00608 0.00435
O3 -0.00455 0.00022 0.00070
O4 0.00018 0.00045 0.00263
Si1 0.00018 0.00009 0.00045
Si2 -0.00146 0.00076 -0.00024
Si3 -0.00143 0.01475 0.01159
Si4 -0.00026 -0.00001 0.00027
Si5 -0.01940 0.01057 -0.00573
Si6 -0.00102 0.00071 0.00097
Si7 0.00954 0.00660 -0.00279
Si8 0.00190 0.01094 -0.00979
Si9 -0.00004 -0.00039 0.00040
Si10 0.00266 0.00476 -0.00510
Si11 0.00008 0.00050 0.00082
Si12 0.00025 -0.00099 -0.00091
Se1 -0.00001 0.00002 0.00049
Se2 -0.02367 0.04883 0.04594
Se3 -0.00086 -0.00023 -0.00043
Se4 0.00001 -0.00071 -0.00177
Se5 -0.00267 -0.00067 0.00140
Se6 -0.00059 0.00012 0.00016
Se7 -0.00029 -0.00079 -0.00117
Se8 0.00024 -0.00025 -0.00027
Se9 -0.00021 0.00002 -0.00022
Se10 0.04734 0.02992 0.01081
Se11 0.00070 -0.00017 0.00053
Se12 -0.00036 -0.00005 0.00026
Se13 0.00154 -0.00228 -0.00039
Se14 0.00122 -0.00516 -0.00259
Se15 0.00122 0.00055 -0.00339
Se16 0.00145 -0.00035 -0.00012
Se17 0.00211 -0.00072 -0.00215
Se18 0.00015 0.00004 -0.00010
Se19 0.01403 0.01045 -0.02362
Se20 0.00032 -0.00005 -0.00046
Se21 0.00156 -0.00057 -0.00109
Se22 0.00099 -0.00034 0.00007
Se23 -0.00008 0.00036 -0.00029
Se24 -0.00039 -0.00025 -0.00020
Se25 -0.00111 0.00001 0.00206
Se26 0.00087 -0.00035 0.00123
Se27 0.00020 0.00002 0.00026
Se28 -0.00021 -0.00044 -0.00043
Se29 -0.03425 0.02035 -0.01920
Se30 0.00304 0.00107 0.00022
Se31 0.00035 0.00044 0.00001
Se32 -0.00065 0.00004 -0.00053
Se33 0.00031 -0.00068 0.00021
Se34 0.00063 0.00017 -0.00038
Se35 0.00011 0.00014 -0.00041
Se36 0.00021 -0.00017 -0.00010
Sn1 -0.00226 -0.14059 -0.00903
Sn2 0.00151 -0.00193 0.00146
Sn3 0.00032 -0.00070 0.00034
Sn4 -0.00127 -0.00070 -0.00059
Sn5 0.00024 0.00026 0.00043
Sn6 0.00329 0.00422 -0.00034
Sn7 0.00075 0.00240 0.00370
Sn8 -0.00163 0.00037 0.00221

Sn1 moved by -0.01338 0.00678 0.00000; energy -255425.216240
O1 0.00240 0.00745 0.00366
O2 0.00423 -0.00390 0.00249
O3 0.00592 -0.00053 -0.00043
O4 0.00295 0.00027 0.00182
Si1 0.00051 0.00021 -0.00028
Si2 0.00013 0.00065 -0.00018
Si3 0.01365 -0.00707 -0.01029
Si4 -0.00073 -0.00006 -0.00022
Si5 -0.02349 0.00957 -0.00120
Si6 -0.00188 -0.00010 0.00059
Si7 -0.01144 -0.00379 0.00064
Si8 0.01477 0.01491 -0.01589
Si9 -0.00033 -0.00106 0.00044
Si10 -0.00793 0.00026 0.00000
Si11 0.00025 0.00041 -0.00023
Si12 -0.00159 0.00037 -0.00071
Se1 -0.00024 -0.00004 0.00066
Se2 -0.02409 0.04310 0.03843
Se3 -0.00062 -0.00028 -0.00024
Se4 0.00110 -0.00004 -0.00081
Se5 -0.00311 -0.00369 0.00251
Se6 0.00062 0.00043 -0.00057
Se7 -0.00037 0.00036 -0.00093
Se8 0.00008 -0.00047 0.00049
Se9 -0.00018 -0.00001 0.00010
Se10 -0.05801 -0.02427 -0.00719
Se11 0.00035 -0.00027 0.00079
Se12 0.00018 -0.00005 0.00027
Se13 0.00235 -0.00456 0.00226
Se14 -0.00048 -0.00312 -0.00265
Se15 -0.00210 0.00022 0.00316
Se16 0.00124 -0.00007 -0.00024
Se17 -0.00228 0.00133 0.00157
Se18 0.00087 0.00014 0.00015
Se19 -0.01968 -0.00616 0.02551
Se20 -0.00006 -0.00005 -0.00020
Se21 0.00320 0.00148 0.00075
Se22 0.00178 -0.00109 0.00086
Se23 -0.00049 0.00006 0.00014
Se24 0.00002 -0.00048 -0.00031
Se25 -0.00261 -0.00002 0.00411
Se26 0.00077 0.00146 -0.00090
Se27 0.00021 0.00016 0.00049
Se28 -0.00028 -0.00020 -0.00010
Se29 -0.08165 0.03409 -0.03528
Se30 0.00606 0.00221 0.00009
Se31 0.00029 -0.00053 0.00053
Se32 -0.00052 0.00020 0.00044
Se33 0.00097 -0.00010 -0.00084
Se34 0.00044 0.00003 -0.00020
Se35 -0.00020 0.00053 -0.00033
Se36 0.00038 -0.00029 0.00033
Sn1 0.18524 -0.06033 -0.01227
Sn2 0.00033 0.00003 -0.00152
Sn3 -0.00111 0.00066 0.00001
Sn4 -0.00117 -0.00107 -0.00222
Sn5 0.00068 0.00024 -0.00035
Sn6 0.00068 0.00473 0.00065
Sn7 -0.00594 -0.00024 0.00321
Sn8 -0.00007 -0.00163 -0.00054

Sn1 moved by 0.01338 -0.00678 0.00000; energy -255425.216210
O1 -0.00280 -0.00571 -0.00501
O2 -0.00624 0.00333 -0.00420
O3 -0.00552 0.00232 0.00176
O4 -0.00093 -0.00085 -0.00024
Si1 -0.00010 0.00010 0.00090
Si2 -0.00002 -0.00034 -0.00126
Si3 -0.01428 0.00690 0.01094
Si4 0.00076 0.00058 0.00005
Si5 0.02361 -0.01016 0.00087
Si6 0.00204 0.00088 -0.00140
Si7 0.01205 0.00344 -0.00111
Si8 -0.01489 -0.01447 0.01734
Si9 -0.00003 0.00134 -0.00096
Si10 0.00800 -0.00027 0.00008
Si11 -0.00039 0.00040 0.00103
Si12 0.00136 -0.00101 0.00143
Se1 0.00028 0.00007 0.00036
Se2 0.02367 -0.04118 -0.03579
Se3 -0.00080 -0.00030 -0.00058
Se4 -0.00047 -0.00034 0.00119
Se5 0.00283 0.00370 -0.00191
Se6 0.00057 -0.00015 0.00024
Se7 -0.00040 -0.00081 0.00105
Se8 0.00019 -0.00028 -0.00073
Se9 -0.00040 -0.00014 -0.00034
Se10 0.05791 0.02264 0.00693
Se11 0.00042 0.00007 0.00049
Se12 -0.00023 -0.00005 -0.00003
Se13 -0.00201 0.00526 -0.00201
Se14 -0.00146 0.00189 0.00246
Se15 0.00210 -0.00025 -0.00298
Se16 -0.00149 -0.00013 0.00098
Se17 0.00163 -0.00080 -0.00071
Se18 -0.00127 -0.00033 -0.00050
Se19 0.02039 0.00708 -0.02660
Se20 0.00041 -0.00001 -0.00048
Se21 -0.00330 -0.00149 -0.00098
Se22 0.00046 -0.00034 -0.00043
Se23 0.00024 0.00066 -0.00027
Se24 -0.00005 0.00035 0.00027
Se25 0.00179 -0.00020 -0.00547
Se26 -0.00127 -0.00191 0.00050
Se27 0.00025 -0.00052 -0.00012
Se28 -0.00021 -0.00045 0.00022
Se29 0.08534 -0.03689 0.03824
Se30 -0.00722 -0.00188 0.00033
Se31 -0.00003 0.00053 -0.00115
Se32 -0.00012 -0.00028 -0.00090
Se33 0.00030 -0.00029 0.00174
Se34 -0.00070 -0.00006 -0.00073
Se35 0.00033 -0.00050 -0.00067
Se36 0.00004 -0.00012 0.00002
Sn1 -0.18820 0.06175 0.00845
Sn2 -0.00038 -0.00014 0.00251
Sn3 0.00056 -0.00028 0.00055
Sn4 0.00062 0.00149 0.00204
Sn5 -0.00003 0.00009 0.00040
Sn6 -0.00022 -0.00453 -0.00141
Sn7 0.00604 0.00022 -0.00432
Sn8 0.00129 0.00237 -0.00004

Sn1 moved by 0.00008 0.00000 -0.01500; energy -255425.216365
O1 -0.00047 0.00146 -0.00015
O2 -0.00537 0.00718 -0.01023
O3 -0.00760 0.00359 -0.00247
O4 -0.00051 0.00012 -0.00044
Si1 0.00134 0.00013 -0.00184
Si2 0.00099 0.00001 -0.00313
Si3 -0.00363 -0.00617 -0.00513
Si4 -0.00089 0.00037 -0.00218
Si5 0.01707 -0.00493 0.01310
Si6 -0.00049 -0.00102 -0.00159
Si7 0.01592 0.01309 0.01929
Si8 0.00059 0.00977 -0.01305
Si9 0.00125 0.00004 -0.00251
Si10 0.00577 -0.00814 0.00383
Si11 0.00089 0.00062 -0.00167
Si12 -0.00028 0.00163 -0.00046
Se1 -0.00032 0.00003 0.00149
Se2 0.01608 -0.04100 -0.05262
Se3 -0.00078 0.00025 0.00109
Se4 0.00043 0.00015 -0.00019
Se5 0.00000 -0.00048 0.00263
Se6 0.00005 -0.00101 0.00050
Se7 -0.00012 -0.00019 0.00154
Se8 0.00036 -0.00086 0.00114
Se9 -0.00046 0.00006 0.00079
Se10 -0.01566 -0.01232 -0.01178
Se11 0.00036 -0.00060 0.00216
Se12 -0.00029 -0.00009 0.00102
Se13 0.00062 -0.00174 0.00037
Se14 -0.00521 0.00123 0.00289
Se15 0.00051 0.00021 0.00176
Se16 0.00006 0.00015 0.00087
Se17 -0.00041 0.00085 0.00145
Se18 0.00026 0.00048 0.00099
Se19 0.03700 0.01780 -0.08818
Se20 -0.00013 0.00003 0.00021
Se21 -0.00203 -0.00451 -0.00310
Se22 0.00130 -0.00122 0.00134
Se23 -0.00018 0.00027 0.00047
Se24 -0.00025 0.00040 0.00050
Se25 -0.00004 -0.00007 0.00315
Se26 -0.00313 -0.00546 -0.00021
Se27 -0.00009 -0.00032 0.00109
Se28 -0.00037 0.00025 0.00153
Se29 -0.03647 0.01939 -0.02506
Se30 -0.00238 -0.00175 -0.00137
Se31 0.00048 0.00007 -0.00119
Se32 -0.00022 0.00042 0.00120
Se33 0.00057 -0.00054 0.00168
Se34 0.00031 -0.00054 0.00003
Se35 -0.00017 0.00020 0.00042
Se36 0.00043 -0.00079 0.00159
Sn1 -0.01058 0.00760 0.17536
Sn2 -0.00118 0.00037 -0.00293
Sn3 -0.00078 -0.00008 -0.00207
Sn4 -0.00238 -0.00038 -0.00336
Sn5 -0.00015 -0.00005 -0.00240
Sn6 -0.00065 -0.00170 -0.00534
Sn7 0.00198 0.00485 0.00043
Sn8 -0.00096 0.00290 -0.00125

Sn1 moved by -0.00008 0.00000 0.01500; energy -255425.216383
O1 0.00002 0.00022 -0.00123
O2 0.00338 -0.00776 0.00857
O3 0.00793 -0.00179 0.00379
O4 0.00252 -0.00070 0.00203
Si1 -0.00094 0.00018 0.00246
Si2 -0.00088 0.00030 0.00169
Si3 0.00293 0.00589 0.00589
Si4 0.00092 0.00014 0.00201
Si5 -0.01700 0.00421 -0.01361
Si6 0.00065 0.00181 0.00078
Si7 -0.01524 -0.01342 -0.01965
Si8 -0.00057 -0.00928 0.01440
Si9 -0.00161 0.00024 0.00200
Si10 -0.00566 0.00813 -0.00380
Si11 -0.00104 0.00019 0.00246
Si12 0.00004 -0.00226 0.00117
Se1 0.00036 0.00000 -0.00047
Se2 -0.01649 0.04250 0.05409
Se3 -0.00064 -0.00082 -0.00191
Se4 0.00020 -0.00054 0.00058
Se5 -0.00032 0.00047 -0.00200
Se6 0.00113 0.00128 -0.00082
Se7 -0.00065 -0.00026 -0.00142
Se8 -0.00009 0.00011 -0.00138
Se9 -0.00011 -0.00021 -0.00102
Se10 0.01636 0.01180 0.01206
Se11 0.00040 0.00041 -0.00089
Se12 0.00025 -0.00001 -0.00079
Se13 -0.00027 0.00242 -0.00011
Se14 0.00333 -0.00250 -0.00312
Se15 -0.00048 -0.00023 -0.00160
Se16 -0.00029 -0.00035 -0.00013
Se17 -0.00023 -0.00032 -0.00062
Se18 -0.00065 -0.00066 -0.00134
Se19 -0.03362 -0.01580 0.08439
Se20 0.00048 -0.00008 -0.00089
Se21 0.00192 0.00445 0.00282
Se22 0.00094 -0.00022 -0.00091
Se23 -0.00007 0.00044 -0.00060
Se24 0.00021 -0.00054 -0.00054
Se25 -0.00083 -0.00015 -0.00446
Se26 0.00263 0.00498 -0.00017
Se27 0.00055 -0.00004 -0.00072
Se28 -0.00013 -0.00091 -0.00140
Se29 0.03768 -0.02071 0.02529
Se30 0.00122 0.00210 0.00181
Se31 -0.00022 -0.00008 0.00054
Se32 -0.00041 -0.00049 -0.00166
Se33 0.00069 0.00015 -0.00078
Se34 -0.00057 0.00052 -0.00096
Se35 0.00030 -0.00017 -0.00142
Se36 0.00000 0.00037 -0.00124
Sn1 0.00658 -0.00913 -0.17307
Sn2 0.00111 -0.00047 0.00389
Sn3 0.00022 0.00047 0.00263
Sn4 0.00182 0.00079 0.00318
Sn5 0.00081 0.00038 0.00245
Sn6 0.00114 0.00193 0.00459
Sn7 -0.00189 -0.00484 -0.00154
Sn8 0.00215 -0.00215 0.00070

Sn2 moved by 0.00000 -0.01500 0.00000; energy -255425.216547
O1 0.00494 0.00640 -0.00442
O2 -0.00072 0.00116 -0.00014
O3 0.00083 0.00146 0.00103
O4 0.00096 0.00480 0.00345
Si1 -0.00056 0.00069 0.00199
Si2 -0.01052 -0.01078 -0.00148
Si3 -0.00688 -0.01125 0.01858
Si4 -0.00093 0.00028 -0.00039
Si5 -0.00040 -0.00055 -0.00191
Si6 0.00016 0.00026 -0.00051
Si7 0.00114 -0.00084 -0.00128
Si8 0.00019 0.00000 0.00091
Si9 0.00088 0.00010 -0.00046
Si10 -0.00384 -0.00600 -0.00088
Si11 -0.00010 -0.00787 -0.01018
Si12 0.01227 -0.01325 0.00277
Se1 -0.00074 -0.00015 0.00062
Se2 0.00046 -0.00054 0.00042
Se3 -0.00061 -0.00028 -0.00219
Se4 0.00012 -0.00023 0.00033
Se5 -0.00017 -0.00001 0.00050
Se6 0.01382 -0.03090 -0.04795
Se7 0.00060 0.00075 0.00255
Se8 0.00045 -0.00063 -0.00012
Se9 0.00093 -0.00024 -0.00050
Se10 0.00080 -0.00219 -0.00415
Se11 -0.00003 0.00230 -0.00064
Se12 0.00112 0.00227 -0.00089
Se13 -0.00029 0.00031 0.00055
Se14 -0.00071 -0.00059 0.00012
Se15 0.04517 -0.04595 0.02300
Se16 -0.00001 -0.00018 0.00036
Se17 -0.00263 0.00475 -0.00128
Se18 -0.00010 0.00000 -0.00025
Se19 -0.00052 0.00080 -0.00018
Se20 -0.00147 -0.00016 -0.00022
Se21 -0.00052 -0.00014 -0.00041
Se22 -0.00129 -0.00039 -0.00236
Se23 -0.01724 -0.02128 0.03492
Se24 -0.00008 -0.00008 0.00009
Se25 -0.00034 -0.00009 -0.00069
Se26 -0.00020 -0.00007 0.00169
Se27 0.00020 -0.00019 0.00064
Se28 -0.00072 0.00036 0.00096
Se29 -0.00014 -0.00036 -0.00018
Se30 -0.00056 -0.00140 0.00076
Se31 0.00201 0.00033 -0.00016
Se32 -0.03701 -0.01999 -0.01893
Se33 0.00050 -0.00018 0.00042
Se34 -0.00431 -0.00022 -0.00124
Se35 -0.00004 -0.00039 -0.00037
Se36 0.00007 -0.00028 0.00254
Sn1 0.00049 0.00225 0.00077
Sn2 -0.00088 0.15131 0.00877
Sn3 0.00121 -0.00134 0.00415
Sn4 -0.00069 0.00065 0.00003
Sn5 0.00331 -0.00208 -0.00193
Sn6 0.00010 0.00011 -0.00042
Sn7 0.00049 0.00171 -0.00110
Sn8 0.00204 -0.00197 -0.00509

Sn2 moved by 0.00000 0.01500 0.00000; energy -255425.216549
O1 -0.00535 -0.00463 0.00305
O2 -0.00131 -0.00170 -0.00153
O3 -0.00044 0.00036 0.00030
O4 0.00102 -0.00529 -0.00189
Si1 0.00097 -0.00038 -0.00138
Si2 0.01063 0.01109 -0.00009
Si3 0.00640 0.01092 -0.01788
Si4 0.00096 0.00024 0.00022
Si5 0.00056 -0.00017 0.00134
Si6 -0.00001 0.00052 -0.00032
Si7 -0.00053 0.00046 0.00090
Si8 -0.00032 0.00053 0.00045
Si9 -0.00123 0.00017 -0.00006
Si10 0.00389 0.00593 0.00095
Si11 -0.00016 0.00871 0.01096
Si12 -0.01253 0.01260 -0.00184
Se1 0.00077 0.00018 0.00040
Se2 0.00010 0.00039 0.00031
Se3 -0.00082 -0.00029 0.00138
Se4 0.00051 -0.00015 0.00006
Se5 -0.00013 -0.00001 0.00015
Se6 -0.01333 0.03170 0.04927
Se7 -0.00137 -0.00121 -0.00245
Se8 -0.00018 -0.00012 -0.00011
Se9 -0.00150 0.00008 0.00027
Se10 -0.00025 0.00159 0.00413
Se11 0.00083 -0.00244 0.00191
Se12 -0.00117 -0.00242 0.00110
Se13 0.00063 0.00043 -0.00033
Se14 -0.00113 -0.00071 -0.00034
Se15 -0.04334 0.04450 -0.02137
Se16 -0.00022 -0.00001 0.00039
Se17 0.00199 -0.00427 0.00217
Se18 -0.00029 -0.00019 -0.00009
Se19 0.00124 -0.00020 -0.00064
Se20 0.00181 0.00010 -0.00046
Se21 0.00046 0.00014 0.00017
Se22 0.00357 -0.00105 0.00280
Se23 0.01764 0.02208 -0.03593
Se24 0.00005 -0.00007 -0.00012
Se25 -0.00050 -0.00014 -0.00061
Se26 -0.00030 -0.00042 -0.00209
Se27 0.00026 -0.00016 -0.00026
Se28 0.00022 -0.00101 -0.00083
Se29 0.00026 -0.00023 0.00013
Se30 -0.00061 0.00173 -0.00032
Se31 -0.00174 -0.00034 -0.00046
Se32 0.03571 0.02002 0.01798
Se33 0.00076 -0.00020 0.00047
Se34 0.00404 0.00020 0.00029
Se35 0.00018 0.00043 -0.00063
Se36 0.00037 -0.00013 -0.00219
Sn1 -0.00162 -0.00152 -0.00009
Sn2 -0.00030 -0.15071 -0.00955
Sn3 -0.00180 0.00175 -0.00364
Sn4 0.00011 -0.00023 -0.00023
Sn5 -0.00259 0.00236 0.00195
Sn6 0.00038 0.00015 -0.00033
Sn7 -0.00039 -0.00172 -0.00004
Sn8 -0.00087 0.00277 0.00458

Sn2 moved by -0.01338 0.00678 0.00000; energy -255425.216427
O1 -0.00790 -0.00567 0.00349
O2 -0.00091 -0.00225 -0.00200
O3 -0.00018 0.00045 0.00039
O4 0.00255 -0.00432 -0.00190
Si1 -0.00065 0.00024 -0.00006
Si2 -0.00902 -0.00258 0.00001
Si3 0.01415 0.00814 -0.02328
Si4 -0.00030 0.00080 -0.00165
Si5 0.00038 -0.00082 0.00161
Si6 0.00044 0.00042 -0.00119
Si7 -0.00116 -0.00152 0.00121
Si8 0.00000 0.00041 -0.00018
Si9 -0.00066 0.00112 0.00028
Si10 0.00334 0.00723 0.00076
Si11 0.01484 -0.00484 -0.00999
Si12 -0.01477 0.01166 0.00178
Se1 0.00044 0.00032 0.00047
Se2 0.00005 0.00058 0.00041
Se3 -0.00049 -0.00018 0.00007
Se4 0.00042 -0.00033 0.00050
Se5 -0.00025 -0.00009 0.00036
Se6 -0.01716 0.02778 0.04037
Se7 0.00184 -0.00014 -0.00160
Se8 0.00086 -0.00026 0.00048
Se9 0.00003 -0.00004 -0.00031
Se10 -0.00092 0.00190 0.00495
Se11 0.00073 0.00010 0.00035
Se12 0.00100 0.00339 0.00360
Se13 0.00046 0.00043 0.00007
Se14 -0.00116 -0.00055 -0.00008
Se15 -0.06675 0.05492 -0.02381
Se16 -0.00009 -0.00016 0.00057
Se17 0.00375 -0.00401 0.00518
Se18 -0.00031 0.00007 0.00057
Se19 0.00116 0.00031 -0.00109
Se20 -0.00036 0.00236 0.00258
Se21 0.00105 0.00028 -0.00008
Se22 0.00468 -0.00166 0.00122
Se23 -0.01064 -0.00489 0.01349
Se24 -0.00026 -0.00001 0.00018
Se25 -0.00031 0.00000 -0.00032
Se26 0.00031 0.00005 -0.00082
Se27 -0.00001 -0.00075 0.00036
Se28 0.00038 -0.00046 -0.00159
Se29 0.00014 -0.00031 0.00061
Se30 -0.00074 0.00131 0.00027
Se31 0.00385 -0.00088 -0.00090
Se32 -0.06233 -0.01806 -0.02064
Se33 0.00062 -0.00035 0.00052
Se34 0.00405 0.00032 -0.00020
Se35 0.00010 -0.00024 -0.00029
Se36 -0.00124 -0.00032 0.00282
Sn1 -0.00138 -0.00187 -0.00087
Sn2 0.15304 -0.06693 -0.00003
Sn3 -0.00586 -0.00049 0.00177
Sn4 -0.00091 0.00048 -0.00062
Sn5 -0.00158 -0.00122 0.00031
Sn6 0.00058 0.00023 -0.00104
Sn7 -0.00054 -0.00117 -0.00067
Sn8 -0.00639 0.00208 0.00360

Sn2 moved by 0.01338 -0.00678 0.00000; energy -255425.216413
O1 0.00753 0.00747 -0.00487
O2 -0.00112 0.00170 0.00032
O3 0.00058 0.00137 0.00094
O4 -0.00058 0.00384 0.00348
Si1 0.00106 0.00007 0.00067
Si2 0.00905 0.00290 -0.00153
Si3 -0.01472 -0.00848 0.02406
Si4 0.00033 -0.00028 0.00148
Si5 -0.00023 0.00009 -0.00217
Si6 -0.00029 0.00036 0.00037
Si7 0.00178 0.00114 -0.00160
Si8 -0.00013 0.00012 0.00154
Si9 0.00030 -0.00084 -0.00079
Si10 -0.00329 -0.00731 -0.00071
Si11 -0.01500 0.00573 0.01079
Si12 0.01455 -0.01227 -0.00084
Se1 -0.00040 -0.00028 0.00055
Se2 0.00051 -0.00073 0.00032
Se3 -0.00094 -0.00039 -0.00088
Se4 0.00020 -0.00006 -0.00011
Se5 -0.00006 0.00007 0.00029
Se6 0.01826 -0.02675 -0.03934
Se7 -0.00260 -0.00033 0.00173
Se8 -0.00058 -0.00048 -0.00071
Se9 -0.00060 -0.00011 0.00008
Se10 0.00148 -0.00250 -0.00499
Se11 0.00006 -0.00026 0.00091
Se12 -0.00105 -0.00351 -0.00337
Se13 -0.00011 0.00031 0.00016
Se14 -0.00068 -0.00074 -0.00015
Se15 0.06914 -0.05810 0.02626
Se16 -0.00014 -0.00003 0.00017
Se17 -0.00441 0.00450 -0.00431
Se18 -0.00008 -0.00025 -0.00092
Se19 -0.00044 0.00029 0.00028
Se20 0.00070 -0.00239 -0.00322
Se21 -0.00111 -0.00028 -0.00016
Se22 -0.00240 0.00019 -0.00080
Se23 0.01013 0.00557 -0.01336
Se24 0.00022 -0.00013 -0.00023
Se25 -0.00053 -0.00023 -0.00099
Se26 -0.00082 -0.00054 0.00043
Se27 0.00047 0.00040 0.00001
Se28 -0.00089 -0.00020 0.00171
Se29 -0.00002 -0.00028 -0.00067
Se30 -0.00043 -0.00098 0.00017
Se31 -0.00358 0.00086 0.00029
Se32 0.06094 0.01701 0.01941
Se33 0.00065 -0.00003 0.00038
Se34 -0.00430 -0.00034 -0.00075
Se35 0.00004 0.00027 -0.00071
Se36 0.00167 -0.00010 -0.00247
Sn1 0.00026 0.00259 0.00156
Sn2 -0.15437 0.07014 -0.00232
Sn3 0.00528 0.00088 -0.00123
Sn4 0.00034 -0.00006 0.00042
Sn5 0.00227 0.00151 -0.00027
Sn6 -0.00010 0.00003 0.00029
Sn7 0.00065 0.00117 -0.00047
Sn8 0.00753 -0.00129 -0.00415

Sn2 moved by 0.00008 0.00000 -0.01500; energy -255425.216125
O1 -0.00149 -0.00044 0.00156
O2 -0.00105 -0.00140 0.00304
O3 -0.00070 0.00227 0.00229
O4 -0.00413 0.00886 0.00225
Si1 -0.00023 0.00175 -0.00087
Si2 0.01365 0.01175 0.01693
Si3 -0.00307 0.00597 -0.01193
Si4 -0.00201 0.00061 -0.00300
Si5 0.00102 0.00007 -0.00396
Si6 0.00111 0.00052 -0.00251
Si7 0.00063 -0.00230 -0.00194
Si8 0.00109 0.00010 -0.00135
Si9 0.00143 0.00006 -0.00255
Si10 -0.00010 -0.00264 -0.00534
Si11 -0.00192 -0.00796 -0.01295
Si12 0.01595 -0.01565 0.01877
Se1 -0.00009 -0.00051 0.00102
Se2 0.00036 0.00041 0.00112
Se3 -0.00054 -0.00059 -0.00071
Se4 0.00021 -0.00085 0.00162
Se5 -0.00037 0.00007 0.00122
Se6 0.01720 -0.04124 -0.08517
Se7 -0.00290 -0.00472 -0.00401
Se8 0.00030 -0.00099 0.00101
Se9 -0.00044 -0.00018 0.00057
Se10 0.00093 0.00055 0.00343
Se11 -0.00297 -0.00420 0.00149
Se12 0.00030 0.00105 -0.00034
Se13 -0.00016 0.00043 0.00104
Se14 -0.00090 -0.00013 0.00139
Se15 -0.01904 0.02168 -0.01724
Se16 -0.00041 -0.00020 0.00106
Se17 0.00099 -0.00024 -0.00057
Se18 0.00020 0.00050 0.00123
Se19 0.00030 0.00085 0.00089
Se20 0.00006 0.00164 0.00355
Se21 -0.00001 0.00071 0.00120
Se22 -0.00177 0.00265 -0.00399
Se23 0.02782 0.03016 -0.07953
Se24 -0.00026 -0.00011 0.00081
Se25 -0.00046 0.00047 0.00075
Se26 0.00052 0.00040 -0.00047
Se27 -0.00002 -0.00044 0.00121
Se28 -0.00042 0.00010 0.00171
Se29 0.00032 -0.00081 0.00121
Se30 -0.00052 -0.00035 0.00054
Se31 -0.00263 0.00111 -0.00332
Se32 -0.03866 -0.01854 -0.02629
Se33 0.00047 -0.00070 0.00201
Se34 -0.00353 0.00081 -0.00350
Se35 -0.00025 0.00006 0.00010
Se36 0.00045 -0.00042 0.00324
Sn1 -0.00331 -0.00060 -0.00307
Sn2 0.00496 0.00744 0.20690
Sn3 0.00311 -0.00394 0.00140
Sn4 -0.00078 0.00014 -0.00230
Sn5 -0.00029 0.00168 -0.00438
Sn6 -0.00035 0.00010 -0.00296
Sn7 -0.00032 0.00053 -0.00301
Sn8 0.00270 0.00462 0.00072

Sn2 moved by -0.00008 0.00000 0.01500; energy -255425.216138
O1 0.00105 0.00219 -0.00290
O2 -0.00098 0.00085 -0.00472
O3 0.00109 -0.00045 -0.00097
O4 0.00614 -0.00943 -0.00070
Si1 0.00064 -0.00144 0.00148
Si2 -0.01349 -0.01141 -0.01836
Si3 0.00259 -0.00629 0.01256
Si4 0.00203 -0.00008 0.00283
Si5 -0.00087 -0.00079 0.00339
Si6 -0.00097 0.00026 0.00169
Si7 -0.00002 0.00193 0.00157
Si8 -0.00122 0.00043 0.00272
Si9 -0.00179 0.00021 0.00204
Si10 0.00020 0.00260 0.00541
Si11 0.00163 0.00871 0.01371
Si12 -0.01624 0.01503 -0.01803
Se1 0.00013 0.00054 0.00001
Se2 0.00020 -0.00057 -0.00039
Se3 -0.00089 0.00002 -0.00010
Se4 0.00041 0.00047 -0.00123
Se5 0.00007 -0.00010 -0.00057
Se6 -0.01746 0.04428 0.08785
Se7 0.00208 0.00424 0.00411
Se8 -0.00003 0.00024 -0.00125
Se9 -0.00014 0.00002 -0.00080
Se10 -0.00039 -0.00116 -0.00342
Se11 0.00376 0.00403 -0.00021
Se12 -0.00036 -0.00120 0.00054
Se13 0.00051 0.00030 -0.00081
Se14 -0.00095 -0.00116 -0.00162
Se15 0.01951 -0.02235 0.01749
Se16 0.00018 0.00001 -0.00032
Se17 -0.00162 0.00072 0.00145
Se18 -0.00060 -0.00068 -0.00157
Se19 0.00043 -0.00025 -0.00171
Se20 0.00029 -0.00166 -0.00418
Se21 -0.00005 -0.00072 -0.00144
Se22 0.00405 -0.00411 0.00443
Se23 -0.02611 -0.02743 0.07692
Se24 0.00022 -0.00003 -0.00085
Se25 -0.00038 -0.00070 -0.00206
Se26 -0.00103 -0.00090 0.00006
Se27 0.00048 0.00008 -0.00084
Se28 -0.00008 -0.00076 -0.00160
Se29 -0.00020 0.00022 -0.00127
Se30 -0.00065 0.00067 -0.00009
Se31 0.00287 -0.00111 0.00269
Se32 0.03694 0.01783 0.02559
Se33 0.00080 0.00032 -0.00112
Se34 0.00329 -0.00084 0.00257
Se35 0.00038 -0.00003 -0.00110
Se36 -0.00001 0.00001 -0.00288
Sn1 0.00219 0.00132 0.00377
Sn2 -0.00488 -0.01091 -0.20627
Sn3 -0.00365 0.00433 -0.00086
Sn4 0.00021 0.00028 0.00211
Sn5 0.00096 -0.00138 0.00441
Sn6 0.00084 0.00016 0.00222
Sn7 0.00043 -0.00053 0.00187
Sn8 -0.00153 -0.00383 -0.00126

Sn3 moved by 0.00000 -0.01500 0.00000; energy -255425.216693
O1 -0.00102 -0.00029 -0.00105
O2 -0.00142 0.00025 -0.00180
O3 0.00083 0.00069 0.00001
O4 0.00128 -0.00161 -0.00433
Si1 0.00341 -0.00941 -0.01344
Si2 0.01155 -0.01036 0.00016
Si3 0.00016 0.00133 -0.00069
Si4 0.00324 -0.00191 -0.00234
Si5 0.00036 -0.00096 0.00038
Si6 0.00076 0.00041 -0.00042
Si7 -0.00148 -0.00062 0.00015
Si8 0.00039 0.00044 0.00033
Si9 -0.00097 0.00001 0.00104
Si10 0.00104 0.00170 0.00250
Si11 -0.01285 -0.01039 -0.00028
Si12 -0.00016 -0.00805 0.01126
Se1 0.00134 0.00374 0.00086
Se2 -0.00023 0.00009 0.00063
Se3 -0.04397 -0.03048 -0.02013
Se4 0.00025 -0.00017 0.00017
Se5 -0.00009 -0.00005 0.00021
Se6 -0.00061 0.00288 0.00090
Se7 -0.00040 0.00226 0.00157
Se8 -0.00052 -0.00091 0.00307
Se9 -0.00236 0.00117 0.00257
Se10 -0.00004 -0.00072 -0.00004
Se11 -0.00076 0.00061 -0.00139
Se12 -0.01593 -0.02881 0.04396
Se13 0.00013 0.00027 0.00027
Se14 -0.00094 -0.00052 -0.00018
Se15 -0.00004 -0.00018 0.00144
Se16 -0.00013 -0.00015 0.00061
Se17 0.00082 0.00023 0.00016
Se18 -0.00064 0.00054 0.00060
Se19 0.00011 -0.00012 -0.00125
Se20 0.00303 0.00041 -0.00032
Se21 0.00016 0.00009 -0.00004
Se22 0.03560 -0.01779 0.01547
Se23 -0.00215 0.00087 -0.00024
Se24 -0.00010 -0.00059 0.00014
Se25 -0.00042 -0.00010 -0.00055
Se26 -0.00005 0.00112 -0.00130
Se27 -0.00047 -0.00013 0.00027
Se28 -0.00020 0.00000 -0.00165
Se29 -0.00027 -0.00071 0.00055
Se30 -0.00051 0.00019 0.00022
Se31 0.01991 -0.02412 -0.03952
Se32 0.00142 0.00000 0.00197
Se33 0.00109 -0.00029 0.00065
Se34 0.00108 0.00111 -0.00014
Se35 0.00138 0.00008 -0.00078
Se36 -0.00067 0.00285 -0.00120
Sn1 0.00041 0.00124 0.00008
Sn2 -0.00156 -0.00157 -0.00362
Sn3 0.00467 0.13147 0.00072
Sn4 -0.00120 0.00091 -0.00074
Sn5 0.00058 -0.00271 0.00386
Sn6 -0.00027 0.00057 -0.00031
Sn7 -0.00005 -0.00002 -0.00053
Sn8 -0.00255 -0.00377 0.00152

Sn3 moved by 0.00000 0.01500 0.00000; energy -255425.216697
O1 0.00060 0.00204 -0.00030
O2 -0.00061 -0.00081 0.00011
O3 -0.00043 0.00113 0.00132
O4 0.00073 0.00104 0.00592
Si1 -0.00315 0.00973 0.01406
Si2 -0.01146 0.01067 -0.00145
Si3 -0.00077 -0.00157 0.00137
Si4 -0.00315 0.00239 0.00215
Si5 -0.00021 0.00023 -0.00093
Si6 -0.00061 0.00037 -0.00039
Si7 0.00208 0.00023 -0.00053
Si8 -0.00052 0.00010 0.00102
Si9 0.00061 0.00027 -0.00156
Si10 -0.00096 -0.00173 -0.00243
Si11 0.01275 0.01120 0.00091
Si12 0.00008 0.00745 -0.01056
Se1 -0.00130 -0.00376 0.00011
Se2 0.00078 -0.00024 0.00010
Se3 0.04131 0.02962 0.01846
Se4 0.00037 -0.00021 0.00022
Se5 -0.00022 0.00003 0.00043
Se6 0.00179 -0.00265 -0.00120
Se7 -0.00041 -0.00267 -0.00145
Se8 0.00080 0.00017 -0.00330
Se9 0.00177 -0.00132 -0.00279
Se10 0.00060 0.00010 0.00005
Se11 0.00153 -0.00081 0.00268
Se12 0.01658 0.02896 -0.04501
Se13 0.00022 0.00046 -0.00005
Se14 -0.00091 -0.00078 -0.00005
Se15 0.00005 0.00015 -0.00127
Se16 -0.00010 -0.00004 0.00013
Se17 -0.00146 0.00029 0.00067
Se18 0.00023 -0.00071 -0.00094
Se19 0.00063 0.00073 0.00041
Se20 -0.00269 -0.00047 -0.00034
Se21 -0.00022 -0.00009 -0.00020
Se22 -0.03282 0.01654 -0.01466
Se23 0.00190 -0.00017 0.00009
Se24 0.00007 0.00045 -0.00018
Se25 -0.00042 -0.00013 -0.00076
Se26 -0.00045 -0.00160 0.00090
Se27 0.00092 -0.00022 0.00011
Se28 -0.00030 -0.00065 0.00179
Se29 0.00039 0.00011 -0.00060
Se30 -0.00067 0.00015 0.00022
Se31 -0.02037 0.02423 0.03988
Se32 -0.00208 -0.00007 -0.00246
Se33 0.00018 -0.00009 0.00024
Se34 -0.00132 -0.00111 -0.00080
Se35 -0.00124 -0.00006 -0.00021
Se36 0.00113 -0.00322 0.00154
Sn1 -0.00154 -0.00053 0.00061
Sn2 0.00154 0.00151 0.00467
Sn3 -0.00451 -0.13139 0.00065
Sn4 0.00063 -0.00050 0.00055
Sn5 0.00007 0.00308 -0.00386
Sn6 0.00076 -0.00031 -0.00043
Sn7 0.00016 0.00002 -0.00060
Sn8 0.00367 0.00447 -0.00207

Sn3 moved by -0.01338 0.00678 0.00000; energy -255425.216349
O1 0.00125 0.00266 0.00046
O2 -0.00042 -0.00121 0.00156
O3 -0.00116 0.00232 0.00172
O4 -0.00075 0.00189 0.01042
Si1 0.01124 -0.00189 -0.00810
Si2 -0.01872 0.01252 -0.00059
Si3 -0.00136 -0.00152 0.00049
Si4 -0.00213 -0.00065 -0.00037
Si5 0.00009 0.00046 -0.00208
Si6 -0.00028 0.00126 0.00011
Si7 0.00185 -0.00097 0.00002
Si8 -0.00011 -0.00008 0.00026
Si9 -0.00084 0.00072 -0.00033
Si10 -0.00159 -0.00365 -0.00556
Si11 -0.00603 -0.00265 0.00245
Si12 0.01407 0.01220 -0.02167
Se1 0.00165 0.00168 0.00352
Se2 0.00077 -0.00013 0.00034
Se3 -0.04929 -0.01981 -0.01503
Se4 0.00026 -0.00034 0.00012
Se5 -0.00016 -0.00006 0.00065
Se6 0.00287 -0.00535 0.00225
Se7 -0.00034 -0.00264 -0.00159
Se8 -0.00102 -0.00065 0.00174
Se9 -0.00073 0.00132 0.00104
Se10 0.00100 -0.00027 0.00063
Se11 0.00380 -0.00131 0.00141
Se12 -0.00623 -0.00134 0.00616
Se13 0.00000 0.00053 0.00021
Se14 -0.00080 -0.00069 0.00022
Se15 0.00041 -0.00018 -0.00074
Se16 -0.00032 -0.00045 0.00036
Se17 -0.00114 0.00007 0.00085
Se18 0.00043 0.00003 -0.00167
Se19 0.00054 0.00079 0.00103
Se20 0.00240 -0.00104 -0.00028
Se21 -0.00017 0.00006 0.00007
Se22 -0.08743 0.03051 -0.03079
Se23 0.00521 0.00066 -0.00056
Se24 -0.00006 -0.00026 0.00012
Se25 -0.00048 0.00000 -0.00015
Se26 -0.00032 -0.00188 -0.00098
Se27 0.00042 0.00002 0.00024
Se28 0.00010 -0.00057 0.00066
Se29 0.00035 -0.00003 -0.00023
Se30 -0.00083 -0.00004 0.00042
Se31 -0.02776 0.02934 0.05030
Se32 0.00161 0.00111 -0.00148
Se33 0.00112 -0.00022 0.00062
Se34 -0.00194 -0.00334 0.00088
Se35 0.00021 -0.00003 -0.00080
Se36 0.00024 -0.00088 0.00030
Sn1 -0.00211 -0.00058 0.00001
Sn2 -0.00423 0.00199 0.00537
Sn3 0.17128 -0.05430 -0.00006
Sn4 -0.00031 0.00078 -0.00113
Sn5 -0.00567 0.00062 0.00096
Sn6 0.00006 0.00039 -0.00077
Sn7 0.00038 0.00013 -0.00111
Sn8 0.00106 0.00496 -0.00190

Sn3 moved by 0.01338 -0.00678 0.00000; energy -255425.216324
O1 -0.00168 -0.00092 -0.00181
O2 -0.00161 0.00065 -0.00326
O3 0.00156 -0.00053 -0.00039
O4 0.00277 -0.00246 -0.00892
Si1 -0.01085 0.00228 0.00870
Si2 0.01873 -0.01211 -0.00061
Si3 0.00076 0.00127 0.00019
Si4 0.00218 0.00114 0.00018
Si5 0.00007 -0.00119 0.00153
Si6 0.00044 -0.00048 -0.00093
Si7 -0.00124 0.00060 -0.00043
Si8 -0.00002 0.00062 0.00109
Si9 0.00048 -0.00045 -0.00020
Si10 0.00169 0.00366 0.00566
Si11 0.00582 0.00347 -0.00169
Si12 -0.01429 -0.01297 0.02250
Se1 -0.00161 -0.00166 -0.00252
Se2 -0.00022 -0.00002 0.00040
Se3 0.04762 0.01852 0.01385
Se4 0.00036 -0.00004 0.00027
Se5 -0.00015 0.00003 0.00000
Se6 -0.00170 0.00560 -0.00255
Se7 -0.00048 0.00224 0.00170
Se8 0.00129 -0.00010 -0.00197
Se9 0.00014 -0.00145 -0.00124
Se10 -0.00044 -0.00035 -0.00062
Se11 -0.00300 0.00109 -0.00013
Se12 0.00590 0.00094 -0.00541
Se13 0.00035 0.00020 0.00001
Se14 -0.00105 -0.00060 -0.00044
Se15 -0.00040 0.00016 0.00091
Se16 0.00009 0.00025 0.00038
Se17 0.00048 0.00045 -0.00002
Se18 -0.00084 -0.00021 0.00133
Se19 0.00019 -0.00018 -0.00186
Se20 -0.00204 0.00096 -0.00038
Se21 0.00010 -0.00005 -0.00030
Se22 0.09377 -0.03388 0.03419
Se23 -0.00544 0.00006 0.00039
Se24 0.00002 0.00012 -0.00015
Se25 -0.00036 -0.00022 -0.00116
Se26 -0.00019 0.00137 0.00061
Se27 0.00004 -0.00037 0.00014
Se28 -0.00059 -0.00008 -0.00054
Se29 -0.00023 -0.00057 0.00019
Se30 -0.00035 0.00038 0.00003
Se31 0.02722 -0.02822 -0.04878
Se32 -0.00223 -0.00120 0.00102
Se33 0.00014 -0.00016 0.00028
Se34 0.00170 0.00339 -0.00184
Se35 -0.00008 0.00007 -0.00020
Se36 0.00021 0.00050 0.00003
Sn1 0.00099 0.00129 0.00067
Sn2 0.00415 -0.00209 -0.00435
Sn3 -0.17450 0.05639 -0.00484
Sn4 -0.00026 -0.00037 0.00092
Sn5 0.00630 -0.00027 -0.00094
Sn6 0.00042 -0.00013 0.00002
Sn7 -0.00027 -0.00014 -0.00003
Sn8 0.00012 -0.00424 0.00133

Sn3 moved by 0.00008 0.00000 -0.01500; energy -255425.216096
O1 0.00049 0.00180 0.00069
O2 -0.00044 -0.00171 0.00201
O3 -0.00013 0.00081 0.00227
O4 0.00226 -0.00004 0.00568
Si1 -0.00180 -0.00727 -0.01206
Si2 0.01315 -0.01033 0.01748
Si3 -0.00050 -0.00242 -0.00064
Si4 -0.00097 0.00149 -0.00395
Si5 0.00079 -0.00018 -0.00270
Si6 0.00145 0.00007 -0.00270
Si7 0.00271 0.00017 -0.00360
Si8 0.00100 0.00040 -0.00137
Si9 -0.00047 0.00168 -0.00169
Si10 -0.00190 -0.00052 -0.00485
Si11 0.01460 0.01244 0.01814
Si12 -0.00404 0.00704 -0.01260
Se1 0.00054 0.00075 -0.00030
Se2 0.00000 0.00033 0.00113
Se3 -0.03134 -0.01979 -0.02017
Se4 0.00022 -0.00070 0.00164
Se5 -0.00039 -0.00018 0.00137
Se6 0.00142 -0.00134 -0.00048
Se7 -0.00467 0.00415 0.00071
Se8 0.00032 -0.00060 0.00317
Se9 -0.00048 0.00093 0.00264
Se10 0.00032 0.00036 0.00087
Se11 -0.00247 0.00377 -0.00265
Se12 0.02513 0.03862 -0.08875
Se13 -0.00002 0.00026 0.00096
Se14 -0.00093 -0.00007 0.00121
Se15 -0.00032 0.00059 -0.00050
Se16 -0.00035 -0.00021 0.00103
Se17 -0.00119 0.00090 0.00087
Se18 -0.00026 0.00073 0.00160
Se19 0.00020 0.00040 -0.00082
Se20 -0.00224 -0.00002 -0.00267
Se21 -0.00026 0.00059 0.00171
Se22 -0.03256 0.01412 -0.02346
Se23 -0.00309 -0.00068 -0.00282
Se24 -0.00032 0.00006 0.00058
Se25 -0.00020 0.00043 0.00058
Se26 -0.00078 -0.00148 0.00225
Se27 0.00011 -0.00064 0.00089
Se28 0.00028 -0.00068 -0.00019
Se29 0.00002 -0.00100 0.00154
Se30 -0.00065 0.00006 0.00098
Se31 0.02938 -0.03297 -0.08104
Se32 -0.00285 -0.00344 -0.00403
Se33 0.00069 -0.00083 0.00163
Se34 -0.00167 -0.00119 0.00151
Se35 -0.00003 -0.00038 0.00036
Se36 -0.00347 -0.00421 0.00106
Sn1 -0.00089 0.00030 -0.00201
Sn2 0.00365 0.00385 0.00164
Sn3 0.00126 -0.00155 0.21112
Sn4 -0.00226 0.00075 -0.00309
Sn5 0.00308 -0.00392 0.00095
Sn6 -0.00017 0.00007 -0.00278
Sn7 -0.00071 0.00004 -0.00316
Sn8 0.00172 0.00038 -0.00522

Sn3 moved by -0.00008 0.00000 0.01500; energy -255425.216105
O1 -0.00091 -0.00005 -0.00204
O2 -0.00159 0.00115 -0.00371
O3 0.00053 0.00100 -0.00095
O4 -0.00026 -0.00052 -0.00410
Si1 0.00208 0.00752 0.01268
Si2 -0.01310 0.01066 -0.01894
Si3 -0.00011 0.00218 0.00132
Si4 0.00100 -0.00099 0.00378
Si5 -0.00064 -0.00055 0.00215
Si6 -0.00130 0.00071 0.00189
Si7 -0.00211 -0.00055 0.00321
Si8 -0.00113 0.00014 0.00273
Si9 0.00010 -0.00140 0.00116
Si10 0.00198 0.00049 0.00493
Si11 -0.01469 -0.01160 -0.01731
Si12 0.00399 -0.00776 0.01334
Se1 -0.00052 -0.00076 0.00127
Se2 0.00056 -0.00049 -0.00040
Se3 0.02917 0.01865 0.01927
Se4 0.00041 0.00031 -0.00125
Se5 0.00008 0.00015 -0.00073
Se6 -0.00023 0.00158 0.00018
Se7 0.00388 -0.00459 -0.00060
Se8 -0.00003 -0.00014 -0.00340
Se9 -0.00009 -0.00106 -0.00286
Se10 0.00023 -0.00098 -0.00086
Se11 0.00327 -0.00401 0.00395
Se12 -0.02335 -0.03622 0.08600
Se13 0.00036 0.00047 -0.00074
Se14 -0.00091 -0.00122 -0.00144
Se15 0.00033 -0.00062 0.00067
Se16 0.00012 0.00001 -0.00029
Se17 0.00054 -0.00038 -0.00004
Se18 -0.00014 -0.00090 -0.00195
Se19 0.00053 0.00021 -0.00001
Se20 0.00256 -0.00005 0.00200
Se21 0.00020 -0.00059 -0.00195
Se22 0.03579 -0.01606 0.02409
Se23 0.00288 0.00139 0.00269
Se24 0.00028 -0.00021 -0.00062
Se25 -0.00064 -0.00066 -0.00189
Se26 0.00028 0.00099 -0.00265
Se27 0.00035 0.00028 -0.00052
Se28 -0.00078 0.00002 0.00032
Se29 0.00010 0.00041 -0.00159
Se30 -0.00053 0.00027 -0.00053
Se31 -0.03121 0.03517 0.08301
Se32 0.00218 0.00333 0.00353
Se33 0.00058 0.00044 -0.00074
Se34 0.00143 0.00119 -0.00249
Se35 0.00016 0.00041 -0.00135
Se36 0.00392 0.00382 -0.00071
Sn1 -0.00023 0.00042 0.00269
Sn2 -0.00372 -0.00393 -0.00062
Sn3 -0.00184 -0.00155 -0.21031
Sn4 0.00168 -0.00033 0.00288
Sn5 -0.00240 0.00427 -0.00093
Sn6 0.00065 0.00019 0.00204
Sn7 0.00083 -0.00004 0.00203
Sn8 -0.00057 0.00035 0.00468

Sn4 moved by 0.00000 -0.01500 0.00000; energy -255425.216607
O1 -0.00017 0.00087 -0.00079
O2 -0.00089 -0.00022 -0.00120
O3 0.00011 0.00085 0.00042
O4 0.00093 -0.00038 0.00060
Si1 -0.00166 -0.01088 0.01294
Si2 -0.00081 0.00009 -0.00066
Si3 -0.00038 -0.00009 0.00049
Si4 -0.00127 -0.00222 -0.00461
Si5 -0.00032 -0.00023 0.00135
Si6 -0.01303 -0.00944 -0.00223
Si7 0.00060 0.00039 0.00032
Si8 0.00245 -0.01018 -0.01206
Si9 0.01219 -0.00875 -0.00051
Si10 0.00009 0.00004 0.00042
Si11 0.00050 0.00070 -0.00112
Si12 0.00002 -0.00033 0.00055
Se1 0.00199 0.00053 -0.00155
Se2 0.00093 -0.00036 0.00017
Se3 -0.00017 -0.00047 -0.00340
Se4 0.00061 0.00266 -0.00133
Se5 0.00128 0.00341 0.00038
Se6 0.00039 0.00017 -0.00010
Se7 -0.00027 -0.00026 0.00010
Se8 0.04585 -0.03037 0.01852
Se9 -0.00151 0.00349 0.00077
Se10 0.00033 -0.00036 -0.00017
Se11 0.00080 0.00057 -0.00015
Se12 -0.00130 0.00004 0.00060
Se13 -0.00171 0.00138 0.00224
Se14 -0.00080 -0.00032 -0.00193
Se15 -0.00012 -0.00001 0.00002
Se16 -0.01895 -0.03046 0.04340
Se17 -0.00026 0.00024 0.00028
Se18 0.00151 0.00083 0.00205
Se19 0.00056 0.00010 -0.00017
Se20 0.00088 -0.00008 -0.00032
Se21 -0.00057 0.00060 -0.00007
Se22 0.00102 -0.00076 0.00015
Se23 -0.00008 -0.00007 -0.00032
Se24 0.00236 0.00037 0.00007
Se25 -0.04123 -0.02668 -0.01906
Se26 -0.00021 -0.00022 -0.00057
Se27 -0.00182 0.00036 0.00065
Se28 0.00004 0.00214 0.00155
Se29 -0.00075 -0.00084 0.00306
Se30 -0.00126 -0.00010 0.00022
Se31 0.00017 -0.00002 -0.00061
Se32 -0.00066 -0.00029 -0.00038
Se33 -0.00033 -0.00021 -0.00134
Se34 -0.00010 0.00004 -0.00053
Se35 0.01629 -0.02395 -0.04068
Se36 0.00025 -0.00009 0.00206
Sn1 -0.00154 0.00126 -0.00025
Sn2 0.00050 0.00039 0.00043
Sn3 0.00072 0.00089 0.00083
Sn4 -0.00330 0.14290 -0.00220
Sn5 -0.00236 -0.00197 0.00213
Sn6 0.00120 -0.00274 0.00370
Sn7 0.00273 -0.00225 -0.00209
Sn8 0.00056 0.00028 -0.00006

Sn4 moved by 0.00000 0.01500 0.00000; energy -255425.216614
O1 -0.00025 0.00088 -0.00056
O2 -0.00113 -0.00034 -0.00049
O3 0.00029 0.00096 0.00091
O4 0.00108 -0.00019 0.00098
Si1 0.00221 0.01119 -0.01229
Si2 0.00090 0.00023 -0.00078
Si3 -0.00023 -0.00015 0.00019
Si4 0.00132 0.00278 0.00450
Si5 0.00048 -0.00050 -0.00191
Si6 0.01318 0.01023 0.00126
Si7 0.00001 -0.00077 -0.00070
Si8 -0.00270 0.01071 0.01341
Si9 -0.01258 0.00900 0.00015
Si10 -0.00001 -0.00006 -0.00035
Si11 -0.00065 0.00012 0.00193
Si12 -0.00025 -0.00032 0.00018
Se1 -0.00194 -0.00050 0.00255
Se2 -0.00037 0.00021 0.00056
Se3 -0.00126 -0.00010 0.00258
Se4 0.00007 -0.00300 0.00172
Se5 -0.00159 -0.00348 0.00023
Se6 0.00080 0.00011 -0.00023
Se7 -0.00049 -0.00020 0.00001
Se8 -0.04428 0.02936 -0.01798
Se9 0.00094 -0.00369 -0.00097
Se10 0.00023 -0.00026 0.00019
Se11 -0.00002 -0.00076 0.00142
Se12 0.00124 -0.00015 -0.00037
Se13 0.00204 -0.00063 -0.00201
Se14 -0.00106 -0.00096 0.00172
Se15 0.00012 -0.00002 0.00015
Se16 0.01960 0.03062 -0.04395
Se17 -0.00039 0.00028 0.00055
Se18 -0.00190 -0.00101 -0.00241
Se19 0.00018 0.00051 -0.00063
Se20 -0.00052 0.00002 -0.00037
Se21 0.00049 -0.00060 -0.00018
Se22 0.00122 -0.00067 0.00027
Se23 -0.00017 0.00079 0.00018
Se24 -0.00239 -0.00053 -0.00008
Se25 0.03928 0.02622 0.01700
Se26 -0.00031 -0.00028 0.00017
Se27 0.00228 -0.00072 -0.00030
Se28 -0.00058 -0.00275 -0.00144
Se29 0.00088 0.00025 -0.00310
Se30 0.00008 0.00044 0.00023
Se31 0.00009 0.00002 -0.00003
Se32 0.00004 0.00021 -0.00009
Se33 0.00162 -0.00017 0.00225
Se34 -0.00016 -0.00007 -0.00041
Se35 -0.01674 0.02401 0.04064
Se36 0.00018 -0.00032 -0.00172
Sn1 0.00041 -0.00055 0.00093
Sn2 -0.00055 -0.00049 0.00056
Sn3 -0.00127 -0.00051 -0.00027
Sn4 0.00225 -0.14236 0.00231
Sn5 0.00297 0.00226 -0.00205
Sn6 -0.00074 0.00305 -0.00450
Sn7 -0.00258 0.00220 0.00095
Sn8 0.00063 0.00048 -0.00050

Sn4 moved by -0.01338 0.00678 0.00000; energy -255425.216279
O1 -0.00015 0.00101 -0.00030
O2 -0.00052 -0.00042 -0.00038
O3 0.00042 0.00057 0.00087
O4 0.00108 0.00000 0.00147
Si1 0.01513 0.01383 -0.01970
Si2 0.00029 -0.00075 -0.00025
Si3 0.00013 -0.00024 -0.00069
Si4 -0.00455 0.00180 0.00545
Si5 -0.00076 -0.00014 -0.00075
Si6 -0.00696 -0.00183 0.00135
Si7 -0.00015 0.00108 0.00018
Si8 0.01263 -0.00276 -0.00774
Si9 -0.01922 0.01130 0.00224
Si10 -0.00036 -0.00005 -0.00089
Si11 -0.00133 -0.00014 0.00142
Si12 0.00009 -0.00026 -0.00041
Se1 -0.00225 -0.00237 0.00384
Se2 0.00052 0.00001 0.00054
Se3 -0.00271 -0.00008 0.00458
Se4 -0.00023 -0.00071 0.00002
Se5 0.00114 0.00221 0.00381
Se6 0.00086 0.00018 0.00001
Se7 -0.00042 -0.00004 0.00009
Se8 -0.09354 0.04613 -0.03008
Se9 0.00224 -0.00560 0.00203
Se10 0.00019 -0.00016 0.00071
Se11 0.00048 -0.00079 -0.00039
Se12 0.00112 -0.00013 -0.00062
Se13 -0.00038 0.00225 0.00165
Se14 -0.00057 -0.00069 0.00068
Se15 0.00013 -0.00013 0.00047
Se16 -0.00695 -0.00289 0.00780
Se17 -0.00057 0.00035 0.00050
Se18 0.00207 0.00039 -0.00124
Se19 0.00001 -0.00020 -0.00034
Se20 -0.00016 -0.00023 -0.00028
Se21 0.00053 -0.00040 -0.00176
Se22 0.00107 -0.00086 0.00080
Se23 -0.00010 0.00098 0.00027
Se24 0.00316 -0.00108 -0.00021
Se25 -0.05251 -0.01871 -0.01570
Se26 -0.00019 -0.00033 -0.00026
Se27 0.00508 0.00056 -0.00078
Se28 -0.00048 -0.00215 -0.00137
Se29 -0.00151 -0.00075 0.00239
Se30 -0.00036 0.00049 0.00024
Se31 -0.00015 0.00046 0.00003
Se32 0.00064 0.00016 0.00037
Se33 0.00436 -0.00155 0.00116
Se34 -0.00035 -0.00015 -0.00023
Se35 -0.02371 0.02571 0.04786
Se36 0.00060 -0.00037 -0.00094
Sn1 -0.00057 0.00083 -0.00127
Sn2 -0.00107 -0.00060 0.00008
Sn3 -0.00116 -0.00094 -0.00172
Sn4 0.17615 -0.06521 -0.00197
Sn5 0.00061 0.00347 -0.00154
Sn6 -0.00609 0.00123 0.00016
Sn7 -0.00172 -0.00165 -0.00044
Sn8 0.00100 0.00035 -0.00081

Sn4 moved by 0.01338 -0.00678 0.00000; energy -255425.216247
O1 -0.00027 0.00074 -0.00105
O2 -0.00151 -0.00014 -0.00130
O3 -0.00002 0.00124 0.00046
O4 0.00094 -0.00057 0.00011
Si1 -0.01471 -0.01362 0.02041
Si2 -0.00019 0.00107 -0.00120
Si3 -0.00073 -0.00001 0.00136
Si4 0.00456 -0.00127 -0.00559
Si5 0.00091 -0.00059 0.00018
Si6 0.00703 0.00263 -0.00224
Si7 0.00076 -0.00146 -0.00057
Si8 -0.01277 0.00337 0.00911
Si9 0.01877 -0.01095 -0.00250
Si10 0.00043 0.00003 0.00095
Si11 0.00119 0.00096 -0.00062
Si12 -0.00032 -0.00040 0.00114
Se1 0.00231 0.00245 -0.00286
Se2 0.00003 -0.00016 0.00019
Se3 0.00129 -0.00048 -0.00545
Se4 0.00089 0.00036 0.00035
Se5 -0.00145 -0.00226 -0.00317
Se6 0.00032 0.00010 -0.00035
Se7 -0.00035 -0.00041 0.00003
Se8 0.09823 -0.04993 0.03274
Se9 -0.00282 0.00542 -0.00223
Se10 0.00037 -0.00045 -0.00069
Se11 0.00029 0.00058 0.00167
Se12 -0.00120 0.00001 0.00086
Se13 0.00071 -0.00150 -0.00140
Se14 -0.00127 -0.00060 -0.00090
Se15 -0.00012 0.00010 -0.00029
Se16 0.00646 0.00247 -0.00665
Se17 -0.00008 0.00017 0.00033
Se18 -0.00245 -0.00058 0.00090
Se19 0.00073 0.00081 -0.00047
Se20 0.00052 0.00018 -0.00040
Se21 -0.00060 0.00040 0.00153
Se22 0.00117 -0.00057 -0.00038
Se23 -0.00014 -0.00026 -0.00040
Se24 -0.00318 0.00091 0.00020
Se25 0.05129 0.01767 0.01395
Se26 -0.00033 -0.00017 -0.00013
Se27 -0.00461 -0.00091 0.00112
Se28 -0.00007 0.00155 0.00148
Se29 0.00163 0.00015 -0.00245
Se30 -0.00082 -0.00015 0.00021
Se31 0.00041 -0.00046 -0.00066
Se32 -0.00127 -0.00024 -0.00085
Se33 -0.00303 0.00113 -0.00025
Se34 0.00009 0.00012 -0.00070
Se35 0.02332 -0.02480 -0.04694
Se36 -0.00017 -0.00004 0.00128
Sn1 -0.00055 -0.00012 0.00195
Sn2 0.00101 0.00051 0.00091
Sn3 0.00063 0.00133 0.00229
Sn4 -0.17985 0.06877 -0.00321
Sn5 0.00004 -0.00319 0.00159
Sn6 0.00653 -0.00093 -0.00095
Sn7 0.00186 0.00161 -0.00069
Sn8 0.00018 0.00041 0.00025

Sn4 moved by 0.00008 0.00000 -0.01500; energy -255425.216166
O1 -0.00050 0.00097 0.00044
O2 -0.00072 -0.00143 0.00119
O3 -0.00026 0.00088 0.00184
O4 0.00116 0.00083 0.00311
Si1 -0.00193 0.00862 -0.01065
Si2 0.00134 0.00039 -0.00288
Si3 0.00100 -0.00035 -0.00215
Si4 0.00415 0.00339 0.00017
Si5 -0.00052 0.00070 -0.00181
Si6 0.01498 0.00908 0.01665
Si7 0.00197 0.00015 -0.00276
Si8 -0.00189 -0.00793 -0.01135
Si9 0.01552 -0.01061 0.01733
Si10 -0.00022 -0.00020 -0.00305
Si11 -0.00045 -0.00107 -0.00067
Si12 0.00047 -0.00049 -0.00186
Se1 0.00016 -0.00114 0.00301
Se2 0.00055 -0.00013 0.00113
Se3 -0.00069 -0.00031 0.00245
Se4 -0.00431 -0.00410 0.00099
Se5 0.00033 0.00098 -0.00014
Se6 0.00048 0.00035 0.00066
Se7 -0.00051 0.00030 0.00151
Se8 -0.03059 0.01824 -0.01937
Se9 -0.00023 -0.00086 -0.00128
Se10 0.00046 0.00050 0.00121
Se11 0.00024 -0.00069 0.00214
Se12 -0.00031 0.00050 0.00089
Se13 0.00044 0.00119 0.00283
Se14 -0.00059 -0.00088 -0.00060
Se15 -0.00007 -0.00046 0.00163
Se16 0.02645 0.03808 -0.07820
Se17 -0.00064 0.00039 0.00139
Se18 -0.00368 -0.00373 -0.00351
Se19 -0.00001 -0.00004 0.00058
Se20 0.00000 0.00041 -0.00003
Se21 -0.00049 0.00094 0.00053
Se22 0.00128 -0.00114 0.00135
Se23 -0.00035 0.00027 0.00044
Se24 -0.00218 0.00100 -0.00228
Se25 -0.03161 -0.01846 -0.02092
Se26 -0.00033 -0.00105 0.00128
Se27 -0.00225 -0.00078 -0.00180
Se28 -0.00428 0.00398 0.00072
Se29 0.00034 -0.00059 0.00319
Se30 -0.00076 -0.00031 0.00081
Se31 -0.00006 0.00018 0.00058
Se32 -0.00025 0.00056 0.00074
Se33 -0.00231 0.00305 -0.00273
Se34 -0.00028 -0.00038 0.00019
Se35 0.02615 -0.03258 -0.08694
Se36 0.00019 -0.00002 -0.00009
Sn1 -0.00271 0.00085 -0.00293
Sn2 -0.00054 0.00009 -0.00171
Sn3 -0.00174 -0.00045 -0.00270
Sn4 -0.00168 -0.00373 0.20197
Sn5 -0.00036 -0.00195 -0.00340
Sn6 0.00331 -0.00372 0.00056
Sn7 -0.00060 0.00194 -0.00496
Sn8 -0.00003 0.00079 -0.00270

Sn4 moved by -0.00008 0.00000 0.01500; energy -255425.216160
O1 0.00008 0.00078 -0.00179
O2 -0.00130 0.00087 -0.00288
O3 0.00066 0.00093 -0.00052
O4 0.00086 -0.00140 -0.00152
Si1 0.00246 -0.00837 0.01126
Si2 -0.00124 -0.00007 0.00144
Si3 -0.00161 0.00011 0.00282
Si4 -0.00412 -0.00285 -0.00032
Si5 0.00067 -0.00143 0.00125
Si6 -0.01477 -0.00830 -0.01747
Si7 -0.00137 -0.00052 0.00239
Si8 0.00162 0.00840 0.01272
Si9 -0.01594 0.01091 -0.01787
Si10 0.00029 0.00017 0.00312
Si11 0.00031 0.00189 0.00149
Si12 -0.00069 -0.00016 0.00259
Se1 -0.00013 0.00121 -0.00201
Se2 0.00001 -0.00002 -0.00040
Se3 -0.00074 -0.00026 -0.00327
Se4 0.00496 0.00374 -0.00059
Se5 -0.00064 -0.00105 0.00075
Se6 0.00070 -0.00007 -0.00100
Se7 -0.00026 -0.00075 -0.00139
Se8 0.03145 -0.01942 0.01907
Se9 -0.00034 0.00066 0.00107
Se10 0.00010 -0.00111 -0.00119
Se11 0.00053 0.00050 -0.00086
Se12 0.00025 -0.00061 -0.00065
Se13 -0.00008 -0.00044 -0.00259
Se14 -0.00126 -0.00041 0.00038
Se15 0.00007 0.00044 -0.00145
Se16 -0.02489 -0.03604 0.07669
Se17 -0.00001 0.00013 -0.00056
Se18 0.00325 0.00353 0.00315
Se19 0.00074 0.00064 -0.00139
Se20 0.00035 -0.00046 -0.00066
Se21 0.00042 -0.00094 -0.00079
Se22 0.00096 -0.00029 -0.00093
Se23 0.00010 0.00045 -0.00057
Se24 0.00212 -0.00114 0.00225
Se25 0.03005 0.01769 0.01956
Se26 -0.00019 0.00056 -0.00167
Se27 0.00274 0.00041 0.00216
Se28 0.00377 -0.00462 -0.00061
Se29 -0.00020 0.00000 -0.00324
Se30 -0.00042 0.00065 -0.00036
Se31 0.00033 -0.00018 -0.00121
Se32 -0.00038 -0.00064 -0.00121
Se33 0.00362 -0.00348 0.00365
Se34 0.00002 0.00036 -0.00112
Se35 -0.02809 0.03491 0.08901
Se36 0.00024 -0.00039 0.00043
Sn1 0.00157 -0.00013 0.00360
Sn2 0.00048 -0.00018 0.00270
Sn3 0.00120 0.00083 0.00327
Sn4 0.00154 0.00073 -0.20282
Sn5 0.00102 0.00226 0.00346
Sn6 -0.00281 0.00400 -0.00132
Sn7 0.00072 -0.00198 0.00383
Sn8 0.00122 -0.00002 0.00214
```

The force constants are Φ(iα, jβ) = −ΔF(jβ)/Δu(iα), with the forces at rest taken off. In the first cell the force on O1 changes by -0.33539 eV/Å along its shift, so its spring that way is 0.33539/0.015 = 22.359 eV/Å² from this one sense. The two senses are averaged, and symmetry supplies the other atoms.

An exact Φ is symmetric, and each row sums to zero over the atoms, since moving the whole crystal costs nothing. The raw one is asymmetric by 0.00053 eV/Å² in root mean square and 0.019 at most, and its sums miss zero by up to 0.00038. Both faults were taken out. That repair, weighted by the masses and applied to a mode's eigenvector, measures the mode's noise, which is taken as no less than the root-mean-square asymmetry divided by the mode's mean mass, weighted by the squared displacements. For the lowest mode its size is 7.62e-05 eV/Å²/amu, which is worth 521.47 × √7.62e-05 = 4.6 cm⁻¹. A mode whose frequency is under its own noise can't be told from zero.

Each site's own block of Φ gives the springs that hold it when all other atoms stand still, and the frequencies at which it would rattle alone:

| Site | Atoms | Principal springs (eV/Å²) | Lone frequencies (cm⁻¹) |
| --- | --- | --- | --- |
| O1 | 2 | 4.99 9.22 50.65 | 291 396 928 |
| O2 | 2 | 4.85 8.93 51.74 | 287 390 938 |
| Si1 | 2 | 12.54 17.04 17.80 | 348 406 415 |
| Si2 | 2 | 13.51 16.54 16.98 | 362 400 405 |
| Si3 | 2 | 14.75 17.77 32.80 | 378 415 564 |
| Si4 | 1 | 12.01 16.68 17.17 | 341 402 408 |
| Si5 | 2 | 15.04 17.54 33.14 | 382 412 566 |
| Si6 | 2 | 12.54 16.46 17.41 | 348 399 411 |
| Si10 | 1 | 42.86 43.23 43.90 | 644 647 652 |
| Se1 | 2 | 1.65 10.28 12.63 | 75 188 209 |
| Se2 | 2 | 1.33 8.76 13.17 | 68 174 213 |
| Se3 | 2 | 1.66 9.89 12.66 | 76 185 209 |
| Se4 | 2 | 1.62 10.72 11.51 | 75 192 199 |
| Se5 | 2 | 1.44 10.47 12.72 | 70 190 209 |
| Se6 | 2 | 1.67 10.27 13.39 | 76 188 215 |
| Se7 | 2 | 1.61 9.49 13.10 | 74 181 212 |
| Se8 | 2 | 1.60 10.62 12.75 | 74 191 210 |
| Se9 | 2 | 2.29 11.80 13.37 | 89 202 215 |
| Se10 | 2 | 2.11 10.25 13.59 | 85 188 216 |
| Se11 | 2 | 1.52 9.89 12.44 | 72 185 207 |
| Se12 | 2 | 1.82 10.35 12.89 | 79 189 211 |
| Se13 | 2 | 1.73 9.10 12.52 | 77 177 208 |
| Se14 | 2 | 1.37 9.95 12.86 | 69 185 210 |
| Se15 | 2 | 1.75 9.15 12.85 | 78 177 210 |
| Se16 | 2 | 2.00 10.06 12.49 | 83 186 207 |
| Se17 | 2 | 1.38 10.18 11.70 | 69 187 201 |
| Se18 | 2 | 2.21 11.78 13.05 | 87 201 212 |
| Sn1 | 2 | 9.23 11.67 14.15 | 145 163 180 |
| Sn2 | 2 | 9.96 11.42 13.93 | 151 162 179 |
| Sn3 | 2 | 8.74 13.07 14.08 | 141 173 180 |
| Sn4 | 2 | 9.49 13.22 13.50 | 147 174 176 |

### The modes

Dividing Φ by the square roots of the two masses gives the dynamical matrix, whose eigenvalues are the squared frequencies. Three are the crystal's rigid translations, which leaves 177 optical modes. The matrix was first split by the point group's representations, so that each mode has a label however close two frequencies lie. By symmetry the optical modes are 88A + 89B, allowed in both Raman and infrared spectra.

For the highest mode the eigenvalue is 4.4563 eV/Å²/amu, and 521.47 × √4.4563 = 1100.8 cm⁻¹. These are transverse frequencies, without the field of a long polar wave. The number of atoms that take part is the inverse of the sum of the squares of their shares of the kinetic energy.

| Mode | cm⁻¹ | THz | Symmetry | Allowed in | Atoms taking part | Kinetic energy and motion |
| --- | --- | --- | --- | --- | --- | --- |
| 1 | 27.9 | 0.84 | B | Raman and infrared | 35.4 | Se 71%, Sn 17% |
| 2 | 28.8 | 0.86 | A | Raman and infrared | 27.5 | Se 72%, Sn 21% |
| 3 | 33.9 | 1.02 | B | Raman and infrared | 12.4 | Se 78% |
| 4 | 37.7 | 1.13 | A | Raman and infrared | 40.2 | Se 68%, Sn 22% |
| 5 | 38.0 | 1.14 | B | Raman and infrared | 16.6 | Se 84% |
| 6 | 40.1 | 1.20 | B | Raman and infrared | 18.0 | Se 81% |
| 7 | 41.7 | 1.25 | A | Raman and infrared | 24.8 | Se 81%, Sn 15% |
| 8 | 44.2 | 1.32 | B | Raman and infrared | 29.7 | Se 78% |
| 9 | 45.4 | 1.36 | A | Raman and infrared | 20.7 | Se 79%, Sn 17% |
| 10 | 45.9 | 1.38 | B | Raman and infrared | 36.9 | Se 69%, Sn 26% |
| 11 | 47.5 | 1.43 | A | Raman and infrared | 33.3 | Se 79%, Sn 16% |
| 12 | 48.1 | 1.44 | A | Raman and infrared | 30.4 | Se 74%, Sn 22% |
| 13 | 48.4 | 1.45 | B | Raman and infrared | 33.4 | Se 69%, Sn 27% |
| 14 | 51.2 | 1.54 | A | Raman and infrared | 23.4 | Se 74%, Sn 20% |
| 15 | 51.8 | 1.55 | A | Raman and infrared | 28.6 | Se 70%, Sn 27% |
| 16 | 52.2 | 1.57 | B | Raman and infrared | 28.6 | Se 79%, Sn 16% |
| 17 | 53.9 | 1.61 | A | Raman and infrared | 28.9 | Se 71%, Sn 24% |
| 18 | 54.3 | 1.63 | B | Raman and infrared | 30.1 | Se 73%, Sn 21% |
| 19 | 54.9 | 1.65 | A | Raman and infrared | 31.2 | Se 73%, Sn 23% |
| 20 | 56.6 | 1.70 | B | Raman and infrared | 16.4 | Se 81%, Sn 15% |
| 21 | 57.8 | 1.73 | A | Raman and infrared | 20.7 | Se 72%, Sn 26% |
| 22 | 57.9 | 1.74 | B | Raman and infrared | 29.4 | Se 74%, Sn 22% |
| 23 | 59.1 | 1.77 | B | Raman and infrared | 27.7 | Se 84% |
| 24 | 59.4 | 1.78 | B | Raman and infrared | 28.4 | Se 84% |
| 25 | 60.1 | 1.80 | A | Raman and infrared | 25.0 | Se 87% |
| 26 | 61.3 | 1.84 | B | Raman and infrared | 27.0 | Se 77%, Sn 20% |
| 27 | 61.6 | 1.85 | A | Raman and infrared | 28.9 | Se 78%, Sn 19% |
| 28 | 61.8 | 1.85 | A | Raman and infrared | 25.7 | Se 76%, Sn 22% |
| 29 | 63.4 | 1.90 | A | Raman and infrared | 33.4 | Se 80%, Sn 15% |
| 30 | 63.4 | 1.90 | B | Raman and infrared | 23.3 | Se 77%, Sn 21% |
| 31 | 64.4 | 1.93 | B | Raman and infrared | 28.4 | Se 67%, Sn 29% |
| 32 | 65.2 | 1.96 | A | Raman and infrared | 28.0 | Se 73%, Sn 23% |
| 33 | 66.0 | 1.98 | B | Raman and infrared | 19.0 | Se 79%, Sn 18% |
| 34 | 67.3 | 2.02 | A | Raman and infrared | 23.7 | Se 86% |
| 35 | 68.5 | 2.05 | B | Raman and infrared | 31.1 | Se 78%, Sn 17% |
| 36 | 69.1 | 2.07 | B | Raman and infrared | 23.3 | Se 79%, Sn 17% |
| 37 | 70.5 | 2.11 | A | Raman and infrared | 28.9 | Se 82% |
| 38 | 70.9 | 2.12 | B | Raman and infrared | 26.1 | Se 67%, Sn 30% |
| 39 | 71.6 | 2.15 | A | Raman and infrared | 28.4 | Se 76%, Sn 22%; bends Si₅Se₁₆ groups |
| 40 | 72.5 | 2.17 | A | Raman and infrared | 34.3 | Se 77%, Sn 20% |
| 41 | 73.6 | 2.21 | A | Raman and infrared | 24.2 | Se 74%, Sn 23% |
| 42 | 74.0 | 2.22 | B | Raman and infrared | 24.2 | Se 85% |
| 43 | 75.6 | 2.27 | B | Raman and infrared | 22.4 | Se 90% |
| 44 | 76.1 | 2.28 | A | Raman and infrared | 28.1 | Se 78%, Sn 18% |
| 45 | 77.0 | 2.31 | B | Raman and infrared | 27.6 | Se 81%, Sn 15%; bends Si₅Se₁₆ groups |
| 46 | 77.4 | 2.32 | A | Raman and infrared | 26.9 | Se 82%, Sn 17% |
| 47 | 79.0 | 2.37 | B | Raman and infrared | 19.3 | Se 85% |
| 48 | 79.6 | 2.39 | A | Raman and infrared | 23.7 | Se 75%, Sn 22% |
| 49 | 81.0 | 2.43 | B | Raman and infrared | 23.4 | Se 85% |
| 50 | 81.3 | 2.44 | B | Raman and infrared | 19.9 | Se 87% |
| 51 | 82.5 | 2.47 | A | Raman and infrared | 28.6 | Se 77%, Sn 20% |
| 52 | 83.6 | 2.51 | A | Raman and infrared | 17.5 | Se 92% |
| 53 | 87.3 | 2.62 | B | Raman and infrared | 15.1 | Se 82%; bends Si₅O₄Se₁₂ groups |
| 54 | 89.2 | 2.68 | B | Raman and infrared | 25.0 | Se 83% |
| 55 | 89.7 | 2.69 | A | Raman and infrared | 20.2 | Se 88% |
| 56 | 91.5 | 2.74 | A | Raman and infrared | 22.9 | Se 82%, Sn 17% |
| 57 | 92.4 | 2.77 | B | Raman and infrared | 22.0 | Se 80%; bends Si₅Se₁₆ groups |
| 58 | 92.9 | 2.79 | A | Raman and infrared | 17.2 | Se 90%; bends Si₅Se₁₆ groups |
| 59 | 94.8 | 2.84 | B | Raman and infrared | 26.4 | Se 77% |
| 60 | 98.7 | 2.96 | B | Raman and infrared | 32.6 | Se 65%, Sn 21% |
| 61 | 99.7 | 2.99 | B | Raman and infrared | 29.4 | Se 64%, Sn 24% |
| 62 | 102.1 | 3.06 | A | Raman and infrared | 33.5 | Se 77% |
| 63 | 103.0 | 3.09 | A | Raman and infrared | 29.8 | Se 81% |
| 64 | 106.3 | 3.19 | B | Raman and infrared | 33.2 | Se 76% |
| 65 | 109.2 | 3.27 | A | Raman and infrared | 23.2 | Se 80% |
| 66 | 111.9 | 3.35 | A | Raman and infrared | 29.6 | Se 78%; bends Si₅Se₁₆ groups |
| 67 | 112.0 | 3.36 | B | Raman and infrared | 35.6 | Se 69%, Sn 15% |
| 68 | 113.2 | 3.39 | B | Raman and infrared | 34.8 | Se 67% |
| 69 | 114.2 | 3.42 | B | Raman and infrared | 40.2 | Se 73% |
| 70 | 115.0 | 3.45 | A | Raman and infrared | 26.3 | Se 70%, Sn 21% |
| 71 | 117.5 | 3.52 | A | Raman and infrared | 34.9 | Se 78%; bends Si₅Se₁₆ groups |
| 72 | 117.6 | 3.53 | B | Raman and infrared | 31.9 | Se 70%, Sn 20% |
| 73 | 120.3 | 3.61 | B | Raman and infrared | 34.7 | Se 70%, Sn 18% |
| 74 | 120.9 | 3.63 | A | Raman and infrared | 28.1 | Se 72%, Sn 20%; bends Si₅Se₁₆ groups |
| 75 | 122.0 | 3.66 | A | Raman and infrared | 16.7 | Se 72%; bends Si₅O₄Se₁₂ groups |
| 76 | 123.2 | 3.69 | A | Raman and infrared | 27.2 | Se 69%, Sn 19%; bends Si₅O₄Se₁₂ groups |
| 77 | 126.6 | 3.80 | B | Raman and infrared | 19.2 | Se 76%; bends Si₅Se₁₆ groups |
| 78 | 128.5 | 3.85 | B | Raman and infrared | 21.5 | Se 76%; bends Si₅Se₁₆ groups |
| 79 | 131.2 | 3.93 | A | Raman and infrared | 13.5 | Se 74%; bends Si₅O₄Se₁₂ groups |
| 80 | 137.3 | 4.12 | A | Raman and infrared | 22.3 | Se 82%; bends Si₅Se₁₆ groups |
| 81 | 141.8 | 4.25 | A | Raman and infrared | 34.4 | Se 76%, Si 17%; bends Si₅Se₁₆ groups |
| 82 | 143.8 | 4.31 | B | Raman and infrared | 16.9 | Se 81%; bends SiSe₄ groups |
| 83 | 145.0 | 4.35 | A | Raman and infrared | 41.2 | Se 62%, Si 21% |
| 84 | 148.2 | 4.44 | A | Raman and infrared | 27.6 | Se 72% |
| 85 | 152.3 | 4.57 | B | Raman and infrared | 18.4 | Se 82%; bends Si₅Se₁₆ groups |
| 86 | 153.0 | 4.59 | B | Raman and infrared | 15.4 | Se 84%; bends Si₅Se₁₆ groups |
| 87 | 161.6 | 4.85 | B | Raman and infrared | 16.0 | Se 67%, Si 19%; bends Si₅O₄Se₁₂ groups |
| 88 | 164.3 | 4.93 | B | Raman and infrared | 14.7 | Se 68%, Si 19%; bends Si₅O₄Se₁₂ groups |
| 89 | 169.5 | 5.08 | A | Raman and infrared | 11.3 | Se 85%; bends Si₅Se₁₆ groups |
| 90 | 175.0 | 5.25 | A | Raman and infrared | 15.6 | Se 92%; bends Si₅O₄Se₁₂ groups |
| 91 | 176.8 | 5.30 | B | Raman and infrared | 23.8 | Se 87% |
| 92 | 178.0 | 5.34 | A | Raman and infrared | 36.0 | Se 81% |
| 93 | 183.7 | 5.51 | B | Raman and infrared | 18.2 | Se 76%, O 17%; bends Si₅O₄Se₁₂ groups |
| 94 | 185.7 | 5.57 | A | Raman and infrared | 31.3 | Se 95% |
| 95 | 190.1 | 5.70 | B | Raman and infrared | 25.8 | Se 92% |
| 96 | 193.1 | 5.79 | A | Raman and infrared | 32.5 | Se 97%; stretches Sn–Se |
| 97 | 193.8 | 5.81 | B | Raman and infrared | 16.2 | Se 98%; stretches Sn–Se |
| 98 | 196.5 | 5.89 | A | Raman and infrared | 25.1 | Se 98%; stretches Sn–Se |
| 99 | 205.7 | 6.17 | A | Raman and infrared | 14.6 | Se 96%; stretches Si–Se symmetrically |
| 100 | 208.3 | 6.25 | B | Raman and infrared | 14.5 | Se 44%, O 35%, Sn 18%; bends Si₅O₄Se₁₂ groups |
| 101 | 209.3 | 6.28 | B | Raman and infrared | 24.3 | Se 73%, Sn 15% |
| 102 | 211.6 | 6.34 | A | Raman and infrared | 30.3 | Se 83% |
| 103 | 213.8 | 6.41 | B | Raman and infrared | 25.8 | Se 79% |
| 104 | 213.8 | 6.41 | B | Raman and infrared | 33.3 | Se 70% |
| 105 | 214.1 | 6.42 | A | Raman and infrared | 23.8 | Se 92%; stretches Si–Se |
| 106 | 216.0 | 6.48 | B | Raman and infrared | 20.2 | Se 88%; stretches Si–Se |
| 107 | 216.1 | 6.48 | A | Raman and infrared | 22.4 | Se 66%, Sn 22%; stretches Sn–Se |
| 108 | 223.3 | 6.70 | B | Raman and infrared | 22.4 | Se 73%, Sn 25%; stretches Sn–Se |
| 109 | 223.5 | 6.70 | A | Raman and infrared | 18.7 | Se 88%; stretches Si–Se |
| 110 | 224.6 | 6.73 | B | Raman and infrared | 19.2 | Se 61%, Sn 30%; stretches Sn–Se |
| 111 | 224.8 | 6.74 | A | Raman and infrared | 17.6 | Se 78%, Sn 21%; stretches Sn–Se |
| 112 | 225.8 | 6.77 | A | Raman and infrared | 25.0 | Se 76%, Sn 23%; stretches Sn–Se |
| 113 | 226.7 | 6.80 | B | Raman and infrared | 27.2 | Se 73%, Sn 25%; stretches Sn–Se |
| 114 | 227.4 | 6.82 | A | Raman and infrared | 25.0 | Se 65%, Sn 32%; stretches Sn–Se |
| 115 | 228.6 | 6.85 | B | Raman and infrared | 29.3 | Se 62%, Sn 29%; stretches Sn–Se |
| 116 | 229.0 | 6.86 | A | Raman and infrared | 18.5 | Se 70%, Sn 29%; stretches Sn–Se |
| 117 | 231.7 | 6.95 | B | Raman and infrared | 35.0 | Se 67%, Sn 21%; stretches Sn–Se |
| 118 | 235.1 | 7.05 | B | Raman and infrared | 14.4 | Se 60%, Sn 35%; stretches Sn–Se |
| 119 | 235.3 | 7.06 | A | Raman and infrared | 18.9 | Se 64%, Sn 35%; stretches Sn–Se |
| 120 | 239.7 | 7.19 | B | Raman and infrared | 18.2 | Se 59%, Sn 37%; stretches Sn–Se |
| 121 | 240.9 | 7.22 | A | Raman and infrared | 16.6 | Se 59%, Sn 40%; stretches Sn–Se |
| 122 | 241.7 | 7.25 | B | Raman and infrared | 24.3 | Se 59%, Sn 30%; stretches Sn–Se |
| 123 | 242.7 | 7.28 | A | Raman and infrared | 25.3 | Se 58%, Sn 39%; stretches Sn–Se |
| 124 | 243.3 | 7.29 | A | Raman and infrared | 13.0 | Se 58%, Sn 40%; stretches Sn–Se |
| 125 | 244.0 | 7.32 | B | Raman and infrared | 23.6 | Se 59%, Sn 27%; stretches Sn–Se |
| 126 | 244.9 | 7.34 | A | Raman and infrared | 25.5 | Se 56%, Sn 39%; stretches Sn–Se |
| 127 | 246.2 | 7.38 | B | Raman and infrared | 17.6 | Se 57%, Sn 38%; stretches Sn–Se |
| 128 | 246.9 | 7.40 | A | Raman and infrared | 14.8 | Se 58%, Sn 41%; stretches Sn–Se |
| 129 | 247.7 | 7.43 | B | Raman and infrared | 27.0 | Se 59%, Sn 36%; stretches Sn–Se |
| 130 | 249.9 | 7.49 | B | Raman and infrared | 20.6 | Se 59%, Sn 37%; stretches Sn–Se |
| 131 | 251.5 | 7.54 | A | Raman and infrared | 27.2 | Se 57%, Sn 29%; stretches Sn–Se |
| 132 | 253.4 | 7.60 | A | Raman and infrared | 25.9 | Se 55%, Sn 30%; stretches Sn–Se |
| 133 | 259.9 | 7.79 | B | Raman and infrared | 17.4 | Se 50%, O 26%, Sn 17%; stretches Sn–Se |
| 134 | 261.0 | 7.83 | B | Raman and infrared | 18.3 | Se 53%, O 20%, Sn 19%; stretches Sn–Se |
| 135 | 267.5 | 8.02 | A | Raman and infrared | 12.8 | O 49%, Se 39% |
| 136 | 325.5 | 9.76 | A | Raman and infrared | 7.0 | O 73%; bends Si₅O₄Se₁₂ groups |
| 137 | 329.1 | 9.87 | A | Raman and infrared | 8.9 | O 60%, Si 26% |
| 138 | 357.0 | 10.70 | B | Raman and infrared | 10.9 | Si 49%, O 41% |
| 139 | 357.5 | 10.72 | A | Raman and infrared | 4.3 | Si 75%, Se 25%; stretches Si–Se out of phase |
| 140 | 362.6 | 10.87 | B | Raman and infrared | 10.6 | O 46%, Si 45%; bends Si₅O₄Se₁₂ groups |
| 141 | 376.1 | 11.27 | B | Raman and infrared | 7.5 | Si 78%, Se 21%; stretches Si–Se out of phase |
| 142 | 378.7 | 11.35 | B | Raman and infrared | 7.2 | Si 79%, Se 21%; stretches Si–Se out of phase |
| 143 | 386.8 | 11.60 | A | Raman and infrared | 4.9 | Si 81%, Se 18%; stretches Si–Se |
| 144 | 386.9 | 11.60 | A | Raman and infrared | 5.2 | Si 80%, Se 18%; stretches Si–Se out of phase |
| 145 | 390.6 | 11.71 | A | Raman and infrared | 8.8 | O 63%, Si 31%; bends Si₅O₄Se₁₂ groups |
| 146 | 395.6 | 11.86 | B | Raman and infrared | 3.9 | Si 81%, Se 18%; stretches Si–Se out of phase |
| 147 | 398.5 | 11.95 | A | Raman and infrared | 5.1 | Si 76%, Se 17%; stretches Si–Se out of phase |
| 148 | 407.1 | 12.20 | B | Raman and infrared | 5.9 | Si 81%, Se 18%; stretches Si–Se out of phase |
| 149 | 411.7 | 12.34 | A | Raman and infrared | 4.0 | Si 80%; stretches Si–Se out of phase |
| 150 | 415.0 | 12.44 | B | Raman and infrared | 4.6 | Si 82%, Se 18%; stretches Si–Se out of phase |
| 151 | 416.5 | 12.49 | B | Raman and infrared | 6.2 | Si 79%; stretches Si–Se out of phase |
| 152 | 418.6 | 12.55 | A | Raman and infrared | 4.1 | Si 81%; stretches Si–Se out of phase |
| 153 | 422.1 | 12.65 | B | Raman and infrared | 6.8 | Si 78%; stretches Si–Se out of phase |
| 154 | 434.0 | 13.01 | B | Raman and infrared | 4.7 | Si 83%, Se 16%; stretches Si–Se out of phase |
| 155 | 434.2 | 13.02 | A | Raman and infrared | 3.9 | Si 82%, Se 16%; stretches Si–Se out of phase |
| 156 | 436.4 | 13.08 | B | Raman and infrared | 5.5 | Si 83%, Se 16%; stretches Si–Se out of phase |
| 157 | 438.8 | 13.15 | A | Raman and infrared | 3.7 | Si 84%, Se 15%; stretches Si–Se |
| 158 | 444.0 | 13.31 | A | Raman and infrared | 5.8 | Si 83%, Se 16%; stretches Si–Se out of phase |
| 159 | 445.6 | 13.36 | A | Raman and infrared | 5.8 | Si 83%, Se 16%; stretches Si–Se out of phase |
| 160 | 446.2 | 13.38 | B | Raman and infrared | 5.4 | Si 83%, Se 16%; stretches Si–Se out of phase |
| 161 | 450.1 | 13.49 | B | Raman and infrared | 7.6 | Si 84%, Se 16%; stretches Si–Se out of phase |
| 162 | 450.9 | 13.52 | A | Raman and infrared | 5.4 | Si 83%, Se 16%; stretches Si–Se |
| 163 | 453.3 | 13.59 | A | Raman and infrared | 8.2 | Si 81%; stretches Si–Se out of phase |
| 164 | 455.9 | 13.67 | B | Raman and infrared | 4.6 | Si 82%; stretches Si–Se out of phase |
| 165 | 456.0 | 13.67 | A | Raman and infrared | 7.4 | Si 83%; stretches Si–Se out of phase |
| 166 | 463.8 | 13.90 | B | Raman and infrared | 7.2 | Si 82%; stretches Si–Se |
| 167 | 466.6 | 13.99 | A | Raman and infrared | 7.9 | Si 76%; stretches Si–Se out of phase |
| 168 | 470.3 | 14.10 | B | Raman and infrared | 6.9 | Si 85%; stretches Si–Se |
| 169 | 473.3 | 14.19 | B | Raman and infrared | 4.5 | Si 86%; stretches Si–Se |
| 170 | 516.9 | 15.50 | A | Raman and infrared | 8.0 | Si 60%, O 38%; stretches Si–O symmetrically |
| 171 | 701.7 | 21.04 | A | Raman and infrared | 4.0 | Si 85%; stretches Si–O |
| 172 | 716.1 | 21.47 | B | Raman and infrared | 4.1 | Si 81%, O 19%; stretches Si–O |
| 173 | 716.3 | 21.47 | B | Raman and infrared | 4.1 | Si 80%, O 20%; stretches Si–O |
| 174 | 1005.0 | 30.13 | A | Raman and infrared | 5.7 | O 77%, Si 23%; stretches Si–O out of phase |
| 175 | 1009.3 | 30.26 | B | Raman and infrared | 3.1 | O 77%, Si 23%; stretches Si–O out of phase |
| 176 | 1023.1 | 30.67 | B | Raman and infrared | 3.1 | O 77%, Si 23%; stretches Si–O out of phase |
| 177 | 1100.8 | 33.00 | A | Raman and infrared | 5.3 | O 86%; stretches Si–O |

The eigenvectors of the lowest and highest modes follow, weighted by mass and of unit length, with one partner of any degenerate set:

| Atom | 28 cm⁻¹ (B) | 29 cm⁻¹ (A) | 34 cm⁻¹ (B) | 1023 cm⁻¹ (B) | 1101 cm⁻¹ (A) |
| --- | --- | --- | --- | --- | --- |
| O1 | 0.098 -0.009 0.000 | 0.011 -0.026 0.013 | 0.010 0.026 -0.060 | -0.031 -0.006 -0.011 | 0.339 0.277 -0.074 |
| O2 | 0.074 -0.017 -0.009 | -0.021 -0.022 0.014 | 0.026 -0.011 -0.102 | 0.124 -0.396 0.457 | 0.089 -0.308 0.357 |
| O3 | 0.098 0.009 0.000 | -0.011 -0.026 -0.013 | 0.010 -0.026 -0.060 | -0.031 0.006 -0.011 | -0.339 0.277 0.074 |
| O4 | 0.074 0.017 -0.009 | 0.021 -0.022 -0.014 | 0.026 0.011 -0.102 | 0.124 0.396 0.457 | -0.089 -0.308 -0.357 |
| Si1 | -0.099 0.004 0.017 | 0.023 0.026 -0.002 | -0.020 -0.029 0.004 | -0.002 0.000 0.005 | 0.000 0.000 0.000 |
| Si2 | -0.009 0.015 -0.003 | 0.125 -0.005 0.003 | 0.025 -0.060 0.040 | -0.001 -0.001 0.002 | 0.001 0.000 0.001 |
| Si3 | 0.118 0.008 -0.015 | 0.011 -0.030 0.014 | 0.021 0.010 -0.016 | 0.009 0.003 -0.008 | -0.145 -0.113 -0.017 |
| Si4 | -0.094 0.000 0.005 | 0.000 0.015 0.000 | -0.005 0.000 0.052 | 0.001 0.000 0.004 | 0.000 0.000 0.000 |
| Si5 | 0.082 -0.016 -0.010 | -0.059 -0.028 0.014 | 0.006 0.058 -0.076 | 0.013 0.121 -0.146 | 0.013 0.126 -0.148 |
| Si6 | -0.066 -0.015 0.009 | -0.078 0.024 0.012 | -0.007 0.057 0.014 | -0.002 0.001 0.004 | 0.000 0.000 0.000 |
| Si7 | 0.118 -0.008 -0.015 | -0.011 -0.030 -0.014 | 0.021 -0.010 -0.016 | 0.009 -0.003 -0.008 | 0.145 -0.113 0.017 |
| Si8 | -0.009 -0.015 -0.003 | -0.125 -0.005 -0.003 | 0.025 0.060 0.040 | -0.001 0.001 0.002 | -0.001 0.000 -0.001 |
| Si9 | -0.099 -0.004 0.017 | -0.023 0.026 0.002 | -0.020 0.029 0.004 | -0.002 0.000 0.005 | 0.000 0.000 0.000 |
| Si10 | 0.116 0.000 -0.007 | 0.000 -0.030 0.000 | 0.019 0.000 -0.112 | -0.198 0.000 -0.349 | 0.000 0.016 0.000 |
| Si11 | -0.066 0.015 0.009 | 0.078 0.024 -0.012 | -0.007 -0.057 0.014 | -0.002 -0.001 0.004 | 0.000 0.000 0.000 |
| Si12 | 0.082 0.016 -0.010 | 0.059 -0.028 -0.014 | 0.006 -0.058 -0.076 | 0.013 -0.121 -0.146 | -0.013 0.126 0.148 |
| Se1 | -0.176 0.038 0.015 | 0.023 0.047 0.024 | -0.011 -0.107 0.031 | 0.000 0.000 -0.001 | 0.000 0.000 0.000 |
| Se2 | 0.141 -0.005 0.001 | -0.104 -0.055 0.022 | -0.019 0.119 -0.051 | -0.001 0.005 -0.001 | 0.002 0.000 0.001 |
| Se3 | -0.104 -0.004 0.068 | 0.095 0.076 0.008 | -0.107 -0.009 -0.062 | 0.000 0.000 -0.002 | 0.000 0.000 0.000 |
| Se4 | -0.030 -0.036 0.058 | -0.150 0.081 0.037 | 0.015 0.130 0.057 | 0.000 0.000 -0.001 | 0.000 0.000 0.000 |
| Se5 | -0.018 -0.019 -0.012 | -0.269 0.069 -0.001 | 0.052 0.129 0.036 | -0.001 -0.001 -0.001 | 0.000 0.000 0.000 |
| Se6 | 0.156 0.051 -0.023 | 0.109 -0.019 0.008 | -0.004 -0.069 -0.063 | 0.004 -0.006 -0.005 | 0.000 0.001 0.000 |
| Se7 | 0.085 0.041 0.046 | 0.135 -0.009 -0.043 | -0.016 -0.135 0.058 | 0.000 0.000 0.000 | 0.000 0.000 0.000 |
| Se8 | -0.153 0.024 0.051 | -0.033 0.038 -0.049 | -0.005 -0.023 0.036 | 0.000 0.001 -0.001 | 0.000 0.000 0.000 |
| Se9 | -0.172 -0.019 0.009 | 0.046 0.062 0.000 | -0.034 -0.008 0.076 | 0.000 0.000 -0.001 | 0.000 0.000 0.000 |
| Se10 | 0.179 0.027 -0.049 | -0.037 -0.016 -0.043 | -0.006 0.002 -0.024 | 0.000 0.002 0.003 | 0.000 0.000 0.000 |
| Se11 | -0.081 0.032 -0.036 | 0.135 -0.009 -0.044 | 0.047 -0.047 0.105 | 0.000 0.000 -0.001 | 0.000 0.000 0.000 |
| Se12 | -0.123 0.043 0.019 | 0.136 0.021 -0.004 | -0.027 -0.049 -0.006 | 0.000 0.001 -0.001 | 0.000 0.000 0.000 |
| Se13 | -0.028 -0.047 -0.003 | -0.240 -0.067 -0.029 | 0.084 0.106 -0.006 | 0.001 0.000 0.000 | 0.000 0.000 0.000 |
| Se14 | 0.033 -0.045 -0.054 | -0.140 -0.089 0.027 | -0.052 0.337 -0.267 | -0.002 0.001 -0.005 | -0.001 0.001 0.002 |
| Se15 | 0.137 0.021 -0.056 | 0.061 -0.094 0.024 | 0.126 0.035 0.033 | 0.000 -0.001 0.001 | 0.002 0.000 -0.003 |
| Se16 | -0.094 -0.035 -0.007 | -0.126 0.045 0.006 | -0.028 0.095 0.053 | 0.000 0.000 -0.001 | 0.000 0.000 0.000 |
| Se17 | 0.231 0.084 -0.014 | 0.008 -0.066 0.034 | -0.015 -0.024 0.025 | -0.001 0.000 0.002 | 0.001 -0.001 0.000 |
| Se18 | -0.138 -0.033 0.007 | -0.053 0.045 0.059 | -0.009 0.033 0.059 | 0.000 -0.001 -0.001 | 0.000 0.000 0.000 |
| Se19 | 0.231 -0.084 -0.014 | -0.008 -0.066 -0.034 | -0.015 0.024 0.025 | -0.001 0.000 0.002 | -0.001 -0.001 0.000 |
| Se20 | -0.094 0.035 -0.007 | 0.126 0.045 -0.006 | -0.028 -0.095 0.053 | 0.000 0.000 -0.001 | 0.000 0.000 0.000 |
| Se21 | 0.137 -0.021 -0.056 | -0.061 -0.094 -0.024 | 0.126 -0.035 0.033 | 0.000 0.001 0.001 | -0.002 0.000 0.003 |
| Se22 | 0.033 0.045 -0.054 | 0.140 -0.089 -0.027 | -0.052 -0.337 -0.267 | -0.002 -0.001 -0.005 | 0.001 0.001 -0.002 |
| Se23 | -0.028 0.047 -0.003 | 0.240 -0.067 0.029 | 0.084 -0.106 -0.006 | 0.001 0.000 0.000 | 0.000 0.000 0.000 |
| Se24 | -0.123 -0.043 0.019 | -0.136 0.021 0.004 | -0.027 0.049 -0.006 | 0.000 -0.001 -0.001 | 0.000 0.000 0.000 |
| Se25 | -0.081 -0.032 -0.036 | -0.135 -0.009 0.044 | 0.047 0.047 0.105 | 0.000 0.000 -0.001 | 0.000 0.000 0.000 |
| Se26 | 0.179 -0.027 -0.049 | 0.037 -0.016 0.043 | -0.006 -0.002 -0.024 | 0.000 -0.002 0.003 | 0.000 0.000 0.000 |
| Se27 | -0.172 0.019 0.009 | -0.046 0.062 0.000 | -0.034 0.008 0.076 | 0.000 0.000 -0.001 | 0.000 0.000 0.000 |
| Se28 | -0.153 -0.024 0.051 | 0.033 0.038 0.049 | -0.005 0.023 0.036 | 0.000 -0.001 -0.001 | 0.000 0.000 0.000 |
| Se29 | 0.085 -0.041 0.046 | -0.135 -0.009 0.043 | -0.016 0.135 0.058 | 0.000 0.000 0.000 | 0.000 0.000 0.000 |
| Se30 | 0.156 -0.051 -0.023 | -0.109 -0.019 -0.008 | -0.004 0.069 -0.063 | 0.004 0.006 -0.005 | 0.000 0.001 0.000 |
| Se31 | -0.018 0.019 -0.012 | 0.269 0.069 0.001 | 0.052 -0.129 0.036 | -0.001 0.001 -0.001 | 0.000 0.000 0.000 |
| Se32 | -0.030 0.036 0.058 | 0.150 0.081 -0.037 | 0.015 -0.130 0.057 | 0.000 0.000 -0.001 | 0.000 0.000 0.000 |
| Se33 | -0.104 0.004 0.068 | -0.095 0.076 -0.008 | -0.107 0.009 -0.062 | 0.000 0.000 -0.002 | 0.000 0.000 0.000 |
| Se34 | 0.141 0.005 0.001 | 0.104 -0.055 -0.022 | -0.019 -0.119 -0.051 | -0.001 -0.005 -0.001 | -0.002 0.000 -0.001 |
| Se35 | -0.176 -0.038 0.015 | -0.023 0.047 -0.024 | -0.011 0.107 0.031 | 0.000 0.000 -0.001 | 0.000 0.000 0.000 |
| Se36 | -0.138 0.033 0.007 | 0.053 0.045 -0.059 | -0.009 -0.033 0.059 | 0.000 0.001 -0.001 | 0.000 0.000 0.000 |
| Sn1 | 0.210 0.026 -0.019 | -0.079 0.019 -0.039 | -0.049 0.056 0.017 | 0.001 -0.004 -0.005 | 0.000 -0.001 -0.001 |
| Sn2 | 0.063 -0.032 -0.008 | 0.201 -0.010 0.018 | 0.051 -0.117 -0.035 | -0.001 0.002 0.003 | -0.001 0.000 0.000 |
| Sn3 | -0.058 -0.035 0.008 | 0.209 -0.010 -0.017 | -0.070 -0.127 -0.062 | 0.004 -0.002 0.003 | 0.000 0.000 0.000 |
| Sn4 | -0.169 0.013 0.009 | -0.111 -0.019 -0.020 | 0.047 0.092 0.098 | 0.000 0.000 0.002 | 0.000 0.000 0.000 |
| Sn5 | -0.169 -0.013 0.009 | 0.111 -0.019 0.020 | 0.047 -0.092 0.098 | 0.000 0.000 0.002 | 0.000 0.000 0.000 |
| Sn6 | -0.058 0.035 0.008 | -0.209 -0.010 0.017 | -0.070 0.127 -0.062 | 0.004 0.002 0.003 | 0.000 0.000 0.000 |
| Sn7 | 0.063 0.032 -0.008 | -0.201 -0.010 -0.018 | 0.051 0.117 -0.035 | -0.001 -0.002 0.003 | 0.001 0.000 0.000 |
| Sn8 | 0.210 -0.026 -0.019 | 0.079 0.019 0.039 | -0.049 -0.056 0.017 | 0.001 0.004 -0.005 | 0.000 -0.001 0.001 |

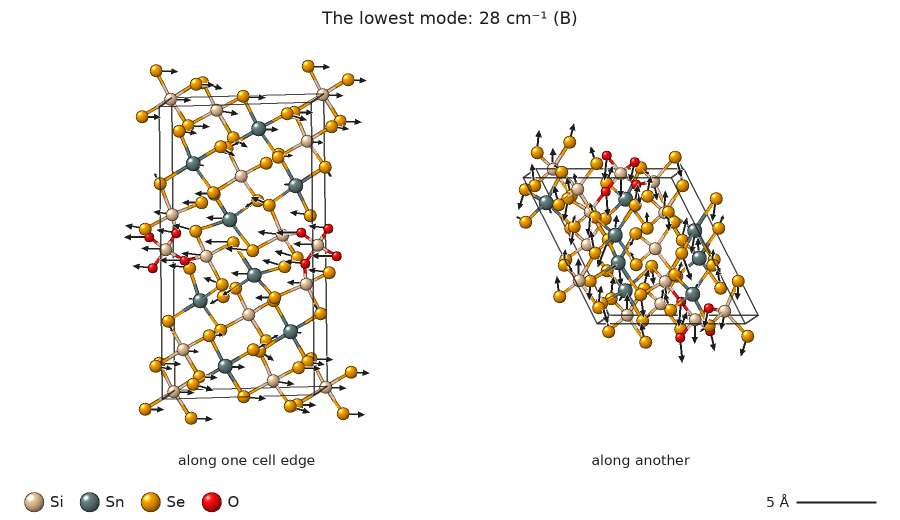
The lowest mode of polymorph F2 of Si3Sn2Se9O, at 28 cm⁻¹ (B). Its kinetic energy and motion: Se 71%, Sn 17%. The arrows give the atoms' displacements, much enlarged and seen along two edges of the cell. Those under 15% of the largest are left out.

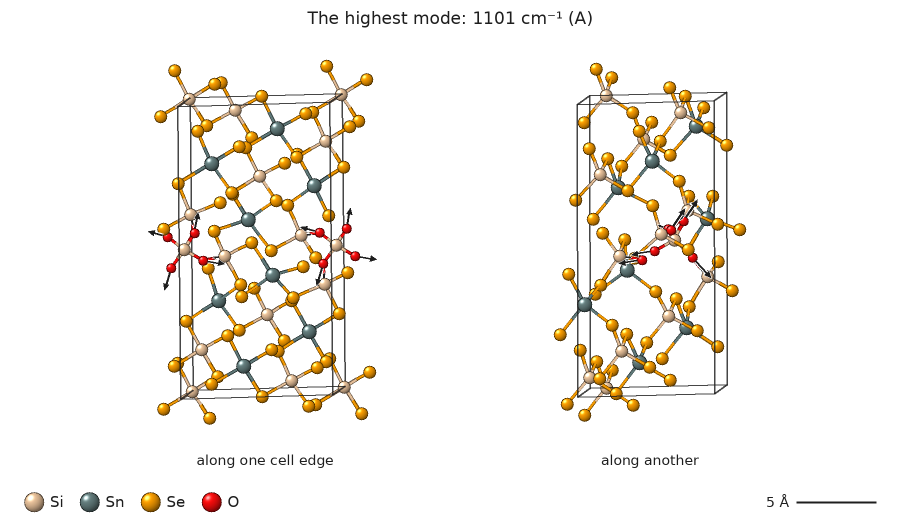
The highest mode of polymorph F2 of Si3Sn2Se9O, at 1101 cm⁻¹ (A). Its kinetic energy and motion: O 86%; stretches Si–O. The arrows give the atoms' displacements, much enlarged and seen along two edges of the cell. Those under 15% of the largest are left out.

### Convergence and error bars

To test the settings, a mode was frozen in, by 0.03 Å for the atom that moves most, in both senses. The table has its normal coordinate Q in Å √amu, and the returned forces projected on it, in eV/(Å √amu). The frequency is 521.47 times the root of (F₋ − F₊)/2Q.

| Mode | k-mesh | Cutoff (eV) | Q | F₊ | F₋ | cm⁻¹ |
| --- | --- | --- | --- | --- | --- | --- |
| 102 cm⁻¹ (A) | 4×3×2 | 500 | 1.09232 | -0.041911 | 0.041961 | 102.18 |
| 102 cm⁻¹ (A) | 5×5×3 | 500 | 1.09232 | -0.041914 | 0.041954 | 102.17 |
| 102 cm⁻¹ (A) | 4×3×2 | 650 | 1.09232 | -0.041908 | 0.041956 | 102.17 |
| 1101 cm⁻¹ (A) | 4×3×2 | 500 | 0.25008 | -1.149776 | 1.088909 | 1103.24 |
| 1101 cm⁻¹ (A) | 5×5×3 | 500 | 0.25008 | -1.149760 | 1.088922 | 1103.24 |
| 1101 cm⁻¹ (A) | 4×3×2 | 650 | 0.25008 | -1.149842 | 1.089240 | 1103.33 |

So the mode at 102 cm⁻¹ (A) moves by 0.00 for the finer mesh, 0.00 for the higher cutoff, 0.03 for freezing the mode in place of single atoms and 0.13 for the noise in the force constants, which add in quadrature to ±0.2 cm⁻¹.

So the mode at 1101 cm⁻¹ (A) moves by 0.00 for the finer mesh, 0.10 for the higher cutoff, 2.42 for freezing the mode in place of single atoms and 0.06 for the noise in the force constants, which add in quadrature to ±2.5 cm⁻¹.

The error bars are numerical, and rounded up. They leave out the functional's own error, which is usually the larger, and all effects of temperature.

### Against the learned potential

The search for structures calculated the same modes in its learned interatomic potential, which is neither PET-MAD nor PET-OMat, and returned the frequencies in the last column.

| Place | DFT (cm⁻¹) | Potential (cm⁻¹) |
| --- | --- | --- |
| 1 | 28 | 29 |
| 2 | 29 | 30 |
| 3 | 34 | 35 |
| 4 | 38 | 39 |
| 5 | 38 | 39 |
| 6 | 40 | 41 |
| 7 | 42 | 42 |
| 8 | 44 | 45 |
| 9 | 45 | 46 |
| 10 | 46 | 47 |
| 11 | 48 | 48 |
| 12 | 48 | 49 |
| 13 | 48 | 50 |
| 14 | 51 | 52 |
| 15 | 52 | 53 |
| 16 | 52 | 54 |
| 17 | 54 | 55 |
| 18 | 54 | 56 |
| 19 | 55 | 56 |
| 20 | 57 | 59 |
| 21 | 58 | 60 |
| 22 | 58 | 60 |
| 23 | 59 | 61 |
| 24 | 59 | 61 |
| 25 | 60 | 62 |
| 26 | 61 | 63 |
| 27 | 62 | 63 |
| 28 | 62 | 64 |
| 29 | 63 | 65 |
| 30 | 63 | 65 |
| 31 | 64 | 66 |
| 32 | 65 | 67 |
| 33 | 66 | 68 |
| 34 | 67 | 69 |
| 35 | 68 | 70 |
| 36 | 69 | 71 |
| 37 | 70 | 72 |
| 38 | 71 | 73 |
| 39 | 72 | 73 |
| 40 | 73 | 74 |
| 41 | 74 | 76 |
| 42 | 74 | 76 |
| 43 | 76 | 77 |
| 44 | 76 | 78 |
| 45 | 77 | 78 |
| 46 | 77 | 79 |
| 47 | 79 | 81 |
| 48 | 80 | 82 |
| 49 | 81 | 83 |
| 50 | 81 | 83 |
| 51 | 82 | 84 |
| 52 | 84 | 85 |
| 53 | 87 | 89 |
| 54 | 89 | 91 |
| 55 | 90 | 91 |
| 56 | 91 | 93 |
| 57 | 92 | 94 |
| 58 | 93 | 94 |
| 59 | 95 | 97 |
| 60 | 99 | 101 |
| 61 | 100 | 103 |
| 62 | 102 | 104 |
| 63 | 103 | 105 |
| 64 | 106 | 109 |
| 65 | 109 | 111 |
| 66 | 112 | 114 |
| 67 | 112 | 115 |
| 68 | 113 | 116 |
| 69 | 114 | 117 |
| 70 | 115 | 118 |
| 71 | 118 | 120 |
| 72 | 118 | 121 |
| 73 | 120 | 123 |
| 74 | 121 | 124 |
| 75 | 122 | 126 |
| 76 | 123 | 126 |
| 77 | 127 | 129 |
| 78 | 129 | 131 |
| 79 | 131 | 134 |
| 80 | 137 | 139 |
| 81 | 142 | 144 |
| 82 | 144 | 146 |
| 83 | 145 | 148 |
| 84 | 148 | 151 |
| 85 | 152 | 154 |
| 86 | 153 | 155 |
| 87 | 162 | 165 |
| 88 | 164 | 167 |
| 89 | 170 | 172 |
| 90 | 175 | 179 |
| 91 | 177 | 183 |
| 92 | 178 | 184 |
| 93 | 184 | 190 |
| 94 | 186 | 193 |
| 95 | 190 | 197 |
| 96 | 193 | 200 |
| 97 | 194 | 201 |
| 98 | 197 | 204 |
| 99 | 206 | 211 |
| 100 | 208 | 214 |
| 101 | 209 | 215 |
| 102 | 212 | 218 |
| 103 | 214 | 220 |
| 104 | 214 | 220 |
| 105 | 214 | 220 |
| 106 | 216 | 222 |
| 107 | 216 | 224 |
| 108 | 223 | 230 |
| 109 | 224 | 232 |
| 110 | 225 | 233 |
| 111 | 225 | 234 |
| 112 | 226 | 235 |
| 113 | 227 | 236 |
| 114 | 227 | 237 |
| 115 | 229 | 238 |
| 116 | 229 | 239 |
| 117 | 232 | 240 |
| 118 | 235 | 245 |
| 119 | 235 | 246 |
| 120 | 240 | 250 |
| 121 | 241 | 251 |
| 122 | 242 | 251 |
| 123 | 243 | 253 |
| 124 | 243 | 254 |
| 125 | 244 | 254 |
| 126 | 245 | 255 |
| 127 | 246 | 256 |
| 128 | 247 | 258 |
| 129 | 248 | 258 |
| 130 | 250 | 260 |
| 131 | 251 | 261 |
| 132 | 253 | 263 |
| 133 | 260 | 269 |
| 134 | 261 | 270 |
| 135 | 268 | 274 |
| 136 | 325 | 332 |
| 137 | 329 | 335 |
| 138 | 357 | 364 |
| 139 | 357 | 370 |
| 140 | 363 | 372 |
| 141 | 376 | 390 |
| 142 | 379 | 393 |
| 143 | 387 | 398 |
| 144 | 387 | 398 |
| 145 | 391 | 399 |
| 146 | 396 | 408 |
| 147 | 398 | 410 |
| 148 | 407 | 423 |
| 149 | 412 | 424 |
| 150 | 415 | 429 |
| 151 | 417 | 431 |
| 152 | 419 | 431 |
| 153 | 422 | 435 |
| 154 | 434 | 447 |
| 155 | 434 | 447 |
| 156 | 436 | 449 |
| 157 | 439 | 453 |
| 158 | 444 | 457 |
| 159 | 446 | 459 |
| 160 | 446 | 460 |
| 161 | 450 | 464 |
| 162 | 451 | 465 |
| 163 | 453 | 466 |
| 164 | 456 | 469 |
| 165 | 456 | 470 |
| 166 | 464 | 477 |
| 167 | 467 | 479 |
| 168 | 470 | 484 |
| 169 | 473 | 487 |
| 170 | 517 | 524 |
| 171 | 702 | 710 |
| 172 | 716 | 725 |
| 173 | 716 | 725 |
| 174 | 1005 | 1020 |
| 175 | 1009 | 1024 |
| 176 | 1023 | 1038 |
| 177 | 1101 | 1122 |

Paired in order of frequency, the learned potential's 177 optical modes differ from DFT's by 8 cm⁻¹ in root mean square, and by 21 at most. Above 100 cm⁻¹ the potential is 2.9% higher at the median. Its lowest is 29 cm⁻¹ and its highest 1122. Each method is on its own relaxed cell.

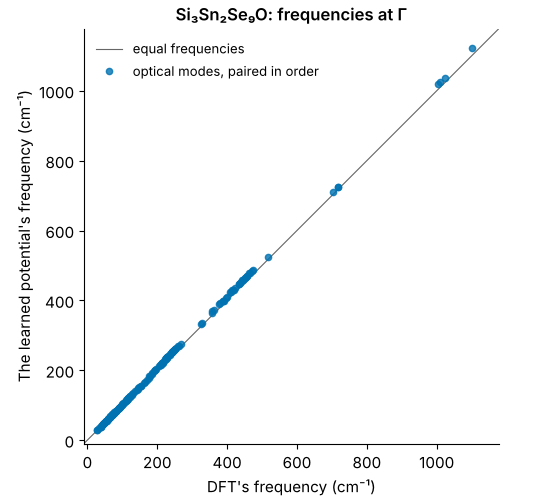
The optical frequencies at Γ of polymorph F2 of Si3Sn2Se9O, in the learned potential against DFT, paired in order of frequency and not by symmetry. An imaginary frequency is drawn as negative.

```
Our DFT code, r²SCAN+rVV10, a relaxation of the cell and the atoms: 60 atoms (C2 at rest), 4×3×2 k-points, 500 eV, 17 s on one NVIDIA H100 GPU
Our DFT code, r²SCAN+rVV10, the forces and stress at rest: 60 atoms (C2 at rest), 4×3×2 k-points, 500 eV, 7 s on one NVIDIA H100 GPU
Our DFT code, r²SCAN+rVV10, the forces of a displaced cell: 60 atoms (C2 at rest), 4×3×2 k-points, 500 eV, 7 s (median of 180 runs) on one NVIDIA H100 GPU
Our DFT code, r²SCAN+rVV10, the forces of a frozen mode: 60 atoms (C2 at rest), 4×3×2 k-points, 500 eV, 6 s (median of 4 runs) on one NVIDIA H100 GPU
Our DFT code, r²SCAN+rVV10, the forces of a frozen mode: 60 atoms (C2 at rest), 5×5×3 k-points, 500 eV, 9 s (median of 4 runs) on one NVIDIA H100 GPU
Our DFT code, r²SCAN+rVV10, the forces of a frozen mode: 60 atoms (C2 at rest), 4×3×2 k-points, 650 eV, 8 s (median of 4 runs) on one NVIDIA H100 GPU
```

### Limits

Only Γ was calculated, so these modes say nothing of distortions that enlarge the cell. They are harmonic, at 0 K.

## Permittivity and Born charges: polymorph F2 of Si3Sn2Se9O

The state of this polymorph that was run is F2-1.

### The electrons' response

A steady field polarises the electrons while the nuclei stay where they are. Density-functional perturbation theory gives that response, local fields included, here in r²SCAN in our DFT code, starting from a mesh of 3×3×2 k-points. The cell is the one that was relaxed for the vibrations, in r²SCAN+rVV10, and the axes are its Cartesian ones. The gap in this run is 1.84 eV.

It returned the following, as our script lays it out, with the sites numbered from 0 in the order O1, O2, O3, O4, Si1, Si2, Si3, Si4, Si5, Si6, Si7, Si8, Si9, Si10, Si11, Si12, Se1, Se2, Se3, Se4, Se5, Se6, Se7, Se8, Se9, Se10, Se11, Se12, Se13, Se14, Se15, Se16, Se17, Se18, Se19, Se20, Se21, Se22, Se23, Se24, Se25, Se26, Se27, Se28, Se29, Se30, Se31, Se32, Se33, Se34, Se35, Se36, Sn1, Sn2, Sn3, Sn4, Sn5, Sn6, Sn7, Sn8.

```
  ε∞ (high-frequency dielectric tensor):
        6.130021    -0.000000    -0.052601
       -0.000000     6.212429    -0.000000
       -0.052601    -0.000000     6.221262
  Born effective charges Z* (e; rows j = field, columns β = displacement):
    site 0:
         -3.071318    -1.333197     0.219282
         -1.296413    -2.731061     0.117036
          0.365149    -0.084159    -1.499088
    site 1:
         -1.529491    -0.060785    -0.452123
          0.142796    -2.813333     1.288717
         -0.238661     1.371595    -3.028599
    site 2:
         -3.071318     1.333197     0.219282
          1.296413    -2.731061    -0.117036
          0.365149     0.084159    -1.499088
    site 3:
         -1.529491     0.060785    -0.452123
         -0.142796    -2.813333    -1.288717
         -0.238661    -1.371595    -3.028599
    site 4:
          2.688274    -0.113551     1.156173
          0.018728     2.658664     0.152115
         -1.493320    -0.033911     2.692741
    site 5:
          2.589691     0.033096     1.395518
         -0.109354     2.959603     0.161903
         -1.405220    -0.051904     2.593412
    site 6:
          2.801345    -0.062472     0.803010
         -0.271227     3.129855    -0.234390
         -1.763158     0.308120     3.305708
    site 7:
          2.683454    -0.000000    -1.146775
         -0.000000     2.785723    -0.000000
          1.246886     0.000000     2.696024
    site 8:
          3.419477     0.298058     1.735334
         -0.299384     2.996988     0.363347
         -0.860122    -0.059236     2.952736
    site 9:
          2.712106    -0.048521     1.410699
          0.149972     2.728686     0.001850
         -1.228698     0.102941     2.508504
    site 10:
          2.801345     0.062472     0.803010
          0.271227     3.129855     0.234390
         -1.763158    -0.308120     3.305708
    site 11:
          2.589691    -0.033096     1.395518
          0.109354     2.959603    -0.161903
         -1.405220     0.051904     2.593412
    site 12:
          2.688274     0.113551     1.156173
         -0.018728     2.658664    -0.152115
         -1.493320     0.033911     2.692741
    site 13:
          4.250584    -0.000000    -0.641919
         -0.000000     5.290560    -0.000000
          0.674815     0.000000     4.188629
    site 14:
          2.712106     0.048521     1.410699
         -0.149972     2.728686    -0.001850
         -1.228698    -0.102941     2.508504
    site 15:
          3.419477    -0.298058     1.735334
          0.299384     2.996988    -0.363347
         -0.860122     0.059236     2.952736
    site 16:
         -1.793265    -0.660185     0.089203
         -0.663683    -1.416949    -0.021453
          0.306009     0.024526    -1.086326
    site 17:
         -1.840255     0.580100    -0.203330
          0.536784    -1.292647    -0.119353
          0.231456    -0.487667    -0.856024
    site 18:
         -1.016477    -0.107825    -0.206455
         -0.053239    -1.484408    -0.726387
          0.046790    -0.583340    -1.824883
    site 19:
         -1.150175     0.098007    -0.365470
         -0.047051    -1.284250     0.624002
          0.001227     0.623817    -1.670145
    site 20:
         -1.749813    -0.745805    -0.057739
         -0.867430    -1.511422    -0.048586
          0.249571     0.140957    -1.198214
    site 21:
         -1.823332     0.877750    -0.059159
          0.502662    -1.529314     0.096704
          0.097648    -0.260976    -1.026190
    site 22:
         -1.088964    -0.038958    -0.244995
          0.106115    -1.612471    -0.962920
          0.043821    -0.717631    -1.799465
    site 23:
         -1.028564     0.097618    -0.284604
         -0.011619    -1.468590     0.644336
          0.013260     0.632844    -1.771474
    site 24:
         -1.726376     0.620870     0.249964
          0.538504    -1.529498    -0.223995
          0.216155    -0.132019    -1.103280
    site 25:
         -0.973692    -0.136084    -0.099544
          0.034982    -1.647399    -0.407344
          0.031911    -0.851887    -1.780341
    site 26:
         -0.933513     0.095841    -0.265479
          0.043257    -1.498616     0.642457
         -0.019703     0.671305    -1.748503
    site 27:
         -1.748995    -0.681737     0.023992
         -0.559765    -1.550964     0.045905
          0.310668     0.041307    -1.012510
    site 28:
         -1.763724     0.653705     0.081042
          0.753878    -1.612486     0.003898
          0.244728     0.012932    -0.996815
    site 29:
         -1.205980    -0.126374    -0.299088
         -0.109320    -1.188057    -0.945609
         -0.013317    -0.632292    -1.584187
    site 30:
         -0.745074     0.530874    -0.339366
          0.023583    -1.388266     0.451798
          0.064719     0.575653    -2.044668
    site 31:
         -1.933471    -0.539558     0.063900
         -0.640570    -1.556367    -0.089370
          0.335913     0.088349    -0.757086
    site 32:
         -1.508382     0.590839    -0.074706
          0.804556    -1.140133    -0.085041
          0.477664    -0.191131    -1.078140
    site 33:
         -1.106790    -0.149334    -0.220466
         -0.185302    -1.486372    -0.579232
         -0.243029    -0.630071    -1.736998
    site 34:
         -1.508382    -0.590839    -0.074706
         -0.804556    -1.140133     0.085041
          0.477664     0.191131    -1.078140
    site 35:
         -1.933471     0.539558     0.063900
          0.640570    -1.556367     0.089370
          0.335913    -0.088349    -0.757086
    site 36:
         -0.745074    -0.530874    -0.339366
         -0.023583    -1.388266    -0.451798
          0.064719    -0.575653    -2.044668
    site 37:
         -1.205980     0.126374    -0.299088
          0.109320    -1.188057     0.945609
         -0.013317     0.632292    -1.584187
    site 38:
         -1.763724    -0.653705     0.081042
         -0.753878    -1.612486    -0.003898
          0.244728    -0.012932    -0.996815
    site 39:
         -1.748995     0.681737     0.023992
          0.559765    -1.550964    -0.045905
          0.310668    -0.041307    -1.012510
    site 40:
         -0.933513    -0.095841    -0.265479
         -0.043257    -1.498616    -0.642457
         -0.019703    -0.671305    -1.748503
    site 41:
         -0.973692     0.136084    -0.099544
         -0.034982    -1.647399     0.407344
          0.031911     0.851887    -1.780341
    site 42:
         -1.726376    -0.620870     0.249964
         -0.538504    -1.529498     0.223995
          0.216155     0.132019    -1.103280
    site 43:
         -1.028564    -0.097618    -0.284604
          0.011619    -1.468590    -0.644336
          0.013260    -0.632844    -1.771474
    site 44:
         -1.088964     0.038958    -0.244995
         -0.106115    -1.612471     0.962920
          0.043821     0.717631    -1.799465
    site 45:
         -1.823332    -0.877750    -0.059159
         -0.502662    -1.529314    -0.096704
          0.097648     0.260976    -1.026190
    site 46:
         -1.749813     0.745805    -0.057739
          0.867430    -1.511422     0.048586
          0.249571    -0.140957    -1.198214
    site 47:
         -1.150175    -0.098007    -0.365470
          0.047051    -1.284250    -0.624002
          0.001227    -0.623817    -1.670145
    site 48:
         -1.016477     0.107825    -0.206455
          0.053239    -1.484408     0.726387
          0.046790     0.583340    -1.824883
    site 49:
         -1.840255    -0.580100    -0.203330
         -0.536784    -1.292647     0.119353
          0.231456     0.487667    -0.856024
    site 50:
         -1.793265     0.660185     0.089203
          0.663683    -1.416949     0.021453
          0.306009    -0.024526    -1.086326
    site 51:
         -1.106790     0.149334    -0.220466
          0.185302    -1.486372     0.579232
         -0.243029     0.630071    -1.736998
    site 52:
          3.018653    -0.132314    -0.594012
          0.223746     3.177158    -0.495642
          0.807309     0.327040     3.083694
    site 53:
          3.008202    -0.412339    -0.692711
          0.311548     3.173560     0.029911
          0.942393     0.138749     3.061410
    site 54:
          3.001597     0.128703    -0.921933
         -0.183564     3.458869    -0.141109
          0.706383     0.215327     3.078901
    site 55:
          3.031289    -0.044560    -0.952591
         -0.002858     3.421077     0.058251
          0.811601    -0.156245     2.883502
    site 56:
          3.031289     0.044560    -0.952591
          0.002858     3.421077    -0.058251
          0.811601     0.156245     2.883502
    site 57:
          3.001597    -0.128703    -0.921933
          0.183564     3.458869     0.141109
          0.706383    -0.215327     3.078901
    site 58:
          3.008202     0.412339    -0.692711
         -0.311548     3.173560    -0.029911
          0.942393    -0.138749     3.061410
    site 59:
          3.018653     0.132314    -0.594012
         -0.223746     3.177158     0.495642
          0.807309    -0.327040     3.083694
  Z* charge neutrality: 0.00271305 e pre-enforcement
  ε∞ is read to err by 0.005485, Z* by 0.002331 e
```

This build chooses its own k-points for the field. Its relative estimates, times the values, put the error of ε∞ at 0.00549 and that of the charges at 0.00233 e.

The principal values of the electronic permittivity ε∞ are 6.106, 6.212 and 6.245, with a mean of 6.188. Their square roots, 2.471, 2.492 and 2.499, are the refractive indices well below the gap and above the vibrations.

### Born charges

A Born charge Z*(αβ) is the dipole along α that appears for each Å that the atom moves along β, which is also the force along β in a field along α. The charges have to sum to zero over the cell. Our DFT code's raw ones missed that by 0.0027 e, which it took off itself. The printed tensors come to the following in e, for one atom of each site:

| Site | Atoms | Mean | Principal values of the symmetric part |
| --- | --- | --- | --- |
| O1 | 2 | -2.434 | -4.25 -1.71 -1.34 |
| O2 | 2 | -2.457 | -4.28 -1.75 -1.34 |
| Si1 | 2 | 2.680 | 2.52 2.63 2.88 |
| Si2 | 2 | 2.714 | 2.58 2.59 2.97 |
| Si3 | 2 | 3.079 | 2.49 3.13 3.62 |
| Si4 | 1 | 2.722 | 2.64 2.74 2.79 |
| Si5 | 2 | 3.123 | 2.64 3.04 3.69 |
| Si6 | 2 | 2.650 | 2.47 2.67 2.81 |
| Si10 | 1 | 4.577 | 4.18 4.25 5.29 |
| Se1 | 2 | -1.432 | -2.31 -1.13 -0.85 |
| Se2 | 2 | -1.330 | -2.21 -1.14 -0.63 |
| Se3 | 2 | -1.442 | -2.34 -1.01 -0.97 |
| Se4 | 2 | -1.368 | -2.16 -1.15 -0.80 |
| Se5 | 2 | -1.486 | -2.45 -1.19 -0.81 |
| Se6 | 2 | -1.460 | -2.39 -1.05 -0.94 |
| Se7 | 2 | -1.500 | -2.55 -1.12 -0.83 |
| Se8 | 2 | -1.423 | -2.29 -1.05 -0.93 |
| Se9 | 2 | -1.453 | -2.29 -1.05 -1.02 |
| Se10 | 2 | -1.467 | -2.35 -1.08 -0.97 |
| Se11 | 2 | -1.394 | -2.31 -0.98 -0.89 |
| Se12 | 2 | -1.437 | -2.30 -1.08 -0.93 |
| Se13 | 2 | -1.458 | -2.41 -1.10 -0.87 |
| Se14 | 2 | -1.326 | -2.24 -1.17 -0.57 |
| Se15 | 2 | -1.393 | -2.37 -1.17 -0.64 |
| Se16 | 2 | -1.416 | -2.38 -1.16 -0.71 |
| Se17 | 2 | -1.242 | -2.10 -1.02 -0.60 |
| Se18 | 2 | -1.443 | -2.30 -1.04 -0.99 |
| Sn1 | 2 | 3.093 | 2.91 3.14 3.23 |
| Sn2 | 2 | 3.081 | 2.88 3.14 3.22 |
| Sn3 | 2 | 3.180 | 2.93 3.15 3.47 |
| Sn4 | 2 | 3.112 | 2.85 3.06 3.43 |

The mean Born charges are -2.45 on O (nominally -2), +2.98 on Si (nominally +4), -1.42 on Se (nominally -2) and +3.12 on Sn (nominally +4). A Born charge differs from the ion's own charge because electrons shift along the bonds as their lengths change. The nominal charges are only those assumed for the formula, and needn't be the ions' own.

### The lattice's part

In a slow field the ions move too, along the modes that were calculated for the vibrations at Γ. A mode with the mass-weighted eigenvector e has the dipole p(α) = Σ Z*(αβ) e(β)/√m, summed over the atoms, and adds 4π(e²/4πε₀) p(α) p(β)/(V ω²) to the permittivity, where e²/4πε₀ = 14.400 eV Å.

For the mode that adds most, at 102 cm⁻¹ (A), |p|² is 0.20783 e²/amu, ω² is 0.03837 eV/Å²/amu and V is 1606.03 Å³. So it adds 4π × 14.400 × 0.20783/(1606.03 × 0.03837) = 0.610 to the trace, or 0.203 to the mean. All the real modes that carry a dipole follow.

| cm⁻¹ | Symmetry | Dipole p (e/√amu) | Δε xx | yy | zz | yz | xz | xy | Mean |
| --- | --- | --- | --- | --- | --- | --- | --- | --- | --- |
| 27.9 | B | 0.0036 0.0000 -0.0175 | 0.001 | 0.000 | 0.012 | 0.000 | -0.003 | 0.000 | 0.004 |
| 28.8 | A | 0.0000 0.0014 0.0000 | 0.000 | 0.000 | 0.000 | 0.000 | 0.000 | 0.000 | 0.000 |
| 33.9 | B | -0.0022 0.0000 0.0137 | 0.000 | 0.000 | 0.005 | 0.000 | -0.001 | 0.000 | 0.002 |
| 37.7 | A | 0.0000 0.0012 0.0000 | 0.000 | 0.000 | 0.000 | 0.000 | 0.000 | 0.000 | 0.000 |
| 38.0 | B | 0.0155 0.0000 0.0418 | 0.005 | 0.000 | 0.037 | 0.000 | 0.014 | 0.000 | 0.014 |
| 40.1 | B | 0.0259 0.0000 -0.0082 | 0.013 | 0.000 | 0.001 | 0.000 | -0.004 | 0.000 | 0.005 |
| 41.7 | A | 0.0000 0.0009 0.0000 | 0.000 | 0.000 | 0.000 | 0.000 | 0.000 | 0.000 | 0.000 |
| 44.2 | B | -0.0028 0.0000 -0.0178 | 0.000 | 0.000 | 0.005 | 0.000 | 0.001 | 0.000 | 0.002 |
| 45.4 | A | 0.0000 0.0015 0.0000 | 0.000 | 0.000 | 0.000 | 0.000 | 0.000 | 0.000 | 0.000 |
| 45.9 | B | -0.0039 0.0000 0.0609 | 0.000 | 0.000 | 0.054 | 0.000 | -0.003 | 0.000 | 0.018 |
| 47.5 | A | 0.0000 0.0061 0.0000 | 0.000 | 0.001 | 0.000 | 0.000 | 0.000 | 0.000 | 0.000 |
| 48.1 | A | 0.0000 -0.0054 0.0000 | 0.000 | 0.000 | 0.000 | 0.000 | 0.000 | 0.000 | 0.000 |
| 48.4 | B | -0.0501 0.0000 -0.0469 | 0.033 | 0.000 | 0.029 | 0.000 | 0.031 | 0.000 | 0.020 |
| 51.2 | A | 0.0000 0.0019 0.0000 | 0.000 | 0.000 | 0.000 | 0.000 | 0.000 | 0.000 | 0.000 |
| 51.8 | A | 0.0000 0.0096 0.0000 | 0.000 | 0.001 | 0.000 | 0.000 | 0.000 | 0.000 | 0.000 |
| 52.2 | B | 0.0341 0.0000 -0.0799 | 0.013 | 0.000 | 0.072 | 0.000 | -0.031 | 0.000 | 0.028 |
| 53.9 | A | 0.0000 -0.0185 0.0000 | 0.000 | 0.004 | 0.000 | 0.000 | 0.000 | 0.000 | 0.001 |
| 54.3 | B | -0.0653 0.0000 0.0026 | 0.044 | 0.000 | 0.000 | 0.000 | -0.002 | 0.000 | 0.015 |
| 54.9 | A | 0.0000 -0.0223 0.0000 | 0.000 | 0.005 | 0.000 | 0.000 | 0.000 | 0.000 | 0.002 |
| 56.6 | B | 0.1163 0.0000 -0.0291 | 0.129 | 0.000 | 0.008 | 0.000 | -0.032 | 0.000 | 0.046 |
| 57.8 | A | 0.0000 0.0231 0.0000 | 0.000 | 0.005 | 0.000 | 0.000 | 0.000 | 0.000 | 0.002 |
| 57.9 | B | -0.0043 0.0000 -0.0755 | 0.000 | 0.000 | 0.052 | 0.000 | 0.003 | 0.000 | 0.017 |
| 59.1 | B | 0.0535 0.0000 -0.0662 | 0.025 | 0.000 | 0.038 | 0.000 | -0.031 | 0.000 | 0.021 |
| 59.4 | B | -0.0522 0.0000 -0.0736 | 0.024 | 0.000 | 0.047 | 0.000 | 0.033 | 0.000 | 0.024 |
| 60.1 | A | 0.0000 -0.0224 0.0000 | 0.000 | 0.004 | 0.000 | 0.000 | 0.000 | 0.000 | 0.001 |
| 61.3 | B | 0.0158 0.0000 0.0544 | 0.002 | 0.000 | 0.024 | 0.000 | 0.007 | 0.000 | 0.009 |
| 61.6 | A | 0.0000 -0.0159 0.0000 | 0.000 | 0.002 | 0.000 | 0.000 | 0.000 | 0.000 | 0.001 |
| 61.8 | A | 0.0000 0.0343 0.0000 | 0.000 | 0.009 | 0.000 | 0.000 | 0.000 | 0.000 | 0.003 |
| 63.4 | A | 0.0000 -0.0122 0.0000 | 0.000 | 0.001 | 0.000 | 0.000 | 0.000 | 0.000 | 0.000 |
| 63.4 | B | -0.0535 0.0000 -0.1245 | 0.022 | 0.000 | 0.118 | 0.000 | 0.051 | 0.000 | 0.047 |
| 64.4 | B | -0.0468 0.0000 0.0468 | 0.016 | 0.000 | 0.016 | 0.000 | -0.016 | 0.000 | 0.011 |
| 65.2 | A | 0.0000 0.0141 0.0000 | 0.000 | 0.001 | 0.000 | 0.000 | 0.000 | 0.000 | 0.000 |
| 66.0 | B | 0.1624 0.0000 0.0160 | 0.186 | 0.000 | 0.002 | 0.000 | 0.018 | 0.000 | 0.062 |
| 67.3 | A | 0.0000 -0.0448 0.0000 | 0.000 | 0.014 | 0.000 | 0.000 | 0.000 | 0.000 | 0.005 |
| 68.5 | B | 0.0256 0.0000 -0.0973 | 0.004 | 0.000 | 0.062 | 0.000 | -0.016 | 0.000 | 0.022 |
| 69.1 | B | -0.0908 0.0000 0.0731 | 0.053 | 0.000 | 0.034 | 0.000 | -0.043 | 0.000 | 0.029 |
| 70.5 | A | 0.0000 0.0311 0.0000 | 0.000 | 0.006 | 0.000 | 0.000 | 0.000 | 0.000 | 0.002 |
| 70.9 | B | -0.0060 0.0000 0.0151 | 0.000 | 0.000 | 0.001 | 0.000 | -0.001 | 0.000 | 0.001 |
| 71.6 | A | 0.0000 -0.0456 0.0000 | 0.000 | 0.012 | 0.000 | 0.000 | 0.000 | 0.000 | 0.004 |
| 72.5 | A | 0.0000 -0.0564 0.0000 | 0.000 | 0.019 | 0.000 | 0.000 | 0.000 | 0.000 | 0.006 |
| 73.6 | A | 0.0000 -0.0131 0.0000 | 0.000 | 0.001 | 0.000 | 0.000 | 0.000 | 0.000 | 0.000 |
| 74.0 | B | 0.0646 0.0000 0.1110 | 0.023 | 0.000 | 0.069 | 0.000 | 0.040 | 0.000 | 0.031 |
| 75.6 | B | 0.0505 0.0000 0.0001 | 0.014 | 0.000 | 0.000 | 0.000 | 0.000 | 0.000 | 0.005 |
| 76.1 | A | 0.0000 -0.0408 0.0000 | 0.000 | 0.009 | 0.000 | 0.000 | 0.000 | 0.000 | 0.003 |
| 77.0 | B | -0.0362 0.0000 -0.0451 | 0.007 | 0.000 | 0.010 | 0.000 | 0.008 | 0.000 | 0.006 |
| 77.4 | A | 0.0000 0.0668 0.0000 | 0.000 | 0.023 | 0.000 | 0.000 | 0.000 | 0.000 | 0.008 |
| 79.0 | B | 0.0500 0.0000 0.0101 | 0.012 | 0.000 | 0.001 | 0.000 | 0.002 | 0.000 | 0.004 |
| 79.6 | A | 0.0000 0.2264 0.0000 | 0.000 | 0.248 | 0.000 | 0.000 | 0.000 | 0.000 | 0.083 |
| 81.0 | B | 0.0447 0.0000 0.0088 | 0.009 | 0.000 | 0.000 | 0.000 | 0.002 | 0.000 | 0.003 |
| 81.3 | B | 0.0453 0.0000 -0.0816 | 0.010 | 0.000 | 0.031 | 0.000 | -0.017 | 0.000 | 0.013 |
| 82.5 | A | 0.0000 -0.2772 0.0000 | 0.000 | 0.346 | 0.000 | 0.000 | 0.000 | 0.000 | 0.115 |
| 83.6 | A | 0.0000 -0.1150 0.0000 | 0.000 | 0.058 | 0.000 | 0.000 | 0.000 | 0.000 | 0.019 |
| 87.3 | B | -0.0382 0.0000 -0.0073 | 0.006 | 0.000 | 0.000 | 0.000 | 0.001 | 0.000 | 0.002 |
| 89.2 | B | -0.0276 0.0000 0.0046 | 0.003 | 0.000 | 0.000 | 0.000 | 0.000 | 0.000 | 0.001 |
| 89.7 | A | 0.0000 -0.1834 0.0000 | 0.000 | 0.128 | 0.000 | 0.000 | 0.000 | 0.000 | 0.043 |
| 91.5 | A | 0.0000 -0.3679 0.0000 | 0.000 | 0.495 | 0.000 | 0.000 | 0.000 | 0.000 | 0.165 |
| 92.4 | B | -0.0758 0.0000 -0.0222 | 0.021 | 0.000 | 0.002 | 0.000 | 0.006 | 0.000 | 0.007 |
| 92.9 | A | 0.0000 -0.0067 0.0000 | 0.000 | 0.000 | 0.000 | 0.000 | 0.000 | 0.000 | 0.000 |
| 94.8 | B | 0.0308 0.0000 -0.0559 | 0.003 | 0.000 | 0.011 | 0.000 | -0.006 | 0.000 | 0.005 |
| 98.7 | B | 0.0981 0.0000 -0.0290 | 0.030 | 0.000 | 0.003 | 0.000 | -0.009 | 0.000 | 0.011 |
| 99.7 | B | -0.0253 0.0000 -0.1156 | 0.002 | 0.000 | 0.041 | 0.000 | 0.009 | 0.000 | 0.014 |
| 102.1 | A | 0.0000 -0.4559 0.0000 | 0.000 | 0.610 | 0.000 | 0.000 | 0.000 | 0.000 | 0.203 |
| 103.0 | A | 0.0000 0.1643 0.0000 | 0.000 | 0.078 | 0.000 | 0.000 | 0.000 | 0.000 | 0.026 |
| 106.3 | B | -0.0907 0.0000 -0.0372 | 0.022 | 0.000 | 0.004 | 0.000 | 0.009 | 0.000 | 0.009 |
| 109.2 | A | 0.0000 -0.0314 0.0000 | 0.000 | 0.003 | 0.000 | 0.000 | 0.000 | 0.000 | 0.001 |
| 111.9 | A | 0.0000 -0.0286 0.0000 | 0.000 | 0.002 | 0.000 | 0.000 | 0.000 | 0.000 | 0.001 |
| 112.0 | B | -0.1043 0.0000 0.1910 | 0.027 | 0.000 | 0.089 | 0.000 | -0.049 | 0.000 | 0.039 |
| 113.2 | B | -0.1430 0.0000 -0.0450 | 0.049 | 0.000 | 0.005 | 0.000 | 0.015 | 0.000 | 0.018 |
| 114.2 | B | -0.0405 0.0000 -0.0837 | 0.004 | 0.000 | 0.016 | 0.000 | 0.008 | 0.000 | 0.007 |
| 115.0 | A | 0.0000 0.0734 0.0000 | 0.000 | 0.012 | 0.000 | 0.000 | 0.000 | 0.000 | 0.004 |
| 117.5 | A | 0.0000 -0.0224 0.0000 | 0.000 | 0.001 | 0.000 | 0.000 | 0.000 | 0.000 | 0.000 |
| 117.6 | B | -0.0768 0.0000 -0.1028 | 0.013 | 0.000 | 0.023 | 0.000 | 0.017 | 0.000 | 0.012 |
| 120.3 | B | 0.0428 0.0000 -0.0510 | 0.004 | 0.000 | 0.006 | 0.000 | -0.005 | 0.000 | 0.003 |
| 120.9 | A | 0.0000 0.0254 0.0000 | 0.000 | 0.001 | 0.000 | 0.000 | 0.000 | 0.000 | 0.000 |
| 122.0 | A | 0.0000 0.0213 0.0000 | 0.000 | 0.001 | 0.000 | 0.000 | 0.000 | 0.000 | 0.000 |
| 123.2 | A | 0.0000 -0.0043 0.0000 | 0.000 | 0.000 | 0.000 | 0.000 | 0.000 | 0.000 | 0.000 |
| 126.6 | B | -0.1544 0.0000 -0.0675 | 0.046 | 0.000 | 0.009 | 0.000 | 0.020 | 0.000 | 0.018 |
| 128.5 | B | -0.0749 0.0000 0.1465 | 0.010 | 0.000 | 0.040 | 0.000 | -0.020 | 0.000 | 0.017 |
| 131.2 | A | 0.0000 -0.0528 0.0000 | 0.000 | 0.005 | 0.000 | 0.000 | 0.000 | 0.000 | 0.002 |
| 137.3 | A | 0.0000 -0.1464 0.0000 | 0.000 | 0.035 | 0.000 | 0.000 | 0.000 | 0.000 | 0.012 |
| 141.8 | A | 0.0000 -0.0007 0.0000 | 0.000 | 0.000 | 0.000 | 0.000 | 0.000 | 0.000 | 0.000 |
| 143.8 | B | -0.0356 0.0000 0.0653 | 0.002 | 0.000 | 0.006 | 0.000 | -0.003 | 0.000 | 0.003 |
| 145.0 | A | 0.0000 0.0827 0.0000 | 0.000 | 0.010 | 0.000 | 0.000 | 0.000 | 0.000 | 0.003 |
| 148.2 | A | 0.0000 -0.1190 0.0000 | 0.000 | 0.020 | 0.000 | 0.000 | 0.000 | 0.000 | 0.007 |
| 152.3 | B | -0.0381 0.0000 0.0196 | 0.002 | 0.000 | 0.001 | 0.000 | -0.001 | 0.000 | 0.001 |
| 153.0 | B | 0.0471 0.0000 0.0687 | 0.003 | 0.000 | 0.006 | 0.000 | 0.004 | 0.000 | 0.003 |
| 161.6 | B | 0.0447 0.0000 -0.0221 | 0.002 | 0.000 | 0.001 | 0.000 | -0.001 | 0.000 | 0.001 |
| 164.3 | B | 0.0554 0.0000 -0.0137 | 0.003 | 0.000 | 0.000 | 0.000 | -0.001 | 0.000 | 0.001 |
| 169.5 | A | 0.0000 -0.0790 0.0000 | 0.000 | 0.007 | 0.000 | 0.000 | 0.000 | 0.000 | 0.002 |
| 175.0 | A | 0.0000 -0.0131 0.0000 | 0.000 | 0.000 | 0.000 | 0.000 | 0.000 | 0.000 | 0.000 |
| 176.8 | B | -0.0382 0.0000 0.1141 | 0.001 | 0.000 | 0.013 | 0.000 | -0.004 | 0.000 | 0.005 |
| 178.0 | A | 0.0000 0.0085 0.0000 | 0.000 | 0.000 | 0.000 | 0.000 | 0.000 | 0.000 | 0.000 |
| 183.7 | B | -0.1247 0.0000 -0.0519 | 0.014 | 0.000 | 0.002 | 0.000 | 0.006 | 0.000 | 0.006 |
| 185.7 | A | 0.0000 0.0378 0.0000 | 0.000 | 0.001 | 0.000 | 0.000 | 0.000 | 0.000 | 0.000 |
| 190.1 | B | 0.0413 0.0000 -0.0859 | 0.001 | 0.000 | 0.006 | 0.000 | -0.003 | 0.000 | 0.003 |
| 193.1 | A | 0.0000 -0.1370 0.0000 | 0.000 | 0.015 | 0.000 | 0.000 | 0.000 | 0.000 | 0.005 |
| 193.8 | B | -0.0345 0.0000 -0.0018 | 0.001 | 0.000 | 0.000 | 0.000 | 0.000 | 0.000 | 0.000 |
| 196.5 | A | 0.0000 -0.1207 0.0000 | 0.000 | 0.012 | 0.000 | 0.000 | 0.000 | 0.000 | 0.004 |
| 205.7 | A | 0.0000 -0.0335 0.0000 | 0.000 | 0.001 | 0.000 | 0.000 | 0.000 | 0.000 | 0.000 |
| 208.3 | B | -0.2351 0.0000 0.2028 | 0.039 | 0.000 | 0.029 | 0.000 | -0.034 | 0.000 | 0.023 |
| 209.3 | B | -0.1512 0.0000 -0.1404 | 0.016 | 0.000 | 0.014 | 0.000 | 0.015 | 0.000 | 0.010 |
| 211.6 | A | 0.0000 0.0552 0.0000 | 0.000 | 0.002 | 0.000 | 0.000 | 0.000 | 0.000 | 0.001 |
| 213.8 | B | -0.2106 0.0000 -0.0871 | 0.030 | 0.000 | 0.005 | 0.000 | 0.012 | 0.000 | 0.012 |
| 213.8 | B | 0.1442 0.0000 0.1296 | 0.014 | 0.000 | 0.011 | 0.000 | 0.013 | 0.000 | 0.008 |
| 214.1 | A | 0.0000 -0.1319 0.0000 | 0.000 | 0.012 | 0.000 | 0.000 | 0.000 | 0.000 | 0.004 |
| 216.0 | B | 0.0101 0.0000 -0.1002 | 0.000 | 0.000 | 0.007 | 0.000 | -0.001 | 0.000 | 0.002 |
| 216.1 | A | 0.0000 -0.5329 0.0000 | 0.000 | 0.186 | 0.000 | 0.000 | 0.000 | 0.000 | 0.062 |
| 223.3 | B | -0.0537 0.0000 -0.1759 | 0.002 | 0.000 | 0.019 | 0.000 | 0.006 | 0.000 | 0.007 |
| 223.5 | A | 0.0000 0.0017 0.0000 | 0.000 | 0.000 | 0.000 | 0.000 | 0.000 | 0.000 | 0.000 |
| 224.6 | B | -0.1809 0.0000 0.1888 | 0.020 | 0.000 | 0.022 | 0.000 | -0.021 | 0.000 | 0.014 |
| 224.8 | A | 0.0000 0.4265 0.0000 | 0.000 | 0.110 | 0.000 | 0.000 | 0.000 | 0.000 | 0.037 |
| 225.8 | A | 0.0000 0.3021 0.0000 | 0.000 | 0.055 | 0.000 | 0.000 | 0.000 | 0.000 | 0.018 |
| 226.7 | B | -0.1004 0.0000 -0.2390 | 0.006 | 0.000 | 0.034 | 0.000 | 0.014 | 0.000 | 0.013 |
| 227.4 | A | 0.0000 0.4770 0.0000 | 0.000 | 0.135 | 0.000 | 0.000 | 0.000 | 0.000 | 0.045 |
| 228.6 | B | 0.0244 0.0000 -0.2420 | 0.000 | 0.000 | 0.034 | 0.000 | -0.003 | 0.000 | 0.012 |
| 229.0 | A | 0.0000 -0.0721 0.0000 | 0.000 | 0.003 | 0.000 | 0.000 | 0.000 | 0.000 | 0.001 |
| 231.7 | B | -0.0101 0.0000 -0.0389 | 0.000 | 0.000 | 0.001 | 0.000 | 0.000 | 0.000 | 0.000 |
| 235.1 | B | -0.5471 0.0000 0.0653 | 0.166 | 0.000 | 0.002 | 0.000 | -0.020 | 0.000 | 0.056 |
| 235.3 | A | 0.0000 -0.0155 0.0000 | 0.000 | 0.000 | 0.000 | 0.000 | 0.000 | 0.000 | 0.000 |
| 239.7 | B | -0.3077 0.0000 -0.1855 | 0.051 | 0.000 | 0.018 | 0.000 | 0.030 | 0.000 | 0.023 |
| 240.9 | A | 0.0000 0.0549 0.0000 | 0.000 | 0.002 | 0.000 | 0.000 | 0.000 | 0.000 | 0.001 |
| 241.7 | B | -0.2894 0.0000 -0.6638 | 0.044 | 0.000 | 0.231 | 0.000 | 0.101 | 0.000 | 0.092 |
| 242.7 | A | 0.0000 0.0457 0.0000 | 0.000 | 0.001 | 0.000 | 0.000 | 0.000 | 0.000 | 0.000 |
| 243.3 | A | 0.0000 0.0074 0.0000 | 0.000 | 0.000 | 0.000 | 0.000 | 0.000 | 0.000 | 0.000 |
| 244.0 | B | -0.5448 0.0000 0.2781 | 0.153 | 0.000 | 0.040 | 0.000 | -0.078 | 0.000 | 0.064 |
| 244.9 | A | 0.0000 0.0478 0.0000 | 0.000 | 0.001 | 0.000 | 0.000 | 0.000 | 0.000 | 0.000 |
| 246.2 | B | -0.2072 0.0000 0.2976 | 0.022 | 0.000 | 0.045 | 0.000 | -0.031 | 0.000 | 0.022 |
| 246.9 | A | 0.0000 0.1432 0.0000 | 0.000 | 0.010 | 0.000 | 0.000 | 0.000 | 0.000 | 0.003 |
| 247.7 | B | -0.0375 0.0000 -0.2535 | 0.001 | 0.000 | 0.032 | 0.000 | 0.005 | 0.000 | 0.011 |
| 249.9 | B | -0.0206 0.0000 -0.1944 | 0.000 | 0.000 | 0.019 | 0.000 | 0.002 | 0.000 | 0.006 |
| 251.5 | A | 0.0000 -0.2440 0.0000 | 0.000 | 0.029 | 0.000 | 0.000 | 0.000 | 0.000 | 0.010 |
| 253.4 | A | 0.0000 0.2914 0.0000 | 0.000 | 0.040 | 0.000 | 0.000 | 0.000 | 0.000 | 0.013 |
| 259.9 | B | 0.2843 0.0000 -0.2285 | 0.037 | 0.000 | 0.024 | 0.000 | -0.029 | 0.000 | 0.020 |
| 261.0 | B | 0.2326 0.0000 0.2318 | 0.024 | 0.000 | 0.024 | 0.000 | 0.024 | 0.000 | 0.016 |
| 267.5 | A | 0.0000 0.0611 0.0000 | 0.000 | 0.002 | 0.000 | 0.000 | 0.000 | 0.000 | 0.001 |
| 325.5 | A | 0.0000 -0.0639 0.0000 | 0.000 | 0.001 | 0.000 | 0.000 | 0.000 | 0.000 | 0.000 |
| 329.1 | A | 0.0000 0.2125 0.0000 | 0.000 | 0.013 | 0.000 | 0.000 | 0.000 | 0.000 | 0.004 |
| 357.0 | B | -0.0885 0.0000 0.1568 | 0.002 | 0.000 | 0.006 | 0.000 | -0.003 | 0.000 | 0.003 |
| 357.5 | A | 0.0000 -1.1063 0.0000 | 0.000 | 0.293 | 0.000 | 0.000 | 0.000 | 0.000 | 0.098 |
| 362.6 | B | 0.1407 0.0000 0.0212 | 0.005 | 0.000 | 0.000 | 0.000 | 0.001 | 0.000 | 0.002 |
| 376.1 | B | -0.3292 0.0000 -0.1955 | 0.023 | 0.000 | 0.008 | 0.000 | 0.014 | 0.000 | 0.011 |
| 378.7 | B | -0.2032 0.0000 0.3077 | 0.009 | 0.000 | 0.020 | 0.000 | -0.013 | 0.000 | 0.010 |
| 386.8 | A | 0.0000 0.6701 0.0000 | 0.000 | 0.092 | 0.000 | 0.000 | 0.000 | 0.000 | 0.031 |
| 386.9 | A | 0.0000 -0.7200 0.0000 | 0.000 | 0.106 | 0.000 | 0.000 | 0.000 | 0.000 | 0.035 |
| 390.6 | A | 0.0000 0.6953 0.0000 | 0.000 | 0.097 | 0.000 | 0.000 | 0.000 | 0.000 | 0.032 |
| 395.6 | B | -0.1585 0.0000 -0.0763 | 0.005 | 0.000 | 0.001 | 0.000 | 0.002 | 0.000 | 0.002 |
| 398.5 | A | 0.0000 0.5668 0.0000 | 0.000 | 0.062 | 0.000 | 0.000 | 0.000 | 0.000 | 0.021 |
| 407.1 | B | -0.2424 0.0000 -0.9671 | 0.011 | 0.000 | 0.173 | 0.000 | 0.043 | 0.000 | 0.061 |
| 411.7 | A | 0.0000 -0.4509 0.0000 | 0.000 | 0.037 | 0.000 | 0.000 | 0.000 | 0.000 | 0.012 |
| 415.0 | B | -0.8346 0.0000 0.1914 | 0.124 | 0.000 | 0.007 | 0.000 | -0.028 | 0.000 | 0.043 |
| 416.5 | B | -0.6644 0.0000 0.3158 | 0.078 | 0.000 | 0.018 | 0.000 | -0.037 | 0.000 | 0.032 |
| 418.6 | A | 0.0000 -0.6163 0.0000 | 0.000 | 0.066 | 0.000 | 0.000 | 0.000 | 0.000 | 0.022 |
| 422.1 | B | -0.1497 0.0000 -0.6178 | 0.004 | 0.000 | 0.066 | 0.000 | 0.016 | 0.000 | 0.023 |
| 434.0 | B | 1.2661 0.0000 0.4989 | 0.261 | 0.000 | 0.040 | 0.000 | 0.103 | 0.000 | 0.100 |
| 434.2 | A | 0.0000 -0.0109 0.0000 | 0.000 | 0.000 | 0.000 | 0.000 | 0.000 | 0.000 | 0.000 |
| 436.4 | B | -0.5608 0.0000 1.3074 | 0.051 | 0.000 | 0.275 | 0.000 | -0.118 | 0.000 | 0.109 |
| 438.8 | A | 0.0000 0.1277 0.0000 | 0.000 | 0.003 | 0.000 | 0.000 | 0.000 | 0.000 | 0.001 |
| 444.0 | A | 0.0000 0.0284 0.0000 | 0.000 | 0.000 | 0.000 | 0.000 | 0.000 | 0.000 | 0.000 |
| 445.6 | A | 0.0000 -0.0831 0.0000 | 0.000 | 0.001 | 0.000 | 0.000 | 0.000 | 0.000 | 0.000 |
| 446.2 | B | -0.3771 0.0000 -0.1968 | 0.022 | 0.000 | 0.006 | 0.000 | 0.011 | 0.000 | 0.009 |
| 450.1 | B | 0.2052 0.0000 -0.4869 | 0.006 | 0.000 | 0.036 | 0.000 | -0.015 | 0.000 | 0.014 |
| 450.9 | A | 0.0000 -0.0799 0.0000 | 0.000 | 0.001 | 0.000 | 0.000 | 0.000 | 0.000 | 0.000 |
| 453.3 | A | 0.0000 0.0015 0.0000 | 0.000 | 0.000 | 0.000 | 0.000 | 0.000 | 0.000 | 0.000 |
| 455.9 | B | -0.8597 0.0000 0.0740 | 0.109 | 0.000 | 0.001 | 0.000 | -0.009 | 0.000 | 0.037 |
| 456.0 | A | 0.0000 0.2190 0.0000 | 0.000 | 0.007 | 0.000 | 0.000 | 0.000 | 0.000 | 0.002 |
| 463.8 | B | 0.2695 0.0000 0.6721 | 0.010 | 0.000 | 0.064 | 0.000 | 0.026 | 0.000 | 0.025 |
| 466.6 | A | 0.0000 -0.4351 0.0000 | 0.000 | 0.027 | 0.000 | 0.000 | 0.000 | 0.000 | 0.009 |
| 470.3 | B | 0.1188 0.0000 -0.0188 | 0.002 | 0.000 | 0.000 | 0.000 | 0.000 | 0.000 | 0.001 |
| 473.3 | B | 0.0537 0.0000 -0.1674 | 0.000 | 0.000 | 0.004 | 0.000 | -0.001 | 0.000 | 0.001 |
| 516.9 | A | 0.0000 -0.0121 0.0000 | 0.000 | 0.000 | 0.000 | 0.000 | 0.000 | 0.000 | 0.000 |
| 701.7 | A | 0.0000 -0.1743 0.0000 | 0.000 | 0.002 | 0.000 | 0.000 | 0.000 | 0.000 | 0.001 |
| 716.1 | B | 0.1925 0.0000 -0.2079 | 0.002 | 0.000 | 0.003 | 0.000 | -0.002 | 0.000 | 0.002 |
| 716.3 | B | -0.2063 0.0000 -0.1949 | 0.003 | 0.000 | 0.002 | 0.000 | 0.002 | 0.000 | 0.002 |
| 1005.0 | A | 0.0000 -1.7305 0.0000 | 0.000 | 0.091 | 0.000 | 0.000 | 0.000 | 0.000 | 0.030 |
| 1009.3 | B | 1.4506 0.0000 -0.2742 | 0.063 | 0.000 | 0.002 | 0.000 | -0.012 | 0.000 | 0.022 |
| 1023.1 | B | -0.3098 0.0000 -1.4416 | 0.003 | 0.000 | 0.061 | 0.000 | 0.013 | 0.000 | 0.021 |
| 1100.8 | A | 0.0000 0.0867 0.0000 | 0.000 | 0.000 | 0.000 | 0.000 | 0.000 | 0.000 | 0.000 |

With ε∞, the static permittivity is:

```
 8.461   0.000  -0.051
 0.000   9.907   0.000
-0.051   0.000   8.637
```

Its principal values are 8.45, 8.65 and 9.91, with a mean of 9.00, of which the lattice gives 31%. It is the value at fixed cell shape, harmonic and at 0 K.

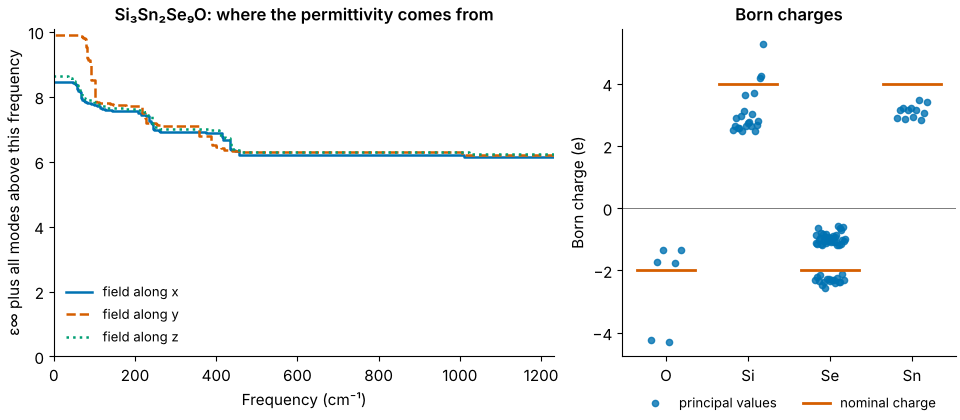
Left: the diagonal entries of the permittivity of polymorph F2 of Si3Sn2Se9O, as ε∞ plus what each real polar mode adds, summed from the highest mode down, so that they reach the static values at zero frequency. Right: the three principal values of the Born charge of each site, by element.

### Longitudinal modes

A long longitudinal wave of polarisation carries its own field, which stiffens it. For a wave along the unit vector q, the dynamical matrix gains 4π(e²/4πε₀) (q·p)(q·p)′/(V q·ε∞·q) between any two polar modes. The table has the polar modes' frequencies in cm⁻¹, in order, without that field and for waves along each axis. A row needn't be one mode throughout, since the field mixes them.

| No field | q along x | q along y | q along z |
| --- | --- | --- | --- |
| 27.9 | 27.9 | 27.9 | 27.9 |
| 28.8 | 28.8 | 28.8 | 28.8 |
| 33.9 | 33.9 | 33.9 | 33.9 |
| 37.7 | 37.7 | 37.7 | 37.7 |
| 38.0 | 38.0 | 38.0 | 38.1 |
| 40.1 | 40.1 | 40.1 | 40.1 |
| 41.7 | 41.7 | 41.7 | 41.7 |
| 44.2 | 44.2 | 44.2 | 44.2 |
| 45.4 | 45.4 | 45.4 | 45.4 |
| 45.9 | 45.9 | 45.9 | 46.0 |
| 47.5 | 47.5 | 47.5 | 47.5 |
| 48.1 | 48.1 | 48.1 | 48.1 |
| 48.4 | 48.5 | 48.4 | 48.5 |
| 51.2 | 51.2 | 51.2 | 51.2 |
| 51.8 | 51.8 | 51.8 | 51.8 |
| 52.2 | 52.3 | 52.2 | 52.4 |
| 53.9 | 53.9 | 53.9 | 53.9 |
| 54.3 | 54.4 | 54.3 | 54.3 |
| 54.9 | 54.9 | 54.9 | 54.9 |
| 56.6 | 57.0 | 56.6 | 56.6 |
| 57.8 | 57.8 | 57.8 | 57.8 |
| 57.9 | 57.9 | 57.9 | 58.0 |
| 59.1 | 59.2 | 59.1 | 59.2 |
| 59.4 | 59.5 | 59.4 | 59.6 |
| 60.1 | 60.1 | 60.1 | 60.1 |
| 61.3 | 61.3 | 61.3 | 61.4 |
| 61.6 | 61.6 | 61.6 | 61.6 |
| 61.8 | 61.8 | 61.9 | 61.8 |
| 63.4 | 63.4 | 63.4 | 63.4 |
| 63.4 | 63.5 | 63.4 | 63.9 |
| 64.4 | 64.5 | 64.4 | 64.5 |
| 65.2 | 65.2 | 65.2 | 65.2 |
| 66.0 | 66.8 | 66.0 | 66.0 |
| 67.3 | 67.3 | 67.4 | 67.3 |
| 68.5 | 68.5 | 68.5 | 68.7 |
| 69.1 | 69.4 | 69.1 | 69.3 |
| 70.5 | 70.5 | 70.5 | 70.5 |
| 70.9 | 70.9 | 70.9 | 70.9 |
| 71.6 | 71.6 | 71.6 | 71.6 |
| 72.5 | 72.5 | 72.6 | 72.5 |
| 73.6 | 73.6 | 73.6 | 73.6 |
| 74.0 | 74.1 | 74.0 | 74.3 |
| 75.6 | 75.7 | 75.6 | 75.6 |
| 76.1 | 76.1 | 76.1 | 76.1 |
| 77.0 | 77.0 | 77.0 | 77.1 |
| 77.4 | 77.4 | 77.5 | 77.4 |
| 79.0 | 79.1 | 79.0 | 79.0 |
| 79.6 | 79.6 | 80.1 | 79.6 |
| 81.0 | 81.1 | 81.0 | 81.0 |
| 81.3 | 81.4 | 81.3 | 81.5 |
| 82.5 | 82.5 | 83.3 | 82.5 |
| 83.6 | 83.6 | 84.2 | 83.6 |
| 87.3 | 87.3 | 87.3 | 87.3 |
| 89.2 | 89.3 | 89.2 | 89.2 |
| 89.7 | 89.7 | 89.9 | 89.7 |
| 91.5 | 91.5 | 92.4 | 91.5 |
| 92.4 | 92.5 | 92.9 | 92.4 |
| 92.9 | 92.9 | 94.0 | 92.9 |
| 94.8 | 94.8 | 94.8 | 94.9 |
| 98.7 | 98.9 | 98.7 | 98.8 |
| 99.7 | 99.8 | 99.7 | 100.0 |
| 102.1 | 102.1 | 102.9 | 102.1 |
| 103.0 | 103.0 | 106.3 | 103.0 |
| 106.3 | 106.4 | 108.0 | 106.3 |
| 109.2 | 109.2 | 109.3 | 109.2 |
| 111.9 | 111.9 | 111.9 | 111.9 |
| 112.0 | 112.2 | 112.0 | 112.6 |
| 113.2 | 113.6 | 113.2 | 113.3 |
| 114.2 | 114.3 | 114.2 | 114.4 |
| 115.0 | 115.0 | 115.2 | 115.0 |
| 117.5 | 117.5 | 117.5 | 117.5 |
| 117.6 | 117.8 | 117.6 | 117.8 |
| 120.3 | 120.3 | 120.3 | 120.3 |
| 120.9 | 120.9 | 120.9 | 120.9 |
| 122.0 | 122.0 | 122.1 | 122.0 |
| 123.2 | 123.2 | 123.2 | 123.2 |
| 126.6 | 127.0 | 126.6 | 126.7 |
| 128.5 | 128.6 | 128.5 | 128.9 |
| 131.2 | 131.2 | 131.2 | 131.2 |
| 137.3 | 137.3 | 137.6 | 137.3 |
| 141.8 | 141.8 | 141.8 | 141.8 |
| 143.8 | 143.9 | 143.8 | 143.9 |
| 145.0 | 145.0 | 145.1 | 145.0 |
| 148.2 | 148.2 | 148.4 | 148.2 |
| 152.3 | 152.3 | 152.3 | 152.3 |
| 153.0 | 153.1 | 153.0 | 153.1 |
| 161.6 | 161.6 | 161.6 | 161.6 |
| 164.3 | 164.4 | 164.3 | 164.3 |
| 169.5 | 169.5 | 169.6 | 169.5 |
| 175.0 | 175.0 | 175.0 | 175.0 |
| 176.8 | 176.9 | 176.8 | 177.0 |
| 178.0 | 178.0 | 178.0 | 178.0 |
| 183.7 | 183.9 | 183.7 | 183.7 |
| 185.7 | 185.7 | 185.7 | 185.7 |
| 190.1 | 190.1 | 190.1 | 190.2 |
| 193.1 | 193.1 | 193.3 | 193.1 |
| 193.8 | 193.8 | 193.8 | 193.8 |
| 196.5 | 196.5 | 196.6 | 196.5 |
| 205.7 | 205.7 | 205.7 | 205.7 |
| 208.3 | 208.6 | 208.3 | 208.6 |
| 209.3 | 209.6 | 209.3 | 209.5 |
| 211.6 | 211.6 | 211.6 | 211.6 |
| 213.8 | 213.8 | 213.8 | 213.8 |
| 213.8 | 214.1 | 213.8 | 214.0 |
| 214.1 | 214.3 | 214.2 | 214.1 |
| 216.0 | 216.0 | 216.0 | 216.1 |
| 216.1 | 216.1 | 217.9 | 216.1 |
| 223.3 | 223.3 | 223.3 | 223.5 |
| 223.5 | 223.5 | 223.5 | 223.5 |
| 224.6 | 224.8 | 224.6 | 224.8 |
| 224.8 | 224.8 | 225.3 | 224.8 |
| 225.8 | 225.8 | 226.3 | 225.8 |
| 226.7 | 226.8 | 226.7 | 227.1 |
| 227.4 | 227.4 | 228.6 | 227.4 |
| 228.6 | 228.6 | 228.9 | 229.0 |
| 229.0 | 229.0 | 231.7 | 229.1 |
| 231.7 | 231.7 | 231.8 | 231.7 |
| 235.1 | 235.3 | 235.1 | 235.1 |
| 235.3 | 236.6 | 235.3 | 235.3 |
| 239.7 | 240.2 | 239.7 | 239.8 |
| 240.9 | 240.9 | 240.9 | 240.9 |
| 241.7 | 242.1 | 241.7 | 242.7 |
| 242.7 | 242.7 | 242.8 | 243.3 |
| 243.3 | 243.3 | 243.3 | 243.4 |
| 244.0 | 244.9 | 244.0 | 244.9 |
| 244.9 | 245.8 | 244.9 | 245.0 |
| 246.2 | 246.9 | 246.2 | 246.9 |
| 246.9 | 247.7 | 247.1 | 247.1 |
| 247.7 | 248.9 | 247.7 | 249.1 |
| 249.9 | 249.9 | 249.9 | 251.4 |
| 251.5 | 251.5 | 251.9 | 251.5 |
| 253.4 | 253.4 | 254.6 | 253.4 |
| 259.9 | 260.4 | 259.9 | 260.2 |
| 261.0 | 262.2 | 261.0 | 262.1 |
| 267.5 | 267.5 | 267.5 | 267.5 |
| 325.5 | 325.5 | 325.5 | 325.5 |
| 329.1 | 329.1 | 329.3 | 329.1 |
| 357.0 | 357.0 | 357.0 | 357.1 |
| 357.5 | 357.5 | 362.6 | 357.5 |
| 362.6 | 362.7 | 363.2 | 362.6 |
| 376.1 | 376.5 | 376.1 | 376.2 |
| 378.7 | 378.9 | 378.7 | 379.1 |
| 386.8 | 386.8 | 386.9 | 386.8 |
| 386.9 | 386.9 | 389.0 | 386.9 |
| 390.6 | 390.6 | 394.9 | 390.6 |
| 395.6 | 395.7 | 395.6 | 395.6 |
| 398.5 | 398.5 | 402.8 | 398.5 |
| 407.1 | 407.3 | 407.1 | 410.2 |
| 411.7 | 411.7 | 413.2 | 411.7 |
| 415.0 | 415.8 | 415.0 | 415.1 |
| 416.5 | 418.6 | 416.5 | 417.0 |
| 418.6 | 419.4 | 422.1 | 418.6 |
| 422.1 | 422.2 | 423.5 | 423.5 |
| 434.0 | 434.2 | 434.0 | 434.2 |
| 434.2 | 435.9 | 434.2 | 434.3 |
| 436.4 | 438.8 | 436.4 | 438.8 |
| 438.8 | 442.9 | 438.9 | 444.0 |
| 444.0 | 444.0 | 444.0 | 444.9 |
| 445.6 | 445.6 | 445.7 | 445.6 |
| 446.2 | 447.7 | 446.2 | 447.0 |
| 450.1 | 450.4 | 450.1 | 450.9 |
| 450.9 | 450.9 | 451.0 | 453.3 |
| 453.3 | 453.3 | 453.3 | 453.6 |
| 455.9 | 456.0 | 455.9 | 456.0 |
| 456.0 | 462.3 | 456.3 | 456.0 |
| 463.8 | 466.6 | 463.8 | 466.6 |
| 466.6 | 467.1 | 468.1 | 469.1 |
| 470.3 | 470.7 | 470.3 | 470.3 |
| 473.3 | 473.4 | 473.3 | 473.9 |
| 516.9 | 516.9 | 516.9 | 516.9 |
| 701.7 | 701.7 | 701.8 | 701.7 |
| 716.1 | 716.1 | 716.1 | 716.1 |
| 716.3 | 716.5 | 716.3 | 716.5 |
| 1005.0 | 1005.0 | 1009.3 | 1005.0 |
| 1009.3 | 1014.5 | 1012.6 | 1009.5 |
| 1023.1 | 1023.5 | 1023.1 | 1028.4 |
| 1100.8 | 1100.8 | 1100.8 | 1100.8 |

The Lyddane–Sachs–Teller relation checks the bookkeeping: the product of the squared frequencies with the field, over that without it, has to equal ε(0)/ε∞ along q. Along x the product is 1.380, and 8.461/6.130 = 1.380. Along y the product is 1.595, and 9.907/6.212 = 1.595. Along z the product is 1.388, and 8.637/6.221 = 1.388.

Over all directions the highest polar vibration reaches 1101 cm⁻¹, against 1101 without the field.

### Error bars

The mean of ε∞ is 6.19 ± 0.01. Worked out again, it changes by 0.005 with ε∞ raised by the program's estimate of its error.

The mean static permittivity is 9.00 ± 0.01. Worked out again, it changes by 0.005 with every frequency raised by 0.03%, as the tests moved the first frozen mode, with its noise added in quadrature; by 0.002 with the Born charges raised by the program's estimate of their error; by 0.005 with ε∞ raised by the program's estimate of its error. In quadrature those give 0.008.

The error bars are numerical, and rounded up. They leave out the functional's own error, which is usually the larger, and all effects of temperature.

```
Our DFT code, r²SCAN, ε∞ and the Born charges: 60 atoms (C2 at rest), 3×3×2 k-points, 500 eV, 15 s on one NVIDIA H100 GPU
```

### Limits

The static value is harmonic, at 0 K and fixed cell shape, and leaves out any conduction by ions or electrons. The gap in r²SCAN is 1.84 eV. Such functionals usually make gaps too narrow, which makes ε∞ too high.

## Raman spectrum: polymorph F2 of Si3Sn2Se9O

The state of this polymorph that was run is F2-1.

### The Raman tensors

A vibration scatters light if it changes the polarisability. The modes are from r²SCAN+rVV10. Third-order perturbation theory in r²SCAN, in our DFT code, gives how a shift of each atom changes the cell's polarisability. It also gives an estimate of its own error.

It returned these slopes of the polarisability in Å², for a shift of each atom along each axis, and 0.239 Å² as its estimate of any one's error. They were then made to sum to zero over the atoms, and averaged over the symmetry.

| Atom | Shift | xx | yy | zz | yz | xz | xy |
| --- | --- | --- | --- | --- | --- | --- | --- |
| O1 | x | 0.0102 | -1.2958 | 2.9615 | 1.9783 | 1.7925 | -0.3474 |
| O1 | y | -2.2248 | -1.7164 | -1.5088 | 0.1603 | 2.9187 | 0.1258 |
| O1 | z | -5.5526 | -4.9499 | -3.6279 | -4.3856 | 0.7533 | -0.6990 |
| O2 | x | 1.9356 | 3.3060 | 4.3482 | -0.6765 | 0.7191 | 2.8754 |
| O2 | y | 2.4598 | 2.8548 | 2.8137 | 0.2511 | 2.3618 | 0.3260 |
| O2 | z | 3.3346 | -1.1913 | 1.2603 | -0.5300 | -2.5426 | 0.9619 |
| O3 | x | -0.0102 | 1.2958 | -2.9615 | 1.9783 | -1.7925 | -0.3474 |
| O3 | y | -2.2248 | -1.7164 | -1.5088 | -0.1603 | 2.9187 | -0.1258 |
| O3 | z | 5.5526 | 4.9499 | 3.6279 | -4.3856 | -0.7533 | -0.6990 |
| O4 | x | -1.9356 | -3.3060 | -4.3482 | -0.6765 | -0.7191 | 2.8754 |
| O4 | y | 2.4598 | 2.8548 | 2.8137 | -0.2511 | 2.3618 | -0.3260 |
| O4 | z | -3.3346 | 1.1913 | -1.2603 | -0.5300 | 2.5426 | 0.9619 |
| Si1 | x | -7.6612 | -10.1056 | -1.7935 | 3.8473 | 1.5275 | -3.3372 |
| Si1 | y | 0.8792 | 4.4974 | 2.6110 | -1.0179 | 1.9477 | -1.2648 |
| Si1 | z | -0.2291 | 0.3992 | 0.2570 | 6.7461 | 0.0363 | 3.9973 |
| Si2 | x | -5.9690 | -0.9683 | -13.5621 | 3.8600 | 7.6404 | -5.4175 |
| Si2 | y | -3.5799 | -0.1793 | 6.5227 | 3.2953 | -2.2801 | 1.2219 |
| Si2 | z | 4.5716 | 2.2769 | -0.0052 | 3.5905 | -4.4786 | 2.2717 |
| Si3 | x | -0.6566 | 1.5595 | -10.7082 | -3.3062 | -0.1027 | 6.7531 |
| Si3 | y | -7.5574 | -10.4130 | -6.8669 | -3.0178 | 0.0926 | 1.0346 |
| Si3 | z | 0.9748 | 2.0135 | 2.1374 | 15.5270 | -8.0645 | 3.6628 |
| Si4 | x | 0.0000 | 0.0000 | 0.0000 | -4.4487 | 0.0000 | -5.2205 |
| Si4 | y | 2.6135 | -0.9158 | -2.1073 | 0.0000 | 0.3550 | 0.0000 |
| Si4 | z | 0.0000 | 0.0000 | 0.0000 | 3.3720 | 0.0000 | -3.3774 |
| Si5 | x | 5.8931 | 3.4060 | 5.2512 | 0.7518 | -9.0860 | -8.6910 |
| Si5 | y | 2.7696 | 6.4235 | 4.0042 | 3.1701 | 1.9156 | 2.0136 |
| Si5 | z | -12.5910 | 2.2423 | -1.1877 | -4.5845 | 4.4839 | 1.6194 |
| Si6 | x | 4.3562 | 4.5617 | 2.1199 | 7.5637 | -2.4166 | -10.9557 |
| Si6 | y | 1.0764 | -0.7417 | 1.4387 | -0.0644 | 0.6520 | -1.2626 |
| Si6 | z | -2.9196 | -9.3796 | -5.8774 | 2.2135 | 0.7293 | 1.7061 |
| Si7 | x | 0.6566 | -1.5595 | 10.7082 | -3.3062 | 0.1027 | 6.7531 |
| Si7 | y | -7.5574 | -10.4130 | -6.8669 | 3.0178 | 0.0926 | -1.0346 |
| Si7 | z | -0.9748 | -2.0135 | -2.1374 | 15.5270 | 8.0645 | 3.6628 |
| Si8 | x | 5.9690 | 0.9683 | 13.5621 | 3.8600 | -7.6404 | -5.4175 |
| Si8 | y | -3.5799 | -0.1793 | 6.5227 | -3.2953 | -2.2801 | -1.2219 |
| Si8 | z | -4.5716 | -2.2769 | 0.0052 | 3.5905 | 4.4786 | 2.2717 |
| Si9 | x | 7.6612 | 10.1056 | 1.7935 | 3.8473 | -1.5275 | -3.3372 |
| Si9 | y | 0.8792 | 4.4974 | 2.6110 | 1.0179 | 1.9477 | 1.2648 |
| Si9 | z | 0.2291 | -0.3992 | -0.2570 | 6.7461 | -0.0363 | 3.9973 |
| Si10 | x | 0.0000 | 0.0000 | 0.0000 | 1.3926 | 0.0000 | -1.5065 |
| Si10 | y | 3.8860 | 0.0957 | -3.1026 | 0.0000 | -5.4107 | 0.0000 |
| Si10 | z | 0.0000 | 0.0000 | 0.0000 | 3.6957 | 0.0000 | 1.3506 |
| Si11 | x | -4.3562 | -4.5617 | -2.1199 | 7.5637 | 2.4166 | -10.9557 |
| Si11 | y | 1.0764 | -0.7417 | 1.4387 | 0.0644 | 0.6520 | 1.2626 |
| Si11 | z | 2.9196 | 9.3796 | 5.8774 | 2.2135 | -0.7293 | 1.7061 |
| Si12 | x | -5.8931 | -3.4060 | -5.2512 | 0.7518 | 9.0860 | -8.6910 |
| Si12 | y | 2.7696 | 6.4235 | 4.0042 | -3.1701 | 1.9156 | -2.0136 |
| Si12 | z | 12.5910 | -2.2423 | 1.1877 | -4.5845 | -4.4839 | 1.6194 |
| Se1 | x | 5.6412 | 10.5292 | 2.5963 | -2.7236 | -13.0693 | 6.1317 |
| Se1 | y | 4.2043 | 7.1222 | 7.9861 | -14.0787 | -0.8116 | 7.1283 |
| Se1 | z | -21.9317 | -27.2218 | -38.6612 | 1.5447 | 2.2601 | -0.1379 |
| Se2 | x | -10.9683 | -16.9850 | -15.2037 | -8.1318 | 17.0663 | 24.6346 |
| Se2 | y | 20.0104 | 20.7112 | 16.3151 | 12.4336 | -10.1589 | -11.7214 |
| Se2 | z | 15.1973 | 15.6383 | 20.2027 | 8.7041 | -7.1505 | -3.4063 |
| Se3 | x | -33.1394 | -24.9169 | -18.1618 | 0.4803 | -1.3846 | -7.5855 |
| Se3 | y | -11.4031 | -14.2309 | -9.2736 | -8.2985 | -0.7821 | -17.9513 |
| Se3 | z | -4.0168 | -17.7325 | -9.9000 | -9.7016 | -11.0394 | -4.4850 |
| Se4 | x | 45.7956 | 23.4683 | 24.2105 | 4.2809 | 5.6844 | -3.6995 |
| Se4 | y | -11.4418 | -7.1442 | -0.9169 | 6.7905 | 0.5085 | 14.6633 |
| Se4 | z | 9.3144 | 13.9635 | 7.4730 | -1.0939 | 15.8153 | -4.8246 |
| Se5 | x | 3.0000 | 8.4506 | 12.1319 | -1.0906 | -3.9190 | 9.5049 |
| Se5 | y | 8.8263 | 10.0884 | 14.2337 | -8.6746 | 1.5941 | 1.0776 |
| Se5 | z | -18.7920 | -22.2875 | -70.0194 | 9.0077 | 16.1348 | 2.1765 |
| Se6 | x | 1.8311 | -0.5436 | -10.7001 | 0.2944 | 12.8387 | 0.1469 |
| Se6 | y | 2.6665 | 5.8541 | 3.8158 | 6.2313 | -1.3563 | 2.4495 |
| Se6 | z | 21.5336 | 19.6294 | 53.3887 | -1.1690 | -8.3948 | 0.3245 |
| Se7 | x | -44.0161 | -21.6226 | -17.6236 | 0.4349 | -8.5752 | -8.3279 |
| Se7 | y | -14.7013 | -9.3877 | -8.1851 | -4.7942 | 4.3496 | -15.7007 |
| Se7 | z | -14.7912 | -12.3813 | -12.2910 | -5.5675 | -3.5516 | -2.9639 |
| Se8 | x | 41.4696 | 28.8648 | 19.3682 | 0.1990 | 1.5980 | -3.2600 |
| Se8 | y | -8.4691 | -10.1596 | -6.5076 | 6.1606 | -2.2730 | 16.7174 |
| Se8 | z | 2.5076 | 8.4897 | 4.0637 | -5.6636 | 12.6732 | -3.6999 |
| Se9 | x | 7.8047 | 3.2869 | 1.1902 | -2.6838 | 8.9830 | -1.0503 |
| Se9 | y | -0.9272 | -1.6383 | -3.4226 | 7.4195 | 0.2784 | 1.7527 |
| Se9 | z | 13.4430 | 15.6271 | 19.8799 | -6.0672 | 0.6503 | 1.3956 |
| Se10 | x | -47.1944 | -20.3822 | -25.1485 | 0.9520 | -5.1044 | 1.5949 |
| Se10 | y | -3.8728 | -7.6713 | -2.6553 | -0.0739 | 1.2376 | -4.2457 |
| Se10 | z | -7.1151 | -2.2453 | 4.4027 | -2.5165 | -11.7762 | 1.2344 |
| Se11 | x | 47.3235 | 22.8080 | 21.9607 | -2.1279 | 3.0222 | -3.5221 |
| Se11 | y | -8.3936 | -10.4416 | -12.2829 | 2.1299 | -3.5968 | 12.9041 |
| Se11 | z | 1.6397 | 5.3442 | 2.2753 | -8.8933 | 11.8488 | -5.9181 |
| Se12 | x | 2.5534 | 11.0848 | 3.5992 | -3.6104 | -13.0015 | 6.3065 |
| Se12 | y | 6.3868 | 12.5709 | 10.0976 | -15.1767 | -0.7423 | 6.5310 |
| Se12 | z | -21.4255 | -30.7495 | -41.0907 | 4.4934 | 1.9690 | -0.2964 |
| Se13 | x | -6.7620 | -9.8011 | -7.7378 | -7.1660 | 11.9305 | 6.6001 |
| Se13 | y | 7.5784 | 11.5426 | 9.2836 | 17.0804 | -1.1226 | -4.3539 |
| Se13 | z | 20.2666 | 23.0755 | 40.3127 | 2.8566 | -1.9773 | -1.4476 |
| Se14 | x | -52.1262 | -28.2640 | -21.7705 | -1.8858 | -2.9619 | 1.4622 |
| Se14 | y | -6.4205 | -7.5785 | -6.8995 | -4.5860 | -6.2021 | -16.0788 |
| Se14 | z | -1.5305 | -8.7067 | -6.1335 | -6.0386 | -15.5362 | -9.9625 |
| Se15 | x | 23.3337 | 17.9810 | 14.6703 | 2.9887 | 5.8765 | -7.0638 |
| Se15 | y | -11.0613 | -18.5384 | -20.9233 | 10.5723 | -6.0638 | 13.0868 |
| Se15 | z | 6.0427 | 10.1941 | 3.6482 | -24.3884 | 12.9027 | -3.5103 |
| Se16 | x | 7.7893 | 12.9458 | 0.5050 | -1.1767 | -9.8435 | 7.9274 |
| Se16 | y | 7.4039 | 11.1700 | 10.4492 | -19.4260 | 1.8265 | 7.6573 |
| Se16 | z | -18.5760 | -27.6885 | -40.2046 | 9.9972 | 1.9894 | 4.4335 |
| Se17 | x | -8.5235 | -8.6303 | -19.0590 | -10.8961 | 18.3062 | -2.9184 |
| Se17 | y | 5.2047 | 4.7174 | 7.8336 | 12.3342 | -6.0115 | -1.5097 |
| Se17 | z | 24.0280 | 23.2754 | 77.2693 | 0.1216 | -15.7964 | 1.6880 |
| Se18 | x | -24.3844 | -16.2174 | -13.9733 | 1.8850 | 1.5736 | 5.0200 |
| Se18 | y | 0.2782 | 1.0788 | 0.9560 | 1.8533 | 0.5895 | -6.4989 |
| Se18 | z | 2.1369 | 3.6467 | 8.3499 | 1.7377 | -9.7321 | -1.4273 |
| Se19 | x | 8.5235 | 8.6303 | 19.0590 | -10.8961 | -18.3062 | -2.9184 |
| Se19 | y | 5.2047 | 4.7174 | 7.8336 | -12.3342 | -6.0115 | 1.5097 |
| Se19 | z | -24.0280 | -23.2754 | -77.2693 | 0.1216 | 15.7964 | 1.6880 |
| Se20 | x | -7.7893 | -12.9458 | -0.5050 | -1.1767 | 9.8435 | 7.9274 |
| Se20 | y | 7.4039 | 11.1700 | 10.4492 | 19.4260 | 1.8265 | -7.6573 |
| Se20 | z | 18.5760 | 27.6885 | 40.2046 | 9.9972 | -1.9894 | 4.4335 |
| Se21 | x | -23.3337 | -17.9810 | -14.6703 | 2.9887 | -5.8765 | -7.0638 |
| Se21 | y | -11.0613 | -18.5384 | -20.9233 | -10.5723 | -6.0638 | -13.0868 |
| Se21 | z | -6.0427 | -10.1941 | -3.6482 | -24.3884 | -12.9027 | -3.5103 |
| Se22 | x | 52.1262 | 28.2640 | 21.7705 | -1.8858 | 2.9619 | 1.4622 |
| Se22 | y | -6.4205 | -7.5785 | -6.8995 | 4.5860 | -6.2021 | 16.0788 |
| Se22 | z | 1.5305 | 8.7067 | 6.1335 | -6.0386 | 15.5362 | -9.9625 |
| Se23 | x | 6.7620 | 9.8011 | 7.7378 | -7.1660 | -11.9305 | 6.6001 |
| Se23 | y | 7.5784 | 11.5426 | 9.2836 | -17.0804 | -1.1226 | 4.3539 |
| Se23 | z | -20.2666 | -23.0755 | -40.3127 | 2.8566 | 1.9773 | -1.4476 |
| Se24 | x | -2.5534 | -11.0848 | -3.5992 | -3.6104 | 13.0015 | 6.3065 |
| Se24 | y | 6.3868 | 12.5709 | 10.0976 | 15.1767 | -0.7423 | -6.5310 |
| Se24 | z | 21.4255 | 30.7495 | 41.0907 | 4.4934 | -1.9690 | -0.2964 |
| Se25 | x | -47.3235 | -22.8080 | -21.9607 | -2.1279 | -3.0222 | -3.5221 |
| Se25 | y | -8.3936 | -10.4416 | -12.2829 | -2.1299 | -3.5968 | -12.9041 |
| Se25 | z | -1.6397 | -5.3442 | -2.2753 | -8.8933 | -11.8488 | -5.9181 |
| Se26 | x | 47.1944 | 20.3822 | 25.1485 | 0.9520 | 5.1044 | 1.5949 |
| Se26 | y | -3.8728 | -7.6713 | -2.6553 | 0.0739 | 1.2376 | 4.2457 |
| Se26 | z | 7.1151 | 2.2453 | -4.4027 | -2.5165 | 11.7762 | 1.2344 |
| Se27 | x | -7.8047 | -3.2869 | -1.1902 | -2.6838 | -8.9830 | -1.0503 |
| Se27 | y | -0.9272 | -1.6383 | -3.4226 | -7.4195 | 0.2784 | -1.7527 |
| Se27 | z | -13.4430 | -15.6271 | -19.8799 | -6.0672 | -0.6503 | 1.3956 |
| Se28 | x | -41.4696 | -28.8648 | -19.3682 | 0.1990 | -1.5980 | -3.2600 |
| Se28 | y | -8.4691 | -10.1596 | -6.5076 | -6.1606 | -2.2730 | -16.7174 |
| Se28 | z | -2.5076 | -8.4897 | -4.0637 | -5.6636 | -12.6732 | -3.6999 |
| Se29 | x | 44.0161 | 21.6226 | 17.6236 | 0.4349 | 8.5752 | -8.3279 |
| Se29 | y | -14.7013 | -9.3877 | -8.1851 | 4.7942 | 4.3496 | 15.7007 |
| Se29 | z | 14.7912 | 12.3813 | 12.2910 | -5.5675 | 3.5516 | -2.9639 |
| Se30 | x | -1.8311 | 0.5436 | 10.7001 | 0.2944 | -12.8387 | 0.1469 |
| Se30 | y | 2.6665 | 5.8541 | 3.8158 | -6.2313 | -1.3563 | -2.4495 |
| Se30 | z | -21.5336 | -19.6294 | -53.3887 | -1.1690 | 8.3948 | 0.3245 |
| Se31 | x | -3.0000 | -8.4506 | -12.1319 | -1.0906 | 3.9190 | 9.5049 |
| Se31 | y | 8.8263 | 10.0884 | 14.2337 | 8.6746 | 1.5941 | -1.0776 |
| Se31 | z | 18.7920 | 22.2875 | 70.0194 | 9.0077 | -16.1348 | 2.1765 |
| Se32 | x | -45.7956 | -23.4683 | -24.2105 | 4.2809 | -5.6844 | -3.6995 |
| Se32 | y | -11.4418 | -7.1442 | -0.9169 | -6.7905 | 0.5085 | -14.6633 |
| Se32 | z | -9.3144 | -13.9635 | -7.4730 | -1.0939 | -15.8153 | -4.8246 |
| Se33 | x | 33.1394 | 24.9169 | 18.1618 | 0.4803 | 1.3846 | -7.5855 |
| Se33 | y | -11.4031 | -14.2309 | -9.2736 | 8.2985 | -0.7821 | 17.9513 |
| Se33 | z | 4.0168 | 17.7325 | 9.9000 | -9.7016 | 11.0394 | -4.4850 |
| Se34 | x | 10.9683 | 16.9850 | 15.2037 | -8.1318 | -17.0663 | 24.6346 |
| Se34 | y | 20.0104 | 20.7112 | 16.3151 | -12.4336 | -10.1589 | 11.7214 |
| Se34 | z | -15.1973 | -15.6383 | -20.2027 | 8.7041 | 7.1505 | -3.4063 |
| Se35 | x | -5.6412 | -10.5292 | -2.5963 | -2.7236 | 13.0693 | 6.1317 |
| Se35 | y | 4.2043 | 7.1222 | 7.9861 | 14.0787 | -0.8116 | -7.1283 |
| Se35 | z | 21.9317 | 27.2218 | 38.6612 | 1.5447 | -2.2601 | -0.1379 |
| Se36 | x | 24.3844 | 16.2174 | 13.9733 | 1.8850 | -1.5736 | 5.0200 |
| Se36 | y | 0.2782 | 1.0788 | 0.9560 | -1.8533 | 0.5895 | 6.4989 |
| Se36 | z | -2.1369 | -3.6467 | -8.3499 | 1.7377 | 9.7321 | -1.4273 |
| Sn1 | x | 5.4406 | 6.2507 | -4.6130 | 9.7603 | 0.0574 | -7.4647 |
| Sn1 | y | 7.2863 | 6.3839 | 1.2618 | -3.9632 | 7.8802 | -1.8530 |
| Sn1 | z | -4.3914 | -0.8687 | 8.7580 | 0.7589 | 0.8908 | 1.6424 |
| Sn2 | x | 4.7381 | 0.2193 | -2.4771 | -3.4896 | -1.1108 | -1.0003 |
| Sn2 | y | 1.8183 | -0.2570 | -0.9996 | 3.0857 | 8.5832 | -4.3916 |
| Sn2 | z | 3.5323 | -2.3139 | -6.3431 | 3.7214 | -2.8408 | 6.3042 |
| Sn3 | x | -5.9619 | 0.0629 | 4.9038 | 7.5574 | 2.1789 | -0.6227 |
| Sn3 | y | 3.9793 | -5.4246 | -13.8679 | -3.0332 | 3.3352 | 0.8795 |
| Sn3 | z | 1.8124 | 8.5789 | -1.7060 | 4.6353 | 0.7593 | 7.5640 |
| Sn4 | x | -3.4232 | -6.2154 | 0.1779 | 3.6592 | 1.7411 | -0.3303 |
| Sn4 | y | 3.9745 | 0.9174 | -2.7079 | 2.2503 | 3.8578 | 2.9169 |
| Sn4 | z | 1.1152 | -0.9281 | -2.5616 | 1.4102 | -1.9481 | 2.8098 |
| Sn5 | x | 3.4232 | 6.2154 | -0.1779 | 3.6592 | -1.7411 | -0.3303 |
| Sn5 | y | 3.9745 | 0.9174 | -2.7079 | -2.2503 | 3.8578 | -2.9169 |
| Sn5 | z | -1.1152 | 0.9281 | 2.5616 | 1.4102 | 1.9481 | 2.8098 |
| Sn6 | x | 5.9619 | -0.0629 | -4.9038 | 7.5574 | -2.1789 | -0.6227 |
| Sn6 | y | 3.9793 | -5.4246 | -13.8679 | 3.0332 | 3.3352 | -0.8795 |
| Sn6 | z | -1.8124 | -8.5789 | 1.7060 | 4.6353 | -0.7593 | 7.5640 |
| Sn7 | x | -4.7381 | -0.2193 | 2.4771 | -3.4896 | 1.1108 | -1.0003 |
| Sn7 | y | 1.8183 | -0.2570 | -0.9996 | -3.0857 | 8.5832 | 4.3916 |
| Sn7 | z | -3.5323 | 2.3139 | 6.3431 | 3.7214 | 2.8408 | 6.3042 |
| Sn8 | x | -5.4406 | -6.2507 | 4.6130 | 9.7603 | -0.0574 | -7.4647 |
| Sn8 | y | 7.2863 | 6.3839 | 1.2618 | 3.9632 | 7.8802 | 1.8530 |
| Sn8 | z | 4.3914 | 0.8687 | -8.7580 | 0.7589 | -0.8908 | 1.6424 |

Summing over the atoms with a mode's eigenvector, over the roots of the masses, gives its Raman tensor, in Å²/√amu. A degenerate mode has one for each partner.

| cm⁻¹ | Symmetry | xx | yy | zz | yz | xz | xy |
| --- | --- | --- | --- | --- | --- | --- | --- |
| 27.9 | B | 0.000 | 0.000 | 0.000 | -0.349 | 0.000 | 0.529 |
| 28.8 | A | 0.064 | 0.276 | -0.034 | 0.000 | 0.025 | 0.000 |
| 33.9 | B | 0.000 | 0.000 | 0.000 | 0.502 | 0.000 | -0.423 |
| 37.7 | A | 0.391 | 0.169 | -0.172 | 0.000 | -0.530 | 0.000 |
| 38.0 | B | 0.000 | 0.000 | 0.000 | -0.105 | 0.000 | -0.465 |
| 40.1 | B | 0.000 | 0.000 | 0.000 | 0.057 | 0.000 | 0.088 |
| 41.7 | A | 0.158 | 0.268 | -0.562 | 0.000 | 0.550 | 0.000 |
| 44.2 | B | 0.000 | 0.000 | 0.000 | 0.096 | 0.000 | -0.105 |
| 45.4 | A | -0.306 | -0.645 | 0.187 | 0.000 | -0.259 | 0.000 |
| 45.9 | B | 0.000 | 0.000 | 0.000 | 0.890 | 0.000 | -0.835 |
| 47.5 | A | 0.547 | 0.576 | -0.396 | 0.000 | 0.433 | 0.000 |
| 48.1 | A | 0.050 | 0.006 | -1.052 | 0.000 | 0.410 | 0.000 |
| 48.4 | B | 0.000 | 0.000 | 0.000 | 0.558 | 0.000 | 1.260 |
| 51.2 | A | 0.211 | -0.766 | 0.534 | 0.000 | -0.438 | 0.000 |
| 51.8 | A | -0.007 | -0.056 | 0.127 | 0.000 | -0.438 | 0.000 |
| 52.2 | B | 0.000 | 0.000 | 0.000 | -0.756 | 0.000 | 0.583 |
| 53.9 | A | -0.384 | -0.446 | -0.963 | 0.000 | 0.940 | 0.000 |
| 54.3 | B | 0.000 | 0.000 | 0.000 | 1.188 | 0.000 | 0.152 |
| 54.9 | A | 0.746 | 0.126 | 0.861 | 0.000 | 0.154 | 0.000 |
| 56.6 | B | 0.000 | 0.000 | 0.000 | -0.666 | 0.000 | -1.241 |
| 57.8 | A | 0.773 | 0.487 | 0.228 | 0.000 | -0.376 | 0.000 |
| 57.9 | B | 0.000 | 0.000 | 0.000 | -1.179 | 0.000 | 0.872 |
| 59.1 | B | 0.000 | 0.000 | 0.000 | -1.244 | 0.000 | 0.415 |
| 59.4 | B | 0.000 | 0.000 | 0.000 | 0.217 | 0.000 | 1.794 |
| 60.1 | A | -0.179 | -0.447 | -0.190 | 0.000 | 0.037 | 0.000 |
| 61.3 | B | 0.000 | 0.000 | 0.000 | 0.225 | 0.000 | -1.051 |
| 61.6 | A | 0.498 | 0.107 | -2.112 | 0.000 | 0.059 | 0.000 |
| 61.8 | A | -0.282 | -0.194 | -0.962 | 0.000 | -0.175 | 0.000 |
| 63.4 | A | -0.334 | 0.625 | 1.025 | 0.000 | -0.216 | 0.000 |
| 63.4 | B | 0.000 | 0.000 | 0.000 | -0.089 | 0.000 | 1.641 |
| 64.4 | B | 0.000 | 0.000 | 0.000 | 0.847 | 0.000 | -0.527 |
| 65.2 | A | -1.170 | -0.859 | -0.076 | 0.000 | 0.002 | 0.000 |
| 66.0 | B | 0.000 | 0.000 | 0.000 | -1.787 | 0.000 | -0.913 |
| 67.3 | A | -0.185 | 0.031 | -0.412 | 0.000 | -0.122 | 0.000 |
| 68.5 | B | 0.000 | 0.000 | 0.000 | -1.038 | 0.000 | 0.685 |
| 69.1 | B | 0.000 | 0.000 | 0.000 | 1.039 | 0.000 | -0.739 |
| 70.5 | A | 0.448 | 1.037 | 1.756 | 0.000 | 0.103 | 0.000 |
| 70.9 | B | 0.000 | 0.000 | 0.000 | 0.758 | 0.000 | 0.272 |
| 71.6 | A | 0.962 | 0.226 | -0.743 | 0.000 | 0.193 | 0.000 |
| 72.5 | A | 0.949 | 0.048 | 0.433 | 0.000 | -0.127 | 0.000 |
| 73.6 | A | 0.456 | 0.081 | 0.296 | 0.000 | 0.311 | 0.000 |
| 74.0 | B | 0.000 | 0.000 | 0.000 | -0.407 | 0.000 | -0.602 |
| 75.6 | B | 0.000 | 0.000 | 0.000 | -0.638 | 0.000 | -0.899 |
| 76.1 | A | -0.502 | -0.297 | 0.285 | 0.000 | 0.380 | 0.000 |
| 77.0 | B | 0.000 | 0.000 | 0.000 | -0.881 | 0.000 | 0.540 |
| 77.4 | A | 0.470 | 0.879 | 1.370 | 0.000 | -0.355 | 0.000 |
| 79.0 | B | 0.000 | 0.000 | 0.000 | -0.383 | 0.000 | -0.057 |
| 79.6 | A | -0.434 | -0.731 | -0.778 | 0.000 | -0.723 | 0.000 |
| 81.0 | B | 0.000 | 0.000 | 0.000 | -0.986 | 0.000 | -0.576 |
| 81.3 | B | 0.000 | 0.000 | 0.000 | -1.142 | 0.000 | 0.252 |
| 82.5 | A | 0.429 | -0.667 | -3.391 | 0.000 | 1.988 | 0.000 |
| 83.6 | A | 0.480 | -1.045 | -0.444 | 0.000 | 0.560 | 0.000 |
| 87.3 | B | 0.000 | 0.000 | 0.000 | 0.342 | 0.000 | 0.783 |
| 89.2 | B | 0.000 | 0.000 | 0.000 | 0.525 | 0.000 | -0.214 |
| 89.7 | A | 1.249 | 0.712 | 0.173 | 0.000 | 1.132 | 0.000 |
| 91.5 | A | 0.856 | 0.216 | -1.164 | 0.000 | 2.769 | 0.000 |
| 92.4 | B | 0.000 | 0.000 | 0.000 | 1.232 | 0.000 | 1.055 |
| 92.9 | A | 1.868 | 1.740 | 1.128 | 0.000 | 0.206 | 0.000 |
| 94.8 | B | 0.000 | 0.000 | 0.000 | -0.250 | 0.000 | 0.700 |
| 98.7 | B | 0.000 | 0.000 | 0.000 | -0.995 | 0.000 | 0.155 |
| 99.7 | B | 0.000 | 0.000 | 0.000 | -1.022 | 0.000 | 1.084 |
| 102.1 | A | 1.066 | -0.046 | -0.719 | 0.000 | 2.050 | 0.000 |
| 103.0 | A | -0.017 | -0.194 | 1.078 | 0.000 | -1.197 | 0.000 |
| 106.3 | B | 0.000 | 0.000 | 0.000 | -0.519 | 0.000 | 0.657 |
| 109.2 | A | -1.003 | -0.362 | -1.624 | 0.000 | -0.220 | 0.000 |
| 111.9 | A | 0.963 | 0.001 | 0.023 | 0.000 | -0.363 | 0.000 |
| 112.0 | B | 0.000 | 0.000 | 0.000 | 2.383 | 0.000 | 0.140 |
| 113.2 | B | 0.000 | 0.000 | 0.000 | 0.097 | 0.000 | 2.511 |
| 114.2 | B | 0.000 | 0.000 | 0.000 | 0.460 | 0.000 | 1.013 |
| 115.0 | A | -0.398 | 0.206 | -0.289 | 0.000 | -0.722 | 0.000 |
| 117.5 | A | 2.038 | 1.117 | 2.511 | 0.000 | -0.137 | 0.000 |
| 117.6 | B | 0.000 | 0.000 | 0.000 | 0.815 | 0.000 | 1.119 |
| 120.3 | B | 0.000 | 0.000 | 0.000 | -0.633 | 0.000 | 1.264 |
| 120.9 | A | -0.449 | 0.006 | -0.310 | 0.000 | 0.125 | 0.000 |
| 122.0 | A | 0.447 | -0.587 | -0.609 | 0.000 | -0.514 | 0.000 |
| 123.2 | A | -4.068 | -2.071 | -4.691 | 0.000 | 0.307 | 0.000 |
| 126.6 | B | 0.000 | 0.000 | 0.000 | 1.259 | 0.000 | 2.144 |
| 128.5 | B | 0.000 | 0.000 | 0.000 | 2.282 | 0.000 | -0.533 |
| 131.2 | A | 0.547 | -0.348 | -1.313 | 0.000 | -1.807 | 0.000 |
| 137.3 | A | -1.065 | -1.042 | -1.020 | 0.000 | 2.288 | 0.000 |
| 141.8 | A | -2.294 | -1.479 | -0.453 | 0.000 | -0.399 | 0.000 |
| 143.8 | B | 0.000 | 0.000 | 0.000 | 0.588 | 0.000 | -0.290 |
| 145.0 | A | 0.174 | -0.542 | -2.350 | 0.000 | 0.040 | 0.000 |
| 148.2 | A | 1.832 | -0.095 | -2.474 | 0.000 | -1.860 | 0.000 |
| 152.3 | B | 0.000 | 0.000 | 0.000 | -0.219 | 0.000 | 0.270 |
| 153.0 | B | 0.000 | 0.000 | 0.000 | 0.225 | 0.000 | -0.124 |
| 161.6 | B | 0.000 | 0.000 | 0.000 | 0.727 | 0.000 | 0.524 |
| 164.3 | B | 0.000 | 0.000 | 0.000 | -0.926 | 0.000 | 0.720 |
| 169.5 | A | 2.794 | 0.528 | -0.727 | 0.000 | -1.939 | 0.000 |
| 175.0 | A | -12.863 | -9.217 | -14.737 | 0.000 | 0.558 | 0.000 |
| 176.8 | B | 0.000 | 0.000 | 0.000 | 0.889 | 0.000 | -1.171 |
| 178.0 | A | -15.998 | -14.454 | -17.353 | 0.000 | 0.712 | 0.000 |
| 183.7 | B | 0.000 | 0.000 | 0.000 | 0.028 | 0.000 | 1.723 |
| 185.7 | A | -1.475 | -1.984 | -0.340 | 0.000 | -1.344 | 0.000 |
| 190.1 | B | 0.000 | 0.000 | 0.000 | -0.963 | 0.000 | -0.497 |
| 193.1 | A | -2.006 | -0.057 | 0.773 | 0.000 | 0.194 | 0.000 |
| 193.8 | B | 0.000 | 0.000 | 0.000 | -0.504 | 0.000 | 0.232 |
| 196.5 | A | -1.592 | -1.164 | -1.587 | 0.000 | 0.585 | 0.000 |
| 205.7 | A | 0.672 | -0.027 | 0.932 | 0.000 | -0.571 | 0.000 |
| 208.3 | B | 0.000 | 0.000 | 0.000 | -1.206 | 0.000 | 0.863 |
| 209.3 | B | 0.000 | 0.000 | 0.000 | -1.125 | 0.000 | -1.166 |
| 211.6 | A | -0.701 | -2.474 | 0.001 | 0.000 | 0.245 | 0.000 |
| 213.8 | B | 0.000 | 0.000 | 0.000 | -0.308 | 0.000 | -1.353 |
| 213.8 | B | 0.000 | 0.000 | 0.000 | -0.283 | 0.000 | 1.237 |
| 214.1 | A | -0.596 | 2.223 | 3.504 | 0.000 | -0.950 | 0.000 |
| 216.0 | B | 0.000 | 0.000 | 0.000 | -0.432 | 0.000 | -0.032 |
| 216.1 | A | -3.000 | -1.336 | 2.884 | 0.000 | -3.455 | 0.000 |
| 223.3 | B | 0.000 | 0.000 | 0.000 | -0.235 | 0.000 | -0.910 |
| 223.5 | A | 1.025 | 3.076 | 2.580 | 0.000 | -0.323 | 0.000 |
| 224.6 | B | 0.000 | 0.000 | 0.000 | -0.704 | 0.000 | 1.545 |
| 224.8 | A | 1.514 | -0.827 | -4.771 | 0.000 | 2.336 | 0.000 |
| 225.8 | A | 0.743 | -1.140 | -0.910 | 0.000 | 0.964 | 0.000 |
| 226.7 | B | 0.000 | 0.000 | 0.000 | -0.658 | 0.000 | -0.562 |
| 227.4 | A | 4.389 | 0.696 | -3.243 | 0.000 | 3.803 | 0.000 |
| 228.6 | B | 0.000 | 0.000 | 0.000 | 1.906 | 0.000 | -0.496 |
| 229.0 | A | 0.088 | -0.072 | 1.044 | 0.000 | -1.105 | 0.000 |
| 231.7 | B | 0.000 | 0.000 | 0.000 | 0.455 | 0.000 | -0.493 |
| 235.1 | B | 0.000 | 0.000 | 0.000 | -2.174 | 0.000 | -0.957 |
| 235.3 | A | 0.750 | -0.653 | 3.307 | 0.000 | -0.886 | 0.000 |
| 239.7 | B | 0.000 | 0.000 | 0.000 | -1.285 | 0.000 | -1.526 |
| 240.9 | A | -0.766 | 0.919 | 0.161 | 0.000 | -0.367 | 0.000 |
| 241.7 | B | 0.000 | 0.000 | 0.000 | -0.597 | 0.000 | -3.622 |
| 242.7 | A | 2.245 | 1.357 | 1.644 | 0.000 | -0.196 | 0.000 |
| 243.3 | A | 0.986 | -0.060 | -2.704 | 0.000 | -0.201 | 0.000 |
| 244.0 | B | 0.000 | 0.000 | 0.000 | -3.821 | 0.000 | 0.419 |
| 244.9 | A | 0.042 | -0.739 | -0.445 | 0.000 | 0.300 | 0.000 |
| 246.2 | B | 0.000 | 0.000 | 0.000 | -1.262 | 0.000 | 1.492 |
| 246.9 | A | -0.541 | -0.266 | 1.478 | 0.000 | 0.311 | 0.000 |
| 247.7 | B | 0.000 | 0.000 | 0.000 | 0.945 | 0.000 | -1.047 |
| 249.9 | B | 0.000 | 0.000 | 0.000 | -0.617 | 0.000 | -1.049 |
| 251.5 | A | -0.741 | 1.225 | 0.601 | 0.000 | -1.884 | 0.000 |
| 253.4 | A | 1.472 | 1.244 | -3.793 | 0.000 | 2.462 | 0.000 |
| 259.9 | B | 0.000 | 0.000 | 0.000 | -0.424 | 0.000 | -0.730 |
| 261.0 | B | 0.000 | 0.000 | 0.000 | 1.263 | 0.000 | -0.782 |
| 267.5 | A | 0.785 | 0.251 | -0.346 | 0.000 | 0.619 | 0.000 |
| 325.5 | A | 1.297 | 1.286 | 1.929 | 0.000 | 0.384 | 0.000 |
| 329.1 | A | 1.161 | 0.354 | -0.352 | 0.000 | -0.785 | 0.000 |
| 357.0 | B | 0.000 | 0.000 | 0.000 | -1.256 | 0.000 | -1.641 |
| 357.5 | A | -0.671 | -0.328 | -0.329 | 0.000 | -1.423 | 0.000 |
| 362.6 | B | 0.000 | 0.000 | 0.000 | -1.513 | 0.000 | 0.747 |
| 376.1 | B | 0.000 | 0.000 | 0.000 | 0.481 | 0.000 | -0.088 |
| 378.7 | B | 0.000 | 0.000 | 0.000 | -0.435 | 0.000 | -0.852 |
| 386.8 | A | -1.127 | 1.234 | 2.092 | 0.000 | 1.346 | 0.000 |
| 386.9 | A | 1.626 | 0.515 | -0.876 | 0.000 | -0.785 | 0.000 |
| 390.6 | A | -0.142 | -0.709 | -0.773 | 0.000 | -0.198 | 0.000 |
| 395.6 | B | 0.000 | 0.000 | 0.000 | -0.775 | 0.000 | -0.073 |
| 398.5 | A | -1.747 | -0.481 | 2.212 | 0.000 | -0.141 | 0.000 |
| 407.1 | B | 0.000 | 0.000 | 0.000 | -0.288 | 0.000 | -1.427 |
| 411.7 | A | 0.181 | 1.618 | -1.517 | 0.000 | -0.406 | 0.000 |
| 415.0 | B | 0.000 | 0.000 | 0.000 | -1.234 | 0.000 | 0.463 |
| 416.5 | B | 0.000 | 0.000 | 0.000 | -2.371 | 0.000 | 1.065 |
| 418.6 | A | 2.890 | -0.314 | -0.705 | 0.000 | -2.373 | 0.000 |
| 422.1 | B | 0.000 | 0.000 | 0.000 | -1.928 | 0.000 | -2.815 |
| 434.0 | B | 0.000 | 0.000 | 0.000 | 3.191 | 0.000 | -2.253 |
| 434.2 | A | -1.402 | -0.540 | -3.559 | 0.000 | 2.509 | 0.000 |
| 436.4 | B | 0.000 | 0.000 | 0.000 | 2.088 | 0.000 | 3.362 |
| 438.8 | A | 1.095 | 2.675 | 1.761 | 0.000 | -0.591 | 0.000 |
| 444.0 | A | -3.076 | -2.146 | -1.856 | 0.000 | 2.552 | 0.000 |
| 445.6 | A | 2.114 | 2.163 | 1.741 | 0.000 | -0.910 | 0.000 |
| 446.2 | B | 0.000 | 0.000 | 0.000 | -2.146 | 0.000 | 1.668 |
| 450.1 | B | 0.000 | 0.000 | 0.000 | -1.319 | 0.000 | -0.535 |
| 450.9 | A | 0.171 | 1.765 | -0.990 | 0.000 | 1.173 | 0.000 |
| 453.3 | A | -0.814 | -2.134 | -0.523 | 0.000 | -0.736 | 0.000 |
| 455.9 | B | 0.000 | 0.000 | 0.000 | 2.067 | 0.000 | 1.407 |
| 456.0 | A | -0.914 | -0.827 | 1.013 | 0.000 | -0.330 | 0.000 |
| 463.8 | B | 0.000 | 0.000 | 0.000 | 2.980 | 0.000 | -1.873 |
| 466.6 | A | -0.307 | -1.065 | -0.506 | 0.000 | 2.202 | 0.000 |
| 470.3 | B | 0.000 | 0.000 | 0.000 | -0.508 | 0.000 | -0.616 |
| 473.3 | B | 0.000 | 0.000 | 0.000 | -0.682 | 0.000 | -0.687 |
| 516.9 | A | 1.485 | -0.361 | 0.893 | 0.000 | -0.391 | 0.000 |
| 701.7 | A | 0.874 | -0.184 | -0.960 | 0.000 | -0.032 | 0.000 |
| 716.1 | B | 0.000 | 0.000 | 0.000 | 1.011 | 0.000 | -1.346 |
| 716.3 | B | 0.000 | 0.000 | 0.000 | -1.297 | 0.000 | -0.693 |
| 1005.0 | A | -0.964 | 0.288 | 1.168 | 0.000 | 1.987 | 0.000 |
| 1009.3 | B | 0.000 | 0.000 | 0.000 | -1.036 | 0.000 | 0.336 |
| 1023.1 | B | 0.000 | 0.000 | 0.000 | -0.138 | 0.000 | 0.303 |
| 1100.8 | A | 1.449 | -0.234 | 1.557 | 0.000 | -0.275 | 0.000 |

### The lines of a powder

A powder sees only a tensor's mean a and its anisotropy γ, summed in squares over any partners. The activity, here for each primitive cell, is 45a² + 7γ², and the depolarisation ratio is 3γ²/(45a² + 4γ²), which is 0.75 unless the mode keeps the whole symmetry. For the strongest line, at 178 cm⁻¹ (A), a² = 253.9132 and γ² = 7.8357 Å⁴/amu, so 45a² + 7γ² = 11480.95. A line's area is the activity times (ν₀ − ν)⁴ (n + 1)/ν, where ν₀ is the laser's 18,797 cm⁻¹ and n is the mode's occupation, here 0.741 at 300 K. These modes include polar ones. Light that is sent straight back makes a wave along its own path, whose field mixes those modes and moves some of their scattering to other frequencies. So the waves were found for 300 directions, and each one's scattering was shared among the modes that it is made of, with a weight of 1/(1 + (Δ/15 cm⁻¹)⁴) for its distance Δ from each. That usually lowers a polar line's activity, and mixing can raise it. The depolarisation ratios are those of the plain tensors. For this line the activity that is seen becomes 11478.51. As the share of the light that is sent straight back, this line's is 4905 × 10⁻⁹ per cm and steradian.

| cm⁻¹ | Symmetry | a² | γ² | Activity (Å⁴/amu) | Activity seen | Depolarisation | Area (strongest = 100) | Kinetic energy and motion |
| --- | --- | --- | --- | --- | --- | --- | --- | --- |
| 27.9 | B | 0 | 1.21 | 8.44 | 8.26 | 0.75 | 2.2 | Se 71%, Sn 17% |
| 28.8 | A | 0.0104 | 0.0772 | 1.01 | 1.01 | 0.30 | 0.3 | Se 72%, Sn 21% |
| 33.9 | B | 0 | 1.29 | 9.06 | 8.89 | 0.75 | 1.6 | Se 78% |
| 37.7 | A | 0.0167 | 1.09 | 8.35 | 8.34 | 0.64 | 1.2 | Se 68%, Sn 22% |
| 38.0 | B | 0 | 0.682 | 4.77 | 4.43 | 0.75 | 0.6 | Se 84% |
| 40.1 | B | 0 | 0.0329 | 0.230 | 0.300 | 0.75 | 0.0 | Se 81% |
| 41.7 | A | 0.0021 | 1.52 | 10.7 | 10.7 | 0.74 | 1.3 | Se 81%, Sn 15% |
| 44.2 | B | 0 | 0.0610 | 0.427 | 0.564 | 0.75 | 0.1 | Se 78% |
| 45.4 | A | 0.0649 | 0.727 | 8.01 | 8.01 | 0.37 | 0.8 | Se 79%, Sn 17% |
| 45.9 | B | 0 | 4.47 | 31.3 | 29.1 | 0.75 | 2.9 | Se 69%, Sn 26% |
| 47.5 | A | 0.0587 | 1.48 | 13.0 | 13.0 | 0.52 | 1.2 | Se 79%, Sn 16% |
| 48.1 | A | 0.110 | 1.67 | 16.7 | 16.6 | 0.43 | 1.5 | Se 74%, Sn 22% |
| 48.4 | B | 0 | 5.70 | 39.9 | 38.2 | 0.75 | 3.5 | Se 69%, Sn 27% |
| 51.2 | A | 0.0001 | 1.95 | 13.6 | 13.6 | 0.75 | 1.1 | Se 74%, Sn 20% |
| 51.8 | A | 0.0005 | 0.602 | 4.23 | 4.24 | 0.74 | 0.3 | Se 70%, Sn 27% |
| 52.2 | B | 0 | 2.74 | 19.2 | 17.7 | 0.75 | 1.4 | Se 79%, Sn 16% |
| 53.9 | A | 0.358 | 2.95 | 36.8 | 36.7 | 0.32 | 2.7 | Se 71%, Sn 24% |
| 54.3 | B | 0 | 4.31 | 30.1 | 27.7 | 0.75 | 2.0 | Se 73%, Sn 21% |
| 54.9 | A | 0.333 | 0.541 | 18.8 | 18.8 | 0.09 | 1.3 | Se 73%, Sn 23% |
| 56.6 | B | 0 | 5.95 | 41.7 | 39.1 | 0.75 | 2.7 | Se 81%, Sn 15% |
| 57.8 | A | 0.246 | 0.647 | 15.6 | 17.1 | 0.14 | 1.1 | Se 72%, Sn 26% |
| 57.9 | B | 0 | 6.45 | 45.1 | 37.9 | 0.75 | 2.5 | Se 74%, Sn 22% |
| 59.1 | B | 0 | 5.16 | 36.1 | 40.3 | 0.75 | 2.5 | Se 84% |
| 59.4 | B | 0 | 9.80 | 68.6 | 61.7 | 0.75 | 3.8 | Se 84% |
| 60.1 | A | 0.0741 | 0.0729 | 3.84 | 3.94 | 0.06 | 0.2 | Se 87% |
| 61.3 | B | 0 | 3.47 | 24.3 | 24.6 | 0.75 | 1.4 | Se 77%, Sn 20% |
| 61.6 | A | 0.252 | 5.95 | 53.0 | 53.3 | 0.51 | 3.1 | Se 78%, Sn 19% |
| 61.8 | A | 0.230 | 0.622 | 14.7 | 13.9 | 0.15 | 0.8 | Se 76%, Sn 22% |
| 63.4 | A | 0.192 | 1.60 | 19.9 | 19.9 | 0.32 | 1.1 | Se 80%, Sn 15% |
| 63.4 | B | 0 | 8.11 | 56.7 | 61.2 | 0.75 | 3.4 | Se 77%, Sn 21% |
| 64.4 | B | 0 | 2.99 | 20.9 | 23.7 | 0.75 | 1.3 | Se 67%, Sn 29% |
| 65.2 | A | 0.493 | 0.953 | 28.8 | 29.1 | 0.11 | 1.5 | Se 73%, Sn 23% |
| 66.0 | B | 0 | 12.1 | 84.5 | 82.7 | 0.75 | 4.2 | Se 79%, Sn 18% |
| 67.3 | A | 0.0356 | 0.191 | 2.94 | 3.70 | 0.24 | 0.2 | Se 86% |
| 68.5 | B | 0 | 4.64 | 32.5 | 32.3 | 0.75 | 1.5 | Se 78%, Sn 17% |
| 69.1 | B | 0 | 4.88 | 34.2 | 49.8 | 0.75 | 2.3 | Se 79%, Sn 17% |
| 70.5 | A | 1.17 | 1.32 | 61.8 | 60.7 | 0.07 | 2.7 | Se 82% |
| 70.9 | B | 0 | 1.95 | 13.6 | 14.1 | 0.75 | 0.6 | Se 67%, Sn 30% |
| 71.6 | A | 0.0219 | 2.31 | 17.1 | 15.6 | 0.68 | 0.7 | Se 76%, Sn 22%; bends Si₅Se₁₆ groups |
| 72.5 | A | 0.227 | 0.662 | 14.9 | 15.7 | 0.15 | 0.7 | Se 77%, Sn 20% |
| 73.6 | A | 0.0771 | 0.397 | 6.25 | 6.21 | 0.24 | 0.3 | Se 74%, Sn 23% |
| 74.0 | B | 0 | 1.58 | 11.1 | 14.9 | 0.75 | 0.6 | Se 85% |
| 75.6 | B | 0 | 3.65 | 25.5 | 27.2 | 0.75 | 1.1 | Se 90% |
| 76.1 | A | 0.0292 | 0.932 | 7.84 | 7.32 | 0.55 | 0.3 | Se 78%, Sn 18% |
| 77.0 | B | 0 | 3.20 | 22.4 | 24.0 | 0.75 | 0.9 | Se 81%, Sn 15%; bends Si₅Se₁₆ groups |
| 77.4 | A | 0.821 | 0.988 | 43.9 | 41.1 | 0.07 | 1.6 | Se 82%, Sn 17% |
| 79.0 | B | 0 | 0.451 | 3.16 | 4.14 | 0.75 | 0.2 | Se 85% |
| 79.6 | A | 0.420 | 1.67 | 30.6 | 34.9 | 0.20 | 1.3 | Se 75%, Sn 22% |
| 81.0 | B | 0 | 3.92 | 27.4 | 27.1 | 0.75 | 0.9 | Se 85% |
| 81.3 | B | 0 | 4.10 | 28.7 | 43.4 | 0.75 | 1.5 | Se 87% |
| 82.5 | A | 1.46 | 23.5 | 230 | 127 | 0.44 | 4.3 | Se 77%, Sn 20% |
| 83.6 | A | 0.113 | 2.71 | 24.1 | 61.3 | 0.51 | 2.0 | Se 92% |
| 87.3 | B | 0 | 2.19 | 15.3 | 16.3 | 0.75 | 0.5 | Se 82%; bends Si₅O₄Se₁₂ groups |
| 89.2 | B | 0 | 0.965 | 6.75 | 7.40 | 0.75 | 0.2 | Se 83% |
| 89.7 | A | 0.507 | 4.71 | 55.8 | 39.0 | 0.34 | 1.1 | Se 88% |
| 91.5 | A | 0.0009 | 26.2 | 183 | 157 | 0.75 | 4.4 | Se 82%, Sn 17% |
| 92.4 | B | 0 | 7.89 | 55.2 | 75.5 | 0.75 | 2.1 | Se 80%; bends Si₅Se₁₆ groups |
| 92.9 | A | 2.49 | 0.597 | 116 | 117 | 0.02 | 3.2 | Se 90%; bends Si₅Se₁₆ groups |
| 94.8 | B | 0 | 1.66 | 11.6 | 11.6 | 0.75 | 0.3 | Se 77% |
| 98.7 | B | 0 | 3.04 | 21.3 | 24.9 | 0.75 | 0.6 | Se 65%, Sn 21% |
| 99.7 | B | 0 | 6.66 | 46.6 | 47.6 | 0.75 | 1.1 | Se 64%, Sn 24% |
| 102.1 | A | 0.0101 | 15.0 | 106 | 148 | 0.74 | 3.4 | Se 77% |
| 103.0 | A | 0.0835 | 5.72 | 43.8 | 56.6 | 0.64 | 1.3 | Se 81% |
| 106.3 | B | 0 | 2.10 | 14.7 | 44.0 | 0.75 | 0.9 | Se 76% |
| 109.2 | A | 0.993 | 1.34 | 54.1 | 59.6 | 0.08 | 1.2 | Se 80% |
| 111.9 | A | 0.108 | 1.30 | 14.0 | 15.4 | 0.39 | 0.3 | Se 78%; bends Si₅Se₁₆ groups |
| 112.0 | B | 0 | 17.1 | 120 | 106 | 0.75 | 2.0 | Se 69%, Sn 15% |
| 113.2 | B | 0 | 18.9 | 133 | 128 | 0.75 | 2.4 | Se 67% |
| 114.2 | B | 0 | 3.71 | 26.0 | 31.1 | 0.75 | 0.6 | Se 73% |
| 115.0 | A | 0.0257 | 1.88 | 14.3 | 21.5 | 0.65 | 0.4 | Se 70%, Sn 21% |
| 117.5 | A | 3.57 | 1.56 | 171 | 173 | 0.03 | 3.1 | Se 78%; bends Si₅Se₁₆ groups |
| 117.6 | B | 0 | 5.75 | 40.2 | 39.5 | 0.75 | 0.7 | Se 70%, Sn 20% |
| 120.3 | B | 0 | 6.00 | 42.0 | 43.0 | 0.75 | 0.7 | Se 70%, Sn 18% |
| 120.9 | A | 0.0630 | 0.210 | 4.30 | 4.47 | 0.17 | 0.1 | Se 72%, Sn 20%; bends Si₅Se₁₆ groups |
| 122.0 | A | 0.0624 | 1.89 | 16.0 | 16.5 | 0.55 | 0.3 | Se 72%; bends Si₅O₄Se₁₂ groups |
| 123.2 | A | 13.0 | 5.91 | 628 | 627 | 0.03 | 10.3 | Se 69%, Sn 19%; bends Si₅O₄Se₁₂ groups |
| 126.6 | B | 0 | 18.5 | 130 | 128 | 0.75 | 2.0 | Se 76%; bends Si₅Se₁₆ groups |
| 128.5 | B | 0 | 16.5 | 115 | 128 | 0.75 | 1.9 | Se 76%; bends Si₅Se₁₆ groups |
| 131.2 | A | 0.138 | 12.4 | 92.9 | 91.6 | 0.67 | 1.3 | Se 74%; bends Si₅O₄Se₁₂ groups |
| 137.3 | A | 1.09 | 15.7 | 159 | 172 | 0.42 | 2.3 | Se 82%; bends Si₅Se₁₆ groups |
| 141.8 | A | 1.99 | 3.03 | 111 | 110 | 0.09 | 1.4 | Se 76%, Si 17%; bends Si₅Se₁₆ groups |
| 143.8 | B | 0 | 1.29 | 9.04 | 9.19 | 0.75 | 0.1 | Se 81%; bends SiSe₄ groups |
| 145.0 | A | 0.820 | 5.08 | 72.5 | 72.7 | 0.27 | 0.9 | Se 62%, Si 21% |
| 148.2 | A | 0.0605 | 24.3 | 173 | 168 | 0.73 | 2.0 | Se 72% |
| 152.3 | B | 0 | 0.362 | 2.53 | 2.38 | 0.75 | 0.0 | Se 82%; bends Si₅Se₁₆ groups |
| 153.0 | B | 0 | 0.198 | 1.39 | 1.44 | 0.75 | 0.0 | Se 84%; bends Si₅Se₁₆ groups |
| 161.6 | B | 0 | 2.41 | 16.9 | 16.8 | 0.75 | 0.2 | Se 67%, Si 19%; bends Si₅O₄Se₁₂ groups |
| 164.3 | B | 0 | 4.13 | 28.9 | 29.4 | 0.75 | 0.3 | Se 68%, Si 19%; bends Si₅O₄Se₁₂ groups |
| 169.5 | A | 0.748 | 20.8 | 180 | 179 | 0.53 | 1.7 | Se 85%; bends Si₅Se₁₆ groups |
| 175.0 | A | 151 | 24.6 | 6949 | 6951 | 0.01 | 62.3 | Se 92%; bends Si₅O₄Se₁₂ groups |
| 176.8 | B | 0 | 6.48 | 45.4 | 45.5 | 0.75 | 0.4 | Se 87% |
| 178.0 | A | 254 | 7.84 | 11481 | 11479 | 0.00 | 100.0 | Se 81% |
| 183.7 | B | 0 | 8.91 | 62.4 | 63.7 | 0.75 | 0.5 | Se 76%, O 17%; bends Si₅O₄Se₁₂ groups |
| 185.7 | A | 1.60 | 7.55 | 125 | 126 | 0.22 | 1.0 | Se 95% |
| 190.1 | B | 0 | 3.52 | 24.7 | 24.5 | 0.75 | 0.2 | Se 92% |
| 193.1 | A | 0.185 | 6.21 | 51.8 | 46.5 | 0.56 | 0.4 | Se 97%; stretches Sn–Se |
| 193.8 | B | 0 | 0.923 | 6.46 | 6.38 | 0.75 | 0.0 | Se 98%; stretches Sn–Se |
| 196.5 | A | 2.10 | 1.21 | 103 | 108 | 0.04 | 0.8 | Se 98%; stretches Sn–Se |
| 205.7 | A | 0.276 | 1.72 | 24.4 | 23.3 | 0.27 | 0.2 | Se 96%; stretches Si–Se symmetrically |
| 208.3 | B | 0 | 6.60 | 46.2 | 46.1 | 0.75 | 0.3 | Se 44%, O 35%, Sn 18%; bends Si₅O₄Se₁₂ groups |
| 209.3 | B | 0 | 7.88 | 55.1 | 55.0 | 0.75 | 0.4 | Se 73%, Sn 15% |
| 211.6 | A | 1.12 | 5.06 | 85.8 | 85.7 | 0.22 | 0.6 | Se 83% |
| 213.8 | B | 0 | 5.78 | 40.4 | 57.7 | 0.75 | 0.4 | Se 79% |
| 213.8 | B | 0 | 4.83 | 33.8 | 61.0 | 0.75 | 0.4 | Se 70% |
| 214.1 | A | 2.93 | 15.9 | 243 | 192 | 0.24 | 1.2 | Se 92%; stretches Si–Se |
| 216.0 | B | 0 | 0.563 | 3.94 | 20.1 | 0.75 | 0.1 | Se 88%; stretches Si–Se |
| 216.1 | A | 0.235 | 63.4 | 454 | 285 | 0.72 | 1.8 | Se 66%, Sn 22%; stretches Sn–Se |
| 223.3 | B | 0 | 2.65 | 18.5 | 20.6 | 0.75 | 0.1 | Se 73%, Sn 25%; stretches Sn–Se |
| 223.5 | A | 4.96 | 3.75 | 249 | 250 | 0.05 | 1.5 | Se 88%; stretches Si–Se |
| 224.6 | B | 0 | 8.65 | 60.5 | 111 | 0.75 | 0.7 | Se 61%, Sn 30%; stretches Sn–Se |
| 224.8 | A | 1.85 | 46.6 | 410 | 230 | 0.52 | 1.4 | Se 78%, Sn 21%; stretches Sn–Se |
| 225.8 | A | 0.190 | 5.95 | 50.2 | 105 | 0.55 | 0.6 | Se 76%, Sn 23%; stretches Sn–Se |
| 226.7 | B | 0 | 2.24 | 15.7 | 68.1 | 0.75 | 0.4 | Se 73%, Sn 25%; stretches Sn–Se |
| 227.4 | A | 0.377 | 87.1 | 627 | 527 | 0.72 | 3.1 | Se 65%, Sn 32%; stretches Sn–Se |
| 228.6 | B | 0 | 11.6 | 81.5 | 193 | 0.75 | 1.1 | Se 62%, Sn 29%; stretches Sn–Se |
| 229.0 | A | 0.125 | 4.75 | 38.9 | 92.3 | 0.58 | 0.5 | Se 70%, Sn 29%; stretches Sn–Se |
| 231.7 | B | 0 | 1.35 | 9.45 | 16.0 | 0.75 | 0.1 | Se 67%, Sn 21%; stretches Sn–Se |
| 235.1 | B | 0 | 16.9 | 118 | 93.9 | 0.75 | 0.5 | Se 60%, Sn 35%; stretches Sn–Se |
| 235.3 | A | 1.29 | 14.5 | 159 | 158 | 0.37 | 0.9 | Se 64%, Sn 35%; stretches Sn–Se |
| 239.7 | B | 0 | 11.9 | 83.5 | 61.2 | 0.75 | 0.3 | Se 59%, Sn 37%; stretches Sn–Se |
| 240.9 | A | 0.0110 | 2.54 | 18.3 | 17.2 | 0.72 | 0.1 | Se 59%, Sn 40%; stretches Sn–Se |
| 241.7 | B | 0 | 40.4 | 283 | 213 | 0.75 | 1.1 | Se 59%, Sn 30%; stretches Sn–Se |
| 242.7 | A | 3.06 | 0.731 | 143 | 146 | 0.02 | 0.8 | Se 58%, Sn 39%; stretches Sn–Se |
| 243.3 | A | 0.351 | 11.0 | 92.6 | 94.3 | 0.55 | 0.5 | Se 58%, Sn 40%; stretches Sn–Se |
| 244.0 | B | 0 | 44.3 | 310 | 198 | 0.75 | 1.0 | Se 59%, Sn 27%; stretches Sn–Se |
| 244.9 | A | 0.145 | 0.737 | 11.7 | 28.0 | 0.23 | 0.1 | Se 56%, Sn 39%; stretches Sn–Se |
| 246.2 | B | 0 | 11.5 | 80.2 | 112 | 0.75 | 0.6 | Se 57%, Sn 38%; stretches Sn–Se |
| 246.9 | A | 0.0501 | 3.89 | 29.5 | 55.3 | 0.65 | 0.3 | Se 58%, Sn 41%; stretches Sn–Se |
| 247.7 | B | 0 | 5.96 | 41.7 | 99.6 | 0.75 | 0.5 | Se 59%, Sn 36%; stretches Sn–Se |
| 249.9 | B | 0 | 4.45 | 31.1 | 91.8 | 0.75 | 0.5 | Se 59%, Sn 37%; stretches Sn–Se |
| 251.5 | A | 0.131 | 13.7 | 102 | 86.2 | 0.68 | 0.4 | Se 57%, Sn 29%; stretches Sn–Se |
| 253.4 | A | 0.129 | 44.8 | 319 | 339 | 0.73 | 1.7 | Se 55%, Sn 30%; stretches Sn–Se |
| 259.9 | B | 0 | 2.14 | 15.0 | 30.3 | 0.75 | 0.1 | Se 50%, O 26%, Sn 17%; stretches Sn–Se |
| 261.0 | B | 0 | 6.62 | 46.3 | 47.8 | 0.75 | 0.2 | Se 53%, O 20%, Sn 19%; stretches Sn–Se |
| 267.5 | A | 0.0529 | 2.11 | 17.2 | 19.3 | 0.59 | 0.1 | O 49%, Se 39% |
| 325.5 | A | 2.26 | 0.849 | 108 | 108 | 0.02 | 0.4 | O 73%; bends Si₅O₄Se₁₂ groups |
| 329.1 | A | 0.150 | 3.57 | 31.7 | 33.4 | 0.51 | 0.1 | O 60%, Si 26% |
| 357.0 | B | 0 | 12.8 | 89.7 | 86.3 | 0.75 | 0.3 | Si 49%, O 41% |
| 357.5 | A | 0.196 | 6.19 | 52.2 | 55.5 | 0.55 | 0.2 | Si 75%, Se 25%; stretches Si–Se out of phase |
| 362.6 | B | 0 | 8.55 | 59.8 | 64.6 | 0.75 | 0.2 | O 46%, Si 45%; bends Si₅O₄Se₁₂ groups |
| 376.1 | B | 0 | 0.717 | 5.02 | 7.41 | 0.75 | 0.0 | Si 78%, Se 21%; stretches Si–Se out of phase |
| 378.7 | B | 0 | 2.75 | 19.2 | 21.3 | 0.75 | 0.1 | Si 79%, Se 21%; stretches Si–Se out of phase |
| 386.8 | A | 0.537 | 13.8 | 121 | 73.3 | 0.52 | 0.2 | Si 81%, Se 18%; stretches Si–Se |
| 386.9 | A | 0.178 | 6.56 | 53.9 | 75.9 | 0.57 | 0.2 | Si 80%, Se 18%; stretches Si–Se out of phase |
| 390.6 | A | 0.293 | 0.479 | 16.6 | 38.6 | 0.10 | 0.1 | O 63%, Si 31%; bends Si₅O₄Se₁₂ groups |
| 395.6 | B | 0 | 1.82 | 12.7 | 11.2 | 0.75 | 0.0 | Si 81%, Se 18%; stretches Si–Se out of phase |
| 398.5 | A | 0 | 12.3 | 86.3 | 81.4 | 0.75 | 0.2 | Si 76%, Se 17%; stretches Si–Se out of phase |
| 407.1 | B | 0 | 6.35 | 44.5 | 39.8 | 0.75 | 0.1 | Si 81%, Se 18%; stretches Si–Se out of phase |
| 411.7 | A | 0.0088 | 7.88 | 55.6 | 67.2 | 0.74 | 0.2 | Si 80%; stretches Si–Se out of phase |
| 415.0 | B | 0 | 5.21 | 36.5 | 42.7 | 0.75 | 0.1 | Si 82%, Se 18%; stretches Si–Se out of phase |
| 416.5 | B | 0 | 20.3 | 142 | 133 | 0.75 | 0.3 | Si 79%; stretches Si–Se out of phase |
| 418.6 | A | 0.389 | 28.6 | 217 | 238 | 0.65 | 0.6 | Si 81%; stretches Si–Se out of phase |
| 422.1 | B | 0 | 34.9 | 245 | 206 | 0.75 | 0.5 | Si 78%; stretches Si–Se out of phase |
| 434.0 | B | 0 | 45.8 | 320 | 235 | 0.75 | 0.5 | Si 83%, Se 16%; stretches Si–Se out of phase |
| 434.2 | A | 3.36 | 26.1 | 334 | 329 | 0.31 | 0.7 | Si 82%, Se 16%; stretches Si–Se out of phase |
| 436.4 | B | 0 | 47.0 | 329 | 219 | 0.75 | 0.5 | Si 83%, Se 16%; stretches Si–Se out of phase |
| 438.8 | A | 3.40 | 2.93 | 173 | 173 | 0.05 | 0.4 | Si 84%, Se 15%; stretches Si–Se |
| 444.0 | A | 5.57 | 20.8 | 396 | 391 | 0.19 | 0.8 | Si 83%, Se 16%; stretches Si–Se out of phase |
| 445.6 | A | 4.02 | 2.64 | 200 | 200 | 0.04 | 0.4 | Si 83%, Se 16%; stretches Si–Se out of phase |
| 446.2 | B | 0 | 22.2 | 155 | 188 | 0.75 | 0.4 | Si 83%, Se 16%; stretches Si–Se out of phase |
| 450.1 | B | 0 | 6.08 | 42.6 | 77.6 | 0.75 | 0.2 | Si 84%, Se 16%; stretches Si–Se out of phase |
| 450.9 | A | 0.0995 | 9.87 | 73.6 | 72.4 | 0.67 | 0.2 | Si 83%, Se 16%; stretches Si–Se |
| 453.3 | A | 1.34 | 3.84 | 87.1 | 87.3 | 0.15 | 0.2 | Si 81%; stretches Si–Se out of phase |
| 455.9 | B | 0 | 18.8 | 131 | 133 | 0.75 | 0.3 | Si 82%; stretches Si–Se out of phase |
| 456.0 | A | 0.0588 | 3.88 | 29.8 | 51.2 | 0.64 | 0.1 | Si 83%; stretches Si–Se out of phase |
| 463.8 | B | 0 | 37.2 | 260 | 213 | 0.75 | 0.4 | Si 82%; stretches Si–Se |
| 466.6 | A | 0.392 | 15.0 | 123 | 162 | 0.58 | 0.3 | Si 76%; stretches Si–Se out of phase |
| 470.3 | B | 0 | 1.91 | 13.4 | 50.2 | 0.75 | 0.1 | Si 85%; stretches Si–Se |
| 473.3 | B | 0 | 2.81 | 19.7 | 38.9 | 0.75 | 0.1 | Si 86%; stretches Si–Se |
| 516.9 | A | 0.452 | 3.12 | 42.2 | 42.2 | 0.29 | 0.1 | Si 60%, O 38%; stretches Si–O symmetrically |
| 701.7 | A | 0.0081 | 2.54 | 18.2 | 18.1 | 0.72 | 0.0 | Si 85%; stretches Si–O |
| 716.1 | B | 0 | 8.50 | 59.5 | 57.0 | 0.75 | 0.1 | Si 81%, O 19%; stretches Si–O |
| 716.3 | B | 0 | 6.49 | 45.4 | 49.5 | 0.75 | 0.1 | Si 80%, O 20%; stretches Si–O |
| 1005.0 | A | 0.0269 | 15.3 | 108 | 87.6 | 0.74 | 0.1 | O 77%, Si 23%; stretches Si–O out of phase |
| 1009.3 | B | 0 | 3.56 | 24.9 | 41.4 | 0.75 | 0.0 | O 77%, Si 23%; stretches Si–O out of phase |
| 1023.1 | B | 0 | 0.333 | 2.33 | 3.39 | 0.75 | 0.0 | O 77%, Si 23%; stretches Si–O out of phase |
| 1100.8 | A | 0.854 | 3.25 | 61.2 | 61.2 | 0.19 | 0.0 | O 86%; stretches Si–O |

The Raman tensors are static ones, which hold for a laser well below the crystal's electronic transitions. On its k-mesh, r²SCAN+rVV10 gives a gap of 1.83 eV and a smallest direct gap of 1.84 eV. The r²SCAN run for the field gives a gap of 1.84 eV on its own mesh. The laser's 2.33 eV is above every gap calculated here, so the crystal is likely to absorb the light and scatter it resonantly.

These gaps are only a guide to where absorption starts, since semilocal functionals tend to make gaps too small, a k-mesh can miss the band edges, and excitons are left out. The modes' frequencies and symmetries don't depend on the laser, but the strengths are those of scattering far from resonance, and a spectrum measured with this laser may have different ones.

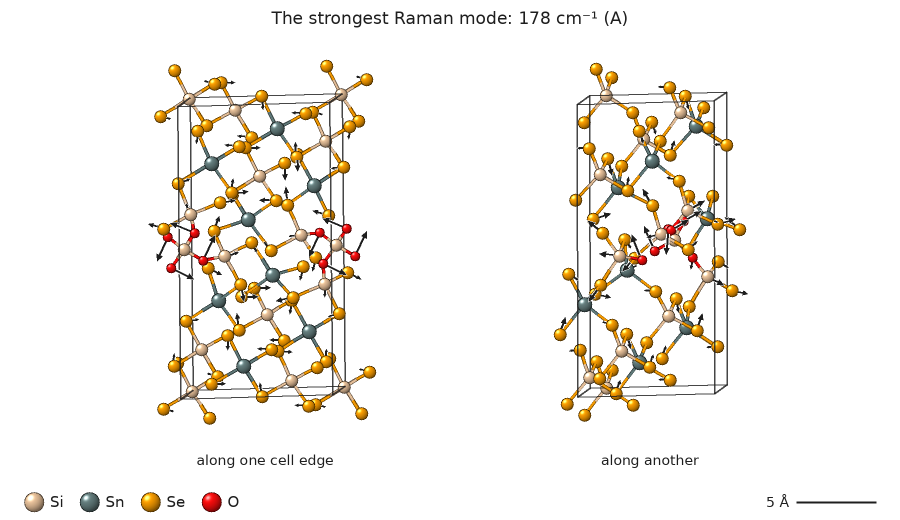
The strongest Raman mode of polymorph F2 of Si3Sn2Se9O, at 178 cm⁻¹ (A). Its kinetic energy and motion: Se 81%. The arrows give the atoms' displacements, much enlarged and seen along two edges of the cell. Those under 15% of the largest are left out.

With each line a Lorentzian of 6 cm⁻¹, an assumed width, the spectrum's peaks are as follows, in % of the tallest.

| cm⁻¹ | Height |
| --- | --- |
| 28 | 2.9 |
| 48 | 10.1 |
| 60 | 15.8 |
| 82 | 9.6 |
| 92 | 9.8 |
| 102 | 6.5 |
| 113 | 7.2 |
| 123 | 11.1 |
| 137 | 4.1 |
| 142 | 3.8 |
| 148 | 4.0 |
| 178 | 100.0 |
| 215 | 4.3 |
| 226 | 6.4 |
| 235 | 2.9 |
| 243 | 3.8 |
| 252 | 2.5 |
| 326 | 0.4 |
| 357 | 0.4 |
| 387 | 0.4 |
| 398 | 0.3 |
| 418 | 0.9 |
| 435 | 1.5 |
| 445 | 1.4 |
| 464 | 0.6 |

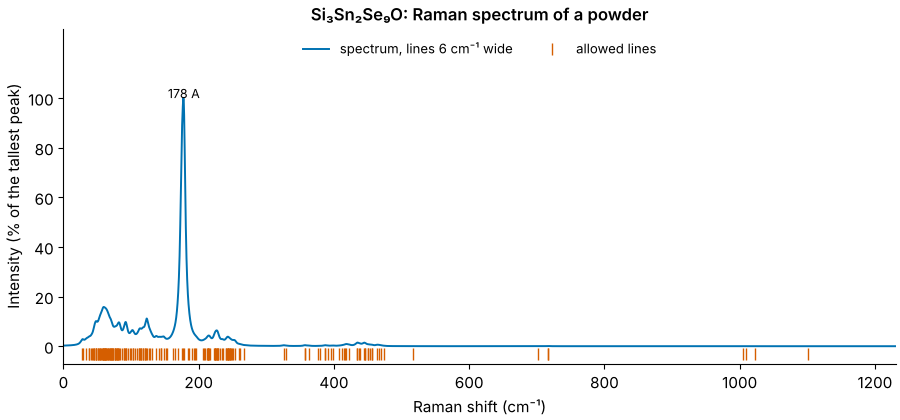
The Stokes Raman spectrum of a powder of polymorph F2 of Si3Sn2Se9O, for a laser at 532 nm and 300 K, with resonance left out, with an assumed width of 6 cm⁻¹. The ticks mark every real line that symmetry allows.

### Error bars

The program's estimate of 0.239 Å² is 0% of the largest slope, 77.3 Å². An area goes as a slope's square, so the strongest lines' areas are within about 1%, and weak lines' less well.

The error bars are numerical, and rounded up. They leave out the functional's own error, which is usually the larger, and all effects of temperature.

```
Our DFT code, r²SCAN, the Raman tensors by third-order perturbation theory: 60 atoms (C2 at rest), 3×3×2 k-points, 500 eV, 96 s on one NVIDIA H100 GPU
```

### Limits

The polarisability is the static one. Widths are assumed, and overtones and longitudinal lines are left out.

## The vibrations under pressure: polymorph F2 of Si3Sn2Se9O

The state of this polymorph that was run is F2-1.

The modes are from r²SCAN+rVV10, in our DFT code.

Pressure shortens bonds and usually raises their frequencies, and a mode that falls instead may point to a coming distortion. The elastic constants and the atoms' shifts under strain, from strained cells, gave the cell and the atoms for a small pressure of each sign. Each of those cells then had its force constants calculated as the relaxed one had, by displacements of 0.015 Å in r²SCAN+rVV10, in our DFT code.

### The squeezed cell

Its vectors, as rows in Å, are:

```
  0.0000   -9.3702    0.0000
 -9.1965    4.6851    0.0006
  0.1043    0.0000  -18.4141
```

It returned this stress in GPa, positive in tension:

```
-0.2877   0.0002  -0.0002
 0.0002  -0.2899  -0.0002
-0.0002  -0.0002  -0.2872
```

So its pressure is +0.2885 GPa from the relaxed cell's -0.0003, at a volume -1.20% from it. The largest force left on an atom is 1.9 meV/Å. Its displaced cells returned these forces in eV/Å, with the shifts in Å:

```
at rest
O1 0.00027 0.00126 -0.00003
O2 -0.00152 -0.00107 0.00004
O3 -0.00029 0.00131 0.00001
O4 0.00151 -0.00109 -0.00011
Si1 0.00024 0.00027 0.00036
Si2 0.00015 0.00024 -0.00112
Si3 -0.00119 -0.00021 0.00000
Si4 0.00002 0.00017 -0.00010
Si5 0.00089 0.00001 -0.00092
Si6 0.00027 0.00016 -0.00015
Si7 0.00119 -0.00029 0.00016
Si8 -0.00016 0.00036 0.00108
Si9 -0.00022 0.00025 -0.00030
Si10 0.00004 -0.00007 0.00004
Si11 -0.00027 0.00018 0.00014
Si12 -0.00093 0.00005 0.00102
Se1 0.00012 0.00029 0.00148
Se2 -0.00081 0.00038 -0.00073
Se3 0.00005 -0.00066 -0.00067
Se4 -0.00125 -0.00043 0.00014
Se5 -0.00002 -0.00008 0.00150
Se6 -0.00006 0.00007 -0.00074
Se7 0.00051 0.00013 0.00028
Se8 -0.00061 -0.00025 0.00014
Se9 -0.00050 0.00016 -0.00053
Se10 0.00117 -0.00057 -0.00060
Se11 -0.00090 -0.00039 0.00142
Se12 0.00027 0.00006 0.00085
Se13 -0.00021 0.00049 -0.00089
Se14 0.00019 -0.00060 -0.00045
Se15 -0.00073 -0.00055 0.00087
Se16 0.00025 0.00019 0.00096
Se17 -0.00047 0.00048 -0.00114
Se18 0.00049 -0.00028 -0.00020
Se19 0.00052 0.00052 0.00115
Se20 -0.00018 0.00026 -0.00092
Se21 0.00070 -0.00054 -0.00090
Se22 0.00004 -0.00067 0.00057
Se23 0.00027 0.00049 0.00094
Se24 -0.00032 0.00003 -0.00074
Se25 0.00086 -0.00041 -0.00145
Se26 -0.00115 -0.00050 0.00039
Se27 0.00043 0.00005 0.00061
Se28 0.00048 -0.00020 -0.00020
Se29 -0.00088 0.00005 -0.00026
Se30 0.00006 0.00011 0.00080
Se31 -0.00001 -0.00007 -0.00149
Se32 0.00125 -0.00025 -0.00019
Se33 -0.00014 -0.00055 0.00071
Se34 0.00098 0.00045 0.00061
Se35 -0.00002 0.00029 -0.00147
Se36 -0.00047 -0.00041 0.00020
Sn1 -0.00055 0.00046 0.00087
Sn2 -0.00009 -0.00011 0.00016
Sn3 -0.00007 0.00025 0.00013
Sn4 -0.00024 0.00010 0.00032
Sn5 0.00029 0.00005 -0.00040
Sn6 0.00003 0.00018 -0.00023
Sn7 0.00012 -0.00006 -0.00024
Sn8 0.00059 0.00049 -0.00080

O1 moved by 0.00000 -0.01500 0.00000
O1 0.32403 0.33821 -0.07189
O2 -0.00950 -0.03710 0.04503
O3 -0.01036 0.01322 0.00401
O4 -0.02840 -0.03619 -0.01607
Si1 0.00015 0.00039 0.00062
Si2 0.00095 0.00107 -0.00029
Si3 -0.14580 -0.14542 -0.02631
Si4 -0.00002 0.00021 0.00002
Si5 -0.00063 0.01369 -0.01571
Si6 0.00045 -0.00011 -0.00005
Si7 0.00774 -0.00520 0.00195
Si8 -0.00027 -0.00025 0.00201
Si9 -0.00030 0.00011 -0.00024
Si10 -0.10983 -0.12916 0.07091
Si11 -0.00043 -0.00018 -0.00027
Si12 -0.00357 0.01638 0.01895
Se1 0.00002 0.00024 0.00147
Se2 -0.00018 -0.00453 -0.00122
Se3 -0.00005 -0.00063 -0.00101
Se4 -0.00143 -0.00032 0.00038
Se5 0.00039 -0.00010 0.00110
Se6 0.00210 -0.00217 -0.00257
Se7 -0.00015 -0.00036 0.00058
Se8 -0.00062 -0.00027 0.00007
Se9 -0.00040 0.00011 -0.00061
Se10 -0.01836 -0.02024 -0.01230
Se11 -0.00105 -0.00043 0.00098
Se12 0.00036 0.00035 0.00079
Se13 -0.00046 0.00065 -0.00087
Se14 0.00089 -0.00093 0.00216
Se15 -0.00796 -0.00897 0.00610
Se16 0.00018 0.00020 0.00086
Se17 -0.00144 0.00319 -0.00016
Se18 0.00050 -0.00030 -0.00042
Se19 -0.00153 -0.00007 0.00059
Se20 -0.00040 0.00021 -0.00117
Se21 -0.00020 -0.00028 -0.00086
Se22 -0.00038 -0.00074 -0.00176
Se23 0.00037 -0.00028 0.00105
Se24 -0.00025 0.00013 -0.00068
Se25 0.00088 -0.00041 -0.00158
Se26 -0.00160 -0.00099 0.00078
Se27 0.00044 0.00009 0.00064
Se28 0.00042 -0.00017 -0.00004
Se29 -0.00160 -0.00010 -0.00108
Se30 -0.00068 -0.00209 0.00261
Se31 -0.00042 -0.00005 -0.00146
Se32 0.00209 -0.00036 0.00031
Se33 0.00005 -0.00042 0.00043
Se34 -0.00081 -0.00161 -0.00077
Se35 -0.00004 0.00034 -0.00153
Se36 -0.00043 -0.00040 0.00028
Sn1 0.00949 0.00582 0.00152
Sn2 -0.00463 0.00540 -0.00116
Sn3 0.00137 -0.00091 0.00106
Sn4 -0.00010 0.00009 0.00042
Sn5 0.00070 -0.00001 -0.00036
Sn6 -0.00144 -0.00002 -0.00015
Sn7 0.00034 0.00051 -0.00156
Sn8 0.00177 0.00114 -0.00354

O1 moved by 0.00000 0.01500 0.00000
O1 -0.32575 -0.33686 0.06416
O2 0.00629 0.03471 -0.04431
O3 0.01023 -0.01061 -0.00415
O4 0.03073 0.03362 0.01573
Si1 0.00034 0.00015 0.00011
Si2 -0.00066 -0.00060 -0.00196
Si3 0.15454 0.15015 0.02791
Si4 0.00006 0.00013 -0.00022
Si5 0.00243 -0.01368 0.01393
Si6 0.00009 0.00044 -0.00025
Si7 -0.00553 0.00476 -0.00167
Si8 -0.00006 0.00098 0.00014
Si9 -0.00015 0.00039 -0.00037
Si10 0.10137 0.12509 -0.06548
Si11 -0.00012 0.00054 0.00055
Si12 0.00172 -0.01625 -0.01684
Se1 0.00022 0.00035 0.00149
Se2 -0.00146 0.00533 -0.00021
Se3 0.00015 -0.00070 -0.00032
Se4 -0.00108 -0.00053 -0.00010
Se5 -0.00043 -0.00006 0.00190
Se6 -0.00221 0.00231 0.00109
Se7 0.00116 0.00063 -0.00001
Se8 -0.00060 -0.00022 0.00020
Se9 -0.00060 0.00021 -0.00045
Se10 0.02092 0.01948 0.01147
Se11 -0.00076 -0.00034 0.00186
Se12 0.00018 -0.00023 0.00091
Se13 0.00004 0.00034 -0.00091
Se14 -0.00053 -0.00025 -0.00305
Se15 0.00668 0.00795 -0.00447
Se16 0.00031 0.00018 0.00106
Se17 0.00031 -0.00227 -0.00213
Se18 0.00047 -0.00026 0.00003
Se19 0.00261 0.00112 0.00171
Se20 0.00005 0.00032 -0.00067
Se21 0.00162 -0.00081 -0.00095
Se22 0.00046 -0.00060 0.00289
Se23 0.00017 0.00127 0.00083
Se24 -0.00040 -0.00007 -0.00080
Se25 0.00084 -0.00041 -0.00132
Se26 -0.00069 0.00000 0.00000
Se27 0.00043 0.00000 0.00058
Se28 0.00055 -0.00023 -0.00036
Se29 -0.00013 0.00019 0.00057
Se30 0.00079 0.00231 -0.00101
Se31 0.00040 -0.00010 -0.00152
Se32 0.00041 -0.00014 -0.00070
Se33 -0.00033 -0.00067 0.00100
Se34 0.00276 0.00250 0.00200
Se35 0.00001 0.00023 -0.00140
Se36 -0.00051 -0.00043 0.00011
Sn1 -0.01065 -0.00492 0.00028
Sn2 0.00446 -0.00563 0.00150
Sn3 -0.00151 0.00142 -0.00081
Sn4 -0.00039 0.00011 0.00022
Sn5 -0.00012 0.00011 -0.00045
Sn6 0.00150 0.00038 -0.00031
Sn7 -0.00009 -0.00063 0.00110
Sn8 -0.00058 -0.00019 0.00187

O1 moved by -0.01337 0.00681 0.00000
O1 0.27727 0.13676 -0.04394
O2 0.00677 -0.00006 -0.00410
O3 -0.04258 0.00501 0.02120
O4 -0.00635 -0.02600 -0.00929
Si1 0.00032 0.00035 0.00025
Si2 0.00143 -0.00068 -0.00186
Si3 -0.12477 -0.06440 -0.01712
Si4 -0.00015 0.00017 -0.00031
Si5 0.00195 0.00118 -0.00161
Si6 0.00034 0.00020 -0.00049
Si7 0.01777 -0.01477 0.00314
Si8 0.00004 0.00048 0.00092
Si9 -0.00006 0.00024 -0.00063
Si10 -0.10528 -0.03705 0.04743
Si11 -0.00042 0.00020 -0.00015
Si12 -0.00281 0.00765 0.01010
Se1 0.00003 0.00024 0.00156
Se2 -0.00099 0.00079 -0.00044
Se3 0.00007 -0.00067 -0.00072
Se4 -0.00122 -0.00044 0.00039
Se5 -0.00022 0.00021 0.00204
Se6 0.00105 -0.00117 -0.00135
Se7 -0.00048 0.00153 0.00152
Se8 -0.00063 -0.00031 0.00028
Se9 -0.00049 0.00015 -0.00044
Se10 0.00626 0.00016 0.00032
Se11 -0.00118 -0.00045 0.00186
Se12 0.00032 0.00020 0.00084
Se13 -0.00026 0.00053 -0.00081
Se14 0.00025 -0.00046 -0.00031
Se15 -0.00202 -0.00771 0.00381
Se16 0.00020 0.00016 0.00101
Se17 -0.02247 -0.00232 -0.00371
Se18 0.00053 -0.00024 -0.00006
Se19 -0.00177 0.00073 0.00144
Se20 -0.00026 0.00023 -0.00102
Se21 -0.00057 0.00166 0.00024
Se22 -0.00030 -0.00106 -0.00056
Se23 0.00036 0.00027 0.00128
Se24 -0.00024 0.00004 -0.00072
Se25 0.00081 -0.00036 -0.00130
Se26 -0.00453 0.00273 -0.00137
Se27 0.00043 0.00006 0.00073
Se28 0.00045 -0.00013 0.00012
Se29 -0.00050 -0.00036 -0.00026
Se30 0.00004 -0.00040 0.00045
Se31 -0.00036 0.00038 -0.00102
Se32 0.00187 -0.00031 0.00026
Se33 -0.00009 -0.00056 0.00088
Se34 -0.00054 -0.00011 0.00025
Se35 -0.00007 0.00030 -0.00137
Se36 -0.00034 -0.00046 0.00034
Sn1 -0.00116 0.00082 0.00036
Sn2 -0.00335 0.00194 -0.00037
Sn3 0.00038 0.00007 0.00035
Sn4 -0.00022 0.00014 0.00003
Sn5 0.00029 0.00015 -0.00082
Sn6 -0.00036 -0.00028 -0.00055
Sn7 -0.00007 -0.00089 -0.00038
Sn8 0.00788 -0.00403 -0.00631

O1 moved by 0.01337 -0.00681 0.00000
O1 -0.27797 -0.13557 0.04169
O2 -0.00977 -0.00180 0.00392
O3 0.04134 -0.00253 -0.02057
O4 0.00942 0.02366 0.00910
Si1 0.00016 0.00019 0.00048
Si2 -0.00114 0.00116 -0.00036
Si3 0.12440 0.06823 0.01754
Si4 0.00019 0.00018 0.00012
Si5 -0.00019 -0.00125 -0.00012
Si6 0.00020 0.00013 0.00020
Si7 -0.01530 0.01415 -0.00282
Si8 -0.00036 0.00025 0.00124
Si9 -0.00039 0.00026 0.00003
Si10 0.10473 0.03415 -0.04604
Si11 -0.00013 0.00017 0.00044
Si12 0.00094 -0.00761 -0.00812
Se1 0.00020 0.00035 0.00139
Se2 -0.00065 -0.00004 -0.00102
Se3 0.00003 -0.00065 -0.00062
Se4 -0.00128 -0.00040 -0.00011
Se5 0.00019 -0.00038 0.00095
Se6 -0.00116 0.00132 -0.00013
Se7 0.00149 -0.00128 -0.00099
Se8 -0.00059 -0.00018 -0.00001
Se9 -0.00050 0.00017 -0.00062
Se10 -0.00409 -0.00145 -0.00160
Se11 -0.00062 -0.00032 0.00097
Se12 0.00023 -0.00008 0.00086
Se13 -0.00016 0.00046 -0.00097
Se14 0.00013 -0.00073 -0.00061
Se15 0.00055 0.00671 -0.00213
Se16 0.00030 0.00022 0.00090
Se17 0.02200 0.00332 0.00161
Se18 0.00044 -0.00033 -0.00034
Se19 0.00278 0.00031 0.00086
Se20 -0.00009 0.00029 -0.00082
Se21 0.00198 -0.00272 -0.00203
Se22 0.00039 -0.00029 0.00170
Se23 0.00018 0.00071 0.00060
Se24 -0.00040 0.00003 -0.00076
Se25 0.00091 -0.00046 -0.00161
Se26 0.00222 -0.00373 0.00213
Se27 0.00043 0.00003 0.00048
Se28 0.00052 -0.00027 -0.00053
Se29 -0.00126 0.00046 -0.00025
Se30 0.00010 0.00065 0.00114
Se31 0.00035 -0.00052 -0.00197
Se32 0.00063 -0.00019 -0.00064
Se33 -0.00020 -0.00053 0.00054
Se34 0.00250 0.00103 0.00097
Se35 0.00004 0.00028 -0.00156
Se36 -0.00060 -0.00036 0.00005
Sn1 0.00016 0.00012 0.00137
Sn2 0.00319 -0.00216 0.00069
Sn3 -0.00052 0.00044 -0.00008
Sn4 -0.00026 0.00006 0.00063
Sn5 0.00030 -0.00006 0.00001
Sn6 0.00042 0.00066 0.00011
Sn7 0.00028 0.00075 -0.00009
Sn8 -0.00671 0.00502 0.00478

O1 moved by 0.00008 0.00000 -0.01500
O1 -0.08185 -0.06588 0.16120
O2 0.00566 0.02853 -0.02191
O3 0.02529 -0.00282 -0.00293
O4 -0.00586 -0.00881 0.00614
Si1 -0.00020 0.00017 0.00132
Si2 0.00012 -0.00017 -0.00018
Si3 -0.03607 -0.02843 -0.03827
Si4 0.00043 0.00018 0.00101
Si5 -0.00027 -0.00588 0.00784
Si6 -0.00022 0.00029 0.00083
Si7 -0.00553 0.00800 -0.00320
Si8 -0.00025 0.00049 0.00206
Si9 -0.00090 0.00022 0.00091
Si10 0.09766 0.07916 -0.11016
Si11 -0.00074 0.00027 0.00156
Si12 -0.00002 0.00272 0.00209
Se1 0.00030 0.00030 0.00104
Se2 -0.00171 0.00020 -0.00181
Se3 -0.00014 -0.00082 -0.00122
Se4 -0.00115 -0.00025 -0.00044
Se5 0.00004 -0.00052 0.00147
Se6 -0.00038 0.00037 -0.00115
Se7 0.00023 0.00011 0.00014
Se8 -0.00064 0.00002 -0.00051
Se9 -0.00042 0.00012 -0.00098
Se10 -0.00841 -0.01139 -0.00248
Se11 -0.00081 -0.00017 0.00082
Se12 0.00025 0.00002 0.00058
Se13 -0.00016 0.00056 -0.00109
Se14 0.00018 -0.00078 -0.00215
Se15 0.00666 0.00917 -0.00118
Se16 0.00037 0.00020 0.00066
Se17 -0.00434 0.00078 0.00337
Se18 0.00043 -0.00053 -0.00087
Se19 0.00102 -0.00019 0.00099
Se20 -0.00005 0.00014 -0.00069
Se21 0.00136 -0.00101 -0.00100
Se22 -0.00081 -0.00106 -0.00025
Se23 0.00025 0.00105 0.00085
Se24 -0.00025 -0.00009 -0.00109
Se25 0.00077 -0.00064 -0.00212
Se26 -0.00112 -0.00159 0.00119
Se27 0.00055 0.00010 0.00013
Se28 0.00054 -0.00050 -0.00100
Se29 -0.00121 0.00021 -0.00044
Se30 0.00122 0.00137 -0.00082
Se31 0.00034 0.00023 -0.00198
Se32 0.00093 -0.00030 -0.00121
Se33 -0.00015 -0.00034 -0.00016
Se34 0.00107 -0.00010 0.00123
Se35 0.00009 0.00031 -0.00190
Se36 -0.00055 -0.00017 -0.00054
Sn1 0.00406 -0.00006 0.00140
Sn2 0.00269 -0.00386 0.00234
Sn3 0.00102 -0.00013 0.00152
Sn4 0.00012 -0.00001 0.00144
Sn5 0.00039 0.00029 0.00078
Sn6 0.00088 0.00085 0.00139
Sn7 -0.00001 -0.00042 0.00139
Sn8 -0.00068 0.00049 -0.00394

O1 moved by -0.00008 0.00000 0.01500
O1 0.08897 0.07384 -0.16069
O2 -0.00885 -0.03142 0.02241
O3 -0.02633 0.00547 0.00300
O4 0.00892 0.00672 -0.00635
Si1 0.00069 0.00037 -0.00059
Si2 0.00018 0.00065 -0.00206
Si3 0.03228 0.02687 0.03706
Si4 -0.00039 0.00016 -0.00120
Si5 0.00206 0.00593 -0.00975
Si6 0.00076 0.00004 -0.00113
Si7 0.00793 -0.00860 0.00353
Si8 -0.00008 0.00023 0.00010
Si9 0.00045 0.00028 -0.00151
Si10 -0.10221 -0.08311 0.11066
Si11 0.00019 0.00009 -0.00128
Si12 -0.00181 -0.00267 -0.00014
Se1 -0.00006 0.00028 0.00192
Se2 0.00008 0.00054 0.00036
Se3 0.00024 -0.00050 -0.00012
Se4 -0.00135 -0.00060 0.00073
Se5 -0.00007 0.00036 0.00153
Se6 0.00027 -0.00022 -0.00032
Se7 0.00077 0.00016 0.00042
Se8 -0.00058 -0.00052 0.00078
Se9 -0.00057 0.00020 -0.00008
Se10 0.01072 0.01037 0.00128
Se11 -0.00099 -0.00060 0.00201
Se12 0.00030 0.00009 0.00112
Se13 -0.00026 0.00043 -0.00069
Se14 0.00020 -0.00041 0.00126
Se15 -0.00805 -0.01020 0.00285
Se16 0.00013 0.00018 0.00125
Se17 0.00335 0.00015 -0.00566
Se18 0.00055 -0.00003 0.00047
Se19 0.00000 0.00124 0.00130
Se20 -0.00030 0.00039 -0.00114
Se21 0.00004 -0.00006 -0.00080
Se22 0.00088 -0.00029 0.00138
Se23 0.00029 -0.00007 0.00103
Se24 -0.00039 0.00015 -0.00039
Se25 0.00095 -0.00018 -0.00079
Se26 -0.00117 0.00059 -0.00041
Se27 0.00032 -0.00001 0.00109
Se28 0.00043 0.00009 0.00060
Se29 -0.00055 -0.00011 -0.00008
Se30 -0.00112 -0.00116 0.00243
Se31 -0.00036 -0.00038 -0.00101
Se32 0.00158 -0.00020 0.00083
Se33 -0.00013 -0.00075 0.00159
Se34 0.00088 0.00100 0.00000
Se35 -0.00013 0.00027 -0.00103
Se36 -0.00038 -0.00065 0.00094
Sn1 -0.00513 0.00102 0.00034
Sn2 -0.00287 0.00364 -0.00203
Sn3 -0.00115 0.00063 -0.00126
Sn4 -0.00060 0.00021 -0.00079
Sn5 0.00019 -0.00020 -0.00159
Sn6 -0.00083 -0.00049 -0.00184
Sn7 0.00024 0.00029 -0.00187
Sn8 0.00188 0.00046 0.00230

O2 moved by 0.00000 -0.01500 0.00000
O1 -0.01698 -0.03445 0.02949
O2 -0.07101 0.35917 -0.33644
O3 0.04507 -0.03349 0.00796
O4 0.00606 0.01090 0.00964
Si1 0.00070 0.00024 -0.00061
Si2 0.00043 0.00008 -0.00224
Si3 0.01775 0.01556 0.00432
Si4 -0.00031 0.00019 -0.00108
Si5 -0.02304 -0.17010 0.16269
Si6 0.00113 -0.00003 -0.00130
Si7 -0.01559 0.01224 0.00213
Si8 0.00157 0.00077 0.00125
Si9 0.00014 0.00042 -0.00136
Si10 0.06654 -0.12547 0.10278
Si11 -0.00004 0.00029 -0.00076
Si12 0.00069 -0.00560 -0.00409
Se1 0.00001 0.00027 0.00190
Se2 0.00480 -0.00879 0.00644
Se3 0.00012 -0.00049 0.00000
Se4 -0.00196 -0.00087 0.00127
Se5 0.00007 -0.00041 0.00196
Se6 0.00011 -0.00057 -0.00093
Se7 0.00073 0.00037 0.00075
Se8 -0.00061 -0.00046 0.00070
Se9 -0.00060 0.00021 -0.00012
Se10 -0.00075 -0.00332 -0.00352
Se11 -0.00091 -0.00057 0.00209
Se12 0.00024 -0.00008 0.00110
Se13 -0.00155 0.00047 -0.00034
Se14 0.00079 0.00221 0.00139
Se15 -0.00205 -0.00256 0.00197
Se16 -0.00021 0.00037 0.00136
Se17 -0.00256 0.00068 -0.00082
Se18 0.00052 -0.00007 0.00035
Se19 0.00386 0.00032 -0.00056
Se20 -0.00029 0.00028 -0.00072
Se21 0.00021 -0.00540 -0.00216
Se22 0.00008 -0.00082 0.00186
Se23 0.00041 0.00041 0.00107
Se24 -0.00012 0.00013 -0.00027
Se25 0.00065 -0.00057 -0.00123
Se26 0.00064 -0.00231 0.00032
Se27 0.00038 -0.00006 0.00096
Se28 0.00049 0.00000 0.00051
Se29 -0.00107 -0.00063 -0.00124
Se30 -0.01276 -0.01986 0.01961
Se31 -0.00003 -0.00031 -0.00132
Se32 0.00151 -0.00027 0.00028
Se33 -0.00008 -0.00047 0.00136
Se34 0.00109 0.00076 0.00125
Se35 -0.00011 0.00025 -0.00123
Se36 -0.00040 -0.00062 0.00084
Sn1 -0.00169 0.00625 0.00829
Sn2 -0.00159 0.00133 -0.00093
Sn3 -0.00084 0.00079 -0.00129
Sn4 -0.00037 0.00015 -0.00083
Sn5 0.00003 -0.00004 -0.00151
Sn6 -0.00169 -0.00116 -0.00043
Sn7 0.00202 0.00498 -0.00938
Sn8 0.00035 -0.00023 -0.00119

O2 moved by 0.00000 0.01500 0.00000
O1 0.01765 0.03736 -0.03027
O2 0.07558 -0.35829 0.33287
O3 -0.04624 0.03632 -0.00809
O4 -0.00285 -0.01307 -0.00937
Si1 -0.00021 0.00030 0.00134
Si2 -0.00015 0.00040 0.00000
Si3 -0.02019 -0.01601 -0.00431
Si4 0.00034 0.00016 0.00088
Si5 0.02336 0.16302 -0.15195
Si6 -0.00058 0.00037 0.00098
Si7 0.01790 -0.01279 -0.00179
Si8 -0.00187 -0.00004 0.00091
Si9 -0.00058 0.00009 0.00076
Si10 -0.07194 0.12935 -0.11132
Si11 -0.00050 0.00007 0.00105
Si12 -0.00252 0.00552 0.00597
Se1 0.00023 0.00032 0.00107
Se2 -0.00630 0.00945 -0.00771
Se3 -0.00001 -0.00083 -0.00133
Se4 -0.00055 0.00001 -0.00097
Se5 -0.00012 0.00024 0.00103
Se6 -0.00023 0.00071 -0.00055
Se7 0.00029 -0.00011 -0.00020
Se8 -0.00061 -0.00004 -0.00042
Se9 -0.00040 0.00011 -0.00093
Se10 0.00308 0.00218 0.00232
Se11 -0.00090 -0.00020 0.00074
Se12 0.00030 0.00019 0.00061
Se13 0.00113 0.00052 -0.00142
Se14 -0.00040 -0.00335 -0.00246
Se15 0.00059 0.00147 -0.00025
Se16 0.00070 0.00000 0.00055
Se17 0.00162 0.00028 -0.00146
Se18 0.00046 -0.00049 -0.00074
Se19 -0.00283 0.00073 0.00285
Se20 -0.00006 0.00025 -0.00111
Se21 0.00118 0.00429 0.00036
Se22 0.00001 -0.00053 -0.00070
Se23 0.00013 0.00057 0.00082
Se24 -0.00052 -0.00007 -0.00121
Se25 0.00107 -0.00025 -0.00168
Se26 -0.00293 0.00132 0.00045
Se27 0.00049 0.00015 0.00026
Se28 0.00048 -0.00041 -0.00090
Se29 -0.00068 0.00073 0.00073
Se30 0.01249 0.01970 -0.01779
Se31 0.00001 0.00016 -0.00166
Se32 0.00098 -0.00022 -0.00067
Se33 -0.00020 -0.00062 0.00006
Se34 0.00088 0.00017 -0.00002
Se35 0.00008 0.00033 -0.00171
Se36 -0.00054 -0.00020 -0.00045
Sn1 0.00058 -0.00530 -0.00654
Sn2 0.00142 -0.00157 0.00124
Sn3 0.00069 -0.00028 0.00154
Sn4 -0.00012 0.00005 0.00146
Sn5 0.00055 0.00014 0.00069
Sn6 0.00179 0.00156 -0.00001
Sn7 -0.00183 -0.00508 0.00884
Sn8 0.00083 0.00119 -0.00039

O2 moved by -0.01337 0.00681 0.00000
O1 0.01289 0.01049 -0.00711
O2 0.17722 -0.23426 0.24221
O3 -0.04287 0.04414 -0.01050
O4 -0.00438 -0.01057 -0.02788
Si1 -0.00004 0.00033 0.00100
Si2 0.00029 0.00002 -0.00052
Si3 -0.00781 -0.00494 -0.00299
Si4 0.00015 0.00007 0.00050
Si5 -0.01862 0.05437 -0.04738
Si6 0.00053 0.00052 0.00030
Si7 0.01853 -0.01092 0.00047
Si8 0.00040 0.00010 0.00110
Si9 -0.00070 0.00006 0.00050
Si10 -0.13042 0.13430 -0.14387
Si11 -0.00033 0.00004 0.00053
Si12 -0.00401 0.01028 0.00984
Se1 0.00016 0.00027 0.00122
Se2 -0.00686 0.01415 -0.01069
Se3 0.00000 -0.00078 -0.00116
Se4 -0.00159 -0.00069 0.00025
Se5 -0.00075 -0.00014 0.00154
Se6 -0.00010 -0.00015 -0.00052
Se7 0.00014 0.00028 0.00004
Se8 -0.00068 -0.00013 -0.00021
Se9 -0.00040 0.00013 -0.00079
Se10 0.00129 0.00105 0.00128
Se11 -0.00099 -0.00027 0.00107
Se12 0.00031 0.00026 0.00072
Se13 -0.00014 0.00079 -0.00097
Se14 0.00333 -0.00203 0.00115
Se15 -0.00025 -0.00005 0.00059
Se16 0.00039 -0.00009 0.00055
Se17 -0.00084 0.00021 -0.00024
Se18 0.00046 -0.00039 -0.00049
Se19 -0.00322 0.00039 0.00228
Se20 -0.00012 0.00028 -0.00105
Se21 0.00007 0.00144 0.00044
Se22 0.00017 -0.00083 -0.00134
Se23 0.00019 0.00049 0.00090
Se24 -0.00024 -0.00012 -0.00087
Se25 0.00035 -0.00033 -0.00189
Se26 -0.00371 0.00152 -0.00040
Se27 0.00050 0.00017 0.00047
Se28 0.00054 -0.00037 -0.00063
Se29 -0.00107 0.00057 0.00019
Se30 0.00253 -0.00144 0.00045
Se31 -0.00014 0.00023 -0.00150
Se32 0.00109 -0.00015 -0.00022
Se33 0.00014 -0.00057 0.00006
Se34 0.00032 -0.00019 0.00009
Se35 0.00000 0.00027 -0.00169
Se36 -0.00050 -0.00028 -0.00013
Sn1 0.00352 -0.00529 -0.00631
Sn2 0.00085 -0.00052 0.00062
Sn3 0.00068 -0.00035 0.00129
Sn4 0.00038 0.00019 0.00111
Sn5 0.00044 0.00016 0.00023
Sn6 -0.00083 0.00055 0.00099
Sn7 0.00073 -0.00230 -0.00068
Sn8 0.00302 0.00006 -0.00197

O2 moved by 0.01337 -0.00681 0.00000
O1 -0.01221 -0.00802 0.00703
O2 -0.17436 0.22205 -0.22904
O3 0.04119 -0.04025 0.01020
O4 0.00738 0.00825 0.02729
Si1 0.00052 0.00021 -0.00027
Si2 0.00000 0.00046 -0.00171
Si3 0.00546 0.00452 0.00300
Si4 -0.00011 0.00027 -0.00068
Si5 0.01970 -0.05352 0.04517
Si6 0.00000 -0.00018 -0.00059
Si7 -0.01596 0.01023 -0.00017
Si8 -0.00073 0.00065 0.00105
Si9 0.00025 0.00044 -0.00109
Si10 0.12593 -0.12633 0.13195
Si11 -0.00023 0.00032 -0.00024
Si12 0.00214 -0.01016 -0.00777
Se1 0.00008 0.00032 0.00173
Se2 0.00538 -0.01358 0.00947
Se3 0.00010 -0.00054 -0.00019
Se4 -0.00090 -0.00016 0.00003
Se5 0.00071 -0.00003 0.00146
Se6 0.00000 0.00029 -0.00097
Se7 0.00088 -0.00002 0.00051
Se8 -0.00054 -0.00036 0.00048
Se9 -0.00059 0.00019 -0.00027
Se10 0.00104 -0.00219 -0.00247
Se11 -0.00081 -0.00050 0.00176
Se12 0.00024 -0.00014 0.00098
Se13 -0.00027 0.00020 -0.00081
Se14 -0.00298 0.00087 -0.00220
Se15 -0.00121 -0.00105 0.00113
Se16 0.00011 0.00047 0.00136
Se17 -0.00010 0.00075 -0.00204
Se18 0.00052 -0.00017 0.00009
Se19 0.00422 0.00066 0.00004
Se20 -0.00023 0.00025 -0.00079
Se21 0.00133 -0.00246 -0.00222
Se22 -0.00008 -0.00052 0.00246
Se23 0.00035 0.00049 0.00098
Se24 -0.00040 0.00018 -0.00062
Se25 0.00137 -0.00049 -0.00102
Se26 0.00138 -0.00248 0.00117
Se27 0.00037 -0.00008 0.00074
Se28 0.00042 -0.00004 0.00022
Se29 -0.00068 -0.00048 -0.00069
Se30 -0.00234 0.00184 0.00098
Se31 0.00011 -0.00037 -0.00149
Se32 0.00142 -0.00035 -0.00017
Se33 -0.00043 -0.00052 0.00136
Se34 0.00164 0.00110 0.00113
Se35 -0.00003 0.00031 -0.00124
Se36 -0.00044 -0.00054 0.00051
Sn1 -0.00463 0.00623 0.00803
Sn2 -0.00104 0.00030 -0.00029
Sn3 -0.00081 0.00086 -0.00102
Sn4 -0.00086 0.00001 -0.00045
Sn5 0.00014 -0.00006 -0.00103
Sn6 0.00095 -0.00016 -0.00142
Sn7 -0.00053 0.00212 0.00028
Sn8 -0.00182 0.00091 0.00036

O2 moved by 0.00008 0.00000 -0.01500
O1 0.01857 0.04636 -0.02231
O2 0.09711 -0.33360 0.46413
O3 -0.01836 0.01683 0.00630
O4 -0.02497 -0.01056 -0.04879
Si1 -0.00074 0.00002 0.00248
Si2 -0.00050 -0.00003 0.00045
Si3 -0.01946 -0.01589 -0.00701
Si4 0.00028 0.00003 0.00218
Si5 0.02686 0.14793 -0.20016
Si6 -0.00054 0.00162 0.00086
Si7 0.01150 -0.00680 -0.00172
Si8 0.00054 0.00145 0.00173
Si9 -0.00114 0.00020 0.00227
Si10 -0.09321 0.11189 -0.18061
Si11 -0.00167 -0.00002 0.00248
Si12 -0.00412 0.01788 0.02038
Se1 0.00033 0.00030 0.00065
Se2 -0.00753 0.01297 -0.00459
Se3 -0.00009 -0.00098 -0.00214
Se4 -0.00106 -0.00071 -0.00008
Se5 -0.00210 -0.00171 0.00075
Se6 0.00215 -0.00209 -0.00426
Se7 0.00013 -0.00034 0.00020
Se8 -0.00063 0.00043 -0.00091
Se9 -0.00025 0.00006 -0.00138
Se10 0.00279 0.00289 0.00313
Se11 -0.00094 0.00008 0.00009
Se12 0.00032 0.00014 0.00006
Se13 0.00027 0.00079 -0.00052
Se14 0.00131 0.00362 -0.02412
Se15 0.00082 0.00071 0.00005
Se16 0.00053 -0.00012 0.00026
Se17 0.00140 0.00074 -0.00095
Se18 0.00052 -0.00076 -0.00119
Se19 -0.00199 0.00052 0.00322
Se20 0.00013 0.00023 -0.00150
Se21 0.00063 0.00157 0.00078
Se22 -0.00022 -0.00050 -0.00321
Se23 0.00065 0.00057 0.00044
Se24 -0.00032 -0.00138 -0.00135
Se25 0.00048 -0.00051 -0.00227
Se26 -0.00188 -0.00011 0.00142
Se27 0.00086 0.00022 -0.00049
Se28 0.00049 -0.00075 -0.00160
Se29 -0.00171 0.00007 0.00107
Se30 0.00483 0.00866 -0.00212
Se31 -0.00024 0.00040 -0.00185
Se32 0.00170 -0.00088 -0.00197
Se33 -0.00076 -0.00040 -0.00092
Se34 -0.00043 -0.00164 -0.00047
Se35 0.00011 0.00038 -0.00224
Se36 -0.00047 0.00012 -0.00138
Sn1 0.00051 -0.00464 -0.00840
Sn2 -0.00107 0.00058 0.00405
Sn3 0.00212 -0.00070 0.00298
Sn4 0.00008 -0.00023 0.00235
Sn5 0.00094 0.00023 0.00189
Sn6 0.00820 0.00526 0.00468
Sn7 -0.00151 -0.00269 0.00121
Sn8 0.00077 0.00228 -0.00203

O2 moved by -0.00008 0.00000 0.01500
O1 -0.01788 -0.04307 0.02187
O2 -0.08911 0.33509 -0.46697
O3 0.01820 -0.01463 -0.00606
O4 0.02723 0.00840 0.04786
Si1 0.00123 0.00052 -0.00176
Si2 0.00080 0.00050 -0.00269
Si3 0.01701 0.01546 0.00697
Si4 -0.00024 0.00031 -0.00237
Si5 -0.02710 -0.16281 0.21114
Si6 0.00107 -0.00131 -0.00114
Si7 -0.00925 0.00632 0.00201
Si8 -0.00088 -0.00071 0.00042
Si9 0.00069 0.00030 -0.00287
Si10 0.08466 -0.10107 0.17112
Si11 0.00112 0.00038 -0.00220
Si12 0.00224 -0.01768 -0.01825
Se1 -0.00009 0.00029 0.00231
Se2 0.00607 -0.01245 0.00320
Se3 0.00019 -0.00035 0.00081
Se4 -0.00143 -0.00013 0.00035
Se5 0.00208 0.00156 0.00225
Se6 -0.00225 0.00223 0.00279
Se7 0.00089 0.00060 0.00037
Se8 -0.00059 -0.00093 0.00117
Se9 -0.00075 0.00026 0.00033
Se10 -0.00045 -0.00404 -0.00433
Se11 -0.00086 -0.00085 0.00274
Se12 0.00022 -0.00003 0.00164
Se13 -0.00067 0.00019 -0.00127
Se14 -0.00113 -0.00489 0.02381
Se15 -0.00227 -0.00181 0.00168
Se16 -0.00003 0.00050 0.00166
Se17 -0.00234 0.00021 -0.00130
Se18 0.00046 0.00020 0.00080
Se19 0.00307 0.00054 -0.00093
Se20 -0.00048 0.00030 -0.00033
Se21 0.00079 -0.00263 -0.00259
Se22 0.00031 -0.00085 0.00433
Se23 -0.00011 0.00041 0.00145
Se24 -0.00032 0.00146 -0.00014
Se25 0.00124 -0.00031 -0.00064
Se26 -0.00039 -0.00092 -0.00062
Se27 0.00000 -0.00013 0.00170
Se28 0.00047 0.00034 0.00121
Se29 -0.00002 0.00002 -0.00158
Se30 -0.00465 -0.00832 0.00346
Se31 0.00021 -0.00054 -0.00113
Se32 0.00080 0.00038 0.00158
Se33 0.00048 -0.00070 0.00234
Se34 0.00238 0.00252 0.00169
Se35 -0.00014 0.00019 -0.00070
Se36 -0.00047 -0.00094 0.00178
Sn1 -0.00164 0.00557 0.01022
Sn2 0.00089 -0.00081 -0.00372
Sn3 -0.00225 0.00120 -0.00272
Sn4 -0.00055 0.00043 -0.00171
Sn5 -0.00036 -0.00013 -0.00271
Sn6 -0.00821 -0.00494 -0.00514
Sn7 0.00174 0.00255 -0.00158
Sn8 0.00039 -0.00130 0.00040

Si1 moved by 0.00000 -0.01500 0.00000
O1 0.00042 0.00138 -0.00013
O2 -0.00147 -0.00110 -0.00020
O3 -0.00020 0.00117 0.00004
O4 0.00164 -0.00093 -0.00006
Si1 0.00447 0.19033 -0.00421
Si2 -0.00024 -0.00125 0.00224
Si3 -0.00147 -0.00040 0.00040
Si4 0.00983 -0.01145 -0.01209
Si5 0.00091 0.00048 -0.00076
Si6 0.00052 -0.00168 -0.00408
Si7 0.00123 -0.00010 0.00022
Si8 -0.00013 0.00029 0.00171
Si9 0.00418 -0.00183 0.00010
Si10 -0.00009 -0.00016 0.00015
Si11 -0.00395 -0.00298 0.00052
Si12 -0.00135 -0.00030 0.00066
Se1 -0.04555 -0.03722 -0.03007
Se2 -0.00077 0.00028 -0.00077
Se3 0.02791 -0.03534 -0.04279
Se4 -0.00105 -0.00027 0.00111
Se5 -0.00025 -0.00022 0.00145
Se6 0.00044 -0.00026 -0.00073
Se7 0.00040 0.00006 -0.00055
Se8 -0.03459 -0.04167 0.04494
Se9 0.04627 -0.04176 0.03243
Se10 0.00118 -0.00056 -0.00060
Se11 -0.00041 0.00057 -0.00093
Se12 0.00224 0.00138 0.00092
Se13 0.00054 0.00071 -0.00170
Se14 0.00016 -0.00091 -0.00004
Se15 -0.00067 -0.00061 0.00006
Se16 0.00140 0.00293 0.00163
Se17 -0.00070 0.00049 -0.00124
Se18 0.00001 0.00047 0.00247
Se19 0.00038 0.00044 0.00112
Se20 0.00072 0.00039 -0.00260
Se21 0.00086 -0.00070 -0.00135
Se22 0.00100 -0.00041 0.00134
Se23 0.00083 0.00024 0.00001
Se24 -0.00118 -0.00011 0.00035
Se25 -0.00072 -0.00054 -0.00210
Se26 -0.00123 -0.00067 0.00066
Se27 -0.00183 -0.00035 0.00331
Se28 -0.00101 0.00251 -0.00043
Se29 -0.00085 0.00011 -0.00009
Se30 0.00009 0.00012 0.00091
Se31 -0.00101 0.00214 -0.00224
Se32 0.00215 -0.00008 -0.00028
Se33 -0.00128 -0.00060 0.00073
Se34 0.00064 0.00034 0.00089
Se35 -0.00273 0.00154 -0.00189
Se36 -0.00001 0.00336 -0.00031
Sn1 -0.00046 0.00053 0.00084
Sn2 0.00028 0.00040 0.00176
Sn3 -0.00733 -0.00927 -0.00740
Sn4 0.00955 -0.01096 0.00893
Sn5 -0.00786 -0.00881 0.01038
Sn6 -0.00059 0.00000 -0.00179
Sn7 -0.00097 -0.00012 -0.00017
Sn8 0.00169 0.00100 -0.00069

Si1 moved by 0.00000 0.01500 0.00000
O1 0.00012 0.00114 0.00006
O2 -0.00158 -0.00104 0.00029
O3 -0.00038 0.00145 -0.00002
O4 0.00138 -0.00126 -0.00016
Si1 -0.00478 -0.18959 0.00525
Si2 0.00055 0.00169 -0.00444
Si3 -0.00090 -0.00003 -0.00040
Si4 -0.00969 0.01175 0.01200
Si5 0.00088 -0.00046 -0.00108
Si6 0.00001 0.00197 0.00374
Si7 0.00116 -0.00046 0.00009
Si8 -0.00019 0.00044 0.00044
Si9 -0.00465 0.00237 -0.00069
Si10 0.00018 0.00002 -0.00007
Si11 0.00342 0.00338 -0.00026
Si12 -0.00051 0.00040 0.00138
Se1 0.04426 0.03757 0.03228
Se2 -0.00086 0.00048 -0.00068
Se3 -0.02840 0.03415 0.04279
Se4 -0.00146 -0.00057 -0.00082
Se5 0.00022 0.00006 0.00155
Se6 -0.00055 0.00040 -0.00075
Se7 0.00062 0.00021 0.00110
Se8 0.03439 0.04168 -0.04650
Se9 -0.04537 0.04149 -0.03259
Se10 0.00116 -0.00058 -0.00060
Se11 -0.00140 -0.00135 0.00377
Se12 -0.00169 -0.00125 0.00078
Se13 -0.00096 0.00028 -0.00006
Se14 0.00022 -0.00028 -0.00086
Se15 -0.00080 -0.00050 0.00167
Se16 -0.00090 -0.00250 0.00025
Se17 -0.00024 0.00047 -0.00104
Se18 0.00097 -0.00103 -0.00286
Se19 0.00066 0.00061 0.00118
Se20 -0.00106 0.00014 0.00077
Se21 0.00054 -0.00037 -0.00045
Se22 -0.00091 -0.00094 -0.00021
Se23 -0.00030 0.00075 0.00186
Se24 0.00055 0.00019 -0.00182
Se25 0.00243 -0.00029 -0.00078
Se26 -0.00106 -0.00033 0.00012
Se27 0.00267 0.00045 -0.00210
Se28 0.00193 -0.00297 0.00003
Se29 -0.00090 -0.00001 -0.00042
Se30 0.00002 0.00011 0.00069
Se31 0.00099 -0.00224 -0.00072
Se32 0.00034 -0.00042 -0.00011
Se33 0.00101 -0.00051 0.00070
Se34 0.00132 0.00057 0.00033
Se35 0.00269 -0.00095 -0.00103
Se36 -0.00087 -0.00425 0.00069
Sn1 -0.00064 0.00040 0.00089
Sn2 -0.00046 -0.00062 -0.00145
Sn3 0.00712 0.00978 0.00775
Sn4 -0.00998 0.01120 -0.00840
Sn5 0.00835 0.00889 -0.01124
Sn6 0.00063 0.00037 0.00135
Sn7 0.00121 -0.00001 -0.00031
Sn8 -0.00051 -0.00004 -0.00091

Si1 moved by -0.01337 0.00681 0.00000
O1 0.00024 0.00112 -0.00038
O2 -0.00162 -0.00065 -0.00073
O3 -0.00020 0.00144 -0.00060
O4 0.00114 -0.00149 -0.00095
Si1 0.23018 -0.07938 -0.00545
Si2 -0.00455 0.00107 -0.00303
Si3 -0.00130 0.00011 0.00042
Si4 -0.01901 0.01736 0.02127
Si5 0.00074 -0.00018 -0.00025
Si6 -0.00499 0.00121 0.00140
Si7 0.00014 -0.00022 0.00199
Si8 0.00018 0.00030 0.00176
Si9 -0.00430 -0.00272 -0.00155
Si10 0.00041 -0.00011 0.00125
Si11 -0.00072 0.00574 -0.00153
Si12 -0.00015 0.00025 0.00227
Se1 -0.05359 -0.02078 -0.03377
Se2 -0.00075 0.00029 -0.00101
Se3 -0.05796 0.03624 0.06293
Se4 -0.00076 -0.00010 -0.00085
Se5 -0.00001 -0.00024 0.00132
Se6 -0.00047 0.00054 -0.00075
Se7 0.00117 -0.00033 0.00030
Se8 -0.03381 -0.00712 0.02240
Se9 -0.08376 0.05411 -0.05858
Se10 0.00118 -0.00080 -0.00102
Se11 0.00232 0.00143 0.00028
Se12 -0.00212 -0.00229 0.00034
Se13 -0.00019 0.00084 -0.00143
Se14 0.00028 -0.00061 -0.00065
Se15 -0.00057 -0.00068 0.00106
Se16 -0.00049 0.00173 -0.00152
Se17 -0.00016 0.00030 -0.00129
Se18 0.00400 -0.00299 -0.00360
Se19 0.00074 0.00060 0.00080
Se20 0.00209 -0.00085 -0.00126
Se21 0.00082 -0.00072 -0.00218
Se22 -0.00166 -0.00087 -0.00034
Se23 0.00038 0.00148 0.00178
Se24 0.00030 -0.00123 -0.00082
Se25 -0.00013 -0.00046 -0.00161
Se26 -0.00104 -0.00028 -0.00109
Se27 0.00471 0.00123 -0.00306
Se28 0.00235 0.00129 0.00143
Se29 -0.00114 0.00021 -0.00081
Se30 0.00005 0.00026 0.00058
Se31 0.00063 -0.00371 -0.00353
Se32 0.00255 -0.00104 0.00098
Se33 0.00201 0.00048 0.00145
Se34 0.00131 0.00086 -0.00018
Se35 -0.00021 0.00129 -0.00170
Se36 0.00196 -0.00553 0.00182
Sn1 -0.00027 0.00044 0.00189
Sn2 -0.00147 -0.00100 -0.00100
Sn3 0.01577 0.00748 0.00191
Sn4 0.00943 0.00337 -0.00555
Sn5 -0.00936 -0.00706 0.00867
Sn6 -0.00075 0.00097 0.00019
Sn7 0.00057 -0.00100 0.00115
Sn8 -0.00015 0.00038 0.00040

Si1 moved by 0.01337 -0.00681 0.00000
O1 0.00030 0.00139 0.00032
O2 -0.00143 -0.00149 0.00080
O3 -0.00038 0.00118 0.00063
O4 0.00188 -0.00070 0.00073
Si1 -0.23393 0.08492 0.00024
Si2 0.00484 -0.00061 0.00079
Si3 -0.00107 -0.00053 -0.00041
Si4 0.01932 -0.01721 -0.02143
Si5 0.00104 0.00019 -0.00158
Si6 0.00556 -0.00091 -0.00174
Si7 0.00224 -0.00035 -0.00167
Si8 -0.00051 0.00043 0.00040
Si9 0.00385 0.00324 0.00096
Si10 -0.00031 -0.00004 -0.00116
Si11 0.00019 -0.00536 0.00181
Si12 -0.00171 -0.00017 -0.00021
Se1 0.05289 0.02008 0.03594
Se2 -0.00088 0.00047 -0.00045
Se3 0.05746 -0.03661 -0.06160
Se4 -0.00175 -0.00075 0.00115
Se5 -0.00002 0.00008 0.00168
Se6 0.00035 -0.00040 -0.00072
Se7 -0.00015 0.00059 0.00026
Se8 0.03213 0.00642 -0.02164
Se9 0.08876 -0.05809 0.06119
Se10 0.00116 -0.00034 -0.00018
Se11 -0.00411 -0.00219 0.00254
Se12 0.00266 0.00240 0.00134
Se13 -0.00023 0.00015 -0.00035
Se14 0.00010 -0.00058 -0.00025
Se15 -0.00089 -0.00042 0.00067
Se16 0.00100 -0.00131 0.00341
Se17 -0.00078 0.00066 -0.00099
Se18 -0.00307 0.00247 0.00326
Se19 0.00029 0.00045 0.00150
Se20 -0.00245 0.00138 -0.00057
Se21 0.00059 -0.00036 0.00038
Se22 0.00175 -0.00049 0.00145
Se23 0.00016 -0.00050 0.00009
Se24 -0.00094 0.00131 -0.00066
Se25 0.00183 -0.00036 -0.00130
Se26 -0.00125 -0.00072 0.00186
Se27 -0.00388 -0.00113 0.00428
Se28 -0.00145 -0.00175 -0.00182
Se29 -0.00061 -0.00011 0.00030
Se30 0.00007 -0.00003 0.00102
Se31 -0.00065 0.00357 0.00057
Se32 -0.00006 0.00055 -0.00136
Se33 -0.00229 -0.00159 -0.00003
Se34 0.00064 0.00006 0.00139
Se35 0.00017 -0.00071 -0.00122
Se36 -0.00282 0.00461 -0.00146
Sn1 -0.00082 0.00048 -0.00014
Sn2 0.00130 0.00077 0.00131
Sn3 -0.01591 -0.00691 -0.00166
Sn4 -0.00986 -0.00321 0.00616
Sn5 0.00992 0.00717 -0.00953
Sn6 0.00080 -0.00059 -0.00064
Sn7 -0.00035 0.00088 -0.00162
Sn8 0.00132 0.00059 -0.00200

Si1 moved by 0.00008 0.00000 -0.01500
O1 0.00027 0.00152 0.00092
O2 -0.00131 -0.00205 0.00217
O3 -0.00063 0.00124 0.00122
O4 0.00186 -0.00003 0.00247
Si1 -0.00668 -0.00726 0.26283
Si2 0.00010 -0.00328 0.00029
Si3 -0.00052 -0.00083 -0.00144
Si4 0.00131 0.00123 0.01911
Si5 0.00137 0.00006 -0.00267
Si6 0.00012 0.00343 0.00073
Si7 0.00308 -0.00020 -0.00290
Si8 0.00081 -0.00037 -0.00204
Si9 -0.00142 -0.00011 -0.00386
Si10 -0.00069 -0.00022 -0.00306
Si11 -0.00167 -0.00002 -0.00376
Si12 -0.00060 0.00064 -0.00228
Se1 -0.04753 -0.02526 -0.05159
Se2 -0.00093 0.00066 -0.00013
Se3 0.05265 -0.03835 -0.08364
Se4 -0.00153 -0.00107 0.00034
Se5 0.00007 0.00043 0.00233
Se6 0.00018 -0.00043 -0.00013
Se7 0.00032 0.00079 0.00071
Se8 0.05536 0.04528 -0.08046
Se9 -0.04201 0.02559 -0.05065
Se10 0.00124 -0.00006 0.00040
Se11 -0.00035 0.00128 -0.00168
Se12 0.00321 0.00319 0.00363
Se13 -0.00113 0.00023 -0.00018
Se14 0.00017 -0.00009 -0.00003
Se15 -0.00078 -0.00088 0.00109
Se16 -0.00014 -0.00302 0.00148
Se17 -0.00108 0.00075 -0.00052
Se18 0.00107 -0.00232 -0.00332
Se19 0.00016 0.00046 0.00200
Se20 0.00073 -0.00033 -0.00264
Se21 0.00036 0.00001 0.00131
Se22 0.00165 -0.00072 0.00332
Se23 -0.00075 0.00076 0.00221
Se24 -0.00134 -0.00046 0.00079
Se25 0.00292 0.00019 0.00109
Se26 -0.00127 -0.00112 0.00236
Se27 0.00179 0.00089 -0.00206
Se28 0.00388 0.00166 -0.00130
Se29 -0.00094 -0.00051 0.00110
Se30 -0.00016 -0.00020 0.00146
Se31 -0.00065 0.00359 -0.00037
Se32 0.00075 0.00021 -0.00084
Se33 -0.00072 -0.00093 0.00067
Se34 0.00046 -0.00017 0.00106
Se35 0.00299 -0.00246 0.00102
Se36 0.00439 -0.00342 -0.00120
Sn1 -0.00127 0.00034 -0.00128
Sn2 0.00039 0.00158 -0.00104
Sn3 -0.01651 -0.01351 -0.01221
Sn4 -0.01644 0.01294 -0.01067
Sn5 0.00297 0.00057 0.01711
Sn6 0.00066 -0.00110 -0.00166
Sn7 0.00065 0.00016 -0.00253
Sn8 0.00105 0.00112 -0.00305

Si1 moved by -0.00008 0.00000 0.01500
O1 0.00027 0.00100 -0.00099
O2 -0.00174 -0.00009 -0.00209
O3 0.00004 0.00137 -0.00120
O4 0.00116 -0.00216 -0.00268
Si1 0.00764 0.00223 -0.26301
Si2 0.00019 0.00373 -0.00251
Si3 -0.00186 0.00041 0.00145
Si4 -0.00130 -0.00087 -0.01927
Si5 0.00041 -0.00004 0.00084
Si6 0.00043 -0.00313 -0.00104
Si7 -0.00069 -0.00037 0.00321
Si8 -0.00114 0.00110 0.00419
Si9 0.00097 0.00063 0.00325
Si10 0.00078 0.00007 0.00314
Si11 0.00113 0.00041 0.00405
Si12 -0.00126 -0.00054 0.00433
Se1 0.04668 0.02530 0.05454
Se2 -0.00070 0.00009 -0.00132
Se3 -0.05545 0.04026 0.08686
Se4 -0.00097 0.00022 -0.00004
Se5 -0.00010 -0.00059 0.00067
Se6 -0.00030 0.00057 -0.00134
Se7 0.00069 -0.00053 -0.00016
Se8 -0.05386 -0.04257 0.07714
Se9 0.04185 -0.02577 0.04950
Se10 0.00109 -0.00108 -0.00160
Se11 -0.00144 -0.00205 0.00452
Se12 -0.00270 -0.00312 -0.00199
Se13 0.00071 0.00076 -0.00158
Se14 0.00020 -0.00110 -0.00087
Se15 -0.00069 -0.00022 0.00064
Se16 0.00063 0.00344 0.00039
Se17 0.00014 0.00021 -0.00176
Se18 -0.00010 0.00177 0.00294
Se19 0.00087 0.00060 0.00029
Se20 -0.00107 0.00086 0.00081
Se21 0.00105 -0.00109 -0.00311
Se22 -0.00156 -0.00063 -0.00219
Se23 0.00128 0.00023 -0.00033
Se24 0.00071 0.00054 -0.00228
Se25 -0.00120 -0.00102 -0.00399
Se26 -0.00102 0.00012 -0.00159
Se27 -0.00094 -0.00080 0.00328
Se28 -0.00295 -0.00210 0.00091
Se29 -0.00081 0.00061 -0.00161
Se30 0.00028 0.00043 0.00014
Se31 0.00063 -0.00369 -0.00257
Se32 0.00175 -0.00071 0.00045
Se33 0.00044 -0.00017 0.00076
Se34 0.00149 0.00108 0.00015
Se35 -0.00300 0.00300 -0.00390
Se36 -0.00531 0.00257 0.00158
Sn1 0.00017 0.00059 0.00302
Sn2 -0.00056 -0.00179 0.00136
Sn3 0.01635 0.01410 0.01262
Sn4 0.01596 -0.01265 0.01119
Sn5 -0.00238 -0.00049 -0.01792
Sn6 -0.00062 0.00148 0.00122
Sn7 -0.00041 -0.00029 0.00205
Sn8 0.00012 -0.00016 0.00145

Si2 moved by 0.00000 -0.01500 0.00000
O1 -0.00034 0.00210 -0.00044
O2 -0.00185 -0.00123 -0.00022
O3 -0.00011 0.00069 -0.00012
O4 0.00162 -0.00069 -0.00118
Si1 0.00043 -0.00121 -0.00315
Si2 -0.00405 0.20541 0.00208
Si3 -0.00093 -0.00282 0.00340
Si4 -0.00039 0.00063 -0.00161
Si5 0.00098 0.00015 -0.00088
Si6 0.00035 0.00039 -0.00016
Si7 0.00120 0.00030 -0.00038
Si8 -0.00061 0.00060 0.00122
Si9 -0.00011 0.00018 0.00043
Si10 0.00159 0.00084 0.00145
Si11 0.00402 -0.00222 -0.00001
Si12 -0.00510 -0.00179 0.00119
Se1 0.00098 0.00294 0.00185
Se2 -0.00069 0.00032 -0.00089
Se3 -0.00070 0.00069 0.00222
Se4 -0.00120 -0.00041 -0.00001
Se5 -0.00008 -0.00036 0.00151
Se6 0.00133 -0.00101 -0.00293
Se7 0.03761 -0.04744 -0.04845
Se8 -0.00028 -0.00016 0.00087
Se9 -0.00116 0.00007 0.00039
Se10 0.00107 -0.00004 -0.00103
Se11 -0.03253 -0.03850 0.04369
Se12 -0.00105 0.00000 0.00266
Se13 -0.00007 0.00042 -0.00104
Se14 0.00012 -0.00066 -0.00046
Se15 0.00045 0.00111 -0.00214
Se16 0.00034 0.00020 0.00106
Se17 -0.00127 0.00383 -0.00060
Se18 0.00042 -0.00054 0.00034
Se19 0.00046 0.00031 0.00365
Se20 -0.00287 0.00192 -0.00138
Se21 0.00059 -0.00038 -0.00088
Se22 0.00163 0.00227 0.00005
Se23 -0.04805 -0.04384 -0.03341
Se24 -0.00045 0.00005 -0.00071
Se25 0.00106 -0.00062 -0.00194
Se26 0.00081 -0.00194 0.00123
Se27 0.00013 -0.00025 0.00057
Se28 -0.00101 -0.00020 -0.00113
Se29 -0.00074 0.00025 -0.00021
Se30 0.00005 0.00041 0.00056
Se31 0.04799 -0.04261 0.03455
Se32 -0.00009 0.00310 0.00006
Se33 -0.00016 -0.00044 0.00076
Se34 0.00421 0.00207 0.00177
Se35 0.00069 0.00061 -0.00230
Se36 -0.00140 -0.00042 0.00050
Sn1 -0.00031 -0.00018 0.00073
Sn2 -0.00885 -0.01109 0.01168
Sn3 0.00856 -0.01030 -0.01045
Sn4 -0.00129 -0.00001 0.00055
Sn5 0.00916 -0.01041 0.00791
Sn6 0.00034 0.00036 -0.00035
Sn7 0.00010 -0.00033 -0.00006
Sn8 -0.01055 -0.01013 -0.01042

Si2 moved by 0.00000 0.01500 0.00000
O1 0.00087 0.00043 0.00039
O2 -0.00120 -0.00092 0.00031
O3 -0.00049 0.00193 0.00014
O4 0.00141 -0.00151 0.00097
Si1 0.00004 0.00173 0.00385
Si2 0.00484 -0.20493 -0.00504
Si3 -0.00143 0.00236 -0.00339
Si4 0.00043 -0.00029 0.00143
Si5 0.00080 -0.00014 -0.00096
Si6 0.00019 -0.00006 -0.00014
Si7 0.00119 -0.00087 0.00070
Si8 0.00029 0.00013 0.00094
Si9 -0.00033 0.00032 -0.00104
Si10 -0.00149 -0.00099 -0.00140
Si11 -0.00458 0.00261 0.00032
Si12 0.00323 0.00192 0.00085
Se1 -0.00075 -0.00231 0.00108
Se2 -0.00094 0.00044 -0.00056
Se3 0.00080 -0.00202 -0.00356
Se4 -0.00130 -0.00044 0.00030
Se5 0.00005 0.00020 0.00149
Se6 -0.00142 0.00116 0.00145
Se7 -0.03785 0.04872 0.05129
Se8 -0.00094 -0.00034 -0.00059
Se9 0.00017 0.00026 -0.00144
Se10 0.00126 -0.00110 -0.00018
Se11 0.03159 0.03817 -0.04248
Se12 0.00158 0.00012 -0.00096
Se13 -0.00035 0.00056 -0.00074
Se14 0.00025 -0.00053 -0.00045
Se15 -0.00192 -0.00221 0.00387
Se16 0.00015 0.00018 0.00085
Se17 0.00033 -0.00283 -0.00162
Se18 0.00056 -0.00002 -0.00074
Se19 0.00058 0.00076 -0.00138
Se20 0.00251 -0.00139 -0.00046
Se21 0.00082 -0.00069 -0.00093
Se22 -0.00148 -0.00367 0.00108
Se23 0.04653 0.04403 0.03427
Se24 -0.00019 0.00002 -0.00078
Se25 0.00066 -0.00020 -0.00096
Se26 -0.00310 0.00092 -0.00049
Se27 0.00074 0.00034 0.00065
Se28 0.00197 -0.00021 0.00075
Se29 -0.00101 -0.00015 -0.00030
Se30 0.00007 -0.00018 0.00104
Se31 -0.04608 0.04179 -0.03642
Se32 0.00253 -0.00365 -0.00045
Se33 -0.00012 -0.00066 0.00066
Se34 -0.00224 -0.00117 -0.00054
Se35 -0.00072 -0.00002 -0.00061
Se36 0.00046 -0.00041 -0.00011
Sn1 -0.00079 0.00110 0.00102
Sn2 0.00859 0.01082 -0.01141
Sn3 -0.00861 0.01077 0.01075
Sn4 0.00082 0.00020 0.00009
Sn5 -0.00852 0.01053 -0.00881
Sn6 -0.00028 0.00001 -0.00010
Sn7 0.00014 0.00021 -0.00042
Sn8 0.01167 0.01117 0.00890

Si2 moved by -0.01337 0.00681 0.00000
O1 0.00220 0.00160 0.00015
O2 -0.00110 -0.00074 -0.00041
O3 -0.00023 0.00169 0.00000
O4 0.00282 -0.00282 0.00103
Si1 -0.00471 0.00057 0.00187
Si2 0.22421 -0.09504 -0.00892
Si3 -0.00593 0.00194 -0.00061
Si4 -0.00078 0.00096 0.00025
Si5 0.00092 -0.00004 0.00012
Si6 -0.00001 0.00001 0.00036
Si7 0.00128 -0.00072 0.00055
Si8 -0.00029 0.00066 0.00217
Si9 0.00009 0.00026 0.00024
Si10 -0.00205 -0.00101 -0.00090
Si11 -0.00365 -0.00229 -0.00102
Si12 -0.00098 0.00520 -0.00069
Se1 -0.00056 0.00160 -0.00130
Se2 -0.00126 0.00036 -0.00059
Se3 0.00357 -0.00307 -0.00390
Se4 -0.00118 -0.00023 -0.00021
Se5 0.00011 0.00025 0.00089
Se6 0.00231 -0.00140 -0.00105
Se7 -0.06406 0.05162 0.06279
Se8 -0.00017 0.00015 -0.00056
Se9 -0.00016 -0.00076 -0.00044
Se10 0.00139 -0.00184 -0.00096
Se11 -0.03422 -0.00673 0.02282
Se12 0.00332 0.00109 -0.00097
Se13 -0.00014 0.00042 -0.00113
Se14 0.00014 -0.00055 -0.00076
Se15 0.00194 -0.00056 0.00095
Se16 0.00030 0.00032 0.00085
Se17 -0.00029 -0.00347 -0.00492
Se18 0.00071 -0.00029 -0.00040
Se19 0.00081 0.00022 -0.00220
Se20 -0.00074 0.00147 -0.00139
Se21 0.00055 -0.00064 -0.00130
Se22 0.00086 -0.00444 0.00268
Se23 -0.04320 -0.01969 -0.02696
Se24 -0.00014 0.00003 -0.00114
Se25 0.00081 -0.00048 -0.00238
Se26 -0.00357 0.00058 -0.00023
Se27 0.00046 -0.00017 0.00063
Se28 -0.00049 -0.00024 -0.00021
Se29 -0.00106 -0.00028 -0.00080
Se30 0.00024 0.00024 0.00039
Se31 -0.08326 0.05716 -0.05925
Se32 0.00303 0.00068 0.00149
Se33 -0.00034 -0.00046 0.00021
Se34 -0.00225 -0.00258 -0.00021
Se35 0.00008 0.00046 -0.00196
Se36 0.00146 -0.00015 0.00087
Sn1 0.00006 0.00213 0.00176
Sn2 -0.00984 -0.00465 0.00692
Sn3 -0.01729 0.01520 0.01650
Sn4 0.00006 -0.00063 0.00134
Sn5 0.01026 0.00257 -0.00564
Sn6 0.00004 -0.00032 0.00077
Sn7 0.00030 -0.00017 0.00071
Sn8 0.01964 0.00702 0.00410

Si2 moved by 0.01337 -0.00681 0.00000
O1 -0.00165 0.00093 -0.00020
O2 -0.00195 -0.00140 0.00050
O3 -0.00036 0.00094 0.00003
O4 0.00021 0.00062 -0.00123
Si1 0.00521 -0.00006 -0.00118
Si2 -0.22807 0.09925 -0.00032
Si3 0.00355 -0.00239 0.00060
Si4 0.00083 -0.00061 -0.00044
Si5 0.00087 0.00006 -0.00197
Si6 0.00055 0.00033 -0.00066
Si7 0.00110 0.00013 -0.00021
Si8 -0.00004 0.00007 -0.00001
Si9 -0.00053 0.00024 -0.00083
Si10 0.00215 0.00085 0.00095
Si11 0.00310 0.00268 0.00132
Si12 -0.00087 -0.00508 0.00275
Se1 0.00080 -0.00098 0.00424
Se2 -0.00037 0.00040 -0.00087
Se3 -0.00352 0.00177 0.00260
Se4 -0.00133 -0.00062 0.00050
Se5 -0.00014 -0.00041 0.00210
Se6 -0.00243 0.00154 -0.00042
Se7 0.06414 -0.04952 -0.05922
Se8 -0.00105 -0.00065 0.00084
Se9 -0.00084 0.00108 -0.00061
Se10 0.00094 0.00070 -0.00024
Se11 0.03196 0.00581 -0.01952
Se12 -0.00279 -0.00096 0.00267
Se13 -0.00028 0.00057 -0.00064
Se14 0.00024 -0.00064 -0.00015
Se15 -0.00340 -0.00055 0.00078
Se16 0.00020 0.00006 0.00107
Se17 -0.00066 0.00444 0.00268
Se18 0.00027 -0.00028 0.00000
Se19 0.00025 0.00085 0.00445
Se20 0.00038 -0.00093 -0.00044
Se21 0.00086 -0.00044 -0.00051
Se22 -0.00072 0.00305 -0.00156
Se23 0.04336 0.01972 0.02846
Se24 -0.00050 0.00004 -0.00035
Se25 0.00092 -0.00035 -0.00053
Se26 0.00126 -0.00160 0.00095
Se27 0.00041 0.00025 0.00059
Se28 0.00144 -0.00016 -0.00020
Se29 -0.00069 0.00038 0.00028
Se30 -0.00013 -0.00001 0.00121
Se31 0.08897 -0.06167 0.06033
Se32 -0.00060 -0.00123 -0.00187
Se33 0.00005 -0.00063 0.00121
Se34 0.00420 0.00350 0.00141
Se35 -0.00011 0.00012 -0.00097
Se36 -0.00241 -0.00069 -0.00048
Sn1 -0.00117 -0.00121 0.00000
Sn2 0.00965 0.00445 -0.00667
Sn3 0.01737 -0.01486 -0.01627
Sn4 -0.00055 0.00083 -0.00069
Sn5 -0.00963 -0.00251 0.00480
Sn6 0.00002 0.00069 -0.00121
Sn7 -0.00006 0.00005 -0.00117
Sn8 -0.01844 -0.00597 -0.00568

Si2 moved by 0.00008 0.00000 -0.01500
O1 -0.00016 0.00209 0.00091
O2 -0.00143 -0.00219 0.00162
O3 -0.00001 0.00038 0.00100
O4 0.00162 -0.00126 0.00054
Si1 -0.00016 0.00360 0.00175
Si2 -0.00467 0.00115 0.25136
Si3 -0.00155 -0.00411 0.00091
Si4 0.00053 -0.00195 -0.00114
Si5 0.00136 0.00011 -0.00249
Si6 0.00090 0.00014 -0.00133
Si7 0.00253 0.00059 -0.00337
Si8 0.00113 0.00022 -0.00117
Si9 0.00085 -0.00038 -0.00342
Si10 0.00026 0.00161 -0.00163
Si11 -0.00139 -0.00014 -0.00373
Si12 -0.00316 0.00118 -0.00230
Se1 -0.00025 -0.00310 0.00218
Se2 -0.00096 0.00069 -0.00025
Se3 0.00078 -0.00301 -0.00382
Se4 -0.00121 -0.00080 0.00121
Se5 -0.00015 -0.00020 0.00256
Se6 0.00088 -0.00109 -0.00253
Se7 0.04748 -0.04640 -0.06994
Se8 -0.00089 -0.00083 0.00045
Se9 -0.00126 0.00034 0.00051
Se10 0.00114 0.00027 -0.00018
Se11 0.05304 0.04328 -0.07826
Se12 0.00096 0.00082 -0.00074
Se13 -0.00030 0.00045 -0.00021
Se14 0.00021 -0.00023 0.00048
Se15 -0.00047 0.00262 -0.00312
Se16 -0.00014 0.00006 0.00139
Se17 -0.00153 0.00311 -0.00060
Se18 0.00058 0.00031 0.00013
Se19 -0.00011 0.00096 0.00196
Se20 0.00277 -0.00220 0.00250
Se21 0.00057 0.00018 0.00070
Se22 0.00511 -0.00270 -0.00090
Se23 -0.04066 -0.02734 -0.04903
Se24 -0.00042 -0.00002 -0.00012
Se25 0.00069 0.00017 0.00047
Se26 0.00087 -0.00213 0.00334
Se27 0.00035 0.00075 0.00132
Se28 0.00248 0.00016 0.00262
Se29 -0.00101 -0.00052 0.00136
Se30 0.00010 0.00024 0.00123
Se31 -0.04331 0.03012 -0.05660
Se32 0.00596 0.00159 -0.00089
Se33 -0.00018 -0.00111 0.00206
Se34 0.00316 0.00161 0.00328
Se35 -0.00100 0.00002 -0.00083
Se36 -0.00128 -0.00037 -0.00040
Sn1 -0.00019 -0.00005 -0.00152
Sn2 0.00056 -0.00071 0.01779
Sn3 0.00044 0.00084 0.01824
Sn4 0.00034 0.00017 -0.00183
Sn5 -0.01559 0.01285 -0.01253
Sn6 -0.00060 0.00054 -0.00227
Sn7 -0.00071 -0.00028 -0.00226
Sn8 -0.01291 -0.01009 -0.01446

Si2 moved by -0.00008 0.00000 0.01500
O1 0.00069 0.00043 -0.00096
O2 -0.00162 0.00005 -0.00153
O3 -0.00059 0.00224 -0.00097
O4 0.00140 -0.00094 -0.00076
Si1 0.00066 -0.00309 -0.00104
Si2 0.00432 -0.00601 -0.25314
Si3 -0.00082 0.00365 -0.00091
Si4 -0.00051 0.00230 0.00096
Si5 0.00043 -0.00009 0.00064
Si6 -0.00036 0.00020 0.00104
Si7 -0.00013 -0.00116 0.00369
Si8 -0.00146 0.00050 0.00333
Si9 -0.00131 0.00089 0.00281
Si10 -0.00016 -0.00175 0.00169
Si11 0.00083 0.00052 0.00400
Si12 0.00129 -0.00106 0.00436
Se1 0.00048 0.00373 0.00074
Se2 -0.00067 0.00007 -0.00121
Se3 -0.00070 0.00168 0.00249
Se4 -0.00130 -0.00005 -0.00093
Se5 0.00012 0.00004 0.00043
Se6 -0.00098 0.00124 0.00106
Se7 -0.04881 0.04997 0.07355
Se8 -0.00033 0.00034 -0.00017
Se9 0.00028 0.00000 -0.00158
Se10 0.00120 -0.00141 -0.00102
Se11 -0.05218 -0.04092 0.07739
Se12 -0.00043 -0.00069 0.00244
Se13 -0.00012 0.00053 -0.00156
Se14 0.00017 -0.00096 -0.00138
Se15 -0.00098 -0.00373 0.00485
Se16 0.00064 0.00032 0.00052
Se17 0.00059 -0.00212 -0.00161
Se18 0.00039 -0.00087 -0.00053
Se19 0.00116 0.00008 0.00034
Se20 -0.00309 0.00270 -0.00427
Se21 0.00084 -0.00126 -0.00250
Se22 -0.00498 0.00133 0.00203
Se23 0.04041 0.02781 0.05101
Se24 -0.00023 0.00009 -0.00136
Se25 0.00103 -0.00099 -0.00338
Se26 -0.00315 0.00113 -0.00257
Se27 0.00052 -0.00066 -0.00011
Se28 -0.00152 -0.00057 -0.00302
Se29 -0.00074 0.00062 -0.00188
Se30 0.00002 -0.00001 0.00037
Se31 0.04435 -0.03097 0.05367
Se32 -0.00351 -0.00213 0.00051
Se33 -0.00010 0.00001 -0.00063
Se34 -0.00121 -0.00071 -0.00207
Se35 0.00097 0.00057 -0.00209
Se36 0.00034 -0.00046 0.00080
Sn1 -0.00092 0.00097 0.00327
Sn2 -0.00074 0.00047 -0.01747
Sn3 -0.00057 -0.00035 -0.01797
Sn4 -0.00082 0.00002 0.00247
Sn5 0.01619 -0.01268 0.01159
Sn6 0.00066 -0.00017 0.00181
Sn7 0.00095 0.00016 0.00179
Sn8 0.01406 0.01115 0.01297

Si3 moved by 0.00000 -0.01500 0.00000
O1 -0.15484 -0.14915 -0.02939
O2 0.00123 0.01472 -0.01563
O3 0.01843 -0.00366 -0.00815
O4 0.00698 0.01136 0.00647
Si1 0.00051 0.00009 -0.00026
Si2 0.00125 -0.00237 -0.00502
Si3 0.12429 0.31855 0.01737
Si4 -0.00002 0.00013 -0.00058
Si5 0.00219 -0.00725 0.00870
Si6 0.00036 0.00127 -0.00073
Si7 -0.00913 0.00344 -0.00098
Si8 0.00002 0.00095 0.00022
Si9 -0.00039 0.00043 -0.00038
Si10 -0.04826 -0.03911 0.02026
Si11 -0.00012 0.00006 0.00073
Si12 0.00291 -0.00768 -0.00352
Se1 0.00040 0.00037 0.00154
Se2 -0.00212 0.00397 -0.00102
Se3 0.00004 -0.00071 0.00018
Se4 -0.00146 -0.00121 0.00004
Se5 -0.00109 0.00031 0.00374
Se6 -0.00269 0.00208 0.00004
Se7 0.00017 0.00161 0.00271
Se8 -0.00061 -0.00024 0.00022
Se9 -0.00072 0.00025 -0.00034
Se10 0.04120 -0.05866 -0.05266
Se11 -0.00092 -0.00055 0.00288
Se12 -0.00026 -0.00033 0.00079
Se13 -0.00008 0.00025 -0.00087
Se14 -0.00050 -0.00020 -0.00172
Se15 -0.01788 -0.02813 0.03938
Se16 0.00026 0.00004 0.00126
Se17 0.03411 -0.03399 0.02586
Se18 0.00036 -0.00029 0.00047
Se19 0.00462 0.00198 0.00221
Se20 0.00101 0.00039 -0.00111
Se21 0.00188 -0.00073 -0.00124
Se22 -0.00063 -0.00082 0.00176
Se23 0.00107 0.00225 0.00167
Se24 -0.00018 -0.00014 -0.00095
Se25 0.00073 -0.00041 -0.00138
Se26 -0.00027 0.00245 0.00137
Se27 0.00040 -0.00015 0.00057
Se28 0.00082 -0.00061 -0.00063
Se29 0.00135 -0.00050 0.00051
Se30 0.00026 0.00048 -0.00092
Se31 -0.00046 -0.00004 -0.00072
Se32 -0.00013 0.00012 -0.00151
Se33 -0.00025 -0.00078 0.00119
Se34 0.00000 0.00100 0.00301
Se35 0.00006 0.00015 -0.00139
Se36 -0.00044 -0.00039 0.00030
Sn1 -0.01581 -0.01438 -0.00532
Sn2 0.00375 -0.01125 0.00635
Sn3 -0.00092 0.00171 -0.00217
Sn4 -0.00034 0.00013 0.00011
Sn5 -0.00145 0.00061 -0.00074
Sn6 0.00110 -0.00028 -0.00054
Sn7 0.00200 -0.00082 0.00190
Sn8 0.00818 -0.00633 -0.01396

Si3 moved by 0.00000 0.01500 0.00000
O1 0.14471 0.14641 0.02765
O2 -0.00423 -0.01685 0.01570
O3 -0.01910 0.00630 0.00824
O4 -0.00402 -0.01367 -0.00671
Si1 -0.00002 0.00045 0.00099
Si2 -0.00098 0.00280 0.00273
Si3 -0.11566 -0.31560 -0.01849
Si4 0.00006 0.00022 0.00039
Si5 -0.00041 0.00722 -0.01050
Si6 0.00018 -0.00094 0.00043
Si7 0.01158 -0.00401 0.00129
Si8 -0.00034 -0.00022 0.00196
Si9 -0.00006 0.00007 -0.00021
Si10 0.04792 0.03906 -0.02027
Si11 -0.00044 0.00032 -0.00044
Si12 -0.00478 0.00781 0.00560
Se1 -0.00016 0.00022 0.00142
Se2 0.00049 -0.00316 -0.00041
Se3 0.00006 -0.00062 -0.00152
Se4 -0.00104 0.00036 0.00024
Se5 0.00105 -0.00044 -0.00078
Se6 0.00258 -0.00192 -0.00151
Se7 0.00083 -0.00132 -0.00212
Se8 -0.00062 -0.00026 0.00005
Se9 -0.00028 0.00007 -0.00072
Se10 -0.04052 0.05954 0.05457
Se11 -0.00088 -0.00022 -0.00004
Se12 0.00081 0.00045 0.00091
Se13 -0.00035 0.00074 -0.00090
Se14 0.00088 -0.00099 0.00081
Se15 0.01679 0.02708 -0.03859
Se16 0.00023 0.00034 0.00065
Se17 -0.03379 0.03464 -0.02751
Se18 0.00061 -0.00027 -0.00086
Se19 -0.00359 -0.00093 0.00008
Se20 -0.00135 0.00014 -0.00071
Se21 -0.00047 -0.00036 -0.00055
Se22 0.00071 -0.00053 -0.00062
Se23 -0.00053 -0.00122 0.00019
Se24 -0.00047 0.00020 -0.00054
Se25 0.00100 -0.00041 -0.00154
Se26 -0.00198 -0.00349 -0.00061
Se27 0.00047 0.00024 0.00064
Se28 0.00014 0.00020 0.00022
Se29 -0.00310 0.00058 -0.00105
Se30 -0.00015 -0.00025 0.00251
Se31 0.00044 -0.00010 -0.00225
Se32 0.00262 -0.00062 0.00112
Se33 -0.00004 -0.00032 0.00023
Se34 0.00194 -0.00010 -0.00179
Se35 -0.00010 0.00043 -0.00154
Se36 -0.00050 -0.00043 0.00009
Sn1 0.01472 0.01542 0.00717
Sn2 -0.00385 0.01099 -0.00612
Sn3 0.00078 -0.00120 0.00242
Sn4 -0.00014 0.00007 0.00054
Sn5 0.00203 -0.00052 -0.00006
Sn6 -0.00105 0.00064 0.00010
Sn7 -0.00176 0.00069 -0.00239
Sn8 -0.00690 0.00726 0.01240

Si3 moved by -0.01337 0.00681 0.00000
O1 -0.12544 -0.06736 -0.01890
O2 -0.00080 0.00860 -0.00902
O3 0.01069 -0.00232 -0.00214
O4 0.00859 0.00807 0.00616
Si1 -0.00012 0.00010 0.00124
Si2 -0.00498 0.00162 0.00027
Si3 0.30965 -0.03431 -0.02040
Si4 0.00064 0.00026 0.00119
Si5 -0.00352 -0.00227 0.00008
Si6 -0.00010 -0.00042 0.00109
Si7 -0.00297 0.00724 0.00003
Si8 -0.00015 0.00008 0.00268
Si9 -0.00119 0.00014 0.00142
Si10 -0.03277 -0.02604 0.01192
Si11 0.00002 0.00034 0.00128
Si12 -0.00473 -0.00549 -0.00482
Se1 0.00025 0.00040 0.00111
Se2 -0.00097 -0.00485 -0.00270
Se3 0.00005 -0.00062 -0.00121
Se4 -0.00097 0.00026 -0.00014
Se5 0.00104 -0.00120 -0.00132
Se6 -0.00058 0.00131 -0.00080
Se7 0.00373 -0.00231 -0.00335
Se8 -0.00064 -0.00002 -0.00040
Se9 -0.00039 0.00009 -0.00100
Se10 -0.06101 0.05289 0.05812
Se11 -0.00025 0.00012 0.00019
Se12 0.00036 -0.00016 0.00088
Se13 -0.00029 0.00089 -0.00112
Se14 0.00090 -0.00117 -0.00177
Se15 -0.03378 -0.00028 0.02606
Se16 0.00033 0.00029 0.00032
Se17 -0.07710 0.05026 -0.05058
Se18 0.00045 -0.00049 -0.00116
Se19 -0.00180 -0.00137 -0.00026
Se20 -0.00009 0.00005 -0.00165
Se21 0.00204 -0.00169 -0.00085
Se22 0.00196 0.00010 0.00127
Se23 -0.00012 0.00191 -0.00098
Se24 -0.00047 -0.00004 -0.00082
Se25 0.00079 -0.00067 -0.00218
Se26 0.00101 -0.00546 0.00087
Se27 0.00054 0.00011 0.00008
Se28 0.00056 -0.00036 -0.00142
Se29 -0.00363 0.00063 -0.00089
Se30 0.00075 0.00243 0.00115
Se31 0.00084 -0.00055 -0.00168
Se32 -0.00014 -0.00019 -0.00069
Se33 -0.00003 -0.00016 -0.00077
Se34 0.00371 0.00115 -0.00144
Se35 0.00003 0.00039 -0.00196
Se36 -0.00082 -0.00023 -0.00055
Sn1 0.02096 0.00823 0.00086
Sn2 0.00974 -0.00092 -0.00510
Sn3 -0.00054 -0.00002 0.00096
Sn4 0.00020 0.00003 0.00158
Sn5 0.00070 -0.00048 0.00121
Sn6 0.00025 0.00202 0.00207
Sn7 -0.00187 -0.00046 -0.00097
Sn8 -0.01855 0.01190 0.01893

Si3 moved by 0.01337 -0.00681 0.00000
O1 0.12407 0.06596 0.01833
O2 -0.00226 -0.01087 0.00924
O3 -0.01137 0.00499 0.00220
O4 -0.00571 -0.01041 -0.00646
Si1 0.00061 0.00044 -0.00052
Si2 0.00528 -0.00117 -0.00254
Si3 -0.31522 0.03994 0.01416
Si4 -0.00060 0.00008 -0.00138
Si5 0.00531 0.00232 -0.00199
Si6 0.00065 0.00076 -0.00139
Si7 0.00539 -0.00784 0.00034
Si8 -0.00018 0.00063 -0.00048
Si9 0.00073 0.00036 -0.00201
Si10 0.03314 0.02582 -0.01197
Si11 -0.00057 0.00002 -0.00099
Si12 0.00289 0.00567 0.00695
Se1 -0.00001 0.00018 0.00184
Se2 -0.00066 0.00563 0.00127
Se3 0.00004 -0.00071 -0.00012
Se4 -0.00153 -0.00111 0.00044
Se5 -0.00107 0.00107 0.00426
Se6 0.00047 -0.00116 -0.00068
Se7 -0.00275 0.00259 0.00394
Se8 -0.00058 -0.00048 0.00067
Se9 -0.00061 0.00023 -0.00006
Se10 0.06255 -0.05203 -0.05656
Se11 -0.00155 -0.00089 0.00265
Se12 0.00018 0.00027 0.00082
Se13 -0.00014 0.00010 -0.00066
Se14 -0.00052 -0.00002 0.00088
Se15 0.03182 -0.00099 -0.02373
Se16 0.00015 0.00008 0.00159
Se17 0.08222 -0.05297 0.05180
Se18 0.00052 -0.00007 0.00077
Se19 0.00282 0.00241 0.00253
Se20 -0.00026 0.00048 -0.00017
Se21 -0.00061 0.00058 -0.00094
Se22 -0.00188 -0.00146 -0.00015
Se23 0.00067 -0.00089 0.00284
Se24 -0.00017 0.00010 -0.00067
Se25 0.00093 -0.00015 -0.00074
Se26 -0.00324 0.00441 -0.00009
Se27 0.00033 -0.00002 0.00114
Se28 0.00040 -0.00005 0.00102
Se29 0.00187 -0.00056 0.00034
Se30 -0.00065 -0.00220 0.00045
Se31 -0.00086 0.00041 -0.00130
Se32 0.00263 -0.00031 0.00029
Se33 -0.00025 -0.00093 0.00218
Se34 -0.00179 -0.00024 0.00267
Se35 -0.00006 0.00018 -0.00098
Se36 -0.00012 -0.00060 0.00094
Sn1 -0.02199 -0.00719 0.00087
Sn2 -0.00988 0.00069 0.00540
Sn3 0.00040 0.00053 -0.00070
Sn4 -0.00067 0.00018 -0.00093
Sn5 -0.00013 0.00057 -0.00201
Sn6 -0.00021 -0.00166 -0.00251
Sn7 0.00211 0.00032 0.00048
Sn8 0.01993 -0.01103 -0.02058

Si3 moved by 0.00008 0.00000 -0.01500
O1 -0.03083 -0.02423 -0.03720
O2 -0.00270 0.00308 -0.00678
O3 0.00376 -0.00044 -0.00325
O4 0.00276 -0.00323 -0.00207
Si1 0.00091 0.00067 -0.00108
Si2 0.00122 0.00362 -0.00022
Si3 -0.01578 0.01314 0.25585
Si4 -0.00124 0.00002 -0.00240
Si5 0.00307 -0.00289 0.00050
Si6 0.00106 0.00015 -0.00203
Si7 0.00054 0.00077 -0.00255
Si8 0.00000 0.00091 -0.00246
Si9 0.00187 0.00019 -0.00336
Si10 0.00150 0.00143 0.00877
Si11 0.00082 -0.00065 -0.00391
Si12 -0.00350 0.00140 -0.00076
Se1 -0.00052 0.00013 0.00240
Se2 -0.00035 0.00350 0.00103
Se3 0.00030 -0.00038 -0.00026
Se4 -0.00136 -0.00094 0.00087
Se5 -0.00074 0.00104 0.00104
Se6 0.00264 -0.00381 0.00133
Se7 0.00073 -0.00163 -0.00212
Se8 -0.00049 -0.00080 0.00145
Se9 -0.00045 0.00022 0.00036
Se10 0.04792 -0.04993 -0.07008
Se11 -0.00132 -0.00103 0.00186
Se12 0.00060 0.00088 0.00136
Se13 0.00017 -0.00018 -0.00046
Se14 -0.00039 0.00004 0.00041
Se15 0.04983 0.03185 -0.09175
Se16 0.00017 0.00012 0.00167
Se17 -0.03664 0.02303 -0.05324
Se18 0.00070 0.00028 0.00127
Se19 0.00346 0.00316 0.00376
Se20 -0.00149 0.00028 -0.00188
Se21 -0.00026 -0.00032 -0.00083
Se22 0.00031 0.00002 0.00064
Se23 -0.00011 -0.00372 0.00187
Se24 -0.00064 0.00015 -0.00001
Se25 0.00113 0.00016 0.00030
Se26 0.00116 -0.00130 -0.00133
Se27 0.00025 0.00004 0.00171
Se28 0.00012 0.00062 0.00221
Se29 0.00158 -0.00015 0.00207
Se30 -0.00145 0.00151 0.00169
Se31 -0.00095 -0.00039 -0.00109
Se32 0.00358 -0.00033 0.00386
Se33 -0.00048 -0.00129 0.00301
Se34 0.00141 0.00098 -0.00178
Se35 -0.00025 0.00025 -0.00039
Se36 -0.00015 -0.00092 0.00183
Sn1 -0.01827 -0.01096 -0.00460
Sn2 -0.01729 0.01811 -0.01217
Sn3 -0.00039 -0.00077 -0.00088
Sn4 -0.00130 0.00025 -0.00216
Sn5 0.00101 -0.00047 -0.00295
Sn6 0.00046 -0.00020 -0.00363
Sn7 0.00123 0.00102 -0.00203
Sn8 0.00307 -0.00209 0.01856

Si3 moved by -0.00008 0.00000 0.01500
O1 0.03320 0.02823 0.03810
O2 -0.00035 -0.00533 0.00701
O3 -0.00452 0.00310 0.00336
O4 0.00016 0.00088 0.00176
Si1 -0.00043 -0.00013 0.00180
Si2 -0.00095 -0.00317 -0.00205
Si3 0.00957 -0.02127 -0.25384
Si4 0.00128 0.00032 0.00220
Si5 -0.00129 0.00292 -0.00239
Si6 -0.00052 0.00019 0.00173
Si7 0.00195 -0.00139 0.00288
Si8 -0.00030 -0.00017 0.00462
Si9 -0.00231 0.00031 0.00275
Si10 -0.00111 -0.00131 -0.00895
Si11 -0.00137 0.00102 0.00418
Si12 0.00160 -0.00122 0.00287
Se1 0.00076 0.00045 0.00056
Se2 -0.00127 -0.00270 -0.00245
Se3 -0.00020 -0.00095 -0.00108
Se4 -0.00114 0.00009 -0.00058
Se5 0.00071 -0.00121 0.00198
Se6 -0.00269 0.00388 -0.00273
Se7 0.00026 0.00190 0.00271
Se8 -0.00073 0.00030 -0.00118
Se9 -0.00054 0.00009 -0.00141
Se10 -0.04741 0.05202 0.07115
Se11 -0.00048 0.00026 0.00098
Se12 -0.00005 -0.00076 0.00034
Se13 -0.00060 0.00117 -0.00132
Se14 0.00076 -0.00122 -0.00130
Se15 -0.04841 -0.02973 0.08842
Se16 0.00032 0.00026 0.00024
Se17 0.03645 -0.02250 0.05091
Se18 0.00028 -0.00084 -0.00166
Se19 -0.00248 -0.00216 -0.00152
Se20 0.00114 0.00026 0.00007
Se21 0.00165 -0.00076 -0.00097
Se22 -0.00022 -0.00138 0.00049
Se23 0.00066 0.00476 -0.00003
Se24 0.00000 -0.00008 -0.00147
Se25 0.00059 -0.00099 -0.00321
Se26 -0.00343 0.00029 0.00210
Se27 0.00061 0.00005 -0.00049
Se28 0.00084 -0.00103 -0.00261
Se29 -0.00333 0.00025 -0.00257
Se30 0.00155 -0.00127 -0.00008
Se31 0.00093 0.00025 -0.00188
Se32 -0.00108 -0.00018 -0.00423
Se33 0.00020 0.00020 -0.00158
Se34 0.00054 -0.00006 0.00301
Se35 0.00022 0.00032 -0.00255
Se36 -0.00078 0.00009 -0.00143
Sn1 0.01718 0.01195 0.00642
Sn2 0.01719 -0.01825 0.01232
Sn3 0.00024 0.00127 0.00114
Sn4 0.00082 -0.00005 0.00280
Sn5 -0.00042 0.00055 0.00214
Sn6 -0.00043 0.00055 0.00318
Sn7 -0.00098 -0.00114 0.00153
Sn8 -0.00185 0.00304 -0.02017

Si4 moved by -0.01337 0.00681 0.00000
O1 0.00008 0.00121 0.00032
O2 -0.00149 -0.00137 0.00033
O3 -0.00047 0.00132 0.00038
O4 0.00145 -0.00081 0.00006
Si1 -0.02066 0.01429 0.00103
Si2 -0.00134 -0.00033 0.00030
Si3 -0.00062 -0.00023 -0.00105
Si4 0.22304 -0.08049 -0.00248
Si5 0.00057 0.00072 -0.00081
Si6 0.01460 -0.00346 -0.01126
Si7 0.00183 -0.00023 -0.00103
Si8 -0.00065 0.00052 0.00058
Si9 -0.00888 -0.00318 0.00124
Si10 0.00019 -0.00005 -0.00061
Si11 0.01644 0.01418 -0.02327
Si12 -0.00069 -0.00076 0.00109
Se1 0.00517 0.00045 0.00145
Se2 -0.00081 0.00029 -0.00052
Se3 -0.00056 -0.00263 -0.00182
Se4 -0.00267 -0.00082 0.00292
Se5 0.00019 0.00019 0.00169
Se6 -0.00024 0.00051 -0.00034
Se7 0.00161 0.00024 0.00084
Se8 0.00276 -0.00183 0.00042
Se9 -0.03286 0.03213 0.05266
Se10 0.00111 -0.00024 -0.00010
Se11 -0.00069 -0.00043 0.00026
Se12 -0.00177 -0.00311 0.00482
Se13 -0.00008 0.00036 -0.00096
Se14 0.00065 -0.00080 -0.00150
Se15 -0.00092 -0.00068 0.00150
Se16 0.00229 0.00310 0.00455
Se17 -0.00051 0.00063 -0.00076
Se18 -0.06809 -0.01935 -0.01727
Se19 0.00043 0.00046 0.00155
Se20 0.00302 -0.00561 0.00235
Se21 0.00055 -0.00038 0.00006
Se22 0.00029 -0.00079 -0.00004
Se23 0.00168 0.00072 0.00013
Se24 -0.00100 0.00268 0.00189
Se25 0.00116 -0.00044 -0.00080
Se26 -0.00124 -0.00091 0.00094
Se27 -0.01454 0.00044 0.01039
Se28 0.00285 0.00113 -0.00144
Se29 -0.00025 0.00008 0.00034
Se30 -0.00010 -0.00033 0.00100
Se31 -0.00017 -0.00033 -0.00145
Se32 -0.00108 0.00041 0.00513
Se33 0.00002 -0.00099 0.00085
Se34 0.00087 0.00071 0.00087
Se35 0.00273 -0.00023 -0.00195
Se36 -0.10882 0.04875 -0.03267
Sn1 -0.00107 0.00059 0.00002
Sn2 -0.00105 -0.00096 -0.00178
Sn3 0.00008 0.00403 -0.00134
Sn4 -0.00558 0.00008 0.00259
Sn5 -0.00462 0.00237 0.00465
Sn6 -0.00167 -0.00170 -0.00055
Sn7 -0.00032 0.00078 -0.00188
Sn8 -0.00015 0.00009 -0.00155

Si4 moved by 0.01337 -0.00681 0.00000
O1 0.00046 0.00131 -0.00039
O2 -0.00156 -0.00077 -0.00025
O3 -0.00012 0.00130 -0.00035
O4 0.00157 -0.00138 -0.00027
Si1 0.02107 -0.01364 -0.00011
Si2 0.00165 0.00082 -0.00254
Si3 -0.00176 -0.00019 0.00106
Si4 -0.22652 0.08430 -0.00433
Si5 0.00122 -0.00071 -0.00103
Si6 -0.01410 0.00387 0.01092
Si7 0.00055 -0.00035 0.00135
Si8 0.00032 0.00020 0.00158
Si9 0.00835 0.00368 -0.00194
Si10 -0.00010 -0.00010 0.00069
Si11 -0.01697 -0.01399 0.02371
Si12 -0.00118 0.00086 0.00094
Se1 -0.00493 0.00014 0.00150
Se2 -0.00082 0.00046 -0.00094
Se3 0.00058 0.00139 0.00050
Se4 0.00017 -0.00003 -0.00263
Se5 -0.00022 -0.00034 0.00131
Se6 0.00013 -0.00037 -0.00114
Se7 -0.00060 0.00002 -0.00029
Se8 -0.00396 0.00132 -0.00014
Se9 0.03094 -0.03047 -0.05103
Se10 0.00123 -0.00090 -0.00111
Se11 -0.00110 -0.00034 0.00257
Se12 0.00236 0.00330 -0.00319
Se13 -0.00034 0.00062 -0.00082
Se14 -0.00028 -0.00040 0.00059
Se15 -0.00055 -0.00042 0.00022
Se16 -0.00180 -0.00275 -0.00267
Se17 -0.00043 0.00033 -0.00152
Se18 0.06840 0.01766 0.01627
Se19 0.00061 0.00059 0.00075
Se20 -0.00339 0.00611 -0.00413
Se21 0.00086 -0.00070 -0.00187
Se22 -0.00020 -0.00056 0.00118
Se23 -0.00117 0.00024 0.00174
Se24 0.00033 -0.00259 -0.00332
Se25 0.00057 -0.00038 -0.00210
Se26 -0.00104 -0.00008 -0.00016
Se27 0.01512 -0.00055 -0.00866
Se28 -0.00189 -0.00154 0.00106
Se29 -0.00150 0.00002 -0.00086
Se30 0.00022 0.00055 0.00060
Se31 0.00015 0.00019 -0.00153
Se32 0.00358 -0.00088 -0.00560
Se33 -0.00026 -0.00005 0.00055
Se34 0.00109 0.00019 0.00036
Se35 -0.00276 0.00079 -0.00097
Se36 0.11350 -0.05318 0.03693
Sn1 -0.00003 0.00033 0.00172
Sn2 0.00090 0.00076 0.00213
Sn3 -0.00024 -0.00358 0.00160
Sn4 0.00508 0.00015 -0.00196
Sn5 0.00518 -0.00227 -0.00546
Sn6 0.00175 0.00203 0.00009
Sn7 0.00055 -0.00090 0.00142
Sn8 0.00133 0.00088 -0.00006

Si4 moved by 0.00008 0.00000 -0.01500
O1 0.00009 0.00138 0.00107
O2 -0.00136 -0.00205 0.00232
O3 -0.00047 0.00119 0.00111
O4 0.00167 -0.00011 0.00217
Si1 0.01810 -0.01180 0.01964
Si2 -0.00023 -0.00128 -0.00217
Si3 0.00000 -0.00069 -0.00228
Si4 -0.00043 -0.00203 0.25884
Si5 0.00152 -0.00004 -0.00314
Si6 -0.00097 -0.00951 -0.01421
Si7 0.00239 0.00020 -0.00213
Si8 -0.00054 0.00188 0.00001
Si9 0.01776 0.01238 0.01898
Si10 -0.00053 -0.00007 -0.00306
Si11 -0.00138 0.00979 -0.01394
Si12 -0.00031 0.00010 -0.00120
Se1 -0.00302 -0.00017 -0.00101
Se2 -0.00101 0.00072 -0.00017
Se3 -0.00449 0.00433 0.00121
Se4 -0.00148 -0.00066 0.00311
Se5 -0.00015 -0.00060 0.00223
Se6 -0.00005 0.00034 -0.00001
Se7 0.00065 0.00081 0.00131
Se8 -0.00446 0.00408 -0.00313
Se9 0.02735 -0.03674 -0.10161
Se10 0.00107 0.00010 0.00062
Se11 -0.00076 -0.00026 0.00118
Se12 0.00058 -0.00162 0.00358
Se13 -0.00038 0.00011 -0.00008
Se14 0.00014 -0.00035 0.00072
Se15 -0.00058 -0.00095 0.00212
Se16 0.00024 0.00111 0.00004
Se17 -0.00092 0.00065 -0.00038
Se18 -0.03492 -0.01938 -0.02856
Se19 0.00008 0.00035 0.00191
Se20 -0.00016 -0.00072 -0.00178
Se21 0.00086 -0.00014 0.00036
Se22 0.00000 -0.00091 0.00174
Se23 0.00010 0.00087 0.00174
Se24 0.00000 0.00173 0.00201
Se25 0.00099 -0.00053 -0.00167
Se26 -0.00124 -0.00117 0.00161
Se27 0.03087 0.03991 -0.10427
Se28 -0.00345 -0.00460 -0.00351
Se29 -0.00073 -0.00063 0.00078
Se30 0.00006 -0.00016 0.00153
Se31 -0.00015 0.00045 -0.00077
Se32 0.00101 -0.00001 0.00278
Se33 -0.00464 -0.00552 0.00260
Se34 0.00079 0.00011 0.00117
Se35 -0.00321 0.00074 -0.00394
Se36 -0.03484 0.01802 -0.02797
Sn1 -0.00087 0.00012 -0.00122
Sn2 -0.00199 -0.00041 -0.00277
Sn3 -0.00153 -0.00208 -0.00370
Sn4 0.00368 -0.00439 0.00049
Sn5 0.00421 0.00457 -0.00019
Sn6 -0.00144 0.00250 -0.00405
Sn7 -0.00178 0.00024 -0.00317
Sn8 0.00027 0.00083 -0.00289

Si5 moved by 0.00000 -0.01500 0.00000
O1 0.00862 0.01500 -0.00591
O2 -0.02503 -0.16400 0.14912
O3 -0.01714 0.01761 -0.00274
O4 -0.00716 -0.00667 -0.01796
Si1 0.00028 0.00074 0.00042
Si2 0.00016 0.00038 -0.00102
Si3 -0.00746 -0.00746 -0.00295
Si4 0.00087 0.00027 -0.00014
Si5 0.01616 0.32091 -0.11720
Si6 -0.00072 -0.00186 0.00308
Si7 0.01137 -0.00801 -0.00110
Si8 -0.00497 -0.00147 -0.00008
Si9 -0.00028 -0.00009 -0.00088
Si10 0.02158 -0.04235 0.04865
Si11 -0.00024 0.00026 0.00010
Si12 -0.00161 0.00740 0.00725
Se1 0.00013 0.00034 0.00147
Se2 0.03822 -0.02553 0.01363
Se3 -0.00007 -0.00067 -0.00049
Se4 -0.00023 0.00132 -0.00331
Se5 0.00233 0.00110 0.00171
Se6 0.00118 0.00023 -0.00206
Se7 0.00046 0.00000 0.00058
Se8 -0.00066 -0.00066 -0.00038
Se9 -0.00052 0.00011 -0.00066
Se10 0.00192 0.00124 0.00187
Se11 -0.00086 -0.00039 0.00130
Se12 0.00020 0.00006 0.00088
Se13 0.00204 -0.00032 -0.00344
Se14 0.02232 -0.03000 -0.03433
Se15 -0.00033 -0.00025 0.00129
Se16 0.00151 0.00000 0.00007
Se17 0.00059 -0.00005 -0.00046
Se18 0.00024 -0.00022 -0.00085
Se19 -0.00209 0.00108 0.00248
Se20 -0.00010 0.00019 -0.00090
Se21 0.00029 0.00243 -0.00046
Se22 0.00008 -0.00077 -0.00052
Se23 0.00020 0.00046 0.00116
Se24 -0.00084 0.00258 -0.00132
Se25 0.00179 -0.00038 -0.00151
Se26 -0.00221 0.00003 0.00083
Se27 -0.00004 0.00009 0.00119
Se28 0.00046 -0.00011 -0.00038
Se29 0.00161 0.00164 -0.00030
Se30 -0.05228 -0.05289 -0.03737
Se31 -0.00018 0.00017 -0.00115
Se32 0.00135 -0.00028 -0.00032
Se33 0.00133 -0.00035 0.00097
Se34 0.00062 -0.00025 0.00033
Se35 0.00016 0.00015 -0.00137
Se36 -0.00068 -0.00048 0.00049
Sn1 0.00518 -0.01048 -0.00381
Sn2 -0.00071 -0.00033 0.00058
Sn3 0.00055 -0.00035 0.00030
Sn4 0.00011 0.00020 0.00138
Sn5 0.00021 0.00004 -0.00023
Sn6 -0.01024 -0.00747 -0.00774
Sn7 -0.00691 -0.01303 0.01498
Sn8 -0.00053 0.00109 -0.00278

Si5 moved by 0.00000 0.01500 0.00000
O1 -0.00805 -0.01237 0.00581
O2 0.02353 0.16911 -0.16122
O3 0.01660 -0.01502 0.00283
O4 0.01012 0.00446 0.01770
Si1 0.00021 -0.00020 0.00031
Si2 0.00012 0.00009 -0.00122
Si3 0.00506 0.00701 0.00293
Si4 -0.00084 0.00007 -0.00005
Si5 -0.01360 -0.32665 0.12828
Si6 0.00127 0.00217 -0.00335
Si7 -0.00905 0.00748 0.00141
Si8 0.00468 0.00224 0.00221
Si9 -0.00017 0.00060 0.00029
Si10 -0.02144 0.04220 -0.04908
Si11 -0.00031 0.00011 0.00018
Si12 -0.00026 -0.00729 -0.00519
Se1 0.00010 0.00025 0.00149
Se2 -0.03906 0.02633 -0.01484
Se3 0.00017 -0.00065 -0.00085
Se4 -0.00226 -0.00217 0.00359
Se5 -0.00238 -0.00128 0.00128
Se6 -0.00128 -0.00008 0.00059
Se7 0.00055 0.00026 -0.00002
Se8 -0.00056 0.00016 0.00064
Se9 -0.00047 0.00020 -0.00040
Se10 0.00041 -0.00240 -0.00307
Se11 -0.00094 -0.00038 0.00153
Se12 0.00035 0.00006 0.00082
Se13 -0.00244 0.00132 0.00167
Se14 -0.02229 0.02880 0.03423
Se15 -0.00114 -0.00085 0.00044
Se16 -0.00102 0.00038 0.00183
Se17 -0.00153 0.00101 -0.00181
Se18 0.00073 -0.00034 0.00045
Se19 0.00314 -0.00004 -0.00019
Se20 -0.00025 0.00034 -0.00093
Se21 0.00110 -0.00356 -0.00133
Se22 0.00000 -0.00058 0.00165
Se23 0.00034 0.00052 0.00072
Se24 0.00021 -0.00248 -0.00014
Se25 -0.00008 -0.00045 -0.00140
Se26 -0.00008 -0.00104 -0.00006
Se27 0.00091 0.00000 0.00002
Se28 0.00051 -0.00029 -0.00003
Se29 -0.00331 -0.00161 -0.00021
Se30 0.04962 0.05160 0.03758
Se31 0.00016 -0.00032 -0.00183
Se32 0.00115 -0.00022 -0.00007
Se33 -0.00160 -0.00075 0.00045
Se34 0.00134 0.00114 0.00090
Se35 -0.00019 0.00043 -0.00157
Se36 -0.00025 -0.00035 -0.00010
Sn1 -0.00619 0.01145 0.00562
Sn2 0.00053 0.00010 -0.00026
Sn3 -0.00068 0.00085 -0.00004
Sn4 -0.00058 0.00000 -0.00074
Sn5 0.00037 0.00006 -0.00057
Sn6 0.01027 0.00785 0.00740
Sn7 0.00702 0.01282 -0.01550
Sn8 0.00172 -0.00012 0.00119

Si5 moved by -0.01337 0.00681 0.00000
O1 -0.00310 -0.00622 0.00154
O2 -0.01977 0.05324 -0.04601
O3 0.00423 -0.00371 0.00207
O4 0.00304 -0.00002 0.00506
Si1 0.00009 0.00007 0.00077
Si2 0.00020 0.00025 -0.00075
Si3 -0.00220 0.00418 0.00324
Si4 -0.00041 0.00068 0.00049
Si5 0.21649 -0.13138 0.05924
Si6 -0.00364 0.00166 -0.00234
Si7 -0.00550 -0.00019 -0.00156
Si8 0.00009 0.00492 -0.00040
Si9 0.00039 0.00078 0.00028
Si10 -0.00578 0.02128 -0.02438
Si11 -0.00074 -0.00014 0.00089
Si12 -0.00035 -0.00266 -0.00157
Se1 0.00019 0.00035 0.00127
Se2 -0.09778 0.03558 -0.04622
Se3 0.00015 -0.00073 -0.00103
Se4 0.00130 0.00052 0.00030
Se5 -0.00172 -0.00147 0.00124
Se6 -0.00003 0.00074 -0.00055
Se7 0.00065 0.00004 -0.00004
Se8 -0.00054 -0.00006 0.00034
Se9 -0.00046 0.00008 -0.00055
Se10 0.00354 -0.00517 -0.00425
Se11 -0.00101 -0.00025 0.00119
Se12 0.00044 0.00013 0.00055
Se13 0.00153 -0.00024 -0.00141
Se14 -0.05328 0.02960 0.05565
Se15 -0.00051 -0.00041 -0.00005
Se16 -0.00020 0.00155 0.00220
Se17 -0.00053 0.00049 -0.00176
Se18 0.00103 -0.00062 -0.00003
Se19 0.00545 0.00037 -0.00019
Se20 -0.00015 0.00036 -0.00108
Se21 0.00189 0.00184 -0.00027
Se22 -0.00004 -0.00053 0.00070
Se23 0.00020 0.00049 0.00088
Se24 -0.00070 -0.00339 -0.00257
Se25 0.00164 -0.00109 -0.00067
Se26 0.00059 0.00123 0.00122
Se27 0.00078 -0.00020 -0.00029
Se28 0.00024 -0.00026 -0.00025
Se29 -0.00034 -0.00420 0.00145
Se30 -0.03914 -0.01826 -0.02451
Se31 0.00001 -0.00044 -0.00205
Se32 0.00125 -0.00034 -0.00064
Se33 -0.00238 -0.00071 0.00091
Se34 0.00105 0.00070 0.00064
Se35 -0.00007 0.00052 -0.00147
Se36 -0.00027 -0.00040 -0.00069
Sn1 -0.01767 0.02258 0.01803
Sn2 0.00025 -0.00043 0.00081
Sn3 -0.00021 0.00079 0.00069
Sn4 -0.00145 -0.00029 -0.00072
Sn5 0.00060 -0.00008 0.00003
Sn6 0.01886 0.00373 -0.00035
Sn7 -0.00564 -0.00537 0.00714
Sn8 -0.00054 0.00051 -0.00012

Si5 moved by 0.01337 -0.00681 0.00000
O1 0.00372 0.00893 -0.00171
O2 0.01756 -0.05659 0.04701
O3 -0.00493 0.00639 -0.00201
O4 -0.00011 -0.00220 -0.00543
Si1 0.00040 0.00047 -0.00004
Si2 0.00008 0.00022 -0.00149
Si3 -0.00023 -0.00470 -0.00327
Si4 0.00044 -0.00034 -0.00067
Si5 -0.22327 0.13612 -0.06723
Si6 0.00419 -0.00132 0.00205
Si7 0.00790 -0.00037 0.00187
Si8 -0.00039 -0.00419 0.00255
Si9 -0.00084 -0.00028 -0.00085
Si10 0.00627 -0.02169 0.02457
Si11 0.00018 0.00050 -0.00059
Si12 -0.00152 0.00281 0.00368
Se1 0.00004 0.00024 0.00169
Se2 0.10360 -0.03825 0.04820
Se3 -0.00005 -0.00059 -0.00031
Se4 -0.00378 -0.00137 -0.00003
Se5 0.00168 0.00128 0.00174
Se6 -0.00007 -0.00060 -0.00093
Se7 0.00036 0.00022 0.00059
Se8 -0.00068 -0.00044 -0.00007
Se9 -0.00053 0.00024 -0.00051
Se10 -0.00125 0.00407 0.00310
Se11 -0.00079 -0.00052 0.00164
Se12 0.00011 -0.00001 0.00115
Se13 -0.00195 0.00122 -0.00035
Se14 0.05337 -0.03023 -0.05455
Se15 -0.00096 -0.00069 0.00178
Se16 0.00069 -0.00117 -0.00031
Se17 -0.00040 0.00047 -0.00051
Se18 -0.00005 0.00006 -0.00036
Se19 -0.00441 0.00069 0.00247
Se20 -0.00020 0.00017 -0.00076
Se21 -0.00054 -0.00296 -0.00151
Se22 0.00013 -0.00082 0.00042
Se23 0.00034 0.00049 0.00100
Se24 0.00005 0.00346 0.00110
Se25 0.00008 0.00028 -0.00223
Se26 -0.00289 -0.00224 -0.00045
Se27 0.00009 0.00030 0.00149
Se28 0.00072 -0.00015 -0.00016
Se29 -0.00136 0.00422 -0.00195
Se30 0.03940 0.01801 0.02593
Se31 -0.00003 0.00029 -0.00093
Se32 0.00126 -0.00016 0.00025
Se33 0.00209 -0.00040 0.00050
Se34 0.00091 0.00020 0.00058
Se35 0.00004 0.00006 -0.00146
Se36 -0.00066 -0.00042 0.00108
Sn1 0.01681 -0.02178 -0.01622
Sn2 -0.00043 0.00021 -0.00048
Sn3 0.00008 -0.00029 -0.00042
Sn4 0.00097 0.00048 0.00137
Sn5 -0.00001 0.00017 -0.00083
Sn6 -0.01877 -0.00326 -0.00009
Sn7 0.00583 0.00528 -0.00765
Sn8 0.00173 0.00047 -0.00148

Si5 moved by 0.00008 0.00000 -0.01500
O1 -0.00810 -0.01350 0.00866
O2 0.02783 0.16382 -0.21217
O3 0.01906 -0.01660 0.00124
O4 0.00885 0.00393 0.01928
Si1 0.00107 0.00043 -0.00139
Si2 0.00134 0.00028 -0.00268
Si3 0.00486 0.00936 0.00148
Si4 0.00012 0.00012 -0.00232
Si5 0.00833 -0.13197 0.41547
Si6 0.00034 -0.00353 0.00054
Si7 -0.00772 0.00429 -0.00169
Si8 -0.00200 0.00018 -0.00225
Si9 0.00098 0.00061 -0.00360
Si10 -0.02493 0.04754 -0.05517
Si11 0.00127 0.00037 -0.00243
Si12 -0.00072 -0.00618 -0.00906
Se1 -0.00003 0.00039 0.00222
Se2 -0.04402 0.01065 -0.04166
Se3 0.00016 -0.00037 0.00075
Se4 -0.00049 0.00155 -0.00212
Se5 0.00388 0.00254 0.00406
Se6 -0.00140 0.00074 0.00038
Se7 0.00069 0.00072 0.00074
Se8 -0.00057 -0.00089 0.00071
Se9 -0.00078 0.00033 0.00025
Se10 0.00083 -0.00367 -0.00375
Se11 -0.00097 -0.00084 0.00266
Se12 0.00021 0.00005 0.00168
Se13 0.00063 -0.00017 -0.00288
Se14 0.05208 -0.03996 -0.09024
Se15 -0.00121 -0.00102 0.00161
Se16 -0.00048 0.00044 0.00237
Se17 -0.00133 -0.00002 -0.00013
Se18 0.00027 0.00038 0.00038
Se19 0.00393 0.00063 -0.00064
Se20 -0.00042 0.00028 -0.00029
Se21 0.00367 0.00362 -0.00272
Se22 0.00043 -0.00119 0.00313
Se23 -0.00033 0.00044 0.00173
Se24 -0.00027 0.00363 0.00064
Se25 0.00097 -0.00073 -0.00111
Se26 -0.00046 -0.00221 0.00028
Se27 -0.00024 -0.00007 0.00174
Se28 0.00046 0.00038 0.00118
Se29 0.00248 -0.00101 -0.00074
Se30 -0.03607 -0.02542 -0.04869
Se31 0.00002 -0.00042 -0.00125
Se32 0.00072 0.00057 0.00173
Se33 0.00207 -0.00090 0.00288
Se34 0.00184 0.00096 0.00156
Se35 -0.00017 -0.00023 -0.00051
Se36 -0.00056 -0.00086 0.00211
Sn1 0.00113 0.00573 0.01435
Sn2 0.00125 -0.00178 -0.00355
Sn3 -0.00176 0.00092 -0.00230
Sn4 0.00012 0.00173 -0.00124
Sn5 -0.00048 -0.00013 -0.00262
Sn6 -0.01927 -0.01078 -0.01315
Sn7 0.00286 -0.00236 0.01816
Sn8 0.00005 -0.00077 -0.00163

Si5 moved by -0.00008 0.00000 0.01500
O1 0.00868 0.01612 -0.00885
O2 -0.02884 -0.15119 0.19910
O3 -0.01967 0.01922 -0.00121
O4 -0.00583 -0.00615 -0.01947
Si1 -0.00058 0.00011 0.00211
Si2 -0.00105 0.00020 0.00044
Si3 -0.00729 -0.00982 -0.00146
Si4 -0.00009 0.00022 0.00213
Si5 -0.00568 0.11375 -0.40940
Si6 0.00020 0.00384 -0.00083
Si7 0.01011 -0.00487 0.00201
Si8 0.00167 0.00057 0.00441
Si9 -0.00142 -0.00011 0.00300
Si10 0.02509 -0.04711 0.05507
Si11 -0.00181 -0.00001 0.00271
Si12 -0.00116 0.00627 0.01106
Se1 0.00027 0.00020 0.00074
Se2 0.04287 -0.00999 0.03987
Se3 -0.00006 -0.00095 -0.00208
Se4 -0.00200 -0.00240 0.00242
Se5 -0.00393 -0.00272 -0.00111
Se6 0.00128 -0.00057 -0.00181
Se7 0.00033 -0.00046 -0.00018
Se8 -0.00065 0.00039 -0.00044
Se9 -0.00021 -0.00001 -0.00130
Se10 0.00149 0.00252 0.00253
Se11 -0.00083 0.00007 0.00018
Se12 0.00034 0.00007 0.00002
Se13 -0.00103 0.00117 0.00112
Se14 -0.05464 0.04196 0.09488
Se15 -0.00026 -0.00007 0.00011
Se16 0.00096 -0.00004 -0.00047
Se17 0.00039 0.00098 -0.00215
Se18 0.00071 -0.00094 -0.00078
Se19 -0.00289 0.00043 0.00293
Se20 0.00007 0.00025 -0.00154
Se21 -0.00231 -0.00472 0.00092
Se22 -0.00034 -0.00016 -0.00200
Se23 0.00086 0.00054 0.00016
Se24 -0.00037 -0.00352 -0.00208
Se25 0.00076 -0.00009 -0.00179
Se26 -0.00183 0.00122 0.00049
Se27 0.00111 0.00016 -0.00054
Se28 0.00051 -0.00078 -0.00158
Se29 -0.00418 0.00106 0.00023
Se30 0.03568 0.02542 0.05039
Se31 -0.00004 0.00027 -0.00173
Se32 0.00177 -0.00106 -0.00211
Se33 -0.00235 -0.00020 -0.00146
Se34 0.00013 -0.00005 -0.00033
Se35 0.00013 0.00081 -0.00242
Se36 -0.00037 0.00004 -0.00172
Sn1 -0.00222 -0.00484 -0.01256
Sn2 -0.00139 0.00152 0.00384
Sn3 0.00161 -0.00041 0.00255
Sn4 -0.00059 -0.00153 0.00187
Sn5 0.00106 0.00023 0.00181
Sn6 0.01935 0.01123 0.01286
Sn7 -0.00264 0.00218 -0.01861
Sn8 0.00113 0.00175 0.00005

Si6 moved by 0.00000 -0.01500 0.00000
O1 0.00017 0.00099 0.00010
O2 -0.00123 -0.00127 0.00151
O3 -0.00013 0.00095 -0.00007
O4 0.00161 -0.00098 0.00009
Si1 0.00052 -0.00157 0.00365
Si2 0.00008 0.00046 -0.00115
Si3 -0.00129 0.00090 -0.00002
Si4 -0.01000 -0.01129 -0.00974
Si5 0.00153 -0.00202 -0.00462
Si6 -0.00536 0.18988 -0.00293
Si7 0.00108 -0.00042 0.00098
Si8 0.00384 -0.00203 0.00144
Si9 -0.00481 -0.00291 -0.00012
Si10 -0.00040 0.00043 -0.00061
Si11 -0.00016 0.00022 -0.00075
Si12 -0.00061 0.00012 0.00083
Se1 0.00052 0.00017 0.00075
Se2 -0.00142 0.00102 -0.00013
Se3 -0.00037 -0.00053 -0.00136
Se4 -0.03185 -0.03501 0.03868
Se5 -0.00147 -0.00048 0.00294
Se6 -0.00005 -0.00008 -0.00071
Se7 0.00045 0.00020 0.00053
Se8 -0.00023 0.00087 -0.00238
Se9 -0.00170 0.00363 -0.00032
Se10 0.00188 -0.00120 -0.00028
Se11 -0.00084 -0.00067 0.00094
Se12 -0.00065 0.00033 0.00160
Se13 -0.00234 0.00146 -0.00108
Se14 -0.00037 0.00010 0.00247
Se15 -0.00056 -0.00065 0.00037
Se16 -0.04437 -0.03597 -0.02812
Se17 -0.00054 0.00057 -0.00103
Se18 0.03039 -0.03765 -0.04133
Se19 0.00046 0.00036 0.00108
Se20 0.00011 0.00007 -0.00074
Se21 -0.00132 -0.00057 -0.00173
Se22 -0.00013 -0.00091 0.00103
Se23 0.00039 0.00057 0.00098
Se24 0.04954 -0.04671 0.03691
Se25 -0.00081 0.00218 -0.00165
Se26 -0.00122 -0.00036 0.00077
Se27 0.00271 0.00082 0.00056
Se28 0.00164 -0.00004 -0.00039
Se29 -0.00198 0.00000 -0.00030
Se30 0.00031 0.00243 0.00099
Se31 -0.00006 -0.00007 -0.00156
Se32 0.00122 -0.00016 -0.00027
Se33 0.00108 0.00254 0.00032
Se34 0.00090 0.00040 0.00070
Se35 0.00165 0.00050 -0.00325
Se36 0.00179 -0.00060 0.00185
Sn1 -0.00130 0.00010 -0.00056
Sn2 -0.00011 -0.00025 0.00031
Sn3 0.00092 0.00024 -0.00019
Sn4 -0.00786 -0.00973 0.00894
Sn5 0.00078 0.00030 0.00109
Sn6 0.00910 -0.01071 -0.01218
Sn7 0.01025 -0.00832 0.00820
Sn8 0.00062 0.00039 -0.00103

Si6 moved by 0.00000 0.01500 0.00000
O1 0.00037 0.00153 -0.00016
O2 -0.00181 -0.00086 -0.00143
O3 -0.00046 0.00167 0.00010
O4 0.00141 -0.00120 -0.00031
Si1 -0.00001 0.00208 -0.00290
Si2 0.00021 0.00001 -0.00109
Si3 -0.00109 -0.00131 0.00003
Si4 0.00992 0.01167 0.00965
Si5 0.00024 0.00200 0.00275
Si6 0.00525 -0.18926 0.00188
Si7 0.00131 -0.00016 -0.00068
Si8 -0.00419 0.00279 0.00073
Si9 0.00441 0.00345 -0.00049
Si10 0.00049 -0.00059 0.00069
Si11 -0.00040 0.00014 0.00104
Si12 -0.00126 -0.00003 0.00121
Se1 -0.00029 0.00042 0.00220
Se2 -0.00020 -0.00025 -0.00131
Se3 0.00047 -0.00079 0.00002
Se4 0.03011 0.03445 -0.03981
Se5 0.00142 0.00032 0.00005
Se6 -0.00006 0.00022 -0.00077
Se7 0.00057 0.00006 0.00003
Se8 -0.00099 -0.00137 0.00265
Se9 0.00073 -0.00325 -0.00069
Se10 0.00045 0.00005 -0.00093
Se11 -0.00096 -0.00010 0.00189
Se12 0.00120 -0.00019 0.00008
Se13 0.00191 -0.00047 -0.00069
Se14 0.00074 -0.00130 -0.00338
Se15 -0.00091 -0.00045 0.00136
Se16 0.04343 0.03612 0.02934
Se17 -0.00040 0.00039 -0.00125
Se18 -0.03018 0.03752 0.04260
Se19 0.00058 0.00070 0.00123
Se20 -0.00047 0.00046 -0.00109
Se21 0.00272 -0.00051 -0.00003
Se22 0.00022 -0.00044 0.00010
Se23 0.00015 0.00041 0.00091
Se24 -0.04809 0.04602 -0.03719
Se25 0.00248 -0.00305 -0.00126
Se26 -0.00107 -0.00064 0.00001
Se27 -0.00184 -0.00071 0.00066
Se28 -0.00068 -0.00038 0.00000
Se29 0.00023 0.00009 -0.00021
Se30 -0.00020 -0.00216 0.00058
Se31 0.00003 -0.00007 -0.00142
Se32 0.00128 -0.00034 -0.00012
Se33 -0.00132 -0.00368 0.00111
Se34 0.00106 0.00050 0.00053
Se35 -0.00168 0.00008 0.00033
Se36 -0.00272 -0.00024 -0.00149
Sn1 0.00019 0.00083 0.00230
Sn2 -0.00006 0.00003 0.00002
Sn3 -0.00107 0.00026 0.00045
Sn4 0.00730 0.00992 -0.00835
Sn5 -0.00019 -0.00020 -0.00190
Sn6 -0.00893 0.01102 0.01175
Sn7 -0.00992 0.00821 -0.00876
Sn8 0.00056 0.00058 -0.00058

Si6 moved by -0.01337 0.00681 0.00000
O1 0.00047 0.00154 -0.00052
O2 -0.00100 -0.00021 -0.00133
O3 -0.00058 0.00161 -0.00036
O4 0.00152 -0.00135 -0.00144
Si1 -0.00503 0.00132 -0.00129
Si2 -0.00007 0.00020 -0.00055
Si3 -0.00147 -0.00063 0.00072
Si4 0.02006 0.00773 0.00334
Si5 -0.00376 0.00002 0.00077
Si6 0.23120 -0.08823 0.00336
Si7 0.00161 -0.00037 0.00076
Si8 -0.00342 -0.00236 -0.00008
Si9 -0.00026 0.00499 -0.00164
Si10 0.00047 -0.00098 0.00176
Si11 -0.00007 0.00005 0.00150
Si12 -0.00153 -0.00002 0.00248
Se1 0.00002 0.00123 0.00233
Se2 0.00012 -0.00022 -0.00059
Se3 0.00088 -0.00113 -0.00079
Se4 -0.03658 -0.00750 0.02216
Se5 0.00302 0.00103 -0.00038
Se6 -0.00004 -0.00003 -0.00116
Se7 0.00058 -0.00014 -0.00031
Se8 0.00250 0.00155 -0.00072
Se9 -0.00039 -0.00481 -0.00424
Se10 0.00121 -0.00031 -0.00069
Se11 -0.00085 -0.00020 0.00155
Se12 0.00121 -0.00039 -0.00016
Se13 -0.00079 0.00149 -0.00132
Se14 0.00334 -0.00305 -0.00394
Se15 -0.00079 -0.00042 0.00056
Se16 -0.05227 -0.01958 -0.03391
Se17 -0.00015 0.00038 -0.00139
Se18 -0.05812 0.03875 0.05844
Se19 0.00056 0.00027 0.00121
Se20 -0.00038 0.00067 -0.00105
Se21 -0.00048 -0.00076 -0.00131
Se22 0.00021 -0.00034 -0.00047
Se23 0.00024 0.00048 0.00063
Se24 -0.08619 0.05970 -0.06298
Se25 0.00266 0.00150 0.00018
Se26 -0.00136 -0.00059 0.00002
Se27 -0.00219 -0.00209 0.00001
Se28 0.00167 -0.00119 0.00073
Se29 0.00124 0.00080 0.00070
Se30 -0.00117 0.00128 -0.00170
Se31 0.00007 -0.00017 -0.00167
Se32 0.00103 -0.00035 -0.00055
Se33 0.00056 -0.00477 0.00256
Se34 0.00110 0.00061 0.00028
Se35 0.00197 -0.00061 -0.00203
Se36 -0.00372 -0.00011 -0.00162
Sn1 -0.00172 0.00157 0.00098
Sn2 0.00033 0.00002 0.00102
Sn3 -0.00060 0.00088 0.00149
Sn4 -0.00967 -0.00713 0.00951
Sn5 -0.00094 -0.00057 -0.00147
Sn6 -0.01559 0.01658 0.01816
Sn7 0.01052 0.00365 -0.00571
Sn8 0.00082 0.00069 0.00015

Si6 moved by 0.01337 -0.00681 0.00000
O1 0.00008 0.00098 0.00046
O2 -0.00204 -0.00192 0.00142
O3 0.00000 0.00101 0.00039
O4 0.00150 -0.00084 0.00122
Si1 0.00552 -0.00080 0.00203
Si2 0.00037 0.00028 -0.00169
Si3 -0.00090 0.00021 -0.00071
Si4 -0.02004 -0.00731 -0.00356
Si5 0.00556 -0.00003 -0.00264
Si6 -0.23454 0.09341 -0.00977
Si7 0.00077 -0.00020 -0.00044
Si8 0.00307 0.00311 0.00224
Si9 -0.00018 -0.00447 0.00105
Si10 -0.00038 0.00083 -0.00168
Si11 -0.00049 0.00030 -0.00119
Si12 -0.00034 0.00011 -0.00044
Se1 0.00021 -0.00064 0.00062
Se2 -0.00176 0.00099 -0.00086
Se3 -0.00078 -0.00020 -0.00055
Se4 0.03371 0.00660 -0.02154
Se5 -0.00306 -0.00118 0.00337
Se6 -0.00007 0.00017 -0.00031
Se7 0.00044 0.00040 0.00086
Se8 -0.00369 -0.00203 0.00096
Se9 -0.00059 0.00514 0.00321
Se10 0.00113 -0.00083 -0.00052
Se11 -0.00096 -0.00057 0.00129
Se12 -0.00067 0.00053 0.00184
Se13 0.00038 -0.00049 -0.00044
Se14 -0.00302 0.00188 0.00307
Se15 -0.00068 -0.00068 0.00116
Se16 0.05180 0.01868 0.03506
Se17 -0.00079 0.00057 -0.00088
Se18 0.05844 -0.03813 -0.05620
Se19 0.00048 0.00077 0.00109
Se20 0.00002 -0.00014 -0.00079
Se21 0.00187 -0.00032 -0.00049
Se22 -0.00012 -0.00101 0.00160
Se23 0.00030 0.00050 0.00125
Se24 0.09129 -0.06415 0.06563
Se25 -0.00100 -0.00238 -0.00308
Se26 -0.00093 -0.00041 0.00075
Se27 0.00305 0.00216 0.00119
Se28 -0.00069 0.00077 -0.00111
Se29 -0.00299 -0.00071 -0.00121
Se30 0.00129 -0.00103 0.00328
Se31 -0.00009 0.00002 -0.00132
Se32 0.00148 -0.00014 0.00015
Se33 -0.00078 0.00363 -0.00114
Se34 0.00086 0.00029 0.00094
Se35 -0.00201 0.00119 -0.00090
Se36 0.00276 -0.00074 0.00197
Sn1 0.00062 -0.00065 0.00076
Sn2 -0.00051 -0.00024 -0.00069
Sn3 0.00045 -0.00038 -0.00122
Sn4 0.00914 0.00737 -0.00893
Sn5 0.00152 0.00065 0.00065
Sn6 0.01586 -0.01639 -0.01868
Sn7 -0.01023 -0.00382 0.00520
Sn8 0.00036 0.00028 -0.00176

Si6 moved by 0.00008 0.00000 -0.01500
O1 -0.00006 0.00136 0.00095
O2 -0.00161 -0.00221 0.00104
O3 -0.00083 0.00172 0.00144
O4 0.00148 -0.00019 0.00224
Si1 0.00006 -0.00365 0.00125
Si2 0.00071 0.00023 -0.00231
Si3 -0.00009 -0.00079 -0.00187
Si4 -0.01951 -0.01345 -0.01418
Si5 0.00010 0.00322 -0.00025
Si6 0.00475 -0.00467 0.25180
Si7 0.00276 -0.00087 -0.00389
Si8 -0.00155 0.00056 -0.00279
Si9 -0.00188 -0.00015 -0.00420
Si10 0.00024 -0.00035 -0.00272
Si11 0.00078 0.00108 -0.00319
Si12 -0.00012 0.00009 -0.00156
Se1 -0.00095 0.00072 0.00277
Se2 -0.00117 -0.00030 0.00014
Se3 -0.00039 -0.00008 -0.00030
Se4 0.05095 0.03831 -0.07390
Se5 0.00072 0.00044 0.00013
Se6 -0.00007 0.00019 0.00007
Se7 0.00061 0.00054 0.00137
Se8 0.00016 0.00194 -0.00299
Se9 -0.00051 0.00393 0.00147
Se10 0.00097 0.00019 -0.00037
Se11 -0.00089 -0.00097 0.00170
Se12 -0.00081 0.00023 0.00136
Se13 0.00333 -0.00238 0.00215
Se14 0.00090 -0.00224 -0.00363
Se15 -0.00075 -0.00083 0.00229
Se16 -0.04667 -0.02353 -0.05082
Se17 -0.00063 0.00051 -0.00050
Se18 0.05017 -0.03758 -0.07253
Se19 0.00036 0.00112 0.00197
Se20 -0.00018 -0.00035 -0.00033
Se21 0.00290 0.00059 0.00175
Se22 -0.00010 -0.00126 0.00219
Se23 0.00028 0.00056 0.00153
Se24 -0.04542 0.03025 -0.05466
Se25 0.00428 0.00153 -0.00225
Se26 -0.00112 -0.00133 0.00172
Se27 0.00378 0.00324 0.00333
Se28 0.00004 0.00022 -0.00046
Se29 -0.00128 -0.00021 -0.00052
Se30 0.00062 -0.00282 0.00194
Se31 -0.00031 0.00010 -0.00080
Se32 0.00125 0.00023 0.00107
Se33 0.00390 -0.00325 -0.00061
Se34 0.00090 0.00010 0.00117
Se35 0.00125 -0.00022 -0.00321
Se36 0.00279 -0.00100 0.00368
Sn1 -0.00006 -0.00091 -0.00033
Sn2 -0.00101 -0.00021 -0.00194
Sn3 0.00053 0.00022 -0.00216
Sn4 0.00097 -0.00153 0.01726
Sn5 0.00070 0.00158 -0.00151
Sn6 0.00214 0.00070 0.01746
Sn7 -0.01707 0.01072 -0.01363
Sn8 -0.00033 0.00090 -0.00287

Si6 moved by -0.00008 0.00000 0.01500
O1 0.00060 0.00116 -0.00101
O2 -0.00143 0.00008 -0.00096
O3 0.00025 0.00090 -0.00141
O4 0.00154 -0.00200 -0.00246
Si1 0.00044 0.00416 -0.00051
Si2 -0.00042 0.00025 0.00006
Si3 -0.00229 0.00037 0.00188
Si4 0.01950 0.01389 0.01417
Si5 0.00169 -0.00323 -0.00161
Si6 -0.00448 0.00008 -0.25232
Si7 -0.00037 0.00030 0.00419
Si8 0.00122 0.00018 0.00494
Si9 0.00144 0.00067 0.00361
Si10 -0.00015 0.00020 0.00280
Si11 -0.00133 -0.00071 0.00349
Si12 -0.00175 0.00001 0.00360
Se1 0.00118 -0.00013 0.00018
Se2 -0.00046 0.00108 -0.00160
Se3 0.00048 -0.00124 -0.00104
Se4 -0.05075 -0.03627 0.07056
Se5 -0.00077 -0.00060 0.00286
Se6 -0.00004 -0.00005 -0.00154
Se7 0.00041 -0.00028 -0.00081
Se8 -0.00136 -0.00243 0.00326
Se9 -0.00045 -0.00353 -0.00246
Se10 0.00137 -0.00134 -0.00084
Se11 -0.00092 0.00019 0.00113
Se12 0.00135 -0.00010 0.00033
Se13 -0.00373 0.00334 -0.00387
Se14 -0.00055 0.00105 0.00273
Se15 -0.00072 -0.00028 -0.00057
Se16 0.04611 0.02341 0.05275
Se17 -0.00031 0.00044 -0.00178
Se18 -0.05163 0.04012 0.07589
Se19 0.00068 -0.00007 0.00033
Se20 -0.00017 0.00088 -0.00151
Se21 -0.00148 -0.00168 -0.00355
Se22 0.00018 -0.00009 -0.00105
Se23 0.00026 0.00042 0.00035
Se24 0.04586 -0.03088 0.05322
Se25 -0.00261 -0.00239 -0.00066
Se26 -0.00117 0.00034 -0.00094
Se27 -0.00296 -0.00320 -0.00218
Se28 0.00092 -0.00063 0.00005
Se29 -0.00047 0.00030 0.00001
Se30 -0.00051 0.00309 -0.00038
Se31 0.00029 -0.00024 -0.00219
Se32 0.00125 -0.00072 -0.00146
Se33 -0.00414 0.00213 0.00204
Se34 0.00106 0.00080 0.00005
Se35 -0.00128 0.00080 0.00029
Se36 -0.00374 0.00017 -0.00330
Sn1 -0.00105 0.00184 0.00208
Sn2 0.00083 -0.00001 0.00226
Sn3 -0.00067 0.00027 0.00242
Sn4 -0.00145 0.00170 -0.01662
Sn5 -0.00011 -0.00148 0.00070
Sn6 -0.00209 -0.00035 -0.01792
Sn7 0.01732 -0.01075 0.01302
Sn8 0.00151 0.00008 0.00126

Si10 moved by -0.01337 0.00681 0.00000
O1 -0.10500 -0.03395 0.05103
O2 -0.13271 0.11436 -0.12229
O3 -0.21028 0.16146 0.13224
O4 -0.05753 -0.00432 -0.03037
Si1 0.00058 0.00019 -0.00022
Si2 -0.00099 0.00118 -0.00171
Si3 -0.03377 -0.02518 0.00034
Si4 0.00016 0.00020 -0.00061
Si5 0.00347 0.03822 -0.04444
Si6 0.00084 -0.00046 0.00015
Si7 -0.07620 0.06069 0.00181
Si8 -0.00183 -0.00143 0.00202
Si9 0.00004 0.00041 -0.00102
Si10 0.59048 -0.29875 -0.01023
Si11 -0.00039 0.00034 0.00018
Si12 0.00394 0.00014 0.00027
Se1 0.00017 0.00035 0.00172
Se2 0.00313 -0.00322 0.00096
Se3 -0.00016 -0.00043 0.00006
Se4 -0.00203 -0.00063 -0.00026
Se5 0.00134 0.00069 0.00057
Se6 -0.00137 0.00276 0.00071
Se7 0.00131 -0.00092 0.00096
Se8 -0.00057 -0.00037 0.00016
Se9 -0.00062 0.00022 -0.00038
Se10 0.00658 0.00401 0.00033
Se11 -0.00044 -0.00056 0.00150
Se12 0.00004 -0.00026 0.00095
Se13 -0.00057 0.00000 -0.00099
Se14 -0.00047 -0.00133 0.00882
Se15 0.00139 0.00239 -0.00068
Se16 0.00015 0.00044 0.00140
Se17 0.00482 -0.00028 -0.00195
Se18 0.00033 -0.00018 -0.00011
Se19 0.01260 0.00105 -0.00053
Se20 -0.00012 0.00015 -0.00067
Se21 0.00377 -0.00880 -0.00575
Se22 -0.00081 -0.00032 0.00284
Se23 0.00078 0.00076 0.00080
Se24 -0.00046 0.00064 -0.00043
Se25 0.00151 -0.00023 -0.00162
Se26 0.00819 -0.00926 0.00435
Se27 0.00024 -0.00005 0.00084
Se28 0.00051 -0.00012 0.00003
Se29 -0.00028 0.00102 -0.00165
Se30 -0.00448 -0.00658 0.00599
Se31 0.00019 -0.00068 -0.00210
Se32 0.00146 -0.00041 -0.00086
Se33 -0.00008 -0.00063 0.00140
Se34 0.00178 -0.00146 0.00156
Se35 0.00010 0.00021 -0.00132
Se36 -0.00056 -0.00051 0.00056
Sn1 -0.00866 0.00031 0.00961
Sn2 -0.00088 -0.00082 0.00120
Sn3 0.00022 0.00036 -0.00138
Sn4 -0.00060 0.00011 0.00017
Sn5 -0.00009 -0.00002 -0.00072
Sn6 -0.00261 -0.00147 -0.00221
Sn7 0.00389 0.00602 -0.00159
Sn8 -0.00947 0.00496 0.00057

Si10 moved by 0.01337 -0.00681 0.00000
O1 0.10575 0.03873 -0.05220
O2 0.13460 -0.12474 0.13435
O3 0.19103 -0.14245 -0.11766
O4 0.06218 0.00327 0.03202
Si1 -0.00009 0.00035 0.00095
Si2 0.00129 -0.00072 -0.00055
Si3 0.03130 0.02502 -0.00038
Si4 -0.00013 0.00015 0.00041
Si5 -0.00166 -0.03848 0.04306
Si6 -0.00029 0.00079 -0.00045
Si7 0.07787 -0.06050 -0.00090
Si8 0.00150 0.00214 0.00014
Si9 -0.00048 0.00009 0.00042
Si10 -0.57776 0.28623 -0.01805
Si11 -0.00015 0.00001 0.00009
Si12 -0.00587 0.00008 0.00183
Se1 0.00006 0.00024 0.00124
Se2 -0.00473 0.00397 -0.00240
Se3 0.00025 -0.00089 -0.00139
Se4 -0.00048 -0.00023 0.00056
Se5 -0.00138 -0.00085 0.00242
Se6 0.00125 -0.00259 -0.00213
Se7 -0.00030 0.00119 -0.00039
Se8 -0.00065 -0.00013 0.00012
Se9 -0.00037 0.00010 -0.00067
Se10 -0.00422 -0.00515 -0.00152
Se11 -0.00136 -0.00021 0.00134
Se12 0.00050 0.00038 0.00076
Se13 0.00015 0.00100 -0.00079
Se14 0.00083 0.00016 -0.00969
Se15 -0.00281 -0.00345 0.00238
Se16 0.00034 -0.00006 0.00051
Se17 -0.00578 0.00120 -0.00030
Se18 0.00065 -0.00038 -0.00028
Se19 -0.01150 -0.00003 0.00279
Se20 -0.00023 0.00038 -0.00116
Se21 -0.00244 0.00779 0.00400
Se22 0.00090 -0.00104 -0.00177
Se23 -0.00024 0.00023 0.00109
Se24 -0.00018 -0.00057 -0.00105
Se25 0.00022 -0.00059 -0.00129
Se26 -0.01037 0.00814 -0.00353
Se27 0.00063 0.00014 0.00037
Se28 0.00045 -0.00029 -0.00042
Se29 -0.00145 -0.00090 0.00112
Se30 0.00460 0.00686 -0.00442
Se31 -0.00021 0.00054 -0.00089
Se32 0.00103 -0.00008 0.00049
Se33 -0.00020 -0.00047 0.00003
Se34 0.00016 0.00232 -0.00036
Se35 -0.00014 0.00037 -0.00161
Se36 -0.00038 -0.00032 -0.00016
Sn1 0.00750 0.00060 -0.00781
Sn2 0.00075 0.00056 -0.00090
Sn3 -0.00033 0.00013 0.00164
Sn4 0.00012 0.00009 0.00047
Sn5 0.00066 0.00012 -0.00010
Sn6 0.00266 0.00183 0.00176
Sn7 -0.00367 -0.00616 0.00111
Sn8 0.01062 -0.00394 -0.00223

Si10 moved by 0.00008 0.00000 -0.01500
O1 0.09055 0.07174 -0.11085
O2 -0.09688 0.10033 -0.17109
O3 0.08574 -0.06574 -0.11013
O4 -0.10236 -0.11312 -0.18081
Si1 0.00165 0.00038 -0.00273
Si2 -0.00017 0.00166 -0.00278
Si3 0.02296 0.02038 0.00899
Si4 -0.00071 0.00017 -0.00319
Si5 -0.00153 0.04843 -0.05579
Si6 0.00187 -0.00048 -0.00290
Si7 0.02520 -0.02077 0.00915
Si8 -0.00045 -0.00104 -0.00058
Si9 0.00118 0.00014 -0.00339
Si10 0.00103 0.00762 0.65461
Si11 0.00132 0.00083 -0.00261
Si12 -0.00371 -0.04902 -0.05410
Se1 -0.00017 0.00030 0.00264
Se2 0.00255 -0.00603 0.00122
Se3 0.00050 -0.00027 0.00138
Se4 -0.00172 -0.00073 0.00193
Se5 0.00067 0.00118 0.00189
Se6 -0.00362 0.00686 0.00604
Se7 0.00116 0.00052 -0.00039
Se8 -0.00059 -0.00101 0.00193
Se9 -0.00087 0.00032 0.00077
Se10 -0.00307 -0.00760 -0.00551
Se11 -0.00061 -0.00107 0.00315
Se12 0.00020 -0.00056 0.00186
Se13 -0.00045 0.00064 -0.00038
Se14 0.00186 -0.00075 0.00794
Se15 -0.00275 -0.00125 0.00120
Se16 -0.00014 0.00012 0.00172
Se17 -0.00594 0.00028 -0.00360
Se18 0.00055 0.00040 0.00166
Se19 -0.00499 0.00071 -0.00134
Se20 -0.00056 0.00034 -0.00015
Se21 -0.00134 0.00018 -0.00054
Se22 0.00175 -0.00048 0.00900
Se23 0.00004 0.00034 0.00144
Se24 -0.00040 0.00064 0.00027
Se25 0.00115 0.00027 0.00028
Se26 -0.00535 0.00650 -0.00452
Se27 0.00006 -0.00012 0.00190
Se28 0.00050 0.00056 0.00160
Se29 -0.00023 -0.00035 -0.00092
Se30 -0.00350 -0.00660 0.00753
Se31 0.00069 -0.00135 -0.00109
Se32 0.00078 0.00005 0.00159
Se33 0.00030 -0.00094 0.00276
Se34 0.00429 0.00681 0.00249
Se35 -0.00031 0.00028 -0.00030
Se36 -0.00041 -0.00109 0.00205
Sn1 0.00208 0.00552 0.00460
Sn2 0.00020 -0.00097 -0.00513
Sn3 -0.00509 0.00271 -0.00479
Sn4 -0.00106 0.00047 -0.00274
Sn5 -0.00053 -0.00032 -0.00347
Sn6 -0.00495 -0.00225 -0.00512
Sn7 0.00038 0.00078 -0.00554
Sn8 0.00323 -0.00454 0.00292

Se1 moved by 0.00000 -0.01500 0.00000
O1 0.00018 0.00120 -0.00002
O2 -0.00156 -0.00109 0.00005
O3 -0.00033 0.00136 0.00000
O4 0.00155 -0.00113 -0.00020
Si1 -0.04094 -0.03702 -0.02478
Si2 0.00294 0.00287 -0.00452
Si3 -0.00102 -0.00013 -0.00016
Si4 0.00040 0.00057 -0.00056
Si5 0.00098 0.00005 -0.00083
Si6 0.00127 0.00003 0.00026
Si7 0.00115 -0.00043 0.00019
Si8 -0.00052 0.00067 0.00135
Si9 -0.00199 0.00149 0.00245
Si10 0.00012 -0.00004 0.00004
Si11 0.00062 0.00038 0.00067
Si12 -0.00112 -0.00009 0.00153
Se1 0.07328 0.08061 -0.00762
Se2 -0.00082 0.00039 -0.00071
Se3 -0.00927 -0.00701 -0.00772
Se4 -0.00140 -0.00033 -0.00021
Se5 0.00007 -0.00009 0.00146
Se6 -0.00021 0.00024 -0.00074
Se7 0.00043 0.00013 0.00100
Se8 -0.00726 -0.00586 0.00307
Se9 0.00021 0.00184 0.00034
Se10 0.00116 -0.00058 -0.00059
Se11 -0.00479 -0.00404 0.00738
Se12 -0.00013 -0.00039 0.00066
Se13 -0.00031 0.00083 -0.00092
Se14 0.00018 -0.00062 -0.00064
Se15 -0.00081 -0.00060 0.00111
Se16 0.00010 0.00001 0.00103
Se17 -0.00039 0.00048 -0.00106
Se18 0.00211 -0.00192 -0.00140
Se19 0.00059 0.00053 0.00117
Se20 -0.00015 0.00136 -0.00133
Se21 0.00063 -0.00049 -0.00080
Se22 -0.00040 -0.00084 -0.00016
Se23 0.00006 0.00034 0.00138
Se24 -0.00055 -0.00031 -0.00092
Se25 0.00187 -0.00144 0.00077
Se26 -0.00114 -0.00061 0.00012
Se27 0.00046 -0.00022 0.00008
Se28 -0.00223 -0.00392 0.00024
Se29 -0.00079 0.00000 -0.00030
Se30 -0.00013 0.00004 0.00088
Se31 0.00074 -0.00355 -0.00106
Se32 0.00087 -0.00021 -0.00035
Se33 -0.00078 -0.00226 -0.00213
Se34 0.00115 0.00050 0.00051
Se35 0.00080 -0.00047 -0.00191
Se36 0.00000 -0.00109 0.00020
Sn1 -0.00062 0.00046 0.00088
Sn2 0.00015 -0.00029 -0.00037
Sn3 0.00371 0.00396 0.00090
Sn4 -0.00269 0.00059 -0.00087
Sn5 -0.01618 -0.02400 0.03420
Sn6 0.00003 0.00028 0.00018
Sn7 0.00064 -0.00051 -0.00028
Sn8 0.00007 0.00036 -0.00100

Se1 moved by 0.00000 0.01500 0.00000
O1 0.00037 0.00132 -0.00004
O2 -0.00148 -0.00105 0.00004
O3 -0.00025 0.00126 0.00003
O4 0.00147 -0.00105 -0.00001
Si1 0.04302 0.03777 0.02626
Si2 -0.00262 -0.00238 0.00227
Si3 -0.00135 -0.00029 0.00016
Si4 -0.00034 -0.00022 0.00034
Si5 0.00081 -0.00004 -0.00102
Si6 -0.00071 0.00029 -0.00060
Si7 0.00124 -0.00014 0.00012
Si8 0.00019 0.00004 0.00080
Si9 0.00152 -0.00100 -0.00299
Si10 -0.00003 -0.00010 0.00003
Si11 -0.00119 -0.00004 -0.00036
Si12 -0.00074 0.00019 0.00050
Se1 -0.07409 -0.08023 0.00877
Se2 -0.00081 0.00037 -0.00074
Se3 0.00944 0.00572 0.00648
Se4 -0.00111 -0.00052 0.00050
Se5 -0.00010 -0.00007 0.00154
Se6 0.00010 -0.00010 -0.00074
Se7 0.00058 0.00013 -0.00044
Se8 0.00619 0.00547 -0.00284
Se9 -0.00125 -0.00154 -0.00142
Se10 0.00118 -0.00056 -0.00062
Se11 0.00299 0.00321 -0.00445
Se12 0.00069 0.00052 0.00104
Se13 -0.00011 0.00016 -0.00084
Se14 0.00020 -0.00057 -0.00026
Se15 -0.00066 -0.00050 0.00062
Se16 0.00040 0.00037 0.00088
Se17 -0.00056 0.00048 -0.00121
Se18 -0.00111 0.00135 0.00101
Se19 0.00044 0.00052 0.00113
Se20 -0.00020 -0.00083 -0.00050
Se21 0.00078 -0.00058 -0.00100
Se22 0.00050 -0.00051 0.00130
Se23 0.00047 0.00064 0.00051
Se24 -0.00010 0.00037 -0.00055
Se25 -0.00017 0.00064 -0.00371
Se26 -0.00115 -0.00039 0.00066
Se27 0.00040 0.00030 0.00113
Se28 0.00309 0.00341 -0.00065
Se29 -0.00096 0.00010 -0.00020
Se30 0.00025 0.00019 0.00072
Se31 -0.00076 0.00341 -0.00191
Se32 0.00163 -0.00029 -0.00005
Se33 0.00048 0.00113 0.00350
Se34 0.00081 0.00040 0.00072
Se35 -0.00084 0.00104 -0.00103
Se36 -0.00095 0.00028 0.00019
Sn1 -0.00048 0.00046 0.00085
Sn2 -0.00033 0.00007 0.00068
Sn3 -0.00385 -0.00347 -0.00061
Sn4 0.00222 -0.00034 0.00152
Sn5 0.01611 0.02414 -0.03408
Sn6 0.00003 0.00010 -0.00063
Sn7 -0.00041 0.00039 -0.00019
Sn8 0.00111 0.00061 -0.00062

Se1 moved by -0.01337 0.00681 0.00000
O1 0.00018 0.00119 0.00012
O2 -0.00151 -0.00116 0.00023
O3 -0.00034 0.00131 0.00012
O4 0.00146 -0.00099 0.00005
Si1 -0.05387 -0.02207 -0.03006
Si2 -0.00141 -0.00018 0.00009
Si3 -0.00100 0.00000 -0.00049
Si4 0.00375 -0.00225 -0.00266
Si5 0.00094 0.00000 -0.00110
Si6 -0.00008 0.00058 -0.00129
Si7 0.00130 -0.00029 -0.00007
Si8 0.00041 -0.00042 0.00007
Si9 -0.00085 0.00212 0.00112
Si10 0.00010 -0.00002 -0.00022
Si11 0.00207 -0.00140 0.00106
Si12 -0.00082 -0.00005 0.00065
Se1 0.08359 0.02874 0.02528
Se2 -0.00076 0.00039 -0.00068
Se3 0.00127 -0.00085 -0.00076
Se4 -0.00136 -0.00069 0.00037
Se5 -0.00008 0.00016 0.00161
Se6 -0.00004 0.00008 -0.00072
Se7 0.00061 0.00008 0.00000
Se8 -0.00215 -0.00343 0.00129
Se9 -0.01319 -0.00123 -0.00466
Se10 0.00115 -0.00050 -0.00041
Se11 0.00128 0.00147 -0.00157
Se12 -0.00004 0.00022 0.00099
Se13 -0.00052 0.00046 -0.00029
Se14 0.00005 -0.00049 -0.00044
Se15 -0.00070 -0.00039 0.00138
Se16 0.00038 0.00007 0.00112
Se17 -0.00047 0.00044 -0.00108
Se18 -0.00308 0.00308 0.00276
Se19 0.00053 0.00052 0.00126
Se20 -0.00301 -0.00008 0.00165
Se21 0.00073 -0.00051 -0.00070
Se22 0.00023 -0.00063 0.00082
Se23 0.00048 0.00058 0.00064
Se24 -0.00099 0.00032 0.00023
Se25 0.00079 -0.00001 -0.00203
Se26 -0.00112 -0.00055 0.00052
Se27 -0.00025 -0.00025 0.00069
Se28 -0.00168 -0.00406 -0.00008
Se29 -0.00097 0.00007 0.00007
Se30 0.00008 0.00011 0.00083
Se31 -0.00050 0.00109 -0.00194
Se32 0.00079 0.00053 0.00002
Se33 -0.00085 -0.00106 -0.00062
Se34 0.00089 0.00043 0.00077
Se35 0.00025 -0.00010 -0.00187
Se36 -0.00394 0.00238 -0.00029
Sn1 -0.00077 0.00049 0.00055
Sn2 -0.00012 -0.00072 0.00031
Sn3 0.00043 -0.00028 0.00025
Sn4 -0.00048 0.00163 0.00101
Sn5 -0.00798 -0.00365 0.00806
Sn6 0.00079 -0.00106 -0.00051
Sn7 -0.00014 0.00025 -0.00049
Sn8 0.00054 0.00058 -0.00093

Se1 moved by 0.01337 -0.00681 0.00000
O1 0.00036 0.00132 -0.00019
O2 -0.00153 -0.00098 -0.00015
O3 -0.00024 0.00131 -0.00009
O4 0.00156 -0.00120 -0.00026
Si1 0.05527 0.02400 0.03155
Si2 0.00169 0.00066 -0.00233
Si3 -0.00137 -0.00042 0.00050
Si4 -0.00371 0.00264 0.00253
Si5 0.00084 0.00001 -0.00074
Si6 0.00064 -0.00026 0.00099
Si7 0.00109 -0.00028 0.00038
Si8 -0.00073 0.00112 0.00207
Si9 0.00039 -0.00158 -0.00173
Si10 -0.00001 -0.00012 0.00030
Si11 -0.00260 0.00176 -0.00077
Si12 -0.00104 0.00014 0.00139
Se1 -0.08472 -0.02956 -0.02278
Se2 -0.00086 0.00037 -0.00077
Se3 -0.00127 -0.00053 -0.00064
Se4 -0.00115 -0.00016 -0.00009
Se5 0.00005 -0.00031 0.00139
Se6 -0.00007 0.00006 -0.00076
Se7 0.00041 0.00018 0.00056
Se8 0.00101 0.00298 -0.00102
Se9 0.01240 0.00160 0.00371
Se10 0.00119 -0.00064 -0.00080
Se11 -0.00307 -0.00225 0.00442
Se12 0.00057 -0.00010 0.00071
Se13 0.00010 0.00052 -0.00149
Se14 0.00032 -0.00070 -0.00047
Se15 -0.00077 -0.00071 0.00035
Se16 0.00011 0.00031 0.00079
Se17 -0.00047 0.00052 -0.00120
Se18 0.00416 -0.00376 -0.00324
Se19 0.00050 0.00053 0.00104
Se20 0.00263 0.00062 -0.00343
Se21 0.00068 -0.00057 -0.00109
Se22 -0.00015 -0.00072 0.00032
Se23 0.00006 0.00040 0.00124
Se24 0.00033 -0.00026 -0.00173
Se25 0.00093 -0.00080 -0.00084
Se26 -0.00117 -0.00045 0.00026
Se27 0.00112 0.00033 0.00052
Se28 0.00259 0.00358 -0.00031
Se29 -0.00079 0.00003 -0.00058
Se30 0.00004 0.00012 0.00077
Se31 0.00048 -0.00124 -0.00105
Se32 0.00170 -0.00102 -0.00040
Se33 0.00058 -0.00007 0.00205
Se34 0.00107 0.00047 0.00046
Se35 -0.00029 0.00068 -0.00106
Se36 0.00292 -0.00316 0.00069
Sn1 -0.00033 0.00044 0.00119
Sn2 -0.00006 0.00049 0.00000
Sn3 -0.00053 0.00079 0.00001
Sn4 0.00001 -0.00143 -0.00037
Sn5 0.00882 0.00389 -0.00929
Sn6 -0.00071 0.00142 0.00008
Sn7 0.00038 -0.00036 0.00002
Sn8 0.00064 0.00039 -0.00068

Se1 moved by 0.00008 0.00000 -0.01500
O1 0.00036 0.00125 -0.00047
O2 -0.00160 -0.00065 -0.00079
O3 -0.00022 0.00137 -0.00042
O4 0.00138 -0.00133 -0.00088
Si1 -0.05364 -0.03029 -0.05278
Si2 -0.00274 0.00062 -0.00042
Si3 -0.00157 -0.00015 0.00092
Si4 -0.00029 -0.00034 -0.00257
Si5 0.00065 0.00000 -0.00018
Si6 0.00087 -0.00057 0.00116
Si7 0.00068 -0.00036 0.00123
Si8 -0.00115 0.00122 0.00170
Si9 -0.00070 0.00066 0.00214
Si10 0.00026 -0.00018 0.00120
Si11 -0.00183 0.00197 -0.00161
Si12 -0.00089 -0.00005 0.00197
Se1 0.02252 -0.00753 0.15928
Se2 -0.00075 0.00025 -0.00099
Se3 -0.00918 -0.00793 -0.00613
Se4 -0.00124 -0.00011 -0.00022
Se5 0.00016 -0.00023 0.00114
Se6 -0.00008 0.00009 -0.00085
Se7 0.00070 -0.00020 -0.00001
Se8 0.00792 0.00910 -0.00162
Se9 -0.00477 -0.00060 0.00004
Se10 0.00120 -0.00080 -0.00108
Se11 0.00284 0.00170 -0.00130
Se12 -0.00024 -0.00054 0.00080
Se13 0.00035 0.00034 -0.00122
Se14 0.00016 -0.00084 -0.00085
Se15 -0.00080 -0.00066 0.00034
Se16 0.00011 0.00060 0.00082
Se17 -0.00034 0.00040 -0.00135
Se18 0.00179 -0.00108 -0.00077
Se19 0.00067 0.00060 0.00083
Se20 0.00270 0.00066 -0.00284
Se21 0.00073 -0.00074 -0.00157
Se22 -0.00012 -0.00061 0.00019
Se23 0.00061 0.00058 0.00071
Se24 0.00061 0.00041 -0.00182
Se25 -0.00030 0.00100 -0.00583
Se26 -0.00115 -0.00041 -0.00029
Se27 0.00053 -0.00026 0.00086
Se28 -0.00299 -0.00385 0.00089
Se29 -0.00063 0.00025 -0.00095
Se30 0.00010 0.00018 0.00047
Se31 -0.00016 -0.00047 -0.00261
Se32 0.00160 -0.00071 0.00012
Se33 -0.00099 -0.00194 -0.00138
Se34 0.00109 0.00065 0.00032
Se35 -0.00070 0.00073 -0.00229
Se36 0.00031 -0.00134 0.00115
Sn1 -0.00038 0.00048 0.00186
Sn2 -0.00007 0.00003 0.00066
Sn3 0.00347 0.00065 -0.00065
Sn4 0.00252 -0.00197 0.00281
Sn5 0.03200 0.04011 -0.08793
Sn6 -0.00052 0.00047 0.00062
Sn7 0.00041 -0.00019 0.00031
Sn8 0.00073 0.00058 0.00011

Se1 moved by -0.00008 0.00000 0.01500
O1 0.00018 0.00127 0.00041
O2 -0.00145 -0.00149 0.00088
O3 -0.00037 0.00125 0.00045
O4 0.00164 -0.00085 0.00067
Si1 0.05543 0.03155 0.05343
Si2 0.00309 -0.00014 -0.00184
Si3 -0.00081 -0.00027 -0.00092
Si4 0.00034 0.00066 0.00236
Si5 0.00113 0.00001 -0.00167
Si6 -0.00032 0.00089 -0.00145
Si7 0.00170 -0.00021 -0.00092
Si8 0.00082 -0.00048 0.00043
Si9 0.00026 -0.00016 -0.00274
Si10 -0.00017 0.00004 -0.00113
Si11 0.00130 -0.00163 0.00192
Si12 -0.00098 0.00015 0.00007
Se1 -0.02156 0.00972 -0.15961
Se2 -0.00088 0.00051 -0.00046
Se3 0.00940 0.00676 0.00490
Se4 -0.00126 -0.00074 0.00051
Se5 -0.00019 0.00006 0.00186
Se6 -0.00003 0.00005 -0.00063
Se7 0.00032 0.00046 0.00056
Se8 -0.00911 -0.00956 0.00191
Se9 0.00378 0.00093 -0.00112
Se10 0.00114 -0.00034 -0.00013
Se11 -0.00467 -0.00260 0.00428
Se12 0.00080 0.00067 0.00089
Se13 -0.00075 0.00063 -0.00056
Se14 0.00021 -0.00035 -0.00005
Se15 -0.00067 -0.00045 0.00140
Se16 0.00038 -0.00022 0.00109
Se17 -0.00060 0.00056 -0.00093
Se18 -0.00080 0.00053 0.00039
Se19 0.00037 0.00045 0.00148
Se20 -0.00313 -0.00012 0.00109
Se21 0.00068 -0.00033 -0.00023
Se22 0.00021 -0.00073 0.00094
Se23 -0.00007 0.00040 0.00118
Se24 -0.00125 -0.00034 0.00033
Se25 0.00199 -0.00177 0.00283
Se26 -0.00114 -0.00059 0.00107
Se27 0.00034 0.00037 0.00036
Se28 0.00394 0.00345 -0.00128
Se29 -0.00111 -0.00015 0.00044
Se30 0.00002 0.00005 0.00113
Se31 0.00014 0.00032 -0.00034
Se32 0.00090 0.00022 -0.00051
Se33 0.00069 0.00082 0.00278
Se34 0.00087 0.00025 0.00090
Se35 0.00067 -0.00016 -0.00064
Se36 -0.00124 0.00052 -0.00076
Sn1 -0.00072 0.00045 -0.00012
Sn2 -0.00010 -0.00025 -0.00034
Sn3 -0.00363 -0.00010 0.00094
Sn4 -0.00300 0.00219 -0.00216
Sn5 -0.03351 -0.04247 0.09026
Sn6 0.00056 -0.00010 -0.00108
Sn7 -0.00018 0.00007 -0.00081
Sn8 0.00044 0.00039 -0.00172

Se2 moved by 0.00000 -0.01500 0.00000
O1 -0.00178 -0.00370 -0.00023
O2 0.00932 -0.01018 0.01276
O3 0.00138 -0.00074 0.00058
O4 0.00208 -0.00080 0.00197
Si1 0.00009 0.00017 0.00065
Si2 0.00009 0.00018 -0.00081
Si3 -0.00530 0.00338 0.00310
Si4 -0.00017 -0.00002 0.00024
Si5 0.02858 -0.02585 0.00940
Si6 -0.00010 0.00079 -0.00083
Si7 0.00013 0.00026 -0.00038
Si8 0.00243 0.00200 -0.00009
Si9 -0.00061 0.00014 0.00032
Si10 -0.00090 0.00599 -0.00638
Si11 -0.00043 0.00013 0.00049
Si12 -0.00086 -0.00065 0.00052
Se1 0.00013 0.00030 0.00135
Se2 -0.07361 0.09991 0.03713
Se3 0.00005 -0.00073 -0.00091
Se4 -0.00159 -0.00126 0.00133
Se5 -0.00258 -0.00349 0.00085
Se6 -0.00030 0.00013 -0.00063
Se7 0.00047 0.00009 0.00001
Se8 -0.00064 -0.00012 0.00008
Se9 -0.00041 0.00016 -0.00066
Se10 0.00595 -0.00715 -0.00732
Se11 -0.00094 -0.00030 0.00122
Se12 0.00031 0.00007 0.00073
Se13 -0.00016 0.00031 -0.00042
Se14 0.01131 -0.00814 -0.00717
Se15 -0.00022 -0.00040 -0.00009
Se16 0.00045 -0.00047 0.00077
Se17 0.00006 0.00026 -0.00172
Se18 0.00060 -0.00034 -0.00005
Se19 0.00064 0.00094 0.00173
Se20 -0.00013 0.00027 -0.00101
Se21 -0.00023 -0.00063 -0.00026
Se22 0.00000 -0.00060 0.00052
Se23 0.00025 0.00053 0.00086
Se24 -0.00009 -0.00061 -0.00098
Se25 0.00029 -0.00076 -0.00086
Se26 -0.00085 -0.00029 0.00031
Se27 0.00058 0.00008 0.00051
Se28 0.00051 -0.00031 -0.00044
Se29 -0.00022 -0.00224 0.00007
Se30 -0.00202 0.00195 -0.00050
Se31 0.00002 -0.00013 -0.00189
Se32 0.00119 -0.00028 -0.00038
Se33 -0.00081 -0.00101 -0.00121
Se34 0.00109 0.00056 0.00064
Se35 -0.00002 0.00034 -0.00167
Se36 -0.00044 -0.00032 -0.00011
Sn1 0.02323 -0.04833 -0.04225
Sn2 0.00041 -0.00058 0.00065
Sn3 -0.00005 0.00042 0.00054
Sn4 -0.00028 -0.00015 0.00026
Sn5 0.00041 0.00010 -0.00004
Sn6 0.00322 0.00114 0.00099
Sn7 -0.00015 -0.00028 -0.00102
Sn8 0.00063 0.00030 -0.00027

Se2 moved by 0.00000 0.01500 0.00000
O1 0.00231 0.00615 0.00014
O2 -0.01251 0.00806 -0.01279
O3 -0.00198 0.00337 -0.00054
O4 0.00093 -0.00139 -0.00219
Si1 0.00039 0.00037 0.00008
Si2 0.00019 0.00030 -0.00143
Si3 0.00283 -0.00375 -0.00306
Si4 0.00021 0.00036 -0.00043
Si5 -0.02779 0.02601 -0.01156
Si6 0.00062 -0.00048 0.00055
Si7 0.00226 -0.00084 0.00068
Si8 -0.00275 -0.00124 0.00221
Si9 0.00017 0.00037 -0.00092
Si10 0.00101 -0.00610 0.00641
Si11 -0.00012 0.00023 -0.00021
Si12 -0.00100 0.00074 0.00152
Se1 0.00010 0.00029 0.00161
Se2 0.07169 -0.09794 -0.03631
Se3 0.00005 -0.00059 -0.00043
Se4 -0.00092 0.00040 -0.00105
Se5 0.00257 0.00342 0.00216
Se6 0.00019 0.00002 -0.00085
Se7 0.00054 0.00017 0.00054
Se8 -0.00058 -0.00038 0.00018
Se9 -0.00058 0.00016 -0.00040
Se10 -0.00361 0.00582 0.00594
Se11 -0.00087 -0.00047 0.00162
Se12 0.00024 0.00005 0.00097
Se13 -0.00024 0.00067 -0.00135
Se14 -0.01116 0.00702 0.00634
Se15 -0.00124 -0.00070 0.00180
Se16 0.00005 0.00085 0.00113
Se17 -0.00099 0.00069 -0.00056
Se18 0.00038 -0.00022 -0.00035
Se19 0.00041 0.00012 0.00056
Se20 -0.00022 0.00026 -0.00082
Se21 0.00166 -0.00044 -0.00152
Se22 0.00008 -0.00074 0.00061
Se23 0.00029 0.00045 0.00103
Se24 -0.00056 0.00068 -0.00051
Se25 0.00144 -0.00006 -0.00204
Se26 -0.00144 -0.00070 0.00048
Se27 0.00029 0.00002 0.00071
Se28 0.00045 -0.00009 0.00004
Se29 -0.00145 0.00225 -0.00056
Se30 0.00226 -0.00170 0.00212
Se31 -0.00004 -0.00002 -0.00110
Se32 0.00131 -0.00022 0.00000
Se33 0.00053 -0.00008 0.00267
Se34 0.00087 0.00034 0.00059
Se35 -0.00001 0.00024 -0.00127
Se36 -0.00050 -0.00051 0.00050
Sn1 -0.02281 0.04797 0.04213
Sn2 -0.00058 0.00035 -0.00032
Sn3 -0.00009 0.00009 -0.00028
Sn4 -0.00020 0.00035 0.00039
Sn5 0.00017 0.00000 -0.00077
Sn6 -0.00316 -0.00075 -0.00137
Sn7 0.00034 0.00012 0.00058
Sn8 0.00054 0.00067 -0.00134

Se2 moved by -0.01337 0.00681 0.00000
O1 0.00132 0.00406 -0.00076
O2 -0.01015 0.00807 -0.01190
O3 -0.00338 0.00383 -0.00016
O4 0.00063 -0.00133 -0.00232
Si1 0.00039 0.00036 0.00013
Si2 -0.00022 0.00038 -0.00139
Si3 -0.00010 -0.00298 -0.00098
Si4 0.00005 0.00015 -0.00041
Si5 -0.09872 0.04800 -0.04682
Si6 0.00111 -0.00066 -0.00013
Si7 0.00397 0.00031 0.00077
Si8 -0.00307 -0.00322 0.00350
Si9 0.00012 0.00060 -0.00103
Si10 0.00285 -0.00587 0.00592
Si11 -0.00012 0.00027 -0.00008
Si12 -0.00106 0.00068 0.00202
Se1 0.00016 0.00028 0.00160
Se2 0.16592 -0.11015 0.01191
Se3 0.00000 -0.00057 -0.00044
Se4 -0.00246 -0.00096 0.00038
Se5 0.00239 0.00224 0.00168
Se6 0.00003 -0.00022 -0.00070
Se7 0.00054 0.00005 0.00044
Se8 -0.00068 -0.00036 0.00010
Se9 -0.00054 0.00018 -0.00045
Se10 -0.00092 0.00151 0.00169
Se11 -0.00075 -0.00048 0.00159
Se12 0.00012 0.00003 0.00101
Se13 -0.00076 0.00106 -0.00114
Se14 -0.01215 0.00914 0.00803
Se15 -0.00088 -0.00054 0.00118
Se16 -0.00001 0.00050 0.00133
Se17 -0.00080 0.00081 -0.00110
Se18 0.00025 -0.00012 -0.00027
Se19 -0.00205 0.00096 0.00195
Se20 -0.00018 0.00026 -0.00085
Se21 -0.00467 -0.00416 -0.00099
Se22 0.00000 -0.00063 0.00047
Se23 0.00038 0.00049 0.00093
Se24 -0.00050 0.00071 -0.00014
Se25 0.00099 0.00015 -0.00268
Se26 -0.00139 -0.00144 0.00076
Se27 0.00029 0.00007 0.00075
Se28 0.00050 -0.00014 0.00007
Se29 -0.00298 0.00519 -0.00059
Se30 -0.01217 -0.00254 -0.00132
Se31 -0.00006 0.00021 -0.00075
Se32 0.00129 -0.00026 -0.00012
Se33 0.00029 -0.00070 0.00137
Se34 0.00092 0.00031 0.00051
Se35 -0.00003 0.00012 -0.00128
Se36 -0.00049 -0.00046 0.00047
Sn1 -0.02394 0.04232 0.03415
Sn2 -0.00045 0.00025 0.00002
Sn3 0.00020 -0.00029 -0.00030
Sn4 0.00032 0.00080 0.00060
Sn5 0.00003 0.00000 -0.00070
Sn6 -0.00262 -0.00129 -0.00210
Sn7 0.00243 0.00375 -0.00281
Sn8 0.00079 0.00128 -0.00061

Se2 moved by 0.01337 -0.00681 0.00000
O1 -0.00077 -0.00155 0.00068
O2 0.00697 -0.01010 0.01185
O3 0.00281 -0.00121 0.00020
O4 0.00238 -0.00087 0.00209
Si1 0.00009 0.00019 0.00060
Si2 0.00051 0.00009 -0.00084
Si3 -0.00230 0.00257 0.00100
Si4 -0.00001 0.00019 0.00024
Si5 0.09317 -0.04448 0.04116
Si6 -0.00054 0.00101 -0.00014
Si7 -0.00162 -0.00093 -0.00051
Si8 0.00281 0.00400 -0.00141
Si9 -0.00059 -0.00011 0.00046
Si10 -0.00276 0.00573 -0.00585
Si11 -0.00043 0.00009 0.00037
Si12 -0.00081 -0.00059 0.00004
Se1 0.00008 0.00030 0.00136
Se2 -0.16092 0.10920 -0.00739
Se3 0.00010 -0.00076 -0.00091
Se4 -0.00003 0.00010 -0.00010
Se5 -0.00244 -0.00243 0.00131
Se6 -0.00014 0.00036 -0.00079
Se7 0.00048 0.00021 0.00011
Se8 -0.00054 -0.00013 0.00016
Se9 -0.00045 0.00014 -0.00061
Se10 0.00321 -0.00271 -0.00294
Se11 -0.00106 -0.00029 0.00124
Se12 0.00043 0.00008 0.00068
Se13 0.00035 -0.00010 -0.00061
Se14 0.01212 -0.01008 -0.00867
Se15 -0.00059 -0.00056 0.00054
Se16 0.00054 -0.00015 0.00053
Se17 -0.00014 0.00014 -0.00119
Se18 0.00072 -0.00044 -0.00013
Se19 0.00318 0.00008 0.00026
Se20 -0.00017 0.00027 -0.00099
Se21 0.00619 0.00317 -0.00078
Se22 0.00008 -0.00071 0.00066
Se23 0.00016 0.00049 0.00095
Se24 -0.00015 -0.00065 -0.00134
Se25 0.00074 -0.00097 -0.00020
Se26 -0.00090 0.00046 0.00001
Se27 0.00058 0.00003 0.00047
Se28 0.00047 -0.00027 -0.00048
Se29 0.00140 -0.00531 0.00013
Se30 0.01219 0.00279 0.00285
Se31 0.00004 -0.00036 -0.00224
Se32 0.00122 -0.00024 -0.00027
Se33 -0.00058 -0.00041 -0.00001
Se34 0.00104 0.00060 0.00072
Se35 0.00000 0.00047 -0.00166
Se36 -0.00045 -0.00036 -0.00009
Sn1 0.02382 -0.04336 -0.03441
Sn2 0.00028 -0.00048 0.00031
Sn3 -0.00034 0.00080 0.00058
Sn4 -0.00082 -0.00063 0.00007
Sn5 0.00056 0.00010 -0.00010
Sn6 0.00270 0.00177 0.00170
Sn7 -0.00223 -0.00388 0.00230
Sn8 0.00040 -0.00032 -0.00098

Se2 moved by 0.00008 0.00000 -0.01500
O1 0.00034 0.00074 -0.00112
O2 -0.00924 0.00602 -0.00384
O3 -0.00138 0.00268 0.00062
O4 0.00126 -0.00173 -0.00118
Si1 -0.00009 0.00022 0.00096
Si2 0.00022 0.00007 -0.00064
Si3 -0.00358 -0.00050 0.00174
Si4 0.00028 0.00022 0.00047
Si5 -0.04465 0.01412 -0.04148
Si6 0.00072 0.00076 0.00072
Si7 0.00010 -0.00269 -0.00225
Si8 -0.00047 -0.00077 0.00373
Si9 -0.00096 -0.00003 0.00016
Si10 0.00151 -0.00082 0.00193
Si11 -0.00060 0.00010 0.00070
Si12 -0.00104 0.00032 0.00196
Se1 0.00017 0.00031 0.00122
Se2 0.02779 0.03829 0.10721
Se3 0.00008 -0.00080 -0.00110
Se4 -0.00091 -0.00031 -0.00038
Se5 -0.00085 -0.00125 0.00067
Se6 0.00018 0.00010 -0.00078
Se7 0.00046 0.00004 0.00013
Se8 -0.00063 -0.00006 -0.00017
Se9 -0.00045 0.00012 -0.00076
Se10 0.00379 -0.00417 -0.00313
Se11 -0.00101 -0.00020 0.00102
Se12 0.00041 0.00007 0.00057
Se13 -0.00044 0.00118 -0.00086
Se14 0.01007 -0.00749 -0.00497
Se15 -0.00058 -0.00041 0.00052
Se16 0.00089 -0.00002 0.00029
Se17 -0.00029 0.00055 -0.00157
Se18 0.00038 -0.00046 -0.00053
Se19 0.00388 -0.00041 0.00057
Se20 -0.00011 0.00025 -0.00107
Se21 0.00131 -0.00026 -0.00007
Se22 0.00000 -0.00060 0.00019
Se23 0.00030 0.00051 0.00080
Se24 -0.00029 -0.00027 -0.00109
Se25 0.00080 -0.00051 -0.00220
Se26 -0.00119 -0.00022 0.00073
Se27 0.00048 0.00007 0.00069
Se28 0.00055 -0.00038 -0.00066
Se29 -0.00367 0.00416 -0.00014
Se30 -0.00698 -0.00103 0.00215
Se31 -0.00004 -0.00022 -0.00213
Se32 0.00129 -0.00038 -0.00056
Se33 -0.00093 -0.00123 -0.00285
Se34 0.00088 0.00043 0.00044
Se35 0.00011 0.00039 -0.00176
Se36 -0.00053 -0.00028 -0.00020
Sn1 0.01970 -0.04580 -0.05408
Sn2 -0.00002 -0.00006 0.00091
Sn3 0.00001 0.00055 0.00091
Sn4 -0.00016 -0.00011 0.00109
Sn5 0.00053 0.00011 0.00026
Sn6 0.00178 -0.00015 0.00179
Sn7 0.00001 0.00068 -0.00326
Sn8 0.00085 0.00056 -0.00032

Se2 moved by -0.00008 0.00000 0.01500
O1 0.00020 0.00175 0.00104
O2 0.00613 -0.00806 0.00396
O3 0.00080 -0.00007 -0.00059
O4 0.00176 -0.00046 0.00097
Si1 0.00058 0.00032 -0.00023
Si2 0.00007 0.00040 -0.00160
Si3 0.00117 0.00009 -0.00170
Si4 -0.00024 0.00012 -0.00065
Si5 0.04567 -0.01391 0.04006
Si6 -0.00018 -0.00043 -0.00103
Si7 0.00229 0.00211 0.00255
Si8 0.00014 0.00151 -0.00160
Si9 0.00052 0.00053 -0.00074
Si10 -0.00142 0.00073 -0.00187
Si11 0.00005 0.00026 -0.00041
Si12 -0.00082 -0.00024 0.00008
Se1 0.00006 0.00028 0.00174
Se2 -0.02955 -0.03596 -0.10848
Se3 0.00002 -0.00053 -0.00024
Se4 -0.00160 -0.00055 0.00068
Se5 0.00082 0.00110 0.00234
Se6 -0.00029 0.00004 -0.00070
Se7 0.00056 0.00021 0.00042
Se8 -0.00059 -0.00044 0.00044
Se9 -0.00054 0.00020 -0.00029
Se10 -0.00148 0.00290 0.00186
Se11 -0.00080 -0.00057 0.00182
Se12 0.00014 0.00005 0.00113
Se13 0.00003 -0.00019 -0.00092
Se14 -0.00980 0.00636 0.00406
Se15 -0.00089 -0.00069 0.00120
Se16 -0.00040 0.00040 0.00162
Se17 -0.00065 0.00041 -0.00071
Se18 0.00060 -0.00010 0.00014
Se19 -0.00277 0.00147 0.00169
Se20 -0.00024 0.00028 -0.00076
Se21 0.00009 -0.00082 -0.00172
Se22 0.00009 -0.00075 0.00094
Se23 0.00024 0.00047 0.00109
Se24 -0.00036 0.00034 -0.00039
Se25 0.00093 -0.00031 -0.00070
Se26 -0.00110 -0.00077 0.00004
Se27 0.00038 0.00002 0.00053
Se28 0.00041 -0.00003 0.00027
Se29 0.00199 -0.00412 -0.00037
Se30 0.00707 0.00124 -0.00051
Se31 0.00001 0.00008 -0.00084
Se32 0.00121 -0.00012 0.00018
Se33 0.00067 0.00015 0.00436
Se34 0.00108 0.00047 0.00079
Se35 -0.00014 0.00018 -0.00118
Se36 -0.00040 -0.00055 0.00059
Sn1 -0.01978 0.04494 0.05519
Sn2 -0.00016 -0.00017 -0.00059
Sn3 -0.00015 -0.00005 -0.00065
Sn4 -0.00032 0.00031 -0.00045
Sn5 0.00005 -0.00002 -0.00106
Sn6 -0.00170 0.00055 -0.00229
Sn7 0.00020 -0.00081 0.00279
Sn8 0.00033 0.00041 -0.00129

Se3 moved by 0.00000 -0.01500 0.00000
O1 0.00028 0.00129 -0.00019
O2 -0.00157 -0.00090 -0.00027
O3 -0.00034 0.00144 -0.00019
O4 0.00150 -0.00102 -0.00026
Si1 0.02374 -0.03455 -0.03950
Si2 -0.00186 0.00159 -0.00347
Si3 -0.00116 -0.00026 0.00029
Si4 -0.00083 0.00291 0.00489
Si5 0.00081 0.00000 -0.00063
Si6 -0.00019 0.00029 0.00043
Si7 0.00087 -0.00052 0.00090
Si8 -0.00032 0.00048 0.00163
Si9 -0.00138 0.00021 0.00007
Si10 0.00022 -0.00024 0.00043
Si11 0.00285 0.00329 0.00283
Si12 -0.00086 0.00025 0.00137
Se1 -0.00332 -0.00612 -0.00598
Se2 -0.00074 0.00031 -0.00086
Se3 0.01514 0.08579 0.07467
Se4 -0.00123 -0.00035 -0.00012
Se5 -0.00003 -0.00022 0.00145
Se6 -0.00022 0.00000 -0.00085
Se7 0.00097 -0.00009 0.00052
Se8 -0.00167 0.00207 0.00169
Se9 0.00569 -0.00581 -0.01144
Se10 0.00120 -0.00068 -0.00082
Se11 -0.00084 -0.00163 0.00282
Se12 -0.00624 -0.00458 -0.00351
Se13 -0.00024 0.00045 -0.00100
Se14 0.00018 -0.00069 -0.00066
Se15 -0.00081 -0.00052 0.00099
Se16 0.00016 0.00014 0.00075
Se17 -0.00044 0.00042 -0.00110
Se18 0.00065 -0.00064 -0.00081
Se19 0.00074 0.00067 0.00096
Se20 -0.00381 -0.00062 0.00019
Se21 0.00075 -0.00063 -0.00126
Se22 0.00033 0.00011 0.00078
Se23 0.00240 -0.00066 0.00050
Se24 -0.00009 0.00012 -0.00106
Se25 0.00089 -0.00045 -0.00173
Se26 -0.00113 -0.00086 -0.00042
Se27 0.00149 0.00016 -0.00015
Se28 0.00031 -0.00052 0.00021
Se29 -0.00085 0.00017 -0.00061
Se30 0.00003 0.00013 0.00064
Se31 0.00003 -0.00332 -0.00354
Se32 0.00071 -0.00031 -0.00012
Se33 0.00021 -0.00096 0.00052
Se34 0.00138 -0.00001 0.00131
Se35 0.00140 -0.00140 -0.00009
Se36 0.00029 -0.00493 0.00072
Sn1 -0.00058 0.00039 0.00140
Sn2 0.00003 -0.00010 -0.00017
Sn3 -0.03685 -0.02993 -0.01899
Sn4 -0.00011 -0.00010 0.00026
Sn5 0.00181 -0.00010 -0.00367
Sn6 0.00010 0.00009 0.00042
Sn7 0.00030 -0.00005 0.00027
Sn8 0.00024 0.00099 -0.00047

Se3 moved by 0.00000 0.01500 0.00000
O1 0.00026 0.00122 0.00013
O2 -0.00148 -0.00124 0.00036
O3 -0.00024 0.00118 0.00022
O4 0.00152 -0.00117 0.00005
Si1 -0.02262 0.03494 0.03879
Si2 0.00220 -0.00111 0.00124
Si3 -0.00121 -0.00016 -0.00028
Si4 0.00090 -0.00256 -0.00507
Si5 0.00097 0.00001 -0.00121
Si6 0.00073 0.00004 -0.00072
Si7 0.00151 -0.00006 -0.00059
Si8 -0.00001 0.00025 0.00052
Si9 0.00089 0.00030 -0.00068
Si10 -0.00013 0.00009 -0.00036
Si11 -0.00340 -0.00294 -0.00258
Si12 -0.00100 -0.00015 0.00066
Se1 0.00351 0.00660 0.00876
Se2 -0.00089 0.00045 -0.00059
Se3 -0.01701 -0.08716 -0.07531
Se4 -0.00128 -0.00050 0.00041
Se5 -0.00001 0.00006 0.00155
Se6 0.00010 0.00014 -0.00063
Se7 0.00004 0.00035 0.00004
Se8 0.00041 -0.00256 -0.00135
Se9 -0.00656 0.00608 0.01030
Se10 0.00114 -0.00047 -0.00038
Se11 -0.00096 0.00083 0.00002
Se12 0.00692 0.00479 0.00521
Se13 -0.00018 0.00053 -0.00077
Se14 0.00020 -0.00050 -0.00025
Se15 -0.00065 -0.00058 0.00074
Se16 0.00033 0.00023 0.00116
Se17 -0.00050 0.00054 -0.00118
Se18 0.00032 0.00007 0.00041
Se19 0.00030 0.00039 0.00134
Se20 0.00343 0.00112 -0.00200
Se21 0.00066 -0.00044 -0.00053
Se22 -0.00023 -0.00145 0.00036
Se23 -0.00191 0.00167 0.00140
Se24 -0.00056 -0.00006 -0.00042
Se25 0.00083 -0.00036 -0.00117
Se26 -0.00116 -0.00014 0.00119
Se27 -0.00062 -0.00006 0.00135
Se28 0.00065 0.00011 -0.00062
Se29 -0.00090 -0.00008 0.00010
Se30 0.00009 0.00010 0.00096
Se31 -0.00007 0.00328 0.00065
Se32 0.00179 -0.00018 -0.00026
Se33 -0.00049 -0.00013 0.00091
Se34 0.00058 0.00091 -0.00007
Se35 -0.00143 0.00199 -0.00287
Se36 -0.00120 0.00410 -0.00033
Sn1 -0.00052 0.00053 0.00033
Sn2 -0.00022 -0.00014 0.00048
Sn3 0.03791 0.03063 0.02015
Sn4 -0.00039 0.00032 0.00035
Sn5 -0.00126 0.00014 0.00287
Sn6 -0.00004 0.00028 -0.00087
Sn7 -0.00006 -0.00007 -0.00075
Sn8 0.00094 -0.00003 -0.00115

Se3 moved by -0.01337 0.00681 0.00000
O1 0.00024 0.00115 -0.00013
O2 -0.00153 -0.00109 0.00005
O3 -0.00013 0.00108 0.00009
O4 0.00183 -0.00118 -0.00059
Si1 -0.05495 0.04065 0.06461
Si2 0.00429 -0.00103 0.00063
Si3 -0.00120 -0.00019 0.00010
Si4 0.00020 -0.00038 -0.00637
Si5 0.00097 -0.00010 -0.00095
Si6 0.00111 -0.00026 -0.00079
Si7 0.00140 -0.00009 -0.00047
Si8 -0.00030 0.00033 0.00079
Si9 0.00193 0.00129 -0.00099
Si10 -0.00010 0.00026 0.00027
Si11 -0.00047 -0.00230 0.00250
Si12 -0.00252 -0.00134 0.00283
Se1 -0.00130 -0.00518 -0.00347
Se2 -0.00090 0.00041 -0.00064
Se3 0.12319 -0.02544 -0.05470
Se4 -0.00130 -0.00048 0.00040
Se5 0.00003 0.00016 0.00142
Se6 0.00016 0.00038 -0.00075
Se7 -0.00040 0.00039 0.00017
Se8 0.00014 -0.00088 0.00328
Se9 -0.00744 0.00852 0.01300
Se10 0.00107 -0.00054 -0.00064
Se11 -0.00196 -0.00026 0.00129
Se12 -0.00008 -0.00081 -0.00068
Se13 -0.00021 0.00039 -0.00065
Se14 0.00006 -0.00046 -0.00044
Se15 -0.00056 -0.00048 0.00057
Se16 0.00040 0.00022 0.00122
Se17 -0.00052 0.00056 -0.00125
Se18 0.00000 0.00045 0.00103
Se19 0.00035 0.00042 0.00114
Se20 -0.00380 -0.00033 -0.00048
Se21 0.00066 -0.00046 -0.00062
Se22 -0.00129 -0.00133 -0.00209
Se23 -0.00263 0.00160 0.00204
Se24 -0.00060 0.00016 -0.00062
Se25 0.00112 -0.00035 -0.00139
Se26 -0.00115 -0.00016 0.00114
Se27 -0.00059 -0.00047 0.00137
Se28 0.00013 -0.00040 -0.00022
Se29 -0.00086 -0.00004 -0.00003
Se30 0.00011 0.00012 0.00084
Se31 0.00004 0.00547 0.00259
Se32 0.00114 -0.00029 -0.00059
Se33 -0.00136 -0.00067 0.00030
Se34 0.00093 0.00127 -0.00042
Se35 -0.00167 0.00163 -0.00287
Se36 -0.00243 0.00214 -0.00007
Sn1 -0.00038 0.00063 0.00058
Sn2 0.00008 -0.00004 0.00050
Sn3 -0.05164 -0.02416 -0.01854
Sn4 -0.00208 0.00069 0.00036
Sn5 0.00283 0.00097 -0.00162
Sn6 0.00073 -0.00019 -0.00045
Sn7 -0.00003 0.00005 -0.00060
Sn8 0.00124 -0.00001 -0.00099

Se3 moved by 0.01337 -0.00681 0.00000
O1 0.00030 0.00137 0.00006
O2 -0.00152 -0.00105 0.00002
O3 -0.00046 0.00154 -0.00007
O4 0.00119 -0.00101 0.00037
Si1 0.05595 -0.04108 -0.06672
Si2 -0.00396 0.00153 -0.00287
Si3 -0.00118 -0.00022 -0.00009
Si4 -0.00015 0.00071 0.00621
Si5 0.00081 0.00011 -0.00088
Si6 -0.00058 0.00060 0.00050
Si7 0.00098 -0.00048 0.00080
Si8 -0.00003 0.00039 0.00137
Si9 -0.00236 -0.00079 0.00036
Si10 0.00020 -0.00041 -0.00017
Si11 -0.00006 0.00265 -0.00222
Si12 0.00068 0.00145 -0.00078
Se1 0.00156 0.00571 0.00643
Se2 -0.00073 0.00035 -0.00081
Se3 -0.12399 0.02444 0.05604
Se4 -0.00121 -0.00037 -0.00012
Se5 -0.00006 -0.00032 0.00157
Se6 -0.00027 -0.00024 -0.00073
Se7 0.00141 -0.00014 0.00037
Se8 -0.00137 0.00039 -0.00301
Se9 0.00669 -0.00847 -0.01431
Se10 0.00126 -0.00061 -0.00057
Se11 0.00015 -0.00052 0.00155
Se12 0.00061 0.00095 0.00234
Se13 -0.00021 0.00059 -0.00113
Se14 0.00031 -0.00073 -0.00048
Se15 -0.00090 -0.00063 0.00115
Se16 0.00010 0.00015 0.00069
Se17 -0.00042 0.00040 -0.00103
Se18 0.00098 -0.00102 -0.00144
Se19 0.00070 0.00063 0.00115
Se20 0.00338 0.00083 -0.00134
Se21 0.00075 -0.00061 -0.00118
Se22 0.00141 -0.00002 0.00325
Se23 0.00312 -0.00059 -0.00013
Se24 -0.00005 -0.00009 -0.00087
Se25 0.00061 -0.00047 -0.00152
Se26 -0.00114 -0.00084 -0.00037
Se27 0.00146 0.00057 -0.00016
Se28 0.00084 0.00000 -0.00016
Se29 -0.00089 0.00014 -0.00049
Se30 0.00000 0.00011 0.00076
Se31 -0.00004 -0.00561 -0.00551
Se32 0.00136 -0.00020 0.00022
Se33 0.00106 -0.00042 0.00112
Se34 0.00103 -0.00035 0.00164
Se35 0.00162 -0.00103 -0.00010
Se36 0.00153 -0.00302 0.00045
Sn1 -0.00072 0.00029 0.00117
Sn2 -0.00028 -0.00020 -0.00016
Sn3 0.05165 0.02558 0.01918
Sn4 0.00159 -0.00049 0.00029
Sn5 -0.00225 -0.00083 0.00078
Sn6 -0.00066 0.00055 0.00001
Sn7 0.00027 -0.00018 0.00014
Sn8 -0.00007 0.00098 -0.00061

Se3 moved by 0.00008 0.00000 -0.01500
O1 0.00004 0.00092 -0.00058
O2 -0.00173 -0.00041 -0.00143
O3 -0.00025 0.00159 -0.00086
O4 0.00111 -0.00174 -0.00173
Si1 0.05010 -0.04437 -0.08713
Si2 -0.00205 0.00311 -0.00427
Si3 -0.00136 0.00063 0.00041
Si4 -0.00055 0.00161 0.00180
Si5 0.00058 0.00019 0.00049
Si6 -0.00022 -0.00053 0.00022
Si7 -0.00021 -0.00077 0.00244
Si8 -0.00069 0.00032 0.00242
Si9 0.00060 0.00023 -0.00034
Si10 0.00083 -0.00012 0.00208
Si11 0.00158 0.00059 -0.00119
Si12 -0.00055 -0.00020 0.00317
Se1 -0.00359 -0.00682 -0.00412
Se2 -0.00067 0.00014 -0.00115
Se3 -0.02667 0.07561 0.13609
Se4 -0.00117 -0.00014 -0.00034
Se5 0.00003 0.00007 0.00092
Se6 -0.00052 0.00062 -0.00090
Se7 0.00105 -0.00048 0.00044
Se8 0.00335 -0.00034 -0.01202
Se9 0.00233 -0.00314 -0.00406
Se10 0.00111 -0.00087 -0.00114
Se11 -0.00031 -0.00134 0.00308
Se12 0.00036 0.00042 0.00159
Se13 0.00010 0.00054 -0.00151
Se14 0.00011 -0.00104 -0.00109
Se15 -0.00083 -0.00060 0.00113
Se16 0.00038 0.00092 0.00074
Se17 0.00015 0.00020 -0.00138
Se18 0.00045 -0.00026 -0.00003
Se19 0.00094 0.00069 0.00063
Se20 -0.00034 0.00046 0.00009
Se21 0.00092 -0.00088 -0.00207
Se22 -0.00191 -0.00110 -0.00148
Se23 0.00287 -0.00053 0.00014
Se24 -0.00019 0.00042 -0.00121
Se25 0.00049 -0.00056 -0.00231
Se26 -0.00103 -0.00024 -0.00162
Se27 0.00070 -0.00014 0.00087
Se28 -0.00004 -0.00014 0.00048
Se29 -0.00081 0.00044 -0.00110
Se30 0.00006 0.00018 0.00037
Se31 0.00007 -0.00594 -0.00430
Se32 0.00125 0.00034 0.00066
Se33 -0.00069 -0.00035 0.00000
Se34 0.00076 0.00236 -0.00294
Se35 -0.00296 0.00313 -0.00358
Se36 -0.00013 -0.00160 0.00034
Sn1 -0.00036 0.00047 0.00237
Sn2 -0.00044 -0.00190 -0.00014
Sn3 -0.02572 -0.01875 -0.01930
Sn4 0.00388 -0.00292 0.00317
Sn5 0.00013 0.00182 -0.00350
Sn6 0.00031 -0.00004 0.00096
Sn7 0.00018 -0.00004 0.00132
Sn8 -0.00080 0.00026 0.00040

Se3 moved by -0.00008 0.00000 0.01500
O1 0.00051 0.00160 0.00052
O2 -0.00132 -0.00173 0.00152
O3 -0.00033 0.00102 0.00089
O4 0.00191 -0.00044 0.00153
Si1 -0.04665 0.04159 0.08344
Si2 0.00235 -0.00267 0.00208
Si3 -0.00101 -0.00106 -0.00040
Si4 0.00058 -0.00126 -0.00201
Si5 0.00121 -0.00017 -0.00234
Si6 0.00076 0.00085 -0.00053
Si7 0.00261 0.00020 -0.00214
Si8 0.00037 0.00041 -0.00027
Si9 -0.00105 0.00028 -0.00026
Si10 -0.00075 -0.00003 -0.00202
Si11 -0.00215 -0.00020 0.00149
Si12 -0.00130 0.00031 -0.00114
Se1 0.00374 0.00728 0.00685
Se2 -0.00096 0.00062 -0.00029
Se3 0.02288 -0.07423 -0.13295
Se4 -0.00133 -0.00072 0.00063
Se5 -0.00006 -0.00023 0.00208
Se6 0.00042 -0.00049 -0.00057
Se7 -0.00004 0.00075 0.00011
Se8 -0.00442 -0.00020 0.01208
Se9 -0.00331 0.00347 0.00307
Se10 0.00123 -0.00027 -0.00006
Se11 -0.00148 0.00059 -0.00026
Se12 0.00020 -0.00029 0.00007
Se13 -0.00052 0.00045 -0.00026
Se14 0.00027 -0.00015 0.00019
Se15 -0.00064 -0.00050 0.00060
Se16 0.00011 -0.00053 0.00118
Se17 -0.00110 0.00076 -0.00090
Se18 0.00053 -0.00030 -0.00036
Se19 0.00009 0.00036 0.00167
Se20 0.00007 0.00008 -0.00194
Se21 0.00049 -0.00019 0.00027
Se22 0.00206 -0.00024 0.00265
Se23 -0.00237 0.00154 0.00174
Se24 -0.00045 -0.00035 -0.00027
Se25 0.00122 -0.00026 -0.00059
Se26 -0.00127 -0.00077 0.00241
Se27 0.00016 0.00023 0.00035
Se28 0.00101 -0.00026 -0.00089
Se29 -0.00094 -0.00034 0.00059
Se30 0.00006 0.00004 0.00123
Se31 -0.00011 0.00595 0.00145
Se32 0.00125 -0.00084 -0.00105
Se33 0.00042 -0.00074 0.00144
Se34 0.00120 -0.00151 0.00426
Se35 0.00289 -0.00249 0.00062
Se36 -0.00081 0.00077 0.00005
Sn1 -0.00074 0.00045 -0.00064
Sn2 0.00027 0.00170 0.00047
Sn3 0.02633 0.01982 0.01964
Sn4 -0.00432 0.00308 -0.00253
Sn5 0.00043 -0.00175 0.00271
Sn6 -0.00027 0.00042 -0.00142
Sn7 0.00006 -0.00008 -0.00180
Sn8 0.00199 0.00071 -0.00200

Se4 moved by 0.00000 -0.01500 0.00000
O1 0.00030 0.00136 0.00014
O2 -0.00204 -0.00150 -0.00025
O3 -0.00017 0.00121 0.00007
O4 0.00141 -0.00112 0.00052
Si1 0.00068 0.00043 -0.00028
Si2 0.00037 0.00025 -0.00149
Si3 -0.00082 -0.00099 -0.00050
Si4 -0.00056 -0.00010 -0.00031
Si5 0.00281 0.00174 0.00105
Si6 -0.02573 -0.03469 0.03771
Si7 0.00093 0.00009 0.00023
Si8 -0.00295 0.00375 -0.00078
Si9 0.00060 0.00042 -0.00075
Si10 0.00003 0.00032 -0.00026
Si11 -0.00020 0.00027 -0.00033
Si12 -0.00081 0.00002 0.00022
Se1 -0.00013 0.00039 0.00179
Se2 -0.00182 -0.00044 -0.00061
Se3 0.00003 -0.00058 -0.00038
Se4 -0.00808 0.07171 -0.06844
Se5 0.00340 -0.00123 0.00037
Se6 -0.00006 0.00027 -0.00049
Se7 0.00052 0.00022 0.00050
Se8 -0.00067 -0.00044 0.00068
Se9 -0.00031 0.00013 -0.00036
Se10 0.00060 0.00002 -0.00028
Se11 -0.00088 -0.00046 0.00169
Se12 0.00030 0.00001 0.00100
Se13 0.00606 -0.00361 0.00268
Se14 -0.00008 -0.00150 -0.00157
Se15 -0.00094 -0.00056 0.00151
Se16 -0.00608 -0.00603 0.00962
Se17 -0.00062 0.00048 -0.00096
Se18 0.00121 0.00175 -0.00103
Se19 0.00052 0.00036 0.00105
Se20 -0.00022 0.00016 -0.00092
Se21 -0.00017 0.00022 -0.00189
Se22 0.00008 -0.00078 0.00086
Se23 0.00017 0.00045 0.00113
Se24 0.00235 -0.00618 0.00567
Se25 0.00145 -0.00324 -0.00197
Se26 -0.00110 -0.00055 0.00039
Se27 -0.00064 -0.00200 -0.00177
Se28 0.00027 -0.00064 0.00007
Se29 -0.00059 0.00000 -0.00046
Se30 0.00110 -0.00260 0.00245
Se31 -0.00005 -0.00008 -0.00132
Se32 0.00126 -0.00017 0.00012
Se33 -0.00006 -0.00061 0.00013
Se34 0.00100 0.00042 0.00074
Se35 -0.00091 0.00033 -0.00100
Se36 -0.00044 -0.00046 0.00039
Sn1 -0.00011 0.00100 0.00127
Sn2 -0.00026 -0.00014 -0.00051
Sn3 -0.00023 0.00028 -0.00037
Sn4 0.00054 0.00287 -0.00363
Sn5 0.00021 -0.00020 -0.00101
Sn6 -0.00130 0.00015 0.00317
Sn7 0.03044 -0.02054 0.01794
Sn8 0.00036 0.00040 -0.00125

Se4 moved by 0.00000 0.01500 0.00000
O1 0.00024 0.00115 -0.00020
O2 -0.00099 -0.00062 0.00033
O3 -0.00042 0.00142 -0.00004
O4 0.00161 -0.00107 -0.00075
Si1 -0.00020 0.00013 0.00100
Si2 -0.00008 0.00023 -0.00074
Si3 -0.00156 0.00058 0.00052
Si4 0.00061 0.00045 0.00016
Si5 -0.00109 -0.00175 -0.00292
Si6 0.02549 0.03477 -0.03654
Si7 0.00145 -0.00066 0.00008
Si8 0.00264 -0.00301 0.00297
Si9 -0.00100 0.00009 0.00016
Si10 0.00007 -0.00049 0.00034
Si11 -0.00035 0.00009 0.00062
Si12 -0.00105 0.00008 0.00184
Se1 0.00037 0.00020 0.00117
Se2 0.00022 0.00122 -0.00085
Se3 0.00007 -0.00074 -0.00096
Se4 0.00713 -0.07209 0.06770
Se5 -0.00342 0.00104 0.00260
Se6 -0.00005 -0.00013 -0.00099
Se7 0.00050 0.00003 0.00005
Se8 -0.00055 -0.00006 -0.00040
Se9 -0.00068 0.00018 -0.00070
Se10 0.00173 -0.00118 -0.00092
Se11 -0.00093 -0.00031 0.00114
Se12 0.00025 0.00011 0.00070
Se13 -0.00659 0.00465 -0.00444
Se14 0.00045 0.00030 0.00067
Se15 -0.00053 -0.00054 0.00021
Se16 0.00648 0.00638 -0.00764
Se17 -0.00032 0.00048 -0.00133
Se18 -0.00020 -0.00229 0.00056
Se19 0.00051 0.00069 0.00125
Se20 -0.00013 0.00037 -0.00092
Se21 0.00157 -0.00130 0.00008
Se22 0.00001 -0.00057 0.00027
Se23 0.00037 0.00053 0.00075
Se24 -0.00295 0.00613 -0.00701
Se25 0.00024 0.00243 -0.00094
Se26 -0.00119 -0.00044 0.00039
Se27 0.00149 0.00210 0.00302
Se28 0.00069 0.00024 -0.00047
Se29 -0.00116 0.00010 -0.00005
Se30 -0.00101 0.00292 -0.00094
Se31 0.00003 -0.00007 -0.00167
Se32 0.00124 -0.00033 -0.00051
Se33 -0.00022 -0.00049 0.00130
Se34 0.00096 0.00048 0.00048
Se35 0.00087 0.00025 -0.00192
Se36 -0.00050 -0.00036 -0.00001
Sn1 -0.00100 -0.00009 0.00048
Sn2 0.00008 -0.00008 0.00084
Sn3 0.00009 0.00023 0.00064
Sn4 -0.00106 -0.00267 0.00427
Sn5 0.00038 0.00030 0.00021
Sn6 0.00136 0.00014 -0.00362
Sn7 -0.03080 0.02027 -0.01901
Sn8 0.00082 0.00057 -0.00035

Se4 moved by -0.01337 0.00681 0.00000
O1 0.00021 0.00105 -0.00002
O2 -0.00195 -0.00150 0.00033
O3 0.00066 0.00060 -0.00030
O4 0.00151 -0.00132 0.00000
Si1 0.00063 0.00039 0.00041
Si2 0.00014 0.00028 -0.00091
Si3 -0.00117 -0.00003 0.00015
Si4 -0.00157 -0.00059 -0.00019
Si5 0.00302 0.00011 -0.00113
Si6 -0.03710 -0.01174 0.02795
Si7 -0.00071 0.00078 0.00220
Si8 0.00238 -0.00003 0.00620
Si9 0.00113 -0.00063 -0.00054
Si10 -0.00023 0.00072 -0.00024
Si11 -0.00055 0.00016 0.00036
Si12 -0.00094 -0.00003 0.00092
Se1 0.00006 0.00012 0.00134
Se2 -0.00172 0.00047 -0.00049
Se3 0.00003 -0.00068 -0.00073
Se4 0.15001 -0.04088 0.02377
Se5 -0.00582 0.00186 0.00303
Se6 -0.00009 0.00018 -0.00070
Se7 0.00048 0.00012 0.00015
Se8 -0.00120 -0.00063 0.00048
Se9 -0.00037 0.00029 -0.00052
Se10 0.00104 -0.00071 -0.00061
Se11 -0.00106 -0.00040 0.00125
Se12 0.00023 0.00017 0.00092
Se13 -0.00718 0.00518 -0.00682
Se14 -0.00066 0.00011 0.00051
Se15 -0.00086 -0.00053 0.00071
Se16 -0.00183 -0.00342 0.00515
Se17 -0.00052 0.00047 -0.00126
Se18 0.00056 -0.00182 0.00338
Se19 0.00039 -0.00015 0.00068
Se20 -0.00015 0.00014 -0.00102
Se21 -0.00099 -0.00085 -0.00375
Se22 0.00005 -0.00065 0.00055
Se23 0.00028 0.00050 0.00088
Se24 -0.00316 0.01105 -0.01043
Se25 -0.00184 0.00059 -0.00234
Se26 -0.00101 -0.00021 0.00000
Se27 0.00022 0.00025 0.00067
Se28 -0.00048 0.00032 -0.00094
Se29 -0.00121 0.00008 -0.00066
Se30 0.00075 -0.00177 0.00275
Se31 0.00001 -0.00009 -0.00159
Se32 0.00128 -0.00030 -0.00032
Se33 -0.00053 -0.00004 0.00098
Se34 0.00098 0.00052 0.00059
Se35 -0.00024 0.00061 -0.00137
Se36 -0.00017 -0.00037 0.00005
Sn1 0.00015 0.00050 0.00084
Sn2 0.00001 -0.00027 0.00038
Sn3 -0.00007 0.00019 0.00028
Sn4 -0.00113 -0.00092 -0.00202
Sn5 0.00115 0.00048 -0.00006
Sn6 0.00331 -0.00142 -0.00403
Sn7 -0.09478 0.04347 -0.04439
Sn8 0.00065 0.00022 -0.00050

Se4 moved by 0.01337 -0.00681 0.00000
O1 0.00034 0.00146 -0.00004
O2 -0.00109 -0.00064 -0.00025
O3 -0.00123 0.00201 0.00032
O4 0.00151 -0.00087 -0.00022
Si1 -0.00015 0.00016 0.00031
Si2 0.00014 0.00020 -0.00133
Si3 -0.00121 -0.00037 -0.00013
Si4 0.00165 0.00095 0.00003
Si5 -0.00121 -0.00012 -0.00071
Si6 0.03807 0.01193 -0.02836
Si7 0.00306 -0.00133 -0.00186
Si8 -0.00259 0.00071 -0.00396
Si9 -0.00157 0.00113 -0.00007
Si10 0.00032 -0.00086 0.00033
Si11 -0.00001 0.00020 -0.00006
Si12 -0.00092 0.00013 0.00112
Se1 0.00017 0.00046 0.00161
Se2 0.00009 0.00031 -0.00097
Se3 0.00008 -0.00065 -0.00061
Se4 -0.14869 0.03799 -0.02013
Se5 0.00590 -0.00210 -0.00010
Se6 -0.00002 -0.00004 -0.00078
Se7 0.00053 0.00014 0.00040
Se8 0.00000 0.00013 -0.00019
Se9 -0.00062 0.00001 -0.00054
Se10 0.00130 -0.00044 -0.00060
Se11 -0.00075 -0.00037 0.00158
Se12 0.00032 -0.00005 0.00078
Se13 0.00645 -0.00396 0.00498
Se14 0.00103 -0.00130 -0.00140
Se15 -0.00061 -0.00057 0.00101
Se16 0.00235 0.00381 -0.00328
Se17 -0.00042 0.00049 -0.00102
Se18 0.00045 0.00125 -0.00380
Se19 0.00065 0.00119 0.00160
Se20 -0.00020 0.00039 -0.00082
Se21 0.00233 -0.00026 0.00186
Se22 0.00003 -0.00069 0.00058
Se23 0.00026 0.00048 0.00100
Se24 0.00253 -0.01106 0.00907
Se25 0.00356 -0.00132 -0.00050
Se26 -0.00128 -0.00078 0.00077
Se27 0.00062 -0.00019 0.00052
Se28 0.00144 -0.00073 0.00053
Se29 -0.00056 0.00002 0.00015
Se30 -0.00064 0.00202 -0.00117
Se31 -0.00003 -0.00005 -0.00140
Se32 0.00122 -0.00020 -0.00007
Se33 0.00025 -0.00106 0.00045
Se34 0.00098 0.00039 0.00064
Se35 0.00021 -0.00002 -0.00157
Se36 -0.00078 -0.00045 0.00034
Sn1 -0.00125 0.00044 0.00090
Sn2 -0.00018 0.00004 -0.00005
Sn3 -0.00007 0.00032 -0.00001
Sn4 0.00066 0.00105 0.00269
Sn5 -0.00056 -0.00038 -0.00074
Sn6 -0.00326 0.00174 0.00355
Sn7 0.09086 -0.04143 0.04071
Sn8 0.00054 0.00075 -0.00110

Se4 moved by 0.00008 0.00000 -0.01500
O1 0.00068 0.00150 -0.00062
O2 -0.00081 0.00007 -0.00017
O3 0.00047 0.00081 -0.00100
O4 0.00172 -0.00157 -0.00189
Si1 -0.00039 0.00123 0.00055
Si2 -0.00033 0.00008 -0.00005
Si3 -0.00157 -0.00032 0.00072
Si4 0.00457 0.00300 0.00290
Si5 -0.00071 -0.00347 -0.00323
Si6 0.04373 0.03813 -0.07066
Si7 -0.00001 0.00102 0.00419
Si8 0.00185 0.00012 0.00036
Si9 0.00105 0.00035 -0.00093
Si10 -0.00056 -0.00039 0.00183
Si11 -0.00071 0.00026 0.00141
Si12 -0.00150 0.00018 0.00295
Se1 0.00020 -0.00006 0.00112
Se2 0.00008 0.00159 -0.00126
Se3 0.00021 -0.00092 -0.00115
Se4 -0.01033 -0.06741 0.12399
Se5 -0.00026 -0.00010 0.00251
Se6 0.00007 -0.00017 -0.00132
Se7 0.00045 -0.00012 -0.00041
Se8 -0.00073 -0.00052 0.00045
Se9 -0.00048 -0.00106 -0.00111
Se10 0.00183 -0.00092 -0.00182
Se11 -0.00103 -0.00002 0.00088
Se12 0.00064 0.00007 0.00025
Se13 -0.00056 0.00043 -0.00029
Se14 0.00079 0.00016 0.00120
Se15 -0.00080 -0.00034 -0.00015
Se16 0.00318 0.00323 -0.00163
Se17 -0.00049 0.00057 -0.00160
Se18 0.00383 0.00052 -0.01113
Se19 0.00043 -0.00044 0.00064
Se20 -0.00011 0.00010 -0.00128
Se21 -0.00398 -0.00096 -0.00424
Se22 0.00008 -0.00035 -0.00032
Se23 0.00041 0.00052 0.00049
Se24 -0.00296 0.00726 -0.00595
Se25 -0.00034 0.00029 -0.00170
Se26 -0.00125 0.00004 -0.00062
Se27 -0.00287 -0.00403 -0.00307
Se28 -0.00041 -0.00032 -0.00104
Se29 -0.00089 -0.00056 0.00048
Se30 -0.00177 0.00464 -0.00164
Se31 0.00010 -0.00009 -0.00195
Se32 0.00127 -0.00056 -0.00089
Se33 -0.00055 -0.00062 0.00157
Se34 0.00096 0.00064 0.00024
Se35 0.00014 0.00044 -0.00115
Se36 -0.00104 -0.00025 -0.00073
Sn1 -0.00070 0.00245 0.00050
Sn2 0.00031 0.00003 0.00158
Sn3 -0.00017 0.00023 0.00157
Sn4 -0.00118 -0.00141 0.00113
Sn5 0.00091 0.00022 0.00057
Sn6 -0.00026 -0.00202 -0.00395
Sn7 -0.03170 0.01861 -0.02578
Sn8 0.00149 0.00020 0.00063

Se4 moved by -0.00008 0.00000 0.01500
O1 -0.00013 0.00102 0.00055
O2 -0.00222 -0.00219 0.00026
O3 -0.00105 0.00181 0.00102
O4 0.00130 -0.00062 0.00166
Si1 0.00087 -0.00070 0.00018
Si2 0.00062 0.00039 -0.00219
Si3 -0.00081 -0.00011 -0.00072
Si4 -0.00459 -0.00271 -0.00309
Si5 0.00247 0.00344 0.00134
Si6 -0.04596 -0.04075 0.07387
Si7 0.00239 -0.00159 -0.00386
Si8 -0.00215 0.00064 0.00179
Si9 -0.00149 0.00017 0.00034
Si10 0.00065 0.00022 -0.00174
Si11 0.00015 0.00010 -0.00112
Si12 -0.00037 -0.00008 -0.00089
Se1 0.00004 0.00065 0.00184
Se2 -0.00168 -0.00079 -0.00021
Se3 -0.00011 -0.00040 -0.00019
Se4 0.01172 0.06869 -0.12725
Se5 0.00017 -0.00003 0.00051
Se6 -0.00018 0.00030 -0.00016
Se7 0.00056 0.00038 0.00097
Se8 -0.00048 0.00002 -0.00019
Se9 -0.00051 0.00139 0.00005
Se10 0.00052 -0.00022 0.00056
Se11 -0.00078 -0.00075 0.00195
Se12 -0.00010 0.00006 0.00145
Se13 0.00012 0.00056 -0.00145
Se14 -0.00041 -0.00134 -0.00208
Se15 -0.00067 -0.00076 0.00187
Se16 -0.00268 -0.00283 0.00348
Se17 -0.00046 0.00039 -0.00068
Se18 -0.00298 -0.00112 0.01096
Se19 0.00061 0.00149 0.00165
Se20 -0.00024 0.00043 -0.00055
Se21 0.00530 -0.00015 0.00240
Se22 0.00000 -0.00099 0.00145
Se23 0.00013 0.00046 0.00139
Se24 0.00237 -0.00731 0.00467
Se25 0.00209 -0.00110 -0.00120
Se26 -0.00104 -0.00103 0.00140
Se27 0.00380 0.00423 0.00436
Se28 0.00137 -0.00008 0.00063
Se29 -0.00087 0.00065 -0.00099
Se30 0.00187 -0.00429 0.00311
Se31 -0.00013 -0.00005 -0.00104
Se32 0.00123 0.00006 0.00050
Se33 0.00027 -0.00047 -0.00014
Se34 0.00100 0.00026 0.00098
Se35 -0.00018 0.00014 -0.00179
Se36 0.00011 -0.00057 0.00112
Sn1 -0.00040 -0.00150 0.00124
Sn2 -0.00049 -0.00025 -0.00126
Sn3 0.00004 0.00027 -0.00130
Sn4 0.00070 0.00160 -0.00047
Sn5 -0.00032 -0.00012 -0.00137
Sn6 0.00033 0.00235 0.00347
Sn7 0.03095 -0.01808 0.02509
Sn8 -0.00030 0.00077 -0.00223

Se5 moved by 0.00000 -0.01500 0.00000
O1 0.00060 0.00125 -0.00047
O2 -0.00176 -0.00141 -0.00161
O3 -0.00082 0.00134 -0.00030
O4 0.00129 -0.00133 -0.00058
Si1 -0.00001 0.00013 0.00087
Si2 0.00037 -0.00004 -0.00124
Si3 -0.00227 0.00015 0.00112
Si4 0.00032 0.00017 -0.00062
Si5 -0.00006 0.00121 0.00171
Si6 0.00129 -0.00024 0.00038
Si7 0.00172 -0.00026 0.00048
Si8 -0.04429 -0.04152 -0.02918
Si9 0.00277 0.00245 -0.00393
Si10 0.00083 -0.00025 0.00133
Si11 -0.00017 0.00018 -0.00003
Si12 -0.00065 0.00029 0.00137
Se1 0.00038 0.00028 0.00134
Se2 0.00005 -0.00313 -0.00191
Se3 0.00024 -0.00081 -0.00051
Se4 0.00038 -0.00155 0.00012
Se5 0.08012 0.08834 -0.00724
Se6 -0.00009 0.00004 -0.00074
Se7 0.00028 0.00044 0.00070
Se8 -0.00107 -0.00032 -0.00048
Se9 -0.00059 0.00028 -0.00054
Se10 0.00384 -0.00257 0.00302
Se11 -0.00088 -0.00045 0.00125
Se12 0.00025 0.00007 0.00089
Se13 -0.00009 0.00233 -0.00008
Se14 -0.00311 -0.00461 -0.00007
Se15 -0.00060 -0.00063 0.00076
Se16 -0.00012 -0.00017 0.00066
Se17 -0.00065 0.00120 -0.00173
Se18 0.00011 -0.00024 -0.00037
Se19 0.00088 0.00040 0.00130
Se20 -0.00014 0.00027 -0.00084
Se21 0.00014 -0.00085 -0.00114
Se22 -0.00005 -0.00077 0.00059
Se23 0.00031 0.00063 0.00100
Se24 -0.00026 0.00103 -0.00116
Se25 -0.00828 -0.00722 -0.00829
Se26 -0.00140 -0.00032 0.00024
Se27 0.00020 -0.00022 0.00116
Se28 0.00050 -0.00018 0.00061
Se29 -0.00721 -0.00669 0.00291
Se30 -0.00033 -0.00044 0.00038
Se31 -0.00006 0.00000 -0.00147
Se32 0.00127 -0.00025 -0.00017
Se33 -0.00468 -0.00387 0.00668
Se34 0.00069 0.00040 0.00077
Se35 0.00045 -0.00319 -0.00106
Se36 -0.00056 -0.00045 0.00046
Sn1 -0.00436 0.00109 0.00043
Sn2 -0.00019 -0.00011 0.00024
Sn3 -0.00015 0.00021 -0.00005
Sn4 0.00405 0.00349 0.00136
Sn5 -0.00021 0.00003 -0.00060
Sn6 -0.02053 -0.02384 0.03454
Sn7 0.00091 0.00024 -0.00140
Sn8 0.00143 0.00001 -0.00086

Se5 moved by 0.00000 0.01500 0.00000
O1 -0.00005 0.00128 0.00041
O2 -0.00131 -0.00076 0.00166
O3 0.00023 0.00129 0.00032
O4 0.00172 -0.00086 0.00036
Si1 0.00050 0.00042 -0.00015
Si2 -0.00008 0.00052 -0.00100
Si3 -0.00010 -0.00060 -0.00111
Si4 -0.00028 0.00018 0.00042
Si5 0.00181 -0.00116 -0.00353
Si6 -0.00078 0.00056 -0.00067
Si7 0.00068 -0.00032 -0.00017
Si8 0.04600 0.04288 0.03243
Si9 -0.00317 -0.00193 0.00332
Si10 -0.00072 0.00010 -0.00122
Si11 -0.00038 0.00018 0.00031
Si12 -0.00122 -0.00020 0.00068
Se1 -0.00014 0.00030 0.00162
Se2 -0.00167 0.00379 0.00043
Se3 -0.00014 -0.00052 -0.00082
Se4 -0.00290 0.00072 0.00018
Se5 -0.08136 -0.08901 0.00802
Se6 -0.00002 0.00010 -0.00073
Se7 0.00074 -0.00018 -0.00015
Se8 -0.00014 -0.00017 0.00075
Se9 -0.00040 0.00004 -0.00051
Se10 -0.00155 0.00143 -0.00428
Se11 -0.00093 -0.00032 0.00159
Se12 0.00030 0.00005 0.00081
Se13 -0.00041 -0.00136 -0.00173
Se14 0.00333 0.00331 -0.00083
Se15 -0.00086 -0.00047 0.00098
Se16 0.00063 0.00055 0.00125
Se17 -0.00031 -0.00021 -0.00051
Se18 0.00086 -0.00032 -0.00004
Se19 0.00016 0.00066 0.00100
Se20 -0.00021 0.00026 -0.00099
Se21 0.00127 -0.00022 -0.00064
Se22 0.00013 -0.00058 0.00054
Se23 0.00023 0.00035 0.00088
Se24 -0.00037 -0.00098 -0.00034
Se25 0.01010 0.00646 0.00549
Se26 -0.00089 -0.00068 0.00054
Se27 0.00067 0.00031 0.00006
Se28 0.00046 -0.00022 -0.00100
Se29 0.00560 0.00691 -0.00346
Se30 0.00044 0.00065 0.00122
Se31 0.00004 -0.00014 -0.00151
Se32 0.00123 -0.00025 -0.00021
Se33 0.00439 0.00272 -0.00516
Se34 0.00127 0.00050 0.00047
Se35 -0.00048 0.00377 -0.00185
Se36 -0.00038 -0.00038 -0.00007
Sn1 0.00329 -0.00012 0.00131
Sn2 0.00000 -0.00011 0.00007
Sn3 0.00001 0.00029 0.00031
Sn4 -0.00455 -0.00330 -0.00069
Sn5 0.00079 0.00006 -0.00021
Sn6 0.01983 0.02414 -0.03402
Sn7 -0.00066 -0.00037 0.00090
Sn8 -0.00026 0.00096 -0.00074

Se5 moved by -0.01337 0.00681 0.00000
O1 0.00011 0.00164 0.00022
O2 -0.00212 -0.00085 -0.00109
O3 -0.00059 0.00166 0.00046
O4 0.00147 -0.00097 -0.00010
Si1 0.00026 0.00013 0.00021
Si2 0.00013 0.00031 -0.00118
Si3 -0.00011 -0.00136 -0.00115
Si4 -0.00010 -0.00018 0.00002
Si5 0.00068 0.00159 0.00137
Si6 0.00218 -0.00094 0.00029
Si7 0.00160 0.00010 -0.00082
Si8 -0.04421 -0.02184 -0.02414
Si9 -0.00139 0.00015 0.00078
Si10 0.00048 -0.00115 0.00010
Si11 -0.00026 0.00022 -0.00005
Si12 -0.00112 0.00009 0.00089
Se1 -0.00002 0.00038 0.00170
Se2 0.00004 -0.00034 -0.00093
Se3 0.00000 -0.00061 -0.00070
Se4 -0.00637 0.00318 -0.00005
Se5 0.07379 0.03097 0.01948
Se6 0.00008 0.00004 -0.00067
Se7 0.00057 0.00008 0.00030
Se8 -0.00031 -0.00026 0.00022
Se9 -0.00046 0.00018 -0.00052
Se10 0.00047 0.00092 -0.00285
Se11 -0.00087 -0.00039 0.00147
Se12 0.00026 -0.00008 0.00092
Se13 -0.01500 -0.00116 -0.00712
Se14 -0.00286 -0.00438 -0.00083
Se15 -0.00081 -0.00040 0.00104
Se16 -0.00010 0.00031 0.00113
Se17 -0.00172 0.00049 0.00190
Se18 0.00010 0.00049 0.00003
Se19 0.00061 0.00036 0.00136
Se20 -0.00017 0.00025 -0.00091
Se21 0.00015 -0.00014 0.00005
Se22 0.00010 -0.00069 0.00065
Se23 0.00025 0.00046 0.00099
Se24 -0.00276 -0.00013 0.00165
Se25 0.00268 -0.00014 -0.00102
Se26 -0.00110 -0.00092 0.00047
Se27 0.00067 0.00006 0.00035
Se28 0.00056 -0.00026 -0.00041
Se29 -0.00238 -0.00287 0.00049
Se30 -0.00057 -0.00046 0.00059
Se31 -0.00005 -0.00006 -0.00143
Se32 0.00124 -0.00021 -0.00010
Se33 0.00198 0.00090 -0.00189
Se34 0.00108 0.00045 0.00052
Se35 -0.00037 0.00120 -0.00179
Se36 -0.00051 -0.00036 0.00028
Sn1 -0.00060 0.00244 0.00123
Sn2 -0.00015 -0.00013 -0.00008
Sn3 0.00000 0.00034 0.00000
Sn4 -0.00028 -0.00019 0.00027
Sn5 0.00026 0.00002 -0.00049
Sn6 -0.00902 -0.00700 0.01139
Sn7 0.00430 -0.00183 -0.00208
Sn8 0.00026 0.00090 -0.00040

Se5 moved by 0.01337 -0.00681 0.00000
O1 0.00044 0.00090 -0.00028
O2 -0.00095 -0.00131 0.00115
O3 0.00002 0.00096 -0.00044
O4 0.00155 -0.00122 -0.00012
Si1 0.00023 0.00041 0.00052
Si2 0.00016 0.00017 -0.00105
Si3 -0.00224 0.00088 0.00115
Si4 0.00013 0.00053 -0.00021
Si5 0.00109 -0.00152 -0.00320
Si6 -0.00164 0.00127 -0.00058
Si7 0.00079 -0.00068 0.00114
Si8 0.04424 0.02366 0.02674
Si9 0.00093 0.00035 -0.00138
Si10 -0.00038 0.00098 0.00001
Si11 -0.00029 0.00014 0.00033
Si12 -0.00075 0.00001 0.00115
Se1 0.00026 0.00021 0.00126
Se2 -0.00167 0.00112 -0.00052
Se3 0.00010 -0.00072 -0.00064
Se4 0.00374 -0.00394 0.00036
Se5 -0.07451 -0.03239 -0.01680
Se6 -0.00019 0.00010 -0.00081
Se7 0.00045 0.00018 0.00025
Se8 -0.00091 -0.00023 0.00005
Se9 -0.00053 0.00014 -0.00054
Se10 0.00186 -0.00205 0.00167
Se11 -0.00093 -0.00038 0.00136
Se12 0.00028 0.00019 0.00079
Se13 0.01477 0.00221 0.00549
Se14 0.00316 0.00312 -0.00007
Se15 -0.00066 -0.00071 0.00070
Se16 0.00058 0.00006 0.00078
Se17 0.00075 0.00048 -0.00419
Se18 0.00087 -0.00105 -0.00042
Se19 0.00042 0.00069 0.00093
Se20 -0.00018 0.00027 -0.00093
Se21 0.00127 -0.00096 -0.00186
Se22 -0.00001 -0.00065 0.00048
Se23 0.00029 0.00052 0.00089
Se24 0.00210 0.00019 -0.00310
Se25 -0.00103 -0.00072 -0.00191
Se26 -0.00119 -0.00008 0.00030
Se27 0.00020 0.00003 0.00087
Se28 0.00040 -0.00014 0.00001
Se29 0.00070 0.00304 -0.00101
Se30 0.00069 0.00068 0.00101
Se31 0.00003 -0.00008 -0.00156
Se32 0.00126 -0.00028 -0.00029
Se33 -0.00226 -0.00200 0.00332
Se34 0.00089 0.00046 0.00070
Se35 0.00034 -0.00063 -0.00115
Se36 -0.00043 -0.00046 0.00012
Sn1 -0.00043 -0.00151 0.00053
Sn2 -0.00003 -0.00008 0.00039
Sn3 -0.00013 0.00017 0.00026
Sn4 -0.00017 0.00039 0.00037
Sn5 0.00032 0.00008 -0.00032
Sn6 0.00938 0.00740 -0.01219
Sn7 -0.00407 0.00173 0.00164
Sn8 0.00092 0.00007 -0.00119

Se5 moved by 0.00008 0.00000 -0.01500
O1 0.00069 0.00085 -0.00005
O2 -0.00124 -0.00061 -0.00070
O3 0.00026 0.00128 -0.00047
O4 0.00160 -0.00126 -0.00046
Si1 0.00002 0.00022 0.00120
Si2 -0.00053 0.00025 -0.00006
Si3 -0.00319 0.00208 -0.00051
Si4 0.00015 0.00001 0.00063
Si5 0.00074 0.00021 0.00164
Si6 -0.00111 0.00160 -0.00151
Si7 0.00137 -0.00105 0.00055
Si8 -0.04808 -0.03440 -0.05409
Si9 -0.00288 0.00101 0.00078
Si10 -0.00083 0.00028 0.00042
Si11 -0.00051 0.00025 0.00084
Si12 -0.00140 -0.00030 0.00124
Se1 0.00022 0.00025 0.00112
Se2 -0.00094 -0.00027 -0.00156
Se3 -0.00006 -0.00071 -0.00125
Se4 -0.00003 -0.00155 0.00114
Se5 0.01614 -0.00759 0.15973
Se6 -0.00013 0.00006 -0.00091
Se7 0.00058 -0.00045 -0.00076
Se8 -0.00084 -0.00015 -0.00032
Se9 -0.00045 0.00023 -0.00070
Se10 -0.00115 0.00286 -0.00658
Se11 -0.00090 -0.00027 0.00074
Se12 0.00034 0.00015 0.00050
Se13 -0.00676 -0.00029 -0.00015
Se14 -0.00446 -0.00403 0.00055
Se15 -0.00039 -0.00089 0.00066
Se16 -0.00026 -0.00034 0.00067
Se17 0.00261 -0.00099 -0.00446
Se18 0.00076 -0.00066 -0.00011
Se19 0.00065 0.00099 0.00117
Se20 -0.00007 0.00023 -0.00112
Se21 0.00062 0.00023 -0.00036
Se22 0.00012 -0.00032 0.00007
Se23 0.00032 0.00038 0.00058
Se24 0.00237 0.00032 -0.00262
Se25 -0.00768 -0.00723 -0.00611
Se26 -0.00099 -0.00043 0.00023
Se27 0.00081 0.00020 0.00028
Se28 0.00063 -0.00049 -0.00057
Se29 0.00666 0.00939 -0.00172
Se30 -0.00005 -0.00033 0.00100
Se31 0.00007 -0.00009 -0.00189
Se32 0.00123 -0.00042 -0.00065
Se33 0.00333 0.00148 -0.00208
Se34 0.00163 0.00085 -0.00004
Se35 -0.00030 -0.00013 -0.00259
Se36 -0.00054 -0.00029 -0.00011
Sn1 0.00139 -0.00062 0.00313
Sn2 0.00002 0.00009 0.00105
Sn3 0.00025 0.00012 0.00119
Sn4 0.00369 0.00017 -0.00009
Sn5 0.00052 0.00033 0.00049
Sn6 0.03497 0.03920 -0.08188
Sn7 -0.00049 -0.00024 -0.00326
Sn8 0.00148 0.00084 -0.00188

Se5 moved by -0.00008 0.00000 0.01500
O1 -0.00013 0.00166 0.00000
O2 -0.00182 -0.00154 0.00077
O3 -0.00084 0.00134 0.00050
O4 0.00143 -0.00092 0.00026
Si1 0.00047 0.00032 -0.00046
Si2 0.00081 0.00023 -0.00218
Si3 0.00077 -0.00244 0.00044
Si4 -0.00011 0.00034 -0.00082
Si5 0.00107 -0.00019 -0.00348
Si6 0.00167 -0.00132 0.00125
Si7 0.00103 0.00048 -0.00025
Si8 0.04906 0.03603 0.05624
Si9 0.00248 -0.00050 -0.00140
Si10 0.00090 -0.00044 -0.00035
Si11 -0.00004 0.00011 -0.00056
Si12 -0.00048 0.00038 0.00078
Se1 0.00002 0.00034 0.00184
Se2 -0.00068 0.00102 0.00010
Se3 0.00016 -0.00061 -0.00009
Se4 -0.00247 0.00072 -0.00087
Se5 -0.01539 0.00862 -0.15937
Se6 0.00002 0.00008 -0.00056
Se7 0.00043 0.00069 0.00129
Se8 -0.00038 -0.00035 0.00058
Se9 -0.00055 0.00009 -0.00035
Se10 0.00343 -0.00390 0.00527
Se11 -0.00090 -0.00050 0.00209
Se12 0.00020 -0.00004 0.00120
Se13 0.00633 0.00128 -0.00167
Se14 0.00480 0.00283 -0.00143
Se15 -0.00108 -0.00023 0.00109
Se16 0.00076 0.00073 0.00124
Se17 -0.00350 0.00192 0.00217
Se18 0.00021 0.00011 -0.00029
Se19 0.00039 0.00006 0.00114
Se20 -0.00028 0.00030 -0.00072
Se21 0.00078 -0.00130 -0.00144
Se22 -0.00003 -0.00102 0.00106
Se23 0.00022 0.00060 0.00130
Se24 -0.00311 -0.00025 0.00125
Se25 0.00947 0.00652 0.00326
Se26 -0.00129 -0.00058 0.00056
Se27 0.00006 -0.00011 0.00093
Se28 0.00033 0.00009 0.00017
Se29 -0.00841 -0.00928 0.00124
Se30 0.00016 0.00056 0.00060
Se31 -0.00009 -0.00005 -0.00109
Se32 0.00127 -0.00007 0.00027
Se33 -0.00363 -0.00271 0.00363
Se34 0.00036 0.00006 0.00125
Se35 0.00027 0.00070 -0.00031
Se36 -0.00040 -0.00053 0.00050
Sn1 -0.00251 0.00158 -0.00140
Sn2 -0.00020 -0.00030 -0.00074
Sn3 -0.00038 0.00038 -0.00093
Sn4 -0.00417 0.00009 0.00075
Sn5 0.00005 -0.00024 -0.00129
Sn6 -0.03707 -0.04107 0.08408
Sn7 0.00075 0.00009 0.00276
Sn8 -0.00025 0.00014 0.00018

Se6 moved by 0.00000 -0.01500 0.00000
O1 -0.00227 -0.00099 0.00025
O2 -0.00210 -0.00169 -0.00212
O3 0.00142 -0.00089 -0.00124
O4 0.01326 -0.02065 -0.00845
Si1 0.00060 -0.00006 -0.00014
Si2 -0.00205 -0.00086 -0.00231
Si3 0.00124 0.00177 -0.00387
Si4 0.00052 0.00017 0.00018
Si5 0.00172 0.00015 -0.00026
Si6 0.00008 0.00001 -0.00003
Si7 -0.00161 0.00007 -0.00124
Si8 -0.00045 0.00066 0.00095
Si9 -0.00039 0.00025 0.00002
Si10 0.00530 0.00442 0.00684
Si11 -0.00276 0.00249 0.00309
Si12 0.04465 -0.05148 0.02602
Se1 0.00021 0.00046 0.00150
Se2 -0.00111 0.00043 -0.00070
Se3 0.00036 -0.00073 -0.00011
Se4 -0.00103 -0.00023 -0.00009
Se5 -0.00007 -0.00011 0.00149
Se6 -0.08409 0.11938 0.01624
Se7 -0.00115 -0.00096 0.00040
Se8 -0.00080 -0.00035 0.00002
Se9 -0.00067 0.00018 -0.00047
Se10 0.00167 -0.00409 0.00417
Se11 -0.00055 0.00002 0.00181
Se12 0.00026 -0.00297 0.00086
Se13 0.00031 0.00044 -0.00137
Se14 -0.00002 -0.00062 -0.00067
Se15 0.00203 -0.00629 0.00047
Se16 0.00031 0.00025 0.00090
Se17 -0.00017 0.00026 -0.00047
Se18 0.00039 -0.00039 -0.00007
Se19 0.00072 0.00074 0.00215
Se20 0.00008 -0.00009 -0.00099
Se21 0.00092 -0.00018 -0.00042
Se22 0.00912 -0.00550 0.00776
Se23 0.00176 0.00172 -0.00011
Se24 -0.00033 0.00006 -0.00085
Se25 0.00089 -0.00053 -0.00154
Se26 -0.00327 -0.00315 0.00176
Se27 0.00043 0.00007 0.00047
Se28 0.00056 -0.00019 -0.00061
Se29 -0.00085 -0.00006 0.00001
Se30 0.00032 0.00172 -0.00026
Se31 0.00091 -0.00062 -0.00104
Se32 0.00478 -0.00303 -0.00468
Se33 -0.00015 -0.00053 0.00064
Se34 0.00306 0.00226 0.00177
Se35 0.00003 0.00021 -0.00154
Se36 -0.00060 -0.00045 -0.00047
Sn1 -0.00016 0.00052 -0.00030
Sn2 0.01495 -0.03207 -0.04400
Sn3 -0.00478 0.00300 -0.00132
Sn4 -0.00018 0.00013 0.00054
Sn5 0.00006 -0.00022 0.00007
Sn6 0.00025 0.00020 -0.00012
Sn7 -0.00037 -0.00169 0.00028
Sn8 -0.00120 -0.00039 0.00117

Se6 moved by 0.00000 0.01500 0.00000
O1 0.00281 0.00350 -0.00031
O2 -0.00095 -0.00041 0.00222
O3 -0.00199 0.00351 0.00127
O4 -0.01058 0.01891 0.00840
Si1 -0.00011 0.00060 0.00086
Si2 0.00236 0.00131 0.00005
Si3 -0.00357 -0.00222 0.00380
Si4 -0.00047 0.00017 -0.00037
Si5 0.00006 -0.00015 -0.00158
Si6 0.00046 0.00032 -0.00027
Si7 0.00396 -0.00066 0.00157
Si8 0.00013 0.00007 0.00121
Si9 -0.00006 0.00025 -0.00061
Si10 -0.00525 -0.00449 -0.00673
Si11 0.00217 -0.00211 -0.00279
Si12 -0.04932 0.05301 -0.02537
Se1 0.00003 0.00012 0.00146
Se2 -0.00052 0.00032 -0.00075
Se3 -0.00027 -0.00059 -0.00122
Se4 -0.00148 -0.00062 0.00038
Se5 0.00003 -0.00005 0.00151
Se6 0.08641 -0.12037 -0.01476
Se7 0.00217 0.00123 0.00013
Se8 -0.00042 -0.00014 0.00025
Se9 -0.00032 0.00014 -0.00059
Se10 0.00066 0.00289 -0.00527
Se11 -0.00125 -0.00079 0.00103
Se12 0.00028 0.00309 0.00082
Se13 -0.00074 0.00055 -0.00041
Se14 0.00040 -0.00057 -0.00024
Se15 -0.00339 0.00501 0.00129
Se16 0.00018 0.00013 0.00101
Se17 -0.00078 0.00069 -0.00178
Se18 0.00059 -0.00017 -0.00033
Se19 0.00030 0.00031 0.00015
Se20 -0.00043 0.00062 -0.00085
Se21 0.00049 -0.00090 -0.00138
Se22 -0.00910 0.00419 -0.00671
Se23 -0.00122 -0.00074 0.00199
Se24 -0.00031 0.00000 -0.00064
Se25 0.00084 -0.00029 -0.00137
Se26 0.00090 0.00210 -0.00098
Se27 0.00044 0.00003 0.00074
Se28 0.00041 -0.00021 0.00021
Se29 -0.00091 0.00016 -0.00052
Se30 -0.00018 -0.00149 0.00183
Se31 -0.00093 0.00047 -0.00195
Se32 -0.00228 0.00248 0.00421
Se33 -0.00013 -0.00056 0.00078
Se34 -0.00108 -0.00140 -0.00052
Se35 -0.00006 0.00036 -0.00140
Se36 -0.00033 -0.00037 0.00086
Sn1 -0.00092 0.00042 0.00203
Sn2 -0.01437 0.03136 0.04269
Sn3 0.00466 -0.00250 0.00155
Sn4 -0.00030 0.00007 0.00011
Sn5 0.00052 0.00032 -0.00087
Sn6 -0.00019 0.00017 -0.00033
Sn7 0.00060 0.00156 -0.00075
Sn8 0.00235 0.00137 -0.00276

Se6 moved by -0.01337 0.00681 0.00000
O1 0.00351 0.00420 -0.00043
O2 -0.00124 -0.00062 0.00300
O3 -0.00143 0.00297 0.00163
O4 -0.00736 0.01940 0.00799
Si1 -0.00010 0.00086 0.00080
Si2 0.00414 0.00195 0.00025
Si3 -0.00399 -0.00348 0.00410
Si4 -0.00038 0.00020 -0.00022
Si5 0.00109 0.00104 -0.00241
Si6 0.00037 0.00024 -0.00022
Si7 0.00326 -0.00064 -0.00052
Si8 0.00015 0.00024 0.00117
Si9 -0.00014 0.00022 -0.00064
Si10 -0.00527 -0.00527 -0.00623
Si11 -0.00026 -0.00109 -0.00070
Si12 -0.08736 0.07183 -0.04473
Se1 0.00002 0.00008 0.00145
Se2 -0.00070 0.00013 -0.00053
Se3 0.00005 -0.00077 -0.00133
Se4 -0.00140 -0.00052 0.00036
Se5 0.00013 -0.00010 0.00144
Se6 0.14220 -0.13281 0.01376
Se7 -0.00292 -0.00205 0.00026
Se8 -0.00053 -0.00022 0.00005
Se9 -0.00045 0.00007 -0.00045
Se10 0.00021 0.00301 -0.00520
Se11 -0.00151 -0.00120 0.00154
Se12 0.00016 0.00137 0.00041
Se13 -0.00058 0.00053 -0.00055
Se14 0.00026 -0.00061 -0.00017
Se15 -0.00420 0.00774 0.00162
Se16 0.00015 0.00017 0.00101
Se17 -0.00144 0.00077 -0.00185
Se18 0.00061 -0.00022 -0.00033
Se19 -0.00075 -0.00002 0.00116
Se20 -0.00012 0.00047 -0.00131
Se21 0.00044 -0.00052 -0.00088
Se22 -0.00616 0.00379 -0.00554
Se23 -0.00293 0.00016 0.00464
Se24 -0.00029 0.00000 -0.00067
Se25 0.00080 -0.00031 -0.00136
Se26 -0.00257 -0.00265 0.00197
Se27 0.00048 0.00007 0.00069
Se28 0.00040 -0.00029 0.00022
Se29 -0.00102 -0.00002 -0.00035
Se30 -0.00133 -0.00085 0.00295
Se31 -0.00123 0.00052 -0.00180
Se32 0.00080 0.00006 0.00021
Se33 -0.00010 -0.00052 0.00075
Se34 -0.01324 0.00154 -0.00632
Se35 -0.00010 0.00049 -0.00140
Se36 -0.00022 -0.00034 0.00045
Sn1 -0.00017 0.00152 0.00090
Sn2 -0.01806 0.02600 0.03445
Sn3 0.00379 -0.00206 0.00150
Sn4 -0.00008 -0.00011 0.00013
Sn5 0.00034 0.00076 -0.00074
Sn6 -0.00028 0.00011 -0.00032
Sn7 0.00019 0.00066 -0.00037
Sn8 0.00636 0.00409 -0.00325

Se6 moved by 0.01337 -0.00681 0.00000
O1 -0.00296 -0.00168 0.00038
O2 -0.00181 -0.00151 -0.00289
O3 0.00085 -0.00034 -0.00159
O4 0.01005 -0.02106 -0.00807
Si1 0.00059 -0.00033 -0.00008
Si2 -0.00385 -0.00149 -0.00250
Si3 0.00163 0.00303 -0.00411
Si4 0.00042 0.00014 0.00003
Si5 0.00069 -0.00101 0.00056
Si6 0.00017 0.00009 -0.00008
Si7 -0.00085 0.00005 0.00086
Si8 -0.00048 0.00049 0.00098
Si9 -0.00031 0.00028 0.00004
Si10 0.00536 0.00513 0.00631
Si11 -0.00027 0.00145 0.00097
Si12 0.08015 -0.06646 0.04330
Se1 0.00021 0.00051 0.00151
Se2 -0.00093 0.00063 -0.00093
Se3 0.00005 -0.00055 0.00001
Se4 -0.00111 -0.00033 -0.00007
Se5 -0.00016 -0.00006 0.00156
Se6 -0.13661 0.12802 -0.01040
Se7 0.00392 0.00232 0.00030
Se8 -0.00069 -0.00028 0.00023
Se9 -0.00054 0.00025 -0.00061
Se10 0.00212 -0.00421 0.00408
Se11 -0.00030 0.00043 0.00130
Se12 0.00038 -0.00124 0.00129
Se13 0.00016 0.00046 -0.00122
Se14 0.00012 -0.00058 -0.00073
Se15 0.00288 -0.00903 0.00012
Se16 0.00034 0.00021 0.00090
Se17 0.00049 0.00018 -0.00041
Se18 0.00037 -0.00034 -0.00007
Se19 0.00183 0.00109 0.00114
Se20 -0.00023 0.00006 -0.00052
Se21 0.00097 -0.00055 -0.00092
Se22 0.00625 -0.00508 0.00659
Se23 0.00346 0.00084 -0.00282
Se24 -0.00036 0.00007 -0.00081
Se25 0.00092 -0.00050 -0.00154
Se26 0.00030 0.00165 -0.00121
Se27 0.00039 0.00002 0.00052
Se28 0.00057 -0.00012 -0.00062
Se29 -0.00072 0.00012 -0.00017
Se30 0.00143 0.00105 -0.00131
Se31 0.00121 -0.00066 -0.00119
Se32 0.00166 -0.00056 -0.00059
Se33 -0.00019 -0.00057 0.00068
Se34 0.01493 -0.00062 0.00739
Se35 0.00007 0.00008 -0.00153
Se36 -0.00072 -0.00049 -0.00006
Sn1 -0.00092 -0.00061 0.00087
Sn2 0.01794 -0.02702 -0.03548
Sn3 -0.00392 0.00256 -0.00124
Sn4 -0.00040 0.00031 0.00051
Sn5 0.00024 -0.00067 -0.00007
Sn6 0.00034 0.00026 -0.00014
Sn7 0.00005 -0.00078 -0.00010
Sn8 -0.00519 -0.00306 0.00162

Se6 moved by 0.00008 0.00000 -0.01500
O1 -0.00136 -0.00059 -0.00046
O2 -0.00139 -0.00123 -0.00347
O3 0.00026 -0.00051 -0.00162
O4 0.01076 -0.01988 -0.00294
Si1 0.00023 0.00027 0.00097
Si2 -0.00135 -0.00198 -0.00295
Si3 -0.00085 0.00057 0.00202
Si4 0.00036 -0.00005 0.00064
Si5 0.00044 -0.00131 0.00019
Si6 -0.00019 0.00019 0.00065
Si7 0.00069 0.00142 0.00105
Si8 -0.00074 0.00060 0.00151
Si9 -0.00041 0.00014 0.00036
Si10 0.00381 0.00412 0.00686
Si11 -0.00298 -0.00002 0.00130
Si12 -0.04834 0.03757 -0.04842
Se1 0.00014 0.00030 0.00137
Se2 -0.00072 0.00049 -0.00077
Se3 -0.00001 -0.00077 -0.00082
Se4 -0.00108 -0.00018 -0.00044
Se5 0.00006 -0.00009 0.00132
Se6 0.02038 0.01715 0.15145
Se7 0.00192 0.00231 0.00137
Se8 -0.00075 -0.00024 -0.00036
Se9 -0.00045 0.00013 -0.00083
Se10 0.00026 0.00225 -0.00343
Se11 -0.00079 0.00008 0.00178
Se12 0.00008 -0.00009 -0.00008
Se13 0.00027 0.00040 -0.00161
Se14 0.00022 -0.00063 -0.00091
Se15 -0.00312 0.00406 0.00154
Se16 0.00036 0.00022 0.00074
Se17 -0.00073 0.00059 -0.00113
Se18 0.00044 -0.00038 -0.00075
Se19 0.00059 0.00035 0.00038
Se20 0.00026 -0.00004 -0.00141
Se21 0.00067 -0.00078 -0.00127
Se22 -0.00767 0.00481 -0.00395
Se23 0.00329 0.00003 -0.00173
Se24 -0.00027 0.00004 -0.00103
Se25 0.00091 -0.00065 -0.00188
Se26 -0.00059 -0.00043 0.00010
Se27 0.00049 0.00012 0.00037
Se28 0.00044 -0.00022 -0.00047
Se29 -0.00087 0.00022 -0.00055
Se30 0.00190 0.00116 -0.00147
Se31 -0.00046 0.00034 -0.00129
Se32 0.00432 -0.00199 -0.00259
Se33 -0.00017 -0.00039 0.00028
Se34 -0.00193 0.00175 0.00199
Se35 0.00006 0.00020 -0.00180
Se36 -0.00041 -0.00020 -0.00020
Sn1 -0.00122 0.00015 0.00150
Sn2 0.02065 -0.05095 -0.08844
Sn3 0.00315 0.00130 -0.00021
Sn4 -0.00001 0.00018 0.00116
Sn5 0.00029 0.00004 0.00018
Sn6 0.00024 0.00018 0.00053
Sn7 0.00046 -0.00065 0.00006
Sn8 0.00045 0.00050 -0.00241

Se6 moved by -0.00008 0.00000 0.01500
O1 0.00191 0.00311 0.00039
O2 -0.00170 -0.00085 0.00360
O3 -0.00082 0.00312 0.00164
O4 -0.00773 0.01766 0.00259
Si1 0.00026 0.00026 -0.00024
Si2 0.00163 0.00241 0.00067
Si3 -0.00153 -0.00101 -0.00201
Si4 -0.00032 0.00039 -0.00083
Si5 0.00137 0.00136 -0.00201
Si6 0.00073 0.00014 -0.00095
Si7 0.00166 -0.00202 -0.00073
Si8 0.00042 0.00013 0.00066
Si9 -0.00004 0.00036 -0.00096
Si10 -0.00366 -0.00425 -0.00673
Si11 0.00238 0.00039 -0.00099
Si12 0.04565 -0.03678 0.05077
Se1 0.00009 0.00029 0.00159
Se2 -0.00092 0.00027 -0.00068
Se3 0.00011 -0.00055 -0.00050
Se4 -0.00142 -0.00068 0.00073
Se5 -0.00009 -0.00008 0.00167
Se6 -0.02116 -0.01487 -0.15000
Se7 -0.00091 -0.00203 -0.00079
Se8 -0.00047 -0.00025 0.00063
Se9 -0.00054 0.00019 -0.00023
Se10 0.00210 -0.00345 0.00226
Se11 -0.00102 -0.00084 0.00106
Se12 0.00046 0.00019 0.00175
Se13 -0.00071 0.00059 -0.00014
Se14 0.00015 -0.00056 0.00000
Se15 0.00167 -0.00519 0.00019
Se16 0.00013 0.00016 0.00117
Se17 -0.00022 0.00037 -0.00115
Se18 0.00054 -0.00018 0.00035
Se19 0.00047 0.00072 0.00192
Se20 -0.00061 0.00056 -0.00043
Se21 0.00074 -0.00029 -0.00053
Se22 0.00767 -0.00603 0.00500
Se23 -0.00265 0.00095 0.00349
Se24 -0.00038 0.00002 -0.00046
Se25 0.00082 -0.00017 -0.00103
Se26 -0.00168 -0.00053 0.00066
Se27 0.00037 -0.00003 0.00085
Se28 0.00052 -0.00018 0.00007
Se29 -0.00088 -0.00012 0.00004
Se30 -0.00183 -0.00094 0.00308
Se31 0.00043 -0.00049 -0.00169
Se32 -0.00180 0.00139 0.00209
Se33 -0.00011 -0.00070 0.00114
Se34 0.00392 -0.00085 -0.00072
Se35 -0.00009 0.00037 -0.00114
Se36 -0.00052 -0.00063 0.00059
Sn1 0.00015 0.00080 0.00023
Sn2 -0.01938 0.04788 0.08573
Sn3 -0.00328 -0.00074 0.00045
Sn4 -0.00047 0.00002 -0.00051
Sn5 0.00029 0.00005 -0.00099
Sn6 -0.00018 0.00019 -0.00098
Sn7 -0.00024 0.00052 -0.00050
Sn8 0.00070 0.00043 0.00084

Se7 moved by 0.00000 -0.01500 0.00000
O1 0.00158 0.00078 -0.00004
O2 -0.00124 -0.00084 -0.00042
O3 0.00024 0.00117 -0.00014
O4 0.00127 -0.00177 -0.00012
Si1 -0.00031 0.00020 0.00102
Si2 0.03303 -0.04833 -0.05030
Si3 -0.00318 0.00123 -0.00175
Si4 0.00006 0.00001 0.00058
Si5 0.00073 -0.00012 -0.00033
Si6 0.00000 0.00023 0.00026
Si7 0.00081 -0.00083 0.00037
Si8 0.00011 0.00056 0.00164
Si9 -0.00043 0.00032 0.00026
Si10 -0.00107 0.00003 0.00042
Si11 -0.00112 0.00014 0.00039
Si12 0.00295 0.00169 0.00206
Se1 0.00006 0.00029 0.00115
Se2 -0.00092 0.00034 -0.00081
Se3 0.00023 -0.00088 -0.00128
Se4 -0.00121 -0.00033 -0.00010
Se5 0.00009 0.00023 0.00093
Se6 -0.00308 -0.00103 0.00143
Se7 -0.00394 0.09378 0.08404
Se8 -0.00060 -0.00011 -0.00015
Se9 -0.00025 0.00020 -0.00087
Se10 0.00140 -0.00114 -0.00068
Se11 -0.00126 0.00190 0.00146
Se12 0.00098 0.00014 0.00061
Se13 -0.00022 0.00041 -0.00094
Se14 0.00021 -0.00060 -0.00068
Se15 0.00044 -0.00419 0.00236
Se16 0.00028 0.00020 0.00082
Se17 -0.00092 -0.00363 -0.00478
Se18 0.00043 -0.00040 -0.00052
Se19 0.00107 -0.00082 0.00329
Se20 0.00081 -0.00151 0.00003
Se21 0.00074 -0.00053 -0.00094
Se22 -0.00030 -0.00293 0.00126
Se23 -0.00291 -0.00632 -0.00445
Se24 -0.00014 0.00001 -0.00101
Se25 0.00076 -0.00054 -0.00178
Se26 -0.00060 0.00034 0.00095
Se27 0.00051 -0.00006 0.00054
Se28 0.00043 -0.00027 -0.00045
Se29 -0.00115 -0.00036 -0.00036
Se30 0.00019 0.00001 0.00063
Se31 0.00682 -0.00691 -0.01085
Se32 0.00125 -0.00030 0.00041
Se33 -0.00011 -0.00042 0.00033
Se34 -0.00372 -0.00177 -0.00353
Se35 -0.00001 0.00024 -0.00166
Se36 -0.00026 -0.00076 -0.00001
Sn1 0.00041 0.00102 0.00089
Sn2 0.00051 0.00081 -0.00436
Sn3 -0.00154 0.00263 0.00459
Sn4 -0.00005 0.00007 0.00084
Sn5 0.00108 -0.00051 -0.00013
Sn6 -0.00008 -0.00024 0.00048
Sn7 0.00017 -0.00012 0.00027
Sn8 -0.02904 -0.02039 -0.02084

Se7 moved by 0.00000 0.01500 0.00000
O1 -0.00106 0.00176 -0.00001
O2 -0.00181 -0.00131 0.00051
O3 -0.00083 0.00146 0.00017
O4 0.00175 -0.00041 -0.00007
Si1 0.00080 0.00035 -0.00029
Si2 -0.03148 0.04784 0.04568
Si3 0.00082 -0.00170 0.00181
Si4 -0.00003 0.00034 -0.00078
Si5 0.00106 0.00014 -0.00151
Si6 0.00054 0.00009 -0.00056
Si7 0.00160 0.00025 -0.00003
Si8 -0.00043 0.00016 0.00051
Si9 -0.00001 0.00019 -0.00087
Si10 0.00118 -0.00018 -0.00036
Si11 0.00053 0.00023 -0.00012
Si12 -0.00485 -0.00157 -0.00006
Se1 0.00017 0.00029 0.00181
Se2 -0.00071 0.00042 -0.00064
Se3 -0.00014 -0.00045 -0.00006
Se4 -0.00129 -0.00052 0.00039
Se5 -0.00012 -0.00040 0.00207
Se6 0.00294 0.00116 -0.00288
Se7 0.00277 -0.09263 -0.08189
Se8 -0.00062 -0.00039 0.00042
Se9 -0.00074 0.00011 -0.00018
Se10 0.00094 0.00000 -0.00053
Se11 -0.00057 -0.00266 0.00145
Se12 -0.00043 -0.00001 0.00109
Se13 -0.00020 0.00057 -0.00083
Se14 0.00016 -0.00059 -0.00022
Se15 -0.00193 0.00319 -0.00064
Se16 0.00021 0.00018 0.00109
Se17 -0.00003 0.00469 0.00267
Se18 0.00055 -0.00016 0.00012
Se19 -0.00001 0.00186 -0.00096
Se20 -0.00115 0.00205 -0.00189
Se21 0.00067 -0.00054 -0.00086
Se22 0.00044 0.00157 -0.00013
Se23 0.00339 0.00717 0.00619
Se24 -0.00051 0.00006 -0.00047
Se25 0.00097 -0.00027 -0.00112
Se26 -0.00170 -0.00132 -0.00018
Se27 0.00036 0.00015 0.00068
Se28 0.00053 -0.00013 0.00006
Se29 -0.00060 0.00046 -0.00015
Se30 -0.00007 0.00022 0.00097
Se31 -0.00674 0.00669 0.00775
Se32 0.00126 -0.00020 -0.00080
Se33 -0.00018 -0.00067 0.00110
Se34 0.00578 0.00272 0.00479
Se35 -0.00002 0.00034 -0.00127
Se36 -0.00067 -0.00006 0.00041
Sn1 -0.00151 -0.00011 0.00086
Sn2 -0.00069 -0.00107 0.00468
Sn3 0.00143 -0.00212 -0.00429
Sn4 -0.00043 0.00013 -0.00020
Sn5 -0.00051 0.00061 -0.00070
Sn6 0.00014 0.00061 -0.00094
Sn7 0.00007 0.00000 -0.00075
Sn8 0.03102 0.02139 0.01994

Se7 moved by -0.01337 0.00681 0.00000
O1 -0.00161 0.00091 -0.00027
O2 -0.00192 -0.00098 -0.00008
O3 -0.00049 0.00202 -0.00021
O4 0.00134 -0.00061 -0.00085
Si1 0.00110 0.00021 -0.00009
Si2 -0.06107 0.05474 0.06169
Si3 0.00280 -0.00117 0.00102
Si4 0.00087 -0.00023 -0.00027
Si5 0.00109 0.00003 -0.00103
Si6 0.00044 0.00008 -0.00024
Si7 -0.00035 -0.00201 0.00225
Si8 -0.00041 0.00015 0.00070
Si9 -0.00038 0.00020 -0.00062
Si10 0.00126 -0.00034 0.00045
Si11 0.00172 0.00119 -0.00034
Si12 -0.00106 -0.00289 0.00354
Se1 0.00021 0.00023 0.00180
Se2 -0.00075 0.00037 -0.00073
Se3 -0.00072 -0.00015 0.00008
Se4 -0.00129 -0.00046 0.00021
Se5 -0.00011 -0.00043 0.00182
Se6 -0.00288 -0.00093 -0.00048
Se7 0.13265 -0.04458 -0.04737
Se8 -0.00067 -0.00034 0.00030
Se9 -0.00074 0.00028 -0.00037
Se10 0.00053 -0.00028 -0.00052
Se11 -0.00051 -0.00060 0.00741
Se12 -0.00055 -0.00034 0.00113
Se13 -0.00019 0.00055 -0.00086
Se14 0.00011 -0.00068 -0.00046
Se15 -0.00226 0.00181 0.00021
Se16 0.00025 0.00016 0.00099
Se17 0.00018 0.00535 0.00522
Se18 0.00033 -0.00017 -0.00020
Se19 0.00068 0.00208 -0.00095
Se20 -0.00172 0.00150 -0.00203
Se21 0.00101 -0.00056 -0.00134
Se22 -0.00199 0.00138 -0.00071
Se23 -0.00004 -0.00515 -0.00260
Se24 -0.00047 0.00005 -0.00057
Se25 0.00092 -0.00031 -0.00119
Se26 -0.00392 0.00010 -0.00302
Se27 0.00041 0.00030 0.00049
Se28 0.00078 -0.00017 -0.00013
Se29 -0.00075 0.00048 -0.00018
Se30 -0.00014 0.00013 0.00089
Se31 -0.00745 0.00860 0.00932
Se32 0.00106 -0.00048 -0.00048
Se33 -0.00013 -0.00063 0.00094
Se34 0.00123 0.00094 -0.00006
Se35 -0.00007 0.00023 -0.00116
Se36 -0.00171 -0.00020 -0.00040
Sn1 -0.00099 0.00016 0.00110
Sn2 0.00225 0.00034 -0.00002
Sn3 0.00056 -0.00083 -0.00570
Sn4 -0.00031 0.00022 -0.00002
Sn5 -0.00205 0.00106 -0.00032
Sn6 0.00022 0.00067 -0.00058
Sn7 0.00008 0.00015 -0.00024
Sn8 -0.05436 -0.02115 -0.02488

Se7 moved by 0.01337 -0.00681 0.00000
O1 0.00215 0.00162 0.00021
O2 -0.00113 -0.00116 0.00017
O3 -0.00009 0.00058 0.00024
O4 0.00168 -0.00157 0.00063
Si1 -0.00062 0.00034 0.00083
Si2 0.06216 -0.05616 -0.06714
Si3 -0.00520 0.00075 -0.00104
Si4 -0.00082 0.00057 0.00008
Si5 0.00069 -0.00001 -0.00082
Si6 0.00011 0.00025 -0.00005
Si7 0.00277 0.00147 -0.00194
Si8 0.00009 0.00058 0.00146
Si9 -0.00007 0.00030 0.00002
Si10 -0.00116 0.00018 -0.00037
Si11 -0.00225 -0.00082 0.00061
Si12 -0.00077 0.00296 -0.00146
Se1 0.00003 0.00036 0.00116
Se2 -0.00088 0.00039 -0.00072
Se3 0.00082 -0.00118 -0.00144
Se4 -0.00122 -0.00039 0.00008
Se5 0.00008 0.00027 0.00117
Se6 0.00274 0.00103 -0.00100
Se7 -0.13316 0.04603 0.05059
Se8 -0.00055 -0.00016 -0.00003
Se9 -0.00025 0.00004 -0.00068
Se10 0.00181 -0.00087 -0.00069
Se11 -0.00132 -0.00016 -0.00457
Se12 0.00109 0.00046 0.00057
Se13 -0.00024 0.00044 -0.00091
Se14 0.00027 -0.00051 -0.00044
Se15 0.00078 -0.00288 0.00152
Se16 0.00024 0.00022 0.00092
Se17 -0.00108 -0.00441 -0.00744
Se18 0.00065 -0.00039 -0.00020
Se19 0.00035 -0.00106 0.00327
Se20 0.00135 -0.00095 0.00016
Se21 0.00040 -0.00051 -0.00046
Se22 0.00212 -0.00278 0.00183
Se23 0.00062 0.00610 0.00450
Se24 -0.00017 0.00001 -0.00092
Se25 0.00080 -0.00051 -0.00172
Se26 0.00172 -0.00111 0.00387
Se27 0.00046 -0.00020 0.00072
Se28 0.00019 -0.00023 -0.00027
Se29 -0.00100 -0.00038 -0.00033
Se30 0.00025 0.00009 0.00071
Se31 0.00761 -0.00898 -0.01250
Se32 0.00145 -0.00002 0.00009
Se33 -0.00015 -0.00047 0.00048
Se34 0.00073 -0.00001 0.00124
Se35 0.00003 0.00034 -0.00177
Se36 0.00076 -0.00061 0.00079
Sn1 -0.00011 0.00077 0.00064
Sn2 -0.00244 -0.00054 0.00036
Sn3 -0.00073 0.00134 0.00598
Sn4 -0.00017 -0.00001 0.00067
Sn5 0.00262 -0.00095 -0.00049
Sn6 -0.00016 -0.00031 0.00013
Sn7 0.00016 -0.00027 -0.00023
Sn8 0.05597 0.02310 0.02393

Se7 moved by 0.00008 0.00000 -0.01500
O1 0.00183 0.00157 -0.00015
O2 -0.00154 -0.00060 -0.00004
O3 -0.00072 0.00212 -0.00017
O4 0.00150 -0.00012 0.00122
Si1 -0.00015 -0.00056 0.00079
Si2 0.04466 -0.05154 -0.07439
Si3 -0.00406 0.00220 -0.00243
Si4 0.00066 0.00022 0.00094
Si5 0.00069 0.00031 -0.00046
Si6 -0.00026 0.00041 0.00094
Si7 0.00092 -0.00105 0.00246
Si8 -0.00075 0.00032 0.00270
Si9 -0.00076 0.00008 0.00105
Si10 -0.00035 -0.00233 -0.00064
Si11 0.00075 0.00023 -0.00011
Si12 0.00094 0.00012 0.00053
Se1 0.00017 0.00102 0.00120
Se2 -0.00077 0.00012 -0.00087
Se3 0.00006 -0.00043 -0.00051
Se4 -0.00127 -0.00020 -0.00055
Se5 0.00023 0.00035 0.00047
Se6 0.00004 0.00023 0.00033
Se7 -0.01482 0.08445 0.12800
Se8 -0.00055 0.00004 -0.00040
Se9 -0.00033 0.00039 -0.00102
Se10 0.00161 -0.00176 -0.00060
Se11 0.00505 -0.00223 -0.01304
Se12 0.00064 -0.00019 0.00120
Se13 -0.00028 0.00062 -0.00126
Se14 0.00025 -0.00078 -0.00100
Se15 0.00027 -0.00386 0.00335
Se16 0.00039 0.00020 0.00065
Se17 -0.00014 -0.00635 -0.00640
Se18 0.00026 -0.00073 -0.00082
Se19 -0.00010 0.00286 -0.00258
Se20 -0.00335 0.00301 -0.00326
Se21 0.00069 -0.00091 -0.00179
Se22 -0.00111 -0.00152 0.00037
Se23 -0.00221 -0.00599 -0.00243
Se24 -0.00006 0.00000 -0.00126
Se25 0.00086 -0.00082 -0.00255
Se26 -0.00385 0.00038 -0.00159
Se27 0.00047 0.00018 0.00007
Se28 0.00009 -0.00027 -0.00101
Se29 -0.00085 0.00016 -0.00156
Se30 0.00009 -0.00015 0.00050
Se31 0.00248 -0.00329 -0.00297
Se32 0.00068 -0.00004 0.00054
Se33 -0.00007 -0.00019 -0.00013
Se34 0.00076 0.00015 0.00073
Se35 0.00032 0.00034 -0.00216
Se36 -0.00129 -0.00017 -0.00058
Sn1 -0.00107 0.00173 0.00234
Sn2 -0.00071 0.00239 -0.00384
Sn3 -0.00114 0.00174 0.00078
Sn4 -0.00019 0.00014 0.00177
Sn5 0.00461 -0.00305 0.00280
Sn6 0.00006 -0.00041 0.00134
Sn7 0.00075 0.00009 0.00099
Sn8 -0.03006 -0.01859 -0.02549

Se7 moved by -0.00008 0.00000 0.01500
O1 -0.00130 0.00096 0.00011
O2 -0.00150 -0.00154 0.00012
O3 0.00013 0.00049 0.00020
O4 0.00151 -0.00208 -0.00144
Si1 0.00065 0.00109 -0.00007
Si2 -0.04206 0.04865 0.06916
Si3 0.00170 -0.00264 0.00243
Si4 -0.00063 0.00013 -0.00113
Si5 0.00109 -0.00030 -0.00138
Si6 0.00080 -0.00008 -0.00124
Si7 0.00148 0.00048 -0.00215
Si8 0.00042 0.00041 -0.00054
Si9 0.00031 0.00042 -0.00165
Si10 0.00045 0.00221 0.00071
Si11 -0.00132 0.00015 0.00040
Si12 -0.00281 0.00001 0.00151
Se1 0.00007 -0.00043 0.00177
Se2 -0.00086 0.00064 -0.00058
Se3 0.00003 -0.00090 -0.00082
Se4 -0.00123 -0.00065 0.00083
Se5 -0.00026 -0.00051 0.00252
Se6 -0.00010 -0.00006 -0.00182
Se7 0.01224 -0.08155 -0.12446
Se8 -0.00067 -0.00054 0.00068
Se9 -0.00066 -0.00006 -0.00004
Se10 0.00072 0.00062 -0.00061
Se11 -0.00665 0.00140 0.01560
Se12 -0.00010 0.00031 0.00051
Se13 -0.00013 0.00037 -0.00052
Se14 0.00012 -0.00041 0.00009
Se15 -0.00174 0.00277 -0.00164
Se16 0.00011 0.00018 0.00126
Se17 -0.00085 0.00743 0.00433
Se18 0.00072 0.00017 0.00043
Se19 0.00116 -0.00188 0.00492
Se20 0.00296 -0.00241 0.00139
Se21 0.00072 -0.00017 -0.00001
Se22 0.00117 0.00018 0.00076
Se23 0.00269 0.00683 0.00415
Se24 -0.00059 0.00006 -0.00022
Se25 0.00086 0.00000 -0.00036
Se26 0.00162 -0.00137 0.00238
Se27 0.00040 -0.00009 0.00114
Se28 0.00087 -0.00013 0.00061
Se29 -0.00090 -0.00006 0.00104
Se30 0.00002 0.00038 0.00109
Se31 -0.00250 0.00315 0.00004
Se32 0.00181 -0.00046 -0.00092
Se33 -0.00022 -0.00090 0.00156
Se34 0.00122 0.00076 0.00048
Se35 -0.00036 0.00024 -0.00077
Se36 0.00036 -0.00065 0.00098
Sn1 -0.00003 -0.00081 -0.00060
Sn2 0.00054 -0.00263 0.00415
Sn3 0.00101 -0.00124 -0.00053
Sn4 -0.00029 0.00006 -0.00112
Sn5 -0.00398 0.00311 -0.00362
Sn6 0.00000 0.00078 -0.00180
Sn7 -0.00052 -0.00022 -0.00146
Sn8 0.03230 0.02032 0.02411

Se8 moved by 0.00000 -0.01500 0.00000
O1 0.00018 0.00123 0.00024
O2 -0.00150 -0.00128 0.00072
O3 -0.00038 0.00134 0.00031
O4 0.00159 -0.00089 0.00044
Si1 -0.02911 -0.04164 0.04505
Si2 0.00064 0.00033 -0.00171
Si3 -0.00092 -0.00020 -0.00055
Si4 -0.00161 0.00041 0.00426
Si5 0.00090 -0.00040 -0.00155
Si6 0.00282 0.00129 0.00204
Si7 0.00157 -0.00069 -0.00066
Si8 -0.00013 0.00038 0.00071
Si9 -0.00331 0.00299 -0.00218
Si10 -0.00007 -0.00003 -0.00072
Si11 0.00076 0.00036 -0.00027
Si12 -0.00092 0.00014 0.00044
Se1 -0.00641 -0.00539 0.01081
Se2 -0.00088 0.00051 -0.00054
Se3 0.00053 0.00166 -0.00076
Se4 -0.00177 -0.00061 -0.00013
Se5 -0.00007 -0.00016 0.00160
Se6 -0.00008 -0.00003 -0.00073
Se7 0.00048 0.00027 0.00057
Se8 -0.01147 0.09442 -0.07932
Se9 0.00276 -0.00739 0.00592
Se10 0.00118 -0.00045 -0.00034
Se11 -0.00105 -0.00072 0.00196
Se12 -0.00090 -0.00189 -0.00064
Se13 0.00000 -0.00033 -0.00158
Se14 0.00019 -0.00037 -0.00038
Se15 -0.00067 -0.00061 0.00126
Se16 0.00047 -0.00374 0.00285
Se17 -0.00050 0.00050 -0.00096
Se18 0.00023 -0.00087 -0.00144
Se19 0.00048 0.00054 0.00126
Se20 -0.00115 0.00032 -0.00058
Se21 0.00076 -0.00074 0.00011
Se22 0.00008 -0.00073 0.00080
Se23 0.00003 0.00058 0.00128
Se24 -0.00325 -0.00189 0.00000
Se25 0.00052 0.00055 -0.00165
Se26 -0.00121 -0.00066 0.00087
Se27 0.00434 -0.00149 -0.00108
Se28 0.00092 -0.00313 -0.00055
Se29 -0.00088 -0.00002 -0.00019
Se30 0.00015 0.00012 0.00082
Se31 0.00005 -0.00005 -0.00120
Se32 0.00088 -0.00069 -0.00008
Se33 0.00024 -0.00086 0.00066
Se34 0.00097 0.00034 0.00079
Se35 0.00608 -0.00334 0.00222
Se36 -0.00023 -0.00062 -0.00051
Sn1 -0.00071 0.00034 0.00038
Sn2 -0.00008 -0.00037 -0.00046
Sn3 -0.00066 -0.00031 -0.00007
Sn4 0.03866 -0.03021 0.01905
Sn5 0.00106 0.00244 -0.00473
Sn6 0.00014 0.00053 0.00016
Sn7 -0.00012 0.00064 -0.00065
Sn8 0.00039 0.00060 -0.00138

Se8 moved by 0.00000 0.01500 0.00000
O1 0.00036 0.00128 -0.00030
O2 -0.00155 -0.00086 -0.00064
O3 -0.00020 0.00128 -0.00028
O4 0.00143 -0.00130 -0.00065
Si1 0.02855 0.04172 -0.04242
Si2 -0.00035 0.00015 -0.00054
Si3 -0.00145 -0.00022 0.00056
Si4 0.00165 -0.00013 -0.00444
Si5 0.00088 0.00042 -0.00028
Si6 -0.00234 -0.00095 -0.00236
Si7 0.00081 0.00012 0.00098
Si8 -0.00021 0.00036 0.00144
Si9 0.00289 -0.00249 0.00162
Si10 0.00016 -0.00012 0.00080
Si11 -0.00127 0.00001 0.00057
Si12 -0.00095 -0.00004 0.00160
Se1 0.00655 0.00594 -0.00778
Se2 -0.00075 0.00025 -0.00092
Se3 -0.00040 -0.00297 -0.00062
Se4 -0.00073 -0.00023 0.00042
Se5 0.00004 -0.00001 0.00140
Se6 -0.00004 0.00018 -0.00075
Se7 0.00054 -0.00001 -0.00001
Se8 0.01270 -0.09467 0.07840
Se9 -0.00369 0.00757 -0.00681
Se10 0.00116 -0.00070 -0.00087
Se11 -0.00075 -0.00005 0.00088
Se12 0.00143 0.00203 0.00238
Se13 -0.00043 0.00130 -0.00019
Se14 0.00018 -0.00082 -0.00052
Se15 -0.00080 -0.00049 0.00047
Se16 0.00004 0.00425 -0.00105
Se17 -0.00045 0.00046 -0.00132
Se18 0.00075 0.00030 0.00105
Se19 0.00056 0.00051 0.00104
Se20 0.00080 0.00021 -0.00125
Se21 0.00065 -0.00033 -0.00191
Se22 0.00000 -0.00062 0.00033
Se23 0.00051 0.00040 0.00060
Se24 0.00267 0.00199 -0.00149
Se25 0.00118 -0.00137 -0.00127
Se26 -0.00108 -0.00034 -0.00010
Se27 -0.00344 0.00154 0.00227
Se28 0.00000 0.00273 0.00015
Se29 -0.00087 0.00012 -0.00033
Se30 -0.00003 0.00010 0.00078
Se31 -0.00007 -0.00009 -0.00178
Se32 0.00161 0.00020 -0.00031
Se33 -0.00053 -0.00023 0.00077
Se34 0.00099 0.00056 0.00044
Se35 -0.00624 0.00399 -0.00515
Se36 -0.00071 -0.00021 0.00091
Sn1 -0.00038 0.00059 0.00136
Sn2 -0.00010 0.00015 0.00078
Sn3 0.00053 0.00083 0.00036
Sn4 -0.04043 0.03062 -0.01925
Sn5 -0.00050 -0.00233 0.00390
Sn6 -0.00009 -0.00018 -0.00061
Sn7 0.00037 -0.00078 0.00018
Sn8 0.00078 0.00037 -0.00022

Se8 moved by -0.01337 0.00681 0.00000
O1 0.00029 0.00126 -0.00018
O2 -0.00160 -0.00097 -0.00029
O3 -0.00031 0.00135 -0.00008
O4 0.00154 -0.00120 -0.00035
Si1 -0.03504 -0.01154 0.02873
Si2 0.00051 0.00050 -0.00110
Si3 -0.00134 -0.00021 0.00037
Si4 0.00361 -0.00097 -0.00552
Si5 0.00094 0.00015 -0.00059
Si6 0.00237 -0.00002 -0.00046
Si7 0.00125 -0.00041 0.00021
Si8 -0.00184 0.00170 0.00303
Si9 0.00249 0.00031 0.00365
Si10 0.00014 -0.00010 0.00041
Si11 0.00097 -0.00093 -0.00005
Si12 -0.00119 0.00003 0.00126
Se1 -0.00156 -0.00312 0.00479
Se2 -0.00087 0.00029 -0.00083
Se3 0.00013 -0.00265 0.00281
Se4 -0.00164 -0.00039 0.00015
Se5 0.00010 -0.00047 0.00124
Se6 -0.00005 -0.00005 -0.00087
Se7 0.00047 0.00008 0.00020
Se8 0.15006 -0.05552 0.01700
Se9 -0.00432 0.01255 -0.00986
Se10 0.00118 -0.00064 -0.00078
Se11 -0.00141 -0.00071 0.00188
Se12 -0.00010 0.00060 0.00098
Se13 -0.00015 0.00012 -0.00127
Se14 0.00029 -0.00068 -0.00077
Se15 -0.00088 -0.00047 0.00061
Se16 0.00039 -0.00209 0.00288
Se17 -0.00044 0.00048 -0.00123
Se18 -0.00042 0.00028 0.00089
Se19 0.00060 0.00060 0.00114
Se20 -0.00037 0.00063 -0.00090
Se21 0.00057 -0.00036 -0.00080
Se22 0.00023 -0.00062 0.00041
Se23 0.00020 0.00029 0.00077
Se24 -0.00145 -0.00038 -0.00014
Se25 -0.00124 -0.00047 -0.00422
Se26 -0.00116 -0.00047 0.00037
Se27 -0.00573 0.00238 0.00251
Se28 -0.00161 0.00076 -0.00069
Se29 -0.00060 0.00013 -0.00064
Se30 -0.00003 0.00004 0.00075
Se31 0.00005 -0.00010 -0.00149
Se32 0.00035 0.00014 -0.00105
Se33 -0.00075 -0.00025 0.00027
Se34 0.00102 0.00048 0.00060
Se35 -0.00630 0.00444 -0.00626
Se36 -0.00109 -0.00001 0.00083
Sn1 -0.00057 0.00043 0.00130
Sn2 0.00079 0.00029 0.00060
Sn3 -0.00125 -0.00007 0.00038
Sn4 -0.09662 0.05642 -0.03794
Sn5 -0.00019 -0.00132 -0.00201
Sn6 0.00032 -0.00002 0.00012
Sn7 0.00067 0.00001 -0.00019
Sn8 0.00062 0.00047 -0.00064

Se8 moved by 0.01337 -0.00681 0.00000
O1 0.00026 0.00126 0.00011
O2 -0.00145 -0.00117 0.00036
O3 -0.00027 0.00127 0.00010
O4 0.00148 -0.00100 0.00013
Si1 0.03603 0.01207 -0.02829
Si2 -0.00022 -0.00001 -0.00114
Si3 -0.00104 -0.00021 -0.00035
Si4 -0.00359 0.00123 0.00533
Si5 0.00085 -0.00013 -0.00124
Si6 -0.00182 0.00033 0.00015
Si7 0.00113 -0.00017 0.00011
Si8 0.00148 -0.00094 -0.00084
Si9 -0.00280 0.00017 -0.00417
Si10 -0.00004 -0.00005 -0.00032
Si11 -0.00152 0.00129 0.00033
Si12 -0.00068 0.00007 0.00079
Se1 0.00183 0.00371 -0.00189
Se2 -0.00076 0.00046 -0.00063
Se3 0.00000 0.00131 -0.00417
Se4 -0.00086 -0.00046 0.00014
Se5 -0.00013 0.00029 0.00174
Se6 -0.00006 0.00019 -0.00062
Se7 0.00055 0.00018 0.00035
Se8 -0.14725 0.05190 -0.01357
Se9 0.00336 -0.01231 0.00893
Se10 0.00115 -0.00051 -0.00043
Se11 -0.00038 -0.00006 0.00097
Se12 0.00062 -0.00051 0.00070
Se13 -0.00027 0.00087 -0.00050
Se14 0.00008 -0.00052 -0.00013
Se15 -0.00059 -0.00063 0.00112
Se16 0.00010 0.00252 -0.00102
Se17 -0.00050 0.00047 -0.00105
Se18 0.00140 -0.00083 -0.00127
Se19 0.00044 0.00045 0.00115
Se20 0.00003 -0.00009 -0.00094
Se21 0.00084 -0.00072 -0.00100
Se22 -0.00014 -0.00073 0.00072
Se23 0.00034 0.00068 0.00111
Se24 0.00081 0.00045 -0.00136
Se25 0.00287 -0.00036 0.00122
Se26 -0.00114 -0.00053 0.00040
Se27 0.00672 -0.00238 -0.00134
Se28 0.00256 -0.00107 0.00034
Se29 -0.00114 -0.00002 0.00011
Se30 0.00015 0.00019 0.00084
Se31 -0.00007 -0.00005 -0.00150
Se32 0.00213 -0.00063 0.00065
Se33 0.00046 -0.00084 0.00116
Se34 0.00094 0.00043 0.00063
Se35 0.00598 -0.00363 0.00330
Se36 0.00015 -0.00081 -0.00043
Sn1 -0.00052 0.00049 0.00046
Sn2 -0.00096 -0.00051 -0.00028
Sn3 0.00114 0.00060 -0.00009
Sn4 0.09168 -0.05313 0.03568
Sn5 0.00077 0.00133 0.00123
Sn6 -0.00026 0.00041 -0.00058
Sn7 -0.00043 -0.00014 -0.00027
Sn8 0.00055 0.00050 -0.00096

Se8 moved by 0.00008 0.00000 -0.01500
O1 0.00041 0.00120 -0.00067
O2 -0.00163 -0.00051 -0.00100
O3 0.00016 0.00115 -0.00079
O4 0.00139 -0.00180 -0.00151
Si1 0.04719 0.04456 -0.07674
Si2 -0.00028 0.00096 -0.00081
Si3 -0.00175 -0.00013 0.00132
Si4 -0.00054 -0.00152 -0.00338
Si5 0.00086 -0.00051 -0.00035
Si6 -0.00198 -0.00236 -0.00331
Si7 -0.00040 0.00014 0.00257
Si8 -0.00064 0.00130 0.00389
Si9 0.00148 0.00049 -0.00143
Si10 0.00018 0.00015 0.00184
Si11 0.00065 0.00039 -0.00011
Si12 -0.00107 0.00022 0.00241
Se1 0.00296 0.00330 -0.00036
Se2 -0.00087 0.00033 -0.00103
Se3 0.00428 0.00084 -0.01260
Se4 -0.00060 0.00012 0.00047
Se5 -0.00024 -0.00070 0.00105
Se6 -0.00022 -0.00005 -0.00123
Se7 0.00055 -0.00015 -0.00027
Se8 -0.02286 -0.07766 0.12179
Se9 -0.00334 0.00734 -0.00430
Se10 0.00110 -0.00092 -0.00125
Se11 -0.00096 -0.00040 0.00165
Se12 -0.00244 -0.00305 -0.00141
Se13 0.00043 -0.00096 -0.00409
Se14 -0.00009 -0.00067 -0.00034
Se15 -0.00089 -0.00029 0.00020
Se16 -0.00011 0.00661 -0.00115
Se17 -0.00026 0.00041 -0.00158
Se18 0.00122 0.00082 0.00150
Se19 0.00053 0.00039 0.00051
Se20 0.00030 0.00043 -0.00054
Se21 0.00120 -0.00108 -0.00340
Se22 -0.00024 -0.00061 -0.00023
Se23 0.00034 0.00023 0.00052
Se24 0.00247 0.00157 -0.00158
Se25 -0.00249 -0.00015 -0.00393
Se26 -0.00099 0.00005 -0.00081
Se27 -0.00036 -0.00004 0.00178
Se28 -0.00025 0.00015 -0.00039
Se29 -0.00093 0.00030 -0.00106
Se30 0.00033 0.00053 0.00053
Se31 0.00016 -0.00087 -0.00187
Se32 0.00057 -0.00052 -0.00103
Se33 0.00004 -0.00097 0.00141
Se34 0.00117 0.00069 0.00015
Se35 0.00036 -0.00017 -0.00034
Se36 -0.00091 -0.00041 0.00102
Sn1 0.00021 0.00062 0.00212
Sn2 0.00060 -0.00010 0.00130
Sn3 0.00360 0.00341 0.00343
Sn4 -0.02602 0.01841 -0.01846
Sn5 -0.00052 -0.00144 0.00027
Sn6 -0.00017 0.00192 -0.00048
Sn7 -0.00136 -0.00103 0.00142
Sn8 0.00065 0.00000 0.00067

Se8 moved by -0.00008 0.00000 0.01500
O1 0.00014 0.00132 0.00061
O2 -0.00142 -0.00163 0.00108
O3 -0.00074 0.00147 0.00081
O4 0.00163 -0.00039 0.00130
Si1 -0.04946 -0.04731 0.08093
Si2 0.00056 -0.00049 -0.00142
Si3 -0.00063 -0.00029 -0.00130
Si4 0.00059 0.00183 0.00317
Si5 0.00092 0.00051 -0.00149
Si6 0.00251 0.00267 0.00298
Si7 0.00277 -0.00071 -0.00224
Si8 0.00031 -0.00056 -0.00172
Si9 -0.00192 0.00004 0.00080
Si10 -0.00009 -0.00030 -0.00175
Si11 -0.00119 -0.00001 0.00039
Si12 -0.00080 -0.00013 -0.00036
Se1 -0.00271 -0.00269 0.00324
Se2 -0.00075 0.00043 -0.00042
Se3 -0.00433 -0.00222 0.01149
Se4 -0.00190 -0.00096 -0.00018
Se5 0.00021 0.00053 0.00195
Se6 0.00011 0.00019 -0.00024
Se7 0.00046 0.00041 0.00081
Se8 0.02508 0.07995 -0.12520
Se9 0.00242 -0.00713 0.00341
Se10 0.00123 -0.00023 0.00004
Se11 -0.00084 -0.00037 0.00118
Se12 0.00302 0.00325 0.00315
Se13 -0.00085 0.00190 0.00226
Se14 0.00047 -0.00053 -0.00058
Se15 -0.00058 -0.00082 0.00153
Se16 0.00061 -0.00609 0.00294
Se17 -0.00069 0.00055 -0.00070
Se18 -0.00024 -0.00137 -0.00188
Se19 0.00050 0.00066 0.00178
Se20 -0.00065 0.00010 -0.00130
Se21 0.00021 -0.00001 0.00159
Se22 0.00032 -0.00074 0.00136
Se23 0.00020 0.00076 0.00136
Se24 -0.00308 -0.00147 0.00010
Se25 0.00414 -0.00068 0.00101
Se26 -0.00130 -0.00105 0.00158
Se27 0.00117 0.00015 -0.00055
Se28 0.00124 -0.00056 0.00000
Se29 -0.00082 -0.00021 0.00055
Se30 -0.00021 -0.00030 0.00106
Se31 -0.00018 0.00073 -0.00112
Se32 0.00192 0.00003 0.00063
Se33 -0.00032 -0.00013 0.00003
Se34 0.00079 0.00021 0.00107
Se35 -0.00040 0.00075 -0.00256
Se36 -0.00002 -0.00041 -0.00062
Sn1 -0.00130 0.00031 -0.00038
Sn2 -0.00076 -0.00012 -0.00097
Sn3 -0.00377 -0.00294 -0.00316
Sn4 0.02498 -0.01777 0.01915
Sn5 0.00110 0.00153 -0.00105
Sn6 0.00022 -0.00153 0.00003
Sn7 0.00158 0.00089 -0.00188
Sn8 0.00053 0.00097 -0.00227

Se9 moved by 0.00000 -0.01500 0.00000
O1 0.00024 0.00121 -0.00007
O2 -0.00153 -0.00102 -0.00006
O3 -0.00033 0.00135 -0.00005
O4 0.00142 -0.00119 -0.00028
Si1 0.04100 -0.04111 0.02586
Si2 -0.00093 0.00014 -0.00094
Si3 -0.00122 -0.00012 0.00007
Si4 0.01778 -0.03496 -0.03905
Si5 0.00078 -0.00004 -0.00075
Si6 -0.00357 0.00361 0.00355
Si7 0.00122 -0.00048 0.00016
Si8 0.00022 0.00007 0.00038
Si9 -0.00133 -0.00015 -0.00116
Si10 0.00013 -0.00004 0.00021
Si11 0.00174 0.00092 -0.00308
Si12 -0.00067 0.00009 0.00113
Se1 -0.00060 0.00198 0.00072
Se2 -0.00079 0.00038 -0.00077
Se3 0.00648 -0.00653 -0.00391
Se4 -0.00110 -0.00045 -0.00108
Se5 0.00007 0.00004 0.00157
Se6 -0.00014 0.00009 -0.00077
Se7 0.00066 0.00017 0.00050
Se8 0.00948 -0.00770 0.00737
Se9 -0.07993 0.10285 0.01529
Se10 0.00118 -0.00065 -0.00068
Se11 -0.00169 -0.00181 0.00214
Se12 -0.00050 -0.00056 0.00132
Se13 -0.00052 0.00054 -0.00069
Se14 0.00025 -0.00059 -0.00069
Se15 -0.00073 -0.00059 0.00090
Se16 -0.00068 -0.00434 0.00017
Se17 -0.00038 0.00049 -0.00118
Se18 0.00663 -0.00663 -0.01104
Se19 0.00060 0.00060 0.00113
Se20 0.00005 -0.00008 -0.00022
Se21 0.00064 -0.00055 -0.00055
Se22 -0.00036 -0.00095 -0.00006
Se23 0.00043 0.00027 0.00082
Se24 0.00000 -0.00029 -0.00111
Se25 0.00142 -0.00048 -0.00067
Se26 -0.00115 -0.00048 0.00031
Se27 0.00044 0.00244 0.00150
Se28 -0.00141 -0.00171 -0.00012
Se29 -0.00111 -0.00005 -0.00039
Se30 0.00002 0.00013 0.00072
Se31 0.00011 -0.00033 -0.00165
Se32 0.00206 -0.00232 0.00398
Se33 0.00039 -0.00044 0.00090
Se34 0.00094 0.00048 0.00059
Se35 0.00043 0.00003 -0.00115
Se36 0.00691 -0.00754 -0.00073
Sn1 -0.00051 0.00036 0.00101
Sn2 -0.00012 -0.00025 0.00006
Sn3 0.00211 0.00147 0.00115
Sn4 -0.00458 0.00370 -0.00042
Sn5 -0.00081 0.00060 0.00022
Sn6 -0.00021 0.00023 0.00022
Sn7 0.00077 -0.00007 0.00003
Sn8 0.00029 0.00028 -0.00066

Se9 moved by 0.00000 0.01500 0.00000
O1 0.00031 0.00131 0.00001
O2 -0.00152 -0.00112 0.00014
O3 -0.00026 0.00126 0.00007
O4 0.00160 -0.00099 0.00007
Si1 -0.04245 0.04214 -0.02598
Si2 0.00122 0.00033 -0.00126
Si3 -0.00116 -0.00030 -0.00006
Si4 -0.01678 0.03506 0.03747
Si5 0.00100 0.00005 -0.00109
Si6 0.00408 -0.00327 -0.00387
Si7 0.00117 -0.00009 0.00016
Si8 -0.00055 0.00066 0.00178
Si9 0.00092 0.00064 0.00054
Si10 -0.00004 -0.00010 -0.00012
Si11 -0.00226 -0.00060 0.00334
Si12 -0.00120 0.00000 0.00091
Se1 0.00086 -0.00141 0.00225
Se2 -0.00084 0.00038 -0.00069
Se3 -0.00654 0.00535 0.00263
Se4 -0.00139 -0.00039 0.00136
Se5 -0.00010 -0.00020 0.00143
Se6 0.00003 0.00005 -0.00071
Se7 0.00035 0.00009 0.00005
Se8 -0.01080 0.00727 -0.00721
Se9 0.07996 -0.10271 -0.01391
Se10 0.00115 -0.00050 -0.00052
Se11 -0.00014 0.00103 0.00068
Se12 0.00104 0.00066 0.00038
Se13 0.00010 0.00045 -0.00109
Se14 0.00013 -0.00060 -0.00022
Se15 -0.00074 -0.00052 0.00082
Se16 0.00117 0.00472 0.00172
Se17 -0.00057 0.00047 -0.00110
Se18 -0.00564 0.00602 0.01051
Se19 0.00044 0.00045 0.00117
Se20 -0.00039 0.00061 -0.00162
Se21 0.00077 -0.00052 -0.00125
Se22 0.00045 -0.00039 0.00121
Se23 0.00011 0.00071 0.00104
Se24 -0.00064 0.00035 -0.00037
Se25 0.00029 -0.00034 -0.00223
Se26 -0.00114 -0.00052 0.00046
Se27 0.00041 -0.00234 -0.00025
Se28 0.00239 0.00132 -0.00029
Se29 -0.00065 0.00015 -0.00012
Se30 0.00009 0.00009 0.00088
Se31 -0.00014 0.00020 -0.00134
Se32 0.00046 0.00179 -0.00429
Se33 -0.00067 -0.00066 0.00053
Se34 0.00102 0.00042 0.00064
Se35 -0.00048 0.00056 -0.00178
Se36 -0.00766 0.00656 0.00109
Sn1 -0.00058 0.00056 0.00073
Sn2 -0.00006 0.00003 0.00027
Sn3 -0.00227 -0.00094 -0.00089
Sn4 0.00411 -0.00351 0.00103
Sn5 0.00139 -0.00049 -0.00101
Sn6 0.00026 0.00014 -0.00068
Sn7 -0.00053 -0.00005 -0.00050
Sn8 0.00089 0.00070 -0.00094

Se9 moved by -0.01337 0.00681 0.00000
O1 0.00033 0.00137 0.00005
O2 -0.00147 -0.00118 0.00031
O3 -0.00027 0.00129 0.00014
O4 0.00159 -0.00100 0.00035
Si1 -0.08705 0.06219 -0.05102
Si2 0.00069 -0.00031 -0.00188
Si3 -0.00116 -0.00045 0.00001
Si4 -0.03074 0.03215 0.04177
Si5 0.00096 0.00000 -0.00125
Si6 0.00156 -0.00249 -0.00186
Si7 0.00127 -0.00017 0.00000
Si8 -0.00045 0.00077 0.00132
Si9 0.00356 0.00243 0.00131
Si10 -0.00015 -0.00016 -0.00036
Si11 -0.00276 -0.00223 0.00459
Si12 -0.00093 0.00045 0.00037
Se1 -0.01212 0.00018 -0.00211
Se2 -0.00083 0.00045 -0.00067
Se3 -0.00735 0.00761 0.00337
Se4 -0.00111 -0.00024 0.00072
Se5 -0.00006 -0.00022 0.00151
Se6 -0.00005 -0.00010 -0.00069
Se7 0.00031 0.00033 0.00032
Se8 -0.00761 0.00606 -0.00581
Se9 0.15997 -0.11924 0.00784
Se10 0.00116 -0.00050 -0.00051
Se11 -0.00256 -0.00175 0.00342
Se12 0.00132 0.00111 0.00006
Se13 -0.00009 0.00042 -0.00077
Se14 0.00012 -0.00058 -0.00014
Se15 -0.00101 -0.00048 0.00064
Se16 0.00029 0.00246 0.00103
Se17 -0.00057 0.00055 -0.00109
Se18 -0.00074 0.00163 0.00309
Se19 0.00041 0.00047 0.00119
Se20 -0.00087 0.00082 -0.00181
Se21 0.00080 -0.00050 -0.00108
Se22 0.00025 -0.00054 0.00121
Se23 -0.00044 0.00049 0.00181
Se24 -0.00028 0.00019 -0.00092
Se25 0.00065 -0.00030 -0.00192
Se26 -0.00111 -0.00049 0.00060
Se27 -0.00394 -0.00105 0.00580
Se28 -0.00312 -0.00297 -0.00095
Se29 -0.00076 0.00003 -0.00017
Se30 0.00011 0.00011 0.00089
Se31 0.00006 0.00026 -0.00108
Se32 0.00020 0.00162 -0.00502
Se33 -0.00092 -0.00154 0.00087
Se34 0.00092 0.00031 0.00067
Se35 -0.00090 0.00038 -0.00153
Se36 -0.01165 0.01263 0.00156
Sn1 -0.00049 0.00044 0.00065
Sn2 0.00080 0.00106 0.00006
Sn3 -0.00241 -0.00212 -0.00050
Sn4 0.00369 -0.00262 0.00068
Sn5 0.00467 0.00163 -0.00285
Sn6 0.00002 0.00079 -0.00051
Sn7 -0.00043 -0.00003 -0.00058
Sn8 0.00071 0.00055 -0.00115

Se9 moved by 0.01337 -0.00681 0.00000
O1 0.00021 0.00114 -0.00012
O2 -0.00157 -0.00096 -0.00023
O3 -0.00031 0.00133 -0.00011
O4 0.00143 -0.00119 -0.00057
Si1 0.08175 -0.05733 0.04805
Si2 -0.00037 0.00078 -0.00036
Si3 -0.00121 0.00003 0.00000
Si4 0.03168 -0.03317 -0.04464
Si5 0.00082 0.00001 -0.00058
Si6 -0.00101 0.00281 0.00156
Si7 0.00111 -0.00040 0.00032
Si8 0.00013 -0.00004 0.00083
Si9 -0.00401 -0.00195 -0.00193
Si10 0.00024 0.00001 0.00045
Si11 0.00223 0.00252 -0.00432
Si12 -0.00094 -0.00036 0.00167
Se1 0.01214 0.00042 0.00495
Se2 -0.00080 0.00031 -0.00079
Se3 0.00714 -0.00870 -0.00457
Se4 -0.00140 -0.00060 -0.00042
Se5 0.00003 0.00006 0.00148
Se6 -0.00006 0.00024 -0.00079
Se7 0.00071 -0.00007 0.00023
Se8 0.00635 -0.00648 0.00597
Se9 -0.15587 0.11662 -0.00233
Se10 0.00118 -0.00064 -0.00069
Se11 0.00074 0.00095 -0.00058
Se12 -0.00078 -0.00100 0.00165
Se13 -0.00032 0.00056 -0.00100
Se14 0.00025 -0.00061 -0.00077
Se15 -0.00046 -0.00062 0.00109
Se16 0.00021 -0.00207 0.00087
Se17 -0.00037 0.00040 -0.00119
Se18 0.00167 -0.00217 -0.00348
Se19 0.00063 0.00058 0.00111
Se20 0.00052 -0.00030 -0.00001
Se21 0.00061 -0.00057 -0.00072
Se22 -0.00017 -0.00082 -0.00010
Se23 0.00100 0.00049 0.00006
Se24 -0.00036 -0.00012 -0.00057
Se25 0.00108 -0.00052 -0.00098
Se26 -0.00118 -0.00051 0.00018
Se27 0.00482 0.00114 -0.00466
Se28 0.00407 0.00259 0.00055
Se29 -0.00099 0.00007 -0.00035
Se30 0.00000 0.00012 0.00071
Se31 -0.00009 -0.00040 -0.00190
Se32 0.00229 -0.00213 0.00469
Se33 0.00064 0.00044 0.00056
Se34 0.00104 0.00060 0.00056
Se35 0.00086 0.00020 -0.00140
Se36 0.01108 -0.01376 -0.00120
Sn1 -0.00061 0.00049 0.00110
Sn2 -0.00098 -0.00129 0.00028
Sn3 0.00226 0.00265 0.00076
Sn4 -0.00415 0.00280 -0.00004
Sn5 -0.00409 -0.00149 0.00200
Sn6 0.00004 -0.00042 0.00007
Sn7 0.00067 -0.00009 0.00011
Sn8 0.00047 0.00042 -0.00045

Se9 moved by 0.00008 0.00000 -0.01500
O1 0.00033 0.00118 -0.00048
O2 -0.00161 -0.00067 -0.00082
O3 -0.00014 0.00128 -0.00046
O4 0.00154 -0.00144 -0.00120
Si1 -0.05044 0.03285 -0.04965
Si2 0.00070 0.00115 -0.00007
Si3 -0.00162 -0.00002 0.00089
Si4 0.03596 -0.04810 -0.10486
Si5 0.00080 -0.00012 -0.00014
Si6 -0.00383 0.00035 0.00180
Si7 0.00058 -0.00025 0.00126
Si8 -0.00016 0.00040 0.00179
Si9 -0.00299 -0.00248 -0.00300
Si10 0.00026 0.00003 0.00134
Si11 -0.00094 0.00024 0.00285
Si12 -0.00162 -0.00053 0.00216
Se1 -0.00404 0.00117 0.00207
Se2 -0.00079 0.00025 -0.00096
Se3 0.00982 -0.01154 -0.00420
Se4 -0.00115 -0.00025 -0.00044
Se5 -0.00001 -0.00009 0.00132
Se6 0.00006 0.00013 -0.00104
Se7 0.00051 -0.00021 -0.00021
Se8 -0.00793 0.00617 -0.00377
Se9 0.01096 0.01649 0.17759
Se10 0.00116 -0.00084 -0.00107
Se11 0.00000 0.00037 0.00058
Se12 -0.00045 -0.00040 0.00001
Se13 -0.00016 0.00056 -0.00122
Se14 0.00016 -0.00061 -0.00069
Se15 -0.00077 -0.00029 0.00038
Se16 -0.00035 -0.00049 -0.00038
Se17 -0.00035 0.00037 -0.00147
Se18 0.00589 -0.00683 -0.00847
Se19 0.00067 0.00057 0.00085
Se20 0.00002 0.00057 -0.00080
Se21 0.00071 -0.00067 -0.00166
Se22 -0.00035 -0.00071 -0.00113
Se23 0.00122 0.00048 -0.00017
Se24 0.00011 -0.00035 -0.00122
Se25 0.00075 -0.00048 -0.00175
Se26 -0.00117 -0.00029 -0.00021
Se27 0.00684 -0.00084 -0.00475
Se28 0.00181 0.00149 0.00098
Se29 -0.00104 0.00012 -0.00079
Se30 0.00008 0.00025 0.00056
Se31 -0.00002 -0.00063 -0.00182
Se32 0.00013 0.00212 -0.00387
Se33 0.00034 0.00021 0.00097
Se34 0.00109 0.00055 0.00069
Se35 -0.00019 0.00082 -0.00122
Se36 -0.00577 0.00530 0.00231
Sn1 -0.00025 0.00056 0.00178
Sn2 -0.00052 -0.00050 0.00087
Sn3 0.00258 0.00294 0.00285
Sn4 0.00258 0.00097 -0.00088
Sn5 -0.00055 -0.00044 -0.00237
Sn6 0.00012 0.00009 0.00047
Sn7 0.00054 -0.00052 0.00079
Sn8 0.00090 0.00058 0.00010

Se9 moved by -0.00008 0.00000 0.01500
O1 0.00021 0.00134 0.00042
O2 -0.00143 -0.00147 0.00090
O3 -0.00045 0.00134 0.00049
O4 0.00148 -0.00075 0.00099
Si1 0.04993 -0.03164 0.05059
Si2 -0.00042 -0.00068 -0.00218
Si3 -0.00076 -0.00040 -0.00088
Si4 -0.03323 0.04535 0.10103
Si5 0.00098 0.00013 -0.00170
Si6 0.00433 -0.00004 -0.00209
Si7 0.00181 -0.00032 -0.00094
Si8 -0.00017 0.00032 0.00036
Si9 0.00253 0.00295 0.00238
Si10 -0.00017 -0.00018 -0.00126
Si11 0.00040 0.00012 -0.00261
Si12 -0.00023 0.00065 -0.00012
Se1 0.00430 -0.00058 0.00091
Se2 -0.00084 0.00051 -0.00049
Se3 -0.00980 0.01027 0.00285
Se4 -0.00135 -0.00060 0.00073
Se5 -0.00002 -0.00007 0.00167
Se6 -0.00018 0.00001 -0.00044
Se7 0.00051 0.00048 0.00077
Se8 0.00664 -0.00653 0.00398
Se9 -0.01369 -0.01367 -0.17485
Se10 0.00118 -0.00031 -0.00013
Se11 -0.00181 -0.00114 0.00225
Se12 0.00100 0.00052 0.00169
Se13 -0.00026 0.00043 -0.00055
Se14 0.00022 -0.00058 -0.00022
Se15 -0.00070 -0.00081 0.00135
Se16 0.00084 0.00086 0.00226
Se17 -0.00059 0.00058 -0.00080
Se18 -0.00488 0.00608 0.00789
Se19 0.00036 0.00048 0.00145
Se20 -0.00037 -0.00003 -0.00103
Se21 0.00070 -0.00040 -0.00015
Se22 0.00043 -0.00063 0.00230
Se23 -0.00069 0.00050 0.00206
Se24 -0.00075 0.00041 -0.00026
Se25 0.00097 -0.00034 -0.00114
Se26 -0.00112 -0.00070 0.00098
Se27 -0.00585 0.00091 0.00583
Se28 -0.00086 -0.00190 -0.00137
Se29 -0.00071 -0.00002 0.00028
Se30 0.00003 -0.00002 0.00104
Se31 0.00000 0.00048 -0.00116
Se32 0.00238 -0.00265 0.00353
Se33 -0.00062 -0.00129 0.00045
Se34 0.00087 0.00035 0.00053
Se35 0.00015 -0.00024 -0.00171
Se36 0.00486 -0.00614 -0.00195
Sn1 -0.00085 0.00037 -0.00003
Sn2 0.00037 0.00029 -0.00054
Sn3 -0.00270 -0.00245 -0.00260
Sn4 -0.00306 -0.00071 0.00152
Sn5 0.00111 0.00051 0.00159
Sn6 -0.00006 0.00027 -0.00092
Sn7 -0.00030 0.00039 -0.00126
Sn8 0.00028 0.00039 -0.00170

Se10 moved by 0.00000 -0.01500 0.00000
O1 -0.00903 -0.01882 -0.01113
O2 -0.00111 -0.00382 0.00350
O3 -0.00367 0.00080 0.00109
O4 0.00019 -0.00291 -0.00052
Si1 -0.00001 0.00028 0.00087
Si2 -0.00101 0.00077 -0.00029
Si3 0.02838 -0.06028 -0.05238
Si4 0.00044 0.00026 0.00058
Si5 -0.00333 0.00185 -0.00402
Si6 0.00024 -0.00047 0.00062
Si7 0.00522 0.00268 0.00096
Si8 -0.00065 -0.00106 0.00272
Si9 -0.00038 0.00008 0.00032
Si10 0.00748 0.00444 -0.00695
Si11 -0.00024 0.00032 0.00098
Si12 -0.00317 0.00059 0.00271
Se1 0.00019 0.00029 0.00125
Se2 -0.00176 -0.00601 -0.00420
Se3 0.00004 -0.00077 -0.00097
Se4 -0.00109 0.00017 -0.00021
Se5 0.00065 -0.00208 0.00490
Se6 0.00222 -0.00339 0.00208
Se7 0.00055 -0.00044 -0.00092
Se8 -0.00062 -0.00012 -0.00021
Se9 -0.00046 0.00009 -0.00079
Se10 0.00991 0.12931 0.08320
Se11 -0.00073 -0.00027 0.00096
Se12 0.00020 -0.00018 0.00090
Se13 0.00028 0.00068 -0.00081
Se14 0.00107 -0.00117 -0.00062
Se15 0.00063 0.00154 -0.00101
Se16 0.00031 0.00023 0.00057
Se17 0.00782 -0.00409 -0.01039
Se18 0.00047 -0.00041 -0.00089
Se19 -0.00398 -0.00208 -0.00186
Se20 -0.00014 0.00025 -0.00116
Se21 0.00076 -0.00125 -0.00058
Se22 0.00110 -0.00080 0.00065
Se23 0.00020 0.00053 0.00069
Se24 -0.00049 0.00006 -0.00082
Se25 0.00094 -0.00039 -0.00185
Se26 -0.00154 -0.00205 0.00046
Se27 0.00041 0.00007 0.00040
Se28 0.00053 -0.00036 -0.00075
Se29 -0.00197 0.00088 -0.00114
Se30 0.00376 -0.00249 0.00077
Se31 0.00037 0.00011 -0.00157
Se32 0.00096 -0.00030 -0.00073
Se33 -0.00034 -0.00091 0.00044
Se34 0.00194 0.00066 0.00034
Se35 0.00009 0.00018 -0.00155
Se36 -0.00061 -0.00030 -0.00027
Sn1 -0.04207 -0.03011 -0.01116
Sn2 0.00142 -0.00200 0.00099
Sn3 -0.00025 -0.00018 0.00080
Sn4 -0.00011 0.00005 0.00112
Sn5 0.00036 0.00008 0.00039
Sn6 0.00121 0.00156 0.00097
Sn7 -0.00032 0.00015 -0.00093
Sn8 -0.00126 0.00057 0.00440

Se10 moved by 0.00000 0.01500 0.00000
O1 0.00940 0.02090 0.01073
O2 -0.00194 0.00168 -0.00342
O3 0.00308 0.00178 -0.00106
O4 0.00283 0.00072 0.00030
Si1 0.00050 0.00026 -0.00014
Si2 0.00130 -0.00029 -0.00195
Si3 -0.02916 0.05792 0.04923
Si4 -0.00040 0.00008 -0.00077
Si5 0.00518 -0.00180 0.00222
Si6 0.00030 0.00079 -0.00091
Si7 -0.00284 -0.00326 -0.00068
Si8 0.00034 0.00181 -0.00054
Si9 -0.00007 0.00042 -0.00092
Si10 -0.00742 -0.00463 0.00700
Si11 -0.00031 0.00004 -0.00069
Si12 0.00127 -0.00048 -0.00070
Se1 0.00004 0.00030 0.00171
Se2 0.00011 0.00696 0.00288
Se3 0.00006 -0.00056 -0.00037
Se4 -0.00140 -0.00102 0.00048
Se5 -0.00065 0.00192 -0.00187
Se6 -0.00234 0.00359 -0.00364
Se7 0.00047 0.00070 0.00147
Se8 -0.00060 -0.00037 0.00048
Se9 -0.00054 0.00023 -0.00026
Se10 -0.01074 -0.12878 -0.08149
Se11 -0.00107 -0.00050 0.00188
Se12 0.00034 0.00030 0.00080
Se13 -0.00070 0.00030 -0.00097
Se14 -0.00071 -0.00001 -0.00029
Se15 -0.00212 -0.00259 0.00277
Se16 0.00018 0.00015 0.00135
Se17 -0.00866 0.00499 0.00802
Se18 0.00051 -0.00015 0.00049
Se19 0.00510 0.00318 0.00415
Se20 -0.00021 0.00028 -0.00067
Se21 0.00065 0.00018 -0.00122
Se22 -0.00102 -0.00054 0.00048
Se23 0.00034 0.00045 0.00119
Se24 -0.00016 0.00000 -0.00067
Se25 0.00078 -0.00043 -0.00106
Se26 -0.00072 0.00104 0.00032
Se27 0.00046 0.00002 0.00081
Se28 0.00044 -0.00004 0.00035
Se29 0.00023 -0.00079 0.00062
Se30 -0.00373 0.00276 0.00083
Se31 -0.00039 -0.00025 -0.00142
Se32 0.00154 -0.00019 0.00034
Se33 0.00006 -0.00019 0.00098
Se34 0.00002 0.00025 0.00088
Se35 -0.00013 0.00039 -0.00138
Se36 -0.00033 -0.00053 0.00066
Sn1 0.04258 0.03147 0.01352
Sn2 -0.00160 0.00178 -0.00071
Sn3 0.00011 0.00068 -0.00053
Sn4 -0.00037 0.00015 -0.00048
Sn5 0.00022 0.00002 -0.00120
Sn6 -0.00116 -0.00121 -0.00141
Sn7 0.00055 -0.00029 0.00047
Sn8 0.00246 0.00039 -0.00597

Se10 moved by -0.01337 0.00681 0.00000
O1 0.00076 -0.00720 -0.00359
O2 -0.00246 -0.00154 -0.00008
O3 -0.00236 0.00192 -0.00048
O4 0.00038 -0.00186 -0.00059
Si1 0.00037 0.00027 0.00020
Si2 0.00085 -0.00008 -0.00152
Si3 -0.05720 0.06190 0.06380
Si4 -0.00025 0.00009 -0.00049
Si5 0.00557 -0.00012 0.00022
Si6 0.00065 0.00110 -0.00067
Si7 0.00190 -0.00240 0.00185
Si8 -0.00146 -0.00072 0.00213
Si9 -0.00009 0.00041 -0.00069
Si10 0.00398 0.00170 -0.00050
Si11 -0.00054 0.00018 -0.00022
Si12 0.00134 0.00076 0.00085
Se1 0.00006 0.00029 0.00161
Se2 -0.00029 0.00760 0.00325
Se3 -0.00002 -0.00059 -0.00059
Se4 -0.00172 -0.00121 0.00089
Se5 0.00022 0.00321 -0.00205
Se6 -0.00181 0.00211 -0.00288
Se7 -0.00005 0.00059 0.00120
Se8 -0.00059 -0.00029 0.00023
Se9 -0.00052 0.00021 -0.00042
Se10 0.13089 -0.04938 -0.05837
Se11 -0.00098 -0.00043 0.00164
Se12 0.00032 0.00030 0.00074
Se13 -0.00023 0.00077 -0.00105
Se14 -0.00077 -0.00044 -0.00024
Se15 -0.00077 0.00015 0.00542
Se16 -0.00003 0.00012 0.00119
Se17 -0.00861 0.00690 0.00830
Se18 0.00027 -0.00026 0.00038
Se19 0.00015 0.00020 -0.00024
Se20 -0.00020 0.00029 -0.00063
Se21 0.00018 -0.00045 -0.00165
Se22 -0.00104 -0.00043 0.00010
Se23 0.00041 0.00051 0.00110
Se24 -0.00024 -0.00001 -0.00070
Se25 0.00111 -0.00034 -0.00157
Se26 -0.00260 0.00055 -0.00037
Se27 0.00048 0.00004 0.00067
Se28 0.00042 -0.00007 0.00019
Se29 -0.00292 -0.00082 -0.00228
Se30 -0.00407 0.00321 0.00129
Se31 -0.00025 0.00007 -0.00132
Se32 0.00154 -0.00027 -0.00004
Se33 -0.00005 -0.00039 0.00094
Se34 0.00044 0.00009 0.00070
Se35 -0.00004 0.00033 -0.00143
Se36 -0.00035 -0.00048 0.00045
Sn1 -0.06090 -0.02816 -0.00809
Sn2 -0.00176 0.00124 0.00032
Sn3 0.00059 0.00015 -0.00013
Sn4 -0.00037 0.00017 0.00011
Sn5 0.00036 -0.00001 -0.00083
Sn6 -0.00048 -0.00060 -0.00122
Sn7 0.00089 -0.00022 0.00086
Sn8 0.00189 0.00133 -0.00571

Se10 moved by 0.01337 -0.00681 0.00000
O1 -0.00012 0.00977 0.00358
O2 -0.00059 -0.00062 0.00018
O3 0.00174 0.00066 0.00049
O4 0.00265 -0.00032 0.00039
Si1 0.00011 0.00026 0.00053
Si2 -0.00057 0.00057 -0.00071
Si3 0.05537 -0.06457 -0.06678
Si4 0.00029 0.00025 0.00029
Si5 -0.00377 0.00018 -0.00206
Si6 -0.00010 -0.00074 0.00037
Si7 0.00053 0.00182 -0.00153
Si8 0.00115 0.00146 0.00005
Si9 -0.00036 0.00009 0.00010
Si10 -0.00394 -0.00180 0.00061
Si11 -0.00001 0.00018 0.00050
Si12 -0.00319 -0.00066 0.00117
Se1 0.00018 0.00030 0.00135
Se2 -0.00134 -0.00681 -0.00466
Se3 0.00012 -0.00074 -0.00075
Se4 -0.00080 0.00034 -0.00059
Se5 -0.00026 -0.00341 0.00510
Se6 0.00171 -0.00195 0.00137
Se7 0.00106 -0.00034 -0.00067
Se8 -0.00063 -0.00020 0.00003
Se9 -0.00047 0.00011 -0.00064
Se10 -0.13004 0.04937 0.05984
Se11 -0.00082 -0.00034 0.00119
Se12 0.00023 -0.00018 0.00095
Se13 -0.00020 0.00022 -0.00073
Se14 0.00114 -0.00077 -0.00067
Se15 -0.00072 -0.00123 -0.00374
Se16 0.00052 0.00025 0.00072
Se17 0.00790 -0.00617 -0.01077
Se18 0.00070 -0.00030 -0.00076
Se19 0.00091 0.00088 0.00252
Se20 -0.00015 0.00023 -0.00120
Se21 0.00122 -0.00062 -0.00015
Se22 0.00112 -0.00092 0.00103
Se23 0.00013 0.00047 0.00078
Se24 -0.00040 0.00007 -0.00079
Se25 0.00061 -0.00048 -0.00134
Se26 0.00035 -0.00158 0.00112
Se27 0.00039 0.00005 0.00054
Se28 0.00054 -0.00033 -0.00059
Se29 0.00124 0.00091 0.00182
Se30 0.00409 -0.00289 0.00032
Se31 0.00023 -0.00022 -0.00166
Se32 0.00096 -0.00023 -0.00034
Se33 -0.00024 -0.00070 0.00048
Se34 0.00152 0.00081 0.00053
Se35 0.00000 0.00024 -0.00151
Se36 -0.00059 -0.00035 -0.00006
Sn1 0.06046 0.03027 0.01013
Sn2 0.00158 -0.00146 -0.00002
Sn3 -0.00072 0.00035 0.00039
Sn4 -0.00011 0.00003 0.00054
Sn5 0.00022 0.00011 0.00003
Sn6 0.00054 0.00098 0.00079
Sn7 -0.00065 0.00005 -0.00129
Sn8 -0.00074 -0.00039 0.00416

Se10 moved by 0.00008 0.00000 -0.01500
O1 -0.00469 -0.01062 -0.00194
O2 -0.00090 -0.00398 0.00377
O3 -0.00205 0.00092 0.00080
O4 0.00060 -0.00102 0.00091
Si1 -0.00023 0.00027 0.00136
Si2 -0.00047 -0.00019 -0.00070
Si3 0.03699 -0.05575 -0.07175
Si4 0.00061 0.00022 0.00113
Si5 -0.00200 0.00247 -0.00408
Si6 0.00033 0.00048 0.00010
Si7 0.00224 -0.00127 -0.00155
Si8 -0.00037 -0.00048 0.00402
Si9 -0.00173 -0.00002 0.00166
Si10 0.00273 0.00324 -0.00482
Si11 -0.00049 -0.00020 0.00146
Si12 0.00022 -0.00039 0.00092
Se1 0.00035 0.00031 0.00101
Se2 -0.00160 -0.00623 -0.00322
Se3 -0.00010 -0.00088 -0.00121
Se4 -0.00110 -0.00010 -0.00103
Se5 -0.00068 0.00351 -0.00438
Se6 -0.00287 0.00483 -0.00361
Se7 0.00057 0.00006 0.00028
Se8 -0.00067 0.00002 -0.00051
Se9 -0.00044 0.00008 -0.00100
Se10 -0.02495 0.08349 0.11258
Se11 -0.00078 -0.00021 0.00089
Se12 0.00007 0.00008 0.00041
Se13 -0.00073 0.00125 -0.00121
Se14 0.00098 -0.00104 -0.00076
Se15 0.00708 -0.00375 -0.01388
Se16 0.00008 0.00013 0.00064
Se17 0.00180 -0.00170 -0.00164
Se18 0.00037 -0.00055 -0.00096
Se19 0.00195 0.00169 0.00266
Se20 0.00027 0.00032 -0.00139
Se21 0.00091 -0.00030 -0.00037
Se22 -0.00053 -0.00028 -0.00011
Se23 0.00035 0.00114 0.00081
Se24 -0.00012 -0.00025 -0.00096
Se25 0.00078 -0.00059 -0.00238
Se26 -0.00195 -0.00058 0.00000
Se27 0.00063 0.00012 0.00002
Se28 0.00071 -0.00069 -0.00140
Se29 -0.00441 -0.00052 -0.00225
Se30 0.00255 -0.00125 0.00053
Se31 0.00000 0.00008 -0.00166
Se32 0.00082 -0.00024 -0.00120
Se33 0.00030 0.00025 -0.00129
Se34 0.00136 0.00054 0.00096
Se35 -0.00001 0.00055 -0.00215
Se36 -0.00065 -0.00010 -0.00060
Sn1 -0.01361 -0.01041 -0.01098
Sn2 0.00340 -0.00426 0.00357
Sn3 0.00060 0.00020 0.00099
Sn4 0.00044 -0.00009 0.00151
Sn5 0.00001 0.00041 0.00106
Sn6 -0.00142 0.00133 0.00222
Sn7 0.00038 -0.00195 -0.00051
Sn8 -0.00093 0.00192 -0.00084

Se10 moved by -0.00008 0.00000 0.01500
O1 0.00521 0.01293 0.00177
O2 -0.00214 0.00184 -0.00368
O3 0.00144 0.00170 -0.00078
O4 0.00241 -0.00117 -0.00113
Si1 0.00072 0.00027 -0.00064
Si2 0.00077 0.00066 -0.00154
Si3 -0.03763 0.05195 0.06960
Si4 -0.00057 0.00013 -0.00132
Si5 0.00377 -0.00247 0.00223
Si6 0.00020 -0.00016 -0.00037
Si7 0.00019 0.00070 0.00189
Si8 0.00005 0.00122 -0.00186
Si9 0.00130 0.00052 -0.00227
Si10 -0.00264 -0.00336 0.00492
Si11 -0.00006 0.00056 -0.00118
Si12 -0.00209 0.00050 0.00112
Se1 -0.00011 0.00028 0.00195
Se2 -0.00004 0.00708 0.00181
Se3 0.00020 -0.00045 -0.00013
Se4 -0.00142 -0.00075 0.00136
Se5 0.00068 -0.00377 0.00745
Se6 0.00273 -0.00460 0.00210
Se7 0.00044 0.00021 0.00028
Se8 -0.00055 -0.00051 0.00078
Se9 -0.00056 0.00024 -0.00006
Se10 0.02554 -0.08107 -0.11116
Se11 -0.00102 -0.00056 0.00195
Se12 0.00047 0.00004 0.00129
Se13 0.00031 -0.00027 -0.00057
Se14 -0.00061 -0.00015 -0.00015
Se15 -0.00835 0.00257 0.01529
Se16 0.00042 0.00025 0.00127
Se17 -0.00277 0.00267 -0.00058
Se18 0.00061 -0.00001 0.00057
Se19 -0.00091 -0.00064 -0.00040
Se20 -0.00061 0.00022 -0.00043
Se21 0.00049 -0.00078 -0.00143
Se22 0.00062 -0.00107 0.00124
Se23 0.00019 -0.00015 0.00108
Se24 -0.00053 0.00032 -0.00053
Se25 0.00095 -0.00023 -0.00053
Se26 -0.00038 -0.00042 0.00077
Se27 0.00023 -0.00003 0.00120
Se28 0.00025 0.00028 0.00100
Se29 0.00270 0.00060 0.00173
Se30 -0.00245 0.00151 0.00107
Se31 -0.00003 -0.00022 -0.00132
Se32 0.00168 -0.00025 0.00082
Se33 -0.00058 -0.00136 0.00274
Se34 0.00060 0.00036 0.00027
Se35 -0.00003 0.00002 -0.00078
Se36 -0.00029 -0.00073 0.00099
Sn1 0.01236 0.01132 0.01250
Sn2 -0.00354 0.00400 -0.00327
Sn3 -0.00074 0.00030 -0.00074
Sn4 -0.00093 0.00029 -0.00086
Sn5 0.00057 -0.00032 -0.00187
Sn6 0.00150 -0.00099 -0.00268
Sn7 -0.00015 0.00185 0.00001
Sn8 0.00212 -0.00093 -0.00079

Se11 moved by 0.00000 -0.01500 0.00000
O1 0.00018 0.00121 0.00018
O2 -0.00149 -0.00125 0.00051
O3 -0.00035 0.00131 0.00024
O4 0.00151 -0.00125 -0.00001
Si1 0.00275 0.00123 0.00203
Si2 -0.02688 -0.03831 0.04168
Si3 -0.00070 -0.00037 -0.00065
Si4 0.00001 0.00024 0.00004
Si5 0.00103 0.00000 -0.00137
Si6 0.00033 -0.00012 -0.00073
Si7 0.00149 -0.00028 -0.00042
Si8 0.00002 0.00015 0.00050
Si9 -0.00011 0.00013 -0.00091
Si10 -0.00016 -0.00008 -0.00064
Si11 -0.00377 0.00280 -0.00182
Si12 -0.00017 0.00008 0.00135
Se1 0.00036 -0.00327 0.00357
Se2 -0.00088 0.00046 -0.00054
Se3 -0.00043 -0.00188 -0.00163
Se4 -0.00130 -0.00050 0.00051
Se5 -0.00006 -0.00015 0.00161
Se6 -0.00077 0.00048 -0.00028
Se7 0.00145 0.00241 -0.00157
Se8 -0.00114 -0.00058 0.00011
Se9 -0.00271 -0.00124 0.00021
Se10 0.00117 -0.00046 -0.00043
Se11 -0.01078 0.08399 -0.07426
Se12 0.00373 -0.00118 -0.00077
Se13 -0.00026 0.00055 -0.00071
Se14 0.00020 -0.00049 -0.00021
Se15 -0.00111 -0.00082 0.00134
Se16 0.00029 0.00017 0.00097
Se17 -0.00042 0.00043 -0.00084
Se18 0.00059 -0.00005 -0.00014
Se19 0.00050 0.00045 0.00089
Se20 0.00568 -0.00348 0.00342
Se21 0.00070 -0.00048 -0.00059
Se22 0.00000 -0.00085 -0.00008
Se23 -0.00544 -0.00518 0.01019
Se24 -0.00042 -0.00001 -0.00049
Se25 0.00099 -0.00081 -0.00098
Se26 -0.00123 -0.00048 0.00056
Se27 0.00034 -0.00002 0.00068
Se28 0.00006 0.00076 -0.00046
Se29 -0.00092 -0.00009 0.00015
Se30 0.00001 -0.00001 0.00104
Se31 0.00317 -0.00697 0.00548
Se32 0.00160 -0.00309 -0.00089
Se33 -0.00019 -0.00059 0.00086
Se34 0.00053 0.00010 0.00071
Se35 0.00006 -0.00076 -0.00286
Se36 -0.00013 -0.00050 0.00006
Sn1 -0.00071 0.00054 0.00037
Sn2 0.00124 0.00220 -0.00400
Sn3 -0.00106 0.00087 0.00404
Sn4 -0.00070 0.00077 -0.00026
Sn5 0.03387 -0.02625 0.01760
Sn6 -0.00010 0.00020 -0.00077
Sn7 -0.00003 -0.00004 -0.00082
Sn8 0.00054 0.00033 -0.00082

Se11 moved by 0.00000 0.01500 0.00000
O1 0.00037 0.00130 -0.00024
O2 -0.00156 -0.00089 -0.00042
O3 -0.00024 0.00131 -0.00022
O4 0.00151 -0.00093 -0.00020
Si1 -0.00230 -0.00069 -0.00133
Si2 0.02626 0.03837 -0.04217
Si3 -0.00167 -0.00004 0.00065
Si4 0.00003 0.00009 -0.00022
Si5 0.00075 0.00001 -0.00047
Si6 0.00021 0.00045 0.00043
Si7 0.00090 -0.00029 0.00073
Si8 -0.00034 0.00057 0.00166
Si9 -0.00035 0.00038 0.00029
Si10 0.00025 -0.00007 0.00072
Si11 0.00324 -0.00243 0.00214
Si12 -0.00168 0.00002 0.00069
Se1 -0.00013 0.00397 -0.00073
Se2 -0.00075 0.00030 -0.00091
Se3 0.00053 0.00059 0.00030
Se4 -0.00120 -0.00035 -0.00022
Se5 0.00002 -0.00001 0.00139
Se6 0.00066 -0.00033 -0.00119
Se7 -0.00038 -0.00215 0.00205
Se8 -0.00007 0.00009 0.00016
Se9 0.00177 0.00160 -0.00128
Se10 0.00116 -0.00068 -0.00077
Se11 0.01108 -0.08456 0.07613
Se12 -0.00315 0.00128 0.00244
Se13 -0.00016 0.00043 -0.00107
Se14 0.00018 -0.00070 -0.00070
Se15 -0.00036 -0.00029 0.00040
Se16 0.00020 0.00021 0.00094
Se17 -0.00053 0.00052 -0.00144
Se18 0.00038 -0.00051 -0.00025
Se19 0.00055 0.00060 0.00140
Se20 -0.00615 0.00408 -0.00527
Se21 0.00071 -0.00059 -0.00121
Se22 0.00008 -0.00050 0.00122
Se23 0.00589 0.00611 -0.00822
Se24 -0.00022 0.00007 -0.00100
Se25 0.00073 -0.00001 -0.00193
Se26 -0.00106 -0.00052 0.00021
Se27 0.00053 0.00012 0.00053
Se28 0.00090 -0.00116 0.00007
Se29 -0.00084 0.00019 -0.00066
Se30 0.00010 0.00023 0.00056
Se31 -0.00315 0.00671 -0.00830
Se32 0.00085 0.00259 0.00050
Se33 -0.00010 -0.00050 0.00056
Se34 0.00142 0.00080 0.00051
Se35 -0.00011 0.00132 -0.00008
Se36 -0.00081 -0.00032 0.00033
Sn1 -0.00040 0.00038 0.00137
Sn2 -0.00144 -0.00242 0.00429
Sn3 0.00092 -0.00042 -0.00378
Sn4 0.00023 -0.00058 0.00089
Sn5 -0.03437 0.02650 -0.01922
Sn6 0.00016 0.00017 0.00032
Sn7 0.00026 -0.00008 0.00035
Sn8 0.00066 0.00066 -0.00076

Se11 moved by -0.01337 0.00681 0.00000
O1 -0.00003 0.00115 -0.00005
O2 -0.00163 -0.00099 -0.00021
O3 -0.00031 0.00129 -0.00017
O4 0.00090 -0.00083 -0.00050
Si1 0.00254 0.00026 0.00010
Si2 -0.03521 -0.01096 0.02630
Si3 -0.00076 -0.00014 -0.00008
Si4 0.00028 0.00023 -0.00003
Si5 0.00073 0.00004 -0.00077
Si6 0.00032 0.00035 0.00013
Si7 0.00093 -0.00017 0.00067
Si8 -0.00021 0.00028 0.00119
Si9 -0.00199 0.00172 0.00181
Si10 0.00069 0.00011 0.00062
Si11 0.00247 0.00044 0.00415
Si12 -0.00007 -0.00080 0.00097
Se1 0.00041 -0.00151 0.00383
Se2 -0.00064 0.00031 -0.00090
Se3 -0.00076 -0.00004 0.00029
Se4 -0.00137 -0.00037 -0.00014
Se5 0.00004 -0.00003 0.00145
Se6 -0.00018 0.00020 -0.00084
Se7 0.00037 -0.00122 0.00631
Se8 -0.00095 -0.00023 0.00009
Se9 -0.00148 0.00011 -0.00008
Se10 0.00116 -0.00047 -0.00057
Se11 0.13989 -0.04974 0.01670
Se12 -0.00561 0.00196 0.00265
Se13 -0.00022 0.00057 -0.00099
Se14 0.00023 -0.00070 -0.00062
Se15 -0.00117 -0.00060 0.00105
Se16 0.00020 0.00014 0.00090
Se17 -0.00036 0.00070 -0.00101
Se18 0.00059 -0.00045 -0.00044
Se19 0.00055 0.00068 0.00168
Se20 -0.00565 0.00393 -0.00597
Se21 0.00073 -0.00059 -0.00105
Se22 -0.00024 -0.00028 0.00089
Se23 -0.00061 -0.00189 0.00339
Se24 -0.00044 0.00000 -0.00084
Se25 0.00079 -0.00035 -0.00132
Se26 -0.00083 -0.00058 0.00023
Se27 0.00052 -0.00044 0.00047
Se28 -0.00158 -0.00033 -0.00309
Se29 -0.00084 0.00021 -0.00044
Se30 0.00003 0.00015 0.00073
Se31 -0.00376 0.01119 -0.01221
Se32 -0.00135 0.00054 -0.00095
Se33 0.00015 -0.00055 0.00031
Se34 0.00104 0.00112 0.00051
Se35 0.00033 -0.00014 -0.00185
Se36 -0.00091 -0.00040 -0.00001
Sn1 -0.00065 0.00013 0.00109
Sn2 -0.00067 -0.00157 -0.00095
Sn3 0.00321 -0.00109 -0.00421
Sn4 0.00027 0.00014 0.00047
Sn5 -0.08803 0.04951 -0.03850
Sn6 0.00003 0.00018 0.00023
Sn7 0.00033 -0.00015 0.00001
Sn8 -0.00127 -0.00005 -0.00042

Se11 moved by 0.01337 -0.00681 0.00000
O1 0.00057 0.00136 -0.00001
O2 -0.00141 -0.00115 0.00029
O3 -0.00027 0.00133 0.00020
O4 0.00211 -0.00136 0.00028
Si1 -0.00205 0.00025 0.00062
Si2 0.03596 0.01136 -0.02882
Si3 -0.00161 -0.00026 0.00008
Si4 -0.00023 0.00013 -0.00016
Si5 0.00105 -0.00003 -0.00106
Si6 0.00022 -0.00002 -0.00042
Si7 0.00145 -0.00040 -0.00034
Si8 -0.00012 0.00045 0.00097
Si9 0.00151 -0.00119 -0.00238
Si10 -0.00060 -0.00026 -0.00052
Si11 -0.00289 -0.00011 -0.00380
Si12 -0.00179 0.00090 0.00107
Se1 -0.00018 0.00214 -0.00091
Se2 -0.00099 0.00045 -0.00055
Se3 0.00086 -0.00127 -0.00161
Se4 -0.00113 -0.00048 0.00042
Se5 -0.00007 -0.00013 0.00155
Se6 0.00007 -0.00005 -0.00063
Se7 0.00071 0.00146 -0.00576
Se8 -0.00027 -0.00027 0.00018
Se9 0.00050 0.00020 -0.00099
Se10 0.00118 -0.00067 -0.00063
Se11 -0.13823 0.04629 -0.01075
Se12 0.00629 -0.00191 -0.00101
Se13 -0.00020 0.00042 -0.00079
Se14 0.00014 -0.00050 -0.00029
Se15 -0.00028 -0.00052 0.00070
Se16 0.00029 0.00024 0.00101
Se17 -0.00059 0.00024 -0.00127
Se18 0.00038 -0.00012 0.00005
Se19 0.00049 0.00037 0.00061
Se20 0.00504 -0.00318 0.00407
Se21 0.00068 -0.00048 -0.00075
Se22 0.00032 -0.00107 0.00025
Se23 0.00121 0.00290 -0.00156
Se24 -0.00021 0.00007 -0.00064
Se25 0.00093 -0.00048 -0.00158
Se26 -0.00147 -0.00042 0.00054
Se27 0.00035 0.00051 0.00073
Se28 0.00245 -0.00007 0.00260
Se29 -0.00091 -0.00011 -0.00008
Se30 0.00009 0.00008 0.00087
Se31 0.00374 -0.01140 0.00935
Se32 0.00384 -0.00095 0.00061
Se33 -0.00043 -0.00054 0.00110
Se34 0.00090 -0.00022 0.00071
Se35 -0.00037 0.00072 -0.00108
Se36 -0.00005 -0.00042 0.00041
Sn1 -0.00045 0.00080 0.00066
Sn2 0.00049 0.00128 0.00129
Sn3 -0.00335 0.00152 0.00446
Sn4 -0.00075 0.00007 0.00019
Sn5 0.08465 -0.04677 0.03482
Sn6 0.00003 0.00019 -0.00067
Sn7 -0.00009 0.00003 -0.00047
Sn8 0.00247 0.00104 -0.00114

Se11 moved by 0.00008 0.00000 -0.01500
O1 0.00055 0.00083 -0.00063
O2 -0.00157 -0.00040 -0.00129
O3 -0.00018 0.00144 -0.00065
O4 0.00114 -0.00132 -0.00093
Si1 -0.00224 -0.00209 -0.00277
Si2 0.04482 0.04191 -0.07720
Si3 -0.00183 0.00124 0.00044
Si4 -0.00027 0.00217 -0.00032
Si5 0.00057 -0.00011 0.00032
Si6 0.00018 -0.00031 0.00014
Si7 0.00042 -0.00037 0.00191
Si8 -0.00146 0.00086 0.00300
Si9 -0.00073 0.00091 0.00223
Si10 0.00000 -0.00035 0.00177
Si11 0.00146 0.00038 -0.00067
Si12 -0.00009 0.00011 0.00137
Se1 -0.00023 0.00629 -0.00140
Se2 -0.00072 0.00018 -0.00113
Se3 0.00062 0.00074 0.00101
Se4 -0.00130 -0.00015 -0.00039
Se5 -0.00005 -0.00026 0.00082
Se6 0.00029 0.00045 -0.00038
Se7 0.00713 0.00013 -0.01391
Se8 0.00019 0.00030 0.00038
Se9 0.00216 0.00091 -0.00136
Se10 0.00118 -0.00103 -0.00113
Se11 -0.02288 -0.07418 0.12611
Se12 -0.00031 -0.00001 0.00172
Se13 -0.00002 0.00041 -0.00143
Se14 0.00014 -0.00084 -0.00104
Se15 -0.00056 -0.00077 0.00123
Se16 0.00057 0.00041 0.00086
Se17 -0.00038 -0.00071 -0.00172
Se18 0.00023 -0.00035 -0.00009
Se19 0.00068 0.00062 0.00075
Se20 -0.00032 0.00017 -0.00042
Se21 0.00075 -0.00083 -0.00179
Se22 -0.00052 -0.00073 0.00132
Se23 0.00296 0.00366 -0.00110
Se24 -0.00041 0.00021 -0.00112
Se25 0.00125 -0.00089 -0.00366
Se26 -0.00148 -0.00010 -0.00054
Se27 0.00030 -0.00073 0.00030
Se28 -0.00269 -0.00001 -0.00268
Se29 -0.00075 0.00038 -0.00136
Se30 0.00012 0.00020 0.00038
Se31 -0.00299 0.00671 -0.00606
Se32 -0.00001 0.00027 -0.00044
Se33 -0.00021 -0.00026 -0.00015
Se34 -0.00011 -0.00013 -0.00014
Se35 0.00045 -0.00198 -0.00582
Se36 -0.00020 -0.00116 0.00100
Sn1 -0.00033 0.00056 0.00240
Sn2 -0.00103 -0.00137 0.00096
Sn3 -0.00025 -0.00178 -0.00312
Sn4 -0.00187 -0.00073 0.00182
Sn5 -0.02585 0.01830 -0.02062
Sn6 0.00065 0.00008 0.00099
Sn7 0.00047 -0.00003 0.00116
Sn8 0.00458 0.00320 0.00303

Se11 moved by -0.00008 0.00000 0.01500
O1 -0.00001 0.00170 0.00056
O2 -0.00148 -0.00175 0.00137
O3 -0.00040 0.00118 0.00068
O4 0.00188 -0.00087 0.00071
Si1 0.00272 0.00261 0.00347
Si2 -0.04724 -0.04466 0.07852
Si3 -0.00055 -0.00168 -0.00043
Si4 0.00030 -0.00180 0.00014
Si5 0.00121 0.00013 -0.00216
Si6 0.00037 0.00064 -0.00044
Si7 0.00196 -0.00021 -0.00159
Si8 0.00112 -0.00013 -0.00084
Si9 0.00027 -0.00040 -0.00282
Si10 0.00010 0.00020 -0.00168
Si11 -0.00200 0.00002 0.00094
Si12 -0.00177 -0.00001 0.00067
Se1 0.00047 -0.00558 0.00422
Se2 -0.00091 0.00058 -0.00033
Se3 -0.00053 -0.00206 -0.00233
Se4 -0.00121 -0.00070 0.00068
Se5 0.00001 0.00009 0.00217
Se6 -0.00039 -0.00032 -0.00110
Se7 -0.00633 0.00011 0.01472
Se8 -0.00140 -0.00079 -0.00010
Se9 -0.00310 -0.00056 0.00029
Se10 0.00115 -0.00011 -0.00008
Se11 0.02473 0.07612 -0.12691
Se12 0.00080 0.00014 0.00000
Se13 -0.00039 0.00058 -0.00035
Se14 0.00024 -0.00035 0.00013
Se15 -0.00091 -0.00033 0.00049
Se16 -0.00007 -0.00003 0.00106
Se17 -0.00056 0.00167 -0.00056
Se18 0.00074 -0.00021 -0.00031
Se19 0.00037 0.00043 0.00155
Se20 -0.00004 0.00036 -0.00138
Se21 0.00066 -0.00024 -0.00001
Se22 0.00061 -0.00062 -0.00019
Se23 -0.00242 -0.00267 0.00292
Se24 -0.00023 -0.00014 -0.00037
Se25 0.00047 0.00006 0.00074
Se26 -0.00081 -0.00089 0.00131
Se27 0.00056 0.00082 0.00091
Se28 0.00359 -0.00039 0.00226
Se29 -0.00100 -0.00028 0.00084
Se30 0.00000 0.00003 0.00122
Se31 0.00301 -0.00697 0.00324
Se32 0.00254 -0.00076 0.00006
Se33 -0.00007 -0.00083 0.00157
Se34 0.00208 0.00106 0.00137
Se35 -0.00049 0.00249 0.00281
Se36 -0.00073 0.00033 -0.00060
Sn1 -0.00077 0.00036 -0.00065
Sn2 0.00084 0.00114 -0.00062
Sn3 0.00012 0.00227 0.00337
Sn4 0.00137 0.00091 -0.00117
Sn5 0.02573 -0.01765 0.01975
Sn6 -0.00058 0.00029 -0.00144
Sn7 -0.00023 -0.00010 -0.00163
Sn8 -0.00343 -0.00225 -0.00463

Se12 moved by 0.00000 -0.01500 0.00000
O1 0.00058 0.00155 -0.00006
O2 -0.00137 -0.00121 0.00013
O3 -0.00035 0.00141 0.00013
O4 0.00162 -0.00099 0.00132
Si1 -0.00173 0.00158 0.00354
Si2 0.00126 0.00017 -0.00035
Si3 -0.00163 -0.00061 0.00082
Si4 -0.00325 0.00083 -0.00180
Si5 0.00097 0.00001 -0.00093
Si6 -0.00011 0.00042 0.00001
Si7 0.00136 -0.00046 0.00004
Si8 -0.00016 0.00038 0.00113
Si9 0.00129 0.00010 0.00019
Si10 -0.00048 -0.00040 -0.00058
Si11 -0.04502 -0.04583 -0.03008
Si12 0.00164 0.00259 -0.00255
Se1 0.00006 -0.00017 0.00087
Se2 -0.00084 0.00039 -0.00071
Se3 -0.00340 -0.00542 -0.00034
Se4 -0.00116 -0.00048 0.00015
Se5 -0.00016 -0.00007 0.00159
Se6 -0.00013 -0.00296 -0.00087
Se7 0.00010 0.00021 0.00002
Se8 -0.00099 -0.00223 -0.00305
Se9 0.00038 -0.00045 -0.00099
Se10 0.00131 -0.00081 -0.00058
Se11 0.00063 -0.00161 0.00136
Se12 0.07715 0.09859 -0.00708
Se13 -0.00017 0.00047 -0.00087
Se14 0.00010 -0.00052 -0.00033
Se15 -0.00134 -0.00038 0.00011
Se16 0.00036 0.00017 0.00096
Se17 -0.00062 0.00064 -0.00122
Se18 0.00160 -0.00147 0.00228
Se19 0.00045 0.00051 0.00124
Se20 -0.00070 0.00213 -0.00029
Se21 0.00071 -0.00050 -0.00097
Se22 -0.00363 -0.00352 0.00653
Se23 -0.00036 0.00004 0.00061
Se24 -0.00043 0.00039 -0.00062
Se25 0.00092 -0.00045 -0.00162
Se26 -0.00112 -0.00047 0.00067
Se27 0.00043 -0.00028 0.00099
Se28 0.00195 -0.00215 -0.00171
Se29 -0.00088 0.00002 -0.00023
Se30 0.00008 0.00015 0.00079
Se31 -0.00035 0.00093 -0.00178
Se32 -0.00798 -0.00638 -0.00748
Se33 -0.00033 -0.00046 0.00032
Se34 0.00054 -0.00020 0.00092
Se35 -0.00017 -0.00005 -0.00183
Se36 -0.00690 -0.00767 0.00376
Sn1 -0.00055 0.00046 0.00082
Sn2 0.00493 0.00226 0.00127
Sn3 -0.01653 -0.02915 0.03880
Sn4 -0.00029 0.00024 0.00090
Sn5 0.00116 0.00048 -0.00153
Sn6 0.00052 -0.00038 -0.00036
Sn7 0.00005 -0.00007 -0.00020
Sn8 0.00096 0.00067 -0.00128

Se12 moved by 0.00000 0.01500 0.00000
O1 -0.00004 0.00097 0.00000
O2 -0.00168 -0.00094 -0.00004
O3 -0.00023 0.00121 -0.00010
O4 0.00139 -0.00119 -0.00152
Si1 0.00219 -0.00106 -0.00275
Si2 -0.00098 0.00028 -0.00187
Si3 -0.00075 0.00018 -0.00082
Si4 0.00331 -0.00043 0.00161
Si5 0.00081 0.00000 -0.00091
Si6 0.00065 -0.00010 -0.00032
Si7 0.00103 -0.00011 0.00027
Si8 -0.00016 0.00035 0.00102
Si9 -0.00171 0.00040 -0.00082
Si10 0.00056 0.00024 0.00065
Si11 0.04666 0.04691 0.03159
Si12 -0.00347 -0.00247 0.00457
Se1 0.00017 0.00074 0.00208
Se2 -0.00079 0.00037 -0.00074
Se3 0.00336 0.00395 -0.00101
Se4 -0.00135 -0.00037 0.00014
Se5 0.00013 -0.00009 0.00141
Se6 0.00003 0.00310 -0.00059
Se7 0.00092 0.00006 0.00052
Se8 -0.00024 0.00169 0.00326
Se9 -0.00137 0.00078 -0.00007
Se10 0.00102 -0.00033 -0.00062
Se11 -0.00246 0.00085 0.00149
Se12 -0.07814 -0.09897 0.00619
Se13 -0.00025 0.00051 -0.00090
Se14 0.00027 -0.00067 -0.00057
Se15 -0.00011 -0.00073 0.00162
Se16 0.00013 0.00021 0.00096
Se17 -0.00033 0.00032 -0.00105
Se18 -0.00064 0.00094 -0.00272
Se19 0.00058 0.00055 0.00106
Se20 0.00031 -0.00162 -0.00157
Se21 0.00070 -0.00057 -0.00082
Se22 0.00372 0.00212 -0.00530
Se23 0.00091 0.00095 0.00127
Se24 -0.00022 -0.00033 -0.00086
Se25 0.00081 -0.00037 -0.00128
Se26 -0.00118 -0.00053 0.00011
Se27 0.00044 0.00037 0.00023
Se28 -0.00095 0.00173 0.00131
Se29 -0.00087 0.00007 -0.00028
Se30 0.00003 0.00008 0.00082
Se31 0.00031 -0.00107 -0.00119
Se32 0.01056 0.00594 0.00719
Se33 0.00004 -0.00064 0.00110
Se34 0.00142 0.00110 0.00031
Se35 0.00014 0.00062 -0.00109
Se36 0.00611 0.00698 -0.00345
Sn1 -0.00054 0.00047 0.00092
Sn2 -0.00513 -0.00248 -0.00091
Sn3 0.01563 0.02945 -0.03725
Sn4 -0.00019 -0.00003 -0.00026
Sn5 -0.00055 -0.00038 0.00070
Sn6 -0.00047 0.00075 -0.00009
Sn7 0.00019 -0.00006 -0.00029
Sn8 0.00023 0.00031 -0.00033

Se12 moved by -0.01337 0.00681 0.00000
O1 0.00021 0.00120 -0.00004
O2 -0.00157 -0.00103 0.00005
O3 -0.00015 0.00120 0.00002
O4 0.00163 -0.00132 -0.00075
Si1 -0.00037 0.00144 0.00155
Si2 0.00209 -0.00091 -0.00083
Si3 -0.00114 -0.00051 -0.00007
Si4 0.00015 0.00126 0.00095
Si5 0.00099 -0.00006 -0.00097
Si6 0.00097 -0.00079 -0.00119
Si7 0.00103 -0.00033 -0.00008
Si8 -0.00004 0.00047 0.00097
Si9 -0.00067 0.00108 -0.00144
Si10 0.00010 0.00016 0.00025
Si11 -0.04587 -0.02176 -0.02671
Si12 -0.00271 -0.00064 0.00268
Se1 -0.00035 0.00013 0.00129
Se2 -0.00094 0.00041 -0.00061
Se3 -0.00177 -0.00443 -0.00077
Se4 -0.00133 -0.00038 0.00047
Se5 0.00003 -0.00011 0.00152
Se6 -0.00014 0.00143 -0.00085
Se7 0.00019 0.00072 0.00072
Se8 -0.00133 -0.00042 -0.00087
Se9 -0.00019 -0.00025 -0.00096
Se10 0.00111 -0.00052 -0.00079
Se11 -0.00606 0.00329 0.00093
Se12 0.07212 0.02380 0.02559
Se13 -0.00010 0.00043 -0.00085
Se14 0.00019 -0.00057 -0.00035
Se15 -0.00029 -0.00041 0.00084
Se16 0.00017 0.00046 0.00104
Se17 -0.00048 0.00051 -0.00112
Se18 0.00025 0.00011 -0.00050
Se19 0.00023 0.00034 0.00130
Se20 -0.01345 -0.00152 -0.00615
Se21 0.00076 -0.00050 -0.00080
Se22 0.00223 0.00115 -0.00311
Se23 0.00007 0.00057 0.00121
Se24 -0.00069 -0.00004 -0.00021
Se25 0.00068 -0.00031 -0.00146
Se26 -0.00116 -0.00036 0.00044
Se27 0.00062 -0.00010 0.00082
Se28 -0.00260 0.00326 0.00290
Se29 -0.00094 -0.00010 -0.00003
Se30 0.00008 0.00011 0.00086
Se31 -0.00227 -0.00057 0.00109
Se32 0.00377 0.00015 0.00072
Se33 -0.00023 -0.00080 0.00101
Se34 0.00111 0.00054 0.00050
Se35 -0.00071 0.00064 -0.00048
Se36 -0.00109 -0.00306 0.00101
Sn1 -0.00018 0.00078 0.00065
Sn2 -0.00085 -0.00017 -0.00006
Sn3 -0.00584 -0.00093 0.00422
Sn4 0.00038 -0.00112 -0.00021
Sn5 0.00414 -0.00221 -0.00169
Sn6 -0.00028 0.00052 -0.00042
Sn7 -0.00012 0.00000 -0.00048
Sn8 0.00063 0.00007 -0.00078

Se12 moved by 0.01337 -0.00681 0.00000
O1 0.00033 0.00131 -0.00003
O2 -0.00147 -0.00111 0.00003
O3 -0.00043 0.00142 0.00000
O4 0.00139 -0.00087 0.00054
Si1 0.00085 -0.00087 -0.00085
Si2 -0.00180 0.00138 -0.00140
Si3 -0.00123 0.00009 0.00008
Si4 -0.00010 -0.00092 -0.00114
Si5 0.00080 0.00008 -0.00087
Si6 -0.00042 0.00109 0.00088
Si7 0.00135 -0.00024 0.00039
Si8 -0.00029 0.00026 0.00119
Si9 0.00024 -0.00060 0.00083
Si10 -0.00001 -0.00030 -0.00017
Si11 0.04558 0.02313 0.02739
Si12 0.00083 0.00073 -0.00063
Se1 0.00058 0.00045 0.00167
Se2 -0.00069 0.00035 -0.00084
Se3 0.00183 0.00304 -0.00056
Se4 -0.00118 -0.00047 -0.00018
Se5 -0.00006 -0.00005 0.00148
Se6 0.00002 -0.00130 -0.00063
Se7 0.00082 -0.00046 -0.00016
Se8 0.00011 -0.00012 0.00114
Se9 -0.00079 0.00057 -0.00009
Se10 0.00122 -0.00062 -0.00042
Se11 0.00412 -0.00396 0.00191
Se12 -0.07217 -0.02487 -0.02388
Se13 -0.00032 0.00055 -0.00093
Se14 0.00018 -0.00062 -0.00055
Se15 -0.00118 -0.00069 0.00089
Se16 0.00033 -0.00008 0.00087
Se17 -0.00046 0.00044 -0.00116
Se18 0.00072 -0.00067 0.00013
Se19 0.00081 0.00071 0.00100
Se20 0.01326 0.00213 0.00444
Se21 0.00065 -0.00057 -0.00100
Se22 -0.00214 -0.00251 0.00426
Se23 0.00047 0.00042 0.00067
Se24 0.00005 0.00010 -0.00129
Se25 0.00105 -0.00051 -0.00145
Se26 -0.00113 -0.00063 0.00033
Se27 0.00025 0.00018 0.00040
Se28 0.00365 -0.00378 -0.00338
Se29 -0.00081 0.00020 -0.00048
Se30 0.00004 0.00012 0.00074
Se31 0.00223 0.00043 -0.00403
Se32 -0.00136 -0.00071 -0.00117
Se33 -0.00006 -0.00030 0.00042
Se34 0.00086 0.00036 0.00072
Se35 0.00067 -0.00007 -0.00247
Se36 0.00020 0.00227 -0.00061
Sn1 -0.00092 0.00015 0.00109
Sn2 0.00071 -0.00006 0.00038
Sn3 0.00594 0.00169 -0.00451
Sn4 -0.00084 0.00131 0.00087
Sn5 -0.00355 0.00234 0.00094
Sn6 0.00033 -0.00015 -0.00003
Sn7 0.00036 -0.00013 0.00000
Sn8 0.00055 0.00090 -0.00082

Se12 moved by 0.00008 0.00000 -0.01500
O1 0.00023 0.00120 -0.00030
O2 -0.00154 -0.00083 -0.00074
O3 -0.00024 0.00125 -0.00033
O4 0.00160 -0.00156 -0.00071
Si1 -0.00027 0.00032 0.00316
Si2 -0.00098 0.00204 -0.00271
Si3 -0.00118 -0.00027 0.00052
Si4 0.00374 -0.00137 0.00266
Si5 0.00057 0.00004 -0.00010
Si6 -0.00047 0.00094 0.00035
Si7 0.00101 -0.00008 0.00088
Si8 -0.00059 0.00033 0.00169
Si9 0.00025 -0.00084 0.00125
Si10 0.00027 0.00016 0.00105
Si11 -0.05245 -0.03613 -0.05385
Si12 -0.00326 0.00064 0.00235
Se1 0.00018 0.00012 0.00144
Se2 -0.00069 0.00026 -0.00100
Se3 -0.00387 -0.00498 0.00007
Se4 -0.00109 -0.00027 -0.00045
Se5 0.00008 -0.00004 0.00115
Se6 -0.00053 0.00009 -0.00164
Se7 0.00070 -0.00011 0.00062
Se8 -0.00123 -0.00177 -0.00214
Se9 -0.00115 0.00063 -0.00137
Se10 0.00108 -0.00052 -0.00104
Se11 0.00037 -0.00201 0.00228
Se12 0.02419 -0.00623 0.15898
Se13 -0.00016 0.00050 -0.00116
Se14 0.00020 -0.00078 -0.00093
Se15 -0.00082 -0.00041 0.00077
Se16 0.00048 0.00006 0.00070
Se17 -0.00043 0.00050 -0.00117
Se18 -0.00065 0.00100 -0.00407
Se19 0.00086 0.00070 0.00055
Se20 -0.00548 -0.00079 -0.00086
Se21 0.00067 -0.00072 -0.00135
Se22 0.00316 0.00124 -0.00249
Se23 -0.00037 -0.00005 0.00094
Se24 0.00036 -0.00010 -0.00119
Se25 0.00088 -0.00066 -0.00182
Se26 -0.00113 -0.00043 0.00018
Se27 0.00004 0.00041 0.00012
Se28 0.00157 -0.00096 -0.00104
Se29 -0.00082 0.00032 -0.00078
Se30 0.00008 0.00022 0.00052
Se31 0.00242 0.00034 -0.00338
Se32 -0.00641 -0.00650 -0.00548
Se33 -0.00016 -0.00023 0.00025
Se34 0.00153 0.00068 0.00027
Se35 0.00100 0.00047 -0.00254
Se36 0.00713 0.00994 -0.00219
Sn1 -0.00047 0.00030 0.00178
Sn2 0.00329 -0.00103 -0.00030
Sn3 0.02830 0.04425 -0.08643
Sn4 -0.00089 0.00060 0.00109
Sn5 0.00010 -0.00005 -0.00267
Sn6 0.00027 0.00004 0.00033
Sn7 0.00039 -0.00016 0.00058
Sn8 0.00034 0.00031 -0.00029

Se12 moved by -0.00008 0.00000 0.01500
O1 0.00032 0.00132 0.00024
O2 -0.00151 -0.00132 0.00084
O3 -0.00034 0.00137 0.00036
O4 0.00141 -0.00062 0.00050
Si1 0.00077 0.00021 -0.00243
Si2 0.00128 -0.00160 0.00050
Si3 -0.00120 -0.00016 -0.00051
Si4 -0.00369 0.00174 -0.00285
Si5 0.00121 -0.00003 -0.00175
Si6 0.00101 -0.00059 -0.00068
Si7 0.00138 -0.00049 -0.00058
Si8 0.00026 0.00040 0.00046
Si9 -0.00069 0.00134 -0.00184
Si10 -0.00019 -0.00031 -0.00098
Si11 0.05319 0.03742 0.05411
Si12 0.00146 -0.00054 -0.00034
Se1 0.00006 0.00049 0.00152
Se2 -0.00094 0.00050 -0.00045
Se3 0.00393 0.00366 -0.00140
Se4 -0.00141 -0.00058 0.00074
Se5 -0.00011 -0.00012 0.00185
Se6 0.00043 0.00004 0.00020
Se7 0.00031 0.00038 -0.00006
Se8 -0.00001 0.00124 0.00239
Se9 0.00016 -0.00031 0.00031
Se10 0.00126 -0.00063 -0.00016
Se11 -0.00216 0.00124 0.00054
Se12 -0.02320 0.00796 -0.16048
Se13 -0.00026 0.00048 -0.00061
Se14 0.00017 -0.00041 0.00003
Se15 -0.00065 -0.00069 0.00095
Se16 0.00002 0.00032 0.00122
Se17 -0.00052 0.00046 -0.00110
Se18 0.00161 -0.00151 0.00361
Se19 0.00017 0.00035 0.00174
Se20 0.00515 0.00132 -0.00099
Se21 0.00074 -0.00036 -0.00044
Se22 -0.00308 -0.00271 0.00378
Se23 0.00092 0.00103 0.00093
Se24 -0.00098 0.00015 -0.00030
Se25 0.00085 -0.00015 -0.00108
Se26 -0.00116 -0.00057 0.00060
Se27 0.00081 -0.00033 0.00109
Se28 -0.00060 0.00057 0.00065
Se29 -0.00093 -0.00022 0.00027
Se30 0.00003 0.00001 0.00108
Se31 -0.00252 -0.00048 0.00049
Se32 0.00899 0.00615 0.00520
Se33 -0.00012 -0.00087 0.00118
Se34 0.00043 0.00022 0.00096
Se35 -0.00103 0.00011 -0.00039
Se36 -0.00804 -0.01073 0.00259
Sn1 -0.00062 0.00063 -0.00005
Sn2 -0.00349 0.00086 0.00063
Sn3 -0.03027 -0.04639 0.08968
Sn4 0.00038 -0.00039 -0.00045
Sn5 0.00050 0.00012 0.00185
Sn6 -0.00021 0.00034 -0.00080
Sn7 -0.00016 0.00004 -0.00106
Sn8 0.00084 0.00066 -0.00132

Se13 moved by 0.00000 -0.01500 0.00000
O1 0.00039 0.00141 0.00003
O2 -0.00120 -0.00110 0.00035
O3 0.00036 0.00053 -0.00055
O4 0.00155 -0.00117 -0.00018
Si1 0.00074 0.00048 0.00010
Si2 0.00002 0.00017 -0.00116
Si3 -0.00087 -0.00045 -0.00067
Si4 -0.00019 0.00005 -0.00047
Si5 -0.00033 -0.00082 -0.00161
Si6 0.00189 0.00113 -0.00302
Si7 -0.00128 0.00145 0.00439
Si8 0.04327 -0.04320 0.02839
Si9 -0.00121 0.00000 -0.00055
Si10 -0.00039 0.00019 0.00018
Si11 -0.00030 0.00026 0.00007
Si12 -0.00092 0.00001 0.00107
Se1 0.00026 0.00063 0.00133
Se2 -0.00026 0.00020 -0.00003
Se3 -0.00008 -0.00070 -0.00063
Se4 0.00185 -0.00461 0.00010
Se5 -0.00093 0.00176 0.00072
Se6 -0.00005 0.00002 -0.00083
Se7 0.00052 0.00005 0.00040
Se8 -0.00144 -0.00106 -0.00128
Se9 -0.00055 0.00020 -0.00046
Se10 0.00157 -0.00038 0.00016
Se11 -0.00079 -0.00033 0.00133
Se12 0.00020 0.00004 0.00086
Se13 -0.07552 0.08706 -0.00096
Se14 -0.00153 -0.00170 -0.00041
Se15 -0.00099 -0.00075 0.00085
Se16 -0.00049 -0.00139 0.00171
Se17 -0.00061 0.00043 -0.00091
Se18 0.00124 -0.00184 0.00279
Se19 -0.00017 -0.00244 0.00131
Se20 0.00001 0.00025 -0.00097
Se21 0.00496 -0.00295 -0.00569
Se22 0.00001 -0.00067 0.00057
Se23 0.00031 0.00055 0.00093
Se24 -0.00017 -0.00043 -0.00020
Se25 0.00635 -0.00600 -0.00456
Se26 -0.00119 -0.00045 -0.00026
Se27 0.00055 -0.00018 0.00061
Se28 0.00065 -0.00011 0.00007
Se29 0.00882 -0.00666 0.00616
Se30 -0.00019 0.00134 0.00126
Se31 -0.00005 0.00006 -0.00138
Se32 0.00126 -0.00029 -0.00022
Se33 -0.00078 -0.00172 0.00174
Se34 0.00096 0.00049 0.00060
Se35 -0.00005 0.00014 -0.00156
Se36 -0.00046 -0.00047 0.00038
Sn1 -0.00473 0.00308 -0.00119
Sn2 -0.00004 -0.00017 0.00024
Sn3 0.00008 0.00015 0.00003
Sn4 0.00240 0.00107 0.00115
Sn5 -0.00021 -0.00042 -0.00031
Sn6 -0.00055 0.00068 0.00083
Sn7 0.01740 -0.02192 -0.02994
Sn8 0.00093 0.00048 -0.00071

Se13 moved by 0.00000 0.01500 0.00000
O1 0.00016 0.00110 -0.00010
O2 -0.00184 -0.00104 -0.00025
O3 -0.00093 0.00208 0.00057
O4 0.00147 -0.00102 -0.00003
Si1 -0.00025 0.00005 0.00063
Si2 0.00027 0.00031 -0.00108
Si3 -0.00150 0.00003 0.00068
Si4 0.00022 0.00029 0.00029
Si5 0.00214 0.00081 -0.00025
Si6 -0.00131 -0.00080 0.00268
Si7 0.00363 -0.00202 -0.00405
Si8 -0.04576 0.04467 -0.02727
Si9 0.00075 0.00050 -0.00002
Si10 0.00047 -0.00033 -0.00011
Si11 -0.00025 0.00011 0.00022
Si12 -0.00095 0.00008 0.00097
Se1 -0.00002 -0.00004 0.00162
Se2 -0.00138 0.00056 -0.00142
Se3 0.00018 -0.00062 -0.00071
Se4 -0.00421 0.00364 0.00020
Se5 0.00097 -0.00193 0.00231
Se6 -0.00007 0.00013 -0.00064
Se7 0.00049 0.00021 0.00015
Se8 0.00023 0.00057 0.00158
Se9 -0.00044 0.00012 -0.00059
Se10 0.00076 -0.00077 -0.00137
Se11 -0.00102 -0.00044 0.00150
Se12 0.00035 0.00008 0.00084
Se13 0.07657 -0.08668 0.00119
Se14 0.00193 0.00052 -0.00050
Se15 -0.00048 -0.00035 0.00088
Se16 0.00098 0.00172 0.00021
Se17 -0.00034 0.00053 -0.00137
Se18 -0.00025 0.00124 -0.00313
Se19 0.00121 0.00350 0.00094
Se20 -0.00036 0.00027 -0.00087
Se21 -0.00352 0.00181 0.00380
Se22 0.00007 -0.00067 0.00056
Se23 0.00023 0.00043 0.00096
Se24 -0.00047 0.00048 -0.00128
Se25 -0.00477 0.00530 0.00171
Se26 -0.00110 -0.00054 0.00103
Se27 0.00032 0.00026 0.00059
Se28 0.00031 -0.00030 -0.00047
Se29 -0.01068 0.00683 -0.00677
Se30 0.00030 -0.00112 0.00034
Se31 0.00003 -0.00021 -0.00160
Se32 0.00124 -0.00021 -0.00016
Se33 0.00049 0.00062 -0.00032
Se34 0.00100 0.00041 0.00063
Se35 0.00001 0.00044 -0.00137
Se36 -0.00047 -0.00035 0.00001
Sn1 0.00366 -0.00216 0.00290
Sn2 -0.00013 -0.00005 0.00008
Sn3 -0.00021 0.00035 0.00023
Sn4 -0.00289 -0.00084 -0.00052
Sn5 0.00080 0.00052 -0.00050
Sn6 0.00059 -0.00031 -0.00126
Sn7 -0.01649 0.02173 0.02859
Sn8 0.00026 0.00048 -0.00089

Se13 moved by -0.01337 0.00681 0.00000
O1 0.00006 0.00097 -0.00002
O2 -0.00221 -0.00225 0.00032
O3 -0.00045 0.00157 0.00025
O4 0.00148 -0.00118 0.00026
Si1 0.00037 0.00084 -0.00033
Si2 0.00033 0.00039 -0.00118
Si3 -0.00134 0.00001 0.00065
Si4 0.00088 0.00149 -0.00006
Si5 0.00420 0.00236 0.00013
Si6 -0.00199 -0.00217 0.00425
Si7 0.00227 -0.00178 -0.00209
Si8 -0.08805 0.06477 -0.04998
Si9 0.00060 -0.00014 -0.00107
Si10 0.00032 0.00066 -0.00023
Si11 -0.00024 0.00004 0.00018
Si12 -0.00104 0.00013 0.00047
Se1 -0.00030 0.00005 0.00204
Se2 -0.00160 0.00050 -0.00125
Se3 0.00009 -0.00067 -0.00041
Se4 -0.00643 0.00698 -0.00014
Se5 -0.01450 -0.00077 -0.00414
Se6 -0.00019 0.00056 -0.00026
Se7 0.00052 0.00016 0.00015
Se8 -0.00008 0.00030 0.00135
Se9 -0.00049 -0.00013 -0.00052
Se10 0.00119 -0.00022 -0.00140
Se11 -0.00098 -0.00045 0.00162
Se12 0.00043 0.00010 0.00089
Se13 0.14828 -0.10848 0.01806
Se14 -0.00343 -0.00309 -0.00037
Se15 -0.00058 -0.00038 0.00088
Se16 0.00136 0.00210 -0.00008
Se17 -0.00042 0.00041 -0.00094
Se18 -0.00089 0.00094 -0.00424
Se19 0.00070 0.00242 0.00082
Se20 -0.00031 0.00031 -0.00087
Se21 -0.00100 0.00057 0.00101
Se22 0.00012 -0.00067 0.00064
Se23 0.00010 0.00043 0.00110
Se24 -0.00088 0.00080 -0.00156
Se25 -0.00526 0.00729 0.00240
Se26 -0.00102 -0.00045 0.00075
Se27 -0.00025 0.00000 0.00144
Se28 0.00022 -0.00003 -0.00026
Se29 -0.00708 0.00595 -0.00542
Se30 -0.00234 -0.00177 0.00319
Se31 0.00001 -0.00017 -0.00150
Se32 0.00122 -0.00014 -0.00006
Se33 -0.00174 -0.00195 0.00257
Se34 0.00109 0.00045 0.00065
Se35 0.00011 0.00054 -0.00112
Se36 -0.00071 -0.00045 -0.00009
Sn1 0.00289 -0.00194 0.00217
Sn2 -0.00004 -0.00051 -0.00019
Sn3 -0.00033 0.00026 0.00000
Sn4 -0.00277 -0.00199 0.00018
Sn5 0.00056 0.00022 -0.00064
Sn6 0.00468 0.00175 -0.00328
Sn7 -0.02520 0.02493 0.03616
Sn8 0.00005 0.00053 -0.00089

Se13 moved by 0.01337 -0.00681 0.00000
O1 0.00049 0.00155 -0.00005
O2 -0.00083 0.00012 -0.00023
O3 -0.00013 0.00105 -0.00023
O4 0.00154 -0.00100 -0.00048
Si1 0.00011 -0.00030 0.00106
Si2 -0.00005 0.00008 -0.00106
Si3 -0.00103 -0.00045 -0.00064
Si4 -0.00086 -0.00116 -0.00011
Si5 -0.00243 -0.00237 -0.00200
Si6 0.00256 0.00249 -0.00460
Si7 0.00011 0.00121 0.00243
Si8 0.08196 -0.05947 0.04833
Si9 -0.00102 0.00064 0.00049
Si10 -0.00023 -0.00081 0.00032
Si11 -0.00032 0.00032 0.00010
Si12 -0.00083 -0.00003 0.00158
Se1 0.00053 0.00053 0.00093
Se2 -0.00003 0.00026 -0.00020
Se3 0.00001 -0.00066 -0.00093
Se4 0.00419 -0.00804 0.00047
Se5 0.01426 0.00062 0.00697
Se6 0.00008 -0.00042 -0.00122
Se7 0.00050 0.00010 0.00040
Se8 -0.00115 -0.00081 -0.00110
Se9 -0.00050 0.00045 -0.00054
Se10 0.00115 -0.00092 0.00021
Se11 -0.00082 -0.00032 0.00121
Se12 0.00011 0.00001 0.00081
Se13 -0.14354 0.10598 -0.01381
Se14 0.00378 0.00192 -0.00053
Se15 -0.00089 -0.00072 0.00085
Se16 -0.00088 -0.00175 0.00200
Se17 -0.00053 0.00054 -0.00134
Se18 0.00189 -0.00152 0.00393
Se19 0.00033 -0.00137 0.00146
Se20 -0.00004 0.00022 -0.00097
Se21 0.00241 -0.00169 -0.00286
Se22 -0.00004 -0.00067 0.00049
Se23 0.00044 0.00055 0.00078
Se24 0.00024 -0.00075 0.00009
Se25 0.00675 -0.00794 -0.00520
Se26 -0.00127 -0.00054 0.00002
Se27 0.00115 0.00009 -0.00025
Se28 0.00074 -0.00038 -0.00014
Se29 0.00529 -0.00579 0.00484
Se30 0.00248 0.00201 -0.00166
Se31 -0.00003 0.00003 -0.00149
Se32 0.00129 -0.00035 -0.00033
Se33 0.00147 0.00083 -0.00115
Se34 0.00087 0.00045 0.00058
Se35 -0.00015 0.00004 -0.00181
Se36 -0.00023 -0.00038 0.00048
Sn1 -0.00397 0.00286 -0.00044
Sn2 -0.00014 0.00028 0.00051
Sn3 0.00020 0.00025 0.00027
Sn4 0.00232 0.00223 0.00046
Sn5 0.00003 -0.00012 -0.00016
Sn6 -0.00464 -0.00134 0.00281
Sn7 0.02617 -0.02609 -0.03866
Sn8 0.00113 0.00044 -0.00070

Se13 moved by 0.00008 0.00000 -0.01500
O1 0.00037 0.00128 -0.00023
O2 -0.00133 -0.00051 0.00042
O3 0.00015 0.00120 -0.00008
O4 0.00153 -0.00122 -0.00062
Si1 -0.00078 -0.00054 0.00107
Si2 -0.00021 0.00009 -0.00045
Si3 -0.00143 -0.00020 0.00043
Si4 -0.00047 -0.00065 0.00071
Si5 -0.00103 -0.00258 -0.00295
Si6 -0.00032 -0.00002 0.00282
Si7 -0.00059 -0.00103 0.00112
Si8 -0.04858 0.03428 -0.04889
Si9 0.00025 0.00118 0.00097
Si10 -0.00010 -0.00013 0.00055
Si11 -0.00060 0.00015 0.00073
Si12 -0.00089 -0.00017 0.00182
Se1 0.00077 0.00025 0.00115
Se2 -0.00087 0.00085 -0.00070
Se3 0.00025 -0.00078 -0.00130
Se4 -0.00602 0.00309 0.00070
Se5 -0.00659 0.00074 0.00229
Se6 0.00007 -0.00041 -0.00148
Se7 0.00051 0.00008 -0.00009
Se8 -0.00139 -0.00093 -0.00301
Se9 -0.00027 0.00036 -0.00086
Se10 0.00103 -0.00050 -0.00092
Se11 -0.00092 -0.00021 0.00088
Se12 0.00032 0.00007 0.00057
Se13 0.01589 0.00052 0.14234
Se14 0.00142 0.00074 0.00070
Se15 -0.00085 -0.00060 0.00054
Se16 -0.00039 0.00008 -0.00011
Se17 -0.00038 0.00055 -0.00128
Se18 -0.00024 0.00107 -0.00248
Se19 0.00024 0.00086 0.00029
Se20 -0.00009 0.00022 -0.00111
Se21 0.00341 -0.00118 -0.00215
Se22 -0.00003 -0.00055 0.00021
Se23 0.00044 0.00051 0.00060
Se24 -0.00018 0.00037 -0.00073
Se25 0.00832 -0.00962 -0.00343
Se26 -0.00109 -0.00025 0.00025
Se27 0.00137 0.00015 -0.00051
Se28 0.00046 -0.00054 -0.00062
Se29 -0.00759 0.00541 -0.00360
Se30 0.00378 0.00119 -0.00186
Se31 0.00007 -0.00013 -0.00186
Se32 0.00128 -0.00044 -0.00064
Se33 0.00085 -0.00008 -0.00010
Se34 0.00092 0.00054 0.00047
Se35 -0.00013 -0.00015 -0.00170
Se36 -0.00052 -0.00013 -0.00017
Sn1 0.00208 0.00098 0.00105
Sn2 0.00008 0.00036 0.00110
Sn3 0.00012 0.00041 0.00098
Sn4 0.00260 0.00224 0.00302
Sn5 0.00054 0.00031 0.00007
Sn6 -0.00063 0.00036 -0.00296
Sn7 0.03445 -0.03719 -0.08068
Sn8 0.00093 0.00026 -0.00028

Se13 moved by -0.00008 0.00000 0.01500
O1 0.00018 0.00124 0.00017
O2 -0.00171 -0.00160 -0.00033
O3 -0.00072 0.00141 0.00010
O4 0.00149 -0.00097 0.00040
Si1 0.00128 0.00111 -0.00033
Si2 0.00050 0.00039 -0.00179
Si3 -0.00094 -0.00023 -0.00042
Si4 0.00053 0.00100 -0.00089
Si5 0.00280 0.00255 0.00107
Si6 0.00085 0.00035 -0.00315
Si7 0.00294 0.00045 -0.00076
Si8 0.04727 -0.03285 0.05122
Si9 -0.00070 -0.00068 -0.00158
Si10 0.00018 -0.00002 -0.00046
Si11 0.00005 0.00022 -0.00044
Si12 -0.00098 0.00026 0.00024
Se1 -0.00055 0.00033 0.00181
Se2 -0.00076 -0.00008 -0.00076
Se3 -0.00016 -0.00055 -0.00004
Se4 0.00355 -0.00396 -0.00042
Se5 0.00654 -0.00090 0.00076
Se6 -0.00018 0.00055 0.00000
Se7 0.00051 0.00018 0.00065
Se8 0.00018 0.00046 0.00335
Se9 -0.00073 -0.00004 -0.00020
Se10 0.00131 -0.00065 -0.00028
Se11 -0.00089 -0.00057 0.00195
Se12 0.00022 0.00005 0.00113
Se13 -0.01728 0.00176 -0.14167
Se14 -0.00105 -0.00192 -0.00159
Se15 -0.00062 -0.00051 0.00119
Se16 0.00089 0.00029 0.00202
Se17 -0.00056 0.00041 -0.00100
Se18 0.00124 -0.00166 0.00211
Se19 0.00079 0.00018 0.00198
Se20 -0.00026 0.00031 -0.00072
Se21 -0.00197 0.00001 0.00025
Se22 0.00011 -0.00080 0.00092
Se23 0.00010 0.00047 0.00128
Se24 -0.00046 -0.00029 -0.00075
Se25 -0.00665 0.00885 0.00052
Se26 -0.00120 -0.00074 0.00052
Se27 -0.00050 -0.00007 0.00172
Se28 0.00050 0.00014 0.00022
Se29 0.00578 -0.00520 0.00303
Se30 -0.00356 -0.00094 0.00335
Se31 -0.00009 -0.00001 -0.00113
Se32 0.00122 -0.00006 0.00025
Se33 -0.00114 -0.00101 0.00152
Se34 0.00104 0.00037 0.00076
Se35 0.00010 0.00072 -0.00123
Se36 -0.00042 -0.00070 0.00056
Sn1 -0.00317 -0.00001 0.00069
Sn2 -0.00026 -0.00058 -0.00077
Sn3 -0.00025 0.00010 -0.00072
Sn4 -0.00309 -0.00202 -0.00239
Sn5 0.00004 -0.00022 -0.00086
Sn6 0.00067 -0.00002 0.00252
Sn7 -0.03223 0.03497 0.07772
Sn8 0.00026 0.00070 -0.00132

Se14 moved by 0.00000 -0.01500 0.00000
O1 0.00025 0.00091 -0.00022
O2 -0.00176 0.00171 0.00435
O3 0.00018 0.00123 0.00041
O4 0.00176 -0.00123 -0.00027
Si1 0.00007 -0.00004 0.00087
Si2 0.00016 0.00017 -0.00076
Si3 -0.00163 0.00020 0.00064
Si4 -0.00003 0.00052 0.00015
Si5 0.01966 -0.02933 -0.04225
Si6 -0.00211 0.00088 -0.00179
Si7 0.00038 -0.00043 -0.00055
Si8 0.00252 0.00334 0.00309
Si9 -0.00014 0.00052 -0.00025
Si10 -0.00059 0.00037 -0.00016
Si11 -0.00054 -0.00005 0.00072
Si12 -0.00105 -0.00005 0.00153
Se1 0.00022 0.00027 0.00124
Se2 0.00615 -0.00721 -0.00764
Se3 0.00015 -0.00076 -0.00111
Se4 -0.00092 -0.00131 0.00090
Se5 -0.00619 -0.00401 -0.00197
Se6 -0.00009 0.00004 -0.00077
Se7 0.00041 0.00013 0.00009
Se8 -0.00058 -0.00002 0.00006
Se9 -0.00047 0.00017 -0.00055
Se10 0.00105 -0.00116 -0.00105
Se11 -0.00096 -0.00028 0.00117
Se12 0.00034 0.00013 0.00067
Se13 -0.00359 -0.00063 0.00043
Se14 0.01060 0.06100 0.06962
Se15 -0.00069 -0.00049 0.00058
Se16 0.00369 -0.00202 -0.00073
Se17 -0.00049 0.00059 -0.00151
Se18 0.00098 -0.00043 -0.00008
Se19 0.00182 0.00042 0.00061
Se20 -0.00015 0.00028 -0.00101
Se21 0.00074 -0.00045 -0.00023
Se22 0.00004 -0.00062 0.00034
Se23 0.00027 0.00049 0.00082
Se24 -0.00093 -0.00274 -0.00268
Se25 0.00051 -0.00058 -0.00139
Se26 -0.00136 -0.00062 0.00000
Se27 0.00043 -0.00024 0.00065
Se28 0.00045 -0.00026 -0.00027
Se29 -0.00205 -0.00219 0.00059
Se30 -0.00248 -0.00478 -0.00470
Se31 0.00006 -0.00016 -0.00185
Se32 0.00128 -0.00035 -0.00051
Se33 0.00021 0.00023 0.00114
Se34 0.00090 0.00052 0.00054
Se35 0.00002 0.00013 -0.00153
Se36 -0.00040 -0.00060 -0.00036
Sn1 -0.00103 0.00490 0.00284
Sn2 0.00005 -0.00005 0.00068
Sn3 -0.00006 0.00039 0.00072
Sn4 -0.00013 0.00041 0.00006
Sn5 0.00047 0.00000 0.00002
Sn6 -0.02760 -0.01715 -0.01536
Sn7 0.00099 0.00019 -0.00364
Sn8 0.00121 0.00010 -0.00030

Se14 moved by 0.00000 0.01500 0.00000
O1 0.00028 0.00159 0.00016
O2 -0.00132 -0.00384 -0.00416
O3 -0.00075 0.00137 -0.00037
O4 0.00127 -0.00095 0.00008
Si1 0.00042 0.00059 -0.00014
Si2 0.00013 0.00030 -0.00148
Si3 -0.00074 -0.00060 -0.00062
Si4 0.00006 -0.00018 -0.00033
Si5 -0.01753 0.02947 0.03940
Si6 0.00271 -0.00053 0.00153
Si7 0.00198 -0.00014 0.00086
Si8 -0.00286 -0.00260 -0.00097
Si9 -0.00030 -0.00001 -0.00035
Si10 0.00065 -0.00048 0.00019
Si11 -0.00001 0.00041 -0.00044
Si12 -0.00082 0.00014 0.00050
Se1 0.00002 0.00032 0.00172
Se2 -0.00769 0.00795 0.00613
Se3 -0.00005 -0.00057 -0.00022
Se4 -0.00158 0.00049 -0.00061
Se5 0.00626 0.00390 0.00496
Se6 -0.00002 0.00010 -0.00070
Se7 0.00061 0.00014 0.00047
Se8 -0.00063 -0.00048 0.00020
Se9 -0.00052 0.00015 -0.00051
Se10 0.00127 0.00000 -0.00016
Se11 -0.00085 -0.00050 0.00166
Se12 0.00021 -0.00001 0.00103
Se13 0.00315 0.00159 -0.00218
Se14 -0.01119 -0.06221 -0.06998
Se15 -0.00078 -0.00061 0.00115
Se16 -0.00326 0.00245 0.00265
Se17 -0.00045 0.00037 -0.00077
Se18 -0.00001 -0.00013 -0.00032
Se19 -0.00077 0.00063 0.00167
Se20 -0.00020 0.00025 -0.00082
Se21 0.00067 -0.00063 -0.00157
Se22 0.00004 -0.00073 0.00079
Se23 0.00027 0.00049 0.00106
Se24 0.00030 0.00290 0.00128
Se25 0.00122 -0.00023 -0.00150
Se26 -0.00093 -0.00037 0.00079
Se27 0.00045 0.00033 0.00057
Se28 0.00052 -0.00014 -0.00013
Se29 0.00033 0.00230 -0.00110
Se30 0.00255 0.00491 0.00617
Se31 -0.00008 0.00002 -0.00114
Se32 0.00122 -0.00014 0.00013
Se33 -0.00049 -0.00132 0.00029
Se34 0.00106 0.00038 0.00069
Se35 -0.00005 0.00045 -0.00141
Se36 -0.00053 -0.00022 0.00076
Sn1 -0.00004 -0.00398 -0.00109
Sn2 -0.00022 -0.00017 -0.00036
Sn3 -0.00008 0.00012 -0.00046
Sn4 -0.00035 -0.00024 0.00059
Sn5 0.00011 0.00010 -0.00083
Sn6 0.02814 0.01730 0.01538
Sn7 -0.00074 -0.00038 0.00316
Sn8 -0.00004 0.00087 -0.00131

Se14 moved by -0.01337 0.00681 0.00000
O1 0.00066 0.00203 0.00004
O2 0.00199 -0.00180 -0.00074
O3 -0.00104 0.00172 -0.00093
O4 0.00154 -0.00106 -0.00026
Si1 0.00040 0.00040 0.00012
Si2 0.00006 0.00021 -0.00126
Si3 -0.00060 -0.00100 -0.00078
Si4 0.00040 -0.00020 -0.00024
Si5 -0.05067 0.03294 0.06372
Si6 0.00431 -0.00063 0.00127
Si7 0.00317 0.00036 0.00072
Si8 0.00012 -0.00237 0.00466
Si9 -0.00152 -0.00071 0.00111
Si10 -0.00044 -0.00044 0.00161
Si11 -0.00008 0.00044 -0.00024
Si12 -0.00095 0.00005 0.00113
Se1 -0.00007 0.00029 0.00157
Se2 -0.01086 0.01369 0.01109
Se3 -0.00013 -0.00063 -0.00054
Se4 -0.00237 -0.00025 0.00034
Se5 -0.00166 -0.00114 -0.00110
Se6 -0.00007 -0.00010 -0.00069
Se7 0.00049 0.00016 0.00042
Se8 -0.00052 -0.00035 -0.00008
Se9 -0.00054 0.00021 -0.00055
Se10 0.00067 0.00047 0.00029
Se11 -0.00083 -0.00043 0.00148
Se12 0.00021 -0.00005 0.00095
Se13 -0.00308 -0.00057 -0.00040
Se14 0.13096 -0.01902 -0.05030
Se15 -0.00079 -0.00063 0.00109
Se16 -0.00426 0.00308 0.00361
Se17 -0.00058 0.00058 -0.00102
Se18 -0.00015 -0.00005 -0.00036
Se19 -0.00097 0.00047 0.00182
Se20 -0.00015 0.00020 -0.00086
Se21 0.00030 -0.00127 -0.00128
Se22 0.00003 -0.00069 0.00063
Se23 0.00034 0.00052 0.00093
Se24 0.00048 0.00459 0.00296
Se25 0.00072 -0.00029 -0.00198
Se26 -0.00165 -0.00138 0.00005
Se27 0.00047 0.00054 0.00024
Se28 0.00070 -0.00021 -0.00042
Se29 -0.00255 0.00135 -0.00168
Se30 -0.00085 -0.00582 -0.00357
Se31 -0.00003 0.00005 -0.00126
Se32 0.00126 -0.00023 -0.00001
Se33 -0.00151 -0.00114 -0.00124
Se34 0.00096 0.00046 0.00061
Se35 -0.00005 0.00076 -0.00158
Se36 -0.00058 -0.00027 0.00073
Sn1 -0.00089 -0.00340 -0.00388
Sn2 -0.00030 0.00005 -0.00005
Sn3 0.00004 0.00018 -0.00014
Sn4 0.00008 0.00006 0.00081
Sn5 0.00011 0.00016 -0.00045
Sn6 -0.06287 -0.02238 -0.02397
Sn7 0.00209 0.00199 -0.00129
Sn8 0.00104 0.00054 -0.00085

Se14 moved by 0.01337 -0.00681 0.00000
O1 -0.00012 0.00046 -0.00011
O2 -0.00505 -0.00034 0.00091
O3 0.00046 0.00090 0.00094
O4 0.00148 -0.00113 0.00005
Si1 0.00008 0.00016 0.00061
Si2 0.00023 0.00027 -0.00097
Si3 -0.00179 0.00060 0.00081
Si4 -0.00036 0.00055 0.00006
Si5 0.05261 -0.03351 -0.06792
Si6 -0.00372 0.00100 -0.00156
Si7 -0.00080 -0.00097 -0.00041
Si8 -0.00042 0.00310 -0.00250
Si9 0.00109 0.00123 -0.00170
Si10 0.00049 0.00034 -0.00155
Si11 -0.00048 -0.00008 0.00054
Si12 -0.00092 0.00004 0.00091
Se1 0.00031 0.00029 0.00139
Se2 0.00949 -0.01321 -0.01280
Se3 0.00023 -0.00070 -0.00080
Se4 -0.00013 -0.00060 -0.00004
Se5 0.00164 0.00101 0.00407
Se6 -0.00004 0.00024 -0.00079
Se7 0.00053 0.00010 0.00013
Se8 -0.00070 -0.00015 0.00035
Se9 -0.00045 0.00011 -0.00051
Se10 0.00167 -0.00164 -0.00152
Se11 -0.00098 -0.00034 0.00135
Se12 0.00034 0.00017 0.00075
Se13 0.00264 0.00150 -0.00136
Se14 -0.13201 0.01749 0.05091
Se15 -0.00068 -0.00047 0.00064
Se16 0.00467 -0.00265 -0.00165
Se17 -0.00036 0.00038 -0.00126
Se18 0.00112 -0.00052 -0.00004
Se19 0.00204 0.00058 0.00046
Se20 -0.00020 0.00033 -0.00098
Se21 0.00111 0.00020 -0.00051
Se22 0.00006 -0.00065 0.00050
Se23 0.00020 0.00046 0.00095
Se24 -0.00112 -0.00452 -0.00440
Se25 0.00100 -0.00052 -0.00092
Se26 -0.00064 0.00039 0.00073
Se27 0.00040 -0.00044 0.00097
Se28 0.00027 -0.00019 0.00002
Se29 0.00084 -0.00133 0.00116
Se30 0.00101 0.00601 0.00519
Se31 0.00001 -0.00020 -0.00173
Se32 0.00124 -0.00026 -0.00038
Se33 0.00127 0.00004 0.00270
Se34 0.00100 0.00045 0.00062
Se35 0.00001 -0.00019 -0.00134
Se36 -0.00036 -0.00056 -0.00035
Sn1 -0.00019 0.00438 0.00563
Sn2 0.00012 -0.00027 0.00037
Sn3 -0.00018 0.00033 0.00041
Sn4 -0.00058 0.00011 -0.00013
Sn5 0.00047 -0.00006 -0.00035
Sn6 0.06387 0.02395 0.02440
Sn7 -0.00189 -0.00210 0.00080
Sn8 0.00014 0.00042 -0.00075

Se14 moved by 0.00008 0.00000 -0.01500
O1 0.00177 0.00388 -0.00174
O2 0.00140 0.00085 -0.02421
O3 -0.00275 0.00364 -0.00081
O4 0.00002 -0.00238 -0.00389
Si1 0.00023 0.00068 0.00079
Si2 -0.00020 0.00023 -0.00019
Si3 -0.00333 -0.00148 0.00085
Si4 -0.00091 0.00065 0.00107
Si5 0.04704 -0.03604 -0.09624
Si6 -0.00218 0.00309 -0.00333
Si7 0.00259 -0.00148 0.00024
Si8 0.00194 0.00091 -0.00039
Si9 -0.00082 -0.00051 0.00243
Si10 0.00658 -0.00777 0.00850
Si11 -0.00120 -0.00028 0.00175
Si12 -0.00133 0.00114 0.00359
Se1 0.00004 0.00011 0.00108
Se2 0.00517 -0.00644 -0.00523
Se3 -0.00003 -0.00087 -0.00131
Se4 -0.00075 -0.00154 0.00178
Se5 -0.00023 0.00031 0.00250
Se6 0.00015 -0.00015 -0.00119
Se7 0.00038 -0.00010 -0.00027
Se8 -0.00093 -0.00018 0.00026
Se9 -0.00026 -0.00007 -0.00076
Se10 0.00133 -0.00074 -0.00091
Se11 -0.00096 -0.00014 0.00083
Se12 0.00045 0.00018 0.00037
Se13 -0.00005 0.00056 0.00024
Se14 -0.02398 0.07053 0.15453
Se15 -0.00055 -0.00027 0.00013
Se16 0.00386 -0.00224 -0.00024
Se17 -0.00027 0.00064 -0.00168
Se18 0.00130 -0.00072 0.00006
Se19 0.00058 0.00057 0.00130
Se20 -0.00014 0.00036 -0.00126
Se21 0.00053 -0.00078 -0.00016
Se22 -0.00001 -0.00045 -0.00026
Se23 0.00036 0.00049 0.00059
Se24 -0.00144 -0.00584 -0.00382
Se25 0.00089 0.00023 -0.00070
Se26 -0.00162 -0.00058 -0.00028
Se27 0.00084 0.00067 -0.00109
Se28 0.00043 -0.00044 -0.00099
Se29 -0.00196 -0.00065 -0.00045
Se30 -0.00308 -0.00714 -0.00375
Se31 0.00010 -0.00010 -0.00199
Se32 0.00138 -0.00054 -0.00108
Se33 -0.00299 -0.00076 -0.00134
Se34 0.00085 0.00049 0.00024
Se35 -0.00011 0.00101 -0.00184
Se36 -0.00014 -0.00037 -0.00153
Sn1 -0.00215 0.00285 0.00391
Sn2 0.00006 0.00012 0.00166
Sn3 0.00026 0.00018 0.00145
Sn4 -0.00027 -0.00173 -0.00017
Sn5 0.00092 0.00010 0.00071
Sn6 -0.02813 -0.01459 -0.02370
Sn7 -0.00007 0.00251 -0.00438
Sn8 0.00138 0.00035 0.00033

Se14 moved by -0.00008 0.00000 0.01500
O1 -0.00121 -0.00132 0.00166
O2 -0.00427 -0.00300 0.02370
O3 0.00215 -0.00100 0.00083
O4 0.00298 0.00019 0.00366
Si1 0.00026 -0.00014 -0.00006
Si2 0.00049 0.00024 -0.00205
Si3 0.00094 0.00105 -0.00085
Si4 0.00096 -0.00032 -0.00127
Si5 -0.04230 0.03284 0.08899
Si6 0.00274 -0.00277 0.00306
Si7 -0.00020 0.00091 0.00007
Si8 -0.00228 -0.00015 0.00256
Si9 0.00038 0.00103 -0.00305
Si10 -0.00640 0.00754 -0.00838
Si11 0.00065 0.00064 -0.00147
Si12 -0.00054 -0.00103 -0.00154
Se1 0.00019 0.00048 0.00188
Se2 -0.00678 0.00720 0.00384
Se3 0.00013 -0.00046 -0.00002
Se4 -0.00176 0.00069 -0.00150
Se5 0.00018 -0.00049 0.00046
Se6 -0.00026 0.00029 -0.00029
Se7 0.00064 0.00036 0.00082
Se8 -0.00029 -0.00032 0.00002
Se9 -0.00073 0.00039 -0.00030
Se10 0.00101 -0.00040 -0.00029
Se11 -0.00084 -0.00063 0.00200
Se12 0.00010 -0.00006 0.00133
Se13 -0.00032 0.00045 -0.00204
Se14 0.02025 -0.06901 -0.14969
Se15 -0.00092 -0.00083 0.00160
Se16 -0.00341 0.00267 0.00214
Se17 -0.00067 0.00032 -0.00060
Se18 -0.00034 0.00017 -0.00046
Se19 0.00045 0.00048 0.00101
Se20 -0.00021 0.00017 -0.00057
Se21 0.00088 -0.00029 -0.00164
Se22 0.00009 -0.00090 0.00139
Se23 0.00018 0.00049 0.00130
Se24 0.00080 0.00604 0.00249
Se25 0.00083 -0.00106 -0.00221
Se26 -0.00066 -0.00041 0.00107
Se27 0.00002 -0.00060 0.00233
Se28 0.00054 0.00004 0.00060
Se29 0.00017 0.00074 -0.00006
Se30 0.00313 0.00723 0.00515
Se31 -0.00012 -0.00005 -0.00099
Se32 0.00112 0.00005 0.00070
Se33 0.00277 -0.00034 0.00280
Se34 0.00111 0.00041 0.00099
Se35 0.00008 -0.00045 -0.00109
Se36 -0.00080 -0.00047 0.00193
Sn1 0.00104 -0.00195 -0.00217
Sn2 -0.00024 -0.00034 -0.00134
Sn3 -0.00039 0.00032 -0.00119
Sn4 -0.00021 0.00194 0.00082
Sn5 -0.00034 -0.00001 -0.00153
Sn6 0.02913 0.01545 0.02345
Sn7 0.00030 -0.00265 0.00390
Sn8 -0.00021 0.00063 -0.00194

Se15 moved by 0.00000 -0.01500 0.00000
O1 -0.01218 -0.00720 0.00965
O2 -0.00198 -0.00309 0.00131
O3 -0.00289 0.00158 0.00048
O4 0.00178 -0.00590 -0.00219
Si1 0.00007 0.00022 0.00004
Si2 0.00097 0.00188 0.00205
Si3 -0.01509 -0.02794 0.03127
Si4 -0.00014 0.00014 -0.00049
Si5 0.00119 0.00032 -0.00140
Si6 0.00036 0.00006 -0.00042
Si7 0.00258 -0.00046 -0.00006
Si8 -0.00013 0.00052 0.00037
Si9 0.00007 0.00008 -0.00084
Si10 0.00631 0.00583 -0.00065
Si11 -0.00002 0.00015 -0.00098
Si12 -0.00514 0.00302 -0.00314
Se1 0.00027 0.00025 0.00137
Se2 -0.00073 0.00052 -0.00059
Se3 0.00015 -0.00063 -0.00072
Se4 -0.00123 -0.00043 0.00035
Se5 0.00012 -0.00016 0.00116
Se6 0.00640 -0.00550 0.00391
Se7 0.00127 -0.00361 -0.00305
Se8 -0.00055 -0.00031 0.00040
Se9 -0.00043 0.00012 -0.00027
Se10 0.00301 0.00148 -0.00382
Se11 -0.00108 -0.00064 0.00120
Se12 0.00052 0.00024 0.00099
Se13 -0.00012 0.00030 -0.00093
Se14 0.00013 -0.00054 -0.00018
Se15 -0.03134 0.09809 -0.06771
Se16 0.00019 0.00020 0.00101
Se17 0.00521 -0.00759 0.00949
Se18 0.00054 -0.00017 0.00002
Se19 -0.00184 -0.00126 -0.00008
Se20 -0.00041 -0.00079 -0.00235
Se21 0.00070 -0.00152 -0.00078
Se22 0.00082 -0.00058 0.00081
Se23 0.00022 -0.00184 0.00150
Se24 -0.00038 0.00006 -0.00056
Se25 0.00089 -0.00036 -0.00116
Se26 -0.00087 -0.00122 0.00016
Se27 0.00040 0.00003 0.00074
Se28 0.00039 -0.00041 0.00034
Se29 -0.00085 0.00006 0.00011
Se30 -0.00014 0.00047 0.00105
Se31 -0.00030 -0.00038 -0.00227
Se32 0.00119 0.00051 0.00021
Se33 -0.00018 -0.00064 0.00106
Se34 0.00515 0.00036 0.00036
Se35 -0.00008 0.00033 -0.00127
Se36 -0.00050 -0.00044 0.00040
Sn1 -0.00056 -0.00011 0.00110
Sn2 0.04001 -0.04496 0.02189
Sn3 -0.00034 0.00011 0.00073
Sn4 -0.00036 0.00011 -0.00011
Sn5 0.00042 0.00068 -0.00134
Sn6 -0.00008 0.00027 -0.00080
Sn7 -0.00011 -0.00019 -0.00095
Sn8 -0.00128 0.00093 0.00362

Se15 moved by 0.00000 0.01500 0.00000
O1 0.01261 0.00971 -0.00958
O2 -0.00106 0.00094 -0.00121
O3 0.00230 0.00104 -0.00044
O4 0.00122 0.00379 0.00201
Si1 0.00042 0.00033 0.00070
Si2 -0.00072 -0.00144 -0.00430
Si3 0.01225 0.02727 -0.03010
Si4 0.00019 0.00020 0.00031
Si5 0.00058 -0.00029 -0.00045
Si6 0.00018 0.00026 0.00013
Si7 -0.00015 -0.00010 0.00038
Si8 -0.00020 0.00021 0.00180
Si9 -0.00051 0.00042 0.00025
Si10 -0.00627 -0.00601 0.00070
Si11 -0.00054 0.00022 0.00128
Si12 0.00330 -0.00298 0.00525
Se1 -0.00004 0.00034 0.00158
Se2 -0.00090 0.00023 -0.00087
Se3 -0.00005 -0.00070 -0.00062
Se4 -0.00127 -0.00042 -0.00006
Se5 -0.00014 0.00000 0.00183
Se6 -0.00667 0.00579 -0.00541
Se7 -0.00024 0.00377 0.00358
Se8 -0.00067 -0.00019 -0.00013
Se9 -0.00056 0.00019 -0.00079
Se10 -0.00064 -0.00265 0.00248
Se11 -0.00072 -0.00012 0.00164
Se12 0.00003 -0.00012 0.00071
Se13 -0.00030 0.00069 -0.00084
Se14 0.00025 -0.00066 -0.00073
Se15 0.03217 -0.10026 0.06954
Se16 0.00031 0.00018 0.00090
Se17 -0.00609 0.00844 -0.01153
Se18 0.00044 -0.00039 -0.00042
Se19 0.00289 0.00234 0.00241
Se20 0.00005 0.00132 0.00049
Se21 0.00071 0.00046 -0.00101
Se22 -0.00074 -0.00076 0.00031
Se23 0.00033 0.00292 0.00031
Se24 -0.00026 0.00000 -0.00092
Se25 0.00083 -0.00046 -0.00175
Se26 -0.00142 0.00021 0.00064
Se27 0.00046 0.00006 0.00047
Se28 0.00057 0.00001 -0.00073
Se29 -0.00090 0.00004 -0.00063
Se30 0.00026 -0.00025 0.00055
Se31 0.00030 0.00025 -0.00073
Se32 0.00130 -0.00101 -0.00060
Se33 -0.00010 -0.00045 0.00036
Se34 -0.00317 0.00055 0.00087
Se35 0.00004 0.00024 -0.00167
Se36 -0.00044 -0.00038 -0.00001
Sn1 -0.00049 0.00108 0.00067
Sn2 -0.04199 0.04601 -0.02305
Sn3 0.00021 0.00039 -0.00045
Sn4 -0.00012 0.00009 0.00077
Sn5 0.00017 -0.00059 0.00055
Sn6 0.00013 0.00010 0.00036
Sn7 0.00034 0.00008 0.00048
Sn8 0.00254 0.00005 -0.00525

Se15 moved by -0.01337 0.00681 0.00000
O1 0.00136 -0.00140 0.00211
O2 -0.00143 -0.00132 0.00085
O3 -0.00079 0.00200 0.00038
O4 0.00051 0.00158 0.00079
Si1 0.00051 0.00035 0.00048
Si2 0.00296 0.00053 -0.00231
Si3 -0.03542 -0.00318 0.02947
Si4 -0.00007 0.00021 0.00023
Si5 0.00116 0.00024 -0.00112
Si6 0.00025 0.00037 -0.00003
Si7 0.00243 -0.00125 -0.00059
Si8 -0.00039 0.00040 0.00129
Si9 -0.00017 0.00018 -0.00036
Si10 -0.00024 -0.00182 -0.00146
Si11 -0.00249 0.00200 0.00261
Si12 0.00208 -0.00096 0.00564
Se1 0.00005 0.00025 0.00147
Se2 -0.00077 0.00077 -0.00065
Se3 0.00014 -0.00075 -0.00073
Se4 -0.00148 -0.00060 -0.00001
Se5 -0.00009 0.00007 0.00195
Se6 -0.00543 0.00517 -0.00501
Se7 -0.00081 0.00283 0.00267
Se8 -0.00076 -0.00017 -0.00013
Se9 -0.00080 0.00017 -0.00068
Se10 0.00096 -0.00028 0.00771
Se11 -0.00143 -0.00060 0.00167
Se12 0.00032 -0.00058 0.00071
Se13 -0.00022 0.00036 -0.00097
Se14 0.00018 -0.00058 -0.00042
Se15 0.11979 -0.07543 0.00526
Se16 0.00027 0.00020 0.00098
Se17 -0.00580 0.00965 -0.01375
Se18 0.00048 -0.00035 -0.00027
Se19 0.00005 0.00020 0.00068
Se20 0.00061 -0.00011 -0.00116
Se21 -0.00031 -0.00008 -0.00119
Se22 -0.00070 -0.00075 0.00029
Se23 0.00052 -0.00218 0.00305
Se24 -0.00024 0.00001 -0.00086
Se25 0.00087 -0.00043 -0.00155
Se26 -0.00175 -0.00023 0.00069
Se27 0.00052 0.00011 0.00055
Se28 0.00041 -0.00016 0.00000
Se29 -0.00057 0.00002 -0.00044
Se30 -0.00001 -0.00025 0.00065
Se31 -0.00069 0.00057 -0.00122
Se32 -0.00084 0.00018 -0.00459
Se33 -0.00015 -0.00054 0.00074
Se34 -0.00668 0.00132 0.00122
Se35 0.00000 0.00033 -0.00154
Se36 -0.00016 -0.00047 -0.00020
Sn1 -0.00318 -0.00034 0.00120
Sn2 -0.06857 0.06211 -0.02916
Sn3 0.00042 0.00030 -0.00041
Sn4 -0.00011 -0.00002 0.00047
Sn5 0.00059 0.00022 -0.00037
Sn6 0.00003 -0.00003 -0.00015
Sn7 0.00111 0.00044 0.00012
Sn8 0.00398 0.00173 -0.00463

Se15 moved by 0.01337 -0.00681 0.00000
O1 -0.00069 0.00396 -0.00222
O2 -0.00161 -0.00080 -0.00076
O3 0.00023 0.00062 -0.00035
O4 0.00247 -0.00369 -0.00097
Si1 -0.00003 0.00019 0.00025
Si2 -0.00269 -0.00008 0.00008
Si3 0.03350 0.00265 -0.02971
Si4 0.00012 0.00013 -0.00041
Si5 0.00062 -0.00022 -0.00072
Si6 0.00028 -0.00004 -0.00025
Si7 -0.00005 0.00068 0.00089
Si8 0.00007 0.00033 0.00088
Si9 -0.00028 0.00032 -0.00024
Si10 0.00027 0.00158 0.00152
Si11 0.00192 -0.00163 -0.00229
Si12 -0.00381 0.00103 -0.00352
Se1 0.00019 0.00034 0.00149
Se2 -0.00086 -0.00001 -0.00080
Se3 -0.00004 -0.00058 -0.00061
Se4 -0.00103 -0.00024 0.00029
Se5 0.00006 -0.00023 0.00104
Se6 0.00512 -0.00478 0.00352
Se7 0.00184 -0.00263 -0.00213
Se8 -0.00046 -0.00033 0.00039
Se9 -0.00020 0.00014 -0.00038
Se10 0.00142 -0.00087 -0.00891
Se11 -0.00037 -0.00017 0.00117
Se12 0.00022 0.00068 0.00098
Se13 -0.00020 0.00063 -0.00081
Se14 0.00020 -0.00061 -0.00049
Se15 -0.11941 0.07122 -0.00095
Se16 0.00022 0.00018 0.00092
Se17 0.00487 -0.00875 0.01165
Se18 0.00049 -0.00021 -0.00014
Se19 0.00096 0.00084 0.00161
Se20 -0.00095 0.00065 -0.00067
Se21 0.00171 -0.00099 -0.00061
Se22 0.00078 -0.00060 0.00084
Se23 0.00003 0.00321 -0.00121
Se24 -0.00041 0.00005 -0.00063
Se25 0.00085 -0.00040 -0.00137
Se26 -0.00052 -0.00078 0.00010
Se27 0.00035 -0.00002 0.00066
Se28 0.00055 -0.00025 -0.00040
Se29 -0.00118 0.00008 -0.00008
Se30 0.00013 0.00047 0.00094
Se31 0.00067 -0.00072 -0.00177
Se32 0.00323 -0.00068 0.00407
Se33 -0.00013 -0.00055 0.00067
Se34 0.00881 -0.00046 -0.00003
Se35 -0.00004 0.00024 -0.00140
Se36 -0.00078 -0.00035 0.00058
Sn1 0.00212 0.00130 0.00057
Sn2 0.06600 -0.05918 0.02715
Sn3 -0.00055 0.00023 0.00066
Sn4 -0.00037 0.00022 0.00019
Sn5 -0.00002 -0.00012 -0.00042
Sn6 0.00003 0.00040 -0.00029
Sn7 -0.00088 -0.00056 -0.00058
Sn8 -0.00281 -0.00087 0.00298

Se15 moved by 0.00008 0.00000 -0.01500
O1 0.00632 0.00657 -0.00206
O2 -0.00126 0.00005 -0.00079
O3 0.00100 0.00126 -0.00008
O4 0.00237 0.00016 0.00159
Si1 0.00005 -0.00054 0.00058
Si2 -0.00132 -0.00279 -0.00515
Si3 0.04535 0.03724 -0.08764
Si4 0.00092 0.00053 0.00116
Si5 0.00007 0.00042 -0.00016
Si6 -0.00032 -0.00033 0.00128
Si7 0.00108 0.00007 0.00022
Si8 -0.00060 0.00034 0.00268
Si9 -0.00190 0.00070 0.00191
Si10 -0.00356 -0.00377 0.00037
Si11 -0.00117 0.00104 0.00277
Si12 -0.00003 -0.00038 -0.00082
Se1 0.00082 0.00054 0.00095
Se2 -0.00094 -0.00057 -0.00107
Se3 -0.00022 -0.00053 -0.00040
Se4 -0.00109 0.00023 -0.00087
Se5 0.00011 -0.00019 0.00128
Se6 0.00059 -0.00036 -0.00002
Se7 0.00053 0.00166 0.00278
Se8 -0.00069 0.00015 -0.00053
Se9 -0.00072 0.00020 -0.00101
Se10 0.00524 -0.00246 -0.01505
Se11 -0.00046 0.00009 0.00179
Se12 -0.00014 -0.00069 0.00076
Se13 -0.00020 0.00048 -0.00122
Se14 0.00030 -0.00088 -0.00119
Se15 -0.03102 -0.06765 0.14217
Se16 0.00043 0.00032 0.00054
Se17 -0.00520 0.00691 -0.00724
Se18 0.00038 -0.00062 -0.00116
Se19 -0.00228 -0.00179 -0.00087
Se20 0.00092 -0.00388 -0.00847
Se21 0.00043 -0.00066 -0.00139
Se22 -0.00005 -0.00135 0.00131
Se23 0.00003 0.00533 -0.00032
Se24 -0.00025 0.00010 -0.00120
Se25 0.00085 -0.00072 -0.00235
Se26 -0.00182 -0.00082 0.00092
Se27 0.00041 -0.00031 -0.00015
Se28 0.00112 -0.00123 -0.00271
Se29 -0.00139 0.00010 -0.00116
Se30 0.00032 -0.00037 0.00043
Se31 0.00094 0.00018 -0.00094
Se32 -0.00243 0.00074 -0.00352
Se33 -0.00001 -0.00018 -0.00046
Se34 0.00120 -0.00018 0.00144
Se35 0.00025 0.00019 -0.00214
Se36 -0.00062 -0.00022 -0.00070
Sn1 0.00462 0.00393 0.00257
Sn2 -0.01742 0.02250 -0.01728
Sn3 -0.00032 0.00163 -0.00045
Sn4 0.00013 0.00003 0.00186
Sn5 -0.00164 -0.00004 0.00017
Sn6 0.00028 0.00011 0.00160
Sn7 0.00000 0.00027 0.00109
Sn8 0.00201 -0.00054 -0.00365

Se15 moved by -0.00008 0.00000 0.01500
O1 -0.00579 -0.00408 0.00198
O2 -0.00179 -0.00218 0.00086
O3 -0.00160 0.00136 0.00011
O4 0.00065 -0.00236 -0.00180
Si1 0.00043 0.00107 0.00014
Si2 0.00159 0.00323 0.00284
Si3 -0.05082 -0.04098 0.09255
Si4 -0.00088 -0.00018 -0.00135
Si5 0.00171 -0.00042 -0.00166
Si6 0.00086 0.00066 -0.00157
Si7 0.00135 -0.00063 0.00007
Si8 0.00027 0.00039 -0.00051
Si9 0.00143 -0.00019 -0.00249
Si10 0.00366 0.00362 -0.00030
Si11 0.00059 -0.00064 -0.00249
Si12 -0.00184 0.00050 0.00285
Se1 -0.00057 0.00005 0.00200
Se2 -0.00069 0.00133 -0.00038
Se3 0.00031 -0.00079 -0.00093
Se4 -0.00142 -0.00108 0.00115
Se5 -0.00015 0.00003 0.00172
Se6 -0.00070 0.00050 -0.00141
Se7 0.00046 -0.00134 -0.00219
Se8 -0.00052 -0.00064 0.00080
Se9 -0.00027 0.00012 -0.00004
Se10 -0.00311 0.00134 0.01415
Se11 -0.00133 -0.00086 0.00105
Se12 0.00068 0.00080 0.00094
Se13 -0.00021 0.00050 -0.00057
Se14 0.00008 -0.00031 0.00028
Se15 0.03335 0.06928 -0.14537
Se16 0.00006 0.00006 0.00137
Se17 0.00437 -0.00608 0.00521
Se18 0.00060 0.00005 0.00076
Se19 0.00333 0.00288 0.00316
Se20 -0.00126 0.00429 0.00645
Se21 0.00095 -0.00042 -0.00043
Se22 0.00013 -0.00001 -0.00017
Se23 0.00053 -0.00421 0.00211
Se24 -0.00039 -0.00004 -0.00029
Se25 0.00088 -0.00011 -0.00057
Se26 -0.00047 -0.00018 -0.00013
Se27 0.00046 0.00039 0.00136
Se28 -0.00014 0.00080 0.00228
Se29 -0.00035 0.00001 0.00064
Se30 -0.00021 0.00060 0.00117
Se31 -0.00095 -0.00031 -0.00204
Se32 0.00484 -0.00122 0.00310
Se33 -0.00027 -0.00091 0.00188
Se34 0.00072 0.00108 -0.00020
Se35 -0.00029 0.00039 -0.00080
Se36 -0.00032 -0.00061 0.00109
Sn1 -0.00576 -0.00302 -0.00079
Sn2 0.01680 -0.02207 0.01748
Sn3 0.00017 -0.00111 0.00071
Sn4 -0.00062 0.00017 -0.00121
Sn5 0.00220 0.00012 -0.00101
Sn6 -0.00022 0.00026 -0.00204
Sn7 0.00026 -0.00038 -0.00155
Sn8 -0.00081 0.00149 0.00203

Se16 moved by 0.00000 -0.01500 0.00000
O1 0.00025 0.00127 -0.00002
O2 -0.00174 -0.00088 -0.00027
O3 -0.00023 0.00125 0.00014
O4 0.00149 -0.00108 -0.00007
Si1 0.00335 0.00299 -0.00285
Si2 0.00030 0.00024 -0.00125
Si3 -0.00115 -0.00036 -0.00007
Si4 0.00494 0.00340 0.00090
Si5 0.00233 -0.00019 -0.00070
Si6 -0.03879 -0.03575 -0.02349
Si7 0.00137 -0.00016 0.00015
Si8 -0.00235 0.00202 0.00355
Si9 0.00096 0.00036 0.00031
Si10 0.00025 -0.00022 -0.00003
Si11 -0.00063 -0.00002 0.00076
Si12 -0.00100 -0.00003 0.00100
Se1 -0.00011 0.00011 0.00189
Se2 -0.00078 -0.00028 -0.00093
Se3 0.00006 -0.00071 0.00006
Se4 -0.00838 -0.00658 0.00312
Se5 -0.00006 -0.00045 0.00096
Se6 -0.00005 0.00013 -0.00071
Se7 0.00048 0.00014 0.00029
Se8 -0.00523 -0.00428 0.00652
Se9 -0.00026 -0.00437 -0.00119
Se10 0.00111 -0.00053 -0.00066
Se11 -0.00097 -0.00041 0.00164
Se12 0.00056 0.00004 0.00072
Se13 0.00115 -0.00104 -0.00099
Se14 0.00229 -0.00284 -0.00290
Se15 -0.00072 -0.00054 0.00099
Se16 0.07171 0.09026 -0.01443
Se17 -0.00052 0.00048 -0.00116
Se18 -0.01000 -0.00625 -0.00638
Se19 0.00060 0.00060 0.00117
Se20 -0.00029 0.00038 -0.00100
Se21 0.00166 -0.00158 0.00316
Se22 0.00011 -0.00066 0.00047
Se23 0.00023 0.00048 0.00098
Se24 0.00074 0.00190 0.00030
Se25 -0.00125 -0.00424 -0.00138
Se26 -0.00117 -0.00052 0.00034
Se27 -0.00002 -0.00030 0.00030
Se28 0.00005 -0.00015 -0.00037
Se29 -0.00135 -0.00175 -0.00300
Se30 0.00002 -0.00024 0.00110
Se31 0.00000 -0.00007 -0.00145
Se32 0.00145 -0.00035 -0.00003
Se33 0.00095 -0.00140 0.00053
Se34 0.00099 0.00046 0.00063
Se35 -0.00018 0.00138 -0.00185
Se36 -0.00124 -0.00036 -0.00069
Sn1 -0.00038 0.00075 0.00113
Sn2 -0.00021 -0.00020 0.00005
Sn3 -0.00049 0.00020 0.00003
Sn4 -0.01942 -0.03092 0.03855
Sn5 0.00055 0.00000 -0.00083
Sn6 0.00094 0.00063 -0.00028
Sn7 -0.00249 -0.00029 -0.00193
Sn8 0.00060 0.00050 -0.00085

Se16 moved by 0.00000 0.01500 0.00000
O1 0.00030 0.00125 -0.00004
O2 -0.00131 -0.00125 0.00035
O3 -0.00035 0.00136 -0.00011
O4 0.00153 -0.00111 -0.00014
Si1 -0.00282 -0.00243 0.00357
Si2 -0.00001 0.00023 -0.00100
Si3 -0.00123 -0.00006 0.00007
Si4 -0.00491 -0.00306 -0.00106
Si5 -0.00052 0.00019 -0.00119
Si6 0.04088 0.03634 0.02390
Si7 0.00101 -0.00041 0.00017
Si8 0.00202 -0.00129 -0.00133
Si9 -0.00142 0.00011 -0.00089
Si10 -0.00016 0.00007 0.00011
Si11 0.00008 0.00038 -0.00048
Si12 -0.00087 0.00012 0.00104
Se1 0.00034 0.00047 0.00107
Se2 -0.00085 0.00104 -0.00052
Se3 0.00003 -0.00061 -0.00139
Se4 0.00606 0.00583 -0.00287
Se5 0.00002 0.00027 0.00203
Se6 -0.00006 0.00001 -0.00077
Se7 0.00053 0.00012 0.00027
Se8 0.00402 0.00371 -0.00613
Se9 -0.00073 0.00469 0.00016
Se10 0.00122 -0.00061 -0.00054
Se11 -0.00083 -0.00036 0.00120
Se12 -0.00002 0.00008 0.00098
Se13 -0.00158 0.00207 -0.00080
Se14 -0.00187 0.00162 0.00199
Se15 -0.00075 -0.00056 0.00074
Se16 -0.07198 -0.08988 0.01432
Se17 -0.00043 0.00048 -0.00112
Se18 0.01106 0.00574 0.00610
Se19 0.00043 0.00045 0.00113
Se20 -0.00007 0.00015 -0.00084
Se21 -0.00027 0.00053 -0.00503
Se22 -0.00002 -0.00069 0.00066
Se23 0.00031 0.00050 0.00090
Se24 -0.00146 -0.00185 -0.00182
Se25 0.00287 0.00332 -0.00155
Se26 -0.00112 -0.00048 0.00044
Se27 0.00089 0.00039 0.00091
Se28 0.00091 -0.00025 -0.00004
Se29 -0.00041 0.00181 0.00243
Se30 0.00011 0.00048 0.00050
Se31 -0.00002 -0.00008 -0.00153
Se32 0.00106 -0.00015 -0.00035
Se33 -0.00124 0.00033 0.00090
Se34 0.00097 0.00044 0.00060
Se35 0.00014 -0.00080 -0.00107
Se36 0.00032 -0.00047 0.00108
Sn1 -0.00071 0.00018 0.00061
Sn2 0.00003 -0.00002 0.00026
Sn3 0.00035 0.00030 0.00023
Sn4 0.01801 0.03084 -0.03664
Sn5 0.00004 0.00010 0.00002
Sn6 -0.00084 -0.00026 -0.00020
Sn7 0.00273 0.00021 0.00143
Sn8 0.00057 0.00047 -0.00076

Se16 moved by -0.01337 0.00681 0.00000
O1 0.00020 0.00120 0.00007
O2 -0.00149 -0.00155 0.00043
O3 -0.00051 0.00153 0.00007
O4 0.00152 -0.00100 0.00015
Si1 -0.00139 0.00006 0.00148
Si2 0.00016 0.00032 -0.00141
Si3 -0.00111 -0.00013 -0.00003
Si4 0.00043 -0.00016 -0.00053
Si5 0.00038 0.00120 -0.00168
Si6 -0.05314 -0.02189 -0.03076
Si7 0.00174 -0.00140 -0.00101
Si8 -0.00096 0.00203 0.00257
Si9 0.00191 -0.00060 0.00025
Si10 -0.00007 0.00014 -0.00027
Si11 -0.00018 0.00001 -0.00014
Si12 -0.00085 0.00002 0.00081
Se1 0.00028 0.00024 0.00117
Se2 -0.00102 0.00086 -0.00006
Se3 0.00016 -0.00072 -0.00088
Se4 -0.00288 -0.00319 0.00137
Se5 -0.00051 -0.00026 0.00128
Se6 -0.00013 0.00010 -0.00065
Se7 0.00054 0.00016 0.00040
Se8 0.00174 0.00177 -0.00306
Se9 -0.00098 0.00139 -0.00076
Se10 0.00095 -0.00053 -0.00073
Se11 -0.00090 -0.00034 0.00161
Se12 0.00011 0.00017 0.00111
Se13 -0.00004 0.00054 -0.00141
Se14 -0.00360 0.00345 0.00382
Se15 -0.00075 -0.00061 0.00097
Se16 0.08507 0.02255 0.02759
Se17 -0.00039 0.00042 -0.00113
Se18 0.00184 -0.00016 0.00010
Se19 0.00054 0.00092 0.00126
Se20 -0.00016 0.00031 -0.00088
Se21 0.00094 0.00016 -0.00177
Se22 0.00005 -0.00070 0.00064
Se23 0.00023 0.00033 0.00099
Se24 -0.01432 -0.00033 -0.00597
Se25 -0.00089 -0.00400 -0.00162
Se26 -0.00114 -0.00052 0.00081
Se27 0.00004 0.00000 0.00092
Se28 0.00003 0.00065 0.00030
Se29 -0.00175 -0.00003 -0.00184
Se30 0.00025 0.00005 0.00105
Se31 0.00001 -0.00010 -0.00142
Se32 0.00116 -0.00016 -0.00021
Se33 -0.00594 0.00311 0.00059
Se34 0.00099 0.00041 0.00067
Se35 -0.00277 -0.00023 0.00132
Se36 -0.00015 -0.00045 0.00056
Sn1 0.00005 -0.00109 0.00089
Sn2 0.00004 0.00003 -0.00006
Sn3 -0.00009 0.00027 -0.00004
Sn4 -0.00691 -0.00321 0.00624
Sn5 0.00014 -0.00057 -0.00035
Sn6 0.00310 -0.00254 -0.00220
Sn7 0.00008 0.00150 0.00045
Sn8 0.00028 0.00060 -0.00106

Se16 moved by 0.01337 -0.00681 0.00000
O1 0.00034 0.00132 -0.00014
O2 -0.00156 -0.00058 -0.00035
O3 -0.00007 0.00109 -0.00004
O4 0.00149 -0.00119 -0.00036
Si1 0.00185 0.00047 -0.00074
Si2 0.00012 0.00016 -0.00083
Si3 -0.00126 -0.00029 0.00004
Si4 -0.00034 0.00050 0.00033
Si5 0.00142 -0.00122 -0.00018
Si6 0.05462 0.02362 0.03121
Si7 0.00065 0.00081 0.00133
Si8 0.00062 -0.00127 -0.00042
Si9 -0.00236 0.00110 -0.00084
Si10 0.00016 -0.00028 0.00035
Si11 -0.00037 0.00035 0.00043
Si12 -0.00102 0.00008 0.00123
Se1 -0.00005 0.00035 0.00178
Se2 -0.00062 -0.00010 -0.00140
Se3 -0.00005 -0.00061 -0.00046
Se4 0.00045 0.00237 -0.00108
Se5 0.00047 0.00008 0.00171
Se6 0.00001 0.00004 -0.00083
Se7 0.00048 0.00010 0.00016
Se8 -0.00295 -0.00226 0.00332
Se9 -0.00001 -0.00108 -0.00031
Se10 0.00139 -0.00061 -0.00048
Se11 -0.00091 -0.00044 0.00123
Se12 0.00043 -0.00005 0.00059
Se13 -0.00037 0.00044 -0.00036
Se14 0.00406 -0.00477 -0.00484
Se15 -0.00072 -0.00049 0.00076
Se16 -0.08582 -0.02370 -0.02608
Se17 -0.00055 0.00053 -0.00115
Se18 -0.00097 -0.00044 -0.00053
Se19 0.00051 0.00014 0.00104
Se20 -0.00019 0.00022 -0.00096
Se21 0.00047 -0.00121 0.00000
Se22 0.00003 -0.00064 0.00049
Se23 0.00031 0.00065 0.00089
Se24 0.01386 0.00046 0.00462
Se25 0.00257 0.00311 -0.00127
Se26 -0.00115 -0.00048 -0.00002
Se27 0.00082 0.00009 0.00030
Se28 0.00093 -0.00105 -0.00069
Se29 0.00001 0.00010 0.00133
Se30 -0.00014 0.00018 0.00055
Se31 -0.00003 -0.00004 -0.00157
Se32 0.00134 -0.00033 -0.00018
Se33 0.00552 -0.00412 0.00085
Se34 0.00097 0.00049 0.00056
Se35 0.00270 0.00081 -0.00420
Se36 -0.00079 -0.00037 -0.00017
Sn1 -0.00113 0.00201 0.00086
Sn2 -0.00022 -0.00025 0.00038
Sn3 -0.00005 0.00024 0.00030
Sn4 0.00665 0.00363 -0.00603
Sn5 0.00043 0.00066 -0.00046
Sn6 -0.00303 0.00295 0.00181
Sn7 0.00016 -0.00164 -0.00094
Sn8 0.00089 0.00037 -0.00054

Se16 moved by 0.00008 0.00000 -0.01500
O1 0.00028 0.00116 -0.00033
O2 -0.00177 -0.00066 -0.00066
O3 -0.00054 0.00157 0.00025
O4 0.00146 -0.00128 -0.00069
Si1 -0.00213 0.00096 0.00087
Si2 0.00008 0.00034 -0.00069
Si3 -0.00174 0.00010 0.00071
Si4 0.00384 -0.00021 -0.00096
Si5 0.00186 -0.00088 0.00052
Si6 -0.05198 -0.02798 -0.05201
Si7 0.00026 -0.00009 -0.00087
Si8 -0.00092 0.00081 0.00446
Si9 -0.00147 0.00192 -0.00202
Si10 0.00044 -0.00031 0.00080
Si11 -0.00033 0.00001 0.00073
Si12 -0.00110 0.00003 0.00164
Se1 0.00034 0.00037 0.00135
Se2 -0.00046 0.00020 -0.00139
Se3 0.00024 -0.00087 -0.00088
Se4 0.00794 0.00827 -0.00238
Se5 0.00004 -0.00037 0.00122
Se6 -0.00003 0.00001 -0.00095
Se7 0.00048 -0.00001 -0.00003
Se8 0.00256 0.00162 -0.00181
Se9 -0.00079 -0.00062 -0.00183
Se10 0.00123 -0.00096 -0.00091
Se11 -0.00096 -0.00037 0.00132
Se12 0.00037 0.00006 0.00059
Se13 -0.00100 0.00124 -0.00196
Se14 0.00231 -0.00231 -0.00164
Se15 -0.00067 -0.00050 0.00045
Se16 0.02246 -0.01378 0.14994
Se17 -0.00025 0.00036 -0.00126
Se18 -0.00850 -0.00607 -0.00418
Se19 0.00092 0.00040 0.00089
Se20 -0.00017 0.00035 -0.00097
Se21 -0.00031 0.00090 -0.00844
Se22 0.00006 -0.00058 0.00022
Se23 0.00030 0.00054 0.00075
Se24 -0.00583 -0.00061 -0.00069
Se25 -0.00256 -0.00474 -0.00099
Se26 -0.00095 -0.00025 -0.00009
Se27 -0.00021 -0.00065 0.00071
Se28 0.00067 -0.00053 0.00018
Se29 -0.00161 -0.00091 -0.00258
Se30 -0.00043 0.00018 0.00030
Se31 0.00004 -0.00015 -0.00169
Se32 0.00114 -0.00025 -0.00056
Se33 0.00094 -0.00166 0.00173
Se34 0.00101 0.00055 0.00046
Se35 0.00259 0.00070 -0.00339
Se36 -0.00074 -0.00020 -0.00019
Sn1 -0.00103 0.00096 0.00136
Sn2 0.00011 -0.00013 0.00084
Sn3 0.00003 0.00049 0.00077
Sn4 0.02968 0.04342 -0.07680
Sn5 0.00037 0.00003 -0.00011
Sn6 0.00009 0.00016 -0.00255
Sn7 0.00354 -0.00010 0.00369
Sn8 0.00081 0.00036 -0.00027

Se16 moved by -0.00008 0.00000 0.01500
O1 0.00026 0.00136 0.00027
O2 -0.00128 -0.00148 0.00075
O3 -0.00006 0.00107 -0.00020
O4 0.00156 -0.00090 0.00049
Si1 0.00269 -0.00041 -0.00019
Si2 0.00022 0.00013 -0.00156
Si3 -0.00063 -0.00051 -0.00071
Si4 -0.00381 0.00062 0.00078
Si5 -0.00007 0.00089 -0.00234
Si6 0.05378 0.02897 0.05163
Si7 0.00214 -0.00050 0.00108
Si8 0.00058 -0.00008 -0.00227
Si9 0.00105 -0.00145 0.00145
Si10 -0.00034 0.00015 -0.00074
Si11 -0.00022 0.00035 -0.00045
Si12 -0.00076 0.00006 0.00039
Se1 -0.00011 0.00021 0.00161
Se2 -0.00118 0.00056 -0.00005
Se3 -0.00014 -0.00045 -0.00044
Se4 -0.01038 -0.00907 0.00265
Se5 -0.00007 0.00022 0.00178
Se6 -0.00009 0.00013 -0.00052
Se7 0.00054 0.00027 0.00059
Se8 -0.00380 -0.00227 0.00224
Se9 -0.00019 0.00092 0.00081
Se10 0.00110 -0.00018 -0.00029
Se11 -0.00084 -0.00040 0.00152
Se12 0.00018 0.00006 0.00111
Se13 0.00058 -0.00026 0.00017
Se14 -0.00191 0.00111 0.00075
Se15 -0.00079 -0.00061 0.00129
Se16 -0.02161 0.01581 -0.15041
Se17 -0.00069 0.00059 -0.00101
Se18 0.00957 0.00566 0.00389
Se19 0.00013 0.00065 0.00141
Se20 -0.00018 0.00018 -0.00086
Se21 0.00169 -0.00194 0.00651
Se22 0.00003 -0.00077 0.00092
Se23 0.00024 0.00044 0.00114
Se24 0.00523 0.00068 -0.00082
Se25 0.00424 0.00388 -0.00192
Se26 -0.00134 -0.00075 0.00087
Se27 0.00108 0.00074 0.00049
Se28 0.00028 0.00014 -0.00058
Se29 -0.00016 0.00099 0.00203
Se30 0.00053 0.00004 0.00129
Se31 -0.00006 0.00000 -0.00129
Se32 0.00136 -0.00025 0.00018
Se33 -0.00121 0.00057 -0.00032
Se34 0.00095 0.00035 0.00077
Se35 -0.00273 -0.00012 0.00055
Se36 -0.00020 -0.00063 0.00058
Sn1 -0.00009 -0.00004 0.00038
Sn2 -0.00030 -0.00009 -0.00054
Sn3 -0.00018 0.00001 -0.00053
Sn4 -0.03191 -0.04558 0.07972
Sn5 0.00021 0.00006 -0.00071
Sn6 -0.00001 0.00019 0.00210
Sn7 -0.00327 0.00003 -0.00409
Sn8 0.00036 0.00061 -0.00136

Se17 moved by 0.00000 -0.01500 0.00000
O1 -0.00147 0.00398 0.00028
O2 -0.00171 -0.00087 0.00030
O3 -0.00022 0.00070 0.00073
O4 0.00177 -0.00130 -0.00009
Si1 0.00005 0.00028 0.00063
Si2 -0.00260 0.00357 0.00147
Si3 0.03850 -0.03447 0.02269
Si4 0.00014 0.00008 0.00008
Si5 0.00063 -0.00052 -0.00141
Si6 0.00021 0.00025 -0.00011
Si7 0.00258 0.00118 -0.00253
Si8 0.00029 0.00012 0.00065
Si9 -0.00026 0.00017 -0.00023
Si10 -0.00069 0.00015 -0.00015
Si11 0.00009 0.00001 -0.00044
Si12 -0.00102 0.00061 0.00092
Se1 0.00007 0.00030 0.00140
Se2 -0.00055 0.00017 -0.00065
Se3 0.00011 -0.00072 -0.00094
Se4 -0.00127 -0.00042 0.00023
Se5 0.00035 0.00060 0.00005
Se6 0.00016 -0.00014 -0.00063
Se7 0.00385 -0.00404 -0.00663
Se8 -0.00059 -0.00023 0.00007
Se9 -0.00041 0.00017 -0.00063
Se10 0.00614 -0.00507 -0.00274
Se11 -0.00066 -0.00043 0.00022
Se12 0.00039 0.00022 0.00087
Se13 -0.00030 0.00045 -0.00082
Se14 0.00036 -0.00049 -0.00029
Se15 0.00547 -0.00854 0.00734
Se16 0.00018 0.00019 0.00084
Se17 -0.06604 0.05816 -0.00151
Se18 0.00046 -0.00035 -0.00032
Se19 0.00013 0.00022 0.00154
Se20 -0.00065 0.00034 -0.00079
Se21 0.00199 -0.00237 0.00146
Se22 0.00015 -0.00078 0.00052
Se23 -0.00035 -0.00247 0.00060
Se24 -0.00011 0.00001 -0.00091
Se25 0.00073 -0.00049 -0.00155
Se26 0.00062 -0.00316 -0.00078
Se27 0.00045 0.00012 0.00056
Se28 0.00039 -0.00019 -0.00007
Se29 -0.00195 -0.00128 -0.00262
Se30 0.00057 0.00032 0.00098
Se31 0.00025 -0.00020 -0.00196
Se32 0.00208 -0.00041 0.00077
Se33 -0.00010 -0.00041 0.00055
Se34 0.00027 0.00086 0.00156
Se35 -0.00002 0.00029 -0.00154
Se36 -0.00066 -0.00041 0.00004
Sn1 0.00111 0.00143 0.00145
Sn2 -0.00260 0.00435 -0.00033
Sn3 -0.00029 0.00021 0.00078
Sn4 -0.00015 0.00008 0.00047
Sn5 0.00096 -0.00015 -0.00005
Sn6 -0.00031 -0.00026 -0.00035
Sn7 -0.00013 0.00048 -0.00080
Sn8 0.01358 -0.00986 -0.01821

Se17 moved by 0.00000 0.01500 0.00000
O1 0.00209 -0.00149 -0.00032
O2 -0.00132 -0.00127 -0.00022
O3 -0.00035 0.00190 -0.00070
O4 0.00125 -0.00089 -0.00012
Si1 0.00044 0.00026 0.00009
Si2 0.00288 -0.00309 -0.00373
Si3 -0.04232 0.03417 -0.02330
Si4 -0.00010 0.00027 -0.00027
Si5 0.00115 0.00053 -0.00041
Si6 0.00034 0.00007 -0.00018
Si7 -0.00017 -0.00174 0.00278
Si8 -0.00064 0.00057 0.00153
Si9 -0.00018 0.00034 -0.00037
Si10 0.00075 -0.00030 0.00024
Si11 -0.00064 0.00035 0.00073
Si12 -0.00081 -0.00051 0.00112
Se1 0.00016 0.00029 0.00156
Se2 -0.00108 0.00059 -0.00080
Se3 -0.00001 -0.00060 -0.00039
Se4 -0.00124 -0.00043 0.00005
Se5 -0.00038 -0.00081 0.00295
Se6 -0.00028 0.00029 -0.00085
Se7 -0.00286 0.00428 0.00711
Se8 -0.00063 -0.00027 0.00020
Se9 -0.00058 0.00015 -0.00042
Se10 -0.00390 0.00402 0.00158
Se11 -0.00113 -0.00034 0.00261
Se12 0.00015 -0.00010 0.00083
Se13 -0.00011 0.00054 -0.00096
Se14 0.00002 -0.00071 -0.00062
Se15 -0.00701 0.00750 -0.00571
Se16 0.00031 0.00019 0.00107
Se17 0.06639 -0.05751 -0.00004
Se18 0.00051 -0.00021 -0.00008
Se19 0.00090 0.00082 0.00076
Se20 0.00030 0.00019 -0.00104
Se21 -0.00056 0.00124 -0.00322
Se22 -0.00007 -0.00058 0.00061
Se23 0.00089 0.00346 0.00128
Se24 -0.00055 0.00005 -0.00057
Se25 0.00100 -0.00033 -0.00136
Se26 -0.00283 0.00209 0.00153
Se27 0.00041 -0.00003 0.00065
Se28 0.00057 -0.00021 -0.00033
Se29 0.00022 0.00140 0.00213
Se30 -0.00046 -0.00011 0.00060
Se31 -0.00027 0.00006 -0.00103
Se32 0.00041 -0.00009 -0.00117
Se33 -0.00019 -0.00069 0.00088
Se34 0.00167 0.00004 -0.00031
Se35 -0.00001 0.00028 -0.00139
Se36 -0.00028 -0.00042 0.00035
Sn1 -0.00222 -0.00045 0.00028
Sn2 0.00243 -0.00459 0.00061
Sn3 0.00014 0.00030 -0.00052
Sn4 -0.00034 0.00013 0.00018
Sn5 -0.00038 0.00024 -0.00076
Sn6 0.00039 0.00067 -0.00010
Sn7 0.00036 -0.00059 0.00034
Sn8 -0.01221 0.01104 0.01663

Se17 moved by -0.01337 0.00681 0.00000
O1 -0.02177 -0.00077 -0.00381
O2 -0.00275 -0.00303 0.00159
O3 -0.00355 0.00342 0.00014
O4 -0.00082 -0.00400 -0.00239
Si1 0.00054 0.00006 -0.00030
Si2 0.00122 -0.00199 -0.00325
Si3 -0.08675 0.04743 -0.04520
Si4 -0.00010 0.00017 -0.00057
Si5 0.00142 0.00118 -0.00146
Si6 0.00059 0.00006 -0.00030
Si7 0.00015 -0.00461 0.00397
Si8 -0.00013 0.00051 0.00072
Si9 -0.00004 0.00041 -0.00065
Si10 0.00906 0.00650 -0.00475
Si11 -0.00043 0.00032 0.00027
Si12 0.00286 0.00213 0.00414
Se1 0.00018 0.00037 0.00163
Se2 -0.00102 0.00095 -0.00059
Se3 -0.00001 -0.00061 0.00001
Se4 -0.00137 -0.00056 0.00009
Se5 -0.00149 -0.00056 0.00491
Se6 -0.00098 0.00044 -0.00102
Se7 -0.00063 0.00163 0.00370
Se8 -0.00060 -0.00028 0.00036
Se9 -0.00059 0.00024 -0.00037
Se10 -0.00576 0.00893 0.00243
Se11 -0.00087 -0.00032 0.00204
Se12 0.00014 -0.00014 0.00088
Se13 -0.00017 0.00039 -0.00084
Se14 -0.00001 -0.00066 -0.00035
Se15 -0.00634 0.00815 -0.00642
Se16 0.00034 0.00015 0.00120
Se17 0.15631 -0.08633 0.00584
Se18 0.00047 -0.00014 0.00010
Se19 0.00139 0.00100 0.00050
Se20 0.00009 0.00016 -0.00062
Se21 -0.00138 0.00235 -0.00442
Se22 -0.00092 -0.00178 0.00064
Se23 0.00043 0.00246 0.00085
Se24 -0.00074 0.00010 -0.00036
Se25 0.00095 -0.00035 -0.00127
Se26 -0.00428 0.00467 0.00215
Se27 0.00035 -0.00006 0.00077
Se28 0.00059 -0.00017 -0.00024
Se29 0.00002 0.00016 0.00024
Se30 -0.00135 -0.00017 0.00076
Se31 0.00013 -0.00033 -0.00117
Se32 0.00074 -0.00018 -0.00071
Se33 -0.00024 -0.00081 0.00117
Se34 -0.00126 0.00018 0.00312
Se35 0.00003 0.00022 -0.00130
Se36 -0.00038 -0.00047 0.00049
Sn1 -0.00430 -0.00211 0.00050
Sn2 0.00407 -0.00414 0.00153
Sn3 -0.00027 0.00129 -0.00090
Sn4 -0.00050 0.00017 -0.00002
Sn5 -0.00029 -0.00003 -0.00090
Sn6 0.00023 0.00064 -0.00026
Sn7 0.00062 0.00048 -0.00006
Sn8 -0.03084 0.01729 0.03776

Se17 moved by 0.01337 -0.00681 0.00000
O1 0.02189 0.00327 0.00358
O2 -0.00030 0.00087 -0.00149
O3 0.00294 -0.00081 -0.00008
O4 0.00382 0.00177 0.00216
Si1 -0.00005 0.00048 0.00102
Si2 -0.00092 0.00245 0.00101
Si3 0.07844 -0.04429 0.04161
Si4 0.00014 0.00018 0.00038
Si5 0.00036 -0.00118 -0.00038
Si6 -0.00005 0.00026 0.00001
Si7 0.00229 0.00404 -0.00373
Si8 -0.00022 0.00020 0.00146
Si9 -0.00040 0.00009 0.00005
Si10 -0.00894 -0.00655 0.00476
Si11 -0.00012 0.00005 0.00002
Si12 -0.00473 -0.00202 -0.00208
Se1 0.00006 0.00022 0.00133
Se2 -0.00060 -0.00018 -0.00085
Se3 0.00012 -0.00072 -0.00135
Se4 -0.00114 -0.00029 0.00020
Se5 0.00146 0.00038 -0.00184
Se6 0.00087 -0.00030 -0.00045
Se7 0.00157 -0.00136 -0.00317
Se8 -0.00062 -0.00022 -0.00009
Se9 -0.00040 0.00008 -0.00068
Se10 0.00783 -0.00988 -0.00355
Se11 -0.00094 -0.00046 0.00080
Se12 0.00040 0.00026 0.00082
Se13 -0.00025 0.00059 -0.00094
Se14 0.00039 -0.00053 -0.00056
Se15 0.00486 -0.00919 0.00806
Se16 0.00016 0.00023 0.00071
Se17 -0.15189 0.08424 -0.00233
Se18 0.00050 -0.00042 -0.00049
Se19 -0.00036 0.00004 0.00181
Se20 -0.00044 0.00037 -0.00121
Se21 0.00283 -0.00351 0.00273
Se22 0.00101 0.00043 0.00049
Se23 0.00012 -0.00146 0.00103
Se24 0.00009 -0.00004 -0.00112
Se25 0.00079 -0.00047 -0.00163
Se26 0.00217 -0.00581 -0.00141
Se27 0.00051 0.00015 0.00045
Se28 0.00038 -0.00023 -0.00015
Se29 -0.00178 -0.00009 -0.00080
Se30 0.00151 0.00040 0.00084
Se31 -0.00015 0.00019 -0.00182
Se32 0.00175 -0.00032 0.00033
Se33 -0.00005 -0.00029 0.00026
Se34 0.00323 0.00076 -0.00192
Se35 -0.00007 0.00036 -0.00163
Se36 -0.00056 -0.00036 -0.00010
Sn1 0.00321 0.00308 0.00124
Sn2 -0.00423 0.00390 -0.00121
Sn3 0.00012 -0.00078 0.00117
Sn4 0.00001 0.00003 0.00067
Sn5 0.00087 0.00013 0.00009
Sn6 -0.00016 -0.00026 -0.00019
Sn7 -0.00037 -0.00061 -0.00040
Sn8 0.03302 -0.01689 -0.04139

Se17 moved by 0.00008 0.00000 -0.01500
O1 -0.00199 0.00225 0.00452
O2 -0.00035 -0.00073 0.00021
O3 -0.00022 0.00186 -0.00015
O4 0.00192 0.00066 0.00201
Si1 0.00003 0.00017 0.00099
Si2 -0.00391 0.00075 -0.00061
Si3 -0.04513 0.02662 -0.05205
Si4 0.00046 0.00019 0.00068
Si5 0.00053 0.00066 0.00009
Si6 0.00003 0.00027 0.00050
Si7 0.00017 -0.00132 0.00277
Si8 -0.00257 -0.00211 0.00190
Si9 -0.00064 0.00028 0.00056
Si10 -0.00145 -0.00109 -0.00239
Si11 -0.00025 0.00026 0.00097
Si12 -0.00179 -0.00132 -0.00082
Se1 0.00022 0.00037 0.00127
Se2 -0.00106 -0.00021 -0.00116
Se3 -0.00005 -0.00062 -0.00091
Se4 -0.00129 -0.00024 -0.00032
Se5 0.00306 -0.00067 -0.00182
Se6 -0.00053 0.00073 -0.00073
Se7 0.00574 -0.00368 -0.00518
Se8 -0.00062 -0.00007 -0.00031
Se9 -0.00045 0.00012 -0.00087
Se10 0.00719 -0.00981 -0.00112
Se11 -0.00060 -0.00008 0.00083
Se12 0.00026 -0.00002 0.00081
Se13 0.00013 0.00072 -0.00103
Se14 0.00013 -0.00096 -0.00100
Se15 -0.00967 0.00999 -0.00543
Se16 0.00025 0.00017 0.00082
Se17 0.00205 0.00044 0.15641
Se18 0.00034 -0.00053 -0.00072
Se19 -0.00002 0.00013 0.00027
Se20 -0.00004 0.00024 -0.00118
Se21 -0.00042 0.00068 -0.00289
Se22 0.00056 -0.00013 0.00071
Se23 0.00000 0.00029 0.00007
Se24 -0.00011 -0.00006 -0.00134
Se25 0.00132 -0.00016 -0.00186
Se26 -0.00420 0.00247 0.00190
Se27 0.00047 0.00007 0.00030
Se28 0.00054 -0.00032 -0.00084
Se29 -0.00215 -0.00204 -0.00398
Se30 0.00059 -0.00089 0.00003
Se31 0.00031 -0.00023 -0.00148
Se32 0.00068 -0.00015 -0.00070
Se33 -0.00024 -0.00035 0.00018
Se34 0.00229 -0.00012 0.00000
Se35 0.00011 0.00027 -0.00180
Se36 -0.00072 -0.00034 -0.00031
Sn1 0.00209 0.00310 0.00190
Sn2 0.00435 -0.00178 -0.00086
Sn3 0.00029 -0.00002 0.00058
Sn4 -0.00023 -0.00004 0.00129
Sn5 0.00047 -0.00018 0.00057
Sn6 0.00129 0.00102 -0.00075
Sn7 -0.00061 -0.00028 0.00105
Sn8 0.04343 -0.02426 -0.08963

Se17 moved by -0.00008 0.00000 0.01500
O1 0.00270 0.00028 -0.00453
O2 -0.00270 -0.00139 -0.00014
O3 -0.00034 0.00076 0.00017
O4 0.00112 -0.00279 -0.00218
Si1 0.00046 0.00037 -0.00025
Si2 0.00410 -0.00028 -0.00160
Si3 0.04167 -0.02635 0.05217
Si4 -0.00042 0.00016 -0.00085
Si5 0.00125 -0.00067 -0.00194
Si6 0.00050 0.00005 -0.00078
Si7 0.00221 0.00076 -0.00246
Si8 0.00234 0.00293 0.00030
Si9 0.00018 0.00022 -0.00114
Si10 0.00145 0.00085 0.00251
Si11 -0.00030 0.00011 -0.00067
Si12 -0.00011 0.00137 0.00280
Se1 0.00001 0.00022 0.00169
Se2 -0.00057 0.00096 -0.00029
Se3 0.00015 -0.00070 -0.00043
Se4 -0.00121 -0.00061 0.00061
Se5 -0.00317 0.00056 0.00480
Se6 0.00041 -0.00058 -0.00074
Se7 -0.00467 0.00377 0.00549
Se8 -0.00060 -0.00043 0.00057
Se9 -0.00054 0.00020 -0.00020
Se10 -0.00489 0.00869 -0.00010
Se11 -0.00120 -0.00068 0.00199
Se12 0.00029 0.00014 0.00088
Se13 -0.00056 0.00026 -0.00075
Se14 0.00025 -0.00022 0.00009
Se15 0.00809 -0.01096 0.00707
Se16 0.00025 0.00021 0.00108
Se17 -0.00471 0.00112 -0.15548
Se18 0.00063 -0.00003 0.00032
Se19 0.00106 0.00092 0.00203
Se20 -0.00031 0.00028 -0.00066
Se21 0.00186 -0.00178 0.00113
Se22 -0.00045 -0.00120 0.00042
Se23 0.00053 0.00067 0.00177
Se24 -0.00054 0.00012 -0.00014
Se25 0.00038 -0.00068 -0.00107
Se26 0.00192 -0.00349 -0.00111
Se27 0.00040 0.00002 0.00090
Se28 0.00043 -0.00009 0.00043
Se29 0.00043 0.00220 0.00353
Se30 -0.00046 0.00112 0.00157
Se31 -0.00032 0.00008 -0.00151
Se32 0.00182 -0.00035 0.00031
Se33 -0.00003 -0.00074 0.00123
Se34 -0.00024 0.00105 0.00115
Se35 -0.00015 0.00031 -0.00115
Se36 -0.00022 -0.00048 0.00069
Sn1 -0.00317 -0.00215 -0.00015
Sn2 -0.00451 0.00160 0.00114
Sn3 -0.00042 0.00052 -0.00030
Sn4 -0.00023 0.00025 -0.00063
Sn5 0.00012 0.00027 -0.00136
Sn6 -0.00129 -0.00072 0.00039
Sn7 0.00085 0.00016 -0.00154
Sn8 -0.03954 0.02384 0.08491

Se18 moved by 0.00000 -0.01500 0.00000
O1 0.00031 0.00124 -0.00028
O2 -0.00154 -0.00086 -0.00044
O3 -0.00024 0.00132 -0.00023
O4 0.00147 -0.00130 -0.00063
Si1 -0.00242 0.00104 -0.00168
Si2 0.00001 -0.00002 -0.00053
Si3 -0.00143 -0.00022 0.00056
Si4 -0.03825 -0.03542 -0.01858
Si5 0.00054 0.00007 -0.00026
Si6 0.02462 -0.03760 -0.03969
Si7 0.00098 -0.00027 0.00066
Si8 -0.00049 0.00037 0.00103
Si9 0.00355 0.00406 0.00270
Si10 0.00016 -0.00007 0.00072
Si11 -0.00053 0.00000 0.00073
Si12 -0.00091 -0.00002 0.00147
Se1 0.00309 -0.00133 0.00069
Se2 -0.00067 0.00031 -0.00090
Se3 0.00069 -0.00102 -0.00064
Se4 -0.00196 0.00160 0.00097
Se5 0.00087 -0.00004 0.00111
Se6 -0.00004 -0.00004 -0.00084
Se7 0.00057 0.00001 -0.00017
Se8 -0.00028 -0.00082 0.00123
Se9 -0.00157 -0.00609 -0.00691
Se10 0.00112 -0.00070 -0.00087
Se11 -0.00097 -0.00015 0.00135
Se12 0.00010 -0.00115 0.00211
Se13 0.00040 -0.00104 0.00047
Se14 0.00037 -0.00074 -0.00090
Se15 -0.00076 -0.00044 0.00053
Se16 -0.00268 -0.00587 -0.00500
Se17 -0.00035 0.00040 -0.00139
Se18 0.01926 0.09848 0.07742
Se19 0.00058 0.00053 0.00108
Se20 -0.00016 0.00032 -0.00114
Se21 0.00079 -0.00057 -0.00109
Se22 -0.00002 -0.00086 0.00051
Se23 0.00034 0.00043 0.00066
Se24 0.00646 -0.00733 -0.01109
Se25 0.00089 -0.00050 -0.00071
Se26 -0.00113 -0.00039 0.00008
Se27 -0.01070 -0.00698 -0.00517
Se28 0.00014 -0.00040 -0.00020
Se29 -0.00093 -0.00030 -0.00050
Se30 -0.00001 0.00007 0.00058
Se31 -0.00005 -0.00011 -0.00161
Se32 0.00123 -0.00030 -0.00035
Se33 -0.00073 -0.00507 0.00189
Se34 0.00099 0.00054 0.00048
Se35 -0.00278 -0.00041 -0.00054
Se36 0.00040 0.00177 0.00052
Sn1 -0.00036 0.00033 0.00143
Sn2 0.00014 -0.00001 0.00075
Sn3 0.00041 0.00089 0.00095
Sn4 0.00076 0.00097 -0.00332
Sn5 0.00040 0.00018 -0.00061
Sn6 -0.00067 0.00320 0.00382
Sn7 0.00029 -0.00016 -0.00004
Sn8 0.00070 0.00045 -0.00022

Se18 moved by 0.00000 0.01500 0.00000
O1 0.00023 0.00128 0.00022
O2 -0.00151 -0.00128 0.00052
O3 -0.00034 0.00130 0.00025
O4 0.00155 -0.00088 0.00042
Si1 0.00294 -0.00046 0.00244
Si2 0.00028 0.00050 -0.00171
Si3 -0.00095 -0.00020 -0.00055
Si4 0.03969 0.03602 0.01940
Si5 0.00124 -0.00005 -0.00157
Si6 -0.02335 0.03758 0.03769
Si7 0.00141 -0.00031 -0.00035
Si8 0.00012 0.00037 0.00112
Si9 -0.00396 -0.00356 -0.00333
Si10 -0.00006 -0.00008 -0.00064
Si11 -0.00001 0.00037 -0.00043
Si12 -0.00095 0.00011 0.00057
Se1 -0.00291 0.00195 0.00227
Se2 -0.00096 0.00044 -0.00055
Se3 -0.00059 -0.00031 -0.00069
Se4 -0.00056 -0.00244 -0.00066
Se5 -0.00089 -0.00012 0.00187
Se6 -0.00007 0.00018 -0.00064
Se7 0.00044 0.00025 0.00072
Se8 -0.00093 0.00035 -0.00096
Se9 0.00060 0.00656 0.00602
Se10 0.00121 -0.00044 -0.00033
Se11 -0.00084 -0.00062 0.00148
Se12 0.00046 0.00126 -0.00040
Se13 -0.00080 0.00203 -0.00227
Se14 0.00000 -0.00045 -0.00002
Se15 -0.00071 -0.00066 0.00120
Se16 0.00312 0.00612 0.00676
Se17 -0.00059 0.00055 -0.00089
Se18 -0.02065 -0.09899 -0.07707
Se19 0.00046 0.00052 0.00122
Se20 -0.00019 0.00021 -0.00070
Se21 0.00062 -0.00051 -0.00070
Se22 0.00011 -0.00049 0.00062
Se23 0.00020 0.00055 0.00122
Se24 -0.00699 0.00733 0.00951
Se25 0.00083 -0.00033 -0.00220
Se26 -0.00116 -0.00061 0.00070
Se27 0.01173 0.00713 0.00640
Se28 0.00083 0.00001 -0.00019
Se29 -0.00081 0.00040 -0.00001
Se30 0.00012 0.00015 0.00102
Se31 0.00003 -0.00004 -0.00137
Se32 0.00127 -0.00020 -0.00004
Se33 0.00047 0.00397 -0.00047
Se34 0.00098 0.00036 0.00075
Se35 0.00273 0.00097 -0.00237
Se36 -0.00136 -0.00261 -0.00014
Sn1 -0.00074 0.00060 0.00031
Sn2 -0.00032 -0.00021 -0.00043
Sn3 -0.00056 -0.00039 -0.00068
Sn4 -0.00125 -0.00080 0.00395
Sn5 0.00018 -0.00010 -0.00021
Sn6 0.00077 -0.00283 -0.00426
Sn7 -0.00006 0.00004 -0.00046
Sn8 0.00047 0.00052 -0.00138

Se18 moved by -0.01337 0.00681 0.00000
O1 0.00031 0.00128 0.00003
O2 -0.00153 -0.00114 0.00028
O3 -0.00017 0.00127 0.00005
O4 0.00153 -0.00107 0.00013
Si1 0.00481 -0.00048 0.00184
Si2 0.00040 0.00030 -0.00130
Si3 -0.00117 -0.00032 -0.00006
Si4 -0.07169 -0.02500 -0.02271
Si5 0.00147 -0.00024 -0.00141
Si6 -0.05488 0.04364 0.06113
Si7 0.00095 -0.00032 0.00021
Si8 0.00149 0.00119 0.00038
Si9 0.00068 -0.00185 0.00268
Si10 -0.00013 -0.00001 -0.00021
Si11 -0.00237 -0.00174 0.00278
Si12 -0.00085 0.00027 0.00074
Se1 -0.00418 0.00250 0.00299
Se2 -0.00107 0.00050 -0.00075
Se3 -0.00066 -0.00036 -0.00072
Se4 -0.00057 -0.00071 0.00281
Se5 -0.00097 -0.00043 0.00191
Se6 0.00002 0.00003 -0.00074
Se7 0.00029 0.00013 0.00028
Se8 -0.00179 -0.00022 0.00028
Se9 0.00160 0.00850 0.00725
Se10 0.00097 -0.00053 -0.00059
Se11 -0.00072 -0.00040 0.00122
Se12 0.00063 0.00160 -0.00072
Se13 -0.00154 0.00186 -0.00219
Se14 -0.00031 -0.00009 0.00047
Se15 -0.00070 -0.00055 0.00092
Se16 -0.00180 -0.00651 -0.00445
Se17 -0.00055 0.00049 -0.00115
Se18 0.14749 -0.02733 -0.04463
Se19 0.00050 0.00069 0.00096
Se20 -0.00022 0.00093 -0.00106
Se21 0.00096 -0.00050 -0.00094
Se22 0.00000 -0.00065 0.00088
Se23 0.00000 0.00051 0.00102
Se24 -0.00688 0.00902 0.01056
Se25 0.00057 -0.00067 -0.00155
Se26 -0.00110 -0.00042 0.00037
Se27 -0.00255 -0.00323 -0.00157
Se28 0.00013 -0.00032 -0.00059
Se29 -0.00200 0.00003 -0.00089
Se30 0.00028 0.00025 0.00095
Se31 -0.00008 0.00002 -0.00151
Se32 0.00157 -0.00025 -0.00063
Se33 -0.00150 0.00081 0.00047
Se34 0.00097 0.00039 0.00062
Se35 -0.00200 0.00017 -0.00120
Se36 -0.00590 -0.00217 -0.00586
Sn1 0.00032 0.00021 0.00103
Sn2 -0.00027 -0.00007 0.00025
Sn3 0.00017 -0.00041 -0.00029
Sn4 0.00228 0.00122 -0.00110
Sn5 0.00060 -0.00006 -0.00029
Sn6 -0.00007 -0.00040 -0.00534
Sn7 -0.00151 0.00012 -0.00014
Sn8 0.00071 0.00049 -0.00087

Se18 moved by 0.01337 -0.00681 0.00000
O1 0.00024 0.00124 -0.00010
O2 -0.00152 -0.00100 -0.00021
O3 -0.00041 0.00135 -0.00002
O4 0.00149 -0.00112 -0.00035
Si1 -0.00427 0.00105 -0.00111
Si2 -0.00011 0.00019 -0.00094
Si3 -0.00121 -0.00010 0.00007
Si4 0.07229 0.02671 0.02323
Si5 0.00030 0.00025 -0.00042
Si6 0.05596 -0.04446 -0.06419
Si7 0.00143 -0.00026 0.00011
Si8 -0.00181 -0.00046 0.00176
Si9 -0.00109 0.00237 -0.00326
Si10 0.00022 -0.00014 0.00030
Si11 0.00183 0.00211 -0.00248
Si12 -0.00102 -0.00018 0.00131
Se1 0.00433 -0.00186 0.00000
Se2 -0.00056 0.00025 -0.00071
Se3 0.00076 -0.00098 -0.00062
Se4 -0.00194 -0.00013 -0.00252
Se5 0.00094 0.00027 0.00109
Se6 -0.00013 0.00011 -0.00074
Se7 0.00072 0.00013 0.00028
Se8 0.00056 -0.00028 0.00000
Se9 -0.00255 -0.00818 -0.00824
Se10 0.00137 -0.00061 -0.00062
Se11 -0.00108 -0.00038 0.00161
Se12 -0.00008 -0.00149 0.00243
Se13 0.00111 -0.00086 0.00038
Se14 0.00069 -0.00111 -0.00139
Se15 -0.00077 -0.00055 0.00081
Se16 0.00232 0.00682 0.00635
Se17 -0.00039 0.00047 -0.00112
Se18 -0.14788 0.02676 0.04635
Se19 0.00054 0.00036 0.00134
Se20 -0.00014 -0.00041 -0.00077
Se21 0.00045 -0.00057 -0.00085
Se22 0.00009 -0.00070 0.00024
Se23 0.00054 0.00047 0.00086
Se24 0.00642 -0.00922 -0.01226
Se25 0.00115 -0.00015 -0.00134
Se26 -0.00120 -0.00057 0.00040
Se27 0.00338 0.00335 0.00274
Se28 0.00084 -0.00008 0.00020
Se29 0.00024 0.00008 0.00037
Se30 -0.00016 -0.00002 0.00065
Se31 0.00006 -0.00017 -0.00149
Se32 0.00093 -0.00025 0.00024
Se33 0.00125 -0.00197 0.00096
Se34 0.00099 0.00052 0.00061
Se35 0.00192 0.00039 -0.00172
Se36 0.00505 0.00138 0.00635
Sn1 -0.00140 0.00072 0.00071
Sn2 0.00010 -0.00015 0.00007
Sn3 -0.00031 0.00092 0.00056
Sn4 -0.00277 -0.00098 0.00174
Sn5 -0.00004 0.00013 -0.00049
Sn6 0.00013 0.00076 0.00492
Sn7 0.00173 -0.00024 -0.00034
Sn8 0.00047 0.00048 -0.00073

Se18 moved by 0.00008 0.00000 -0.01500
O1 0.00031 0.00103 -0.00070
O2 -0.00157 -0.00052 -0.00095
O3 -0.00009 0.00123 -0.00073
O4 0.00148 -0.00174 -0.00168
Si1 -0.00228 0.00295 -0.00278
Si2 0.00020 0.00078 -0.00079
Si3 -0.00193 0.00046 0.00147
Si4 -0.02780 -0.01900 -0.02822
Si5 0.00074 -0.00065 -0.00034
Si6 0.04473 -0.04360 -0.07619
Si7 0.00041 -0.00039 0.00178
Si8 0.00074 0.00006 0.00049
Si9 0.00135 0.00078 -0.00170
Si10 0.00029 0.00024 0.00189
Si11 -0.00142 -0.00147 0.00361
Si12 -0.00178 -0.00024 0.00293
Se1 0.00288 -0.00091 0.00090
Se2 -0.00081 0.00053 -0.00106
Se3 0.00112 -0.00127 -0.00050
Se4 0.00244 -0.00124 -0.01102
Se5 0.00015 -0.00024 0.00159
Se6 -0.00013 0.00020 -0.00129
Se7 0.00034 -0.00019 -0.00035
Se8 -0.00002 -0.00149 0.00183
Se9 -0.00229 -0.01055 -0.00864
Se10 0.00146 -0.00126 -0.00137
Se11 -0.00115 -0.00033 0.00153
Se12 0.00119 0.00252 -0.00295
Se13 -0.00331 0.00349 -0.00322
Se14 0.00007 -0.00048 -0.00020
Se15 -0.00069 -0.00033 -0.00010
Se16 -0.00259 -0.00606 -0.00315
Se17 -0.00020 0.00036 -0.00166
Se18 -0.01404 0.07808 0.13686
Se19 0.00078 0.00068 0.00065
Se20 -0.00022 0.00114 -0.00130
Se21 0.00037 -0.00074 -0.00179
Se22 0.00036 -0.00012 -0.00115
Se23 0.00004 0.00031 0.00057
Se24 0.00246 -0.00361 -0.00314
Se25 0.00056 -0.00027 -0.00065
Se26 -0.00110 -0.00004 -0.00040
Se27 0.00155 0.00098 0.00275
Se28 0.00083 0.00051 0.00063
Se29 -0.00164 0.00026 -0.00104
Se30 0.00000 0.00078 0.00041
Se31 0.00021 -0.00034 -0.00180
Se32 0.00119 -0.00045 -0.00112
Se33 -0.00016 -0.00107 0.00086
Se34 0.00114 0.00076 0.00022
Se35 -0.00053 0.00029 -0.00052
Se36 -0.00706 -0.00073 -0.00443
Sn1 -0.00023 0.00035 0.00203
Sn2 0.00071 -0.00020 0.00156
Sn3 -0.00142 0.00106 0.00190
Sn4 -0.00034 0.00230 -0.00296
Sn5 0.00001 -0.00185 -0.00064
Sn6 -0.00049 0.00153 0.00064
Sn7 0.00430 -0.00246 0.00282
Sn8 0.00089 0.00022 0.00061

Se18 moved by -0.00008 0.00000 0.01500
O1 0.00023 0.00148 0.00064
O2 -0.00148 -0.00162 0.00104
O3 -0.00049 0.00139 0.00075
O4 0.00154 -0.00045 0.00147
Si1 0.00275 -0.00239 0.00352
Si2 0.00009 -0.00031 -0.00145
Si3 -0.00045 -0.00087 -0.00146
Si4 0.02890 0.02008 0.02823
Si5 0.00104 0.00065 -0.00150
Si6 -0.04174 0.04072 0.07232
Si7 0.00197 -0.00018 -0.00146
Si8 -0.00106 0.00068 0.00167
Si9 -0.00179 -0.00023 0.00112
Si10 -0.00021 -0.00038 -0.00181
Si11 0.00088 0.00184 -0.00332
Si12 -0.00008 0.00034 -0.00089
Se1 -0.00266 0.00152 0.00204
Se2 -0.00082 0.00023 -0.00039
Se3 -0.00103 -0.00005 -0.00084
Se4 -0.00480 0.00035 0.01107
Se5 -0.00019 0.00008 0.00142
Se6 0.00002 -0.00006 -0.00019
Se7 0.00067 0.00045 0.00090
Se8 -0.00120 0.00099 -0.00155
Se9 0.00133 0.01107 0.00780
Se10 0.00088 0.00011 0.00016
Se11 -0.00066 -0.00044 0.00131
Se12 -0.00065 -0.00247 0.00471
Se13 0.00282 -0.00243 0.00140
Se14 0.00030 -0.00071 -0.00070
Se15 -0.00077 -0.00077 0.00182
Se16 0.00302 0.00630 0.00485
Se17 -0.00074 0.00060 -0.00062
Se18 0.01135 -0.07622 -0.13366
Se19 0.00026 0.00038 0.00165
Se20 -0.00014 -0.00062 -0.00053
Se21 0.00104 -0.00033 -0.00001
Se22 -0.00028 -0.00124 0.00230
Se23 0.00050 0.00067 0.00131
Se24 -0.00308 0.00367 0.00170
Se25 0.00116 -0.00054 -0.00225
Se26 -0.00119 -0.00096 0.00118
Se27 -0.00073 -0.00092 -0.00158
Se28 0.00013 -0.00091 -0.00103
Se29 -0.00011 -0.00016 0.00053
Se30 0.00011 -0.00055 0.00119
Se31 -0.00024 0.00020 -0.00119
Se32 0.00132 -0.00005 0.00073
Se33 -0.00013 -0.00003 0.00057
Se34 0.00082 0.00014 0.00100
Se35 0.00053 0.00029 -0.00242
Se36 0.00623 -0.00008 0.00482
Sn1 -0.00088 0.00057 -0.00029
Sn2 -0.00089 -0.00002 -0.00123
Sn3 0.00130 -0.00057 -0.00164
Sn4 -0.00015 -0.00211 0.00358
Sn5 0.00057 0.00195 -0.00017
Sn6 0.00054 -0.00115 -0.00111
Sn7 -0.00401 0.00229 -0.00328
Sn8 0.00029 0.00075 -0.00221

Sn1 moved by 0.00000 -0.01500 0.00000
O1 0.00341 0.00659 -0.00058
O2 -0.00504 0.00470 -0.00509
O3 0.00445 0.00197 0.00003
O4 0.00234 -0.00181 -0.00190
Si1 0.00025 0.00034 0.00024
Si2 0.00170 -0.00041 -0.00163
Si3 -0.00023 -0.01511 -0.01146
Si4 0.00031 0.00046 -0.00043
Si5 0.02020 -0.01091 0.00455
Si6 0.00133 -0.00021 -0.00151
Si7 -0.00820 -0.00712 0.00261
Si8 -0.00196 -0.01028 0.01170
Si9 -0.00037 0.00077 -0.00094
Si10 -0.00253 -0.00479 0.00506
Si11 -0.00045 0.00008 -0.00027
Si12 -0.00126 0.00065 0.00228
Se1 0.00015 0.00029 0.00150
Se2 0.02197 -0.04705 -0.04504
Se3 0.00021 -0.00073 -0.00066
Se4 -0.00094 0.00012 0.00211
Se5 0.00252 0.00052 0.00041
Se6 0.00117 0.00012 -0.00105
Se7 0.00044 0.00070 0.00155
Se8 -0.00071 -0.00037 0.00029
Se9 -0.00057 0.00006 -0.00043
Se10 -0.04813 -0.03160 -0.01203
Se11 -0.00124 -0.00031 0.00152
Se12 0.00063 0.00005 0.00069
Se13 -0.00156 0.00309 -0.00038
Se14 -0.00196 0.00387 0.00195
Se15 -0.00195 -0.00115 0.00433
Se16 -0.00136 0.00048 0.00144
Se17 -0.00291 0.00143 0.00149
Se18 0.00014 -0.00041 -0.00031
Se19 -0.01329 -0.01006 0.02508
Se20 -0.00032 0.00028 -0.00079
Se21 -0.00097 -0.00011 0.00010
Se22 0.00017 -0.00106 0.00071
Se23 0.00022 0.00049 0.00116
Se24 0.00006 0.00022 -0.00057
Se25 0.00155 -0.00057 -0.00417
Se26 -0.00214 -0.00039 -0.00103
Se27 0.00047 -0.00016 0.00051
Se28 0.00044 -0.00009 0.00029
Se29 0.03500 -0.02085 0.01972
Se30 -0.00350 -0.00077 0.00073
Se31 -0.00024 -0.00055 -0.00184
Se32 0.00160 -0.00033 0.00010
Se33 0.00016 -0.00004 0.00094
Se34 0.00018 0.00026 0.00054
Se35 -0.00006 0.00017 -0.00156
Se36 -0.00046 -0.00045 0.00046
Sn1 0.00327 0.14185 0.00825
Sn2 -0.00164 0.00180 -0.00079
Sn3 -0.00068 0.00120 0.00006
Sn4 0.00075 0.00100 0.00083
Sn5 0.00040 -0.00005 -0.00080
Sn6 -0.00299 -0.00390 -0.00017
Sn7 -0.00064 -0.00241 -0.00442
Sn8 0.00283 0.00050 -0.00335

Sn1 moved by 0.00000 0.01500 0.00000
O1 -0.00285 -0.00416 0.00047
O2 0.00201 -0.00685 0.00516
O3 -0.00503 0.00064 0.00001
O4 0.00067 -0.00039 0.00168
Si1 0.00023 0.00020 0.00049
Si2 -0.00139 0.00087 -0.00062
Si3 -0.00235 0.01469 0.01144
Si4 -0.00027 -0.00012 0.00024
Si5 -0.01841 0.01102 -0.00624
Si6 -0.00079 0.00053 0.00123
Si7 0.01060 0.00647 -0.00241
Si8 0.00176 0.01102 -0.00952
Si9 -0.00008 -0.00027 0.00033
Si10 0.00263 0.00469 -0.00499
Si11 -0.00010 0.00028 0.00055
Si12 -0.00061 -0.00055 -0.00024
Se1 0.00009 0.00029 0.00146
Se2 -0.02511 0.04924 0.04544
Se3 -0.00011 -0.00059 -0.00068
Se4 -0.00156 -0.00097 -0.00185
Se5 -0.00254 -0.00069 0.00259
Se6 -0.00128 0.00001 -0.00041
Se7 0.00056 -0.00043 -0.00099
Se8 -0.00051 -0.00012 -0.00002
Se9 -0.00042 0.00026 -0.00062
Se10 0.04882 0.02998 0.01026
Se11 -0.00057 -0.00047 0.00132
Se12 -0.00008 0.00006 0.00101
Se13 0.00115 -0.00216 -0.00136
Se14 0.00224 -0.00502 -0.00284
Se15 0.00050 0.00004 -0.00260
Se16 0.00184 -0.00010 0.00047
Se17 0.00195 -0.00046 -0.00373
Se18 0.00084 -0.00015 -0.00008
Se19 0.01440 0.01084 -0.02283
Se20 -0.00003 0.00025 -0.00104
Se21 0.00239 -0.00098 -0.00191
Se22 -0.00009 -0.00029 0.00042
Se23 0.00032 0.00049 0.00072
Se24 -0.00070 -0.00015 -0.00092
Se25 0.00017 -0.00024 0.00126
Se26 -0.00013 -0.00057 0.00182
Se27 0.00040 0.00025 0.00070
Se28 0.00053 -0.00031 -0.00068
Se29 -0.03594 0.02093 -0.01959
Se30 0.00363 0.00098 0.00084
Se31 0.00021 0.00040 -0.00113
Se32 0.00091 -0.00016 -0.00048
Se33 -0.00043 -0.00106 0.00049
Se34 0.00178 0.00064 0.00069
Se35 0.00003 0.00041 -0.00137
Se36 -0.00048 -0.00038 -0.00007
Sn1 -0.00203 -0.14150 -0.00844
Sn2 0.00146 -0.00202 0.00111
Sn3 0.00054 -0.00069 0.00019
Sn4 -0.00124 -0.00079 -0.00018
Sn5 0.00018 0.00014 -0.00001
Sn6 0.00301 0.00421 -0.00029
Sn7 0.00089 0.00235 0.00402
Sn8 -0.00159 0.00044 0.00170

Sn1 moved by -0.01337 0.00681 0.00000
O1 0.00277 0.00779 0.00432
O2 0.00364 -0.00471 0.00334
O3 0.00539 -0.00006 -0.00109
O4 0.00344 -0.00056 0.00089
Si1 0.00056 0.00032 -0.00022
Si2 0.00017 0.00074 -0.00056
Si3 0.01287 -0.00701 -0.01052
Si4 -0.00075 -0.00017 -0.00023
Si5 -0.02255 0.01012 -0.00185
Si6 -0.00172 -0.00034 0.00091
Si7 -0.01036 -0.00390 0.00108
Si8 0.01468 0.01505 -0.01563
Si9 -0.00039 -0.00096 0.00040
Si10 -0.00785 0.00016 0.00006
Si11 0.00005 0.00019 -0.00049
Si12 -0.00243 0.00078 -0.00005
Se1 -0.00014 0.00023 0.00162
Se2 -0.02541 0.04378 0.03831
Se3 0.00014 -0.00066 -0.00050
Se4 -0.00049 -0.00028 -0.00088
Se5 -0.00297 -0.00375 0.00370
Se6 -0.00006 0.00039 -0.00120
Se7 0.00053 0.00073 -0.00076
Se8 -0.00067 -0.00034 0.00074
Se9 -0.00039 0.00023 -0.00030
Se10 -0.05705 -0.02481 -0.00770
Se11 -0.00092 -0.00056 0.00157
Se12 0.00048 0.00006 0.00099
Se13 0.00193 -0.00445 0.00125
Se14 0.00052 -0.00303 -0.00295
Se15 -0.00284 -0.00031 0.00390
Se16 0.00163 0.00020 0.00032
Se17 -0.00237 0.00154 0.00002
Se18 0.00159 -0.00005 0.00015
Se19 -0.01929 -0.00607 0.02694
Se20 -0.00041 0.00024 -0.00078
Se21 0.00397 0.00096 -0.00008
Se22 0.00072 -0.00106 0.00122
Se23 -0.00009 0.00019 0.00114
Se24 -0.00029 -0.00037 -0.00104
Se25 -0.00134 -0.00028 0.00331
Se26 -0.00021 0.00114 -0.00032
Se27 0.00040 0.00041 0.00093
Se28 0.00045 -0.00008 -0.00036
Se29 -0.08397 0.03518 -0.03585
Se30 0.00665 0.00209 0.00073
Se31 0.00014 -0.00061 -0.00055
Se32 0.00104 0.00000 0.00048
Se33 0.00022 -0.00047 -0.00063
Se34 0.00156 0.00050 0.00088
Se35 -0.00029 0.00080 -0.00129
Se36 -0.00030 -0.00050 0.00035
Sn1 0.18665 -0.06113 -0.01236
Sn2 0.00031 -0.00008 -0.00186
Sn3 -0.00089 0.00072 -0.00014
Sn4 -0.00111 -0.00117 -0.00180
Sn5 0.00064 0.00013 -0.00077
Sn6 0.00041 0.00478 0.00073
Sn7 -0.00586 -0.00021 0.00355
Sn8 -0.00017 -0.00151 -0.00104

Sn1 moved by 0.01337 -0.00681 0.00000
O1 -0.00221 -0.00528 -0.00439
O2 -0.00667 0.00256 -0.00327
O3 -0.00597 0.00265 0.00112
O4 -0.00042 -0.00163 -0.00110
Si1 -0.00007 0.00022 0.00095
Si2 0.00012 -0.00027 -0.00168
Si3 -0.01526 0.00666 0.01051
Si4 0.00078 0.00051 0.00004
Si5 0.02429 -0.00997 0.00022
Si6 0.00227 0.00067 -0.00120
Si7 0.01274 0.00336 -0.00085
Si8 -0.01500 -0.01442 0.01787
Si9 -0.00005 0.00147 -0.00101
Si10 0.00793 -0.00029 0.00003
Si11 -0.00060 0.00017 0.00077
Si12 0.00056 -0.00067 0.00208
Se1 0.00038 0.00035 0.00133
Se2 0.02282 -0.04096 -0.03781
Se3 -0.00003 -0.00067 -0.00083
Se4 -0.00201 -0.00057 0.00117
Se5 0.00296 0.00362 -0.00075
Se6 -0.00005 -0.00025 -0.00028
Se7 0.00048 -0.00047 0.00132
Se8 -0.00055 -0.00016 -0.00047
Se9 -0.00061 0.00008 -0.00075
Se10 0.05874 0.02265 0.00623
Se11 -0.00089 -0.00021 0.00127
Se12 0.00007 0.00006 0.00071
Se13 -0.00235 0.00541 -0.00300
Se14 -0.00024 0.00190 0.00207
Se15 0.00137 -0.00079 -0.00217
Se16 -0.00116 0.00017 0.00159
Se17 0.00142 -0.00057 -0.00226
Se18 -0.00062 -0.00051 -0.00054
Se19 0.02028 0.00743 -0.02490
Se20 0.00006 0.00029 -0.00106
Se21 -0.00260 -0.00205 -0.00171
Se22 -0.00063 -0.00030 -0.00008
Se23 0.00063 0.00079 0.00075
Se24 -0.00036 0.00044 -0.00044
Se25 0.00308 -0.00053 -0.00627
Se26 -0.00206 -0.00210 0.00109
Se27 0.00046 -0.00032 0.00029
Se28 0.00052 -0.00032 -0.00003
Se29 0.08588 -0.03733 0.03838
Se30 -0.00652 -0.00187 0.00085
Se31 -0.00017 0.00046 -0.00241
Se32 0.00146 -0.00049 -0.00086
Se33 -0.00050 -0.00063 0.00205
Se34 0.00041 0.00041 0.00035
Se35 0.00025 -0.00023 -0.00164
Se36 -0.00064 -0.00033 0.00005
Sn1 -0.18967 0.06282 0.00950
Sn2 -0.00048 -0.00015 0.00217
Sn3 0.00075 -0.00021 0.00040
Sn4 0.00064 0.00138 0.00246
Sn5 -0.00006 -0.00003 -0.00004
Sn6 -0.00038 -0.00447 -0.00121
Sn7 0.00608 0.00008 -0.00400
Sn8 0.00137 0.00246 -0.00058

Sn1 moved by 0.00008 0.00000 -0.01500
O1 -0.00001 0.00179 0.00045
O2 -0.00581 0.00634 -0.00928
O3 -0.00798 0.00401 -0.00314
O4 -0.00001 -0.00070 -0.00133
Si1 0.00137 0.00024 -0.00178
Si2 0.00106 0.00009 -0.00352
Si3 -0.00452 -0.00638 -0.00538
Si4 -0.00087 0.00029 -0.00219
Si5 0.01776 -0.00474 0.01264
Si6 -0.00033 -0.00126 -0.00136
Si7 0.01678 0.01296 0.01961
Si8 0.00038 0.00994 -0.01256
Si9 0.00119 0.00015 -0.00255
Si10 0.00580 -0.00810 0.00376
Si11 0.00068 0.00041 -0.00192
Si12 -0.00118 0.00204 0.00017
Se1 -0.00024 0.00031 0.00246
Se2 0.01573 -0.04109 -0.05498
Se3 -0.00001 -0.00013 0.00084
Se4 -0.00109 -0.00004 -0.00022
Se5 0.00016 -0.00049 0.00375
Se6 -0.00064 -0.00111 -0.00009
Se7 0.00077 0.00014 0.00175
Se8 -0.00039 -0.00074 0.00138
Se9 -0.00068 0.00030 0.00037
Se10 -0.01476 -0.01262 -0.01222
Se11 -0.00092 -0.00088 0.00294
Se12 0.00000 0.00001 0.00176
Se13 0.00020 -0.00155 -0.00070
Se14 -0.00417 0.00138 0.00257
Se15 -0.00024 -0.00033 0.00251
Se16 0.00039 0.00045 0.00145
Se17 -0.00057 0.00106 -0.00013
Se18 0.00095 0.00028 0.00097
Se19 0.03757 0.01875 -0.08767
Se20 -0.00049 0.00031 -0.00037
Se21 -0.00135 -0.00502 -0.00378
Se22 0.00024 -0.00118 0.00170
Se23 0.00021 0.00040 0.00146
Se24 -0.00054 0.00051 -0.00022
Se25 0.00125 -0.00038 0.00235
Se26 -0.00404 -0.00569 0.00037
Se27 0.00011 -0.00009 0.00151
Se28 0.00036 0.00038 0.00127
Se29 -0.03769 0.01991 -0.02496
Se30 -0.00170 -0.00186 -0.00084
Se31 0.00040 -0.00001 -0.00253
Se32 0.00136 0.00020 0.00124
Se33 -0.00018 -0.00089 0.00192
Se34 0.00146 -0.00008 0.00110
Se35 -0.00025 0.00047 -0.00055
Se36 -0.00025 -0.00099 0.00161
Sn1 -0.01124 0.00759 0.17785
Sn2 -0.00123 0.00031 -0.00331
Sn3 -0.00057 -0.00001 -0.00220
Sn4 -0.00235 -0.00048 -0.00297
Sn5 -0.00017 -0.00018 -0.00282
Sn6 -0.00092 -0.00178 -0.00520
Sn7 0.00210 0.00473 0.00070
Sn8 -0.00095 0.00302 -0.00169

Sn1 moved by -0.00008 0.00000 0.01500
O1 0.00054 0.00066 -0.00055
O2 0.00279 -0.00850 0.00940
O3 0.00732 -0.00141 0.00316
O4 0.00303 -0.00150 0.00112
Si1 -0.00088 0.00030 0.00250
Si2 -0.00076 0.00038 0.00127
Si3 0.00204 0.00593 0.00548
Si4 0.00091 0.00005 0.00200
Si5 -0.01606 0.00476 -0.01444
Si6 0.00087 0.00159 0.00107
Si7 -0.01433 -0.01348 -0.01927
Si8 -0.00056 -0.00926 0.01471
Si9 -0.00163 0.00036 0.00194
Si10 -0.00566 0.00797 -0.00372
Si11 -0.00123 -0.00005 0.00219
Si12 -0.00070 -0.00192 0.00185
Se1 0.00047 0.00028 0.00049
Se2 -0.01836 0.04355 0.05432
Se3 0.00011 -0.00120 -0.00217
Se4 -0.00141 -0.00082 0.00051
Se5 -0.00020 0.00034 -0.00077
Se6 0.00053 0.00123 -0.00137
Se7 0.00024 0.00012 -0.00119
Se8 -0.00083 0.00024 -0.00111
Se9 -0.00032 0.00002 -0.00143
Se10 0.01724 0.01157 0.01129
Se11 -0.00089 0.00011 -0.00010
Se12 0.00055 0.00011 -0.00006
Se13 -0.00062 0.00249 -0.00104
Se14 0.00450 -0.00256 -0.00347
Se15 -0.00121 -0.00076 -0.00079
Se16 0.00010 -0.00007 0.00046
Se17 -0.00036 -0.00009 -0.00215
Se18 0.00003 -0.00084 -0.00136
Se19 -0.03385 -0.01626 0.08693
Se20 0.00013 0.00022 -0.00146
Se21 0.00271 0.00388 0.00194
Se22 -0.00015 -0.00018 -0.00056
Se23 0.00032 0.00058 0.00043
Se24 -0.00010 -0.00044 -0.00126
Se25 0.00045 -0.00043 -0.00526
Se26 0.00176 0.00470 0.00043
Se27 0.00076 0.00019 -0.00029
Se28 0.00060 -0.00078 -0.00167
Se29 0.03701 -0.02053 0.02470
Se30 0.00183 0.00209 0.00243
Se31 -0.00042 -0.00015 -0.00046
Se32 0.00115 -0.00070 -0.00161
Se33 -0.00010 -0.00021 -0.00049
Se34 0.00051 0.00098 0.00013
Se35 0.00022 0.00010 -0.00238
Se36 -0.00069 0.00017 -0.00121
Sn1 0.00728 -0.00902 -0.17446
Sn2 0.00104 -0.00053 0.00360
Sn3 0.00042 0.00053 0.00246
Sn4 0.00188 0.00069 0.00362
Sn5 0.00076 0.00027 0.00201
Sn6 0.00097 0.00212 0.00474
Sn7 -0.00188 -0.00483 -0.00116
Sn8 0.00213 -0.00206 0.00010

Sn2 moved by 0.00000 -0.01500 0.00000
O1 0.00538 0.00678 -0.00376
O2 -0.00125 0.00039 0.00075
O3 0.00034 0.00188 0.00037
O4 0.00141 0.00398 0.00250
Si1 -0.00050 0.00078 0.00204
Si2 -0.01054 -0.01071 -0.00183
Si3 -0.00769 -0.01137 0.01816
Si4 -0.00094 0.00020 -0.00041
Si5 0.00043 -0.00021 -0.00258
Si6 0.00035 0.00002 -0.00025
Si7 0.00202 -0.00105 -0.00091
Si8 0.00010 0.00009 0.00130
Si9 0.00087 0.00020 -0.00053
Si10 -0.00377 -0.00604 -0.00083
Si11 -0.00031 -0.00807 -0.01061
Si12 0.01161 -0.01287 0.00346
Se1 -0.00065 0.00012 0.00162
Se2 -0.00064 -0.00008 -0.00067
Se3 0.00015 -0.00064 -0.00247
Se4 -0.00145 -0.00046 0.00028
Se5 -0.00004 -0.00008 0.00169
Se6 0.01319 -0.03138 -0.04923
Se7 0.00148 0.00107 0.00279
Se8 -0.00030 -0.00051 0.00015
Se9 0.00075 0.00002 -0.00091
Se10 0.00172 -0.00246 -0.00474
Se11 -0.00131 0.00195 0.00016
Se12 0.00142 0.00241 -0.00010
Se13 -0.00069 0.00043 -0.00042
Se14 0.00040 -0.00054 -0.00022
Se15 0.04506 -0.04674 0.02414
Se16 0.00036 0.00010 0.00094
Se17 -0.00270 0.00493 -0.00281
Se18 0.00059 -0.00018 -0.00028
Se19 -0.00037 0.00106 0.00136
Se20 -0.00182 0.00001 -0.00086
Se21 0.00022 -0.00068 -0.00122
Se22 -0.00238 -0.00039 -0.00202
Se23 -0.01691 -0.02129 0.03646
Se24 -0.00039 0.00003 -0.00064
Se25 0.00095 -0.00038 -0.00149
Se26 -0.00110 -0.00028 0.00229
Se27 0.00041 0.00004 0.00107
Se28 0.00003 0.00051 0.00076
Se29 -0.00108 -0.00001 -0.00041
Se30 0.00008 -0.00152 0.00138
Se31 0.00184 0.00023 -0.00131
Se32 -0.03633 -0.02060 -0.01899
Se33 -0.00028 -0.00054 0.00070
Se34 -0.00320 0.00026 -0.00016
Se35 -0.00013 -0.00016 -0.00133
Se36 -0.00062 -0.00051 0.00258
Sn1 0.00047 0.00237 0.00130
Sn2 -0.00070 0.15279 0.00839
Sn3 0.00144 -0.00129 0.00398
Sn4 -0.00066 0.00058 0.00045
Sn5 0.00326 -0.00216 -0.00244
Sn6 -0.00011 0.00017 -0.00028
Sn7 0.00055 0.00172 -0.00079
Sn8 0.00196 -0.00187 -0.00555

Sn2 moved by 0.00000 0.01500 0.00000
O1 -0.00484 -0.00425 0.00368
O2 -0.00180 -0.00251 -0.00065
O3 -0.00092 0.00074 -0.00035
O4 0.00157 -0.00608 -0.00273
Si1 0.00099 -0.00023 -0.00132
Si2 0.01084 0.01119 -0.00054
Si3 0.00545 0.01086 -0.01812
Si4 0.00097 0.00015 0.00021
Si5 0.00136 0.00022 0.00072
Si6 0.00020 0.00031 -0.00005
Si7 0.00037 0.00047 0.00124
Si8 -0.00042 0.00063 0.00085
Si9 -0.00130 0.00030 -0.00008
Si10 0.00384 0.00585 0.00091
Si11 -0.00035 0.00846 0.01087
Si12 -0.01351 0.01297 -0.00122
Se1 0.00088 0.00047 0.00135
Se2 -0.00099 0.00084 -0.00078
Se3 -0.00006 -0.00068 0.00114
Se4 -0.00106 -0.00039 0.00001
Se5 0.00001 -0.00008 0.00131
Se6 -0.01399 0.03205 0.04943
Se7 -0.00047 -0.00081 -0.00225
Se8 -0.00093 0.00001 0.00012
Se9 -0.00174 0.00030 -0.00013
Se10 0.00061 0.00133 0.00351
Se11 -0.00046 -0.00267 0.00267
Se12 -0.00087 -0.00233 0.00178
Se13 0.00026 0.00055 -0.00135
Se14 -0.00002 -0.00066 -0.00068
Se15 -0.04469 0.04423 -0.02096
Se16 0.00013 0.00028 0.00098
Se17 0.00176 -0.00401 0.00059
Se18 0.00039 -0.00038 -0.00010
Se19 0.00140 -0.00002 0.00093
Se20 0.00145 0.00051 -0.00097
Se21 0.00120 -0.00040 -0.00058
Se22 0.00250 -0.00096 0.00317
Se23 0.01809 0.02235 -0.03547
Se24 -0.00025 0.00004 -0.00084
Se25 0.00077 -0.00043 -0.00142
Se26 -0.00118 -0.00071 -0.00152
Se27 0.00046 0.00006 0.00015
Se28 0.00092 -0.00090 -0.00115
Se29 -0.00067 0.00011 -0.00010
Se30 0.00004 0.00174 0.00021
Se31 -0.00185 -0.00038 -0.00166
Se32 0.03813 0.02021 0.01811
Se33 -0.00001 -0.00055 0.00073
Se34 0.00516 0.00066 0.00138
Se35 0.00009 0.00074 -0.00159
Se36 -0.00031 -0.00031 -0.00218
Sn1 -0.00156 -0.00144 0.00045
Sn2 -0.00060 -0.15232 -0.00986
Sn3 -0.00162 0.00183 -0.00377
Sn4 0.00018 -0.00038 0.00019
Sn5 -0.00262 0.00221 0.00160
Sn6 0.00017 0.00020 -0.00018
Sn7 -0.00032 -0.00184 0.00031
Sn8 -0.00079 0.00289 0.00400

Sn2 moved by -0.01337 0.00681 0.00000
O1 -0.00736 -0.00527 0.00409
O2 -0.00139 -0.00306 -0.00114
O3 -0.00065 0.00087 -0.00026
O4 0.00303 -0.00504 -0.00274
Si1 -0.00064 0.00037 0.00001
Si2 -0.00875 -0.00256 -0.00036
Si3 0.01335 0.00817 -0.02347
Si4 -0.00025 0.00069 -0.00165
Si5 0.00116 -0.00045 0.00100
Si6 0.00065 0.00021 -0.00093
Si7 -0.00031 -0.00161 0.00162
Si8 -0.00011 0.00050 0.00024
Si9 -0.00075 0.00124 0.00027
Si10 0.00324 0.00710 0.00068
Si11 0.01466 -0.00501 -0.01022
Si12 -0.01553 0.01214 0.00247
Se1 0.00055 0.00059 0.00143
Se2 -0.00103 0.00103 -0.00069
Se3 0.00024 -0.00056 -0.00017
Se4 -0.00115 -0.00056 0.00044
Se5 -0.00010 -0.00017 0.00151
Se6 -0.01760 0.02791 0.04010
Se7 0.00268 0.00023 -0.00140
Se8 0.00012 -0.00012 0.00074
Se9 -0.00018 0.00020 -0.00074
Se10 -0.00006 0.00164 0.00433
Se11 -0.00066 -0.00022 0.00115
Se12 0.00126 0.00346 0.00430
Se13 0.00008 0.00056 -0.00094
Se14 -0.00005 -0.00050 -0.00043
Se15 -0.06856 0.05504 -0.02375
Se16 0.00027 0.00012 0.00115
Se17 0.00355 -0.00380 0.00362
Se18 0.00036 -0.00012 0.00055
Se19 0.00130 0.00050 0.00040
Se20 -0.00067 0.00272 0.00210
Se21 0.00182 -0.00028 -0.00087
Se22 0.00355 -0.00159 0.00159
Se23 -0.00991 -0.00473 0.01436
Se24 -0.00056 0.00009 -0.00054
Se25 0.00097 -0.00029 -0.00113
Se26 -0.00059 -0.00021 -0.00024
Se27 0.00019 -0.00053 0.00077
Se28 0.00112 -0.00031 -0.00194
Se29 -0.00080 0.00003 0.00038
Se30 -0.00010 0.00128 0.00084
Se31 0.00369 -0.00092 -0.00209
Se32 -0.06112 -0.01877 -0.02051
Se33 -0.00015 -0.00071 0.00077
Se34 0.00511 0.00077 0.00088
Se35 0.00001 0.00003 -0.00126
Se36 -0.00194 -0.00052 0.00281
Sn1 -0.00131 -0.00178 -0.00033
Sn2 0.15397 -0.06772 -0.00005
Sn3 -0.00562 -0.00043 0.00161
Sn4 -0.00086 0.00037 -0.00019
Sn5 -0.00169 -0.00130 -0.00014
Sn6 0.00037 0.00029 -0.00087
Sn7 -0.00047 -0.00125 -0.00031
Sn8 -0.00637 0.00226 0.00311

Sn2 moved by 0.01337 -0.00681 0.00000
O1 0.00795 0.00784 -0.00418
O2 -0.00166 0.00093 0.00124
O3 0.00007 0.00176 0.00029
O4 -0.00006 0.00295 0.00252
Si1 0.00113 0.00017 0.00071
Si2 0.00896 0.00304 -0.00196
Si3 -0.01568 -0.00869 0.02359
Si4 0.00029 -0.00035 0.00146
Si5 0.00062 0.00046 -0.00286
Si6 -0.00010 0.00012 0.00063
Si7 0.00271 0.00104 -0.00130
Si8 -0.00022 0.00022 0.00192
Si9 0.00031 -0.00074 -0.00087
Si10 -0.00318 -0.00730 -0.00062
Si11 -0.01523 0.00545 0.01050
Si12 0.01367 -0.01200 -0.00021
Se1 -0.00031 0.00000 0.00153
Se2 -0.00059 -0.00027 -0.00076
Se3 -0.00014 -0.00076 -0.00117
Se4 -0.00136 -0.00029 -0.00015
Se5 0.00007 0.00000 0.00149
Se6 0.01742 -0.02702 -0.04022
Se7 -0.00167 0.00002 0.00197
Se8 -0.00134 -0.00038 -0.00047
Se9 -0.00081 0.00012 -0.00031
Se10 0.00240 -0.00277 -0.00559
Se11 -0.00110 -0.00051 0.00167
Se12 -0.00071 -0.00336 -0.00261
Se13 -0.00050 0.00043 -0.00083
Se14 0.00043 -0.00069 -0.00048
Se15 0.06954 -0.05935 0.02779
Se16 0.00022 0.00026 0.00076
Se17 -0.00450 0.00473 -0.00585
Se18 0.00061 -0.00044 -0.00094
Se19 -0.00027 0.00055 0.00190
Se20 0.00030 -0.00216 -0.00390
Se21 -0.00041 -0.00080 -0.00094
Se22 -0.00343 0.00021 -0.00046
Se23 0.01018 0.00566 -0.01219
Se24 -0.00008 -0.00003 -0.00094
Se25 0.00076 -0.00053 -0.00178
Se26 -0.00169 -0.00079 0.00101
Se27 0.00068 0.00062 0.00044
Se28 -0.00016 -0.00010 0.00154
Se29 -0.00095 0.00006 -0.00090
Se30 0.00022 -0.00106 0.00075
Se31 -0.00371 0.00076 -0.00088
Se32 0.06286 0.01728 0.01937
Se33 -0.00013 -0.00039 0.00065
Se34 -0.00313 0.00014 0.00033
Se35 -0.00005 0.00055 -0.00167
Se36 0.00101 -0.00031 -0.00242
Sn1 0.00022 0.00271 0.00208
Sn2 -0.15549 0.07089 -0.00303
Sn3 0.00546 0.00096 -0.00138
Sn4 0.00037 -0.00017 0.00083
Sn5 0.00230 0.00135 -0.00068
Sn6 -0.00031 0.00008 0.00042
Sn7 0.00070 0.00114 -0.00016
Sn8 0.00751 -0.00126 -0.00470

Sn2 moved by 0.00008 0.00000 -0.01500
O1 -0.00098 -0.00005 0.00214
O2 -0.00157 -0.00214 0.00394
O3 -0.00113 0.00264 0.00164
O4 -0.00368 0.00803 0.00125
Si1 -0.00023 0.00187 -0.00085
Si2 0.01377 0.01184 0.01659
Si3 -0.00391 0.00597 -0.01218
Si4 -0.00200 0.00051 -0.00304
Si5 0.00183 0.00043 -0.00463
Si6 0.00130 0.00031 -0.00224
Si7 0.00148 -0.00242 -0.00161
Si8 0.00098 0.00018 -0.00093
Si9 0.00137 0.00018 -0.00259
Si10 -0.00012 -0.00275 -0.00525
Si11 -0.00225 -0.00828 -0.01311
Si12 0.01516 -0.01521 0.01948
Se1 0.00002 -0.00023 0.00198
Se2 -0.00073 0.00086 0.00002
Se3 0.00025 -0.00099 -0.00096
Se4 -0.00135 -0.00110 0.00156
Se5 -0.00023 0.00000 0.00239
Se6 0.01645 -0.04197 -0.08631
Se7 -0.00205 -0.00441 -0.00374
Se8 -0.00044 -0.00087 0.00127
Se9 -0.00068 0.00005 0.00018
Se10 0.00179 0.00028 0.00280
Se11 -0.00425 -0.00453 0.00220
Se12 0.00057 0.00110 0.00035
Se13 -0.00057 0.00057 0.00005
Se14 0.00022 -0.00008 0.00105
Se15 -0.02032 0.02136 -0.01650
Se16 -0.00006 0.00008 0.00164
Se17 0.00081 0.00000 -0.00213
Se18 0.00089 0.00031 0.00120
Se19 0.00042 0.00109 0.00244
Se20 -0.00025 0.00195 0.00298
Se21 0.00073 0.00017 0.00042
Se22 -0.00286 0.00272 -0.00358
Se23 0.02844 0.03089 -0.07957
Se24 -0.00057 -0.00001 0.00008
Se25 0.00083 0.00018 -0.00006
Se26 -0.00029 0.00020 0.00012
Se27 0.00018 -0.00022 0.00163
Se28 0.00031 0.00022 0.00146
Se29 -0.00062 -0.00046 0.00097
Se30 0.00017 -0.00041 0.00108
Se31 -0.00273 0.00108 -0.00452
Se32 -0.03709 -0.01886 -0.02576
Se33 -0.00030 -0.00105 0.00227
Se34 -0.00229 0.00125 -0.00243
Se35 -0.00033 0.00034 -0.00091
Se36 -0.00023 -0.00062 0.00322
Sn1 -0.00329 -0.00048 -0.00258
Sn2 0.00525 0.00729 0.20790
Sn3 0.00332 -0.00381 0.00117
Sn4 -0.00072 0.00003 -0.00187
Sn5 -0.00035 0.00162 -0.00478
Sn6 -0.00055 0.00015 -0.00281
Sn7 -0.00024 0.00049 -0.00268
Sn8 0.00270 0.00472 0.00014

Sn2 moved by -0.00008 0.00000 0.01500
O1 0.00150 0.00256 -0.00219
O2 -0.00148 0.00002 -0.00384
O3 0.00054 -0.00002 -0.00161
O4 0.00669 -0.01021 -0.00150
Si1 0.00071 -0.00133 0.00156
Si2 -0.01342 -0.01135 -0.01882
Si3 0.00166 -0.00646 0.01214
Si4 0.00203 -0.00016 0.00283
Si5 -0.00004 -0.00042 0.00276
Si6 -0.00076 0.00002 0.00193
Si7 0.00091 0.00185 0.00195
Si8 -0.00131 0.00054 0.00309
Si9 -0.00181 0.00033 0.00199
Si10 0.00024 0.00259 0.00534
Si11 0.00155 0.00856 0.01336
Si12 -0.01708 0.01534 -0.01744
Se1 0.00022 0.00082 0.00098
Se2 -0.00090 -0.00011 -0.00147
Se3 -0.00016 -0.00034 -0.00036
Se4 -0.00116 0.00025 -0.00127
Se5 0.00020 -0.00017 0.00061
Se6 -0.01800 0.04492 0.08789
Se7 0.00301 0.00464 0.00427
Se8 -0.00078 0.00037 -0.00100
Se9 -0.00031 0.00026 -0.00123
Se10 0.00053 -0.00141 -0.00401
Se11 0.00248 0.00378 0.00065
Se12 -0.00003 -0.00102 0.00131
Se13 0.00014 0.00042 -0.00182
Se14 0.00016 -0.00112 -0.00195
Se15 0.01932 -0.02310 0.01829
Se16 0.00055 0.00030 0.00027
Se17 -0.00174 0.00092 -0.00009
Se18 0.00008 -0.00087 -0.00159
Se19 0.00062 -0.00005 -0.00016
Se20 -0.00011 -0.00139 -0.00476
Se21 0.00068 -0.00125 -0.00222
Se22 0.00298 -0.00409 0.00473
Se23 -0.02593 -0.02786 0.07891
Se24 -0.00008 0.00008 -0.00156
Se25 0.00089 -0.00099 -0.00285
Se26 -0.00199 -0.00120 0.00064
Se27 0.00069 0.00030 -0.00041
Se28 0.00065 -0.00062 -0.00186
Se29 -0.00113 0.00056 -0.00148
Se30 -0.00005 0.00063 0.00052
Se31 0.00268 -0.00122 0.00153
Se32 0.03853 0.01774 0.02518
Se33 0.00002 -0.00004 -0.00085
Se34 0.00428 -0.00035 0.00365
Se35 0.00029 0.00024 -0.00202
Se36 -0.00069 -0.00020 -0.00283
Sn1 0.00221 0.00141 0.00434
Sn2 -0.00535 -0.01098 -0.20794
Sn3 -0.00345 0.00434 -0.00093
Sn4 0.00024 0.00018 0.00251
Sn5 0.00094 -0.00155 0.00396
Sn6 0.00061 0.00022 0.00236
Sn7 0.00048 -0.00061 0.00221
Sn8 -0.00155 -0.00371 -0.00172

Sn3 moved by 0.00000 -0.01500 0.00000
O1 -0.00053 0.00009 -0.00042
O2 -0.00193 -0.00053 -0.00091
O3 0.00034 0.00111 -0.00065
O4 0.00180 -0.00245 -0.00520
Si1 0.00340 -0.00925 -0.01342
Si2 0.01164 -0.01030 -0.00038
Si3 -0.00076 0.00124 -0.00101
Si4 0.00323 -0.00198 -0.00241
Si5 0.00119 -0.00060 -0.00025
Si6 0.00098 0.00016 -0.00017
Si7 -0.00064 -0.00075 0.00052
Si8 0.00031 0.00054 0.00072
Si9 -0.00100 0.00006 0.00098
Si10 0.00104 0.00161 0.00249
Si11 -0.01321 -0.01069 -0.00054
Si12 -0.00088 -0.00759 0.01201
Se1 0.00141 0.00398 0.00184
Se2 -0.00134 0.00055 -0.00043
Se3 -0.04392 -0.03109 -0.02063
Se4 -0.00131 -0.00040 0.00012
Se5 0.00006 -0.00012 0.00137
Se6 -0.00125 0.00280 0.00029
Se7 0.00048 0.00253 0.00177
Se8 -0.00127 -0.00082 0.00331
Se9 -0.00257 0.00137 0.00216
Se10 0.00084 -0.00100 -0.00066
Se11 -0.00203 0.00026 -0.00061
Se12 -0.01577 -0.02911 0.04540
Se13 -0.00026 0.00039 -0.00073
Se14 0.00017 -0.00046 -0.00052
Se15 -0.00077 -0.00069 0.00223
Se16 0.00024 0.00014 0.00120
Se17 0.00067 0.00044 -0.00140
Se18 0.00006 0.00037 0.00062
Se19 0.00026 0.00006 0.00026
Se20 0.00268 0.00070 -0.00087
Se21 0.00090 -0.00045 -0.00083
Se22 0.03509 -0.01781 0.01598
Se23 -0.00172 0.00098 0.00073
Se24 -0.00041 -0.00054 -0.00059
Se25 0.00086 -0.00039 -0.00134
Se26 -0.00096 0.00089 -0.00078
Se27 -0.00027 0.00009 0.00070
Se28 0.00054 0.00016 -0.00192
Se29 -0.00121 -0.00038 0.00034
Se30 0.00013 0.00013 0.00080
Se31 0.01994 -0.02402 -0.04100
Se32 0.00301 -0.00024 0.00200
Se33 0.00032 -0.00064 0.00095
Se34 0.00222 0.00141 0.00097
Se35 0.00133 0.00038 -0.00174
Se36 -0.00134 0.00263 -0.00115
Sn1 0.00046 0.00141 0.00061
Sn2 -0.00164 -0.00166 -0.00390
Sn3 0.00508 0.13247 0.00027
Sn4 -0.00114 0.00081 -0.00032
Sn5 0.00056 -0.00281 0.00338
Sn6 -0.00051 0.00066 -0.00016
Sn7 0.00001 -0.00008 -0.00020
Sn8 -0.00257 -0.00360 0.00113

Sn3 moved by 0.00000 0.01500 0.00000
O1 0.00108 0.00243 0.00035
O2 -0.00112 -0.00161 0.00100
O3 -0.00092 0.00151 0.00068
O4 0.00121 0.00026 0.00499
Si1 -0.00305 0.00980 0.01415
Si2 -0.01137 0.01077 -0.00171
Si3 -0.00163 -0.00166 0.00103
Si4 -0.00314 0.00229 0.00220
Si5 0.00060 0.00061 -0.00158
Si6 -0.00043 0.00017 -0.00013
Si7 0.00302 0.00017 -0.00020
Si8 -0.00064 0.00019 0.00143
Si9 0.00056 0.00044 -0.00159
Si10 -0.00095 -0.00177 -0.00241
Si11 0.01271 0.01104 0.00066
Si12 -0.00084 0.00773 -0.00999
Se1 -0.00117 -0.00345 0.00107
Se2 -0.00029 0.00021 -0.00103
Se3 0.04277 0.02947 0.01843
Se4 -0.00119 -0.00045 0.00017
Se5 -0.00009 -0.00004 0.00163
Se6 0.00113 -0.00270 -0.00173
Se7 0.00049 -0.00222 -0.00121
Se8 0.00007 0.00032 -0.00303
Se9 0.00156 -0.00105 -0.00320
Se10 0.00150 -0.00015 -0.00055
Se11 0.00024 -0.00103 0.00346
Se12 0.01703 0.02949 -0.04502
Se13 -0.00016 0.00059 -0.00104
Se14 0.00020 -0.00073 -0.00038
Se15 -0.00070 -0.00041 -0.00051
Se16 0.00026 0.00024 0.00072
Se17 -0.00161 0.00053 -0.00088
Se18 0.00090 -0.00092 -0.00101
Se19 0.00079 0.00099 0.00200
Se20 -0.00303 -0.00018 -0.00093
Se21 0.00051 -0.00062 -0.00098
Se22 -0.03445 0.01664 -0.01446
Se23 0.00226 -0.00001 0.00113
Se24 -0.00024 0.00060 -0.00089
Se25 0.00087 -0.00043 -0.00156
Se26 -0.00131 -0.00188 0.00154
Se27 0.00113 0.00000 0.00052
Se28 0.00042 -0.00056 0.00153
Se29 -0.00054 0.00047 -0.00085
Se30 -0.00002 0.00010 0.00079
Se31 -0.02067 0.02396 0.03901
Se32 -0.00053 -0.00025 -0.00240
Se33 -0.00061 -0.00046 0.00048
Se34 -0.00024 -0.00048 0.00025
Se35 -0.00136 0.00019 -0.00119
Se36 0.00043 -0.00340 0.00154
Sn1 -0.00155 -0.00048 0.00114
Sn2 0.00151 0.00147 0.00427
Sn3 -0.00451 -0.13227 0.00083
Sn4 0.00066 -0.00061 0.00096
Sn5 0.00001 0.00295 -0.00424
Sn6 0.00057 -0.00029 -0.00029
Sn7 0.00023 -0.00004 -0.00027
Sn8 0.00368 0.00450 -0.00273

Sn3 moved by -0.01337 0.00681 0.00000
O1 0.00174 0.00306 0.00112
O2 -0.00094 -0.00200 0.00242
O3 -0.00163 0.00270 0.00107
O4 -0.00031 0.00108 0.00946
Si1 0.01133 -0.00180 -0.00796
Si2 -0.01855 0.01272 -0.00093
Si3 -0.00223 -0.00163 0.00018
Si4 -0.00219 -0.00070 -0.00037
Si5 0.00089 0.00082 -0.00272
Si6 -0.00012 0.00105 0.00039
Si7 0.00274 -0.00103 0.00039
Si8 -0.00022 0.00001 0.00068
Si9 -0.00092 0.00088 -0.00032
Si10 -0.00157 -0.00368 -0.00552
Si11 -0.00606 -0.00292 0.00221
Si12 0.01323 0.01260 -0.02105
Se1 0.00173 0.00197 0.00448
Se2 -0.00030 0.00032 -0.00079
Se3 -0.04901 -0.02058 -0.01556
Se4 -0.00130 -0.00058 0.00006
Se5 -0.00002 -0.00014 0.00184
Se6 0.00220 -0.00540 0.00169
Se7 0.00045 -0.00224 -0.00136
Se8 -0.00177 -0.00052 0.00197
Se9 -0.00090 0.00157 0.00061
Se10 0.00189 -0.00054 0.00003
Se11 0.00246 -0.00157 0.00220
Se12 -0.00561 -0.00112 0.00660
Se13 -0.00039 0.00067 -0.00079
Se14 0.00031 -0.00065 -0.00013
Se15 -0.00036 -0.00073 0.00003
Se16 0.00004 -0.00016 0.00094
Se17 -0.00128 0.00031 -0.00071
Se18 0.00114 -0.00014 -0.00177
Se19 0.00068 0.00105 0.00268
Se20 0.00200 -0.00074 -0.00085
Se21 0.00057 -0.00048 -0.00071
Se22 -0.08971 0.03101 -0.03081
Se23 0.00558 0.00077 0.00046
Se24 -0.00036 -0.00015 -0.00060
Se25 0.00081 -0.00030 -0.00095
Se26 -0.00120 -0.00219 -0.00038
Se27 0.00063 0.00023 0.00065
Se28 0.00080 -0.00046 0.00042
Se29 -0.00059 0.00034 -0.00049
Se30 -0.00018 -0.00009 0.00099
Se31 -0.02798 0.02936 0.04975
Se32 0.00314 0.00093 -0.00143
Se33 0.00037 -0.00057 0.00087
Se34 -0.00077 -0.00278 0.00198
Se35 0.00012 0.00025 -0.00182
Se36 -0.00049 -0.00112 0.00034
Sn1 -0.00210 -0.00051 0.00054
Sn2 -0.00423 0.00196 0.00501
Sn3 0.17306 -0.05471 0.00001
Sn4 -0.00024 0.00066 -0.00070
Sn5 -0.00571 0.00043 0.00055
Sn6 -0.00013 0.00045 -0.00061
Sn7 0.00044 0.00007 -0.00077
Sn8 0.00104 0.00498 -0.00253

Sn3 moved by 0.01337 -0.00681 0.00000
O1 -0.00121 -0.00056 -0.00118
O2 -0.00211 -0.00014 -0.00235
O3 0.00105 -0.00010 -0.00104
O4 0.00333 -0.00326 -0.00977
Si1 -0.01086 0.00242 0.00866
Si2 0.01876 -0.01215 -0.00107
Si3 -0.00013 0.00120 -0.00017
Si4 0.00226 0.00102 0.00016
Si5 0.00090 -0.00082 0.00088
Si6 0.00067 -0.00073 -0.00070
Si7 -0.00036 0.00047 -0.00009
Si8 -0.00010 0.00072 0.00147
Si9 0.00048 -0.00038 -0.00029
Si10 0.00169 0.00357 0.00563
Si11 0.00544 0.00328 -0.00197
Si12 -0.01510 -0.01263 0.02319
Se1 -0.00149 -0.00140 -0.00153
Se2 -0.00134 0.00044 -0.00066
Se3 0.04887 0.01853 0.01386
Se4 -0.00121 -0.00027 0.00023
Se5 -0.00001 -0.00002 0.00116
Se6 -0.00231 0.00551 -0.00314
Se7 0.00051 0.00256 0.00191
Se8 0.00055 0.00002 -0.00170
Se9 -0.00010 -0.00123 -0.00163
Se10 0.00044 -0.00060 -0.00123
Se11 -0.00423 0.00078 0.00064
Se12 0.00588 0.00094 -0.00438
Se13 -0.00003 0.00032 -0.00098
Se14 0.00007 -0.00054 -0.00077
Se15 -0.00111 -0.00037 0.00170
Se16 0.00045 0.00054 0.00098
Se17 0.00033 0.00065 -0.00157
Se18 -0.00017 -0.00042 0.00139
Se19 0.00036 0.00000 -0.00041
Se20 -0.00235 0.00125 -0.00096
Se21 0.00084 -0.00059 -0.00108
Se22 0.09398 -0.03433 0.03494
Se23 -0.00503 0.00021 0.00139
Se24 -0.00028 0.00022 -0.00088
Se25 0.00092 -0.00051 -0.00195
Se26 -0.00109 0.00117 0.00117
Se27 0.00023 -0.00014 0.00057
Se28 0.00017 0.00007 -0.00081
Se29 -0.00117 -0.00025 -0.00001
Se30 0.00030 0.00032 0.00062
Se31 0.02717 -0.02839 -0.05056
Se32 -0.00062 -0.00144 0.00106
Se33 -0.00066 -0.00053 0.00057
Se34 0.00276 0.00376 -0.00078
Se35 -0.00016 0.00033 -0.00112
Se36 -0.00043 0.00033 0.00004
Sn1 0.00101 0.00144 0.00119
Sn2 0.00403 -0.00218 -0.00466
Sn3 -0.17594 0.05699 -0.00527
Sn4 -0.00024 -0.00046 0.00133
Sn5 0.00627 -0.00031 -0.00139
Sn6 0.00019 -0.00008 0.00015
Sn7 -0.00021 -0.00019 0.00029
Sn8 0.00013 -0.00405 0.00091

Sn3 moved by 0.00008 0.00000 -0.01500
O1 0.00098 0.00218 0.00135
O2 -0.00096 -0.00248 0.00288
O3 -0.00062 0.00122 0.00162
O4 0.00275 -0.00089 0.00477
Si1 -0.00176 -0.00730 -0.01197
Si2 0.01320 -0.01040 0.01705
Si3 -0.00142 -0.00250 -0.00100
Si4 -0.00098 0.00144 -0.00392
Si5 0.00160 0.00017 -0.00333
Si6 0.00163 -0.00016 -0.00243
Si7 0.00359 0.00004 -0.00323
Si8 0.00088 0.00049 -0.00096
Si9 -0.00055 0.00182 -0.00176
Si10 -0.00190 -0.00058 -0.00484
Si11 0.01440 0.01221 0.01792
Si12 -0.00494 0.00753 -0.01189
Se1 0.00061 0.00100 0.00064
Se2 -0.00110 0.00079 0.00005
Se3 -0.03102 -0.02030 -0.02019
Se4 -0.00134 -0.00093 0.00158
Se5 -0.00025 -0.00026 0.00256
Se6 0.00074 -0.00135 -0.00106
Se7 -0.00379 0.00459 0.00091
Se8 -0.00044 -0.00046 0.00341
Se9 -0.00067 0.00117 0.00219
Se10 0.00121 0.00009 0.00026
Se11 -0.00378 0.00351 -0.00183
Se12 0.02556 0.03946 -0.08875
Se13 -0.00041 0.00039 -0.00004
Se14 0.00018 -0.00001 0.00086
Se15 -0.00103 0.00004 0.00028
Se16 0.00001 0.00009 0.00160
Se17 -0.00130 0.00113 -0.00070
Se18 0.00042 0.00054 0.00158
Se19 0.00041 0.00065 0.00057
Se20 -0.00249 0.00030 -0.00325
Se21 0.00048 0.00004 0.00091
Se22 -0.03396 0.01429 -0.02295
Se23 -0.00263 -0.00056 -0.00181
Se24 -0.00061 0.00017 -0.00018
Se25 0.00109 0.00014 -0.00023
Se26 -0.00166 -0.00167 0.00284
Se27 0.00034 -0.00040 0.00130
Se28 0.00106 -0.00058 -0.00044
Se29 -0.00091 -0.00066 0.00132
Se30 0.00001 0.00001 0.00155
Se31 0.02975 -0.03337 -0.08317
Se32 -0.00132 -0.00367 -0.00393
Se33 -0.00008 -0.00119 0.00190
Se34 -0.00053 -0.00070 0.00261
Se35 -0.00014 -0.00012 -0.00061
Se36 -0.00415 -0.00445 0.00106
Sn1 -0.00087 0.00041 -0.00146
Sn2 0.00359 0.00376 0.00122
Sn3 0.00160 -0.00184 0.21253
Sn4 -0.00221 0.00064 -0.00269
Sn5 0.00305 -0.00400 0.00050
Sn6 -0.00037 0.00012 -0.00263
Sn7 -0.00064 -0.00001 -0.00282
Sn8 0.00170 0.00040 -0.00574

Sn3 moved by -0.00008 0.00000 0.01500
O1 -0.00044 0.00033 -0.00142
O2 -0.00209 0.00035 -0.00281
O3 0.00004 0.00140 -0.00160
O4 0.00024 -0.00129 -0.00498
Si1 0.00212 0.00777 0.01270
Si2 -0.01295 0.01089 -0.01930
Si3 -0.00095 0.00208 0.00102
Si4 0.00102 -0.00111 0.00373
Si5 0.00018 -0.00016 0.00150
Si6 -0.00109 0.00049 0.00214
Si7 -0.00121 -0.00061 0.00355
Si8 -0.00120 0.00024 0.00311
Si9 0.00011 -0.00131 0.00114
Si10 0.00200 0.00043 0.00494
Si11 -0.01490 -0.01183 -0.01761
Si12 0.00326 -0.00750 0.01394
Se1 -0.00039 -0.00046 0.00227
Se2 -0.00053 -0.00003 -0.00150
Se3 0.03038 0.01842 0.01880
Se4 -0.00116 0.00008 -0.00129
Se5 0.00022 0.00010 0.00044
Se6 -0.00085 0.00146 -0.00038
Se7 0.00479 -0.00431 -0.00036
Se8 -0.00077 -0.00003 -0.00314
Se9 -0.00032 -0.00084 -0.00323
Se10 0.00112 -0.00124 -0.00146
Se11 0.00201 -0.00432 0.00470
Se12 -0.02317 -0.03680 0.08743
Se13 -0.00001 0.00059 -0.00173
Se14 0.00020 -0.00118 -0.00177
Se15 -0.00043 -0.00115 0.00144
Se16 0.00048 0.00029 0.00031
Se17 0.00035 -0.00017 -0.00157
Se18 0.00055 -0.00109 -0.00198
Se19 0.00062 0.00040 0.00171
Se20 0.00210 0.00021 0.00143
Se21 0.00093 -0.00112 -0.00271
Se22 0.03502 -0.01614 0.02427
Se23 0.00320 0.00154 0.00369
Se24 -0.00003 -0.00011 -0.00130
Se25 0.00064 -0.00096 -0.00267
Se26 -0.00061 0.00069 -0.00207
Se27 0.00053 0.00050 -0.00009
Se28 -0.00010 0.00018 0.00006
Se29 -0.00084 0.00076 -0.00182
Se30 0.00010 0.00022 0.00005
Se31 -0.03190 0.03544 0.08285
Se32 0.00377 0.00313 0.00352
Se33 -0.00021 0.00009 -0.00047
Se34 0.00251 0.00163 -0.00143
Se35 0.00011 0.00069 -0.00231
Se36 0.00323 0.00364 -0.00066
Sn1 -0.00022 0.00052 0.00320
Sn2 -0.00377 -0.00397 -0.00088
Sn3 -0.00173 -0.00121 -0.21203
Sn4 0.00172 -0.00043 0.00332
Sn5 -0.00246 0.00412 -0.00134
Sn6 0.00042 0.00025 0.00218
Sn7 0.00087 -0.00011 0.00235
Sn8 -0.00055 0.00055 0.00417

Sn4 moved by 0.00000 -0.01500 0.00000
O1 0.00031 0.00125 -0.00014
O2 -0.00140 -0.00103 -0.00029
O3 -0.00038 0.00125 -0.00023
O4 0.00143 -0.00118 -0.00029
Si1 -0.00163 -0.01081 0.01316
Si2 -0.00073 0.00013 -0.00105
Si3 -0.00126 -0.00018 0.00016
Si4 -0.00129 -0.00232 -0.00458
Si5 0.00051 0.00011 0.00070
Si6 -0.01287 -0.00966 -0.00191
Si7 0.00149 0.00028 0.00067
Si8 0.00226 -0.01010 -0.01168
Si9 0.01226 -0.00861 -0.00068
Si10 0.00009 -0.00001 0.00041
Si11 0.00028 0.00043 -0.00138
Si12 -0.00079 0.00004 0.00120
Se1 0.00208 0.00076 -0.00060
Se2 -0.00014 0.00013 -0.00093
Se3 0.00060 -0.00087 -0.00367
Se4 -0.00092 0.00236 -0.00136
Se5 0.00139 0.00329 0.00153
Se6 -0.00028 0.00010 -0.00066
Se7 0.00062 0.00010 0.00032
Se8 0.04602 -0.03080 0.01888
Se9 -0.00170 0.00374 0.00032
Se10 0.00122 -0.00063 -0.00079
Se11 -0.00051 0.00029 0.00060
Se12 -0.00102 0.00019 0.00133
Se13 -0.00210 0.00145 0.00124
Se14 0.00032 -0.00026 -0.00228
Se15 -0.00086 -0.00055 0.00080
Se16 -0.01888 -0.03051 0.04467
Se17 -0.00041 0.00045 -0.00128
Se18 0.00217 0.00060 0.00201
Se19 0.00071 0.00033 0.00138
Se20 0.00054 0.00022 -0.00090
Se21 0.00019 0.00010 -0.00083
Se22 -0.00006 -0.00072 0.00051
Se23 0.00032 0.00002 0.00067
Se24 0.00201 0.00045 -0.00063
Se25 -0.04027 -0.02689 -0.02003
Se26 -0.00109 -0.00047 0.00002
Se27 -0.00159 0.00058 0.00106
Se28 0.00074 0.00221 0.00128
Se29 -0.00171 -0.00051 0.00282
Se30 -0.00061 -0.00015 0.00080
Se31 0.00003 -0.00009 -0.00178
Se32 0.00090 -0.00050 -0.00036
Se33 -0.00108 -0.00067 -0.00107
Se34 0.00101 0.00050 0.00055
Se35 0.01619 -0.02377 -0.04216
Se36 -0.00043 -0.00027 0.00209
Sn1 -0.00152 0.00136 0.00028
Sn2 0.00046 0.00037 0.00009
Sn3 0.00092 0.00096 0.00067
Sn4 -0.00353 0.14410 -0.00185
Sn5 -0.00235 -0.00204 0.00176
Sn6 0.00106 -0.00267 0.00381
Sn7 0.00274 -0.00227 -0.00181
Sn8 0.00055 0.00039 -0.00058

Sn4 moved by 0.00000 0.01500 0.00000
O1 0.00024 0.00127 0.00008
O2 -0.00165 -0.00112 0.00037
O3 -0.00020 0.00137 0.00026
O4 0.00159 -0.00100 0.00007
Si1 0.00227 0.01135 -0.01240
Si2 0.00101 0.00034 -0.00119
Si3 -0.00112 -0.00024 -0.00015
Si4 0.00135 0.00271 0.00444
Si5 0.00128 -0.00010 -0.00255
Si6 0.01341 0.00999 0.00146
Si7 0.00089 -0.00085 -0.00035
Si8 -0.00271 0.01083 0.01382
Si9 -0.01273 0.00909 0.00023
Si10 0.00000 -0.00014 -0.00033
Si11 -0.00083 -0.00007 0.00167
Si12 -0.00108 0.00005 0.00084
Se1 -0.00183 -0.00017 0.00354
Se2 -0.00149 0.00063 -0.00052
Se3 -0.00051 -0.00045 0.00233
Se4 -0.00153 -0.00317 0.00165
Se5 -0.00142 -0.00351 0.00143
Se6 0.00016 0.00004 -0.00082
Se7 0.00040 0.00016 0.00024
Se8 -0.04590 0.03002 -0.01782
Se9 0.00071 -0.00347 -0.00135
Se10 0.00112 -0.00052 -0.00041
Se11 -0.00128 -0.00106 0.00224
Se12 0.00156 -0.00008 0.00036
Se13 0.00166 -0.00046 -0.00300
Se14 0.00005 -0.00092 0.00139
Se15 -0.00061 -0.00056 0.00093
Se16 0.02026 0.03124 -0.04408
Se17 -0.00054 0.00050 -0.00100
Se18 -0.00119 -0.00116 -0.00242
Se19 0.00033 0.00072 0.00093
Se20 -0.00089 0.00031 -0.00094
Se21 0.00121 -0.00117 -0.00098
Se22 0.00014 -0.00063 0.00062
Se23 0.00022 0.00096 0.00120
Se24 -0.00265 -0.00041 -0.00083
Se25 0.04087 0.02586 0.01638
Se26 -0.00120 -0.00053 0.00075
Se27 0.00246 -0.00050 0.00013
Se28 0.00019 -0.00256 -0.00169
Se29 -0.00003 0.00061 -0.00333
Se30 0.00073 0.00038 0.00080
Se31 -0.00005 -0.00005 -0.00121
Se32 0.00161 0.00000 -0.00003
Se33 0.00082 -0.00042 0.00252
Se34 0.00095 0.00040 0.00068
Se35 -0.01680 0.02437 0.04020
Se36 -0.00050 -0.00055 -0.00171
Sn1 0.00042 -0.00043 0.00146
Sn2 -0.00064 -0.00059 0.00023
Sn3 -0.00106 -0.00046 -0.00041
Sn4 0.00253 -0.14376 0.00281
Sn5 0.00288 0.00209 -0.00254
Sn6 -0.00104 0.00309 -0.00433
Sn7 -0.00246 0.00210 0.00133
Sn8 0.00063 0.00058 -0.00103

Sn4 moved by -0.01337 0.00681 0.00000
O1 0.00034 0.00139 0.00034
O2 -0.00101 -0.00120 0.00048
O3 -0.00007 0.00097 0.00021
O4 0.00158 -0.00082 0.00055
Si1 0.01521 0.01395 -0.01975
Si2 0.00037 -0.00065 -0.00064
Si3 -0.00076 -0.00031 -0.00101
Si4 -0.00451 0.00174 0.00542
Si5 0.00001 0.00026 -0.00135
Si6 -0.00665 -0.00212 0.00158
Si7 0.00069 0.00101 0.00056
Si8 0.01265 -0.00272 -0.00721
Si9 -0.01925 0.01152 0.00234
Si10 -0.00035 -0.00011 -0.00086
Si11 -0.00154 -0.00036 0.00119
Si12 -0.00073 0.00012 0.00025
Se1 -0.00212 -0.00209 0.00485
Se2 -0.00057 0.00046 -0.00056
Se3 -0.00197 -0.00043 0.00431
Se4 -0.00190 -0.00095 -0.00002
Se5 0.00124 0.00220 0.00498
Se6 0.00023 0.00011 -0.00057
Se7 0.00047 0.00031 0.00031
Se8 -0.09542 0.04726 -0.02992
Se9 0.00200 -0.00536 0.00163
Se10 0.00107 -0.00043 0.00009
Se11 -0.00078 -0.00111 0.00036
Se12 0.00144 -0.00005 0.00007
Se13 -0.00071 0.00243 0.00069
Se14 0.00050 -0.00064 0.00036
Se15 -0.00060 -0.00066 0.00123
Se16 -0.00628 -0.00258 0.00837
Se17 -0.00071 0.00058 -0.00107
Se18 0.00271 0.00021 -0.00126
Se19 0.00016 0.00002 0.00120
Se20 -0.00053 0.00006 -0.00085
Se21 0.00129 -0.00094 -0.00264
Se22 -0.00001 -0.00082 0.00115
Se23 0.00028 0.00115 0.00128
Se24 0.00286 -0.00094 -0.00093
Se25 -0.05174 -0.01925 -0.01679
Se26 -0.00107 -0.00057 0.00031
Se27 0.00524 0.00078 -0.00034
Se28 0.00020 -0.00195 -0.00160
Se29 -0.00247 -0.00040 0.00216
Se30 0.00031 0.00044 0.00080
Se31 -0.00029 0.00038 -0.00115
Se32 0.00223 -0.00006 0.00043
Se33 0.00356 -0.00188 0.00142
Se34 0.00075 0.00032 0.00085
Se35 -0.02348 0.02603 0.04728
Se36 -0.00011 -0.00057 -0.00091
Sn1 -0.00053 0.00094 -0.00075
Sn2 -0.00114 -0.00070 -0.00024
Sn3 -0.00092 -0.00087 -0.00186
Sn4 0.17739 -0.06634 -0.00164
Sn5 0.00048 0.00329 -0.00203
Sn6 -0.00634 0.00127 0.00032
Sn7 -0.00171 -0.00170 -0.00010
Sn8 0.00100 0.00044 -0.00132

Sn4 moved by 0.01337 -0.00681 0.00000
O1 0.00021 0.00113 -0.00040
O2 -0.00203 -0.00094 -0.00039
O3 -0.00051 0.00165 -0.00019
O4 0.00144 -0.00136 -0.00076
Si1 -0.01472 -0.01351 0.02057
Si2 -0.00008 0.00113 -0.00161
Si3 -0.00161 -0.00011 0.00101
Si4 0.00452 -0.00138 -0.00559
Si5 0.00177 -0.00026 -0.00050
Si6 0.00711 0.00247 -0.00195
Si7 0.00170 -0.00158 -0.00024
Si8 -0.01299 0.00353 0.00937
Si9 0.01872 -0.01095 -0.00269
Si10 0.00043 -0.00003 0.00093
Si11 0.00099 0.00073 -0.00090
Si12 -0.00113 -0.00003 0.00178
Se1 0.00238 0.00271 -0.00193
Se2 -0.00106 0.00030 -0.00089
Se3 0.00208 -0.00088 -0.00570
Se4 -0.00056 0.00013 0.00030
Se5 -0.00127 -0.00238 -0.00200
Se6 -0.00034 0.00003 -0.00091
Se7 0.00054 -0.00005 0.00025
Se8 0.09871 -0.05087 0.03310
Se9 -0.00299 0.00565 -0.00266
Se10 0.00126 -0.00071 -0.00130
Se11 -0.00102 0.00033 0.00249
Se12 -0.00091 0.00016 0.00163
Se13 0.00027 -0.00143 -0.00244
Se14 -0.00013 -0.00054 -0.00126
Se15 -0.00087 -0.00044 0.00050
Se16 0.00651 0.00273 -0.00604
Se17 -0.00024 0.00038 -0.00120
Se18 -0.00172 -0.00078 0.00088
Se19 0.00088 0.00103 0.00110
Se20 0.00018 0.00047 -0.00098
Se21 0.00011 -0.00014 0.00085
Se22 0.00010 -0.00053 -0.00002
Se23 0.00026 -0.00017 0.00060
Se24 -0.00349 0.00098 -0.00053
Se25 0.05307 0.01761 0.01344
Se26 -0.00122 -0.00042 0.00047
Se27 -0.00436 -0.00069 0.00152
Se28 0.00071 0.00161 0.00119
Se29 0.00072 0.00050 -0.00268
Se30 -0.00019 -0.00021 0.00080
Se31 0.00027 -0.00053 -0.00183
Se32 0.00027 -0.00044 -0.00082
Se33 -0.00378 0.00074 0.00003
Se34 0.00121 0.00058 0.00038
Se35 0.02295 -0.02460 -0.04831
Se36 -0.00082 -0.00025 0.00130
Sn1 -0.00056 -0.00002 0.00249
Sn2 0.00097 0.00048 0.00055
Sn3 0.00080 0.00138 0.00213
Sn4 -0.18109 0.06980 -0.00271
Sn5 0.00009 -0.00324 0.00122
Sn6 0.00635 -0.00086 -0.00082
Sn7 0.00197 0.00155 -0.00037
Sn8 0.00017 0.00054 -0.00029

Sn4 moved by 0.00008 0.00000 -0.01500
O1 -0.00001 0.00136 0.00108
O2 -0.00123 -0.00222 0.00207
O3 -0.00073 0.00126 0.00119
O4 0.00166 0.00001 0.00219
Si1 -0.00194 0.00885 -0.01049
Si2 0.00140 0.00048 -0.00327
Si3 0.00011 -0.00043 -0.00246
Si4 0.00416 0.00324 0.00010
Si5 0.00026 0.00107 -0.00248
Si6 0.01514 0.00886 0.01687
Si7 0.00283 0.00005 -0.00237
Si8 -0.00192 -0.00798 -0.01090
Si9 0.01556 -0.01059 0.01728
Si10 -0.00021 -0.00025 -0.00302
Si11 -0.00069 -0.00131 -0.00096
Si12 -0.00037 -0.00012 -0.00118
Se1 0.00029 -0.00088 0.00394
Se2 -0.00055 0.00031 0.00005
Se3 0.00007 -0.00070 0.00216
Se4 -0.00589 -0.00437 0.00093
Se5 0.00044 0.00090 0.00103
Se6 -0.00016 0.00029 0.00010
Se7 0.00039 0.00065 0.00172
Se8 -0.03137 0.01846 -0.01875
Se9 -0.00047 -0.00057 -0.00173
Se10 0.00133 0.00023 0.00058
Se11 -0.00103 -0.00096 0.00293
Se12 -0.00004 0.00063 0.00162
Se13 0.00007 0.00132 0.00181
Se14 0.00058 -0.00086 -0.00094
Se15 -0.00080 -0.00099 0.00240
Se16 0.02729 0.03904 -0.07848
Se17 -0.00079 0.00062 -0.00017
Se18 -0.00300 -0.00393 -0.00349
Se19 0.00014 0.00017 0.00211
Se20 -0.00034 0.00069 -0.00062
Se21 0.00025 0.00041 -0.00031
Se22 0.00020 -0.00109 0.00168
Se23 0.00005 0.00039 0.00140
Se24 -0.00241 0.00115 -0.00301
Se25 -0.03079 -0.01889 -0.02169
Se26 -0.00122 -0.00129 0.00185
Se27 -0.00198 -0.00058 -0.00139
Se28 -0.00354 0.00413 0.00044
Se29 -0.00061 -0.00023 0.00293
Se30 -0.00008 -0.00036 0.00138
Se31 -0.00021 0.00012 -0.00060
Se32 0.00132 0.00036 0.00077
Se33 -0.00315 0.00270 -0.00240
Se34 0.00083 0.00009 0.00127
Se35 0.02618 -0.03279 -0.08902
Se36 -0.00046 -0.00021 -0.00005
Sn1 -0.00269 0.00097 -0.00243
Sn2 -0.00059 0.00002 -0.00203
Sn3 -0.00153 -0.00038 -0.00287
Sn4 -0.00177 -0.00396 0.20413
Sn5 -0.00043 -0.00213 -0.00376
Sn6 0.00310 -0.00361 0.00069
Sn7 -0.00060 0.00196 -0.00461
Sn8 -0.00002 0.00088 -0.00322

Sn4 moved by -0.00008 0.00000 0.01500
O1 0.00056 0.00116 -0.00115
O2 -0.00181 0.00007 -0.00199
O3 0.00015 0.00135 -0.00117
O4 0.00136 -0.00219 -0.00240
Si1 0.00255 -0.00838 0.01121
Si2 -0.00112 0.00000 0.00102
Si3 -0.00248 0.00001 0.00247
Si4 -0.00413 -0.00287 -0.00028
Si5 0.00151 -0.00105 0.00063
Si6 -0.01453 -0.00852 -0.01717
Si7 -0.00045 -0.00061 0.00270
Si8 0.00146 0.00864 0.01307
Si9 -0.01606 0.01112 -0.01790
Si10 0.00030 0.00011 0.00310
Si11 0.00015 0.00168 0.00126
Si12 -0.00150 0.00021 0.00323
Se1 -0.00006 0.00149 -0.00100
Se2 -0.00108 0.00045 -0.00150
Se3 0.00002 -0.00062 -0.00349
Se4 0.00342 0.00354 -0.00063
Se5 -0.00048 -0.00110 0.00192
Se6 0.00005 -0.00015 -0.00157
Se7 0.00063 -0.00039 -0.00117
Se8 0.03072 -0.01938 0.01893
Se9 -0.00051 0.00084 0.00070
Se10 0.00100 -0.00137 -0.00178
Se11 -0.00076 0.00019 -0.00008
Se12 0.00059 -0.00052 0.00007
Se13 -0.00048 -0.00032 -0.00357
Se14 -0.00020 -0.00032 0.00005
Se15 -0.00067 -0.00011 -0.00067
Se16 -0.02500 -0.03639 0.07810
Se17 -0.00016 0.00034 -0.00210
Se18 0.00393 0.00335 0.00309
Se19 0.00089 0.00087 0.00019
Se20 -0.00002 -0.00016 -0.00122
Se21 0.00116 -0.00148 -0.00151
Se22 -0.00012 -0.00025 -0.00055
Se23 0.00049 0.00059 0.00048
Se24 0.00174 -0.00109 0.00153
Se25 0.03178 0.01754 0.01874
Se26 -0.00107 0.00030 -0.00108
Se27 0.00288 0.00066 0.00260
Se28 0.00448 -0.00451 -0.00085
Se29 -0.00112 0.00033 -0.00344
Se30 0.00020 0.00059 0.00022
Se31 0.00019 -0.00026 -0.00238
Se32 0.00118 -0.00086 -0.00116
Se33 0.00291 -0.00385 0.00385
Se34 0.00113 0.00081 -0.00005
Se35 -0.02831 0.03571 0.08924
Se36 -0.00048 -0.00061 0.00043
Sn1 0.00158 -0.00003 0.00416
Sn2 0.00041 -0.00024 0.00235
Sn3 0.00140 0.00089 0.00314
Sn4 0.00174 0.00065 -0.20417
Sn5 0.00101 0.00220 0.00295
Sn6 -0.00303 0.00400 -0.00116
Sn7 0.00084 -0.00211 0.00413
Sn8 0.00120 0.00009 0.00162
```

### The stretched cell

Its vectors, as rows in Å, are:

```
  0.0000   -9.3784    0.0000
 -9.3019    4.6892   -0.0018
  0.1006    0.0000  -18.6316
```

It returned this stress in GPa, positive in tension:

```
 0.2772   0.0001  -0.0003
 0.0001   0.2750  -0.0001
-0.0003  -0.0001   0.2779
```

So its pressure is -0.2764 GPa from the relaxed cell's -0.0003, at a volume +1.20% from it. The largest force left on an atom is 1.8 meV/Å. Its displaced cells returned these forces in eV/Å, with the shifts in Å:

```
at rest
O1 0.00019 0.00112 -0.00019
O2 -0.00146 -0.00104 0.00004
O3 -0.00019 0.00114 0.00018
O4 0.00146 -0.00105 -0.00009
Si1 0.00035 0.00025 0.00035
Si2 0.00018 0.00022 -0.00110
Si3 -0.00115 -0.00016 0.00005
Si4 0.00002 0.00016 -0.00007
Si5 0.00087 0.00006 -0.00120
Si6 0.00037 0.00019 -0.00015
Si7 0.00115 -0.00021 0.00008
Si8 -0.00019 0.00032 0.00106
Si9 -0.00033 0.00024 -0.00031
Si10 0.00003 0.00025 0.00003
Si11 -0.00037 0.00021 0.00014
Si12 -0.00090 0.00009 0.00128
Se1 0.00017 0.00027 0.00135
Se2 -0.00085 0.00023 -0.00054
Se3 -0.00005 -0.00063 -0.00073
Se4 -0.00115 -0.00042 0.00012
Se5 0.00002 -0.00009 0.00140
Se6 -0.00010 0.00018 -0.00068
Se7 0.00042 0.00007 0.00024
Se8 -0.00059 -0.00029 0.00017
Se9 -0.00057 0.00014 -0.00048
Se10 0.00098 -0.00066 -0.00060
Se11 -0.00085 -0.00034 0.00148
Se12 0.00036 0.00007 0.00074
Se13 -0.00033 0.00052 -0.00076
Se14 0.00000 -0.00060 -0.00049
Se15 -0.00066 -0.00043 0.00088
Se16 0.00026 0.00014 0.00089
Se17 -0.00053 0.00046 -0.00101
Se18 0.00041 -0.00030 -0.00027
Se19 0.00057 0.00050 0.00101
Se20 -0.00020 0.00021 -0.00086
Se21 0.00064 -0.00041 -0.00091
Se22 0.00017 -0.00066 0.00057
Se23 0.00037 0.00050 0.00080
Se24 -0.00041 0.00006 -0.00064
Se25 0.00081 -0.00035 -0.00149
Se26 -0.00096 -0.00061 0.00043
Se27 0.00052 0.00005 0.00054
Se28 0.00049 -0.00024 -0.00022
Se29 -0.00071 0.00001 -0.00020
Se30 0.00010 0.00019 0.00073
Se31 -0.00004 -0.00008 -0.00139
Se32 0.00114 -0.00028 -0.00016
Se33 -0.00002 -0.00055 0.00077
Se34 0.00098 0.00029 0.00044
Se35 -0.00010 0.00026 -0.00134
Se36 -0.00040 -0.00040 0.00027
Sn1 -0.00055 0.00053 0.00088
Sn2 -0.00008 -0.00016 0.00018
Sn3 -0.00009 0.00026 0.00012
Sn4 -0.00024 0.00009 0.00030
Sn5 0.00028 0.00005 -0.00036
Sn6 0.00006 0.00021 -0.00020
Sn7 0.00010 -0.00012 -0.00025
Sn8 0.00057 0.00055 -0.00083

O1 moved by 0.00000 -0.01500 0.00000
O1 0.32401 0.33480 -0.07264
O2 -0.00949 -0.03722 0.04516
O3 -0.01057 0.01312 0.00419
O4 -0.02849 -0.03614 -0.01676
Si1 0.00025 0.00038 0.00061
Si2 0.00103 0.00101 -0.00032
Si3 -0.14506 -0.14318 -0.02319
Si4 -0.00002 0.00019 0.00003
Si5 -0.00114 0.01385 -0.01625
Si6 0.00058 -0.00004 -0.00007
Si7 0.00783 -0.00506 0.00186
Si8 -0.00029 -0.00032 0.00202
Si9 -0.00040 0.00011 -0.00026
Si10 -0.10981 -0.12832 0.06863
Si11 -0.00053 -0.00015 -0.00028
Si12 -0.00330 0.01640 0.01935
Se1 0.00007 0.00021 0.00133
Se2 -0.00014 -0.00466 -0.00108
Se3 -0.00015 -0.00061 -0.00108
Se4 -0.00135 -0.00034 0.00037
Se5 0.00043 -0.00011 0.00102
Se6 0.00205 -0.00210 -0.00251
Se7 -0.00025 -0.00036 0.00059
Se8 -0.00060 -0.00031 0.00011
Se9 -0.00048 0.00009 -0.00055
Se10 -0.01879 -0.02012 -0.01206
Se11 -0.00101 -0.00039 0.00110
Se12 0.00045 0.00037 0.00067
Se13 -0.00059 0.00070 -0.00075
Se14 0.00078 -0.00092 0.00212
Se15 -0.00787 -0.00867 0.00627
Se16 0.00018 0.00015 0.00080
Se17 -0.00156 0.00323 -0.00007
Se18 0.00042 -0.00031 -0.00046
Se19 -0.00152 -0.00014 0.00042
Se20 -0.00040 0.00017 -0.00108
Se21 -0.00027 -0.00019 -0.00084
Se22 -0.00026 -0.00070 -0.00173
Se23 0.00049 -0.00028 0.00093
Se24 -0.00032 0.00016 -0.00058
Se25 0.00082 -0.00035 -0.00164
Se26 -0.00159 -0.00100 0.00079
Se27 0.00053 0.00009 0.00057
Se28 0.00043 -0.00021 -0.00007
Se29 -0.00147 -0.00016 -0.00105
Se30 -0.00063 -0.00201 0.00258
Se31 -0.00045 -0.00001 -0.00139
Se32 0.00199 -0.00040 0.00037
Se33 0.00018 -0.00043 0.00052
Se34 -0.00087 -0.00183 -0.00096
Se35 -0.00012 0.00031 -0.00140
Se36 -0.00036 -0.00038 0.00035
Sn1 0.00955 0.00591 0.00164
Sn2 -0.00466 0.00535 -0.00115
Sn3 0.00132 -0.00090 0.00105
Sn4 -0.00009 0.00009 0.00040
Sn5 0.00067 0.00000 -0.00035
Sn6 -0.00143 -0.00004 -0.00012
Sn7 0.00037 0.00041 -0.00163
Sn8 0.00190 0.00125 -0.00353

O1 moved by 0.00000 0.01500 0.00000
O1 -0.32570 -0.33351 0.06494
O2 0.00639 0.03488 -0.04443
O3 0.01064 -0.01083 -0.00400
O4 0.03071 0.03365 0.01643
Si1 0.00045 0.00012 0.00009
Si2 -0.00065 -0.00057 -0.00190
Si3 0.15375 0.14784 0.02465
Si4 0.00006 0.00013 -0.00017
Si5 0.00290 -0.01373 0.01391
Si6 0.00016 0.00043 -0.00022
Si7 -0.00570 0.00476 -0.00174
Si8 -0.00010 0.00096 0.00010
Si9 -0.00026 0.00037 -0.00036
Si10 0.10126 0.12487 -0.06334
Si11 -0.00020 0.00057 0.00056
Si12 0.00151 -0.01617 -0.01672
Se1 0.00027 0.00033 0.00136
Se2 -0.00157 0.00516 0.00002
Se3 0.00005 -0.00066 -0.00039
Se4 -0.00095 -0.00049 -0.00013
Se5 -0.00039 -0.00007 0.00179
Se6 -0.00224 0.00245 0.00116
Se7 0.00108 0.00050 -0.00009
Se8 -0.00057 -0.00026 0.00023
Se9 -0.00067 0.00018 -0.00041
Se10 0.02099 0.01918 0.01122
Se11 -0.00069 -0.00030 0.00187
Se12 0.00028 -0.00023 0.00081
Se13 -0.00007 0.00033 -0.00078
Se14 -0.00079 -0.00028 -0.00308
Se15 0.00673 0.00790 -0.00461
Se16 0.00034 0.00014 0.00098
Se17 0.00032 -0.00234 -0.00195
Se18 0.00041 -0.00028 -0.00007
Se19 0.00269 0.00115 0.00161
Se20 0.00000 0.00024 -0.00065
Se21 0.00156 -0.00066 -0.00100
Se22 0.00059 -0.00063 0.00287
Se23 0.00026 0.00130 0.00067
Se24 -0.00049 -0.00003 -0.00071
Se25 0.00081 -0.00036 -0.00134
Se26 -0.00033 -0.00021 0.00009
Se27 0.00052 0.00000 0.00051
Se28 0.00056 -0.00028 -0.00037
Se29 0.00008 0.00017 0.00065
Se30 0.00082 0.00238 -0.00112
Se31 0.00037 -0.00014 -0.00139
Se32 0.00029 -0.00017 -0.00069
Se33 -0.00022 -0.00068 0.00102
Se34 0.00280 0.00239 0.00185
Se35 -0.00007 0.00022 -0.00128
Se36 -0.00044 -0.00041 0.00018
Sn1 -0.01070 -0.00487 0.00018
Sn2 0.00451 -0.00568 0.00154
Sn3 -0.00149 0.00142 -0.00081
Sn4 -0.00039 0.00009 0.00020
Sn5 -0.00011 0.00010 -0.00038
Sn6 0.00155 0.00045 -0.00030
Sn7 -0.00016 -0.00064 0.00114
Sn8 -0.00075 -0.00017 0.00181

O1 moved by -0.01339 0.00675 0.00000
O1 0.28296 0.13996 -0.04532
O2 0.00682 -0.00083 -0.00325
O3 -0.04371 0.00515 0.02129
O4 -0.00663 -0.02631 -0.00982
Si1 0.00044 0.00033 0.00022
Si2 0.00152 -0.00061 -0.00177
Si3 -0.12777 -0.06545 -0.01558
Si4 -0.00016 0.00015 -0.00030
Si5 0.00186 0.00137 -0.00218
Si6 0.00045 0.00023 -0.00050
Si7 0.01805 -0.01493 0.00305
Si8 0.00003 0.00040 0.00092
Si9 -0.00016 0.00022 -0.00064
Si10 -0.10682 -0.03758 0.04688
Si11 -0.00050 0.00021 -0.00019
Si12 -0.00259 0.00792 0.01065
Se1 0.00008 0.00021 0.00143
Se2 -0.00099 0.00054 -0.00026
Se3 -0.00004 -0.00064 -0.00078
Se4 -0.00112 -0.00044 0.00039
Se5 -0.00014 0.00018 0.00186
Se6 0.00104 -0.00111 -0.00131
Se7 -0.00057 0.00136 0.00138
Se8 -0.00061 -0.00036 0.00033
Se9 -0.00057 0.00013 -0.00038
Se10 0.00569 -0.00047 0.00003
Se11 -0.00113 -0.00041 0.00191
Se12 0.00041 0.00022 0.00073
Se13 -0.00038 0.00056 -0.00067
Se14 0.00007 -0.00047 -0.00029
Se15 -0.00195 -0.00766 0.00399
Se16 0.00020 0.00011 0.00095
Se17 -0.02259 -0.00218 -0.00310
Se18 0.00046 -0.00025 -0.00012
Se19 -0.00183 0.00066 0.00128
Se20 -0.00029 0.00018 -0.00094
Se21 -0.00065 0.00178 0.00023
Se22 -0.00019 -0.00106 -0.00056
Se23 0.00048 0.00025 0.00117
Se24 -0.00033 0.00007 -0.00061
Se25 0.00076 -0.00030 -0.00134
Se26 -0.00419 0.00253 -0.00126
Se27 0.00052 0.00006 0.00067
Se28 0.00045 -0.00017 0.00010
Se29 -0.00035 -0.00038 -0.00022
Se30 0.00010 -0.00028 0.00048
Se31 -0.00040 0.00036 -0.00096
Se32 0.00177 -0.00034 0.00031
Se33 0.00004 -0.00057 0.00094
Se34 -0.00063 -0.00034 0.00008
Se35 -0.00015 0.00027 -0.00124
Se36 -0.00027 -0.00045 0.00042
Sn1 -0.00089 0.00101 0.00038
Sn2 -0.00344 0.00198 -0.00039
Sn3 0.00037 0.00005 0.00034
Sn4 -0.00023 0.00013 -0.00001
Sn5 0.00028 0.00015 -0.00080
Sn6 -0.00035 -0.00025 -0.00054
Sn7 -0.00013 -0.00094 -0.00047
Sn8 0.00787 -0.00400 -0.00657

O1 moved by 0.01339 -0.00675 0.00000
O1 -0.28394 -0.13913 0.04271
O2 -0.00970 -0.00096 0.00306
O3 0.04263 -0.00300 -0.02032
O4 0.00960 0.02404 0.00965
Si1 0.00026 0.00017 0.00049
Si2 -0.00116 0.00106 -0.00041
Si3 0.12779 0.06963 0.01607
Si4 0.00019 0.00016 0.00017
Si5 -0.00014 -0.00133 -0.00010
Si6 0.00029 0.00016 0.00021
Si7 -0.01566 0.01444 -0.00289
Si8 -0.00042 0.00024 0.00121
Si9 -0.00050 0.00026 0.00003
Si10 0.10606 0.03515 -0.04542
Si11 -0.00023 0.00021 0.00048
Si12 0.00078 -0.00779 -0.00815
Se1 0.00026 0.00032 0.00126
Se2 -0.00073 -0.00009 -0.00083
Se3 -0.00006 -0.00063 -0.00070
Se4 -0.00117 -0.00039 -0.00015
Se5 0.00019 -0.00037 0.00093
Se6 -0.00124 0.00147 -0.00004
Se7 0.00141 -0.00124 -0.00091
Se8 -0.00057 -0.00021 0.00001
Se9 -0.00058 0.00014 -0.00058
Se10 -0.00390 -0.00100 -0.00130
Se11 -0.00056 -0.00028 0.00105
Se12 0.00032 -0.00008 0.00074
Se13 -0.00028 0.00047 -0.00085
Se14 -0.00006 -0.00074 -0.00071
Se15 0.00062 0.00692 -0.00228
Se16 0.00031 0.00017 0.00082
Se17 0.02201 0.00315 0.00126
Se18 0.00037 -0.00035 -0.00042
Se19 0.00294 0.00034 0.00074
Se20 -0.00012 0.00023 -0.00079
Se21 0.00193 -0.00259 -0.00205
Se22 0.00054 -0.00026 0.00172
Se23 0.00027 0.00076 0.00043
Se24 -0.00048 0.00006 -0.00068
Se25 0.00087 -0.00041 -0.00165
Se26 0.00225 -0.00376 0.00211
Se27 0.00053 0.00004 0.00041
Se28 0.00053 -0.00032 -0.00055
Se29 -0.00107 0.00040 -0.00018
Se30 0.00012 0.00069 0.00097
Se31 0.00032 -0.00052 -0.00182
Se32 0.00052 -0.00023 -0.00063
Se33 -0.00008 -0.00054 0.00059
Se34 0.00258 0.00092 0.00080
Se35 -0.00004 0.00026 -0.00144
Se36 -0.00052 -0.00034 0.00011
Sn1 -0.00012 0.00006 0.00138
Sn2 0.00332 -0.00230 0.00076
Sn3 -0.00055 0.00047 -0.00009
Sn4 -0.00026 0.00004 0.00062
Sn5 0.00028 -0.00005 0.00008
Sn6 0.00049 0.00067 0.00015
Sn7 0.00032 0.00068 -0.00002
Sn8 -0.00674 0.00512 0.00499

O1 moved by 0.00008 0.00000 -0.01500
O1 -0.08323 -0.06680 0.15539
O2 0.00578 0.02871 -0.02194
O3 0.02524 -0.00299 -0.00241
O4 -0.00602 -0.00887 0.00607
Si1 -0.00011 0.00017 0.00132
Si2 0.00008 -0.00024 -0.00026
Si3 -0.03277 -0.02535 -0.03700
Si4 0.00045 0.00017 0.00104
Si5 -0.00006 -0.00593 0.00772
Si6 -0.00014 0.00032 0.00084
Si7 -0.00547 0.00795 -0.00310
Si8 -0.00030 0.00046 0.00204
Si9 -0.00102 0.00021 0.00091
Si10 0.09525 0.07696 -0.10662
Si11 -0.00086 0.00032 0.00157
Si12 0.00007 0.00269 0.00251
Se1 0.00034 0.00027 0.00091
Se2 -0.00176 0.00008 -0.00163
Se3 -0.00022 -0.00080 -0.00130
Se4 -0.00103 -0.00023 -0.00048
Se5 0.00005 -0.00052 0.00132
Se6 -0.00047 0.00049 -0.00111
Se7 0.00016 0.00008 0.00019
Se8 -0.00061 -0.00001 -0.00048
Se9 -0.00050 0.00010 -0.00093
Se10 -0.00850 -0.01118 -0.00232
Se11 -0.00075 -0.00012 0.00090
Se12 0.00034 0.00003 0.00045
Se13 -0.00027 0.00058 -0.00098
Se14 -0.00003 -0.00079 -0.00220
Se15 0.00680 0.00929 -0.00131
Se16 0.00038 0.00016 0.00058
Se17 -0.00412 0.00082 0.00358
Se18 0.00036 -0.00056 -0.00094
Se19 0.00106 -0.00017 0.00085
Se20 -0.00006 0.00008 -0.00071
Se21 0.00128 -0.00086 -0.00101
Se22 -0.00065 -0.00098 -0.00019
Se23 0.00036 0.00111 0.00067
Se24 -0.00033 -0.00005 -0.00101
Se25 0.00073 -0.00059 -0.00215
Se26 -0.00087 -0.00173 0.00128
Se27 0.00063 0.00010 0.00006
Se28 0.00055 -0.00054 -0.00102
Se29 -0.00102 0.00017 -0.00038
Se30 0.00126 0.00149 -0.00092
Se31 0.00027 0.00019 -0.00185
Se32 0.00082 -0.00036 -0.00121
Se33 -0.00003 -0.00034 -0.00010
Se34 0.00102 -0.00025 0.00105
Se35 0.00001 0.00029 -0.00178
Se36 -0.00048 -0.00015 -0.00048
Sn1 0.00396 -0.00009 0.00148
Sn2 0.00278 -0.00394 0.00250
Sn3 0.00097 -0.00010 0.00147
Sn4 0.00013 -0.00003 0.00142
Sn5 0.00039 0.00029 0.00082
Sn6 0.00093 0.00085 0.00141
Sn7 -0.00003 -0.00048 0.00138
Sn8 -0.00072 0.00065 -0.00391

O1 moved by -0.00008 0.00000 0.01500
O1 0.09000 0.07428 -0.15512
O2 -0.00886 -0.03153 0.02243
O3 -0.02606 0.00531 0.00280
O4 0.00899 0.00685 -0.00625
Si1 0.00082 0.00034 -0.00062
Si2 0.00029 0.00068 -0.00194
Si3 0.02895 0.02385 0.03599
Si4 -0.00041 0.00015 -0.00119
Si5 0.00180 0.00609 -0.01018
Si6 0.00089 0.00007 -0.00113
Si7 0.00779 -0.00842 0.00327
Si8 -0.00009 0.00017 0.00010
Si9 0.00036 0.00027 -0.00152
Si10 -0.09956 -0.08002 0.10692
Si11 0.00013 0.00010 -0.00129
Si12 -0.00184 -0.00255 -0.00004
Se1 0.00000 0.00026 0.00178
Se2 0.00006 0.00037 0.00056
Se3 0.00012 -0.00047 -0.00017
Se4 -0.00126 -0.00060 0.00072
Se5 -0.00001 0.00034 0.00147
Se6 0.00028 -0.00014 -0.00023
Se7 0.00067 0.00007 0.00030
Se8 -0.00056 -0.00056 0.00082
Se9 -0.00064 0.00018 -0.00003
Se10 0.01044 0.00998 0.00113
Se11 -0.00095 -0.00056 0.00206
Se12 0.00039 0.00012 0.00102
Se13 -0.00039 0.00045 -0.00055
Se14 0.00003 -0.00042 0.00123
Se15 -0.00804 -0.01007 0.00300
Se16 0.00014 0.00013 0.00120
Se17 0.00301 0.00008 -0.00560
Se18 0.00047 -0.00004 0.00040
Se19 0.00006 0.00118 0.00116
Se20 -0.00035 0.00033 -0.00101
Se21 -0.00001 0.00004 -0.00082
Se22 0.00098 -0.00035 0.00134
Se23 0.00039 -0.00010 0.00093
Se24 -0.00048 0.00018 -0.00028
Se25 0.00090 -0.00011 -0.00083
Se26 -0.00105 0.00051 -0.00041
Se27 0.00041 -0.00001 0.00102
Se28 0.00044 0.00006 0.00058
Se29 -0.00039 -0.00016 -0.00003
Se30 -0.00107 -0.00113 0.00240
Se31 -0.00035 -0.00034 -0.00094
Se32 0.00147 -0.00021 0.00090
Se33 -0.00001 -0.00077 0.00164
Se34 0.00093 0.00083 -0.00015
Se35 -0.00020 0.00024 -0.00090
Se36 -0.00032 -0.00064 0.00101
Sn1 -0.00503 0.00119 0.00028
Sn2 -0.00294 0.00362 -0.00214
Sn3 -0.00114 0.00062 -0.00122
Sn4 -0.00061 0.00020 -0.00082
Sn5 0.00017 -0.00019 -0.00155
Sn6 -0.00081 -0.00044 -0.00182
Sn7 0.00023 0.00024 -0.00189
Sn8 0.00188 0.00044 0.00223

O2 moved by 0.00000 -0.01500 0.00000
O1 -0.01785 -0.03474 0.02948
O2 -0.07307 0.35725 -0.33710
O3 0.04530 -0.03365 0.00821
O4 0.00609 0.01104 0.00998
Si1 0.00085 0.00022 -0.00066
Si2 0.00051 0.00009 -0.00222
Si3 0.01804 0.01561 0.00424
Si4 -0.00035 0.00016 -0.00110
Si5 -0.01885 -0.16890 0.16206
Si6 0.00130 0.00001 -0.00132
Si7 -0.01603 0.01231 0.00250
Si8 0.00152 0.00060 0.00117
Si9 0.00006 0.00041 -0.00141
Si10 0.06452 -0.12459 0.10281
Si11 -0.00009 0.00032 -0.00081
Si12 0.00063 -0.00557 -0.00395
Se1 0.00006 0.00025 0.00177
Se2 0.00505 -0.00882 0.00653
Se3 0.00001 -0.00045 -0.00005
Se4 -0.00192 -0.00090 0.00125
Se5 0.00016 -0.00032 0.00190
Se6 0.00002 -0.00031 -0.00069
Se7 0.00062 0.00031 0.00071
Se8 -0.00059 -0.00051 0.00076
Se9 -0.00067 0.00019 -0.00006
Se10 -0.00097 -0.00347 -0.00355
Se11 -0.00086 -0.00054 0.00217
Se12 0.00033 -0.00006 0.00101
Se13 -0.00165 0.00047 -0.00019
Se14 0.00063 0.00221 0.00145
Se15 -0.00200 -0.00245 0.00202
Se16 -0.00018 0.00029 0.00130
Se17 -0.00258 0.00068 -0.00069
Se18 0.00045 -0.00007 0.00032
Se19 0.00395 0.00031 -0.00082
Se20 -0.00032 0.00023 -0.00064
Se21 0.00011 -0.00527 -0.00229
Se22 0.00021 -0.00081 0.00190
Se23 0.00050 0.00042 0.00096
Se24 -0.00021 0.00015 -0.00014
Se25 0.00058 -0.00043 -0.00125
Se26 0.00086 -0.00238 0.00032
Se27 0.00047 -0.00005 0.00092
Se28 0.00050 -0.00003 0.00050
Se29 -0.00087 -0.00068 -0.00118
Se30 -0.01256 -0.01977 0.01978
Se31 -0.00005 -0.00030 -0.00118
Se32 0.00139 -0.00028 0.00037
Se33 0.00003 -0.00052 0.00143
Se34 0.00112 0.00059 0.00109
Se35 -0.00019 0.00022 -0.00108
Se36 -0.00033 -0.00062 0.00093
Sn1 -0.00166 0.00635 0.00839
Sn2 -0.00155 0.00124 -0.00100
Sn3 -0.00088 0.00078 -0.00133
Sn4 -0.00039 0.00015 -0.00087
Sn5 0.00000 -0.00005 -0.00150
Sn6 -0.00170 -0.00107 -0.00048
Sn7 0.00218 0.00495 -0.00944
Sn8 0.00030 -0.00023 -0.00123

O2 moved by 0.00000 0.01500 0.00000
O1 0.01837 0.03736 -0.03057
O2 0.07732 -0.35637 0.33361
O3 -0.04627 0.03614 -0.00801
O4 -0.00298 -0.01314 -0.00967
Si1 -0.00014 0.00028 0.00136
Si2 -0.00015 0.00035 0.00002
Si3 -0.02040 -0.01595 -0.00413
Si4 0.00037 0.00016 0.00095
Si5 0.01943 0.16199 -0.15189
Si6 -0.00056 0.00038 0.00101
Si7 0.01825 -0.01271 -0.00232
Si8 -0.00188 0.00004 0.00096
Si9 -0.00071 0.00007 0.00079
Si10 -0.06983 0.12914 -0.11144
Si11 -0.00064 0.00010 0.00109
Si12 -0.00240 0.00559 0.00635
Se1 0.00028 0.00028 0.00093
Se2 -0.00663 0.00919 -0.00742
Se3 -0.00010 -0.00082 -0.00142
Se4 -0.00037 0.00006 -0.00100
Se5 -0.00013 0.00013 0.00089
Se6 -0.00023 0.00067 -0.00066
Se7 0.00022 -0.00018 -0.00023
Se8 -0.00059 -0.00007 -0.00041
Se9 -0.00047 0.00008 -0.00090
Se10 0.00293 0.00215 0.00235
Se11 -0.00084 -0.00014 0.00080
Se12 0.00040 0.00020 0.00047
Se13 0.00099 0.00057 -0.00132
Se14 -0.00062 -0.00336 -0.00260
Se15 0.00068 0.00161 -0.00027
Se16 0.00069 0.00000 0.00048
Se17 0.00152 0.00024 -0.00132
Se18 0.00038 -0.00053 -0.00085
Se19 -0.00283 0.00069 0.00283
Se20 -0.00009 0.00018 -0.00108
Se21 0.00115 0.00440 0.00045
Se22 0.00012 -0.00051 -0.00073
Se23 0.00025 0.00059 0.00064
Se24 -0.00060 -0.00003 -0.00115
Se25 0.00104 -0.00028 -0.00173
Se26 -0.00279 0.00117 0.00054
Se27 0.00058 0.00014 0.00016
Se28 0.00049 -0.00046 -0.00095
Se29 -0.00054 0.00069 0.00078
Se30 0.01238 0.01976 -0.01809
Se31 -0.00003 0.00014 -0.00161
Se32 0.00089 -0.00029 -0.00068
Se33 -0.00008 -0.00059 0.00010
Se34 0.00085 0.00000 -0.00019
Se35 0.00000 0.00031 -0.00160
Se36 -0.00047 -0.00017 -0.00040
Sn1 0.00055 -0.00527 -0.00662
Sn2 0.00141 -0.00157 0.00136
Sn3 0.00069 -0.00026 0.00156
Sn4 -0.00010 0.00002 0.00146
Sn5 0.00056 0.00015 0.00076
Sn6 0.00187 0.00151 0.00009
Sn7 -0.00202 -0.00517 0.00888
Sn8 0.00084 0.00132 -0.00040

O2 moved by -0.01339 0.00675 0.00000
O1 0.01309 0.01023 -0.00714
O2 0.17311 -0.23368 0.24376
O3 -0.04278 0.04392 -0.01045
O4 -0.00425 -0.01061 -0.02802
Si1 0.00004 0.00031 0.00102
Si2 0.00030 0.00001 -0.00049
Si3 -0.00770 -0.00489 -0.00292
Si4 0.00017 0.00007 0.00055
Si5 -0.01944 0.05681 -0.05066
Si6 0.00060 0.00056 0.00028
Si7 0.01886 -0.01084 0.00005
Si8 0.00029 0.00006 0.00120
Si9 -0.00082 0.00004 0.00052
Si10 -0.12621 0.13175 -0.14156
Si11 -0.00046 0.00007 0.00056
Si12 -0.00372 0.01030 0.01015
Se1 0.00021 0.00024 0.00109
Se2 -0.00731 0.01403 -0.01046
Se3 -0.00010 -0.00076 -0.00124
Se4 -0.00146 -0.00065 0.00025
Se5 -0.00066 -0.00017 0.00140
Se6 -0.00008 -0.00013 -0.00060
Se7 0.00005 0.00019 0.00002
Se8 -0.00065 -0.00016 -0.00020
Se9 -0.00048 0.00011 -0.00076
Se10 0.00111 0.00102 0.00132
Se11 -0.00093 -0.00022 0.00112
Se12 0.00040 0.00027 0.00059
Se13 -0.00025 0.00083 -0.00086
Se14 0.00318 -0.00195 0.00077
Se15 -0.00018 0.00007 0.00063
Se16 0.00038 -0.00011 0.00050
Se17 -0.00088 0.00028 -0.00014
Se18 0.00038 -0.00042 -0.00057
Se19 -0.00325 0.00034 0.00223
Se20 -0.00015 0.00021 -0.00102
Se21 -0.00004 0.00158 0.00048
Se22 0.00027 -0.00081 -0.00137
Se23 0.00031 0.00051 0.00074
Se24 -0.00032 -0.00011 -0.00079
Se25 0.00035 -0.00033 -0.00191
Se26 -0.00359 0.00140 -0.00031
Se27 0.00060 0.00016 0.00037
Se28 0.00055 -0.00041 -0.00067
Se29 -0.00097 0.00059 0.00026
Se30 0.00258 -0.00124 0.00019
Se31 -0.00017 0.00021 -0.00144
Se32 0.00100 -0.00021 -0.00023
Se33 0.00027 -0.00055 0.00010
Se34 0.00028 -0.00035 -0.00009
Se35 -0.00008 0.00025 -0.00158
Se36 -0.00043 -0.00025 -0.00008
Sn1 0.00362 -0.00531 -0.00646
Sn2 0.00080 -0.00052 0.00070
Sn3 0.00068 -0.00034 0.00129
Sn4 0.00035 0.00016 0.00109
Sn5 0.00045 0.00016 0.00029
Sn6 -0.00068 0.00057 0.00106
Sn7 0.00073 -0.00245 -0.00061
Sn8 0.00302 0.00017 -0.00197

O2 moved by 0.01339 -0.00675 0.00000
O1 -0.01258 -0.00806 0.00677
O2 -0.17044 0.22200 -0.23113
O3 0.04133 -0.04038 0.01048
O4 0.00716 0.00837 0.02748
Si1 0.00066 0.00020 -0.00031
Si2 0.00006 0.00044 -0.00170
Si3 0.00543 0.00459 0.00302
Si4 -0.00013 0.00025 -0.00068
Si5 0.02036 -0.05601 0.04811
Si6 0.00013 -0.00017 -0.00057
Si7 -0.01638 0.01030 0.00009
Si8 -0.00068 0.00059 0.00092
Si9 0.00016 0.00044 -0.00112
Si10 0.12207 -0.12342 0.12995
Si11 -0.00028 0.00035 -0.00026
Si12 0.00191 -0.01009 -0.00757
Se1 0.00013 0.00029 0.00160
Se2 0.00576 -0.01375 0.00962
Se3 0.00000 -0.00051 -0.00024
Se4 -0.00081 -0.00018 -0.00002
Se5 0.00069 -0.00003 0.00139
Se6 -0.00010 0.00049 -0.00076
Se7 0.00079 -0.00006 0.00046
Se8 -0.00052 -0.00041 0.00053
Se9 -0.00067 0.00016 -0.00021
Se10 0.00085 -0.00234 -0.00252
Se11 -0.00076 -0.00047 0.00183
Se12 0.00033 -0.00012 0.00088
Se13 -0.00040 0.00020 -0.00066
Se14 -0.00319 0.00077 -0.00189
Se15 -0.00114 -0.00092 0.00113
Se16 0.00013 0.00040 0.00128
Se17 -0.00018 0.00065 -0.00188
Se18 0.00044 -0.00018 0.00003
Se19 0.00435 0.00067 -0.00019
Se20 -0.00026 0.00020 -0.00072
Se21 0.00132 -0.00236 -0.00229
Se22 0.00007 -0.00051 0.00250
Se23 0.00044 0.00050 0.00085
Se24 -0.00049 0.00024 -0.00050
Se25 0.00127 -0.00038 -0.00107
Se26 0.00162 -0.00258 0.00117
Se27 0.00045 -0.00007 0.00071
Se28 0.00043 -0.00008 0.00022
Se29 -0.00043 -0.00058 -0.00066
Se30 -0.00231 0.00181 0.00110
Se31 0.00008 -0.00036 -0.00135
Se32 0.00129 -0.00036 -0.00010
Se33 -0.00031 -0.00056 0.00143
Se34 0.00167 0.00092 0.00097
Se35 -0.00011 0.00028 -0.00110
Se36 -0.00037 -0.00054 0.00060
Sn1 -0.00474 0.00639 0.00820
Sn2 -0.00095 0.00020 -0.00032
Sn3 -0.00085 0.00086 -0.00104
Sn4 -0.00084 0.00001 -0.00048
Sn5 0.00011 -0.00006 -0.00101
Sn6 0.00087 -0.00014 -0.00144
Sn7 -0.00057 0.00216 0.00019
Sn8 -0.00186 0.00094 0.00031

O2 moved by 0.00008 0.00000 -0.01500
O1 0.01929 0.04634 -0.02249
O2 0.09980 -0.33433 0.46713
O3 -0.01912 0.01737 0.00639
O4 -0.02501 -0.01085 -0.04989
Si1 -0.00067 0.00006 0.00251
Si2 -0.00051 -0.00007 0.00050
Si3 -0.01969 -0.01589 -0.00683
Si4 0.00034 0.00003 0.00225
Si5 0.02266 0.14757 -0.20109
Si6 -0.00055 0.00165 0.00087
Si7 0.01192 -0.00682 -0.00208
Si8 0.00047 0.00141 0.00180
Si9 -0.00131 0.00015 0.00232
Si10 -0.09131 0.11239 -0.18203
Si11 -0.00180 0.00001 0.00250
Si12 -0.00379 0.01816 0.02089
Se1 0.00037 0.00026 0.00050
Se2 -0.00791 0.01280 -0.00422
Se3 -0.00019 -0.00098 -0.00223
Se4 -0.00090 -0.00064 -0.00012
Se5 -0.00197 -0.00162 0.00065
Se6 0.00204 -0.00189 -0.00405
Se7 0.00008 -0.00041 0.00013
Se8 -0.00062 0.00037 -0.00090
Se9 -0.00032 0.00003 -0.00136
Se10 0.00265 0.00287 0.00317
Se11 -0.00088 0.00015 0.00015
Se12 0.00042 0.00016 -0.00008
Se13 0.00016 0.00078 -0.00043
Se14 0.00060 0.00355 -0.02411
Se15 0.00091 0.00087 0.00006
Se16 0.00056 -0.00013 0.00018
Se17 0.00132 0.00068 -0.00079
Se18 0.00045 -0.00081 -0.00130
Se19 -0.00205 0.00048 0.00318
Se20 0.00009 0.00016 -0.00148
Se21 0.00056 0.00178 0.00087
Se22 -0.00012 -0.00049 -0.00329
Se23 0.00075 0.00059 0.00026
Se24 -0.00041 -0.00137 -0.00130
Se25 0.00046 -0.00050 -0.00229
Se26 -0.00174 -0.00026 0.00150
Se27 0.00094 0.00021 -0.00056
Se28 0.00050 -0.00080 -0.00165
Se29 -0.00153 0.00008 0.00116
Se30 0.00497 0.00912 -0.00254
Se31 -0.00027 0.00037 -0.00182
Se32 0.00160 -0.00092 -0.00193
Se33 -0.00065 -0.00037 -0.00093
Se34 -0.00052 -0.00183 -0.00064
Se35 0.00002 0.00039 -0.00213
Se36 -0.00040 0.00015 -0.00133
Sn1 0.00054 -0.00471 -0.00851
Sn2 -0.00099 0.00053 0.00406
Sn3 0.00214 -0.00070 0.00301
Sn4 0.00011 -0.00030 0.00233
Sn5 0.00096 0.00025 0.00197
Sn6 0.00832 0.00533 0.00473
Sn7 -0.00162 -0.00285 0.00140
Sn8 0.00079 0.00245 -0.00207

O2 moved by -0.00008 0.00000 0.01500
O1 -0.01877 -0.04334 0.02175
O2 -0.09215 0.33578 -0.46983
O3 0.01915 -0.01549 -0.00581
O4 0.02718 0.00876 0.04895
Si1 0.00138 0.00045 -0.00181
Si2 0.00088 0.00051 -0.00270
Si3 0.01732 0.01557 0.00688
Si4 -0.00030 0.00029 -0.00240
Si5 -0.02256 -0.16241 0.21173
Si6 0.00128 -0.00128 -0.00114
Si7 -0.00976 0.00647 0.00221
Si8 -0.00087 -0.00076 0.00032
Si9 0.00065 0.00033 -0.00294
Si10 0.08277 -0.10073 0.17221
Si11 0.00107 0.00040 -0.00222
Si12 0.00197 -0.01787 -0.01824
Se1 -0.00003 0.00027 0.00219
Se2 0.00637 -0.01257 0.00320
Se3 0.00009 -0.00029 0.00076
Se4 -0.00139 -0.00018 0.00034
Se5 0.00203 0.00145 0.00215
Se6 -0.00223 0.00224 0.00269
Se7 0.00076 0.00054 0.00036
Se8 -0.00056 -0.00094 0.00124
Se9 -0.00083 0.00025 0.00039
Se10 -0.00068 -0.00419 -0.00437
Se11 -0.00082 -0.00083 0.00281
Se12 0.00031 -0.00002 0.00156
Se13 -0.00081 0.00025 -0.00111
Se14 -0.00077 -0.00483 0.02373
Se15 -0.00222 -0.00172 0.00170
Se16 -0.00004 0.00042 0.00160
Se17 -0.00238 0.00023 -0.00120
Se18 0.00037 0.00021 0.00076
Se19 0.00322 0.00053 -0.00116
Se20 -0.00050 0.00026 -0.00024
Se21 0.00073 -0.00259 -0.00271
Se22 0.00046 -0.00084 0.00442
Se23 -0.00001 0.00042 0.00134
Se24 -0.00040 0.00152 0.00002
Se25 0.00116 -0.00021 -0.00069
Se26 -0.00016 -0.00099 -0.00061
Se27 0.00010 -0.00012 0.00165
Se28 0.00048 0.00031 0.00121
Se29 0.00014 -0.00007 -0.00156
Se30 -0.00472 -0.00862 0.00375
Se31 0.00018 -0.00052 -0.00097
Se32 0.00068 0.00035 0.00162
Se33 0.00061 -0.00074 0.00246
Se34 0.00246 0.00237 0.00153
Se35 -0.00021 0.00014 -0.00055
Se36 -0.00040 -0.00095 0.00186
Sn1 -0.00166 0.00578 0.01035
Sn2 0.00083 -0.00085 -0.00368
Sn3 -0.00231 0.00122 -0.00276
Sn4 -0.00059 0.00047 -0.00173
Sn5 -0.00040 -0.00015 -0.00270
Sn6 -0.00827 -0.00498 -0.00515
Sn7 0.00182 0.00260 -0.00180
Sn8 0.00033 -0.00133 0.00039

Si1 moved by 0.00000 -0.01500 0.00000
O1 0.00034 0.00124 -0.00027
O2 -0.00142 -0.00107 -0.00015
O3 -0.00011 0.00101 0.00021
O4 0.00160 -0.00089 -0.00001
Si1 0.00468 0.18760 -0.00430
Si2 -0.00020 -0.00126 0.00228
Si3 -0.00144 -0.00035 0.00046
Si4 0.00959 -0.01153 -0.01210
Si5 0.00091 0.00046 -0.00108
Si6 0.00061 -0.00174 -0.00406
Si7 0.00119 -0.00004 0.00014
Si8 -0.00018 0.00026 0.00174
Si9 0.00414 -0.00180 0.00007
Si10 -0.00011 0.00015 0.00010
Si11 -0.00415 -0.00289 0.00055
Si12 -0.00130 -0.00017 0.00088
Se1 -0.04477 -0.03688 -0.02942
Se2 -0.00081 0.00015 -0.00058
Se3 0.02660 -0.03461 -0.04180
Se4 -0.00090 -0.00029 0.00110
Se5 -0.00021 -0.00027 0.00133
Se6 0.00039 -0.00018 -0.00069
Se7 0.00027 -0.00002 -0.00057
Se8 -0.03369 -0.04147 0.04442
Se9 0.04554 -0.04127 0.03134
Se10 0.00100 -0.00065 -0.00061
Se11 -0.00032 0.00071 -0.00096
Se12 0.00237 0.00148 0.00077
Se13 0.00034 0.00069 -0.00149
Se14 -0.00004 -0.00086 -0.00008
Se15 -0.00059 -0.00045 0.00010
Se16 0.00138 0.00293 0.00152
Se17 -0.00077 0.00048 -0.00110
Se18 -0.00007 0.00058 0.00249
Se19 0.00044 0.00043 0.00098
Se20 0.00083 0.00037 -0.00255
Se21 0.00080 -0.00056 -0.00131
Se22 0.00116 -0.00037 0.00141
Se23 0.00086 0.00032 -0.00010
Se24 -0.00119 0.00003 0.00039
Se25 -0.00081 -0.00042 -0.00220
Se26 -0.00106 -0.00077 0.00068
Se27 -0.00180 -0.00028 0.00326
Se28 -0.00096 0.00245 -0.00035
Se29 -0.00070 0.00007 -0.00005
Se30 0.00015 0.00020 0.00084
Se31 -0.00104 0.00211 -0.00215
Se32 0.00204 -0.00015 -0.00031
Se33 -0.00113 -0.00058 0.00090
Se34 0.00069 0.00014 0.00066
Se35 -0.00286 0.00160 -0.00180
Se36 0.00002 0.00338 -0.00031
Sn1 -0.00046 0.00059 0.00087
Sn2 0.00029 0.00040 0.00177
Sn3 -0.00727 -0.00935 -0.00713
Sn4 0.00960 -0.01090 0.00868
Sn5 -0.00762 -0.00885 0.01024
Sn6 -0.00051 0.00014 -0.00172
Sn7 -0.00097 -0.00014 -0.00018
Sn8 0.00163 0.00109 -0.00072

Si1 moved by 0.00000 0.01500 0.00000
O1 0.00003 0.00099 -0.00010
O2 -0.00151 -0.00101 0.00023
O3 -0.00028 0.00127 0.00015
O4 0.00132 -0.00122 -0.00018
Si1 -0.00479 -0.18691 0.00537
Si2 0.00058 0.00168 -0.00445
Si3 -0.00085 0.00004 -0.00036
Si4 -0.00945 0.01180 0.01206
Si5 0.00083 -0.00034 -0.00131
Si6 0.00013 0.00209 0.00372
Si7 0.00111 -0.00038 0.00002
Si8 -0.00020 0.00038 0.00038
Si9 -0.00482 0.00231 -0.00067
Si10 0.00018 0.00034 -0.00004
Si11 0.00344 0.00334 -0.00030
Si12 -0.00049 0.00036 0.00168
Se1 0.04361 0.03716 0.03139
Se2 -0.00089 0.00031 -0.00049
Se3 -0.02726 0.03348 0.04162
Se4 -0.00138 -0.00054 -0.00086
Se5 0.00026 0.00008 0.00147
Se6 -0.00058 0.00054 -0.00067
Se7 0.00057 0.00015 0.00106
Se8 0.03351 0.04141 -0.04590
Se9 -0.04481 0.04095 -0.03146
Se10 0.00096 -0.00066 -0.00059
Se11 -0.00137 -0.00140 0.00392
Se12 -0.00163 -0.00132 0.00071
Se13 -0.00100 0.00035 -0.00003
Se14 0.00005 -0.00034 -0.00091
Se15 -0.00073 -0.00040 0.00166
Se16 -0.00087 -0.00259 0.00022
Se17 -0.00030 0.00045 -0.00091
Se18 0.00090 -0.00118 -0.00302
Se19 0.00070 0.00058 0.00104
Se20 -0.00123 0.00005 0.00083
Se21 0.00048 -0.00026 -0.00051
Se22 -0.00082 -0.00096 -0.00026
Se23 -0.00012 0.00069 0.00169
Se24 0.00039 0.00011 -0.00167
Se25 0.00243 -0.00030 -0.00076
Se26 -0.00087 -0.00045 0.00019
Se27 0.00282 0.00039 -0.00218
Se28 0.00189 -0.00299 -0.00010
Se29 -0.00072 -0.00005 -0.00035
Se30 0.00006 0.00018 0.00063
Se31 0.00095 -0.00222 -0.00060
Se32 0.00024 -0.00042 -0.00001
Se33 0.00110 -0.00054 0.00063
Se34 0.00125 0.00044 0.00022
Se35 0.00266 -0.00106 -0.00087
Se36 -0.00077 -0.00424 0.00083
Sn1 -0.00064 0.00047 0.00090
Sn2 -0.00043 -0.00072 -0.00140
Sn3 0.00702 0.00987 0.00746
Sn4 -0.01003 0.01110 -0.00819
Sn5 0.00809 0.00894 -0.01101
Sn6 0.00063 0.00028 0.00132
Sn7 0.00117 -0.00011 -0.00032
Sn8 -0.00049 0.00001 -0.00093

Si1 moved by -0.01339 0.00675 0.00000
O1 0.00016 0.00097 -0.00056
O2 -0.00157 -0.00058 -0.00079
O3 -0.00009 0.00126 -0.00045
O4 0.00108 -0.00147 -0.00101
Si1 0.22759 -0.07730 -0.00485
Si2 -0.00453 0.00106 -0.00286
Si3 -0.00130 0.00021 0.00049
Si4 -0.01899 0.01719 0.02137
Si5 0.00069 -0.00013 -0.00049
Si6 -0.00489 0.00125 0.00153
Si7 0.00009 -0.00019 0.00193
Si8 0.00012 0.00024 0.00177
Si9 -0.00438 -0.00282 -0.00175
Si10 0.00040 0.00022 0.00132
Si11 -0.00074 0.00579 -0.00178
Si12 -0.00015 0.00022 0.00262
Se1 -0.05369 -0.02064 -0.03334
Se2 -0.00078 0.00013 -0.00082
Se3 -0.05639 0.03485 0.06081
Se4 -0.00064 -0.00007 -0.00093
Se5 0.00004 -0.00025 0.00122
Se6 -0.00048 0.00067 -0.00069
Se7 0.00112 -0.00040 0.00019
Se8 -0.03319 -0.00677 0.02161
Se9 -0.08329 0.05331 -0.05683
Se10 0.00098 -0.00091 -0.00105
Se11 0.00234 0.00137 0.00037
Se12 -0.00202 -0.00230 0.00031
Se13 -0.00036 0.00085 -0.00129
Se14 0.00011 -0.00064 -0.00072
Se15 -0.00048 -0.00056 0.00106
Se16 -0.00051 0.00161 -0.00165
Se17 -0.00020 0.00027 -0.00118
Se18 0.00394 -0.00302 -0.00378
Se19 0.00080 0.00057 0.00063
Se20 0.00208 -0.00093 -0.00118
Se21 0.00076 -0.00062 -0.00218
Se22 -0.00156 -0.00090 -0.00042
Se23 0.00059 0.00143 0.00157
Se24 0.00024 -0.00118 -0.00073
Se25 -0.00015 -0.00039 -0.00165
Se26 -0.00085 -0.00036 -0.00102
Se27 0.00490 0.00122 -0.00309
Se28 0.00250 0.00137 0.00139
Se29 -0.00095 0.00018 -0.00076
Se30 0.00011 0.00035 0.00049
Se31 0.00054 -0.00362 -0.00340
Se32 0.00238 -0.00096 0.00099
Se33 0.00200 0.00035 0.00140
Se34 0.00124 0.00072 -0.00029
Se35 -0.00025 0.00119 -0.00150
Se36 0.00216 -0.00562 0.00197
Sn1 -0.00027 0.00053 0.00192
Sn2 -0.00143 -0.00112 -0.00090
Sn3 0.01562 0.00760 0.00174
Sn4 0.00937 0.00330 -0.00535
Sn5 -0.00968 -0.00690 0.00873
Sn6 -0.00067 0.00096 0.00026
Sn7 0.00061 -0.00103 0.00117
Sn8 -0.00010 0.00043 0.00043

Si1 moved by 0.01339 -0.00675 0.00000
O1 0.00021 0.00126 0.00019
O2 -0.00136 -0.00149 0.00087
O3 -0.00029 0.00102 0.00081
O4 0.00184 -0.00063 0.00082
Si1 -0.23118 0.08292 -0.00012
Si2 0.00490 -0.00063 0.00067
Si3 -0.00100 -0.00051 -0.00039
Si4 0.01930 -0.01706 -0.02148
Si5 0.00104 0.00025 -0.00190
Si6 0.00565 -0.00090 -0.00186
Si7 0.00220 -0.00024 -0.00176
Si8 -0.00050 0.00040 0.00036
Si9 0.00372 0.00333 0.00115
Si10 -0.00033 0.00028 -0.00125
Si11 0.00003 -0.00535 0.00205
Si12 -0.00164 -0.00004 -0.00004
Se1 0.05305 0.01986 0.03524
Se2 -0.00092 0.00033 -0.00026
Se3 0.05576 -0.03524 -0.05976
Se4 -0.00165 -0.00076 0.00117
Se5 0.00000 0.00006 0.00158
Se6 0.00028 -0.00031 -0.00067
Se7 -0.00028 0.00053 0.00029
Se8 0.03156 0.00598 -0.02076
Se9 0.08816 -0.05734 0.05939
Se10 0.00098 -0.00041 -0.00015
Se11 -0.00401 -0.00203 0.00258
Se12 0.00274 0.00244 0.00114
Se13 -0.00029 0.00019 -0.00024
Se14 -0.00010 -0.00057 -0.00026
Se15 -0.00085 -0.00030 0.00071
Se16 0.00104 -0.00129 0.00341
Se17 -0.00086 0.00065 -0.00083
Se18 -0.00316 0.00247 0.00329
Se19 0.00034 0.00044 0.00139
Se20 -0.00250 0.00134 -0.00054
Se21 0.00052 -0.00021 0.00035
Se22 0.00190 -0.00044 0.00155
Se23 0.00016 -0.00042 0.00002
Se24 -0.00105 0.00132 -0.00055
Se25 0.00176 -0.00031 -0.00133
Se26 -0.00107 -0.00086 0.00189
Se27 -0.00389 -0.00112 0.00419
Se28 -0.00159 -0.00191 -0.00183
Se29 -0.00046 -0.00016 0.00035
Se30 0.00010 0.00004 0.00097
Se31 -0.00062 0.00348 0.00064
Se32 -0.00011 0.00040 -0.00131
Se33 -0.00205 -0.00148 0.00013
Se34 0.00071 -0.00014 0.00117
Se35 0.00005 -0.00065 -0.00116
Se36 -0.00288 0.00473 -0.00148
Sn1 -0.00083 0.00053 -0.00016
Sn2 0.00128 0.00079 0.00126
Sn3 -0.01579 -0.00701 -0.00150
Sn4 -0.00980 -0.00316 0.00591
Sn5 0.01021 0.00702 -0.00950
Sn6 0.00079 -0.00054 -0.00067
Sn7 -0.00041 0.00079 -0.00167
Sn8 0.00124 0.00068 -0.00208

Si1 moved by 0.00008 0.00000 -0.01500
O1 0.00017 0.00138 0.00078
O2 -0.00123 -0.00205 0.00221
O3 -0.00055 0.00109 0.00140
O4 0.00183 0.00005 0.00255
Si1 -0.00602 -0.00742 0.25900
Si2 0.00028 -0.00331 0.00039
Si3 -0.00044 -0.00081 -0.00146
Si4 0.00138 0.00124 0.01898
Si5 0.00135 0.00016 -0.00299
Si6 0.00037 0.00346 0.00075
Si7 0.00302 -0.00007 -0.00298
Si8 0.00086 -0.00042 -0.00210
Si9 -0.00176 -0.00010 -0.00387
Si10 -0.00070 0.00008 -0.00314
Si11 -0.00202 -0.00004 -0.00374
Si12 -0.00050 0.00073 -0.00208
Se1 -0.04629 -0.02458 -0.05077
Se2 -0.00097 0.00052 0.00006
Se3 0.05095 -0.03719 -0.08277
Se4 -0.00147 -0.00103 0.00033
Se5 0.00010 0.00045 0.00226
Se6 0.00011 -0.00035 -0.00007
Se7 0.00017 0.00071 0.00066
Se8 0.05379 0.04468 -0.07973
Se9 -0.04075 0.02455 -0.04935
Se10 0.00107 -0.00012 0.00043
Se11 -0.00034 0.00132 -0.00159
Se12 0.00341 0.00322 0.00352
Se13 -0.00116 0.00030 0.00002
Se14 -0.00001 -0.00011 -0.00002
Se15 -0.00071 -0.00075 0.00117
Se16 -0.00016 -0.00308 0.00151
Se17 -0.00116 0.00071 -0.00035
Se18 0.00091 -0.00231 -0.00338
Se19 0.00020 0.00044 0.00189
Se20 0.00082 -0.00038 -0.00259
Se21 0.00029 0.00014 0.00124
Se22 0.00182 -0.00071 0.00340
Se23 -0.00058 0.00070 0.00194
Se24 -0.00133 -0.00031 0.00079
Se25 0.00288 0.00024 0.00112
Se26 -0.00108 -0.00125 0.00240
Se27 0.00194 0.00090 -0.00208
Se28 0.00395 0.00159 -0.00144
Se29 -0.00077 -0.00056 0.00117
Se30 -0.00013 -0.00011 0.00140
Se31 -0.00070 0.00365 -0.00028
Se32 0.00071 0.00010 -0.00076
Se33 -0.00051 -0.00085 0.00076
Se34 0.00052 -0.00037 0.00091
Se35 0.00300 -0.00240 0.00120
Se36 0.00440 -0.00331 -0.00118
Sn1 -0.00129 0.00039 -0.00129
Sn2 0.00036 0.00154 -0.00095
Sn3 -0.01660 -0.01344 -0.01229
Sn4 -0.01638 0.01258 -0.01090
Sn5 0.00274 0.00031 0.01716
Sn6 0.00060 -0.00110 -0.00160
Sn7 0.00058 0.00006 -0.00256
Sn8 0.00100 0.00122 -0.00310

Si1 moved by -0.00008 0.00000 0.01500
O1 0.00020 0.00086 -0.00116
O2 -0.00170 -0.00003 -0.00213
O3 0.00016 0.00120 -0.00104
O4 0.00109 -0.00216 -0.00274
Si1 0.00721 0.00228 -0.25920
Si2 0.00009 0.00373 -0.00258
Si3 -0.00186 0.00050 0.00156
Si4 -0.00138 -0.00091 -0.01909
Si5 0.00038 -0.00003 0.00060
Si6 0.00038 -0.00310 -0.00106
Si7 -0.00073 -0.00036 0.00314
Si8 -0.00125 0.00106 0.00422
Si9 0.00109 0.00059 0.00325
Si10 0.00077 0.00042 0.00321
Si11 0.00129 0.00049 0.00403
Si12 -0.00129 -0.00054 0.00464
Se1 0.04561 0.02460 0.05347
Se2 -0.00074 -0.00006 -0.00114
Se3 -0.05386 0.03912 0.08589
Se4 -0.00082 0.00020 -0.00009
Se5 -0.00005 -0.00063 0.00053
Se6 -0.00031 0.00070 -0.00128
Se7 0.00066 -0.00058 -0.00018
Se8 -0.05232 -0.04205 0.07647
Se9 0.04034 -0.02471 0.04826
Se10 0.00089 -0.00119 -0.00164
Se11 -0.00134 -0.00200 0.00455
Se12 -0.00272 -0.00311 -0.00211
Se13 0.00049 0.00074 -0.00154
Se14 0.00002 -0.00110 -0.00097
Se15 -0.00061 -0.00010 0.00059
Se16 0.00067 0.00342 0.00022
Se17 0.00009 0.00021 -0.00165
Se18 -0.00009 0.00172 0.00285
Se19 0.00093 0.00057 0.00012
Se20 -0.00122 0.00080 0.00086
Se21 0.00099 -0.00097 -0.00307
Se22 -0.00147 -0.00062 -0.00225
Se23 0.00131 0.00031 -0.00034
Se24 0.00053 0.00045 -0.00209
Se25 -0.00126 -0.00096 -0.00410
Se26 -0.00085 0.00003 -0.00153
Se27 -0.00091 -0.00081 0.00317
Se28 -0.00300 -0.00210 0.00099
Se29 -0.00064 0.00057 -0.00157
Se30 0.00034 0.00050 0.00006
Se31 0.00061 -0.00375 -0.00246
Se32 0.00156 -0.00067 0.00044
Se33 0.00048 -0.00027 0.00078
Se34 0.00143 0.00095 -0.00003
Se35 -0.00316 0.00290 -0.00383
Se36 -0.00518 0.00248 0.00171
Sn1 0.00019 0.00068 0.00306
Sn2 -0.00050 -0.00185 0.00132
Sn3 0.01640 0.01403 0.01268
Sn4 0.01591 -0.01233 0.01137
Sn5 -0.00218 -0.00023 -0.01790
Sn6 -0.00048 0.00152 0.00120
Sn7 -0.00037 -0.00031 0.00206
Sn8 0.00013 -0.00013 0.00144

Si2 moved by 0.00000 -0.01500 0.00000
O1 -0.00036 0.00191 -0.00064
O2 -0.00177 -0.00117 -0.00025
O3 0.00003 0.00050 0.00004
O4 0.00162 -0.00078 -0.00118
Si1 0.00055 -0.00123 -0.00318
Si2 -0.00474 0.20159 0.00233
Si3 -0.00084 -0.00272 0.00357
Si4 -0.00041 0.00068 -0.00162
Si5 0.00096 0.00018 -0.00114
Si6 0.00047 0.00037 -0.00019
Si7 0.00115 0.00037 -0.00049
Si8 -0.00061 0.00054 0.00118
Si9 -0.00021 0.00018 0.00043
Si10 0.00145 0.00118 0.00146
Si11 0.00400 -0.00219 -0.00008
Si12 -0.00520 -0.00154 0.00153
Se1 0.00105 0.00285 0.00177
Se2 -0.00075 0.00017 -0.00067
Se3 -0.00078 0.00073 0.00217
Se4 -0.00110 -0.00040 -0.00001
Se5 -0.00004 -0.00035 0.00140
Se6 0.00137 -0.00085 -0.00290
Se7 0.03673 -0.04711 -0.04796
Se8 -0.00023 -0.00021 0.00092
Se9 -0.00114 0.00009 0.00040
Se10 0.00081 -0.00014 -0.00105
Se11 -0.03087 -0.03720 0.04307
Se12 -0.00101 0.00010 0.00258
Se13 -0.00020 0.00046 -0.00089
Se14 -0.00006 -0.00066 -0.00050
Se15 0.00048 0.00123 -0.00222
Se16 0.00036 0.00015 0.00099
Se17 -0.00138 0.00383 -0.00043
Se18 0.00036 -0.00051 0.00028
Se19 0.00056 0.00032 0.00323
Se20 -0.00291 0.00189 -0.00129
Se21 0.00054 -0.00027 -0.00088
Se22 0.00164 0.00220 -0.00003
Se23 -0.04740 -0.04343 -0.03249
Se24 -0.00054 0.00008 -0.00062
Se25 0.00103 -0.00056 -0.00193
Se26 0.00102 -0.00196 0.00131
Se27 0.00020 -0.00027 0.00051
Se28 -0.00099 -0.00019 -0.00117
Se29 -0.00058 0.00018 -0.00015
Se30 0.00009 0.00048 0.00054
Se31 0.04725 -0.04129 0.03343
Se32 -0.00008 0.00307 0.00018
Se33 -0.00005 -0.00046 0.00081
Se34 0.00427 0.00186 0.00155
Se35 0.00056 0.00054 -0.00210
Se36 -0.00129 -0.00042 0.00070
Sn1 -0.00031 -0.00005 0.00074
Sn2 -0.00862 -0.01110 0.01168
Sn3 0.00833 -0.01026 -0.01016
Sn4 -0.00130 0.00005 0.00052
Sn5 0.00892 -0.01035 0.00766
Sn6 0.00036 0.00037 -0.00033
Sn7 0.00006 -0.00038 -0.00010
Sn8 -0.01047 -0.01011 -0.01029

Si2 moved by 0.00000 0.01500 0.00000
O1 0.00073 0.00033 0.00028
O2 -0.00116 -0.00091 0.00034
O3 -0.00043 0.00179 0.00033
O4 0.00130 -0.00134 0.00100
Si1 0.00014 0.00171 0.00386
Si2 0.00571 -0.20115 -0.00528
Si3 -0.00144 0.00237 -0.00346
Si4 0.00043 -0.00036 0.00148
Si5 0.00078 -0.00005 -0.00126
Si6 0.00028 0.00001 -0.00010
Si7 0.00115 -0.00081 0.00066
Si8 0.00022 0.00010 0.00095
Si9 -0.00045 0.00030 -0.00105
Si10 -0.00138 -0.00069 -0.00142
Si11 -0.00475 0.00264 0.00039
Si12 0.00340 0.00176 0.00101
Se1 -0.00071 -0.00228 0.00089
Se2 -0.00096 0.00029 -0.00040
Se3 0.00068 -0.00201 -0.00363
Se4 -0.00119 -0.00043 0.00025
Se5 0.00008 0.00016 0.00139
Se6 -0.00154 0.00121 0.00154
Se7 -0.03711 0.04826 0.05071
Se8 -0.00094 -0.00036 -0.00057
Se9 0.00000 0.00019 -0.00136
Se10 0.00115 -0.00117 -0.00015
Se11 0.02997 0.03691 -0.04166
Se12 0.00172 0.00005 -0.00111
Se13 -0.00046 0.00058 -0.00063
Se14 0.00006 -0.00055 -0.00049
Se15 -0.00180 -0.00208 0.00398
Se16 0.00016 0.00013 0.00079
Se17 0.00031 -0.00286 -0.00152
Se18 0.00047 -0.00009 -0.00081
Se19 0.00057 0.00070 -0.00123
Se20 0.00250 -0.00147 -0.00044
Se21 0.00074 -0.00056 -0.00095
Se22 -0.00124 -0.00358 0.00118
Se23 0.04610 0.04364 0.03311
Se24 -0.00027 0.00005 -0.00067
Se25 0.00060 -0.00014 -0.00105
Se26 -0.00295 0.00072 -0.00048
Se27 0.00085 0.00037 0.00057
Se28 0.00197 -0.00031 0.00074
Se29 -0.00082 -0.00016 -0.00026
Se30 0.00011 -0.00009 0.00093
Se31 -0.04547 0.04052 -0.03518
Se32 0.00230 -0.00369 -0.00050
Se33 0.00001 -0.00065 0.00073
Se34 -0.00231 -0.00128 -0.00067
Se35 -0.00076 0.00000 -0.00056
Se36 0.00049 -0.00037 -0.00017
Sn1 -0.00080 0.00110 0.00104
Sn2 0.00840 0.01073 -0.01136
Sn3 -0.00842 0.01074 0.01045
Sn4 0.00082 0.00012 0.00008
Sn5 -0.00831 0.01048 -0.00848
Sn6 -0.00023 0.00005 -0.00008
Sn7 0.00014 0.00014 -0.00039
Sn8 0.01156 0.01128 0.00872

Si2 moved by -0.01339 0.00675 0.00000
O1 0.00215 0.00152 -0.00006
O2 -0.00106 -0.00069 -0.00044
O3 -0.00012 0.00153 0.00015
O4 0.00265 -0.00270 0.00101
Si1 -0.00462 0.00056 0.00198
Si2 0.22332 -0.09324 -0.00864
Si3 -0.00594 0.00196 -0.00044
Si4 -0.00071 0.00090 0.00035
Si5 0.00084 0.00004 -0.00014
Si6 0.00006 0.00003 0.00041
Si7 0.00122 -0.00063 0.00057
Si8 -0.00037 0.00059 0.00220
Si9 -0.00007 0.00026 0.00031
Si10 -0.00199 -0.00073 -0.00083
Si11 -0.00371 -0.00231 -0.00121
Si12 -0.00072 0.00520 -0.00066
Se1 -0.00052 0.00158 -0.00148
Se2 -0.00125 0.00019 -0.00047
Se3 0.00349 -0.00302 -0.00404
Se4 -0.00107 -0.00022 -0.00028
Se5 0.00014 0.00020 0.00080
Se6 0.00232 -0.00136 -0.00096
Se7 -0.06290 0.05048 0.06145
Se8 -0.00014 0.00014 -0.00057
Se9 -0.00017 -0.00071 -0.00046
Se10 0.00127 -0.00194 -0.00099
Se11 -0.03368 -0.00606 0.02276
Se12 0.00348 0.00110 -0.00107
Se13 -0.00026 0.00045 -0.00103
Se14 -0.00005 -0.00059 -0.00084
Se15 0.00201 -0.00043 0.00089
Se16 0.00032 0.00028 0.00075
Se17 -0.00030 -0.00339 -0.00485
Se18 0.00062 -0.00033 -0.00050
Se19 0.00073 0.00019 -0.00203
Se20 -0.00073 0.00138 -0.00124
Se21 0.00049 -0.00054 -0.00133
Se22 0.00122 -0.00447 0.00279
Se23 -0.04335 -0.01971 -0.02660
Se24 -0.00023 0.00007 -0.00103
Se25 0.00076 -0.00045 -0.00243
Se26 -0.00340 0.00040 -0.00022
Se27 0.00056 -0.00015 0.00054
Se28 -0.00049 -0.00027 -0.00027
Se29 -0.00088 -0.00026 -0.00078
Se30 0.00028 0.00030 0.00032
Se31 -0.08383 0.05589 -0.05860
Se32 0.00307 0.00073 0.00154
Se33 -0.00020 -0.00044 0.00025
Se34 -0.00240 -0.00267 -0.00030
Se35 -0.00004 0.00041 -0.00184
Se36 0.00142 -0.00014 0.00083
Sn1 0.00013 0.00212 0.00181
Sn2 -0.01017 -0.00458 0.00698
Sn3 -0.01736 0.01518 0.01644
Sn4 0.00012 -0.00064 0.00138
Sn5 0.01019 0.00235 -0.00556
Sn6 0.00010 -0.00026 0.00082
Sn7 0.00030 -0.00022 0.00073
Sn8 0.01948 0.00714 0.00415

Si2 moved by 0.01339 -0.00675 0.00000
O1 -0.00177 0.00073 -0.00030
O2 -0.00187 -0.00139 0.00053
O3 -0.00028 0.00077 0.00021
O4 0.00028 0.00059 -0.00118
Si1 0.00534 -0.00007 -0.00131
Si2 -0.22724 0.09748 -0.00042
Si3 0.00364 -0.00230 0.00052
Si4 0.00075 -0.00058 -0.00049
Si5 0.00090 0.00009 -0.00225
Si6 0.00068 0.00035 -0.00070
Si7 0.00107 0.00018 -0.00038
Si8 -0.00003 0.00005 -0.00007
Si9 -0.00059 0.00022 -0.00092
Si10 0.00206 0.00122 0.00086
Si11 0.00298 0.00276 0.00151
Si12 -0.00106 -0.00498 0.00323
Se1 0.00087 -0.00101 0.00415
Se2 -0.00046 0.00027 -0.00061
Se3 -0.00364 0.00177 0.00261
Se4 -0.00122 -0.00062 0.00051
Se5 -0.00009 -0.00038 0.00199
Se6 -0.00252 0.00171 -0.00039
Se7 0.06289 -0.04858 -0.05805
Se8 -0.00104 -0.00071 0.00092
Se9 -0.00098 0.00099 -0.00050
Se10 0.00070 0.00062 -0.00021
Se11 0.03154 0.00523 -0.01932
Se12 -0.00277 -0.00095 0.00254
Se13 -0.00040 0.00058 -0.00050
Se14 0.00005 -0.00062 -0.00015
Se15 -0.00333 -0.00043 0.00088
Se16 0.00020 0.00000 0.00102
Se17 -0.00076 0.00432 0.00288
Se18 0.00021 -0.00027 -0.00004
Se19 0.00042 0.00083 0.00401
Se20 0.00031 -0.00096 -0.00048
Se21 0.00079 -0.00029 -0.00051
Se22 -0.00083 0.00310 -0.00165
Se23 0.04367 0.01973 0.02780
Se24 -0.00058 0.00006 -0.00025
Se25 0.00086 -0.00026 -0.00056
Se26 0.00146 -0.00163 0.00103
Se27 0.00049 0.00025 0.00054
Se28 0.00145 -0.00022 -0.00018
Se29 -0.00052 0.00028 0.00037
Se30 -0.00008 0.00008 0.00114
Se31 0.08958 -0.06036 0.05984
Se32 -0.00086 -0.00135 -0.00185
Se33 0.00016 -0.00066 0.00128
Se34 0.00434 0.00326 0.00116
Se35 -0.00015 0.00012 -0.00083
Se36 -0.00222 -0.00066 -0.00030
Sn1 -0.00124 -0.00106 -0.00004
Sn2 0.01001 0.00428 -0.00669
Sn3 0.01740 -0.01482 -0.01622
Sn4 -0.00061 0.00082 -0.00077
Sn5 -0.00958 -0.00229 0.00481
Sn6 0.00003 0.00067 -0.00122
Sn7 -0.00009 -0.00002 -0.00122
Sn8 -0.01832 -0.00595 -0.00578

Si2 moved by 0.00008 0.00000 -0.01500
O1 -0.00019 0.00191 0.00066
O2 -0.00135 -0.00217 0.00165
O3 0.00012 0.00018 0.00116
O4 0.00166 -0.00115 0.00065
Si1 0.00010 0.00361 0.00183
Si2 -0.00434 0.00132 0.24967
Si3 -0.00137 -0.00396 0.00107
Si4 0.00046 -0.00190 -0.00105
Si5 0.00137 0.00015 -0.00281
Si6 0.00101 0.00019 -0.00138
Si7 0.00252 0.00075 -0.00348
Si8 0.00114 0.00020 -0.00122
Si9 0.00080 -0.00044 -0.00347
Si10 0.00015 0.00188 -0.00163
Si11 -0.00175 -0.00005 -0.00371
Si12 -0.00342 0.00121 -0.00205
Se1 -0.00024 -0.00322 0.00213
Se2 -0.00101 0.00055 -0.00004
Se3 0.00066 -0.00291 -0.00388
Se4 -0.00110 -0.00080 0.00122
Se5 -0.00011 -0.00019 0.00245
Se6 0.00090 -0.00098 -0.00247
Se7 0.04647 -0.04603 -0.06945
Se8 -0.00092 -0.00088 0.00048
Se9 -0.00130 0.00030 0.00045
Se10 0.00090 0.00017 -0.00017
Se11 0.05234 0.04252 -0.07925
Se12 0.00114 0.00082 -0.00089
Se13 -0.00041 0.00047 -0.00007
Se14 0.00002 -0.00023 0.00047
Se15 -0.00044 0.00270 -0.00314
Se16 -0.00013 0.00001 0.00134
Se17 -0.00168 0.00306 -0.00037
Se18 0.00051 0.00029 0.00009
Se19 -0.00007 0.00088 0.00201
Se20 0.00285 -0.00229 0.00253
Se21 0.00050 0.00030 0.00073
Se22 0.00514 -0.00272 -0.00098
Se23 -0.03929 -0.02631 -0.04771
Se24 -0.00049 0.00001 0.00001
Se25 0.00061 0.00025 0.00042
Se26 0.00108 -0.00229 0.00344
Se27 0.00047 0.00076 0.00126
Se28 0.00251 0.00011 0.00267
Se29 -0.00086 -0.00057 0.00142
Se30 0.00012 0.00031 0.00120
Se31 -0.04317 0.02886 -0.05588
Se32 0.00586 0.00151 -0.00098
Se33 -0.00006 -0.00110 0.00214
Se34 0.00332 0.00144 0.00307
Se35 -0.00104 0.00003 -0.00063
Se36 -0.00108 -0.00027 -0.00022
Sn1 -0.00021 0.00005 -0.00155
Sn2 0.00046 -0.00086 0.01769
Sn3 0.00041 0.00113 0.01829
Sn4 0.00031 0.00014 -0.00189
Sn5 -0.01578 0.01281 -0.01259
Sn6 -0.00060 0.00054 -0.00228
Sn7 -0.00076 -0.00036 -0.00232
Sn8 -0.01277 -0.00976 -0.01465

Si2 moved by -0.00008 0.00000 0.01500
O1 0.00056 0.00033 -0.00102
O2 -0.00157 0.00008 -0.00156
O3 -0.00052 0.00211 -0.00079
O4 0.00126 -0.00097 -0.00083
Si1 0.00061 -0.00313 -0.00113
Si2 0.00398 -0.00634 -0.25127
Si3 -0.00092 0.00360 -0.00098
Si4 -0.00044 0.00223 0.00092
Si5 0.00037 -0.00002 0.00041
Si6 -0.00027 0.00020 0.00109
Si7 -0.00021 -0.00118 0.00364
Si8 -0.00153 0.00043 0.00335
Si9 -0.00146 0.00092 0.00284
Si10 -0.00008 -0.00138 0.00167
Si11 0.00101 0.00049 0.00398
Si12 0.00162 -0.00099 0.00462
Se1 0.00057 0.00380 0.00052
Se2 -0.00069 -0.00009 -0.00103
Se3 -0.00078 0.00164 0.00242
Se4 -0.00119 -0.00003 -0.00099
Se5 0.00015 0.00001 0.00035
Se6 -0.00108 0.00134 0.00112
Se7 -0.04792 0.04947 0.07301
Se8 -0.00026 0.00031 -0.00013
Se9 0.00017 -0.00002 -0.00142
Se10 0.00106 -0.00148 -0.00103
Se11 -0.05139 -0.04005 0.07834
Se12 -0.00043 -0.00066 0.00236
Se13 -0.00025 0.00057 -0.00146
Se14 -0.00002 -0.00097 -0.00146
Se15 -0.00087 -0.00357 0.00489
Se16 0.00065 0.00028 0.00043
Se17 0.00063 -0.00210 -0.00157
Se18 0.00032 -0.00088 -0.00063
Se19 0.00122 0.00012 0.00001
Se20 -0.00323 0.00267 -0.00420
Se21 0.00078 -0.00113 -0.00256
Se22 -0.00477 0.00136 0.00213
Se23 0.03933 0.02688 0.04944
Se24 -0.00032 0.00012 -0.00130
Se25 0.00101 -0.00095 -0.00340
Se26 -0.00301 0.00107 -0.00258
Se27 0.00058 -0.00067 -0.00017
Se28 -0.00153 -0.00060 -0.00312
Se29 -0.00055 0.00059 -0.00182
Se30 0.00008 0.00007 0.00026
Se31 0.04411 -0.02966 0.05312
Se32 -0.00362 -0.00212 0.00066
Se33 0.00003 -0.00001 -0.00060
Se34 -0.00138 -0.00088 -0.00220
Se35 0.00085 0.00051 -0.00203
Se36 0.00028 -0.00053 0.00076
Sn1 -0.00089 0.00100 0.00332
Sn2 -0.00061 0.00052 -0.01732
Sn3 -0.00058 -0.00064 -0.01805
Sn4 -0.00078 0.00003 0.00248
Sn5 0.01637 -0.01265 0.01172
Sn6 0.00072 -0.00013 0.00187
Sn7 0.00096 0.00012 0.00182
Sn8 0.01387 0.01096 0.01312

Si3 moved by 0.00000 -0.01500 0.00000
O1 -0.15412 -0.14692 -0.02634
O2 0.00121 0.01474 -0.01568
O3 0.01868 -0.00376 -0.00787
O4 0.00696 0.01140 0.00656
Si1 0.00066 0.00005 -0.00030
Si2 0.00127 -0.00235 -0.00490
Si3 0.12348 0.31449 0.01586
Si4 -0.00002 0.00012 -0.00055
Si5 0.00239 -0.00733 0.00846
Si6 0.00042 0.00116 -0.00070
Si7 -0.00931 0.00332 -0.00093
Si8 -0.00004 0.00091 0.00011
Si9 -0.00045 0.00041 -0.00045
Si10 -0.04798 -0.03855 0.01997
Si11 -0.00021 0.00016 0.00072
Si12 0.00299 -0.00756 -0.00328
Se1 0.00044 0.00034 0.00143
Se2 -0.00214 0.00388 -0.00078
Se3 -0.00007 -0.00065 0.00011
Se4 -0.00130 -0.00111 -0.00002
Se5 -0.00100 0.00031 0.00340
Se6 -0.00274 0.00225 0.00014
Se7 0.00004 0.00159 0.00266
Se8 -0.00059 -0.00028 0.00028
Se9 -0.00079 0.00023 -0.00029
Se10 0.04012 -0.05873 -0.05240
Se11 -0.00083 -0.00052 0.00293
Se12 -0.00016 -0.00034 0.00071
Se13 -0.00017 0.00022 -0.00073
Se14 -0.00075 -0.00024 -0.00174
Se15 -0.01616 -0.02718 0.03789
Se16 0.00029 0.00001 0.00118
Se17 0.03341 -0.03390 0.02582
Se18 0.00032 -0.00030 0.00034
Se19 0.00481 0.00207 0.00206
Se20 0.00092 0.00029 -0.00099
Se21 0.00174 -0.00054 -0.00141
Se22 -0.00054 -0.00086 0.00180
Se23 0.00119 0.00221 0.00158
Se24 -0.00030 -0.00008 -0.00082
Se25 0.00072 -0.00034 -0.00137
Se26 -0.00018 0.00232 0.00130
Se27 0.00048 -0.00014 0.00052
Se28 0.00083 -0.00061 -0.00059
Se29 0.00163 -0.00048 0.00063
Se30 0.00028 0.00065 -0.00089
Se31 -0.00046 -0.00002 -0.00062
Se32 -0.00024 0.00011 -0.00149
Se33 -0.00015 -0.00080 0.00126
Se34 -0.00019 0.00081 0.00280
Se35 -0.00002 0.00012 -0.00124
Se36 -0.00039 -0.00039 0.00036
Sn1 -0.01602 -0.01426 -0.00505
Sn2 0.00355 -0.01123 0.00620
Sn3 -0.00090 0.00170 -0.00220
Sn4 -0.00037 0.00011 0.00005
Sn5 -0.00143 0.00063 -0.00072
Sn6 0.00117 -0.00019 -0.00058
Sn7 0.00188 -0.00068 0.00185
Sn8 0.00811 -0.00633 -0.01405

Si3 moved by 0.00000 0.01500 0.00000
O1 0.14396 0.14409 0.02451
O2 -0.00408 -0.01682 0.01576
O3 -0.01916 0.00606 0.00830
O4 -0.00409 -0.01362 -0.00679
Si1 0.00005 0.00045 0.00101
Si2 -0.00093 0.00275 0.00265
Si3 -0.11494 -0.31164 -0.01719
Si4 0.00006 0.00019 0.00041
Si5 -0.00065 0.00742 -0.01081
Si6 0.00032 -0.00078 0.00040
Si7 0.01166 -0.00375 0.00109
Si8 -0.00035 -0.00027 0.00204
Si9 -0.00022 0.00007 -0.00016
Si10 0.04762 0.03915 -0.01998
Si11 -0.00053 0.00027 -0.00043
Si12 -0.00479 0.00778 0.00586
Se1 -0.00010 0.00019 0.00126
Se2 0.00044 -0.00336 -0.00028
Se3 -0.00003 -0.00062 -0.00158
Se4 -0.00099 0.00028 0.00025
Se5 0.00104 -0.00047 -0.00064
Se6 0.00254 -0.00188 -0.00149
Se7 0.00079 -0.00142 -0.00215
Se8 -0.00059 -0.00029 0.00006
Se9 -0.00036 0.00004 -0.00067
Se10 -0.03974 0.05949 0.05434
Se11 -0.00086 -0.00016 0.00004
Se12 0.00089 0.00048 0.00077
Se13 -0.00050 0.00082 -0.00080
Se14 0.00075 -0.00097 0.00075
Se15 0.01516 0.02637 -0.03700
Se16 0.00023 0.00027 0.00060
Se17 -0.03322 0.03451 -0.02722
Se18 0.00051 -0.00030 -0.00088
Se19 -0.00369 -0.00107 -0.00005
Se20 -0.00132 0.00013 -0.00072
Se21 -0.00046 -0.00030 -0.00041
Se22 0.00087 -0.00047 -0.00065
Se23 -0.00044 -0.00115 0.00000
Se24 -0.00051 0.00020 -0.00047
Se25 0.00091 -0.00037 -0.00162
Se26 -0.00171 -0.00359 -0.00045
Se27 0.00057 0.00023 0.00056
Se28 0.00016 0.00013 0.00014
Se29 -0.00303 0.00047 -0.00107
Se30 -0.00009 -0.00026 0.00234
Se31 0.00038 -0.00013 -0.00216
Se32 0.00251 -0.00068 0.00117
Se33 0.00011 -0.00031 0.00027
Se34 0.00213 -0.00024 -0.00192
Se35 -0.00017 0.00040 -0.00144
Se36 -0.00041 -0.00040 0.00017
Sn1 0.01492 0.01544 0.00692
Sn2 -0.00362 0.01087 -0.00592
Sn3 0.00072 -0.00118 0.00244
Sn4 -0.00011 0.00006 0.00055
Sn5 0.00198 -0.00054 -0.00001
Sn6 -0.00105 0.00059 0.00019
Sn7 -0.00167 0.00043 -0.00236
Sn8 -0.00687 0.00739 0.01245

Si3 moved by -0.01339 0.00675 0.00000
O1 -0.12886 -0.06882 -0.01762
O2 -0.00057 0.00896 -0.00933
O3 0.01115 -0.00267 -0.00198
O4 0.00880 0.00855 0.00659
Si1 -0.00007 0.00008 0.00128
Si2 -0.00496 0.00162 0.00036
Si3 0.31005 -0.03152 -0.02091
Si4 0.00065 0.00024 0.00124
Si5 -0.00349 -0.00233 0.00013
Si6 -0.00001 -0.00028 0.00109
Si7 -0.00309 0.00755 -0.00030
Si8 -0.00020 0.00005 0.00273
Si9 -0.00132 0.00013 0.00143
Si10 -0.03397 -0.02609 0.01192
Si11 -0.00014 0.00038 0.00137
Si12 -0.00484 -0.00566 -0.00495
Se1 0.00030 0.00038 0.00096
Se2 -0.00106 -0.00493 -0.00254
Se3 -0.00002 -0.00063 -0.00131
Se4 -0.00088 0.00021 -0.00019
Se5 0.00093 -0.00120 -0.00112
Se6 -0.00066 0.00138 -0.00072
Se7 0.00366 -0.00240 -0.00340
Se8 -0.00062 -0.00004 -0.00041
Se9 -0.00047 0.00007 -0.00097
Se10 -0.05927 0.05177 0.05659
Se11 -0.00017 0.00019 0.00019
Se12 0.00047 -0.00015 0.00074
Se13 -0.00042 0.00095 -0.00102
Se14 0.00073 -0.00114 -0.00186
Se15 -0.03338 0.00075 0.02554
Se16 0.00033 0.00024 0.00027
Se17 -0.07586 0.04962 -0.04962
Se18 0.00036 -0.00053 -0.00121
Se19 -0.00171 -0.00135 -0.00030
Se20 -0.00014 -0.00001 -0.00161
Se21 0.00189 -0.00153 -0.00078
Se22 0.00211 0.00013 0.00127
Se23 -0.00005 0.00187 -0.00115
Se24 -0.00052 -0.00003 -0.00077
Se25 0.00072 -0.00064 -0.00225
Se26 0.00141 -0.00565 0.00105
Se27 0.00064 0.00012 -0.00001
Se28 0.00057 -0.00043 -0.00142
Se29 -0.00348 0.00052 -0.00087
Se30 0.00085 0.00245 0.00095
Se31 0.00084 -0.00057 -0.00163
Se32 -0.00028 -0.00021 -0.00071
Se33 0.00012 -0.00014 -0.00070
Se34 0.00397 0.00105 -0.00151
Se35 -0.00004 0.00037 -0.00185
Se36 -0.00073 -0.00019 -0.00049
Sn1 0.02075 0.00815 0.00072
Sn2 0.00965 -0.00117 -0.00506
Sn3 -0.00056 0.00005 0.00102
Sn4 0.00022 0.00000 0.00159
Sn5 0.00076 -0.00047 0.00132
Sn6 0.00031 0.00193 0.00214
Sn7 -0.00175 -0.00064 -0.00089
Sn8 -0.01871 0.01167 0.01897

Si3 moved by 0.01339 -0.00675 0.00000
O1 0.12700 0.06689 0.01676
O2 -0.00237 -0.01116 0.00955
O3 -0.01163 0.00500 0.00237
O4 -0.00602 -0.01081 -0.00686
Si1 0.00077 0.00043 -0.00058
Si2 0.00534 -0.00120 -0.00258
Si3 -0.31531 0.03761 0.01496
Si4 -0.00062 0.00008 -0.00139
Si5 0.00522 0.00250 -0.00259
Si6 0.00076 0.00068 -0.00138
Si7 0.00542 -0.00800 0.00051
Si8 -0.00020 0.00057 -0.00057
Si9 0.00065 0.00035 -0.00204
Si10 0.03429 0.02649 -0.01198
Si11 -0.00060 0.00003 -0.00108
Si12 0.00306 0.00594 0.00759
Se1 0.00004 0.00015 0.00173
Se2 -0.00065 0.00542 0.00149
Se3 -0.00008 -0.00064 -0.00016
Se4 -0.00141 -0.00105 0.00043
Se5 -0.00088 0.00104 0.00387
Se6 0.00046 -0.00103 -0.00063
Se7 -0.00286 0.00255 0.00391
Se8 -0.00056 -0.00053 0.00075
Se9 -0.00068 0.00020 0.00001
Se10 0.06055 -0.05120 -0.05518
Se11 -0.00152 -0.00088 0.00278
Se12 0.00026 0.00029 0.00073
Se13 -0.00025 0.00009 -0.00051
Se14 -0.00072 -0.00007 0.00088
Se15 0.03157 -0.00177 -0.02317
Se16 0.00018 0.00005 0.00150
Se17 0.08082 -0.05236 0.05103
Se18 0.00046 -0.00007 0.00068
Se19 0.00283 0.00235 0.00228
Se20 -0.00026 0.00042 -0.00010
Se21 -0.00059 0.00067 -0.00105
Se22 -0.00179 -0.00146 -0.00013
Se23 0.00081 -0.00083 0.00273
Se24 -0.00029 0.00016 -0.00052
Se25 0.00090 -0.00006 -0.00074
Se26 -0.00327 0.00438 -0.00017
Se27 0.00041 -0.00002 0.00109
Se28 0.00042 -0.00006 0.00097
Se29 0.00206 -0.00053 0.00042
Se30 -0.00066 -0.00206 0.00051
Se31 -0.00092 0.00042 -0.00115
Se32 0.00254 -0.00036 0.00039
Se33 -0.00015 -0.00096 0.00222
Se34 -0.00205 -0.00047 0.00239
Se35 -0.00015 0.00015 -0.00082
Se36 -0.00007 -0.00060 0.00103
Sn1 -0.02178 -0.00697 0.00103
Sn2 -0.00977 0.00084 0.00541
Sn3 0.00039 0.00047 -0.00078
Sn4 -0.00070 0.00017 -0.00099
Sn5 -0.00021 0.00057 -0.00204
Sn6 -0.00020 -0.00152 -0.00254
Sn7 0.00195 0.00038 0.00037
Sn8 0.02005 -0.01067 -0.02066

Si3 moved by 0.00008 0.00000 -0.01500
O1 -0.02741 -0.02119 -0.03624
O2 -0.00269 0.00299 -0.00665
O3 0.00383 -0.00060 -0.00291
O4 0.00254 -0.00364 -0.00234
Si1 0.00106 0.00067 -0.00116
Si2 0.00143 0.00372 -0.00008
Si3 -0.01722 0.01180 0.25345
Si4 -0.00128 0.00002 -0.00243
Si5 0.00329 -0.00276 0.00022
Si6 0.00120 0.00014 -0.00207
Si7 0.00029 0.00072 -0.00257
Si8 0.00006 0.00090 -0.00250
Si9 0.00177 0.00018 -0.00337
Si10 0.00177 0.00207 0.00830
Si11 0.00082 -0.00072 -0.00398
Si12 -0.00379 0.00170 -0.00040
Se1 -0.00045 0.00011 0.00226
Se2 -0.00045 0.00337 0.00133
Se3 0.00018 -0.00035 -0.00027
Se4 -0.00127 -0.00094 0.00092
Se5 -0.00067 0.00092 0.00120
Se6 0.00283 -0.00378 0.00144
Se7 0.00066 -0.00167 -0.00221
Se8 -0.00046 -0.00086 0.00152
Se9 -0.00053 0.00019 0.00043
Se10 0.04630 -0.04982 -0.06982
Se11 -0.00134 -0.00103 0.00193
Se12 0.00069 0.00092 0.00127
Se13 0.00003 -0.00017 -0.00028
Se14 -0.00062 0.00000 0.00040
Se15 0.04823 0.03035 -0.09150
Se16 0.00019 0.00007 0.00163
Se17 -0.03566 0.02263 -0.05247
Se18 0.00063 0.00029 0.00122
Se19 0.00362 0.00304 0.00358
Se20 -0.00146 0.00030 -0.00163
Se21 -0.00025 -0.00022 -0.00086
Se22 0.00054 0.00003 0.00064
Se23 -0.00003 -0.00387 0.00184
Se24 -0.00074 0.00019 0.00012
Se25 0.00108 0.00024 0.00029
Se26 0.00139 -0.00136 -0.00144
Se27 0.00034 0.00003 0.00167
Se28 0.00012 0.00059 0.00214
Se29 0.00176 -0.00021 0.00216
Se30 -0.00139 0.00140 0.00163
Se31 -0.00096 -0.00030 -0.00100
Se32 0.00347 -0.00036 0.00398
Se33 -0.00038 -0.00131 0.00304
Se34 0.00154 0.00079 -0.00196
Se35 -0.00033 0.00022 -0.00025
Se36 -0.00008 -0.00091 0.00194
Sn1 -0.01822 -0.01054 -0.00475
Sn2 -0.01753 0.01824 -0.01232
Sn3 -0.00047 -0.00079 -0.00083
Sn4 -0.00133 0.00023 -0.00223
Sn5 0.00093 -0.00047 -0.00298
Sn6 0.00045 -0.00012 -0.00364
Sn7 0.00107 0.00100 -0.00199
Sn8 0.00287 -0.00208 0.01858

Si3 moved by -0.00008 0.00000 0.01500
O1 0.02973 0.02499 0.03673
O2 -0.00024 -0.00518 0.00687
O3 -0.00440 0.00293 0.00335
O4 0.00028 0.00137 0.00206
Si1 -0.00035 -0.00016 0.00186
Si2 -0.00108 -0.00331 -0.00215
Si3 0.01101 -0.01987 -0.25114
Si4 0.00131 0.00030 0.00228
Si5 -0.00155 0.00290 -0.00265
Si6 -0.00045 0.00024 0.00177
Si7 0.00210 -0.00119 0.00275
Si8 -0.00042 -0.00025 0.00463
Si9 -0.00243 0.00030 0.00276
Si10 -0.00141 -0.00131 -0.00849
Si11 -0.00155 0.00113 0.00425
Si12 0.00196 -0.00142 0.00302
Se1 0.00079 0.00042 0.00043
Se2 -0.00125 -0.00287 -0.00237
Se3 -0.00028 -0.00092 -0.00120
Se4 -0.00102 0.00011 -0.00068
Se5 0.00072 -0.00111 0.00161
Se6 -0.00297 0.00407 -0.00272
Se7 0.00015 0.00181 0.00272
Se8 -0.00071 0.00028 -0.00118
Se9 -0.00061 0.00008 -0.00139
Se10 -0.04609 0.05174 0.07089
Se11 -0.00035 0.00035 0.00104
Se12 0.00004 -0.00077 0.00020
Se13 -0.00070 0.00121 -0.00124
Se14 0.00062 -0.00121 -0.00137
Se15 -0.04675 -0.02802 0.08812
Se16 0.00033 0.00022 0.00014
Se17 0.03530 -0.02211 0.05040
Se18 0.00020 -0.00088 -0.00176
Se19 -0.00254 -0.00207 -0.00162
Se20 0.00105 0.00013 -0.00007
Se21 0.00151 -0.00061 -0.00097
Se22 -0.00020 -0.00136 0.00050
Se23 0.00078 0.00494 -0.00029
Se24 -0.00007 -0.00006 -0.00140
Se25 0.00054 -0.00095 -0.00327
Se26 -0.00330 0.00013 0.00230
Se27 0.00071 0.00006 -0.00058
Se28 0.00086 -0.00108 -0.00258
Se29 -0.00316 0.00022 -0.00256
Se30 0.00157 -0.00101 -0.00015
Se31 0.00088 0.00015 -0.00177
Se32 -0.00119 -0.00022 -0.00429
Se33 0.00034 0.00020 -0.00150
Se34 0.00040 -0.00021 0.00284
Se35 0.00013 0.00031 -0.00243
Se36 -0.00071 0.00012 -0.00140
Sn1 0.01714 0.01167 0.00660
Sn2 0.01745 -0.01847 0.01251
Sn3 0.00028 0.00131 0.00107
Sn4 0.00084 -0.00006 0.00282
Sn5 -0.00037 0.00055 0.00225
Sn6 -0.00034 0.00052 0.00323
Sn7 -0.00085 -0.00123 0.00147
Sn8 -0.00168 0.00316 -0.02024

Si4 moved by -0.01339 0.00675 0.00000
O1 -0.00001 0.00107 0.00019
O2 -0.00143 -0.00136 0.00038
O3 -0.00038 0.00116 0.00057
O4 0.00140 -0.00073 0.00013
Si1 -0.02052 0.01405 0.00109
Si2 -0.00122 -0.00038 0.00022
Si3 -0.00057 -0.00018 -0.00104
Si4 0.22005 -0.07861 -0.00271
Si5 0.00061 0.00077 -0.00115
Si6 0.01454 -0.00343 -0.01149
Si7 0.00179 -0.00017 -0.00114
Si8 -0.00062 0.00046 0.00054
Si9 -0.00924 -0.00301 0.00132
Si10 0.00017 0.00026 -0.00070
Si11 0.01622 0.01414 -0.02326
Si12 -0.00062 -0.00072 0.00129
Se1 0.00531 0.00044 0.00126
Se2 -0.00085 0.00016 -0.00032
Se3 -0.00057 -0.00270 -0.00196
Se4 -0.00254 -0.00082 0.00296
Se5 0.00019 0.00018 0.00160
Se6 -0.00028 0.00061 -0.00026
Se7 0.00143 0.00020 0.00078
Se8 0.00285 -0.00184 0.00044
Se9 -0.03304 0.03169 0.05159
Se10 0.00095 -0.00032 -0.00008
Se11 -0.00056 -0.00036 0.00032
Se12 -0.00173 -0.00307 0.00466
Se13 -0.00017 0.00036 -0.00077
Se14 0.00044 -0.00079 -0.00141
Se15 -0.00083 -0.00058 0.00153
Se16 0.00235 0.00305 0.00451
Se17 -0.00059 0.00060 -0.00061
Se18 -0.06722 -0.01874 -0.01695
Se19 0.00048 0.00045 0.00141
Se20 0.00305 -0.00567 0.00241
Se21 0.00049 -0.00023 0.00003
Se22 0.00037 -0.00078 0.00007
Se23 0.00170 0.00078 0.00009
Se24 -0.00115 0.00260 0.00190
Se25 0.00116 -0.00036 -0.00090
Se26 -0.00103 -0.00101 0.00099
Se27 -0.01485 0.00021 0.01051
Se28 0.00288 0.00096 -0.00146
Se29 -0.00013 0.00001 0.00039
Se30 -0.00006 -0.00024 0.00095
Se31 -0.00024 -0.00035 -0.00133
Se32 -0.00115 0.00032 0.00527
Se33 0.00023 -0.00095 0.00085
Se34 0.00088 0.00050 0.00070
Se35 0.00269 -0.00032 -0.00182
Se36 -0.10627 0.04736 -0.03173
Sn1 -0.00108 0.00064 0.00001
Sn2 -0.00113 -0.00100 -0.00178
Sn3 0.00022 0.00407 -0.00129
Sn4 -0.00561 0.00008 0.00251
Sn5 -0.00470 0.00230 0.00472
Sn6 -0.00152 -0.00170 -0.00054
Sn7 -0.00039 0.00071 -0.00190
Sn8 -0.00014 0.00022 -0.00160

Si4 moved by 0.01339 -0.00675 0.00000
O1 0.00039 0.00117 -0.00057
O2 -0.00150 -0.00072 -0.00030
O3 0.00000 0.00112 -0.00021
O4 0.00152 -0.00137 -0.00032
Si1 0.02115 -0.01345 -0.00018
Si2 0.00160 0.00084 -0.00242
Si3 -0.00173 -0.00014 0.00115
Si4 -0.22336 0.08225 -0.00394
Si5 0.00113 -0.00064 -0.00124
Si6 -0.01384 0.00388 0.01115
Si7 0.00050 -0.00027 0.00130
Si8 0.00023 0.00017 0.00159
Si9 0.00849 0.00348 -0.00203
Si10 -0.00011 0.00023 0.00076
Si11 -0.01693 -0.01390 0.02370
Si12 -0.00118 0.00091 0.00126
Se1 -0.00498 0.00009 0.00142
Se2 -0.00086 0.00030 -0.00076
Se3 0.00040 0.00152 0.00051
Se4 0.00025 -0.00001 -0.00273
Se5 -0.00014 -0.00036 0.00119
Se6 0.00009 -0.00026 -0.00110
Se7 -0.00060 -0.00006 -0.00030
Se8 -0.00400 0.00125 -0.00009
Se9 0.03093 -0.03007 -0.04989
Se10 0.00102 -0.00099 -0.00113
Se11 -0.00113 -0.00032 0.00264
Se12 0.00250 0.00328 -0.00326
Se13 -0.00048 0.00067 -0.00076
Se14 -0.00044 -0.00042 0.00042
Se15 -0.00050 -0.00027 0.00023
Se16 -0.00183 -0.00279 -0.00277
Se17 -0.00048 0.00033 -0.00140
Se18 0.06739 0.01703 0.01581
Se19 0.00066 0.00056 0.00061
Se20 -0.00347 0.00606 -0.00409
Se21 0.00079 -0.00059 -0.00186
Se22 -0.00003 -0.00055 0.00109
Se23 -0.00098 0.00021 0.00150
Se24 0.00032 -0.00244 -0.00314
Se25 0.00047 -0.00034 -0.00208
Se26 -0.00089 -0.00021 -0.00012
Se27 0.01562 -0.00030 -0.00894
Se28 -0.00190 -0.00146 0.00104
Se29 -0.00128 0.00001 -0.00080
Se30 0.00026 0.00062 0.00051
Se31 0.00016 0.00020 -0.00145
Se32 0.00342 -0.00086 -0.00567
Se33 -0.00022 -0.00010 0.00067
Se34 0.00107 0.00007 0.00019
Se35 -0.00289 0.00084 -0.00084
Se36 0.11090 -0.05166 0.03607
Sn1 -0.00002 0.00042 0.00176
Sn2 0.00101 0.00070 0.00217
Sn3 -0.00042 -0.00361 0.00153
Sn4 0.00511 0.00012 -0.00193
Sn5 0.00524 -0.00220 -0.00545
Sn6 0.00168 0.00207 0.00013
Sn7 0.00059 -0.00095 0.00141
Sn8 0.00128 0.00089 -0.00005

Si4 moved by 0.00008 0.00000 -0.01500
O1 -0.00002 0.00122 0.00092
O2 -0.00129 -0.00207 0.00237
O3 -0.00040 0.00104 0.00129
O4 0.00163 -0.00003 0.00223
Si1 0.01827 -0.01185 0.01948
Si2 -0.00012 -0.00133 -0.00208
Si3 0.00008 -0.00064 -0.00229
Si4 -0.00076 -0.00196 0.25586
Si5 0.00155 0.00004 -0.00345
Si6 -0.00093 -0.00922 -0.01433
Si7 0.00238 0.00026 -0.00227
Si8 -0.00050 0.00186 0.00006
Si9 0.01772 0.01240 0.01881
Si10 -0.00054 0.00025 -0.00314
Si11 -0.00153 0.00956 -0.01406
Si12 -0.00021 0.00012 -0.00098
Se1 -0.00320 -0.00015 -0.00112
Se2 -0.00105 0.00058 0.00003
Se3 -0.00458 0.00426 0.00120
Se4 -0.00134 -0.00070 0.00316
Se5 -0.00015 -0.00062 0.00211
Se6 -0.00012 0.00045 0.00007
Se7 0.00055 0.00072 0.00125
Se8 -0.00437 0.00396 -0.00319
Se9 0.02670 -0.03585 -0.09989
Se10 0.00092 0.00002 0.00064
Se11 -0.00081 -0.00024 0.00122
Se12 0.00065 -0.00153 0.00351
Se13 -0.00042 0.00013 0.00002
Se14 -0.00005 -0.00033 0.00072
Se15 -0.00051 -0.00085 0.00218
Se16 0.00033 0.00113 0.00001
Se17 -0.00098 0.00061 -0.00021
Se18 -0.03425 -0.01911 -0.02889
Se19 0.00012 0.00036 0.00180
Se20 -0.00011 -0.00085 -0.00168
Se21 0.00079 0.00001 0.00039
Se22 0.00012 -0.00094 0.00179
Se23 0.00028 0.00089 0.00157
Se24 -0.00011 0.00168 0.00214
Se25 0.00084 -0.00045 -0.00173
Se26 -0.00103 -0.00129 0.00167
Se27 0.03035 0.03893 -0.10254
Se28 -0.00337 -0.00455 -0.00363
Se29 -0.00058 -0.00065 0.00081
Se30 0.00008 -0.00008 0.00148
Se31 -0.00022 0.00046 -0.00068
Se32 0.00094 0.00000 0.00289
Se33 -0.00451 -0.00543 0.00272
Se34 0.00078 -0.00006 0.00101
Se35 -0.00352 0.00067 -0.00379
Se36 -0.03401 0.01772 -0.02811
Sn1 -0.00090 0.00015 -0.00122
Sn2 -0.00199 -0.00046 -0.00271
Sn3 -0.00150 -0.00195 -0.00378
Sn4 0.00367 -0.00449 0.00057
Sn5 0.00419 0.00465 -0.00005
Sn6 -0.00135 0.00240 -0.00411
Sn7 -0.00181 0.00018 -0.00315
Sn8 0.00022 0.00093 -0.00293

Si5 moved by 0.00000 -0.01500 0.00000
O1 0.00867 0.01496 -0.00617
O2 -0.02108 -0.16288 0.14879
O3 -0.01718 0.01742 -0.00250
O4 -0.00717 -0.00664 -0.01818
Si1 0.00034 0.00065 0.00045
Si2 0.00021 0.00034 -0.00101
Si3 -0.00759 -0.00755 -0.00283
Si4 0.00086 0.00028 -0.00009
Si5 0.01423 0.31750 -0.11712
Si6 -0.00067 -0.00189 0.00310
Si7 0.01148 -0.00787 -0.00143
Si8 -0.00504 -0.00131 -0.00007
Si9 -0.00034 -0.00003 -0.00093
Si10 0.02145 -0.04201 0.04851
Si11 -0.00036 0.00028 0.00012
Si12 -0.00143 0.00745 0.00762
Se1 0.00020 0.00030 0.00134
Se2 0.03618 -0.02452 0.01174
Se3 -0.00016 -0.00064 -0.00060
Se4 -0.00006 0.00138 -0.00336
Se5 0.00242 0.00106 0.00163
Se6 0.00106 0.00026 -0.00192
Se7 0.00039 -0.00005 0.00055
Se8 -0.00061 -0.00062 -0.00033
Se9 -0.00060 0.00010 -0.00061
Se10 0.00183 0.00126 0.00187
Se11 -0.00082 -0.00035 0.00137
Se12 0.00029 0.00008 0.00075
Se13 0.00196 -0.00022 -0.00337
Se14 0.02141 -0.02954 -0.03352
Se15 -0.00024 -0.00010 0.00131
Se16 0.00137 0.00008 0.00004
Se17 0.00047 -0.00001 -0.00040
Se18 0.00016 -0.00024 -0.00095
Se19 -0.00207 0.00105 0.00244
Se20 -0.00013 0.00014 -0.00086
Se21 0.00031 0.00258 -0.00032
Se22 0.00018 -0.00075 -0.00054
Se23 0.00032 0.00048 0.00099
Se24 -0.00093 0.00265 -0.00124
Se25 0.00177 -0.00039 -0.00160
Se26 -0.00200 -0.00009 0.00094
Se27 0.00007 0.00008 0.00106
Se28 0.00046 -0.00016 -0.00039
Se29 0.00170 0.00147 -0.00033
Se30 -0.05157 -0.05265 -0.03667
Se31 -0.00021 0.00015 -0.00111
Se32 0.00125 -0.00032 -0.00029
Se33 0.00144 -0.00032 0.00115
Se34 0.00058 -0.00043 0.00018
Se35 0.00009 0.00009 -0.00124
Se36 -0.00061 -0.00046 0.00052
Sn1 0.00490 -0.01025 -0.00345
Sn2 -0.00068 -0.00033 0.00063
Sn3 0.00055 -0.00032 0.00032
Sn4 0.00007 0.00026 0.00138
Sn5 0.00020 0.00005 -0.00020
Sn6 -0.01004 -0.00763 -0.00749
Sn7 -0.00674 -0.01309 0.01509
Sn8 -0.00052 0.00127 -0.00274

Si5 moved by 0.00000 0.01500 0.00000
O1 -0.00827 -0.01262 0.00576
O2 0.01940 0.16800 -0.16086
O3 0.01684 -0.01515 0.00292
O4 0.01003 0.00452 0.01794
Si1 0.00036 -0.00015 0.00026
Si2 0.00016 0.00011 -0.00119
Si3 0.00527 0.00721 0.00290
Si4 -0.00084 0.00003 -0.00005
Si5 -0.01132 -0.32304 0.12767
Si6 0.00142 0.00225 -0.00336
Si7 -0.00925 0.00748 0.00159
Si8 0.00469 0.00199 0.00218
Si9 -0.00032 0.00051 0.00033
Si10 -0.02135 0.04250 -0.04896
Si11 -0.00038 0.00014 0.00016
Si12 -0.00037 -0.00724 -0.00504
Se1 0.00014 0.00023 0.00135
Se2 -0.03719 0.02504 -0.01263
Se3 0.00006 -0.00063 -0.00087
Se4 -0.00222 -0.00222 0.00359
Se5 -0.00239 -0.00127 0.00116
Se6 -0.00124 0.00011 0.00057
Se7 0.00045 0.00018 -0.00006
Se8 -0.00057 0.00004 0.00067
Se9 -0.00054 0.00018 -0.00036
Se10 0.00012 -0.00258 -0.00307
Se11 -0.00088 -0.00034 0.00159
Se12 0.00044 0.00006 0.00072
Se13 -0.00261 0.00127 0.00185
Se14 -0.02173 0.02832 0.03330
Se15 -0.00108 -0.00075 0.00046
Se16 -0.00085 0.00022 0.00172
Se17 -0.00153 0.00093 -0.00161
Se18 0.00067 -0.00035 0.00040
Se19 0.00322 -0.00005 -0.00043
Se20 -0.00028 0.00028 -0.00087
Se21 0.00095 -0.00347 -0.00149
Se22 0.00015 -0.00057 0.00168
Se23 0.00043 0.00052 0.00061
Se24 0.00013 -0.00247 -0.00001
Se25 -0.00015 -0.00032 -0.00139
Se26 0.00008 -0.00115 -0.00008
Se27 0.00098 0.00002 0.00002
Se28 0.00052 -0.00032 -0.00007
Se29 -0.00306 -0.00152 -0.00006
Se30 0.04898 0.05147 0.03678
Se31 0.00013 -0.00030 -0.00167
Se32 0.00103 -0.00025 -0.00003
Se33 -0.00147 -0.00079 0.00038
Se34 0.00137 0.00100 0.00071
Se35 -0.00028 0.00044 -0.00145
Se36 -0.00019 -0.00033 0.00002
Sn1 -0.00591 0.01137 0.00528
Sn2 0.00052 0.00001 -0.00025
Sn3 -0.00072 0.00084 -0.00008
Sn4 -0.00054 -0.00008 -0.00078
Sn5 0.00036 0.00005 -0.00052
Sn6 0.01014 0.00806 0.00720
Sn7 0.00682 0.01276 -0.01564
Sn8 0.00167 -0.00016 0.00109

Si5 moved by -0.01339 0.00675 0.00000
O1 -0.00349 -0.00680 0.00161
O2 -0.02040 0.05583 -0.04924
O3 0.00464 -0.00401 0.00225
O4 0.00316 0.00009 0.00538
Si1 0.00020 0.00011 0.00075
Si2 0.00018 0.00025 -0.00069
Si3 -0.00195 0.00448 0.00346
Si4 -0.00036 0.00064 0.00056
Si5 0.21478 -0.13050 0.06085
Si6 -0.00357 0.00167 -0.00218
Si7 -0.00571 -0.00023 -0.00182
Si8 0.00025 0.00490 -0.00069
Si9 0.00023 0.00072 0.00034
Si10 -0.00635 0.02199 -0.02477
Si11 -0.00082 -0.00009 0.00090
Si12 -0.00041 -0.00272 -0.00141
Se1 0.00023 0.00031 0.00113
Se2 -0.09674 0.03306 -0.04353
Se3 0.00004 -0.00071 -0.00109
Se4 0.00144 0.00046 0.00018
Se5 -0.00173 -0.00143 0.00117
Se6 -0.00010 0.00084 -0.00053
Se7 0.00060 -0.00004 -0.00010
Se8 -0.00052 -0.00012 0.00036
Se9 -0.00053 0.00005 -0.00053
Se10 0.00331 -0.00542 -0.00438
Se11 -0.00095 -0.00021 0.00123
Se12 0.00052 0.00013 0.00045
Se13 0.00143 -0.00030 -0.00117
Se14 -0.05225 0.02849 0.05388
Se15 -0.00045 -0.00029 -0.00010
Se16 -0.00004 0.00134 0.00206
Se17 -0.00050 0.00043 -0.00169
Se18 0.00097 -0.00065 -0.00015
Se19 0.00569 0.00037 -0.00042
Se20 -0.00018 0.00029 -0.00103
Se21 0.00199 0.00202 -0.00033
Se22 0.00010 -0.00051 0.00071
Se23 0.00030 0.00051 0.00072
Se24 -0.00081 -0.00329 -0.00252
Se25 0.00152 -0.00094 -0.00070
Se26 0.00079 0.00096 0.00123
Se27 0.00083 -0.00018 -0.00028
Se28 0.00025 -0.00031 -0.00030
Se29 0.00009 -0.00443 0.00150
Se30 -0.03893 -0.01799 -0.02370
Se31 -0.00002 -0.00041 -0.00191
Se32 0.00113 -0.00038 -0.00062
Se33 -0.00225 -0.00077 0.00086
Se34 0.00109 0.00056 0.00046
Se35 -0.00016 0.00053 -0.00135
Se36 -0.00022 -0.00035 -0.00058
Sn1 -0.01769 0.02289 0.01812
Sn2 0.00031 -0.00052 0.00085
Sn3 -0.00023 0.00076 0.00068
Sn4 -0.00136 -0.00036 -0.00069
Sn5 0.00058 -0.00006 0.00010
Sn6 0.01871 0.00398 -0.00033
Sn7 -0.00608 -0.00522 0.00711
Sn8 -0.00057 0.00060 -0.00004

Si5 moved by 0.01339 -0.00675 0.00000
O1 0.00395 0.00922 -0.00209
O2 0.01841 -0.05896 0.05005
O3 -0.00514 0.00636 -0.00186
O4 -0.00033 -0.00223 -0.00573
Si1 0.00050 0.00040 -0.00003
Si2 0.00018 0.00019 -0.00150
Si3 -0.00041 -0.00488 -0.00340
Si4 0.00039 -0.00032 -0.00069
Si5 -0.22179 0.13513 -0.06890
Si6 0.00432 -0.00128 0.00190
Si7 0.00802 -0.00019 0.00198
Si8 -0.00061 -0.00426 0.00281
Si9 -0.00090 -0.00025 -0.00093
Si10 0.00680 -0.02175 0.02494
Si11 0.00008 0.00051 -0.00061
Si12 -0.00139 0.00296 0.00404
Se1 0.00011 0.00022 0.00156
Se2 0.10251 -0.03592 0.04570
Se3 -0.00014 -0.00056 -0.00039
Se4 -0.00371 -0.00129 0.00005
Se5 0.00176 0.00123 0.00160
Se6 -0.00008 -0.00049 -0.00083
Se7 0.00024 0.00017 0.00058
Se8 -0.00065 -0.00045 -0.00002
Se9 -0.00062 0.00022 -0.00044
Se10 -0.00140 0.00414 0.00323
Se11 -0.00075 -0.00048 0.00173
Se12 0.00021 0.00002 0.00103
Se13 -0.00209 0.00133 -0.00034
Se14 0.05202 -0.02920 -0.05298
Se15 -0.00087 -0.00055 0.00186
Se16 0.00056 -0.00105 -0.00030
Se17 -0.00055 0.00050 -0.00031
Se18 -0.00014 0.00005 -0.00039
Se19 -0.00456 0.00065 0.00242
Se20 -0.00023 0.00012 -0.00070
Se21 -0.00077 -0.00290 -0.00148
Se22 0.00024 -0.00082 0.00042
Se23 0.00045 0.00049 0.00088
Se24 -0.00001 0.00342 0.00125
Se25 0.00011 0.00025 -0.00229
Se26 -0.00272 -0.00219 -0.00037
Se27 0.00022 0.00027 0.00136
Se28 0.00073 -0.00018 -0.00016
Se29 -0.00145 0.00436 -0.00189
Se30 0.03927 0.01790 0.02499
Se31 -0.00006 0.00026 -0.00087
Se32 0.00116 -0.00019 0.00030
Se33 0.00220 -0.00035 0.00066
Se34 0.00086 0.00001 0.00042
Se35 -0.00003 0.00001 -0.00133
Se36 -0.00058 -0.00044 0.00111
Sn1 0.01684 -0.02194 -0.01628
Sn2 -0.00047 0.00020 -0.00046
Sn3 0.00006 -0.00025 -0.00043
Sn4 0.00088 0.00052 0.00129
Sn5 -0.00002 0.00016 -0.00082
Sn6 -0.01854 -0.00347 -0.00006
Sn7 0.00623 0.00501 -0.00765
Sn8 0.00172 0.00052 -0.00161

Si5 moved by 0.00008 0.00000 -0.01500
O1 -0.00856 -0.01390 0.00866
O2 0.02335 0.16352 -0.21303
O3 0.01943 -0.01690 0.00156
O4 0.00879 0.00409 0.01954
Si1 0.00121 0.00037 -0.00145
Si2 0.00140 0.00028 -0.00270
Si3 0.00523 0.00945 0.00151
Si4 0.00005 0.00012 -0.00233
Si5 0.01097 -0.13163 0.41222
Si6 0.00060 -0.00352 0.00055
Si7 -0.00816 0.00437 -0.00166
Si8 -0.00223 0.00005 -0.00227
Si9 0.00096 0.00064 -0.00366
Si10 -0.02482 0.04777 -0.05571
Si11 0.00120 0.00039 -0.00243
Si12 -0.00077 -0.00624 -0.00885
Se1 0.00003 0.00035 0.00212
Se2 -0.04223 0.00863 -0.03978
Se3 0.00005 -0.00032 0.00069
Se4 -0.00041 0.00148 -0.00211
Se5 0.00398 0.00251 0.00396
Se6 -0.00149 0.00093 0.00058
Se7 0.00058 0.00065 0.00074
Se8 -0.00054 -0.00090 0.00080
Se9 -0.00086 0.00031 0.00031
Se10 0.00059 -0.00371 -0.00372
Se11 -0.00092 -0.00082 0.00275
Se12 0.00030 0.00007 0.00159
Se13 0.00056 -0.00011 -0.00271
Se14 0.05065 -0.03898 -0.08924
Se15 -0.00117 -0.00094 0.00162
Se16 -0.00043 0.00032 0.00220
Se17 -0.00143 0.00004 -0.00004
Se18 0.00017 0.00039 0.00032
Se19 0.00412 0.00059 -0.00090
Se20 -0.00045 0.00024 -0.00021
Se21 0.00365 0.00362 -0.00281
Se22 0.00056 -0.00117 0.00317
Se23 -0.00020 0.00046 0.00159
Se24 -0.00037 0.00372 0.00084
Se25 0.00099 -0.00069 -0.00113
Se26 -0.00025 -0.00227 0.00034
Se27 -0.00013 -0.00008 0.00168
Se28 0.00047 0.00034 0.00117
Se29 0.00249 -0.00094 -0.00084
Se30 -0.03448 -0.02456 -0.04736
Se31 -0.00001 -0.00040 -0.00108
Se32 0.00059 0.00052 0.00176
Se33 0.00217 -0.00087 0.00305
Se34 0.00185 0.00079 0.00138
Se35 -0.00023 -0.00029 -0.00037
Se36 -0.00049 -0.00088 0.00215
Sn1 0.00125 0.00606 0.01398
Sn2 0.00121 -0.00176 -0.00347
Sn3 -0.00179 0.00090 -0.00233
Sn4 0.00003 0.00172 -0.00121
Sn5 -0.00051 -0.00014 -0.00261
Sn6 -0.01925 -0.01058 -0.01322
Sn7 0.00272 -0.00235 0.01803
Sn8 0.00002 -0.00073 -0.00162

Si5 moved by -0.00008 0.00000 0.01500
O1 0.00898 0.01624 -0.00915
O2 -0.02462 -0.15076 0.19976
O3 -0.01984 0.01919 -0.00120
O4 -0.00587 -0.00623 -0.01971
Si1 -0.00050 0.00014 0.00215
Si2 -0.00103 0.00016 0.00051
Si3 -0.00757 -0.00979 -0.00140
Si4 -0.00002 0.00019 0.00219
Si5 -0.00802 0.11337 -0.40653
Si6 0.00015 0.00389 -0.00084
Si7 0.01046 -0.00481 0.00183
Si8 0.00184 0.00061 0.00439
Si9 -0.00161 -0.00016 0.00305
Si10 0.02494 -0.04669 0.05559
Si11 -0.00193 0.00003 0.00271
Si12 -0.00105 0.00643 0.01137
Se1 0.00031 0.00018 0.00057
Se2 0.04089 -0.00821 0.03834
Se3 -0.00015 -0.00095 -0.00215
Se4 -0.00186 -0.00232 0.00236
Se5 -0.00395 -0.00271 -0.00121
Se6 0.00129 -0.00055 -0.00190
Se7 0.00026 -0.00052 -0.00026
Se8 -0.00063 0.00033 -0.00045
Se9 -0.00028 -0.00004 -0.00127
Se10 0.00137 0.00239 0.00251
Se11 -0.00077 0.00013 0.00022
Se12 0.00043 0.00008 -0.00011
Se13 -0.00120 0.00116 0.00120
Se14 -0.05350 0.04094 0.09381
Se15 -0.00016 0.00011 0.00013
Se16 0.00093 -0.00001 -0.00043
Se17 0.00036 0.00088 -0.00197
Se18 0.00066 -0.00098 -0.00086
Se19 -0.00298 0.00043 0.00290
Se20 0.00004 0.00017 -0.00152
Se21 -0.00241 -0.00447 0.00098
Se22 -0.00021 -0.00016 -0.00201
Se23 0.00095 0.00055 0.00001
Se24 -0.00043 -0.00355 -0.00208
Se25 0.00064 -0.00002 -0.00185
Se26 -0.00168 0.00106 0.00052
Se27 0.00117 0.00017 -0.00060
Se28 0.00052 -0.00082 -0.00162
Se29 -0.00385 0.00090 0.00044
Se30 0.03425 0.02478 0.04895
Se31 -0.00007 0.00025 -0.00171
Se32 0.00168 -0.00109 -0.00207
Se33 -0.00221 -0.00024 -0.00152
Se34 0.00011 -0.00021 -0.00050
Se35 0.00004 0.00082 -0.00230
Se36 -0.00031 0.00009 -0.00161
Sn1 -0.00234 -0.00504 -0.01217
Sn2 -0.00133 0.00141 0.00382
Sn3 0.00161 -0.00038 0.00257
Sn4 -0.00051 -0.00155 0.00179
Sn5 0.00107 0.00023 0.00188
Sn6 0.01939 0.01107 0.01298
Sn7 -0.00254 0.00205 -0.01850
Sn8 0.00112 0.00184 -0.00001

Si6 moved by 0.00000 -0.01500 0.00000
O1 0.00011 0.00088 -0.00006
O2 -0.00114 -0.00122 0.00151
O3 -0.00001 0.00078 0.00007
O4 0.00157 -0.00095 0.00010
Si1 0.00060 -0.00168 0.00365
Si2 0.00009 0.00040 -0.00111
Si3 -0.00120 0.00082 0.00000
Si4 -0.00994 -0.01134 -0.00946
Si5 0.00148 -0.00202 -0.00492
Si6 -0.00501 0.18778 -0.00329
Si7 0.00098 -0.00028 0.00100
Si8 0.00385 -0.00208 0.00137
Si9 -0.00498 -0.00286 -0.00007
Si10 -0.00044 0.00074 -0.00058
Si11 -0.00024 0.00028 -0.00078
Si12 -0.00060 0.00016 0.00110
Se1 0.00053 0.00021 0.00065
Se2 -0.00138 0.00095 0.00001
Se3 -0.00046 -0.00051 -0.00143
Se4 -0.03157 -0.03508 0.03823
Se5 -0.00148 -0.00042 0.00294
Se6 -0.00009 0.00004 -0.00065
Se7 0.00037 0.00013 0.00047
Se8 -0.00022 0.00092 -0.00238
Se9 -0.00178 0.00361 -0.00030
Se10 0.00159 -0.00119 -0.00021
Se11 -0.00078 -0.00059 0.00101
Se12 -0.00049 0.00029 0.00142
Se13 -0.00253 0.00163 -0.00100
Se14 -0.00058 0.00019 0.00252
Se15 -0.00052 -0.00052 0.00045
Se16 -0.04347 -0.03565 -0.02729
Se17 -0.00060 0.00053 -0.00091
Se18 0.02918 -0.03690 -0.04057
Se19 0.00048 0.00030 0.00092
Se20 0.00009 -0.00002 -0.00069
Se21 -0.00135 -0.00046 -0.00190
Se22 -0.00001 -0.00088 0.00100
Se23 0.00049 0.00057 0.00084
Se24 0.04917 -0.04654 0.03599
Se25 -0.00073 0.00224 -0.00160
Se26 -0.00103 -0.00048 0.00078
Se27 0.00285 0.00091 0.00048
Se28 0.00163 -0.00009 -0.00048
Se29 -0.00178 -0.00004 -0.00016
Se30 0.00036 0.00257 0.00091
Se31 -0.00010 -0.00007 -0.00146
Se32 0.00112 -0.00020 -0.00022
Se33 0.00112 0.00252 0.00032
Se34 0.00089 0.00024 0.00051
Se35 0.00165 0.00052 -0.00315
Se36 0.00185 -0.00052 0.00196
Sn1 -0.00123 0.00026 -0.00052
Sn2 -0.00012 -0.00028 0.00031
Sn3 0.00088 0.00029 -0.00019
Sn4 -0.00767 -0.00977 0.00892
Sn5 0.00074 0.00038 0.00110
Sn6 0.00890 -0.01054 -0.01217
Sn7 0.01032 -0.00843 0.00802
Sn8 0.00061 0.00047 -0.00103

Si6 moved by 0.00000 0.01500 0.00000
O1 0.00027 0.00135 -0.00031
O2 -0.00178 -0.00085 -0.00142
O3 -0.00038 0.00151 0.00029
O4 0.00135 -0.00116 -0.00029
Si1 0.00012 0.00215 -0.00292
Si2 0.00027 0.00004 -0.00110
Si3 -0.00110 -0.00112 0.00010
Si4 0.00985 0.01169 0.00942
Si5 0.00025 0.00212 0.00249
Si6 0.00503 -0.18710 0.00231
Si7 0.00132 -0.00016 -0.00085
Si8 -0.00426 0.00275 0.00078
Si9 0.00436 0.00337 -0.00055
Si10 0.00050 -0.00025 0.00065
Si11 -0.00050 0.00014 0.00108
Si12 -0.00120 0.00003 0.00146
Se1 -0.00020 0.00033 0.00204
Se2 -0.00033 -0.00048 -0.00108
Se3 0.00036 -0.00075 -0.00004
Se4 0.03004 0.03457 -0.03943
Se5 0.00151 0.00024 -0.00015
Se6 -0.00011 0.00032 -0.00071
Se7 0.00047 0.00000 0.00002
Se8 -0.00096 -0.00150 0.00272
Se9 0.00066 -0.00327 -0.00061
Se10 0.00038 -0.00013 -0.00099
Se11 -0.00092 -0.00010 0.00196
Se12 0.00121 -0.00013 0.00003
Se13 0.00186 -0.00058 -0.00053
Se14 0.00058 -0.00140 -0.00351
Se15 -0.00080 -0.00033 0.00131
Se16 0.04257 0.03570 0.02840
Se17 -0.00046 0.00039 -0.00110
Se18 -0.02907 0.03672 0.04166
Se19 0.00066 0.00071 0.00110
Se20 -0.00050 0.00043 -0.00105
Se21 0.00263 -0.00038 0.00009
Se22 0.00035 -0.00045 0.00014
Se23 0.00026 0.00043 0.00076
Se24 -0.04789 0.04590 -0.03611
Se25 0.00230 -0.00299 -0.00138
Se26 -0.00090 -0.00074 0.00009
Se27 -0.00180 -0.00081 0.00061
Se28 -0.00066 -0.00040 0.00003
Se29 0.00038 0.00004 -0.00025
Se30 -0.00016 -0.00214 0.00053
Se31 0.00001 -0.00008 -0.00133
Se32 0.00116 -0.00037 -0.00010
Se33 -0.00111 -0.00368 0.00121
Se34 0.00106 0.00033 0.00037
Se35 -0.00184 0.00001 0.00048
Se36 -0.00264 -0.00028 -0.00145
Sn1 0.00012 0.00080 0.00229
Sn2 -0.00003 -0.00004 0.00007
Sn3 -0.00106 0.00021 0.00043
Sn4 0.00710 0.00993 -0.00838
Sn5 -0.00018 -0.00028 -0.00184
Sn6 -0.00866 0.01090 0.01178
Sn7 -0.01003 0.00820 -0.00860
Sn8 0.00053 0.00064 -0.00062

Si6 moved by -0.01339 0.00675 0.00000
O1 0.00040 0.00141 -0.00070
O2 -0.00095 -0.00013 -0.00143
O3 -0.00048 0.00145 -0.00021
O4 0.00145 -0.00135 -0.00146
Si1 -0.00492 0.00132 -0.00115
Si2 -0.00005 0.00023 -0.00053
Si3 -0.00149 -0.00054 0.00081
Si4 0.01984 0.00775 0.00314
Si5 -0.00382 0.00005 0.00063
Si6 0.22911 -0.08622 0.00341
Si7 0.00152 -0.00033 0.00073
Si8 -0.00340 -0.00249 -0.00030
Si9 -0.00032 0.00503 -0.00190
Si10 0.00048 -0.00067 0.00185
Si11 -0.00019 0.00006 0.00157
Si12 -0.00148 0.00005 0.00276
Se1 0.00019 0.00111 0.00214
Se2 0.00009 -0.00038 -0.00041
Se3 0.00078 -0.00110 -0.00090
Se4 -0.03599 -0.00749 0.02154
Se5 0.00312 0.00100 -0.00051
Se6 -0.00008 0.00007 -0.00111
Se7 0.00048 -0.00021 -0.00034
Se8 0.00259 0.00144 -0.00076
Se9 -0.00047 -0.00473 -0.00416
Se10 0.00105 -0.00044 -0.00075
Se11 -0.00077 -0.00017 0.00159
Se12 0.00119 -0.00031 -0.00022
Se13 -0.00085 0.00142 -0.00112
Se14 0.00319 -0.00300 -0.00406
Se15 -0.00071 -0.00028 0.00053
Se16 -0.05224 -0.01916 -0.03329
Se17 -0.00023 0.00038 -0.00127
Se18 -0.05668 0.03729 0.05663
Se19 0.00061 0.00025 0.00104
Se20 -0.00041 0.00063 -0.00100
Se21 -0.00051 -0.00063 -0.00134
Se22 0.00033 -0.00033 -0.00043
Se23 0.00035 0.00048 0.00048
Se24 -0.08623 0.05940 -0.06129
Se25 0.00268 0.00168 0.00012
Se26 -0.00119 -0.00067 0.00006
Se27 -0.00210 -0.00211 0.00004
Se28 0.00163 -0.00113 0.00070
Se29 0.00132 0.00067 0.00069
Se30 -0.00111 0.00129 -0.00182
Se31 0.00006 -0.00018 -0.00159
Se32 0.00092 -0.00041 -0.00054
Se33 0.00086 -0.00484 0.00262
Se34 0.00110 0.00045 0.00012
Se35 0.00193 -0.00067 -0.00184
Se36 -0.00360 -0.00014 -0.00158
Sn1 -0.00167 0.00165 0.00102
Sn2 0.00035 -0.00003 0.00107
Sn3 -0.00056 0.00084 0.00150
Sn4 -0.00993 -0.00713 0.00962
Sn5 -0.00091 -0.00064 -0.00134
Sn6 -0.01557 0.01623 0.01817
Sn7 0.01045 0.00357 -0.00540
Sn8 0.00082 0.00071 0.00014

Si6 moved by 0.01339 -0.00675 0.00000
O1 -0.00003 0.00082 0.00033
O2 -0.00197 -0.00195 0.00152
O3 0.00010 0.00083 0.00057
O4 0.00147 -0.00076 0.00127
Si1 0.00562 -0.00083 0.00187
Si2 0.00041 0.00022 -0.00168
Si3 -0.00081 0.00024 -0.00071
Si4 -0.01983 -0.00736 -0.00331
Si5 0.00556 0.00005 -0.00306
Si6 -0.23235 0.09159 -0.00960
Si7 0.00077 -0.00010 -0.00056
Si8 0.00300 0.00315 0.00244
Si9 -0.00034 -0.00454 0.00130
Si10 -0.00042 0.00117 -0.00178
Si11 -0.00055 0.00035 -0.00126
Si12 -0.00032 0.00014 -0.00020
Se1 0.00015 -0.00058 0.00055
Se2 -0.00179 0.00085 -0.00066
Se3 -0.00087 -0.00017 -0.00057
Se4 0.03332 0.00660 -0.02097
Se5 -0.00309 -0.00118 0.00330
Se6 -0.00012 0.00028 -0.00025
Se7 0.00036 0.00034 0.00082
Se8 -0.00373 -0.00200 0.00108
Se9 -0.00066 0.00502 0.00321
Se10 0.00091 -0.00088 -0.00045
Se11 -0.00093 -0.00052 0.00138
Se12 -0.00046 0.00047 0.00168
Se13 0.00019 -0.00038 -0.00040
Se14 -0.00324 0.00182 0.00311
Se15 -0.00062 -0.00057 0.00123
Se16 0.05175 0.01815 0.03430
Se17 -0.00084 0.00054 -0.00074
Se18 0.05693 -0.03679 -0.05467
Se19 0.00052 0.00075 0.00098
Se20 -0.00001 -0.00021 -0.00073
Se21 0.00178 -0.00020 -0.00050
Se22 0.00000 -0.00100 0.00158
Se23 0.00040 0.00053 0.00112
Se24 0.09121 -0.06380 0.06402
Se25 -0.00112 -0.00244 -0.00310
Se26 -0.00073 -0.00054 0.00081
Se27 0.00314 0.00218 0.00103
Se28 -0.00063 0.00064 -0.00114
Se29 -0.00273 -0.00067 -0.00110
Se30 0.00131 -0.00087 0.00326
Se31 -0.00014 0.00002 -0.00120
Se32 0.00136 -0.00016 0.00021
Se33 -0.00084 0.00368 -0.00109
Se34 0.00086 0.00012 0.00077
Se35 -0.00213 0.00120 -0.00083
Se36 0.00278 -0.00067 0.00206
Sn1 0.00057 -0.00059 0.00074
Sn2 -0.00050 -0.00029 -0.00070
Sn3 0.00038 -0.00033 -0.00125
Sn4 0.00940 0.00733 -0.00909
Sn5 0.00146 0.00073 0.00061
Sn6 0.01591 -0.01600 -0.01864
Sn7 -0.01018 -0.00387 0.00487
Sn8 0.00033 0.00040 -0.00179

Si6 moved by 0.00008 0.00000 -0.01500
O1 -0.00017 0.00119 0.00080
O2 -0.00158 -0.00221 0.00105
O3 -0.00078 0.00156 0.00161
O4 0.00144 -0.00010 0.00227
Si1 0.00032 -0.00365 0.00127
Si2 0.00078 0.00017 -0.00233
Si3 -0.00004 -0.00070 -0.00187
Si4 -0.01959 -0.01331 -0.01426
Si5 0.00024 0.00329 -0.00051
Si6 0.00461 -0.00508 0.24812
Si7 0.00281 -0.00079 -0.00404
Si8 -0.00182 0.00059 -0.00278
Si9 -0.00224 -0.00019 -0.00419
Si10 0.00024 -0.00004 -0.00279
Si11 0.00075 0.00114 -0.00324
Si12 -0.00006 0.00012 -0.00129
Se1 -0.00081 0.00060 0.00254
Se2 -0.00119 -0.00037 0.00024
Se3 -0.00051 -0.00005 -0.00036
Se4 0.04991 0.03806 -0.07297
Se5 0.00089 0.00041 -0.00001
Se6 -0.00014 0.00030 0.00013
Se7 0.00051 0.00048 0.00135
Se8 0.00015 0.00185 -0.00290
Se9 -0.00062 0.00399 0.00161
Se10 0.00080 0.00011 -0.00029
Se11 -0.00084 -0.00091 0.00181
Se12 -0.00066 0.00019 0.00133
Se13 0.00321 -0.00230 0.00222
Se14 0.00066 -0.00217 -0.00362
Se15 -0.00068 -0.00073 0.00232
Se16 -0.04529 -0.02268 -0.05007
Se17 -0.00070 0.00050 -0.00031
Se18 0.04883 -0.03681 -0.07222
Se19 0.00043 0.00112 0.00189
Se20 -0.00020 -0.00041 -0.00025
Se21 0.00277 0.00072 0.00189
Se22 0.00001 -0.00123 0.00217
Se23 0.00038 0.00058 0.00141
Se24 -0.04434 0.02941 -0.05310
Se25 0.00416 0.00153 -0.00247
Se26 -0.00092 -0.00145 0.00178
Se27 0.00396 0.00324 0.00328
Se28 0.00012 0.00012 -0.00044
Se29 -0.00103 -0.00023 -0.00041
Se30 0.00060 -0.00276 0.00191
Se31 -0.00034 0.00008 -0.00069
Se32 0.00114 0.00019 0.00114
Se33 0.00405 -0.00320 -0.00067
Se34 0.00089 -0.00007 0.00101
Se35 0.00128 -0.00022 -0.00309
Se36 0.00287 -0.00096 0.00384
Sn1 -0.00020 -0.00085 -0.00027
Sn2 -0.00100 -0.00025 -0.00193
Sn3 0.00047 0.00024 -0.00219
Sn4 0.00097 -0.00166 0.01732
Sn5 0.00063 0.00158 -0.00142
Sn6 0.00213 0.00072 0.01741
Sn7 -0.01688 0.01032 -0.01381
Sn8 -0.00036 0.00098 -0.00291

Si6 moved by -0.00008 0.00000 0.01500
O1 0.00055 0.00104 -0.00117
O2 -0.00135 0.00013 -0.00097
O3 0.00039 0.00073 -0.00124
O4 0.00148 -0.00200 -0.00246
Si1 0.00039 0.00413 -0.00055
Si2 -0.00041 0.00027 0.00013
Si3 -0.00226 0.00040 0.00197
Si4 0.01956 0.01373 0.01431
Si5 0.00150 -0.00318 -0.00190
Si6 -0.00411 0.00046 -0.24869
Si7 -0.00052 0.00036 0.00419
Si8 0.00144 0.00007 0.00491
Si9 0.00158 0.00070 0.00359
Si10 -0.00017 0.00053 0.00285
Si11 -0.00148 -0.00072 0.00353
Si12 -0.00174 0.00007 0.00385
Se1 0.00114 -0.00007 0.00015
Se2 -0.00051 0.00085 -0.00132
Se3 0.00041 -0.00122 -0.00112
Se4 -0.04956 -0.03601 0.06960
Se5 -0.00085 -0.00059 0.00280
Se6 -0.00005 0.00005 -0.00149
Se7 0.00033 -0.00035 -0.00086
Se8 -0.00131 -0.00242 0.00324
Se9 -0.00049 -0.00364 -0.00250
Se10 0.00116 -0.00143 -0.00092
Se11 -0.00086 0.00022 0.00116
Se12 0.00139 -0.00003 0.00013
Se13 -0.00385 0.00331 -0.00369
Se14 -0.00068 0.00097 0.00263
Se15 -0.00064 -0.00012 -0.00056
Se16 0.04482 0.02250 0.05188
Se17 -0.00036 0.00042 -0.00169
Se18 -0.05036 0.03930 0.07548
Se19 0.00071 -0.00011 0.00013
Se20 -0.00021 0.00083 -0.00148
Se21 -0.00148 -0.00156 -0.00372
Se22 0.00032 -0.00009 -0.00102
Se23 0.00036 0.00043 0.00019
Se24 0.04453 -0.02991 0.05181
Se25 -0.00258 -0.00227 -0.00051
Se26 -0.00101 0.00023 -0.00091
Se27 -0.00296 -0.00320 -0.00226
Se28 0.00086 -0.00062 -0.00001
Se29 -0.00038 0.00024 0.00000
Se30 -0.00041 0.00318 -0.00049
Se31 0.00026 -0.00024 -0.00209
Se32 0.00115 -0.00076 -0.00146
Se33 -0.00405 0.00206 0.00221
Se34 0.00106 0.00065 -0.00012
Se35 -0.00146 0.00075 0.00042
Se36 -0.00367 0.00016 -0.00332
Sn1 -0.00091 0.00191 0.00204
Sn2 0.00085 -0.00007 0.00231
Sn3 -0.00065 0.00026 0.00244
Sn4 -0.00146 0.00180 -0.01673
Sn5 -0.00006 -0.00148 0.00068
Sn6 -0.00200 -0.00033 -0.01782
Sn7 0.01711 -0.01047 0.01318
Sn8 0.00150 0.00013 0.00125

Si10 moved by -0.01339 0.00675 0.00000
O1 -0.10647 -0.03487 0.05026
O2 -0.12859 0.11213 -0.12056
O3 -0.21091 0.16081 0.12874
O4 -0.05616 -0.00329 -0.02918
Si1 0.00069 0.00016 -0.00023
Si2 -0.00093 0.00106 -0.00174
Si3 -0.03476 -0.02520 0.00050
Si4 0.00015 0.00018 -0.00059
Si5 0.00251 0.03806 -0.04444
Si6 0.00097 -0.00045 0.00016
Si7 -0.07692 0.06033 0.00214
Si8 -0.00187 -0.00137 0.00190
Si9 -0.00006 0.00041 -0.00104
Si10 0.58904 -0.29498 -0.00905
Si11 -0.00047 0.00040 0.00019
Si12 0.00356 0.00006 0.00036
Se1 0.00023 0.00032 0.00159
Se2 0.00317 -0.00334 0.00113
Se3 -0.00026 -0.00040 -0.00004
Se4 -0.00197 -0.00063 -0.00031
Se5 0.00134 0.00067 0.00061
Se6 -0.00142 0.00282 0.00079
Se7 0.00130 -0.00093 0.00090
Se8 -0.00054 -0.00039 0.00020
Se9 -0.00070 0.00020 -0.00033
Se10 0.00656 0.00388 0.00035
Se11 -0.00040 -0.00052 0.00160
Se12 0.00013 -0.00025 0.00084
Se13 -0.00071 -0.00002 -0.00089
Se14 -0.00045 -0.00133 0.00868
Se15 0.00152 0.00259 -0.00079
Se16 0.00017 0.00037 0.00130
Se17 0.00496 -0.00039 -0.00181
Se18 0.00026 -0.00019 -0.00018
Se19 0.01290 0.00116 -0.00082
Se20 -0.00014 0.00010 -0.00063
Se21 0.00377 -0.00877 -0.00598
Se22 -0.00062 -0.00031 0.00279
Se23 0.00086 0.00081 0.00066
Se24 -0.00054 0.00068 -0.00032
Se25 0.00143 -0.00016 -0.00166
Se26 0.00850 -0.00935 0.00440
Se27 0.00034 -0.00004 0.00078
Se28 0.00053 -0.00016 0.00001
Se29 -0.00002 0.00094 -0.00157
Se30 -0.00445 -0.00649 0.00592
Se31 0.00016 -0.00066 -0.00188
Se32 0.00134 -0.00044 -0.00081
Se33 0.00005 -0.00064 0.00145
Se34 0.00169 -0.00169 0.00140
Se35 0.00002 0.00018 -0.00118
Se36 -0.00048 -0.00050 0.00061
Sn1 -0.00889 0.00028 0.00966
Sn2 -0.00074 -0.00099 0.00121
Sn3 0.00019 0.00036 -0.00137
Sn4 -0.00061 0.00012 0.00016
Sn5 -0.00012 -0.00001 -0.00068
Sn6 -0.00261 -0.00148 -0.00217
Sn7 0.00409 0.00606 -0.00150
Sn8 -0.00960 0.00509 0.00047

Si10 moved by 0.01339 -0.00675 0.00000
O1 0.10723 0.03952 -0.05182
O2 0.13022 -0.12214 0.13225
O3 0.19149 -0.14193 -0.11408
O4 0.06069 0.00239 0.03093
Si1 0.00002 0.00034 0.00093
Si2 0.00130 -0.00063 -0.00047
Si3 0.03239 0.02517 -0.00046
Si4 -0.00012 0.00014 0.00044
Si5 -0.00076 -0.03822 0.04251
Si6 -0.00022 0.00083 -0.00046
Si7 0.07850 -0.06000 -0.00139
Si8 0.00148 0.00199 0.00024
Si9 -0.00060 0.00007 0.00042
Si10 -0.57575 0.28238 -0.01860
Si11 -0.00025 0.00001 0.00008
Si12 -0.00542 0.00025 0.00224
Se1 0.00011 0.00021 0.00111
Se2 -0.00484 0.00380 -0.00220
Se3 0.00015 -0.00086 -0.00143
Se4 -0.00033 -0.00021 0.00055
Se5 -0.00130 -0.00085 0.00219
Se6 0.00122 -0.00245 -0.00209
Se7 -0.00046 0.00108 -0.00041
Se8 -0.00064 -0.00018 0.00014
Se9 -0.00045 0.00007 -0.00063
Se10 -0.00457 -0.00519 -0.00154
Se11 -0.00130 -0.00016 0.00138
Se12 0.00060 0.00040 0.00064
Se13 0.00005 0.00106 -0.00063
Se14 0.00044 0.00013 -0.00963
Se15 -0.00279 -0.00340 0.00252
Se16 0.00034 -0.00008 0.00048
Se17 -0.00603 0.00128 -0.00017
Se18 0.00057 -0.00040 -0.00035
Se19 -0.01170 -0.00018 0.00279
Se20 -0.00026 0.00031 -0.00110
Se21 -0.00257 0.00801 0.00420
Se22 0.00096 -0.00102 -0.00170
Se23 -0.00011 0.00020 0.00094
Se24 -0.00027 -0.00055 -0.00097
Se25 0.00019 -0.00054 -0.00133
Se26 -0.01032 0.00801 -0.00350
Se27 0.00071 0.00013 0.00031
Se28 0.00045 -0.00032 -0.00046
Se29 -0.00137 -0.00091 0.00114
Se30 0.00466 0.00692 -0.00448
Se31 -0.00024 0.00050 -0.00091
Se32 0.00093 -0.00012 0.00051
Se33 -0.00009 -0.00047 0.00008
Se34 0.00024 0.00223 -0.00054
Se35 -0.00022 0.00035 -0.00149
Se36 -0.00032 -0.00029 -0.00007
Sn1 0.00773 0.00076 -0.00784
Sn2 0.00064 0.00063 -0.00086
Sn3 -0.00034 0.00013 0.00162
Sn4 0.00013 0.00006 0.00044
Sn5 0.00067 0.00011 -0.00005
Sn6 0.00273 0.00188 0.00176
Sn7 -0.00390 -0.00632 0.00099
Sn8 0.01071 -0.00394 -0.00218

Si10 moved by 0.00008 0.00000 -0.01500
O1 0.08805 0.06922 -0.10726
O2 -0.09464 0.10037 -0.17218
O3 0.08372 -0.06379 -0.10641
O4 -0.10019 -0.11328 -0.18221
Si1 0.00183 0.00032 -0.00281
Si2 -0.00004 0.00166 -0.00275
Si3 0.02271 0.02013 0.00857
Si4 -0.00080 0.00016 -0.00325
Si5 -0.00223 0.04836 -0.05660
Si6 0.00209 -0.00042 -0.00296
Si7 0.02486 -0.02039 0.00860
Si8 -0.00039 -0.00111 -0.00059
Si9 0.00115 0.00017 -0.00347
Si10 0.00201 0.00840 0.65114
Si11 0.00136 0.00082 -0.00267
Si12 -0.00435 -0.04885 -0.05438
Se1 -0.00011 0.00030 0.00253
Se2 0.00281 -0.00631 0.00145
Se3 0.00039 -0.00021 0.00137
Se4 -0.00168 -0.00079 0.00197
Se5 0.00076 0.00110 0.00186
Se6 -0.00368 0.00694 0.00621
Se7 0.00097 0.00051 -0.00045
Se8 -0.00057 -0.00106 0.00201
Se9 -0.00094 0.00030 0.00084
Se10 -0.00331 -0.00765 -0.00554
Se11 -0.00058 -0.00105 0.00320
Se12 0.00029 -0.00054 0.00181
Se13 -0.00062 0.00068 -0.00022
Se14 0.00178 -0.00071 0.00797
Se15 -0.00265 -0.00100 0.00110
Se16 -0.00014 0.00005 0.00171
Se17 -0.00586 0.00032 -0.00344
Se18 0.00047 0.00042 0.00163
Se19 -0.00480 0.00063 -0.00145
Se20 -0.00061 0.00030 -0.00005
Se21 -0.00137 0.00017 -0.00067
Se22 0.00198 -0.00051 0.00908
Se23 0.00009 0.00034 0.00134
Se24 -0.00048 0.00067 0.00043
Se25 0.00108 0.00036 0.00023
Se26 -0.00522 0.00635 -0.00450
Se27 0.00016 -0.00012 0.00186
Se28 0.00051 0.00053 0.00161
Se29 -0.00015 -0.00044 -0.00089
Se30 -0.00348 -0.00650 0.00757
Se31 0.00071 -0.00129 -0.00092
Se32 0.00060 0.00008 0.00169
Se33 0.00042 -0.00098 0.00288
Se34 0.00459 0.00678 0.00236
Se35 -0.00038 0.00024 -0.00015
Se36 -0.00034 -0.00111 0.00216
Sn1 0.00204 0.00579 0.00475
Sn2 0.00036 -0.00111 -0.00526
Sn3 -0.00517 0.00274 -0.00480
Sn4 -0.00110 0.00048 -0.00281
Sn5 -0.00058 -0.00035 -0.00347
Sn6 -0.00498 -0.00226 -0.00510
Sn7 0.00051 0.00081 -0.00571
Sn8 0.00317 -0.00467 0.00303

Se1 moved by 0.00000 -0.01500 0.00000
O1 0.00009 0.00106 -0.00018
O2 -0.00150 -0.00105 0.00004
O3 -0.00022 0.00119 0.00016
O4 0.00150 -0.00109 -0.00021
Si1 -0.04019 -0.03667 -0.02410
Si2 0.00295 0.00280 -0.00460
Si3 -0.00098 -0.00008 -0.00010
Si4 0.00045 0.00061 -0.00049
Si5 0.00093 0.00009 -0.00111
Si6 0.00130 0.00013 0.00018
Si7 0.00110 -0.00035 0.00012
Si8 -0.00050 0.00058 0.00130
Si9 -0.00204 0.00157 0.00236
Si10 0.00011 0.00028 0.00006
Si11 0.00055 0.00045 0.00064
Si12 -0.00110 -0.00008 0.00183
Se1 0.07285 0.07886 -0.00795
Se2 -0.00086 0.00024 -0.00052
Se3 -0.00928 -0.00690 -0.00761
Se4 -0.00129 -0.00034 -0.00021
Se5 0.00010 -0.00009 0.00137
Se6 -0.00025 0.00035 -0.00068
Se7 0.00037 0.00008 0.00099
Se8 -0.00716 -0.00590 0.00316
Se9 0.00023 0.00190 0.00037
Se10 0.00097 -0.00066 -0.00059
Se11 -0.00485 -0.00392 0.00743
Se12 -0.00007 -0.00041 0.00053
Se13 -0.00041 0.00076 -0.00081
Se14 -0.00001 -0.00063 -0.00066
Se15 -0.00075 -0.00048 0.00111
Se16 0.00015 -0.00004 0.00098
Se17 -0.00044 0.00047 -0.00093
Se18 0.00168 -0.00171 -0.00128
Se19 0.00063 0.00051 0.00102
Se20 -0.00015 0.00127 -0.00129
Se21 0.00058 -0.00037 -0.00083
Se22 -0.00030 -0.00083 -0.00019
Se23 0.00017 0.00034 0.00125
Se24 -0.00061 -0.00023 -0.00075
Se25 0.00174 -0.00122 0.00046
Se26 -0.00095 -0.00071 0.00018
Se27 0.00052 -0.00027 0.00003
Se28 -0.00223 -0.00388 0.00019
Se29 -0.00063 -0.00004 -0.00025
Se30 -0.00006 0.00013 0.00079
Se31 0.00074 -0.00357 -0.00090
Se32 0.00076 -0.00027 -0.00028
Se33 -0.00045 -0.00189 -0.00162
Se34 0.00113 0.00034 0.00036
Se35 0.00076 -0.00064 -0.00177
Se36 -0.00018 -0.00098 0.00032
Sn1 -0.00061 0.00053 0.00089
Sn2 0.00019 -0.00031 -0.00034
Sn3 0.00368 0.00404 0.00094
Sn4 -0.00267 0.00067 -0.00088
Sn5 -0.01620 -0.02382 0.03320
Sn6 0.00010 0.00026 0.00018
Sn7 0.00057 -0.00049 -0.00028
Sn8 0.00006 0.00042 -0.00101

Se1 moved by 0.00000 0.01500 0.00000
O1 0.00028 0.00118 -0.00019
O2 -0.00143 -0.00103 0.00005
O3 -0.00016 0.00110 0.00020
O4 0.00142 -0.00101 0.00003
Si1 0.04247 0.03738 0.02553
Si2 -0.00254 -0.00234 0.00239
Si3 -0.00131 -0.00023 0.00020
Si4 -0.00040 -0.00029 0.00032
Si5 0.00080 0.00003 -0.00128
Si6 -0.00054 0.00025 -0.00050
Si7 0.00120 -0.00007 0.00004
Si8 0.00011 0.00004 0.00083
Si9 0.00136 -0.00110 -0.00292
Si10 -0.00005 0.00021 0.00000
Si11 -0.00130 -0.00006 -0.00034
Si12 -0.00069 0.00027 0.00072
Se1 -0.07353 -0.07853 0.00890
Se2 -0.00084 0.00023 -0.00055
Se3 0.00925 0.00566 0.00622
Se4 -0.00101 -0.00050 0.00045
Se5 -0.00005 -0.00009 0.00143
Se6 0.00006 0.00000 -0.00068
Se7 0.00046 0.00006 -0.00049
Se8 0.00614 0.00543 -0.00286
Se9 -0.00143 -0.00165 -0.00136
Se10 0.00100 -0.00065 -0.00061
Se11 0.00316 0.00317 -0.00437
Se12 0.00080 0.00056 0.00094
Se13 -0.00025 0.00027 -0.00071
Se14 0.00001 -0.00058 -0.00032
Se15 -0.00058 -0.00038 0.00065
Se16 0.00037 0.00034 0.00079
Se17 -0.00062 0.00045 -0.00108
Se18 -0.00083 0.00110 0.00075
Se19 0.00050 0.00050 0.00100
Se20 -0.00027 -0.00086 -0.00043
Se21 0.00070 -0.00045 -0.00100
Se22 0.00065 -0.00049 0.00135
Se23 0.00058 0.00067 0.00035
Se24 -0.00021 0.00036 -0.00053
Se25 -0.00013 0.00054 -0.00347
Se26 -0.00097 -0.00052 0.00069
Se27 0.00052 0.00035 0.00105
Se28 0.00311 0.00328 -0.00065
Se29 -0.00078 0.00005 -0.00015
Se30 0.00026 0.00026 0.00067
Se31 -0.00082 0.00342 -0.00186
Se32 0.00153 -0.00030 -0.00004
Se33 0.00040 0.00075 0.00311
Se34 0.00082 0.00023 0.00053
Se35 -0.00095 0.00116 -0.00091
Se36 -0.00063 0.00020 0.00022
Sn1 -0.00049 0.00053 0.00087
Sn2 -0.00034 -0.00001 0.00071
Sn3 -0.00385 -0.00354 -0.00067
Sn4 0.00219 -0.00044 0.00148
Sn5 0.01611 0.02394 -0.03302
Sn6 0.00002 0.00016 -0.00059
Sn7 -0.00037 0.00025 -0.00022
Sn8 0.00108 0.00069 -0.00065

Se1 moved by -0.01339 0.00675 0.00000
O1 0.00010 0.00106 -0.00003
O2 -0.00145 -0.00113 0.00022
O3 -0.00025 0.00114 0.00028
O4 0.00141 -0.00095 0.00006
Si1 -0.05383 -0.02184 -0.02953
Si2 -0.00136 -0.00015 0.00011
Si3 -0.00097 0.00006 -0.00044
Si4 0.00380 -0.00236 -0.00287
Si5 0.00091 0.00007 -0.00136
Si6 0.00016 0.00054 -0.00117
Si7 0.00126 -0.00022 -0.00014
Si8 0.00030 -0.00040 0.00011
Si9 -0.00097 0.00212 0.00125
Si10 0.00008 0.00029 -0.00023
Si11 0.00204 -0.00146 0.00116
Si12 -0.00078 0.00001 0.00091
Se1 0.08366 0.02947 0.02438
Se2 -0.00081 0.00024 -0.00049
Se3 0.00099 -0.00093 -0.00097
Se4 -0.00126 -0.00065 0.00034
Se5 -0.00002 0.00014 0.00150
Se6 -0.00008 0.00018 -0.00066
Se7 0.00052 0.00002 -0.00003
Se8 -0.00218 -0.00339 0.00136
Se9 -0.01332 -0.00128 -0.00445
Se10 0.00097 -0.00058 -0.00040
Se11 0.00135 0.00147 -0.00149
Se12 0.00004 0.00023 0.00084
Se13 -0.00055 0.00050 -0.00030
Se14 -0.00013 -0.00051 -0.00049
Se15 -0.00063 -0.00029 0.00137
Se16 0.00039 0.00003 0.00106
Se17 -0.00053 0.00042 -0.00094
Se18 -0.00273 0.00264 0.00242
Se19 0.00058 0.00050 0.00112
Se20 -0.00312 -0.00012 0.00173
Se21 0.00066 -0.00038 -0.00073
Se22 0.00036 -0.00060 0.00084
Se23 0.00059 0.00060 0.00052
Se24 -0.00093 0.00031 0.00026
Se25 0.00078 -0.00004 -0.00192
Se26 -0.00094 -0.00066 0.00056
Se27 -0.00018 -0.00028 0.00060
Se28 -0.00176 -0.00409 -0.00011
Se29 -0.00077 0.00002 0.00011
Se30 0.00011 0.00018 0.00076
Se31 -0.00053 0.00104 -0.00186
Se32 0.00068 0.00050 0.00003
Se33 -0.00072 -0.00095 -0.00053
Se34 0.00089 0.00026 0.00059
Se35 0.00018 -0.00009 -0.00175
Se36 -0.00354 0.00220 -0.00027
Sn1 -0.00077 0.00055 0.00058
Sn2 -0.00012 -0.00075 0.00031
Sn3 0.00049 -0.00024 0.00027
Sn4 -0.00057 0.00159 0.00093
Sn5 -0.00868 -0.00387 0.00849
Sn6 0.00078 -0.00096 -0.00042
Sn7 -0.00012 0.00014 -0.00052
Sn8 0.00051 0.00065 -0.00095

Se1 moved by 0.01339 -0.00675 0.00000
O1 0.00028 0.00118 -0.00034
O2 -0.00147 -0.00095 -0.00014
O3 -0.00014 0.00114 0.00008
O4 0.00150 -0.00116 -0.00025
Si1 0.05548 0.02376 0.03101
Si2 0.00171 0.00059 -0.00231
Si3 -0.00133 -0.00036 0.00053
Si4 -0.00376 0.00272 0.00278
Si5 0.00082 0.00005 -0.00103
Si6 0.00061 -0.00017 0.00088
Si7 0.00104 -0.00021 0.00030
Si8 -0.00068 0.00101 0.00201
Si9 0.00029 -0.00161 -0.00187
Si10 -0.00002 0.00020 0.00030
Si11 -0.00276 0.00188 -0.00087
Si12 -0.00101 0.00018 0.00165
Se1 -0.08473 -0.03038 -0.02218
Se2 -0.00089 0.00022 -0.00058
Se3 -0.00119 -0.00040 -0.00056
Se4 -0.00103 -0.00018 -0.00011
Se5 0.00007 -0.00032 0.00129
Se6 -0.00011 0.00017 -0.00070
Se7 0.00033 0.00012 0.00052
Se8 0.00108 0.00287 -0.00102
Se9 0.01238 0.00160 0.00360
Se10 0.00100 -0.00073 -0.00080
Se11 -0.00304 -0.00216 0.00446
Se12 0.00068 -0.00008 0.00063
Se13 -0.00011 0.00054 -0.00123
Se14 0.00014 -0.00069 -0.00049
Se15 -0.00069 -0.00056 0.00040
Se16 0.00012 0.00025 0.00071
Se17 -0.00053 0.00051 -0.00107
Se18 0.00364 -0.00334 -0.00304
Se19 0.00056 0.00051 0.00090
Se20 0.00268 0.00054 -0.00340
Se21 0.00062 -0.00045 -0.00110
Se22 -0.00002 -0.00072 0.00031
Se23 0.00016 0.00040 0.00107
Se24 0.00011 -0.00019 -0.00155
Se25 0.00084 -0.00066 -0.00103
Se26 -0.00099 -0.00056 0.00031
Se27 0.00123 0.00036 0.00048
Se28 0.00269 0.00353 -0.00032
Se29 -0.00064 0.00000 -0.00051
Se30 0.00009 0.00020 0.00070
Se31 0.00045 -0.00120 -0.00092
Se32 0.00160 -0.00107 -0.00034
Se33 0.00069 -0.00019 0.00206
Se34 0.00106 0.00031 0.00030
Se35 -0.00037 0.00063 -0.00092
Se36 0.00266 -0.00295 0.00081
Sn1 -0.00033 0.00051 0.00119
Sn2 -0.00004 0.00043 0.00006
Sn3 -0.00063 0.00076 -0.00003
Sn4 0.00010 -0.00142 -0.00033
Sn5 0.00949 0.00410 -0.00961
Sn6 -0.00064 0.00136 0.00003
Sn7 0.00033 -0.00038 0.00002
Sn8 0.00063 0.00046 -0.00070

Se1 moved by 0.00008 0.00000 -0.01500
O1 0.00028 0.00110 -0.00062
O2 -0.00154 -0.00062 -0.00080
O3 -0.00011 0.00120 -0.00026
O4 0.00133 -0.00131 -0.00088
Si1 -0.05230 -0.02958 -0.05186
Si2 -0.00272 0.00065 -0.00032
Si3 -0.00154 -0.00007 0.00096
Si4 -0.00032 -0.00030 -0.00252
Si5 0.00062 0.00006 -0.00042
Si6 0.00091 -0.00051 0.00106
Si7 0.00062 -0.00031 0.00116
Si8 -0.00116 0.00110 0.00176
Si9 -0.00074 0.00069 0.00219
Si10 0.00025 0.00015 0.00122
Si11 -0.00186 0.00202 -0.00162
Si12 -0.00086 -0.00001 0.00224
Se1 0.02162 -0.00779 0.15470
Se2 -0.00078 0.00009 -0.00080
Se3 -0.00924 -0.00773 -0.00610
Se4 -0.00114 -0.00012 -0.00025
Se5 0.00019 -0.00024 0.00103
Se6 -0.00012 0.00020 -0.00079
Se7 0.00062 -0.00027 -0.00007
Se8 0.00792 0.00904 -0.00170
Se9 -0.00473 -0.00058 0.00019
Se10 0.00100 -0.00089 -0.00108
Se11 0.00293 0.00174 -0.00129
Se12 -0.00019 -0.00054 0.00070
Se13 0.00007 0.00043 -0.00100
Se14 -0.00002 -0.00084 -0.00091
Se15 -0.00071 -0.00050 0.00037
Se16 0.00016 0.00056 0.00074
Se17 -0.00039 0.00038 -0.00123
Se18 0.00156 -0.00096 -0.00076
Se19 0.00072 0.00058 0.00068
Se20 0.00268 0.00058 -0.00271
Se21 0.00067 -0.00061 -0.00158
Se22 -0.00001 -0.00061 0.00018
Se23 0.00073 0.00062 0.00057
Se24 0.00047 0.00035 -0.00165
Se25 -0.00021 0.00074 -0.00553
Se26 -0.00097 -0.00050 -0.00026
Se27 0.00058 -0.00029 0.00079
Se28 -0.00309 -0.00397 0.00087
Se29 -0.00048 0.00022 -0.00091
Se30 0.00013 0.00025 0.00042
Se31 -0.00022 -0.00047 -0.00255
Se32 0.00147 -0.00073 0.00015
Se33 -0.00068 -0.00152 -0.00103
Se34 0.00109 0.00049 0.00016
Se35 -0.00078 0.00070 -0.00217
Se36 0.00028 -0.00126 0.00124
Sn1 -0.00036 0.00055 0.00186
Sn2 -0.00006 -0.00007 0.00070
Sn3 0.00348 0.00064 -0.00061
Sn4 0.00245 -0.00195 0.00287
Sn5 0.03176 0.03909 -0.08565
Sn6 -0.00038 0.00051 0.00065
Sn7 0.00040 -0.00025 0.00038
Sn8 0.00072 0.00064 0.00010

Se1 moved by -0.00008 0.00000 0.01500
O1 0.00010 0.00113 0.00025
O2 -0.00138 -0.00146 0.00089
O3 -0.00027 0.00108 0.00062
O4 0.00159 -0.00079 0.00070
Si1 0.05424 0.03076 0.05246
Si2 0.00314 -0.00021 -0.00190
Si3 -0.00075 -0.00024 -0.00087
Si4 0.00037 0.00058 0.00236
Si5 0.00111 0.00006 -0.00197
Si6 -0.00016 0.00089 -0.00135
Si7 0.00168 -0.00011 -0.00101
Si8 0.00076 -0.00045 0.00035
Si9 0.00009 -0.00021 -0.00280
Si10 -0.00019 0.00035 -0.00116
Si11 0.00114 -0.00163 0.00193
Si12 -0.00094 0.00020 0.00031
Se1 -0.02050 0.00989 -0.15510
Se2 -0.00092 0.00037 -0.00027
Se3 0.00925 0.00661 0.00474
Se4 -0.00115 -0.00071 0.00050
Se5 -0.00014 0.00005 0.00177
Se6 -0.00008 0.00015 -0.00057
Se7 0.00022 0.00041 0.00056
Se8 -0.00905 -0.00957 0.00206
Se9 0.00358 0.00087 -0.00118
Se10 0.00096 -0.00042 -0.00012
Se11 -0.00465 -0.00255 0.00439
Se12 0.00093 0.00070 0.00077
Se13 -0.00072 0.00060 -0.00052
Se14 0.00002 -0.00036 -0.00008
Se15 -0.00062 -0.00035 0.00140
Se16 0.00034 -0.00028 0.00103
Se17 -0.00067 0.00055 -0.00078
Se18 -0.00073 0.00037 0.00023
Se19 0.00041 0.00043 0.00134
Se20 -0.00317 -0.00016 0.00106
Se21 0.00062 -0.00021 -0.00024
Se22 0.00035 -0.00071 0.00096
Se23 0.00002 0.00039 0.00104
Se24 -0.00128 -0.00022 0.00036
Se25 0.00181 -0.00141 0.00246
Se26 -0.00096 -0.00072 0.00113
Se27 0.00047 0.00040 0.00030
Se28 0.00405 0.00348 -0.00130
Se29 -0.00093 -0.00021 0.00051
Se30 0.00008 0.00013 0.00104
Se31 0.00014 0.00031 -0.00020
Se32 0.00080 0.00017 -0.00047
Se33 0.00062 0.00039 0.00254
Se34 0.00087 0.00008 0.00073
Se35 0.00059 -0.00017 -0.00050
Se36 -0.00108 0.00047 -0.00071
Sn1 -0.00074 0.00051 -0.00010
Sn2 -0.00009 -0.00025 -0.00033
Sn3 -0.00367 -0.00008 0.00087
Sn4 -0.00293 0.00213 -0.00227
Sn5 -0.03327 -0.04136 0.08789
Sn6 0.00049 -0.00009 -0.00106
Sn7 -0.00020 0.00001 -0.00090
Sn8 0.00042 0.00046 -0.00176

Se2 moved by 0.00000 -0.01500 0.00000
O1 -0.00195 -0.00383 -0.00035
O2 0.00948 -0.01004 0.01273
O3 0.00157 -0.00096 0.00074
O4 0.00202 -0.00076 0.00200
Si1 0.00020 0.00017 0.00065
Si2 0.00011 0.00016 -0.00078
Si3 -0.00516 0.00349 0.00316
Si4 -0.00015 -0.00001 0.00028
Si5 0.02651 -0.02465 0.00724
Si6 0.00003 0.00090 -0.00075
Si7 0.00003 0.00030 -0.00044
Si8 0.00234 0.00191 -0.00010
Si9 -0.00073 0.00009 0.00035
Si10 -0.00086 0.00640 -0.00651
Si11 -0.00053 0.00016 0.00050
Si12 -0.00084 -0.00062 0.00078
Se1 0.00018 0.00027 0.00121
Se2 -0.07178 0.09734 0.03808
Se3 -0.00005 -0.00071 -0.00098
Se4 -0.00125 -0.00107 0.00109
Se5 -0.00249 -0.00341 0.00073
Se6 -0.00034 0.00025 -0.00058
Se7 0.00040 0.00002 -0.00003
Se8 -0.00062 -0.00016 0.00011
Se9 -0.00050 0.00014 -0.00061
Se10 0.00573 -0.00718 -0.00718
Se11 -0.00088 -0.00026 0.00128
Se12 0.00040 0.00008 0.00061
Se13 -0.00027 0.00032 -0.00028
Se14 0.01099 -0.00803 -0.00724
Se15 -0.00015 -0.00030 -0.00011
Se16 0.00048 -0.00044 0.00067
Se17 0.00000 0.00022 -0.00155
Se18 0.00052 -0.00038 -0.00015
Se19 0.00081 0.00092 0.00149
Se20 -0.00016 0.00021 -0.00097
Se21 -0.00006 -0.00040 -0.00033
Se22 0.00013 -0.00059 0.00053
Se23 0.00036 0.00054 0.00070
Se24 -0.00020 -0.00059 -0.00087
Se25 0.00025 -0.00062 -0.00095
Se26 -0.00065 -0.00041 0.00033
Se27 0.00067 0.00007 0.00042
Se28 0.00052 -0.00036 -0.00048
Se29 -0.00004 -0.00214 0.00012
Se30 -0.00216 0.00205 -0.00049
Se31 -0.00001 -0.00013 -0.00176
Se32 0.00108 -0.00031 -0.00036
Se33 -0.00060 -0.00093 -0.00093
Se34 0.00108 0.00039 0.00046
Se35 -0.00009 0.00032 -0.00155
Se36 -0.00037 -0.00030 -0.00004
Sn1 0.02283 -0.04831 -0.04108
Sn2 0.00043 -0.00063 0.00069
Sn3 -0.00007 0.00042 0.00053
Sn4 -0.00029 -0.00022 0.00026
Sn5 0.00041 0.00010 0.00002
Sn6 0.00330 0.00148 0.00107
Sn7 -0.00021 -0.00036 -0.00108
Sn8 0.00061 0.00036 -0.00030

Se2 moved by 0.00000 0.01500 0.00000
O1 0.00230 0.00599 -0.00004
O2 -0.01254 0.00797 -0.01276
O3 -0.00197 0.00325 -0.00037
O4 0.00089 -0.00135 -0.00220
Si1 0.00050 0.00033 0.00006
Si2 0.00026 0.00028 -0.00142
Si3 0.00278 -0.00375 -0.00304
Si4 0.00018 0.00032 -0.00042
Si5 -0.02568 0.02491 -0.00989
Si6 0.00069 -0.00053 0.00048
Si7 0.00226 -0.00074 0.00058
Si8 -0.00272 -0.00123 0.00219
Si9 0.00008 0.00040 -0.00097
Si10 0.00094 -0.00587 0.00653
Si11 -0.00020 0.00025 -0.00022
Si12 -0.00095 0.00081 0.00178
Se1 0.00016 0.00026 0.00149
Se2 0.06968 -0.09560 -0.03697
Se3 -0.00005 -0.00056 -0.00049
Se4 -0.00104 0.00024 -0.00087
Se5 0.00255 0.00332 0.00208
Se6 0.00014 0.00011 -0.00078
Se7 0.00044 0.00011 0.00051
Se8 -0.00056 -0.00041 0.00023
Se9 -0.00065 0.00014 -0.00035
Se10 -0.00376 0.00568 0.00581
Se11 -0.00082 -0.00043 0.00169
Se12 0.00032 0.00006 0.00087
Se13 -0.00038 0.00071 -0.00125
Se14 -0.01121 0.00689 0.00633
Se15 -0.00116 -0.00055 0.00185
Se16 0.00004 0.00073 0.00110
Se17 -0.00105 0.00070 -0.00047
Se18 0.00031 -0.00022 -0.00040
Se19 0.00034 0.00009 0.00053
Se20 -0.00025 0.00020 -0.00076
Se21 0.00136 -0.00041 -0.00148
Se22 0.00020 -0.00074 0.00062
Se23 0.00039 0.00047 0.00090
Se24 -0.00061 0.00073 -0.00042
Se25 0.00138 -0.00009 -0.00202
Se26 -0.00127 -0.00080 0.00054
Se27 0.00038 0.00002 0.00067
Se28 0.00046 -0.00013 0.00004
Se29 -0.00129 0.00206 -0.00050
Se30 0.00249 -0.00165 0.00197
Se31 -0.00007 -0.00002 -0.00103
Se32 0.00120 -0.00025 0.00004
Se33 0.00056 -0.00017 0.00249
Se34 0.00087 0.00018 0.00043
Se35 -0.00010 0.00021 -0.00113
Se36 -0.00042 -0.00049 0.00057
Sn1 -0.02240 0.04804 0.04101
Sn2 -0.00058 0.00030 -0.00032
Sn3 -0.00011 0.00009 -0.00029
Sn4 -0.00020 0.00040 0.00034
Sn5 0.00015 -0.00001 -0.00074
Sn6 -0.00316 -0.00106 -0.00141
Sn7 0.00037 0.00008 0.00062
Sn8 0.00052 0.00074 -0.00136

Se2 moved by -0.01339 0.00675 0.00000
O1 0.00134 0.00397 -0.00093
O2 -0.01040 0.00829 -0.01217
O3 -0.00341 0.00373 -0.00003
O4 0.00057 -0.00131 -0.00238
Si1 0.00050 0.00033 0.00012
Si2 -0.00013 0.00034 -0.00138
Si3 -0.00016 -0.00293 -0.00099
Si4 0.00005 0.00013 -0.00040
Si5 -0.09769 0.04571 -0.04448
Si6 0.00124 -0.00059 -0.00016
Si7 0.00412 0.00056 0.00080
Si8 -0.00318 -0.00330 0.00363
Si9 -0.00002 0.00055 -0.00100
Si10 0.00280 -0.00576 0.00622
Si11 -0.00022 0.00030 -0.00009
Si12 -0.00099 0.00077 0.00228
Se1 0.00020 0.00025 0.00147
Se2 0.16400 -0.10716 0.01144
Se3 -0.00010 -0.00055 -0.00051
Se4 -0.00231 -0.00085 0.00035
Se5 0.00246 0.00224 0.00160
Se6 0.00001 -0.00012 -0.00065
Se7 0.00043 0.00000 0.00042
Se8 -0.00065 -0.00040 0.00015
Se9 -0.00062 0.00016 -0.00040
Se10 -0.00110 0.00141 0.00166
Se11 -0.00071 -0.00044 0.00166
Se12 0.00022 0.00005 0.00089
Se13 -0.00092 0.00117 -0.00107
Se14 -0.01201 0.00885 0.00799
Se15 -0.00080 -0.00042 0.00123
Se16 -0.00001 0.00040 0.00126
Se17 -0.00081 0.00077 -0.00092
Se18 0.00018 -0.00014 -0.00031
Se19 -0.00218 0.00096 0.00197
Se20 -0.00021 0.00020 -0.00079
Se21 -0.00427 -0.00383 -0.00107
Se22 0.00013 -0.00064 0.00048
Se23 0.00048 0.00050 0.00080
Se24 -0.00057 0.00073 -0.00006
Se25 0.00102 0.00010 -0.00263
Se26 -0.00123 -0.00154 0.00072
Se27 0.00040 0.00007 0.00068
Se28 0.00052 -0.00018 0.00004
Se29 -0.00290 0.00517 -0.00054
Se30 -0.01197 -0.00254 -0.00109
Se31 -0.00008 0.00018 -0.00074
Se32 0.00119 -0.00029 -0.00008
Se33 0.00037 -0.00069 0.00135
Se34 0.00090 0.00014 0.00035
Se35 -0.00011 0.00011 -0.00115
Se36 -0.00043 -0.00045 0.00054
Sn1 -0.02358 0.04159 0.03216
Sn2 -0.00046 0.00021 0.00003
Sn3 0.00016 -0.00024 -0.00030
Sn4 0.00029 0.00077 0.00057
Sn5 0.00002 0.00000 -0.00066
Sn6 -0.00273 -0.00136 -0.00215
Sn7 0.00256 0.00370 -0.00302
Sn8 0.00080 0.00129 -0.00070

Se2 moved by 0.01339 -0.00675 0.00000
O1 -0.00095 -0.00174 0.00055
O2 0.00732 -0.01026 0.01211
O3 0.00304 -0.00144 0.00040
O4 0.00234 -0.00080 0.00218
Si1 0.00019 0.00018 0.00059
Si2 0.00050 0.00010 -0.00081
Si3 -0.00217 0.00263 0.00110
Si4 -0.00001 0.00018 0.00027
Si5 0.09205 -0.04219 0.03845
Si6 -0.00047 0.00099 -0.00011
Si7 -0.00186 -0.00104 -0.00069
Si8 0.00287 0.00399 -0.00157
Si9 -0.00066 -0.00009 0.00041
Si10 -0.00274 0.00627 -0.00616
Si11 -0.00052 0.00011 0.00038
Si12 -0.00082 -0.00058 0.00029
Se1 0.00014 0.00028 0.00122
Se2 -0.15904 0.10606 -0.00680
Se3 0.00000 -0.00073 -0.00097
Se4 0.00003 0.00001 -0.00011
Se5 -0.00243 -0.00246 0.00119
Se6 -0.00020 0.00047 -0.00072
Se7 0.00040 0.00013 0.00006
Se8 -0.00053 -0.00017 0.00019
Se9 -0.00053 0.00011 -0.00057
Se10 0.00301 -0.00278 -0.00290
Se11 -0.00099 -0.00024 0.00130
Se12 0.00051 0.00010 0.00058
Se13 0.00026 -0.00016 -0.00043
Se14 0.01162 -0.00982 -0.00871
Se15 -0.00052 -0.00043 0.00052
Se16 0.00056 -0.00014 0.00047
Se17 -0.00024 0.00015 -0.00109
Se18 0.00065 -0.00046 -0.00023
Se19 0.00341 0.00003 -0.00004
Se20 -0.00020 0.00021 -0.00094
Se21 0.00566 0.00308 -0.00073
Se22 0.00021 -0.00069 0.00066
Se23 0.00026 0.00050 0.00080
Se24 -0.00025 -0.00061 -0.00122
Se25 0.00061 -0.00081 -0.00032
Se26 -0.00069 0.00033 0.00014
Se27 0.00065 0.00002 0.00041
Se28 0.00047 -0.00031 -0.00050
Se29 0.00166 -0.00537 0.00019
Se30 0.01208 0.00294 0.00249
Se31 0.00000 -0.00034 -0.00205
Se32 0.00110 -0.00028 -0.00025
Se33 -0.00042 -0.00042 0.00012
Se34 0.00106 0.00043 0.00053
Se35 -0.00008 0.00043 -0.00153
Se36 -0.00037 -0.00034 -0.00002
Sn1 0.02349 -0.04251 -0.03235
Sn2 0.00031 -0.00053 0.00036
Sn3 -0.00034 0.00076 0.00056
Sn4 -0.00079 -0.00063 0.00004
Sn5 0.00054 0.00010 -0.00005
Sn6 0.00287 0.00188 0.00179
Sn7 -0.00239 -0.00395 0.00248
Sn8 0.00036 -0.00019 -0.00094

Se2 moved by 0.00008 0.00000 -0.01500
O1 0.00022 0.00055 -0.00128
O2 -0.00919 0.00595 -0.00365
O3 -0.00129 0.00253 0.00077
O4 0.00120 -0.00169 -0.00116
Si1 0.00002 0.00021 0.00095
Si2 0.00019 0.00009 -0.00061
Si3 -0.00354 -0.00039 0.00189
Si4 0.00028 0.00020 0.00050
Si5 -0.04273 0.01211 -0.04003
Si6 0.00078 0.00074 0.00063
Si7 0.00014 -0.00258 -0.00233
Si8 -0.00044 -0.00077 0.00367
Si9 -0.00103 0.00002 0.00017
Si10 0.00149 -0.00048 0.00196
Si11 -0.00070 0.00014 0.00071
Si12 -0.00101 0.00036 0.00221
Se1 0.00023 0.00028 0.00108
Se2 0.02733 0.03890 0.10195
Se3 -0.00002 -0.00077 -0.00116
Se4 -0.00096 -0.00044 -0.00026
Se5 -0.00083 -0.00130 0.00058
Se6 0.00014 0.00020 -0.00074
Se7 0.00038 -0.00003 0.00008
Se8 -0.00061 -0.00010 -0.00015
Se9 -0.00053 0.00010 -0.00072
Se10 0.00358 -0.00432 -0.00317
Se11 -0.00093 -0.00016 0.00109
Se12 0.00048 0.00008 0.00047
Se13 -0.00058 0.00124 -0.00075
Se14 0.00974 -0.00726 -0.00506
Se15 -0.00051 -0.00028 0.00051
Se16 0.00081 -0.00001 0.00027
Se17 -0.00031 0.00051 -0.00146
Se18 0.00031 -0.00047 -0.00060
Se19 0.00388 -0.00036 0.00047
Se20 -0.00013 0.00019 -0.00103
Se21 0.00102 -0.00026 -0.00010
Se22 0.00012 -0.00057 0.00019
Se23 0.00041 0.00052 0.00064
Se24 -0.00036 -0.00024 -0.00097
Se25 0.00075 -0.00050 -0.00217
Se26 -0.00101 -0.00034 0.00074
Se27 0.00055 0.00005 0.00061
Se28 0.00055 -0.00042 -0.00066
Se29 -0.00335 0.00401 -0.00008
Se30 -0.00667 -0.00102 0.00230
Se31 -0.00007 -0.00019 -0.00193
Se32 0.00118 -0.00042 -0.00054
Se33 -0.00066 -0.00106 -0.00229
Se34 0.00089 0.00027 0.00026
Se35 0.00002 0.00035 -0.00163
Se36 -0.00046 -0.00026 -0.00012
Sn1 0.01829 -0.04446 -0.05142
Sn2 0.00000 -0.00011 0.00095
Sn3 0.00003 0.00050 0.00088
Sn4 -0.00013 -0.00010 0.00105
Sn5 0.00050 0.00011 0.00029
Sn6 0.00174 -0.00007 0.00176
Sn7 -0.00001 0.00062 -0.00326
Sn8 0.00082 0.00063 -0.00032

Se2 moved by -0.00008 0.00000 0.01500
O1 0.00014 0.00166 0.00090
O2 0.00621 -0.00794 0.00378
O3 0.00091 -0.00025 -0.00041
O4 0.00172 -0.00041 0.00099
Si1 0.00069 0.00030 -0.00024
Si2 0.00017 0.00036 -0.00159
Si3 0.00122 0.00009 -0.00177
Si4 -0.00025 0.00012 -0.00064
Si5 0.04380 -0.01186 0.03810
Si6 -0.00004 -0.00036 -0.00093
Si7 0.00216 0.00215 0.00248
Si8 0.00005 0.00142 -0.00157
Si9 0.00038 0.00046 -0.00077
Si10 -0.00143 0.00103 -0.00192
Si11 -0.00004 0.00028 -0.00042
Si12 -0.00078 -0.00018 0.00034
Se1 0.00011 0.00025 0.00161
Se2 -0.02922 -0.03690 -0.10301
Se3 -0.00007 -0.00050 -0.00031
Se4 -0.00133 -0.00040 0.00050
Se5 0.00087 0.00113 0.00223
Se6 -0.00033 0.00016 -0.00062
Se7 0.00046 0.00016 0.00040
Se8 -0.00057 -0.00047 0.00049
Se9 -0.00062 0.00017 -0.00025
Se10 -0.00164 0.00289 0.00191
Se11 -0.00076 -0.00052 0.00188
Se12 0.00025 0.00007 0.00100
Se13 -0.00008 -0.00020 -0.00077
Se14 -0.00985 0.00611 0.00408
Se15 -0.00081 -0.00057 0.00124
Se16 -0.00030 0.00030 0.00151
Se17 -0.00075 0.00041 -0.00055
Se18 0.00052 -0.00012 0.00006
Se19 -0.00268 0.00137 0.00152
Se20 -0.00027 0.00023 -0.00070
Se21 0.00025 -0.00058 -0.00173
Se22 0.00021 -0.00075 0.00095
Se23 0.00034 0.00049 0.00095
Se24 -0.00045 0.00037 -0.00031
Se25 0.00088 -0.00020 -0.00081
Se26 -0.00092 -0.00088 0.00012
Se27 0.00050 0.00004 0.00047
Se28 0.00043 -0.00007 0.00022
Se29 0.00201 -0.00406 -0.00032
Se30 0.00686 0.00139 -0.00080
Se31 -0.00001 0.00004 -0.00085
Se32 0.00110 -0.00015 0.00022
Se33 0.00063 -0.00003 0.00390
Se34 0.00107 0.00030 0.00063
Se35 -0.00021 0.00018 -0.00105
Se36 -0.00034 -0.00053 0.00066
Sn1 -0.01845 0.04384 0.05267
Sn2 -0.00015 -0.00021 -0.00057
Sn3 -0.00020 0.00002 -0.00063
Sn4 -0.00035 0.00027 -0.00045
Sn5 0.00005 -0.00001 -0.00102
Sn6 -0.00159 0.00051 -0.00222
Sn7 0.00018 -0.00087 0.00277
Sn8 0.00032 0.00047 -0.00133

Se3 moved by 0.00000 -0.01500 0.00000
O1 0.00020 0.00114 -0.00035
O2 -0.00151 -0.00086 -0.00030
O3 -0.00024 0.00127 -0.00004
O4 0.00143 -0.00102 -0.00027
Si1 0.02274 -0.03388 -0.03836
Si2 -0.00178 0.00159 -0.00338
Si3 -0.00115 -0.00017 0.00033
Si4 -0.00091 0.00298 0.00481
Si5 0.00078 0.00006 -0.00088
Si6 -0.00009 0.00031 0.00044
Si7 0.00081 -0.00046 0.00083
Si8 -0.00036 0.00042 0.00161
Si9 -0.00137 0.00023 -0.00003
Si10 0.00021 0.00009 0.00046
Si11 0.00284 0.00330 0.00277
Si12 -0.00078 0.00034 0.00159
Se1 -0.00331 -0.00607 -0.00593
Se2 -0.00079 0.00016 -0.00067
Se3 0.01525 0.08312 0.07345
Se4 -0.00112 -0.00033 -0.00015
Se5 0.00002 -0.00021 0.00133
Se6 -0.00027 0.00011 -0.00078
Se7 0.00088 -0.00016 0.00045
Se8 -0.00161 0.00204 0.00178
Se9 0.00537 -0.00571 -0.01132
Se10 0.00101 -0.00077 -0.00082
Se11 -0.00078 -0.00167 0.00290
Se12 -0.00607 -0.00453 -0.00364
Se13 -0.00035 0.00048 -0.00090
Se14 -0.00001 -0.00070 -0.00071
Se15 -0.00074 -0.00040 0.00099
Se16 0.00017 0.00009 0.00067
Se17 -0.00048 0.00040 -0.00098
Se18 0.00062 -0.00066 -0.00087
Se19 0.00078 0.00062 0.00081
Se20 -0.00343 -0.00053 0.00012
Se21 0.00068 -0.00051 -0.00129
Se22 0.00044 0.00010 0.00083
Se23 0.00221 -0.00042 0.00050
Se24 -0.00019 0.00013 -0.00095
Se25 0.00085 -0.00040 -0.00177
Se26 -0.00094 -0.00090 -0.00036
Se27 0.00158 0.00014 -0.00021
Se28 0.00034 -0.00054 0.00020
Se29 -0.00068 0.00013 -0.00055
Se30 0.00008 0.00021 0.00057
Se31 -0.00002 -0.00318 -0.00331
Se32 0.00060 -0.00035 -0.00009
Se33 0.00027 -0.00085 0.00056
Se34 0.00132 -0.00010 0.00096
Se35 0.00100 -0.00105 -0.00039
Se36 0.00033 -0.00494 0.00085
Sn1 -0.00056 0.00048 0.00141
Sn2 0.00004 -0.00018 -0.00010
Sn3 -0.03556 -0.02945 -0.01871
Sn4 -0.00013 -0.00006 0.00027
Sn5 0.00175 0.00010 -0.00361
Sn6 0.00017 0.00011 0.00043
Sn7 0.00029 -0.00011 0.00027
Sn8 0.00021 0.00101 -0.00048

Se3 moved by 0.00000 0.01500 0.00000
O1 0.00018 0.00109 -0.00002
O2 -0.00141 -0.00122 0.00039
O3 -0.00015 0.00102 0.00040
O4 0.00149 -0.00109 0.00009
Si1 -0.02144 0.03422 0.03767
Si2 0.00220 -0.00115 0.00119
Si3 -0.00115 -0.00014 -0.00024
Si4 0.00098 -0.00266 -0.00495
Si5 0.00096 0.00007 -0.00152
Si6 0.00084 0.00008 -0.00073
Si7 0.00148 0.00003 -0.00068
Si8 -0.00002 0.00022 0.00051
Si9 0.00067 0.00026 -0.00059
Si10 -0.00015 0.00041 -0.00040
Si11 -0.00357 -0.00290 -0.00252
Si12 -0.00101 -0.00014 0.00096
Se1 0.00361 0.00649 0.00845
Se2 -0.00092 0.00031 -0.00040
Se3 -0.01724 -0.08444 -0.07428
Se4 -0.00117 -0.00050 0.00039
Se5 0.00002 0.00002 0.00147
Se6 0.00007 0.00024 -0.00058
Se7 -0.00005 0.00030 0.00004
Se8 0.00041 -0.00260 -0.00136
Se9 -0.00640 0.00593 0.01027
Se10 0.00096 -0.00055 -0.00038
Se11 -0.00092 0.00096 0.00006
Se12 0.00693 0.00476 0.00511
Se13 -0.00031 0.00055 -0.00062
Se14 0.00002 -0.00051 -0.00027
Se15 -0.00059 -0.00045 0.00077
Se16 0.00034 0.00019 0.00111
Se17 -0.00058 0.00052 -0.00103
Se18 0.00021 0.00006 0.00033
Se19 0.00036 0.00038 0.00121
Se20 0.00300 0.00092 -0.00182
Se21 0.00060 -0.00032 -0.00053
Se22 -0.00009 -0.00142 0.00033
Se23 -0.00150 0.00146 0.00111
Se24 -0.00062 -0.00001 -0.00033
Se25 0.00078 -0.00030 -0.00121
Se26 -0.00099 -0.00032 0.00123
Se27 -0.00053 -0.00004 0.00128
Se28 0.00065 0.00004 -0.00066
Se29 -0.00073 -0.00012 0.00015
Se30 0.00012 0.00018 0.00089
Se31 -0.00007 0.00313 0.00062
Se32 0.00169 -0.00022 -0.00023
Se33 -0.00030 -0.00025 0.00097
Se34 0.00063 0.00067 -0.00007
Se35 -0.00118 0.00159 -0.00231
Se36 -0.00111 0.00415 -0.00032
Sn1 -0.00053 0.00058 0.00034
Sn2 -0.00020 -0.00015 0.00046
Sn3 0.03655 0.03017 0.01985
Sn4 -0.00037 0.00025 0.00029
Sn5 -0.00122 -0.00005 0.00289
Sn6 -0.00004 0.00031 -0.00083
Sn7 -0.00008 -0.00013 -0.00077
Sn8 0.00092 0.00008 -0.00118

Se3 moved by -0.01339 0.00675 0.00000
O1 0.00015 0.00101 -0.00027
O2 -0.00147 -0.00107 0.00007
O3 -0.00003 0.00091 0.00027
O4 0.00178 -0.00112 -0.00058
Si1 -0.05333 0.03918 0.06264
Si2 0.00433 -0.00103 0.00058
Si3 -0.00113 -0.00016 0.00013
Si4 0.00032 -0.00042 -0.00628
Si5 0.00095 -0.00003 -0.00124
Si6 0.00122 -0.00023 -0.00081
Si7 0.00137 0.00001 -0.00057
Si8 -0.00031 0.00030 0.00078
Si9 0.00166 0.00125 -0.00088
Si10 -0.00012 0.00059 0.00024
Si11 -0.00045 -0.00218 0.00258
Si12 -0.00251 -0.00130 0.00309
Se1 -0.00134 -0.00522 -0.00370
Se2 -0.00093 0.00027 -0.00046
Se3 0.11909 -0.02370 -0.05350
Se4 -0.00119 -0.00047 0.00039
Se5 0.00006 0.00012 0.00135
Se6 0.00010 0.00049 -0.00070
Se7 -0.00045 0.00038 0.00018
Se8 0.00023 -0.00092 0.00323
Se9 -0.00724 0.00824 0.01293
Se10 0.00089 -0.00061 -0.00062
Se11 -0.00191 -0.00017 0.00134
Se12 -0.00014 -0.00090 -0.00085
Se13 -0.00032 0.00042 -0.00054
Se14 -0.00012 -0.00048 -0.00046
Se15 -0.00053 -0.00035 0.00062
Se16 0.00041 0.00018 0.00116
Se17 -0.00059 0.00055 -0.00110
Se18 -0.00008 0.00042 0.00096
Se19 0.00040 0.00041 0.00103
Se20 -0.00345 -0.00013 -0.00056
Se21 0.00059 -0.00033 -0.00062
Se22 -0.00114 -0.00133 -0.00210
Se23 -0.00218 0.00125 0.00168
Se24 -0.00067 0.00019 -0.00051
Se25 0.00106 -0.00029 -0.00142
Se26 -0.00098 -0.00032 0.00119
Se27 -0.00051 -0.00047 0.00130
Se28 0.00013 -0.00047 -0.00030
Se29 -0.00069 -0.00008 0.00002
Se30 0.00015 0.00019 0.00078
Se31 0.00003 0.00540 0.00258
Se32 0.00102 -0.00034 -0.00057
Se33 -0.00112 -0.00067 0.00041
Se34 0.00096 0.00098 -0.00037
Se35 -0.00149 0.00125 -0.00237
Se36 -0.00232 0.00208 0.00008
Sn1 -0.00039 0.00068 0.00058
Sn2 0.00017 -0.00007 0.00046
Sn3 -0.05063 -0.02333 -0.01799
Sn4 -0.00204 0.00064 0.00032
Sn5 0.00288 0.00092 -0.00149
Sn6 0.00069 -0.00015 -0.00044
Sn7 -0.00006 -0.00002 -0.00063
Sn8 0.00119 0.00003 -0.00104

Se3 moved by 0.01339 -0.00675 0.00000
O1 0.00022 0.00122 -0.00010
O2 -0.00146 -0.00101 0.00001
O3 -0.00036 0.00138 0.00009
O4 0.00113 -0.00099 0.00038
Si1 0.05446 -0.03956 -0.06464
Si2 -0.00393 0.00150 -0.00279
Si3 -0.00118 -0.00014 -0.00003
Si4 -0.00028 0.00071 0.00617
Si5 0.00079 0.00016 -0.00114
Si6 -0.00048 0.00062 0.00053
Si7 0.00092 -0.00044 0.00074
Si8 -0.00008 0.00033 0.00135
Si9 -0.00231 -0.00076 0.00024
Si10 0.00018 -0.00010 -0.00016
Si11 -0.00026 0.00259 -0.00229
Si12 0.00073 0.00151 -0.00052
Se1 0.00170 0.00568 0.00638
Se2 -0.00077 0.00019 -0.00062
Se3 -0.11999 0.02269 0.05457
Se4 -0.00110 -0.00036 -0.00016
Se5 -0.00001 -0.00030 0.00145
Se6 -0.00029 -0.00014 -0.00066
Se7 0.00128 -0.00026 0.00030
Se8 -0.00142 0.00034 -0.00289
Se9 0.00632 -0.00821 -0.01414
Se10 0.00107 -0.00070 -0.00058
Se11 0.00021 -0.00051 0.00163
Se12 0.00085 0.00107 0.00228
Se13 -0.00034 0.00061 -0.00099
Se14 0.00012 -0.00073 -0.00053
Se15 -0.00079 -0.00050 0.00114
Se16 0.00010 0.00010 0.00061
Se17 -0.00046 0.00037 -0.00091
Se18 0.00092 -0.00103 -0.00151
Se19 0.00074 0.00060 0.00099
Se20 0.00299 0.00052 -0.00116
Se21 0.00069 -0.00049 -0.00121
Se22 0.00151 0.00000 0.00328
Se23 0.00288 -0.00022 -0.00006
Se24 -0.00014 -0.00006 -0.00078
Se25 0.00056 -0.00042 -0.00156
Se26 -0.00095 -0.00090 -0.00034
Se27 0.00156 0.00056 -0.00022
Se28 0.00085 -0.00001 -0.00014
Se29 -0.00071 0.00010 -0.00043
Se30 0.00005 0.00019 0.00068
Se31 -0.00009 -0.00554 -0.00530
Se32 0.00126 -0.00022 0.00026
Se33 0.00107 -0.00043 0.00112
Se34 0.00099 -0.00040 0.00125
Se35 0.00128 -0.00070 -0.00034
Se36 0.00156 -0.00293 0.00045
Sn1 -0.00071 0.00038 0.00119
Sn2 -0.00034 -0.00027 -0.00007
Sn3 0.05059 0.02473 0.01861
Sn4 0.00154 -0.00046 0.00028
Sn5 -0.00233 -0.00079 0.00074
Sn6 -0.00056 0.00055 0.00004
Sn7 0.00026 -0.00023 0.00014
Sn8 -0.00005 0.00107 -0.00060

Se3 moved by 0.00008 0.00000 -0.01500
O1 -0.00003 0.00078 -0.00075
O2 -0.00168 -0.00036 -0.00145
O3 -0.00013 0.00139 -0.00069
O4 0.00105 -0.00172 -0.00178
Si1 0.04858 -0.04328 -0.08623
Si2 -0.00209 0.00311 -0.00424
Si3 -0.00136 0.00069 0.00051
Si4 -0.00063 0.00163 0.00188
Si5 0.00054 0.00020 0.00022
Si6 -0.00017 -0.00051 0.00023
Si7 -0.00023 -0.00071 0.00234
Si8 -0.00074 0.00028 0.00243
Si9 0.00044 0.00010 -0.00031
Si10 0.00080 0.00023 0.00214
Si11 0.00147 0.00067 -0.00130
Si12 -0.00058 -0.00028 0.00354
Se1 -0.00357 -0.00666 -0.00415
Se2 -0.00072 -0.00001 -0.00096
Se3 -0.02604 0.07450 0.13444
Se4 -0.00105 -0.00013 -0.00038
Se5 0.00006 0.00002 0.00083
Se6 -0.00050 0.00075 -0.00082
Se7 0.00103 -0.00052 0.00040
Se8 0.00323 -0.00043 -0.01201
Se9 0.00226 -0.00318 -0.00418
Se10 0.00092 -0.00097 -0.00116
Se11 -0.00026 -0.00135 0.00318
Se12 0.00045 0.00044 0.00149
Se13 -0.00005 0.00056 -0.00140
Se14 -0.00007 -0.00102 -0.00114
Se15 -0.00073 -0.00048 0.00110
Se16 0.00039 0.00090 0.00064
Se17 0.00009 0.00020 -0.00127
Se18 0.00042 -0.00028 -0.00012
Se19 0.00098 0.00066 0.00046
Se20 -0.00051 0.00033 0.00013
Se21 0.00086 -0.00076 -0.00209
Se22 -0.00185 -0.00111 -0.00156
Se23 0.00276 -0.00029 0.00013
Se24 -0.00026 0.00043 -0.00111
Se25 0.00045 -0.00052 -0.00237
Se26 -0.00085 -0.00034 -0.00151
Se27 0.00079 -0.00011 0.00079
Se28 -0.00001 -0.00017 0.00049
Se29 -0.00064 0.00039 -0.00105
Se30 0.00012 0.00027 0.00030
Se31 0.00000 -0.00580 -0.00405
Se32 0.00111 0.00030 0.00072
Se33 -0.00051 -0.00035 0.00011
Se34 0.00080 0.00197 -0.00261
Se35 -0.00275 0.00265 -0.00314
Se36 0.00008 -0.00166 0.00049
Sn1 -0.00033 0.00056 0.00238
Sn2 -0.00046 -0.00191 -0.00012
Sn3 -0.02476 -0.01827 -0.01972
Sn4 0.00391 -0.00291 0.00321
Sn5 0.00014 0.00183 -0.00359
Sn6 0.00034 0.00003 0.00098
Sn7 0.00018 -0.00009 0.00131
Sn8 -0.00068 0.00030 0.00041

Se3 moved by -0.00008 0.00000 0.01500
O1 0.00041 0.00146 0.00038
O2 -0.00125 -0.00173 0.00154
O3 -0.00026 0.00089 0.00105
O4 0.00187 -0.00038 0.00161
Si1 -0.04499 0.04049 0.08249
Si2 0.00247 -0.00270 0.00209
Si3 -0.00093 -0.00101 -0.00041
Si4 0.00065 -0.00131 -0.00204
Si5 0.00119 -0.00007 -0.00262
Si6 0.00092 0.00088 -0.00053
Si7 0.00254 0.00028 -0.00219
Si8 0.00036 0.00036 -0.00031
Si9 -0.00110 0.00039 -0.00030
Si10 -0.00074 0.00026 -0.00208
Si11 -0.00222 -0.00023 0.00160
Si12 -0.00121 0.00048 -0.00101
Se1 0.00383 0.00707 0.00662
Se2 -0.00099 0.00048 -0.00011
Se3 0.02213 -0.07310 -0.13143
Se4 -0.00124 -0.00071 0.00062
Se5 -0.00001 -0.00021 0.00197
Se6 0.00031 -0.00041 -0.00054
Se7 -0.00020 0.00066 0.00008
Se8 -0.00426 -0.00018 0.01214
Se9 -0.00339 0.00346 0.00328
Se10 0.00105 -0.00034 -0.00004
Se11 -0.00143 0.00069 -0.00023
Se12 0.00029 -0.00029 -0.00006
Se13 -0.00062 0.00047 -0.00013
Se14 0.00008 -0.00019 0.00016
Se15 -0.00060 -0.00037 0.00066
Se16 0.00012 -0.00060 0.00114
Se17 -0.00116 0.00073 -0.00074
Se18 0.00041 -0.00031 -0.00041
Se19 0.00015 0.00035 0.00156
Se20 0.00017 0.00009 -0.00187
Se21 0.00042 -0.00006 0.00027
Se22 0.00225 -0.00021 0.00275
Se23 -0.00204 0.00132 0.00146
Se24 -0.00055 -0.00029 -0.00017
Se25 0.00117 -0.00018 -0.00061
Se26 -0.00108 -0.00090 0.00239
Se27 0.00025 0.00020 0.00030
Se28 0.00100 -0.00032 -0.00094
Se29 -0.00077 -0.00038 0.00065
Se30 0.00008 0.00012 0.00117
Se31 -0.00011 0.00580 0.00140
Se32 0.00117 -0.00088 -0.00105
Se33 0.00048 -0.00076 0.00144
Se34 0.00116 -0.00145 0.00357
Se35 0.00253 -0.00207 0.00045
Se36 -0.00088 0.00087 0.00004
Sn1 -0.00077 0.00050 -0.00062
Sn2 0.00032 0.00161 0.00050
Sn3 0.02535 0.01937 0.02008
Sn4 -0.00435 0.00305 -0.00262
Sn5 0.00040 -0.00177 0.00288
Sn6 -0.00023 0.00039 -0.00140
Sn7 0.00002 -0.00015 -0.00182
Sn8 0.00184 0.00081 -0.00207

Se4 moved by 0.00000 -0.01500 0.00000
O1 0.00020 0.00119 0.00000
O2 -0.00197 -0.00151 -0.00019
O3 -0.00007 0.00103 0.00026
O4 0.00137 -0.00105 0.00053
Si1 0.00080 0.00039 -0.00026
Si2 0.00041 0.00023 -0.00148
Si3 -0.00080 -0.00085 -0.00047
Si4 -0.00053 -0.00005 -0.00034
Si5 0.00273 0.00185 0.00070
Si6 -0.02548 -0.03477 0.03748
Si7 0.00086 0.00018 0.00015
Si8 -0.00305 0.00370 -0.00075
Si9 0.00038 0.00037 -0.00068
Si10 0.00001 0.00064 -0.00033
Si11 -0.00028 0.00029 -0.00033
Si12 -0.00078 0.00006 0.00048
Se1 -0.00005 0.00034 0.00164
Se2 -0.00166 -0.00042 -0.00056
Se3 -0.00007 -0.00055 -0.00045
Se4 -0.00662 0.07030 -0.06791
Se5 0.00319 -0.00107 0.00033
Se6 -0.00011 0.00036 -0.00044
Se7 0.00043 0.00016 0.00047
Se8 -0.00071 -0.00049 0.00068
Se9 -0.00040 0.00011 -0.00028
Se10 0.00049 -0.00016 -0.00034
Se11 -0.00082 -0.00042 0.00175
Se12 0.00038 0.00003 0.00090
Se13 0.00583 -0.00352 0.00287
Se14 -0.00024 -0.00161 -0.00164
Se15 -0.00084 -0.00044 0.00149
Se16 -0.00592 -0.00602 0.00947
Se17 -0.00067 0.00046 -0.00082
Se18 0.00109 0.00171 -0.00108
Se19 0.00056 0.00033 0.00091
Se20 -0.00025 0.00012 -0.00085
Se21 -0.00022 0.00030 -0.00196
Se22 0.00020 -0.00076 0.00087
Se23 0.00028 0.00048 0.00098
Se24 0.00240 -0.00611 0.00571
Se25 0.00136 -0.00339 -0.00210
Se26 -0.00091 -0.00066 0.00044
Se27 -0.00039 -0.00174 -0.00148
Se28 0.00031 -0.00058 0.00004
Se29 -0.00041 -0.00005 -0.00039
Se30 0.00110 -0.00244 0.00236
Se31 -0.00008 -0.00008 -0.00122
Se32 0.00115 -0.00020 0.00015
Se33 0.00008 -0.00062 0.00018
Se34 0.00100 0.00025 0.00058
Se35 -0.00099 0.00028 -0.00089
Se36 -0.00037 -0.00045 0.00047
Sn1 -0.00012 0.00103 0.00119
Sn2 -0.00024 -0.00020 -0.00047
Sn3 -0.00025 0.00027 -0.00038
Sn4 0.00062 0.00298 -0.00359
Sn5 0.00017 -0.00019 -0.00095
Sn6 -0.00123 0.00023 0.00315
Sn7 0.02878 -0.01980 0.01766
Sn8 0.00035 0.00048 -0.00128

Se4 moved by 0.00000 0.01500 0.00000
O1 0.00018 0.00104 -0.00037
O2 -0.00095 -0.00055 0.00027
O3 -0.00031 0.00126 0.00011
O4 0.00155 -0.00106 -0.00073
Si1 -0.00010 0.00013 0.00096
Si2 -0.00005 0.00021 -0.00071
Si3 -0.00150 0.00055 0.00058
Si4 0.00058 0.00037 0.00023
Si5 -0.00105 -0.00175 -0.00311
Si6 0.02544 0.03488 -0.03627
Si7 0.00143 -0.00061 0.00000
Si8 0.00268 -0.00305 0.00291
Si9 -0.00100 0.00011 0.00008
Si10 0.00006 -0.00017 0.00040
Si11 -0.00046 0.00012 0.00062
Si12 -0.00102 0.00013 0.00209
Se1 0.00039 0.00018 0.00105
Se2 -0.00003 0.00090 -0.00052
Se3 -0.00003 -0.00072 -0.00102
Se4 0.00582 -0.07064 0.06710
Se5 -0.00313 0.00086 0.00244
Se6 -0.00008 -0.00001 -0.00093
Se7 0.00041 -0.00003 0.00001
Se8 -0.00046 -0.00008 -0.00033
Se9 -0.00074 0.00015 -0.00068
Se10 0.00147 -0.00117 -0.00086
Se11 -0.00087 -0.00026 0.00121
Se12 0.00035 0.00012 0.00057
Se13 -0.00659 0.00461 -0.00439
Se14 0.00024 0.00040 0.00067
Se15 -0.00048 -0.00041 0.00027
Se16 0.00635 0.00628 -0.00763
Se17 -0.00039 0.00046 -0.00120
Se18 -0.00023 -0.00230 0.00047
Se19 0.00057 0.00068 0.00111
Se20 -0.00016 0.00029 -0.00088
Se21 0.00149 -0.00114 0.00012
Se22 0.00013 -0.00056 0.00028
Se23 0.00046 0.00053 0.00061
Se24 -0.00316 0.00612 -0.00685
Se25 0.00024 0.00269 -0.00088
Se26 -0.00102 -0.00056 0.00042
Se27 0.00142 0.00184 0.00259
Se28 0.00066 0.00010 -0.00049
Se29 -0.00100 0.00006 -0.00002
Se30 -0.00092 0.00291 -0.00098
Se31 0.00000 -0.00007 -0.00157
Se32 0.00114 -0.00037 -0.00047
Se33 -0.00012 -0.00049 0.00136
Se34 0.00096 0.00032 0.00031
Se35 0.00079 0.00025 -0.00178
Se36 -0.00043 -0.00034 0.00006
Sn1 -0.00098 0.00002 0.00059
Sn2 0.00009 -0.00011 0.00085
Sn3 0.00007 0.00024 0.00063
Sn4 -0.00114 -0.00281 0.00417
Sn5 0.00040 0.00029 0.00023
Sn6 0.00136 0.00011 -0.00356
Sn7 -0.02912 0.01942 -0.01873
Sn8 0.00080 0.00063 -0.00037

Se4 moved by -0.01339 0.00675 0.00000
O1 0.00012 0.00090 -0.00017
O2 -0.00191 -0.00152 0.00036
O3 0.00076 0.00043 -0.00014
O4 0.00146 -0.00128 0.00003
Si1 0.00076 0.00042 0.00034
Si2 0.00017 0.00025 -0.00088
Si3 -0.00111 0.00003 0.00018
Si4 -0.00156 -0.00062 -0.00012
Si5 0.00309 0.00021 -0.00139
Si6 -0.03647 -0.01169 0.02730
Si7 -0.00077 0.00084 0.00213
Si8 0.00257 -0.00016 0.00617
Si9 0.00102 -0.00062 -0.00051
Si10 -0.00027 0.00108 -0.00028
Si11 -0.00064 0.00019 0.00035
Si12 -0.00092 0.00001 0.00116
Se1 0.00009 0.00010 0.00121
Se2 -0.00171 0.00044 -0.00037
Se3 -0.00007 -0.00065 -0.00078
Se4 0.14555 -0.03869 0.02413
Se5 -0.00546 0.00151 0.00278
Se6 -0.00013 0.00029 -0.00065
Se7 0.00040 0.00006 0.00012
Se8 -0.00111 -0.00066 0.00059
Se9 -0.00043 0.00024 -0.00049
Se10 0.00089 -0.00081 -0.00070
Se11 -0.00100 -0.00034 0.00131
Se12 0.00034 0.00017 0.00078
Se13 -0.00732 0.00523 -0.00681
Se14 -0.00087 0.00012 0.00047
Se15 -0.00077 -0.00040 0.00072
Se16 -0.00178 -0.00338 0.00509
Se17 -0.00059 0.00044 -0.00112
Se18 0.00058 -0.00182 0.00324
Se19 0.00042 -0.00017 0.00052
Se20 -0.00018 0.00007 -0.00097
Se21 -0.00089 -0.00079 -0.00378
Se22 0.00018 -0.00064 0.00056
Se23 0.00038 0.00051 0.00074
Se24 -0.00340 0.01110 -0.01026
Se25 -0.00157 0.00084 -0.00196
Se26 -0.00083 -0.00033 0.00005
Se27 0.00028 0.00020 0.00050
Se28 -0.00045 0.00019 -0.00092
Se29 -0.00107 0.00006 -0.00061
Se30 0.00082 -0.00177 0.00283
Se31 -0.00002 -0.00009 -0.00148
Se32 0.00117 -0.00033 -0.00028
Se33 -0.00043 -0.00004 0.00101
Se34 0.00099 0.00035 0.00042
Se35 -0.00033 0.00060 -0.00124
Se36 -0.00010 -0.00035 0.00011
Sn1 0.00021 0.00058 0.00081
Sn2 0.00003 -0.00032 0.00040
Sn3 -0.00010 0.00020 0.00027
Sn4 -0.00100 -0.00104 -0.00207
Sn5 0.00112 0.00047 -0.00003
Sn6 0.00337 -0.00138 -0.00393
Sn7 -0.09213 0.04143 -0.04418
Sn8 0.00063 0.00029 -0.00054

Se4 moved by 0.01339 -0.00675 0.00000
O1 0.00026 0.00133 -0.00021
O2 -0.00102 -0.00056 -0.00028
O3 -0.00114 0.00185 0.00049
O4 0.00146 -0.00083 -0.00022
Si1 -0.00006 0.00010 0.00036
Si2 0.00019 0.00019 -0.00131
Si3 -0.00119 -0.00033 -0.00007
Si4 0.00162 0.00096 0.00000
Si5 -0.00133 -0.00010 -0.00100
Si6 0.03764 0.01194 -0.02773
Si7 0.00303 -0.00126 -0.00194
Si8 -0.00286 0.00075 -0.00396
Si9 -0.00167 0.00110 -0.00011
Si10 0.00033 -0.00058 0.00036
Si11 -0.00009 0.00023 -0.00006
Si12 -0.00088 0.00018 0.00141
Se1 0.00025 0.00042 0.00147
Se2 0.00000 0.00004 -0.00071
Se3 -0.00002 -0.00062 -0.00069
Se4 -0.14422 0.03593 -0.02053
Se5 0.00561 -0.00176 -0.00003
Se6 -0.00006 0.00007 -0.00072
Se7 0.00044 0.00008 0.00036
Se8 -0.00005 0.00008 -0.00024
Se9 -0.00071 0.00002 -0.00048
Se10 0.00108 -0.00051 -0.00050
Se11 -0.00070 -0.00034 0.00165
Se12 0.00039 -0.00002 0.00068
Se13 0.00635 -0.00397 0.00522
Se14 0.00087 -0.00133 -0.00144
Se15 -0.00055 -0.00045 0.00104
Se16 0.00232 0.00368 -0.00335
Se17 -0.00047 0.00048 -0.00089
Se18 0.00028 0.00121 -0.00381
Se19 0.00072 0.00117 0.00148
Se20 -0.00022 0.00034 -0.00076
Se21 0.00210 -0.00007 0.00187
Se22 0.00016 -0.00068 0.00058
Se23 0.00037 0.00050 0.00085
Se24 0.00261 -0.01104 0.00910
Se25 0.00318 -0.00147 -0.00097
Se26 -0.00110 -0.00089 0.00081
Se27 0.00074 -0.00013 0.00057
Se28 0.00143 -0.00068 0.00046
Se29 -0.00035 -0.00004 0.00021
Se30 -0.00063 0.00218 -0.00139
Se31 -0.00006 -0.00006 -0.00131
Se32 0.00111 -0.00024 -0.00004
Se33 0.00039 -0.00107 0.00053
Se34 0.00097 0.00022 0.00047
Se35 0.00014 -0.00007 -0.00144
Se36 -0.00070 -0.00044 0.00041
Sn1 -0.00130 0.00050 0.00095
Sn2 -0.00018 0.00000 -0.00002
Sn3 -0.00008 0.00032 -0.00001
Sn4 0.00051 0.00114 0.00269
Sn5 -0.00055 -0.00037 -0.00069
Sn6 -0.00326 0.00175 0.00349
Sn7 0.08839 -0.03962 0.04051
Sn8 0.00052 0.00081 -0.00111

Se4 moved by 0.00008 0.00000 -0.01500
O1 0.00062 0.00137 -0.00078
O2 -0.00073 0.00010 -0.00018
O3 0.00059 0.00062 -0.00087
O4 0.00165 -0.00157 -0.00188
Si1 -0.00034 0.00123 0.00056
Si2 -0.00032 0.00009 0.00000
Si3 -0.00156 -0.00030 0.00084
Si4 0.00465 0.00305 0.00300
Si5 -0.00084 -0.00344 -0.00347
Si6 0.04273 0.03774 -0.06972
Si7 -0.00013 0.00112 0.00421
Si8 0.00189 -0.00002 0.00023
Si9 0.00087 0.00040 -0.00090
Si10 -0.00058 -0.00002 0.00189
Si11 -0.00082 0.00027 0.00144
Si12 -0.00148 0.00023 0.00320
Se1 0.00026 -0.00006 0.00097
Se2 -0.00008 0.00123 -0.00092
Se3 0.00012 -0.00090 -0.00124
Se4 -0.00915 -0.06684 0.12312
Se5 -0.00023 -0.00010 0.00245
Se6 0.00003 -0.00005 -0.00126
Se7 0.00037 -0.00019 -0.00047
Se8 -0.00067 -0.00054 0.00048
Se9 -0.00055 -0.00110 -0.00108
Se10 0.00144 -0.00097 -0.00142
Se11 -0.00096 0.00002 0.00092
Se12 0.00072 0.00008 0.00012
Se13 -0.00069 0.00047 -0.00016
Se14 0.00061 0.00019 0.00119
Se15 -0.00073 -0.00020 -0.00009
Se16 0.00319 0.00318 -0.00170
Se17 -0.00055 0.00054 -0.00149
Se18 0.00371 0.00059 -0.01138
Se19 0.00044 -0.00050 0.00047
Se20 -0.00014 0.00006 -0.00125
Se21 -0.00396 -0.00090 -0.00436
Se22 0.00021 -0.00034 -0.00032
Se23 0.00050 0.00052 0.00034
Se24 -0.00316 0.00730 -0.00591
Se25 -0.00005 0.00044 -0.00153
Se26 -0.00109 -0.00007 -0.00059
Se27 -0.00262 -0.00370 -0.00286
Se28 -0.00034 -0.00037 -0.00101
Se29 -0.00075 -0.00060 0.00057
Se30 -0.00166 0.00462 -0.00168
Se31 0.00008 -0.00009 -0.00186
Se32 0.00116 -0.00060 -0.00088
Se33 -0.00045 -0.00063 0.00165
Se34 0.00097 0.00049 0.00006
Se35 0.00006 0.00039 -0.00103
Se36 -0.00098 -0.00023 -0.00068
Sn1 -0.00067 0.00247 0.00048
Sn2 0.00034 -0.00002 0.00162
Sn3 -0.00017 0.00023 0.00158
Sn4 -0.00121 -0.00147 0.00112
Sn5 0.00088 0.00018 0.00063
Sn6 -0.00023 -0.00204 -0.00404
Sn7 -0.03169 0.01837 -0.02673
Sn8 0.00148 0.00025 0.00062

Se4 moved by -0.00008 0.00000 0.01500
O1 -0.00024 0.00087 0.00041
O2 -0.00218 -0.00216 0.00027
O3 -0.00098 0.00167 0.00123
O4 0.00127 -0.00053 0.00168
Si1 0.00104 -0.00073 0.00015
Si2 0.00069 0.00035 -0.00220
Si3 -0.00073 -0.00002 -0.00075
Si4 -0.00468 -0.00279 -0.00314
Si5 0.00255 0.00352 0.00103
Si6 -0.04469 -0.04030 0.07292
Si7 0.00242 -0.00154 -0.00403
Si8 -0.00225 0.00068 0.00189
Si9 -0.00153 0.00009 0.00029
Si10 0.00064 0.00050 -0.00181
Si11 0.00008 0.00014 -0.00115
Si12 -0.00032 -0.00003 -0.00063
Se1 0.00008 0.00059 0.00172
Se2 -0.00160 -0.00073 -0.00016
Se3 -0.00022 -0.00037 -0.00024
Se4 0.01077 0.06814 -0.12635
Se5 0.00022 -0.00006 0.00037
Se6 -0.00023 0.00040 -0.00010
Se7 0.00047 0.00032 0.00095
Se8 -0.00050 -0.00003 -0.00014
Se9 -0.00059 0.00139 0.00012
Se10 0.00054 -0.00035 0.00018
Se11 -0.00073 -0.00071 0.00204
Se12 0.00000 0.00007 0.00135
Se13 0.00000 0.00058 -0.00133
Se14 -0.00061 -0.00139 -0.00216
Se15 -0.00059 -0.00065 0.00185
Se16 -0.00267 -0.00287 0.00341
Se17 -0.00051 0.00039 -0.00053
Se18 -0.00301 -0.00122 0.01106
Se19 0.00069 0.00151 0.00155
Se20 -0.00026 0.00035 -0.00048
Se21 0.00515 0.00004 0.00250
Se22 0.00012 -0.00098 0.00147
Se23 0.00025 0.00049 0.00125
Se24 0.00241 -0.00729 0.00483
Se25 0.00170 -0.00114 -0.00144
Se26 -0.00084 -0.00115 0.00146
Se27 0.00372 0.00389 0.00401
Se28 0.00132 -0.00011 0.00056
Se29 -0.00067 0.00060 -0.00097
Se30 0.00184 -0.00411 0.00302
Se31 -0.00016 -0.00006 -0.00093
Se32 0.00112 0.00003 0.00056
Se33 0.00041 -0.00048 -0.00011
Se34 0.00098 0.00008 0.00083
Se35 -0.00025 0.00014 -0.00165
Se36 0.00019 -0.00056 0.00121
Sn1 -0.00043 -0.00138 0.00129
Sn2 -0.00049 -0.00029 -0.00124
Sn3 -0.00001 0.00028 -0.00133
Sn4 0.00073 0.00163 -0.00051
Sn5 -0.00031 -0.00007 -0.00135
Sn6 0.00036 0.00241 0.00361
Sn7 0.03084 -0.01793 0.02596
Sn8 -0.00033 0.00086 -0.00226

Se5 moved by 0.00000 -0.01500 0.00000
O1 0.00049 0.00110 -0.00061
O2 -0.00166 -0.00128 -0.00151
O3 -0.00072 0.00121 -0.00009
O4 0.00125 -0.00127 -0.00054
Si1 0.00009 0.00008 0.00089
Si2 0.00038 -0.00003 -0.00120
Si3 -0.00221 0.00022 0.00106
Si4 0.00032 0.00016 -0.00060
Si5 -0.00005 0.00125 0.00142
Si6 0.00141 -0.00015 0.00036
Si7 0.00168 -0.00017 0.00030
Si8 -0.04364 -0.04030 -0.02793
Si9 0.00257 0.00241 -0.00399
Si10 0.00079 0.00004 0.00125
Si11 -0.00025 0.00021 -0.00002
Si12 -0.00064 0.00032 0.00160
Se1 0.00042 0.00027 0.00120
Se2 0.00008 -0.00318 -0.00176
Se3 0.00012 -0.00075 -0.00062
Se4 0.00020 -0.00137 0.00011
Se5 0.07941 0.08626 -0.00741
Se6 -0.00012 0.00015 -0.00068
Se7 0.00020 0.00034 0.00061
Se8 -0.00108 -0.00036 -0.00049
Se9 -0.00067 0.00027 -0.00049
Se10 0.00342 -0.00241 0.00263
Se11 -0.00082 -0.00039 0.00132
Se12 0.00033 0.00008 0.00077
Se13 -0.00008 0.00242 0.00003
Se14 -0.00325 -0.00446 -0.00015
Se15 -0.00054 -0.00051 0.00078
Se16 -0.00014 -0.00022 0.00057
Se17 -0.00068 0.00097 -0.00151
Se18 0.00005 -0.00029 -0.00042
Se19 0.00091 0.00036 0.00119
Se20 -0.00017 0.00021 -0.00079
Se21 0.00005 -0.00069 -0.00109
Se22 0.00008 -0.00074 0.00059
Se23 0.00041 0.00062 0.00086
Se24 -0.00030 0.00106 -0.00107
Se25 -0.00827 -0.00705 -0.00818
Se26 -0.00120 -0.00047 0.00030
Se27 0.00028 -0.00021 0.00111
Se28 0.00053 -0.00023 0.00058
Se29 -0.00704 -0.00671 0.00301
Se30 -0.00031 -0.00038 0.00031
Se31 -0.00009 -0.00001 -0.00138
Se32 0.00116 -0.00029 -0.00014
Se33 -0.00456 -0.00374 0.00659
Se34 0.00071 0.00023 0.00056
Se35 0.00041 -0.00323 -0.00093
Se36 -0.00050 -0.00043 0.00052
Sn1 -0.00433 0.00125 0.00034
Sn2 -0.00016 -0.00016 0.00027
Sn3 -0.00015 0.00021 -0.00003
Sn4 0.00396 0.00357 0.00137
Sn5 -0.00022 0.00002 -0.00054
Sn6 -0.02017 -0.02419 0.03389
Sn7 0.00094 0.00024 -0.00133
Sn8 0.00136 0.00013 -0.00090

Se5 moved by 0.00000 0.01500 0.00000
O1 -0.00011 0.00114 0.00024
O2 -0.00128 -0.00083 0.00156
O3 0.00033 0.00108 0.00045
O4 0.00167 -0.00083 0.00035
Si1 0.00062 0.00043 -0.00019
Si2 -0.00001 0.00048 -0.00100
Si3 -0.00009 -0.00056 -0.00096
Si4 -0.00029 0.00016 0.00046
Si5 0.00175 -0.00109 -0.00379
Si6 -0.00070 0.00051 -0.00064
Si7 0.00063 -0.00027 -0.00015
Si8 0.04522 0.04152 0.03109
Si9 -0.00319 -0.00192 0.00337
Si10 -0.00071 0.00044 -0.00116
Si11 -0.00048 0.00021 0.00030
Si12 -0.00116 -0.00013 0.00095
Se1 -0.00008 0.00027 0.00149
Se2 -0.00178 0.00355 0.00066
Se3 -0.00022 -0.00052 -0.00085
Se4 -0.00250 0.00056 0.00013
Se5 -0.08050 -0.08687 0.00806
Se6 -0.00007 0.00021 -0.00068
Se7 0.00064 -0.00020 -0.00012
Se8 -0.00008 -0.00021 0.00084
Se9 -0.00047 0.00000 -0.00047
Se10 -0.00149 0.00111 -0.00388
Se11 -0.00088 -0.00029 0.00164
Se12 0.00040 0.00007 0.00071
Se13 -0.00066 -0.00140 -0.00160
Se14 0.00310 0.00314 -0.00084
Se15 -0.00079 -0.00034 0.00099
Se16 0.00067 0.00051 0.00120
Se17 -0.00039 -0.00003 -0.00047
Se18 0.00078 -0.00031 -0.00013
Se19 0.00022 0.00066 0.00083
Se20 -0.00024 0.00020 -0.00093
Se21 0.00123 -0.00014 -0.00073
Se22 0.00025 -0.00059 0.00056
Se23 0.00033 0.00038 0.00074
Se24 -0.00050 -0.00094 -0.00024
Se25 0.00999 0.00640 0.00529
Se26 -0.00073 -0.00076 0.00057
Se27 0.00076 0.00030 -0.00002
Se28 0.00045 -0.00025 -0.00103
Se29 0.00578 0.00685 -0.00346
Se30 0.00051 0.00075 0.00115
Se31 0.00000 -0.00014 -0.00141
Se32 0.00112 -0.00028 -0.00017
Se33 0.00451 0.00258 -0.00496
Se34 0.00124 0.00034 0.00033
Se35 -0.00060 0.00376 -0.00171
Se36 -0.00030 -0.00036 0.00002
Sn1 0.00326 -0.00014 0.00143
Sn2 0.00001 -0.00016 0.00009
Sn3 -0.00003 0.00030 0.00027
Sn4 -0.00446 -0.00341 -0.00074
Sn5 0.00078 0.00008 -0.00020
Sn6 0.01952 0.02451 -0.03332
Sn7 -0.00072 -0.00048 0.00080
Sn8 -0.00022 0.00097 -0.00075

Se5 moved by -0.01339 0.00675 0.00000
O1 0.00008 0.00150 0.00003
O2 -0.00200 -0.00082 -0.00107
O3 -0.00050 0.00148 0.00057
O4 0.00142 -0.00094 -0.00010
Si1 0.00039 0.00012 0.00018
Si2 0.00018 0.00028 -0.00117
Si3 -0.00021 -0.00127 -0.00103
Si4 -0.00014 -0.00020 0.00001
Si5 0.00061 0.00171 0.00117
Si6 0.00233 -0.00099 0.00042
Si7 0.00160 0.00014 -0.00083
Si8 -0.04576 -0.02208 -0.02475
Si9 -0.00150 0.00015 0.00077
Si10 0.00046 -0.00079 0.00017
Si11 -0.00034 0.00026 -0.00006
Si12 -0.00108 0.00015 0.00116
Se1 0.00004 0.00033 0.00156
Se2 0.00004 -0.00049 -0.00074
Se3 -0.00010 -0.00058 -0.00075
Se4 -0.00592 0.00288 -0.00009
Se5 0.07507 0.03166 0.02043
Se6 0.00003 0.00014 -0.00061
Se7 0.00048 0.00002 0.00027
Se8 -0.00030 -0.00028 0.00028
Se9 -0.00054 0.00016 -0.00046
Se10 0.00043 0.00057 -0.00251
Se11 -0.00082 -0.00036 0.00153
Se12 0.00035 -0.00004 0.00079
Se13 -0.01501 -0.00106 -0.00673
Se14 -0.00312 -0.00440 -0.00089
Se15 -0.00073 -0.00029 0.00107
Se16 -0.00010 0.00025 0.00104
Se17 -0.00157 0.00050 0.00149
Se18 0.00003 0.00047 -0.00003
Se19 0.00066 0.00034 0.00122
Se20 -0.00020 0.00019 -0.00085
Se21 0.00014 -0.00007 -0.00006
Se22 0.00022 -0.00068 0.00066
Se23 0.00036 0.00048 0.00085
Se24 -0.00293 -0.00012 0.00179
Se25 0.00236 -0.00025 -0.00129
Se26 -0.00095 -0.00100 0.00051
Se27 0.00076 0.00008 0.00030
Se28 0.00058 -0.00030 -0.00042
Se29 -0.00220 -0.00283 0.00060
Se30 -0.00054 -0.00042 0.00050
Se31 -0.00008 -0.00007 -0.00133
Se32 0.00114 -0.00025 -0.00006
Se33 0.00210 0.00084 -0.00178
Se34 0.00108 0.00028 0.00036
Se35 -0.00047 0.00114 -0.00168
Se36 -0.00043 -0.00036 0.00036
Sn1 -0.00065 0.00247 0.00124
Sn2 -0.00015 -0.00017 -0.00005
Sn3 -0.00003 0.00033 -0.00002
Sn4 -0.00012 -0.00017 0.00029
Sn5 0.00024 0.00003 -0.00046
Sn6 -0.00927 -0.00663 0.01095
Sn7 0.00430 -0.00196 -0.00222
Sn8 0.00028 0.00094 -0.00052

Se5 moved by 0.01339 -0.00675 0.00000
O1 0.00031 0.00075 -0.00041
O2 -0.00095 -0.00128 0.00113
O3 0.00011 0.00081 -0.00021
O4 0.00150 -0.00117 -0.00010
Si1 0.00032 0.00038 0.00053
Si2 0.00018 0.00016 -0.00103
Si3 -0.00207 0.00090 0.00112
Si4 0.00017 0.00052 -0.00015
Si5 0.00112 -0.00153 -0.00356
Si6 -0.00158 0.00138 -0.00070
Si7 0.00070 -0.00057 0.00100
Si8 0.04583 0.02389 0.02736
Si9 0.00083 0.00033 -0.00138
Si10 -0.00039 0.00126 -0.00008
Si11 -0.00039 0.00016 0.00034
Si12 -0.00073 0.00005 0.00140
Se1 0.00030 0.00020 0.00113
Se2 -0.00175 0.00097 -0.00033
Se3 0.00000 -0.00069 -0.00071
Se4 0.00351 -0.00363 0.00035
Se5 -0.07580 -0.03318 -0.01802
Se6 -0.00022 0.00021 -0.00074
Se7 0.00037 0.00011 0.00021
Se8 -0.00088 -0.00029 0.00006
Se9 -0.00061 0.00011 -0.00050
Se10 0.00153 -0.00187 0.00133
Se11 -0.00088 -0.00033 0.00143
Se12 0.00037 0.00019 0.00068
Se13 0.01454 0.00216 0.00535
Se14 0.00304 0.00312 -0.00009
Se15 -0.00060 -0.00056 0.00071
Se16 0.00061 0.00004 0.00073
Se17 0.00049 0.00044 -0.00350
Se18 0.00080 -0.00106 -0.00050
Se19 0.00047 0.00067 0.00079
Se20 -0.00021 0.00022 -0.00088
Se21 0.00115 -0.00077 -0.00179
Se22 0.00012 -0.00064 0.00049
Se23 0.00039 0.00053 0.00075
Se24 0.00210 0.00025 -0.00304
Se25 -0.00082 -0.00049 -0.00173
Se26 -0.00098 -0.00022 0.00035
Se27 0.00029 0.00001 0.00078
Se28 0.00041 -0.00018 -0.00002
Se29 0.00086 0.00292 -0.00102
Se30 0.00075 0.00080 0.00096
Se31 -0.00001 -0.00009 -0.00145
Se32 0.00114 -0.00032 -0.00026
Se33 -0.00213 -0.00196 0.00332
Se34 0.00088 0.00029 0.00052
Se35 0.00028 -0.00062 -0.00100
Se36 -0.00036 -0.00044 0.00018
Sn1 -0.00039 -0.00141 0.00053
Sn2 -0.00001 -0.00014 0.00042
Sn3 -0.00015 0.00018 0.00026
Sn4 -0.00033 0.00035 0.00030
Sn5 0.00031 0.00007 -0.00027
Sn6 0.00968 0.00708 -0.01168
Sn7 -0.00410 0.00175 0.00176
Sn8 0.00086 0.00017 -0.00112

Se5 moved by 0.00008 0.00000 -0.01500
O1 0.00052 0.00073 -0.00025
O2 -0.00121 -0.00054 -0.00070
O3 0.00029 0.00114 -0.00027
O4 0.00152 -0.00126 -0.00051
Si1 0.00011 0.00018 0.00122
Si2 -0.00048 0.00023 -0.00005
Si3 -0.00295 0.00189 -0.00020
Si4 0.00016 0.00000 0.00064
Si5 0.00077 0.00029 0.00136
Si6 -0.00098 0.00172 -0.00155
Si7 0.00127 -0.00098 0.00046
Si8 -0.04812 -0.03331 -0.05348
Si9 -0.00297 0.00101 0.00076
Si10 -0.00070 0.00059 0.00048
Si11 -0.00062 0.00027 0.00084
Si12 -0.00135 -0.00019 0.00158
Se1 0.00027 0.00023 0.00098
Se2 -0.00097 -0.00043 -0.00136
Se3 -0.00014 -0.00071 -0.00131
Se4 -0.00008 -0.00148 0.00115
Se5 0.01731 -0.00767 0.15509
Se6 -0.00015 0.00016 -0.00086
Se7 0.00051 -0.00047 -0.00074
Se8 -0.00084 -0.00019 -0.00031
Se9 -0.00053 0.00021 -0.00066
Se10 -0.00113 0.00227 -0.00623
Se11 -0.00084 -0.00021 0.00080
Se12 0.00043 0.00015 0.00041
Se13 -0.00648 -0.00020 0.00016
Se14 -0.00471 -0.00412 0.00048
Se15 -0.00034 -0.00069 0.00059
Se16 -0.00026 -0.00041 0.00062
Se17 0.00200 -0.00083 -0.00367
Se18 0.00067 -0.00070 -0.00017
Se19 0.00073 0.00096 0.00100
Se20 -0.00010 0.00016 -0.00107
Se21 0.00057 0.00036 -0.00032
Se22 0.00024 -0.00034 0.00008
Se23 0.00042 0.00040 0.00044
Se24 0.00237 0.00036 -0.00258
Se25 -0.00786 -0.00712 -0.00610
Se26 -0.00083 -0.00052 0.00025
Se27 0.00088 0.00020 0.00023
Se28 0.00065 -0.00054 -0.00060
Se29 0.00695 0.00931 -0.00179
Se30 -0.00002 -0.00027 0.00093
Se31 0.00004 -0.00009 -0.00179
Se32 0.00113 -0.00046 -0.00062
Se33 0.00340 0.00134 -0.00188
Se34 0.00154 0.00065 -0.00010
Se35 -0.00038 -0.00022 -0.00250
Se36 -0.00047 -0.00027 -0.00004
Sn1 0.00138 -0.00052 0.00326
Sn2 0.00007 0.00000 0.00108
Sn3 0.00022 0.00016 0.00116
Sn4 0.00369 0.00020 -0.00012
Sn5 0.00053 0.00034 0.00054
Sn6 0.03406 0.03862 -0.07994
Sn7 -0.00050 -0.00025 -0.00323
Sn8 0.00129 0.00085 -0.00157

Se5 moved by -0.00008 0.00000 0.01500
O1 -0.00013 0.00151 -0.00011
O2 -0.00173 -0.00155 0.00078
O3 -0.00068 0.00115 0.00064
O4 0.00140 -0.00083 0.00034
Si1 0.00059 0.00032 -0.00051
Si2 0.00084 0.00022 -0.00214
Si3 0.00061 -0.00215 0.00023
Si4 -0.00013 0.00032 -0.00078
Si5 0.00100 -0.00015 -0.00376
Si6 0.00175 -0.00139 0.00129
Si7 0.00104 0.00056 -0.00032
Si8 0.04902 0.03479 0.05557
Si9 0.00235 -0.00053 -0.00140
Si10 0.00074 -0.00010 -0.00043
Si11 -0.00011 0.00014 -0.00056
Si12 -0.00046 0.00037 0.00096
Se1 0.00007 0.00030 0.00171
Se2 -0.00073 0.00088 0.00028
Se3 0.00004 -0.00056 -0.00017
Se4 -0.00221 0.00066 -0.00093
Se5 -0.01650 0.00870 -0.15480
Se6 -0.00005 0.00019 -0.00049
Se7 0.00033 0.00059 0.00121
Se8 -0.00034 -0.00038 0.00064
Se9 -0.00062 0.00006 -0.00031
Se10 0.00305 -0.00350 0.00493
Se11 -0.00085 -0.00047 0.00216
Se12 0.00030 0.00000 0.00107
Se13 0.00581 0.00124 -0.00173
Se14 0.00468 0.00290 -0.00144
Se15 -0.00098 -0.00018 0.00119
Se16 0.00078 0.00070 0.00115
Se17 -0.00301 0.00173 0.00166
Se18 0.00015 0.00011 -0.00037
Se19 0.00041 0.00005 0.00103
Se20 -0.00030 0.00025 -0.00066
Se21 0.00070 -0.00118 -0.00150
Se22 0.00010 -0.00098 0.00107
Se23 0.00033 0.00061 0.00116
Se24 -0.00327 -0.00023 0.00140
Se25 0.00956 0.00653 0.00318
Se26 -0.00109 -0.00071 0.00063
Se27 0.00016 -0.00011 0.00086
Se28 0.00034 0.00006 0.00016
Se29 -0.00835 -0.00927 0.00141
Se30 0.00021 0.00066 0.00054
Se31 -0.00012 -0.00006 -0.00100
Se32 0.00115 -0.00011 0.00031
Se33 -0.00345 -0.00258 0.00354
Se34 0.00043 -0.00007 0.00098
Se35 0.00019 0.00074 -0.00015
Se36 -0.00033 -0.00052 0.00058
Sn1 -0.00250 0.00161 -0.00151
Sn2 -0.00023 -0.00031 -0.00072
Sn3 -0.00040 0.00035 -0.00092
Sn4 -0.00418 0.00002 0.00074
Sn5 0.00003 -0.00025 -0.00127
Sn6 -0.03602 -0.04041 0.08206
Sn7 0.00074 -0.00001 0.00271
Sn8 -0.00011 0.00026 -0.00016

Se6 moved by 0.00000 -0.01500 0.00000
O1 -0.00241 -0.00116 0.00012
O2 -0.00206 -0.00151 -0.00202
O3 0.00146 -0.00105 -0.00112
O4 0.01297 -0.02060 -0.00881
Si1 0.00072 -0.00011 -0.00017
Si2 -0.00205 -0.00082 -0.00229
Si3 0.00127 0.00190 -0.00390
Si4 0.00050 0.00015 0.00020
Si5 0.00165 0.00013 -0.00045
Si6 0.00019 0.00005 -0.00002
Si7 -0.00162 0.00024 -0.00113
Si8 -0.00046 0.00060 0.00094
Si9 -0.00051 0.00025 0.00000
Si10 0.00524 0.00480 0.00681
Si11 -0.00278 0.00257 0.00310
Si12 0.04404 -0.05123 0.02553
Se1 0.00026 0.00044 0.00137
Se2 -0.00114 0.00030 -0.00052
Se3 0.00027 -0.00070 -0.00015
Se4 -0.00093 -0.00023 -0.00011
Se5 -0.00003 -0.00012 0.00138
Se6 -0.08379 0.11727 0.01635
Se7 -0.00075 -0.00080 0.00022
Se8 -0.00077 -0.00037 0.00007
Se9 -0.00075 0.00017 -0.00043
Se10 0.00153 -0.00378 0.00389
Se11 -0.00047 0.00006 0.00180
Se12 0.00033 -0.00301 0.00080
Se13 0.00015 0.00047 -0.00119
Se14 -0.00020 -0.00063 -0.00072
Se15 0.00217 -0.00604 0.00055
Se16 0.00032 0.00020 0.00083
Se17 -0.00019 0.00024 -0.00034
Se18 0.00032 -0.00040 -0.00016
Se19 0.00069 0.00067 0.00188
Se20 0.00003 -0.00014 -0.00096
Se21 0.00086 -0.00010 -0.00046
Se22 0.00928 -0.00551 0.00772
Se23 0.00184 0.00172 -0.00026
Se24 -0.00041 0.00010 -0.00075
Se25 0.00084 -0.00047 -0.00157
Se26 -0.00288 -0.00299 0.00165
Se27 0.00052 0.00007 0.00041
Se28 0.00057 -0.00025 -0.00061
Se29 -0.00067 -0.00009 0.00005
Se30 0.00034 0.00163 -0.00020
Se31 0.00093 -0.00064 -0.00092
Se32 0.00470 -0.00299 -0.00455
Se33 -0.00003 -0.00054 0.00069
Se34 0.00312 0.00212 0.00167
Se35 -0.00005 0.00020 -0.00140
Se36 -0.00054 -0.00045 -0.00042
Sn1 -0.00027 0.00051 -0.00023
Sn2 0.01505 -0.03128 -0.04258
Sn3 -0.00483 0.00303 -0.00143
Sn4 -0.00018 0.00011 0.00051
Sn5 0.00006 -0.00022 0.00013
Sn6 0.00029 0.00023 -0.00009
Sn7 -0.00039 -0.00162 0.00025
Sn8 -0.00133 -0.00038 0.00104

Se6 moved by 0.00000 0.01500 0.00000
O1 0.00278 0.00339 -0.00048
O2 -0.00087 -0.00053 0.00212
O3 -0.00184 0.00334 0.00148
O4 -0.01038 0.01893 0.00880
Si1 -0.00001 0.00061 0.00088
Si2 0.00243 0.00124 0.00006
Si3 -0.00352 -0.00223 0.00392
Si4 -0.00047 0.00016 -0.00034
Si5 0.00009 -0.00002 -0.00194
Si6 0.00056 0.00033 -0.00027
Si7 0.00389 -0.00068 0.00131
Si8 0.00007 0.00004 0.00119
Si9 -0.00016 0.00023 -0.00061
Si10 -0.00521 -0.00424 -0.00671
Si11 0.00202 -0.00214 -0.00281
Si12 -0.04867 0.05289 -0.02433
Se1 0.00008 0.00009 0.00132
Se2 -0.00056 0.00016 -0.00055
Se3 -0.00038 -0.00057 -0.00131
Se4 -0.00136 -0.00060 0.00034
Se5 0.00007 -0.00006 0.00141
Se6 0.08605 -0.11812 -0.01485
Se7 0.00160 0.00094 0.00024
Se8 -0.00040 -0.00020 0.00027
Se9 -0.00040 0.00011 -0.00054
Se10 0.00043 0.00241 -0.00500
Se11 -0.00123 -0.00074 0.00117
Se12 0.00040 0.00316 0.00065
Se13 -0.00081 0.00057 -0.00034
Se14 0.00021 -0.00057 -0.00028
Se15 -0.00338 0.00501 0.00125
Se16 0.00020 0.00009 0.00094
Se17 -0.00088 0.00068 -0.00165
Se18 0.00051 -0.00020 -0.00038
Se19 0.00043 0.00034 0.00014
Se20 -0.00044 0.00055 -0.00077
Se21 0.00042 -0.00073 -0.00137
Se22 -0.00901 0.00423 -0.00665
Se23 -0.00109 -0.00070 0.00185
Se24 -0.00040 0.00003 -0.00054
Se25 0.00079 -0.00024 -0.00141
Se26 0.00089 0.00173 -0.00079
Se27 0.00053 0.00003 0.00068
Se28 0.00041 -0.00024 0.00016
Se29 -0.00074 0.00010 -0.00046
Se30 -0.00012 -0.00125 0.00164
Se31 -0.00102 0.00049 -0.00186
Se32 -0.00242 0.00236 0.00414
Se33 -0.00001 -0.00057 0.00084
Se34 -0.00114 -0.00159 -0.00076
Se35 -0.00014 0.00033 -0.00128
Se36 -0.00025 -0.00034 0.00095
Sn1 -0.00081 0.00056 0.00199
Sn2 -0.01444 0.03049 0.04137
Sn3 0.00467 -0.00252 0.00164
Sn4 -0.00030 0.00006 0.00010
Sn5 0.00049 0.00032 -0.00085
Sn6 -0.00016 0.00019 -0.00031
Sn7 0.00059 0.00138 -0.00074
Sn8 0.00245 0.00150 -0.00268

Se6 moved by -0.01339 0.00675 0.00000
O1 0.00346 0.00406 -0.00064
O2 -0.00113 -0.00071 0.00289
O3 -0.00127 0.00279 0.00181
O4 -0.00712 0.01924 0.00825
Si1 0.00003 0.00085 0.00077
Si2 0.00426 0.00197 0.00033
Si3 -0.00397 -0.00345 0.00438
Si4 -0.00038 0.00019 -0.00022
Si5 0.00102 0.00106 -0.00277
Si6 0.00048 0.00026 -0.00024
Si7 0.00323 -0.00059 -0.00068
Si8 0.00010 0.00020 0.00114
Si9 -0.00023 0.00020 -0.00065
Si10 -0.00526 -0.00499 -0.00623
Si11 -0.00037 -0.00109 -0.00075
Si12 -0.08618 0.07111 -0.04268
Se1 0.00007 0.00005 0.00132
Se2 -0.00073 -0.00001 -0.00034
Se3 -0.00008 -0.00076 -0.00135
Se4 -0.00128 -0.00051 0.00034
Se5 0.00016 -0.00010 0.00136
Se6 0.14032 -0.13112 0.01229
Se7 -0.00284 -0.00184 0.00020
Se8 -0.00051 -0.00027 0.00009
Se9 -0.00052 0.00005 -0.00040
Se10 -0.00001 0.00254 -0.00504
Se11 -0.00149 -0.00120 0.00163
Se12 0.00025 0.00141 0.00027
Se13 -0.00067 0.00055 -0.00047
Se14 0.00008 -0.00061 -0.00020
Se15 -0.00424 0.00772 0.00155
Se16 0.00017 0.00012 0.00094
Se17 -0.00155 0.00076 -0.00175
Se18 0.00053 -0.00024 -0.00036
Se19 -0.00045 0.00000 0.00114
Se20 -0.00014 0.00039 -0.00121
Se21 0.00037 -0.00039 -0.00086
Se22 -0.00608 0.00388 -0.00554
Se23 -0.00285 0.00024 0.00453
Se24 -0.00037 0.00003 -0.00057
Se25 0.00075 -0.00026 -0.00139
Se26 -0.00239 -0.00278 0.00204
Se27 0.00056 0.00007 0.00063
Se28 0.00041 -0.00030 0.00019
Se29 -0.00086 -0.00006 -0.00029
Se30 -0.00105 -0.00067 0.00252
Se31 -0.00131 0.00054 -0.00171
Se32 0.00070 0.00002 0.00024
Se33 0.00002 -0.00054 0.00082
Se34 -0.01319 0.00154 -0.00629
Se35 -0.00018 0.00044 -0.00129
Se36 -0.00014 -0.00032 0.00054
Sn1 -0.00009 0.00157 0.00095
Sn2 -0.01846 0.02543 0.03386
Sn3 0.00383 -0.00208 0.00159
Sn4 -0.00010 -0.00009 0.00010
Sn5 0.00028 0.00077 -0.00076
Sn6 -0.00025 0.00013 -0.00031
Sn7 0.00019 0.00054 -0.00045
Sn8 0.00645 0.00429 -0.00329

Se6 moved by 0.01339 -0.00675 0.00000
O1 -0.00309 -0.00182 0.00027
O2 -0.00179 -0.00137 -0.00279
O3 0.00088 -0.00049 -0.00144
O4 0.00972 -0.02082 -0.00830
Si1 0.00068 -0.00034 -0.00007
Si2 -0.00390 -0.00155 -0.00253
Si3 0.00169 0.00312 -0.00431
Si4 0.00041 0.00013 0.00007
Si5 0.00071 -0.00092 0.00037
Si6 0.00027 0.00012 -0.00005
Si7 -0.00092 0.00014 0.00086
Si8 -0.00049 0.00044 0.00099
Si9 -0.00043 0.00028 0.00004
Si10 0.00532 0.00550 0.00629
Si11 -0.00034 0.00150 0.00102
Si12 0.07908 -0.06564 0.04190
Se1 0.00027 0.00048 0.00138
Se2 -0.00098 0.00048 -0.00074
Se3 -0.00002 -0.00051 -0.00011
Se4 -0.00101 -0.00032 -0.00010
Se5 -0.00011 -0.00008 0.00144
Se6 -0.13489 0.12655 -0.00894
Se7 0.00367 0.00198 0.00028
Se8 -0.00066 -0.00030 0.00025
Se9 -0.00062 0.00022 -0.00056
Se10 0.00198 -0.00390 0.00392
Se11 -0.00020 0.00051 0.00134
Se12 0.00048 -0.00125 0.00120
Se13 0.00001 0.00048 -0.00106
Se14 -0.00007 -0.00060 -0.00078
Se15 0.00305 -0.00875 0.00023
Se16 0.00035 0.00016 0.00083
Se17 0.00048 0.00016 -0.00024
Se18 0.00029 -0.00036 -0.00017
Se19 0.00162 0.00103 0.00088
Se20 -0.00027 0.00003 -0.00052
Se21 0.00092 -0.00044 -0.00098
Se22 0.00641 -0.00515 0.00660
Se23 0.00359 0.00079 -0.00299
Se24 -0.00044 0.00010 -0.00072
Se25 0.00087 -0.00044 -0.00159
Se26 0.00048 0.00155 -0.00119
Se27 0.00048 0.00002 0.00045
Se28 0.00058 -0.00019 -0.00064
Se29 -0.00055 0.00008 -0.00012
Se30 0.00124 0.00104 -0.00103
Se31 0.00122 -0.00070 -0.00107
Se32 0.00154 -0.00058 -0.00056
Se33 -0.00006 -0.00057 0.00071
Se34 0.01487 -0.00095 0.00703
Se35 -0.00001 0.00009 -0.00139
Se36 -0.00066 -0.00047 0.00000
Sn1 -0.00100 -0.00052 0.00084
Sn2 0.01840 -0.02656 -0.03485
Sn3 -0.00400 0.00258 -0.00135
Sn4 -0.00039 0.00027 0.00050
Sn5 0.00027 -0.00068 0.00003
Sn6 0.00037 0.00028 -0.00009
Sn7 0.00002 -0.00077 -0.00004
Sn8 -0.00532 -0.00311 0.00160

Se6 moved by 0.00008 0.00000 -0.01500
O1 -0.00146 -0.00073 -0.00063
O2 -0.00140 -0.00103 -0.00332
O3 0.00047 -0.00072 -0.00149
O4 0.01052 -0.02007 -0.00328
Si1 0.00034 0.00024 0.00095
Si2 -0.00128 -0.00203 -0.00293
Si3 -0.00078 0.00066 0.00212
Si4 0.00037 -0.00006 0.00068
Si5 0.00042 -0.00117 0.00005
Si6 -0.00009 0.00022 0.00066
Si7 0.00056 0.00139 0.00098
Si8 -0.00075 0.00051 0.00153
Si9 -0.00055 0.00013 0.00036
Si10 0.00379 0.00445 0.00696
Si11 -0.00313 0.00002 0.00134
Si12 -0.04666 0.03685 -0.04676
Se1 0.00019 0.00027 0.00123
Se2 -0.00077 0.00033 -0.00060
Se3 -0.00012 -0.00073 -0.00087
Se4 -0.00099 -0.00017 -0.00046
Se5 0.00009 -0.00010 0.00121
Se6 0.01859 0.01733 0.14759
Se7 0.00161 0.00203 0.00135
Se8 -0.00073 -0.00026 -0.00031
Se9 -0.00053 0.00011 -0.00078
Se10 0.00006 0.00180 -0.00323
Se11 -0.00072 0.00014 0.00182
Se12 0.00015 -0.00013 -0.00026
Se13 0.00009 0.00044 -0.00141
Se14 0.00003 -0.00066 -0.00096
Se15 -0.00309 0.00415 0.00157
Se16 0.00037 0.00018 0.00067
Se17 -0.00080 0.00058 -0.00099
Se18 0.00036 -0.00041 -0.00082
Se19 0.00076 0.00038 0.00028
Se20 0.00022 -0.00008 -0.00134
Se21 0.00063 -0.00067 -0.00131
Se22 -0.00746 0.00477 -0.00389
Se23 0.00341 0.00002 -0.00184
Se24 -0.00035 0.00008 -0.00093
Se25 0.00085 -0.00059 -0.00192
Se26 -0.00036 -0.00047 0.00014
Se27 0.00058 0.00013 0.00030
Se28 0.00046 -0.00027 -0.00050
Se29 -0.00069 0.00018 -0.00052
Se30 0.00161 0.00111 -0.00112
Se31 -0.00051 0.00034 -0.00119
Se32 0.00435 -0.00200 -0.00254
Se33 -0.00004 -0.00040 0.00033
Se34 -0.00155 0.00150 0.00204
Se35 -0.00003 0.00020 -0.00165
Se36 -0.00034 -0.00017 -0.00015
Sn1 -0.00110 0.00021 0.00155
Sn2 0.02088 -0.04952 -0.08717
Sn3 0.00313 0.00139 -0.00020
Sn4 0.00000 0.00014 0.00113
Sn5 0.00030 0.00005 0.00022
Sn6 0.00029 0.00021 0.00056
Sn7 0.00041 -0.00061 0.00012
Sn8 0.00034 0.00048 -0.00235

Se6 moved by -0.00008 0.00000 0.01500
O1 0.00184 0.00297 0.00026
O2 -0.00156 -0.00100 0.00344
O3 -0.00084 0.00299 0.00184
O4 -0.00759 0.01793 0.00296
Si1 0.00037 0.00026 -0.00025
Si2 0.00163 0.00243 0.00069
Si3 -0.00152 -0.00099 -0.00202
Si4 -0.00034 0.00038 -0.00082
Si5 0.00134 0.00133 -0.00243
Si6 0.00084 0.00016 -0.00095
Si7 0.00171 -0.00184 -0.00081
Si8 0.00037 0.00012 0.00060
Si9 -0.00011 0.00034 -0.00097
Si10 -0.00368 -0.00394 -0.00685
Si11 0.00235 0.00040 -0.00103
Si12 0.04411 -0.03604 0.04966
Se1 0.00015 0.00026 0.00146
Se2 -0.00095 0.00013 -0.00048
Se3 0.00002 -0.00054 -0.00059
Se4 -0.00131 -0.00066 0.00070
Se5 -0.00005 -0.00009 0.00158
Se6 -0.01955 -0.01484 -0.14610
Se7 -0.00077 -0.00189 -0.00085
Se8 -0.00045 -0.00031 0.00065
Se9 -0.00062 0.00016 -0.00018
Se10 0.00193 -0.00317 0.00207
Se11 -0.00097 -0.00082 0.00115
Se12 0.00058 0.00027 0.00170
Se13 -0.00077 0.00060 -0.00010
Se14 -0.00003 -0.00056 -0.00003
Se15 0.00178 -0.00503 0.00020
Se16 0.00015 0.00011 0.00110
Se17 -0.00026 0.00035 -0.00103
Se18 0.00046 -0.00019 0.00028
Se19 0.00039 0.00064 0.00174
Se20 -0.00063 0.00049 -0.00040
Se21 0.00066 -0.00015 -0.00052
Se22 0.00772 -0.00598 0.00496
Se23 -0.00257 0.00099 0.00333
Se24 -0.00046 0.00005 -0.00036
Se25 0.00077 -0.00012 -0.00106
Se26 -0.00156 -0.00071 0.00071
Se27 0.00046 -0.00003 0.00079
Se28 0.00053 -0.00021 0.00006
Se29 -0.00072 -0.00017 0.00012
Se30 -0.00145 -0.00073 0.00260
Se31 0.00042 -0.00049 -0.00158
Se32 -0.00205 0.00133 0.00211
Se33 0.00000 -0.00071 0.00120
Se34 0.00354 -0.00093 -0.00110
Se35 -0.00016 0.00033 -0.00103
Se36 -0.00045 -0.00063 0.00068
Sn1 0.00002 0.00087 0.00020
Sn2 -0.01958 0.04642 0.08458
Sn3 -0.00330 -0.00082 0.00042
Sn4 -0.00048 0.00003 -0.00053
Sn5 0.00025 0.00005 -0.00095
Sn6 -0.00016 0.00020 -0.00096
Sn7 -0.00022 0.00037 -0.00058
Sn8 0.00077 0.00059 0.00073

Se7 moved by 0.00000 -0.01500 0.00000
O1 0.00142 0.00070 -0.00017
O2 -0.00120 -0.00080 -0.00043
O3 0.00032 0.00098 0.00002
O4 0.00115 -0.00174 -0.00016
Si1 -0.00021 0.00017 0.00100
Si2 0.03224 -0.04795 -0.04985
Si3 -0.00316 0.00133 -0.00168
Si4 0.00009 0.00002 0.00058
Si5 0.00069 -0.00005 -0.00062
Si6 0.00010 0.00026 0.00027
Si7 0.00081 -0.00070 0.00030
Si8 0.00002 0.00049 0.00164
Si9 -0.00055 0.00030 0.00025
Si10 -0.00104 0.00034 0.00046
Si11 -0.00111 0.00017 0.00037
Si12 0.00325 0.00160 0.00220
Se1 0.00012 0.00027 0.00101
Se2 -0.00094 0.00018 -0.00064
Se3 0.00019 -0.00087 -0.00133
Se4 -0.00111 -0.00032 -0.00014
Se5 0.00011 0.00017 0.00087
Se6 -0.00268 -0.00070 0.00128
Se7 -0.00494 0.09147 0.08379
Se8 -0.00057 -0.00015 -0.00011
Se9 -0.00035 0.00017 -0.00080
Se10 0.00123 -0.00124 -0.00068
Se11 -0.00116 0.00192 0.00151
Se12 0.00108 0.00012 0.00048
Se13 -0.00034 0.00045 -0.00083
Se14 0.00003 -0.00062 -0.00073
Se15 0.00057 -0.00409 0.00239
Se16 0.00030 0.00015 0.00075
Se17 -0.00089 -0.00351 -0.00461
Se18 0.00036 -0.00042 -0.00059
Se19 0.00103 -0.00059 0.00284
Se20 0.00057 -0.00126 -0.00020
Se21 0.00067 -0.00041 -0.00097
Se22 -0.00013 -0.00305 0.00139
Se23 -0.00289 -0.00622 -0.00457
Se24 -0.00024 0.00004 -0.00090
Se25 0.00072 -0.00049 -0.00182
Se26 -0.00039 0.00022 0.00105
Se27 0.00059 -0.00004 0.00046
Se28 0.00045 -0.00032 -0.00050
Se29 -0.00095 -0.00034 -0.00034
Se30 0.00023 0.00010 0.00056
Se31 0.00665 -0.00690 -0.01071
Se32 0.00112 -0.00034 0.00044
Se33 0.00002 -0.00043 0.00038
Se34 -0.00382 -0.00179 -0.00360
Se35 -0.00009 0.00022 -0.00156
Se36 -0.00021 -0.00064 0.00007
Sn1 0.00037 0.00109 0.00096
Sn2 0.00053 0.00084 -0.00425
Sn3 -0.00156 0.00281 0.00443
Sn4 -0.00005 0.00006 0.00083
Sn5 0.00104 -0.00047 -0.00006
Sn6 -0.00002 -0.00018 0.00049
Sn7 0.00016 -0.00019 0.00026
Sn8 -0.02760 -0.01985 -0.02050

Se7 moved by 0.00000 0.01500 0.00000
O1 -0.00106 0.00156 -0.00019
O2 -0.00173 -0.00129 0.00052
O3 -0.00072 0.00131 0.00034
O4 0.00177 -0.00036 0.00000
Si1 0.00092 0.00034 -0.00028
Si2 -0.03064 0.04742 0.04529
Si3 0.00088 -0.00169 0.00183
Si4 -0.00006 0.00030 -0.00073
Si5 0.00104 0.00018 -0.00178
Si6 0.00065 0.00013 -0.00056
Si7 0.00150 0.00026 -0.00012
Si8 -0.00041 0.00015 0.00048
Si9 -0.00011 0.00018 -0.00088
Si10 0.00112 0.00016 -0.00042
Si11 0.00034 0.00025 -0.00010
Si12 -0.00508 -0.00139 0.00032
Se1 0.00022 0.00026 0.00168
Se2 -0.00076 0.00028 -0.00044
Se3 -0.00029 -0.00041 -0.00015
Se4 -0.00119 -0.00052 0.00038
Se5 -0.00007 -0.00036 0.00193
Se6 0.00247 0.00104 -0.00261
Se7 0.00367 -0.09046 -0.08172
Se8 -0.00060 -0.00042 0.00046
Se9 -0.00080 0.00010 -0.00016
Se10 0.00074 -0.00007 -0.00053
Se11 -0.00057 -0.00258 0.00153
Se12 -0.00035 0.00003 0.00099
Se13 -0.00032 0.00059 -0.00070
Se14 -0.00002 -0.00059 -0.00025
Se15 -0.00192 0.00334 -0.00064
Se16 0.00022 0.00013 0.00103
Se17 -0.00018 0.00453 0.00277
Se18 0.00047 -0.00018 0.00005
Se19 0.00012 0.00159 -0.00080
Se20 -0.00096 0.00168 -0.00155
Se21 0.00061 -0.00042 -0.00086
Se22 0.00052 0.00171 -0.00025
Se23 0.00358 0.00710 0.00603
Se24 -0.00057 0.00009 -0.00039
Se25 0.00091 -0.00021 -0.00115
Se26 -0.00155 -0.00143 -0.00020
Se27 0.00046 0.00013 0.00063
Se28 0.00054 -0.00017 0.00005
Se29 -0.00046 0.00036 -0.00006
Se30 -0.00003 0.00029 0.00091
Se31 -0.00663 0.00667 0.00780
Se32 0.00117 -0.00023 -0.00076
Se33 -0.00006 -0.00068 0.00115
Se34 0.00587 0.00241 0.00452
Se35 -0.00011 0.00031 -0.00112
Se36 -0.00058 -0.00014 0.00047
Sn1 -0.00147 -0.00004 0.00082
Sn2 -0.00069 -0.00119 0.00462
Sn3 0.00142 -0.00229 -0.00415
Sn4 -0.00043 0.00011 -0.00023
Sn5 -0.00049 0.00058 -0.00070
Sn6 0.00015 0.00060 -0.00090
Sn7 0.00005 -0.00005 -0.00077
Sn8 0.02950 0.02100 0.01954

Se7 moved by -0.01339 0.00675 0.00000
O1 -0.00166 0.00072 -0.00042
O2 -0.00186 -0.00097 -0.00005
O3 -0.00042 0.00191 -0.00003
O4 0.00125 -0.00059 -0.00081
Si1 0.00124 0.00016 -0.00015
Si2 -0.05988 0.05374 0.06064
Si3 0.00284 -0.00117 0.00107
Si4 0.00078 -0.00022 -0.00025
Si5 0.00111 0.00009 -0.00132
Si6 0.00053 0.00012 -0.00025
Si7 -0.00040 -0.00207 0.00218
Si8 -0.00042 0.00014 0.00066
Si9 -0.00047 0.00020 -0.00062
Si10 0.00130 0.00000 0.00034
Si11 0.00150 0.00119 -0.00025
Si12 -0.00092 -0.00271 0.00372
Se1 0.00027 0.00022 0.00167
Se2 -0.00080 0.00023 -0.00053
Se3 -0.00081 -0.00012 0.00007
Se4 -0.00118 -0.00045 0.00018
Se5 -0.00006 -0.00041 0.00171
Se6 -0.00274 -0.00050 -0.00051
Se7 0.12911 -0.04414 -0.04695
Se8 -0.00065 -0.00037 0.00035
Se9 -0.00081 0.00026 -0.00033
Se10 0.00041 -0.00028 -0.00049
Se11 -0.00030 -0.00053 0.00712
Se12 -0.00047 -0.00032 0.00102
Se13 -0.00030 0.00055 -0.00074
Se14 -0.00008 -0.00068 -0.00049
Se15 -0.00220 0.00196 0.00020
Se16 0.00026 0.00012 0.00093
Se17 -0.00001 0.00527 0.00542
Se18 0.00026 -0.00019 -0.00026
Se19 0.00080 0.00187 -0.00084
Se20 -0.00155 0.00119 -0.00174
Se21 0.00095 -0.00044 -0.00136
Se22 -0.00164 0.00142 -0.00047
Se23 -0.00011 -0.00523 -0.00286
Se24 -0.00055 0.00008 -0.00048
Se25 0.00087 -0.00025 -0.00123
Se26 -0.00380 0.00001 -0.00309
Se27 0.00050 0.00028 0.00044
Se28 0.00078 -0.00022 -0.00015
Se29 -0.00058 0.00039 -0.00010
Se30 -0.00010 0.00020 0.00082
Se31 -0.00736 0.00859 0.00949
Se32 0.00092 -0.00052 -0.00046
Se33 -0.00001 -0.00063 0.00100
Se34 0.00116 0.00069 -0.00016
Se35 -0.00013 0.00021 -0.00104
Se36 -0.00154 -0.00021 -0.00026
Sn1 -0.00102 0.00016 0.00109
Sn2 0.00235 0.00027 0.00001
Sn3 0.00074 -0.00088 -0.00560
Sn4 -0.00032 0.00019 -0.00005
Sn5 -0.00198 0.00100 -0.00027
Sn6 0.00025 0.00066 -0.00056
Sn7 0.00007 0.00009 -0.00025
Sn8 -0.05312 -0.02010 -0.02470

Se7 moved by 0.01339 -0.00675 0.00000
O1 0.00203 0.00152 0.00006
O2 -0.00107 -0.00111 0.00014
O3 0.00003 0.00037 0.00039
O4 0.00166 -0.00151 0.00062
Si1 -0.00054 0.00035 0.00086
Si2 0.06097 -0.05511 -0.06594
Si3 -0.00516 0.00086 -0.00100
Si4 -0.00074 0.00053 0.00011
Si5 0.00063 0.00004 -0.00108
Si6 0.00021 0.00026 -0.00004
Si7 0.00272 0.00166 -0.00202
Si8 0.00003 0.00050 0.00147
Si9 -0.00019 0.00027 0.00001
Si10 -0.00123 0.00048 -0.00027
Si11 -0.00222 -0.00077 0.00052
Si12 -0.00084 0.00289 -0.00112
Se1 0.00007 0.00030 0.00101
Se2 -0.00090 0.00023 -0.00054
Se3 0.00072 -0.00116 -0.00156
Se4 -0.00111 -0.00038 0.00005
Se5 0.00011 0.00022 0.00108
Se6 0.00251 0.00082 -0.00085
Se7 -0.12967 0.04541 0.05000
Se8 -0.00053 -0.00020 -0.00001
Se9 -0.00033 0.00001 -0.00064
Se10 0.00156 -0.00105 -0.00071
Se11 -0.00143 -0.00015 -0.00415
Se12 0.00120 0.00047 0.00045
Se13 -0.00036 0.00048 -0.00079
Se14 0.00008 -0.00053 -0.00050
Se15 0.00087 -0.00278 0.00156
Se16 0.00026 0.00017 0.00084
Se17 -0.00101 -0.00437 -0.00737
Se18 0.00056 -0.00040 -0.00028
Se19 0.00032 -0.00088 0.00288
Se20 0.00111 -0.00076 -0.00002
Se21 0.00033 -0.00039 -0.00047
Se22 0.00202 -0.00279 0.00161
Se23 0.00089 0.00620 0.00447
Se24 -0.00026 0.00005 -0.00081
Se25 0.00075 -0.00045 -0.00176
Se26 0.00195 -0.00124 0.00402
Se27 0.00054 -0.00018 0.00064
Se28 0.00021 -0.00027 -0.00030
Se29 -0.00083 -0.00037 -0.00031
Se30 0.00030 0.00018 0.00064
Se31 0.00746 -0.00897 -0.01246
Se32 0.00136 -0.00005 0.00015
Se33 -0.00003 -0.00047 0.00054
Se34 0.00079 -0.00009 0.00100
Se35 -0.00006 0.00031 -0.00164
Se36 0.00073 -0.00057 0.00079
Sn1 -0.00008 0.00091 0.00068
Sn2 -0.00251 -0.00058 0.00037
Sn3 -0.00094 0.00140 0.00587
Sn4 -0.00016 -0.00002 0.00065
Sn5 0.00252 -0.00089 -0.00047
Sn6 -0.00012 -0.00025 0.00016
Sn7 0.00013 -0.00033 -0.00024
Sn8 0.05466 0.02215 0.02369

Se7 moved by 0.00008 0.00000 -0.01500
O1 0.00165 0.00147 -0.00021
O2 -0.00147 -0.00058 -0.00007
O3 -0.00064 0.00198 0.00001
O4 0.00148 -0.00008 0.00127
Si1 -0.00011 -0.00057 0.00077
Si2 0.04366 -0.05101 -0.07387
Si3 -0.00404 0.00224 -0.00243
Si4 0.00064 0.00023 0.00094
Si5 0.00064 0.00037 -0.00070
Si6 -0.00017 0.00042 0.00095
Si7 0.00087 -0.00105 0.00242
Si8 -0.00081 0.00026 0.00268
Si9 -0.00087 0.00009 0.00106
Si10 -0.00036 -0.00197 -0.00066
Si11 0.00065 0.00016 -0.00006
Si12 0.00092 0.00025 0.00063
Se1 0.00023 0.00101 0.00104
Se2 -0.00079 -0.00004 -0.00070
Se3 -0.00001 -0.00043 -0.00058
Se4 -0.00116 -0.00019 -0.00059
Se5 0.00024 0.00027 0.00042
Se6 -0.00010 0.00018 0.00041
Se7 -0.01473 0.08417 0.12723
Se8 -0.00051 0.00001 -0.00037
Se9 -0.00041 0.00032 -0.00095
Se10 0.00150 -0.00183 -0.00058
Se11 0.00480 -0.00227 -0.01282
Se12 0.00071 -0.00013 0.00107
Se13 -0.00040 0.00064 -0.00115
Se14 0.00006 -0.00080 -0.00105
Se15 0.00037 -0.00372 0.00344
Se16 0.00040 0.00016 0.00057
Se17 -0.00010 -0.00609 -0.00616
Se18 0.00020 -0.00073 -0.00090
Se19 0.00004 0.00249 -0.00246
Se20 -0.00315 0.00264 -0.00293
Se21 0.00063 -0.00078 -0.00183
Se22 -0.00067 -0.00156 0.00057
Se23 -0.00220 -0.00590 -0.00263
Se24 -0.00016 0.00004 -0.00116
Se25 0.00083 -0.00076 -0.00259
Se26 -0.00372 0.00025 -0.00161
Se27 0.00055 0.00016 0.00001
Se28 0.00010 -0.00032 -0.00106
Se29 -0.00066 0.00014 -0.00147
Se30 0.00013 -0.00006 0.00041
Se31 0.00252 -0.00335 -0.00299
Se32 0.00058 -0.00010 0.00060
Se33 0.00005 -0.00020 -0.00008
Se34 0.00075 -0.00002 0.00057
Se35 0.00023 0.00032 -0.00204
Se36 -0.00116 -0.00014 -0.00046
Sn1 -0.00100 0.00173 0.00236
Sn2 -0.00068 0.00230 -0.00392
Sn3 -0.00118 0.00178 0.00080
Sn4 -0.00019 0.00014 0.00176
Sn5 0.00458 -0.00306 0.00289
Sn6 0.00014 -0.00034 0.00135
Sn7 0.00075 0.00003 0.00101
Sn8 -0.02944 -0.01818 -0.02615

Se7 moved by -0.00008 0.00000 0.01500
O1 -0.00128 0.00077 -0.00013
O2 -0.00145 -0.00151 0.00016
O3 0.00026 0.00029 0.00036
O4 0.00144 -0.00204 -0.00146
Si1 0.00082 0.00106 -0.00007
Si2 -0.04102 0.04809 0.06865
Si3 0.00176 -0.00257 0.00252
Si4 -0.00062 0.00010 -0.00108
Si5 0.00109 -0.00024 -0.00169
Si6 0.00091 -0.00003 -0.00125
Si7 0.00144 0.00062 -0.00227
Si8 0.00042 0.00037 -0.00055
Si9 0.00021 0.00039 -0.00167
Si10 0.00043 0.00249 0.00073
Si11 -0.00139 0.00027 0.00034
Si12 -0.00273 -0.00004 0.00193
Se1 0.00010 -0.00047 0.00166
Se2 -0.00092 0.00050 -0.00038
Se3 -0.00010 -0.00084 -0.00088
Se4 -0.00113 -0.00065 0.00083
Se5 -0.00020 -0.00046 0.00237
Se6 -0.00005 0.00019 -0.00178
Se7 0.01200 -0.08142 -0.12379
Se8 -0.00067 -0.00058 0.00071
Se9 -0.00073 -0.00004 -0.00001
Se10 0.00046 0.00053 -0.00062
Se11 -0.00629 0.00153 0.01551
Se12 0.00002 0.00028 0.00041
Se13 -0.00026 0.00040 -0.00037
Se14 -0.00005 -0.00041 0.00007
Se15 -0.00170 0.00288 -0.00170
Se16 0.00012 0.00013 0.00121
Se17 -0.00102 0.00713 0.00435
Se18 0.00063 0.00013 0.00036
Se19 0.00111 -0.00154 0.00452
Se20 0.00270 -0.00217 0.00117
Se21 0.00065 -0.00005 0.00000
Se22 0.00099 0.00024 0.00058
Se23 0.00289 0.00677 0.00407
Se24 -0.00065 0.00009 -0.00013
Se25 0.00079 0.00006 -0.00039
Se26 0.00185 -0.00147 0.00248
Se27 0.00050 -0.00006 0.00107
Se28 0.00088 -0.00016 0.00061
Se29 -0.00075 -0.00013 0.00106
Se30 0.00007 0.00045 0.00105
Se31 -0.00261 0.00320 0.00026
Se32 0.00169 -0.00047 -0.00092
Se33 -0.00009 -0.00091 0.00162
Se34 0.00123 0.00060 0.00030
Se35 -0.00042 0.00022 -0.00063
Se36 0.00036 -0.00065 0.00099
Sn1 -0.00009 -0.00067 -0.00060
Sn2 0.00053 -0.00265 0.00428
Sn3 0.00100 -0.00127 -0.00057
Sn4 -0.00030 0.00004 -0.00116
Sn5 -0.00398 0.00312 -0.00363
Sn6 -0.00001 0.00076 -0.00176
Sn7 -0.00054 -0.00027 -0.00151
Sn8 0.03168 0.02007 0.02477

Se8 moved by 0.00000 -0.01500 0.00000
O1 0.00010 0.00109 0.00009
O2 -0.00143 -0.00126 0.00070
O3 -0.00030 0.00118 0.00048
O4 0.00153 -0.00084 0.00046
Si1 -0.02821 -0.04143 0.04450
Si2 0.00070 0.00030 -0.00169
Si3 -0.00087 -0.00015 -0.00052
Si4 -0.00152 0.00050 0.00420
Si5 0.00088 -0.00027 -0.00181
Si6 0.00288 0.00140 0.00199
Si7 0.00154 -0.00058 -0.00075
Si8 -0.00020 0.00039 0.00071
Si9 -0.00353 0.00295 -0.00215
Si10 -0.00007 0.00027 -0.00073
Si11 0.00057 0.00037 -0.00022
Si12 -0.00087 0.00017 0.00070
Se1 -0.00624 -0.00542 0.01065
Se2 -0.00091 0.00035 -0.00036
Se3 0.00043 0.00169 -0.00088
Se4 -0.00166 -0.00062 -0.00014
Se5 -0.00001 -0.00017 0.00150
Se6 -0.00012 0.00009 -0.00066
Se7 0.00039 0.00020 0.00054
Se8 -0.01075 0.09164 -0.07871
Se9 0.00277 -0.00727 0.00583
Se10 0.00100 -0.00052 -0.00033
Se11 -0.00106 -0.00069 0.00203
Se12 -0.00061 -0.00160 -0.00047
Se13 -0.00012 -0.00013 -0.00116
Se14 0.00002 -0.00041 -0.00044
Se15 -0.00061 -0.00049 0.00128
Se16 0.00050 -0.00368 0.00281
Se17 -0.00057 0.00048 -0.00082
Se18 0.00014 -0.00104 -0.00155
Se19 0.00052 0.00052 0.00115
Se20 -0.00118 0.00025 -0.00051
Se21 0.00066 -0.00054 0.00004
Se22 0.00020 -0.00072 0.00081
Se23 0.00015 0.00058 0.00112
Se24 -0.00298 -0.00158 -0.00001
Se25 0.00046 0.00058 -0.00174
Se26 -0.00102 -0.00078 0.00092
Se27 0.00404 -0.00126 -0.00104
Se28 0.00084 -0.00331 -0.00065
Se29 -0.00070 -0.00007 -0.00012
Se30 0.00016 0.00019 0.00076
Se31 0.00002 -0.00007 -0.00109
Se32 0.00082 -0.00062 -0.00004
Se33 0.00038 -0.00084 0.00069
Se34 0.00096 0.00017 0.00062
Se35 0.00592 -0.00328 0.00242
Se36 -0.00016 -0.00060 -0.00045
Sn1 -0.00072 0.00040 0.00040
Sn2 -0.00009 -0.00041 -0.00043
Sn3 -0.00066 -0.00025 -0.00011
Sn4 0.03695 -0.02913 0.01882
Sn5 0.00115 0.00256 -0.00464
Sn6 0.00017 0.00050 0.00012
Sn7 -0.00005 0.00054 -0.00069
Sn8 0.00037 0.00067 -0.00140

Se8 moved by 0.00000 0.01500 0.00000
O1 0.00028 0.00114 -0.00046
O2 -0.00149 -0.00082 -0.00062
O3 -0.00009 0.00111 -0.00012
O4 0.00138 -0.00127 -0.00065
Si1 0.02789 0.04145 -0.04189
Si2 -0.00033 0.00015 -0.00051
Si3 -0.00143 -0.00016 0.00062
Si4 0.00156 -0.00024 -0.00433
Si5 0.00085 0.00039 -0.00058
Si6 -0.00219 -0.00101 -0.00231
Si7 0.00075 0.00015 0.00091
Si8 -0.00020 0.00027 0.00141
Si9 0.00289 -0.00248 0.00158
Si10 0.00014 0.00022 0.00080
Si11 -0.00127 0.00006 0.00051
Si12 -0.00093 0.00001 0.00186
Se1 0.00648 0.00591 -0.00788
Se2 -0.00079 0.00011 -0.00072
Se3 -0.00050 -0.00295 -0.00063
Se4 -0.00062 -0.00021 0.00037
Se5 0.00005 -0.00002 0.00130
Se6 -0.00007 0.00026 -0.00070
Se7 0.00045 -0.00007 -0.00005
Se8 0.01191 -0.09192 0.07786
Se9 -0.00384 0.00741 -0.00664
Se10 0.00097 -0.00079 -0.00088
Se11 -0.00064 0.00001 0.00094
Se12 0.00133 0.00176 0.00197
Se13 -0.00055 0.00115 -0.00036
Se14 -0.00002 -0.00079 -0.00054
Se15 -0.00072 -0.00036 0.00048
Se16 0.00003 0.00409 -0.00115
Se17 -0.00049 0.00044 -0.00119
Se18 0.00069 0.00043 0.00102
Se19 0.00061 0.00049 0.00088
Se20 0.00077 0.00016 -0.00120
Se21 0.00062 -0.00028 -0.00187
Se22 0.00013 -0.00061 0.00033
Se23 0.00059 0.00043 0.00048
Se24 0.00223 0.00175 -0.00128
Se25 0.00115 -0.00129 -0.00125
Se26 -0.00091 -0.00044 -0.00006
Se27 -0.00296 0.00132 0.00210
Se28 0.00011 0.00283 0.00020
Se29 -0.00071 0.00008 -0.00029
Se30 0.00004 0.00020 0.00070
Se31 -0.00010 -0.00009 -0.00169
Se32 0.00145 0.00006 -0.00029
Se33 -0.00043 -0.00026 0.00084
Se34 0.00099 0.00040 0.00027
Se35 -0.00623 0.00388 -0.00510
Se36 -0.00064 -0.00019 0.00098
Sn1 -0.00037 0.00066 0.00137
Sn2 -0.00005 0.00009 0.00080
Sn3 0.00049 0.00078 0.00038
Sn4 -0.03865 0.02949 -0.01905
Sn5 -0.00062 -0.00245 0.00390
Sn6 -0.00004 -0.00010 -0.00053
Sn7 0.00027 -0.00080 0.00020
Sn8 0.00077 0.00044 -0.00025

Se8 moved by -0.01339 0.00675 0.00000
O1 0.00020 0.00112 -0.00033
O2 -0.00154 -0.00094 -0.00029
O3 -0.00021 0.00119 0.00009
O4 0.00149 -0.00116 -0.00034
Si1 -0.03427 -0.01108 0.02784
Si2 0.00056 0.00051 -0.00113
Si3 -0.00131 -0.00016 0.00042
Si4 0.00361 -0.00108 -0.00540
Si5 0.00092 0.00020 -0.00087
Si6 0.00256 -0.00003 -0.00045
Si7 0.00119 -0.00035 0.00013
Si8 -0.00185 0.00163 0.00304
Si9 0.00258 0.00028 0.00368
Si10 0.00013 0.00022 0.00041
Si11 0.00087 -0.00088 -0.00002
Si12 -0.00117 0.00008 0.00152
Se1 -0.00157 -0.00312 0.00470
Se2 -0.00090 0.00015 -0.00064
Se3 0.00013 -0.00259 0.00265
Se4 -0.00150 -0.00044 0.00016
Se5 0.00010 -0.00051 0.00113
Se6 -0.00010 0.00005 -0.00081
Se7 0.00038 0.00002 0.00018
Se8 0.14593 -0.05326 0.01769
Se9 -0.00452 0.01246 -0.00973
Se10 0.00099 -0.00073 -0.00078
Se11 -0.00130 -0.00066 0.00199
Se12 -0.00004 0.00053 0.00078
Se13 -0.00026 0.00016 -0.00118
Se14 0.00008 -0.00069 -0.00080
Se15 -0.00081 -0.00034 0.00062
Se16 0.00040 -0.00222 0.00289
Se17 -0.00050 0.00047 -0.00110
Se18 -0.00049 0.00033 0.00083
Se19 0.00065 0.00058 0.00099
Se20 -0.00040 0.00058 -0.00085
Se21 0.00052 -0.00027 -0.00081
Se22 0.00036 -0.00061 0.00041
Se23 0.00028 0.00031 0.00064
Se24 -0.00147 -0.00014 -0.00008
Se25 -0.00126 -0.00040 -0.00427
Se26 -0.00098 -0.00058 0.00041
Se27 -0.00511 0.00193 0.00230
Se28 -0.00144 0.00085 -0.00049
Se29 -0.00044 0.00009 -0.00060
Se30 0.00002 0.00012 0.00068
Se31 0.00003 -0.00012 -0.00139
Se32 0.00026 0.00002 -0.00096
Se33 -0.00064 -0.00028 0.00035
Se34 0.00102 0.00031 0.00042
Se35 -0.00640 0.00437 -0.00625
Se36 -0.00104 0.00004 0.00086
Sn1 -0.00056 0.00050 0.00131
Sn2 0.00078 0.00023 0.00062
Sn3 -0.00125 -0.00007 0.00041
Sn4 -0.09419 0.05422 -0.03776
Sn5 -0.00013 -0.00142 -0.00204
Sn6 0.00041 0.00005 0.00008
Sn7 0.00058 0.00002 -0.00019
Sn8 0.00060 0.00053 -0.00067

Se8 moved by 0.01339 -0.00675 0.00000
O1 0.00017 0.00112 -0.00004
O2 -0.00139 -0.00114 0.00036
O3 -0.00017 0.00110 0.00026
O4 0.00143 -0.00095 0.00014
Si1 0.03547 0.01159 -0.02744
Si2 -0.00020 -0.00006 -0.00108
Si3 -0.00099 -0.00015 -0.00031
Si4 -0.00359 0.00131 0.00524
Si5 0.00082 -0.00007 -0.00151
Si6 -0.00181 0.00040 0.00014
Si7 0.00109 -0.00008 0.00004
Si8 0.00143 -0.00096 -0.00087
Si9 -0.00312 0.00017 -0.00421
Si10 -0.00006 0.00027 -0.00033
Si11 -0.00160 0.00130 0.00030
Si12 -0.00063 0.00010 0.00104
Se1 0.00195 0.00365 -0.00206
Se2 -0.00080 0.00031 -0.00044
Se3 -0.00019 0.00131 -0.00415
Se4 -0.00079 -0.00040 0.00008
Se5 -0.00006 0.00031 0.00166
Se6 -0.00010 0.00030 -0.00055
Se7 0.00046 0.00012 0.00030
Se8 -0.14324 0.04969 -0.01416
Se9 0.00341 -0.01226 0.00890
Se10 0.00097 -0.00059 -0.00043
Se11 -0.00038 -0.00002 0.00099
Se12 0.00075 -0.00041 0.00068
Se13 -0.00039 0.00088 -0.00035
Se14 -0.00008 -0.00052 -0.00019
Se15 -0.00052 -0.00051 0.00114
Se16 0.00011 0.00256 -0.00116
Se17 -0.00056 0.00045 -0.00092
Se18 0.00133 -0.00092 -0.00136
Se19 0.00049 0.00043 0.00102
Se20 0.00000 -0.00016 -0.00089
Se21 0.00076 -0.00056 -0.00102
Se22 -0.00002 -0.00072 0.00073
Se23 0.00047 0.00069 0.00095
Se24 0.00066 0.00028 -0.00122
Se25 0.00279 -0.00031 0.00120
Se26 -0.00095 -0.00064 0.00045
Se27 0.00627 -0.00191 -0.00125
Se28 0.00241 -0.00125 0.00008
Se29 -0.00097 -0.00007 0.00018
Se30 0.00018 0.00026 0.00078
Se31 -0.00012 -0.00004 -0.00140
Se32 0.00201 -0.00059 0.00064
Se33 0.00059 -0.00082 0.00119
Se34 0.00093 0.00026 0.00047
Se35 0.00592 -0.00362 0.00354
Se36 0.00025 -0.00082 -0.00033
Sn1 -0.00053 0.00056 0.00047
Sn2 -0.00092 -0.00054 -0.00024
Sn3 0.00110 0.00062 -0.00013
Sn4 0.08943 -0.05110 0.03547
Sn5 0.00068 0.00144 0.00133
Sn6 -0.00028 0.00038 -0.00049
Sn7 -0.00037 -0.00026 -0.00028
Sn8 0.00054 0.00057 -0.00097

Se8 moved by 0.00008 0.00000 -0.01500
O1 0.00033 0.00106 -0.00083
O2 -0.00158 -0.00046 -0.00103
O3 0.00025 0.00099 -0.00062
O4 0.00133 -0.00178 -0.00153
Si1 0.04582 0.04397 -0.07604
Si2 -0.00028 0.00096 -0.00079
Si3 -0.00175 -0.00005 0.00140
Si4 -0.00055 -0.00154 -0.00345
Si5 0.00082 -0.00044 -0.00057
Si6 -0.00197 -0.00237 -0.00325
Si7 -0.00038 0.00015 0.00244
Si8 -0.00072 0.00127 0.00395
Si9 0.00141 0.00037 -0.00154
Si10 0.00018 0.00047 0.00187
Si11 0.00053 0.00048 -0.00007
Si12 -0.00106 0.00025 0.00267
Se1 0.00305 0.00332 -0.00060
Se2 -0.00091 0.00017 -0.00086
Se3 0.00410 0.00092 -0.01269
Se4 -0.00042 0.00009 0.00044
Se5 -0.00019 -0.00076 0.00092
Se6 -0.00023 0.00008 -0.00116
Se7 0.00048 -0.00022 -0.00030
Se8 -0.02143 -0.07715 0.12107
Se9 -0.00348 0.00714 -0.00418
Se10 0.00091 -0.00102 -0.00127
Se11 -0.00086 -0.00036 0.00171
Se12 -0.00220 -0.00278 -0.00130
Se13 0.00027 -0.00061 -0.00354
Se14 -0.00027 -0.00068 -0.00034
Se15 -0.00079 -0.00015 0.00019
Se16 -0.00011 0.00641 -0.00132
Se17 -0.00030 0.00040 -0.00147
Se18 0.00116 0.00084 0.00145
Se19 0.00060 0.00039 0.00037
Se20 0.00021 0.00033 -0.00051
Se21 0.00112 -0.00093 -0.00324
Se22 -0.00012 -0.00059 -0.00024
Se23 0.00044 0.00026 0.00039
Se24 0.00219 0.00136 -0.00143
Se25 -0.00259 -0.00006 -0.00404
Se26 -0.00083 -0.00006 -0.00076
Se27 -0.00026 0.00001 0.00171
Se28 -0.00002 0.00019 -0.00026
Se29 -0.00076 0.00028 -0.00104
Se30 0.00037 0.00058 0.00045
Se31 0.00014 -0.00088 -0.00178
Se32 0.00050 -0.00055 -0.00095
Se33 0.00011 -0.00099 0.00149
Se34 0.00115 0.00055 0.00000
Se35 0.00025 -0.00017 -0.00022
Se36 -0.00084 -0.00040 0.00112
Sn1 0.00021 0.00068 0.00217
Sn2 0.00057 -0.00018 0.00132
Sn3 0.00361 0.00343 0.00343
Sn4 -0.02595 0.01822 -0.01925
Sn5 -0.00058 -0.00146 0.00035
Sn6 -0.00014 0.00193 -0.00047
Sn7 -0.00124 -0.00098 0.00140
Sn8 0.00065 0.00006 0.00064

Se8 moved by -0.00008 0.00000 0.01500
O1 0.00004 0.00118 0.00046
O2 -0.00135 -0.00162 0.00111
O3 -0.00063 0.00129 0.00098
O4 0.00159 -0.00033 0.00133
Si1 -0.04781 -0.04676 0.08023
Si2 0.00064 -0.00053 -0.00140
Si3 -0.00055 -0.00026 -0.00129
Si4 0.00059 0.00182 0.00329
Si5 0.00091 0.00056 -0.00182
Si6 0.00270 0.00273 0.00293
Si7 0.00266 -0.00058 -0.00227
Si8 0.00032 -0.00062 -0.00181
Si9 -0.00206 0.00013 0.00091
Si10 -0.00012 0.00002 -0.00180
Si11 -0.00125 -0.00005 0.00035
Si12 -0.00074 -0.00007 -0.00011
Se1 -0.00271 -0.00277 0.00322
Se2 -0.00080 0.00029 -0.00022
Se3 -0.00435 -0.00224 0.01145
Se4 -0.00186 -0.00092 -0.00020
Se5 0.00023 0.00056 0.00187
Se6 0.00004 0.00028 -0.00020
Se7 0.00036 0.00035 0.00078
Se8 0.02368 0.07933 -0.12440
Se9 0.00240 -0.00697 0.00339
Se10 0.00105 -0.00029 0.00007
Se11 -0.00084 -0.00032 0.00125
Se12 0.00296 0.00299 0.00281
Se13 -0.00093 0.00161 0.00197
Se14 0.00027 -0.00053 -0.00066
Se15 -0.00053 -0.00070 0.00157
Se16 0.00064 -0.00598 0.00298
Se17 -0.00076 0.00052 -0.00055
Se18 -0.00033 -0.00142 -0.00197
Se19 0.00053 0.00062 0.00165
Se20 -0.00061 0.00008 -0.00123
Se21 0.00016 0.00010 0.00140
Se22 0.00046 -0.00074 0.00139
Se23 0.00030 0.00075 0.00121
Se24 -0.00297 -0.00119 0.00014
Se25 0.00414 -0.00065 0.00104
Se26 -0.00110 -0.00116 0.00163
Se27 0.00125 0.00011 -0.00061
Se28 0.00103 -0.00067 -0.00018
Se29 -0.00065 -0.00027 0.00063
Se30 -0.00017 -0.00019 0.00101
Se31 -0.00022 0.00073 -0.00101
Se32 0.00177 -0.00002 0.00062
Se33 -0.00015 -0.00012 0.00006
Se34 0.00080 0.00003 0.00088
Se35 -0.00045 0.00070 -0.00243
Se36 0.00004 -0.00039 -0.00059
Sn1 -0.00130 0.00039 -0.00040
Sn2 -0.00071 -0.00013 -0.00094
Sn3 -0.00383 -0.00296 -0.00319
Sn4 0.02486 -0.01757 0.01986
Sn5 0.00114 0.00155 -0.00105
Sn6 0.00026 -0.00150 0.00006
Sn7 0.00143 0.00072 -0.00189
Sn8 0.00049 0.00105 -0.00229

Se9 moved by 0.00000 -0.01500 0.00000
O1 0.00016 0.00107 -0.00023
O2 -0.00147 -0.00098 -0.00007
O3 -0.00023 0.00119 0.00012
O4 0.00138 -0.00115 -0.00026
Si1 0.04058 -0.04061 0.02481
Si2 -0.00080 0.00017 -0.00092
Si3 -0.00118 -0.00006 0.00011
Si4 0.01765 -0.03455 -0.03807
Si5 0.00075 0.00002 -0.00102
Si6 -0.00337 0.00364 0.00363
Si7 0.00116 -0.00040 0.00009
Si8 0.00019 0.00000 0.00035
Si9 -0.00145 -0.00010 -0.00117
Si10 0.00012 0.00027 0.00020
Si11 0.00162 0.00105 -0.00308
Si12 -0.00066 0.00012 0.00140
Se1 -0.00053 0.00203 0.00062
Se2 -0.00083 0.00023 -0.00057
Se3 0.00615 -0.00638 -0.00399
Se4 -0.00102 -0.00044 -0.00113
Se5 0.00012 0.00004 0.00147
Se6 -0.00017 0.00021 -0.00071
Se7 0.00058 0.00010 0.00042
Se8 0.00951 -0.00760 0.00723
Se9 -0.07975 0.10048 0.01578
Se10 0.00099 -0.00072 -0.00068
Se11 -0.00134 -0.00149 0.00203
Se12 -0.00043 -0.00069 0.00123
Se13 -0.00062 0.00057 -0.00058
Se14 0.00007 -0.00061 -0.00072
Se15 -0.00065 -0.00046 0.00092
Se16 -0.00068 -0.00437 0.00017
Se17 -0.00044 0.00046 -0.00104
Se18 0.00653 -0.00653 -0.01094
Se19 0.00064 0.00057 0.00099
Se20 0.00002 -0.00016 -0.00017
Se21 0.00057 -0.00042 -0.00061
Se22 -0.00021 -0.00088 0.00006
Se23 0.00053 0.00033 0.00067
Se24 -0.00008 -0.00028 -0.00104
Se25 0.00139 -0.00042 -0.00069
Se26 -0.00097 -0.00059 0.00036
Se27 0.00049 0.00243 0.00145
Se28 -0.00100 -0.00152 -0.00018
Se29 -0.00092 -0.00008 -0.00032
Se30 0.00007 0.00021 0.00065
Se31 0.00004 -0.00033 -0.00155
Se32 0.00187 -0.00209 0.00367
Se33 0.00051 -0.00046 0.00093
Se34 0.00094 0.00031 0.00044
Se35 0.00041 -0.00004 -0.00099
Se36 0.00692 -0.00748 -0.00058
Sn1 -0.00053 0.00044 0.00102
Sn2 -0.00014 -0.00034 0.00010
Sn3 0.00209 0.00155 0.00112
Sn4 -0.00461 0.00365 -0.00056
Sn5 -0.00082 0.00060 0.00021
Sn6 -0.00019 0.00025 0.00027
Sn7 0.00076 -0.00014 0.00002
Sn8 0.00030 0.00037 -0.00069

Se9 moved by 0.00000 0.01500 0.00000
O1 0.00022 0.00117 -0.00015
O2 -0.00146 -0.00110 0.00015
O3 -0.00016 0.00110 0.00024
O4 0.00154 -0.00096 0.00007
Si1 -0.04180 0.04161 -0.02490
Si2 0.00116 0.00027 -0.00124
Si3 -0.00112 -0.00025 -0.00001
Si4 -0.01666 0.03461 0.03657
Si5 0.00099 0.00010 -0.00136
Si6 0.00408 -0.00325 -0.00395
Si7 0.00113 -0.00003 0.00007
Si8 -0.00058 0.00064 0.00178
Si9 0.00083 0.00057 0.00054
Si10 -0.00005 0.00023 -0.00013
Si11 -0.00232 -0.00067 0.00333
Si12 -0.00114 0.00006 0.00115
Se1 0.00090 -0.00152 0.00208
Se2 -0.00088 0.00023 -0.00050
Se3 -0.00640 0.00526 0.00258
Se4 -0.00126 -0.00039 0.00136
Se5 -0.00008 -0.00023 0.00132
Se6 -0.00002 0.00015 -0.00065
Se7 0.00027 0.00003 0.00006
Se8 -0.01077 0.00709 -0.00699
Se9 0.07961 -0.10038 -0.01439
Se10 0.00097 -0.00059 -0.00053
Se11 -0.00037 0.00080 0.00092
Se12 0.00115 0.00082 0.00024
Se13 -0.00004 0.00046 -0.00095
Se14 -0.00006 -0.00060 -0.00027
Se15 -0.00067 -0.00039 0.00084
Se16 0.00119 0.00466 0.00158
Se17 -0.00062 0.00046 -0.00097
Se18 -0.00569 0.00588 0.01026
Se19 0.00049 0.00044 0.00103
Se20 -0.00042 0.00057 -0.00156
Se21 0.00071 -0.00040 -0.00122
Se22 0.00055 -0.00044 0.00110
Se23 0.00022 0.00068 0.00091
Se24 -0.00073 0.00040 -0.00024
Se25 0.00022 -0.00028 -0.00229
Se26 -0.00096 -0.00063 0.00051
Se27 0.00053 -0.00232 -0.00033
Se28 0.00200 0.00105 -0.00027
Se29 -0.00049 0.00009 -0.00009
Se30 0.00014 0.00017 0.00081
Se31 -0.00013 0.00018 -0.00123
Se32 0.00043 0.00149 -0.00393
Se33 -0.00055 -0.00065 0.00062
Se34 0.00102 0.00026 0.00045
Se35 -0.00062 0.00058 -0.00169
Se36 -0.00753 0.00653 0.00109
Sn1 -0.00057 0.00062 0.00075
Sn2 -0.00001 0.00002 0.00028
Sn3 -0.00229 -0.00101 -0.00088
Sn4 0.00414 -0.00350 0.00112
Sn5 0.00138 -0.00049 -0.00092
Sn6 0.00031 0.00017 -0.00068
Sn7 -0.00055 -0.00011 -0.00051
Sn8 0.00084 0.00074 -0.00096

Se9 moved by -0.01339 0.00675 0.00000
O1 0.00025 0.00122 -0.00011
O2 -0.00142 -0.00116 0.00031
O3 -0.00018 0.00112 0.00030
O4 0.00155 -0.00096 0.00035
Si1 -0.08649 0.06130 -0.04923
Si2 0.00078 -0.00027 -0.00182
Si3 -0.00113 -0.00039 0.00006
Si4 -0.03085 0.03165 0.04073
Si5 0.00095 0.00005 -0.00153
Si6 0.00160 -0.00245 -0.00192
Si7 0.00123 -0.00009 -0.00009
Si8 -0.00048 0.00075 0.00133
Si9 0.00354 0.00244 0.00136
Si10 -0.00016 0.00018 -0.00037
Si11 -0.00281 -0.00229 0.00466
Si12 -0.00091 0.00048 0.00065
Se1 -0.01209 0.00022 -0.00216
Se2 -0.00087 0.00030 -0.00048
Se3 -0.00716 0.00735 0.00331
Se4 -0.00098 -0.00025 0.00070
Se5 -0.00003 -0.00024 0.00141
Se6 -0.00009 0.00001 -0.00063
Se7 0.00021 0.00025 0.00030
Se8 -0.00765 0.00601 -0.00573
Se9 0.15873 -0.11773 0.00703
Se10 0.00097 -0.00059 -0.00052
Se11 -0.00239 -0.00154 0.00334
Se12 0.00142 0.00123 -0.00007
Se13 -0.00022 0.00044 -0.00066
Se14 -0.00006 -0.00058 -0.00019
Se15 -0.00092 -0.00035 0.00067
Se16 0.00032 0.00242 0.00092
Se17 -0.00063 0.00054 -0.00095
Se18 -0.00079 0.00159 0.00296
Se19 0.00046 0.00046 0.00106
Se20 -0.00093 0.00081 -0.00176
Se21 0.00074 -0.00038 -0.00105
Se22 0.00039 -0.00054 0.00116
Se23 -0.00023 0.00049 0.00160
Se24 -0.00035 0.00020 -0.00077
Se25 0.00059 -0.00026 -0.00198
Se26 -0.00094 -0.00061 0.00064
Se27 -0.00391 -0.00100 0.00576
Se28 -0.00295 -0.00278 -0.00094
Se29 -0.00060 -0.00001 -0.00013
Se30 0.00015 0.00019 0.00082
Se31 0.00005 0.00025 -0.00100
Se32 0.00017 0.00132 -0.00467
Se33 -0.00081 -0.00154 0.00094
Se34 0.00093 0.00015 0.00047
Se35 -0.00103 0.00041 -0.00145
Se36 -0.01157 0.01250 0.00152
Sn1 -0.00048 0.00050 0.00067
Sn2 0.00080 0.00098 0.00013
Sn3 -0.00247 -0.00214 -0.00052
Sn4 0.00374 -0.00265 0.00077
Sn5 0.00472 0.00168 -0.00290
Sn6 0.00005 0.00080 -0.00054
Sn7 -0.00045 -0.00008 -0.00059
Sn8 0.00069 0.00061 -0.00117

Se9 moved by 0.01339 -0.00675 0.00000
O1 0.00013 0.00101 -0.00027
O2 -0.00151 -0.00092 -0.00024
O3 -0.00021 0.00117 0.00005
O4 0.00137 -0.00115 -0.00055
Si1 0.08138 -0.05648 0.04636
Si2 -0.00039 0.00070 -0.00037
Si3 -0.00117 0.00008 0.00004
Si4 0.03181 -0.03271 -0.04355
Si5 0.00078 0.00007 -0.00086
Si6 -0.00084 0.00282 0.00162
Si7 0.00106 -0.00034 0.00025
Si8 0.00009 -0.00011 0.00080
Si9 -0.00420 -0.00199 -0.00199
Si10 0.00023 0.00032 0.00044
Si11 0.00211 0.00264 -0.00439
Si12 -0.00089 -0.00030 0.00192
Se1 0.01221 0.00033 0.00474
Se2 -0.00083 0.00016 -0.00059
Se3 0.00676 -0.00840 -0.00464
Se4 -0.00131 -0.00058 -0.00045
Se5 0.00008 0.00006 0.00139
Se6 -0.00010 0.00035 -0.00073
Se7 0.00063 -0.00012 0.00018
Se8 0.00643 -0.00650 0.00596
Se9 -0.15478 0.11507 -0.00156
Se10 0.00099 -0.00072 -0.00069
Se11 0.00068 0.00084 -0.00037
Se12 -0.00070 -0.00109 0.00155
Se13 -0.00044 0.00059 -0.00087
Se14 0.00007 -0.00063 -0.00080
Se15 -0.00040 -0.00050 0.00110
Se16 0.00020 -0.00211 0.00085
Se17 -0.00043 0.00039 -0.00106
Se18 0.00157 -0.00217 -0.00348
Se19 0.00067 0.00055 0.00096
Se20 0.00051 -0.00040 0.00004
Se21 0.00054 -0.00045 -0.00078
Se22 -0.00005 -0.00079 -0.00003
Se23 0.00100 0.00052 -0.00002
Se24 -0.00046 -0.00006 -0.00052
Se25 0.00104 -0.00044 -0.00100
Se26 -0.00099 -0.00061 0.00022
Se27 0.00497 0.00110 -0.00474
Se28 0.00393 0.00231 0.00049
Se29 -0.00081 0.00003 -0.00028
Se30 0.00005 0.00019 0.00064
Se31 -0.00013 -0.00040 -0.00178
Se32 0.00210 -0.00190 0.00441
Se33 0.00077 0.00043 0.00060
Se34 0.00102 0.00043 0.00042
Se35 0.00084 0.00013 -0.00123
Se36 0.01114 -0.01358 -0.00102
Sn1 -0.00061 0.00056 0.00110
Sn2 -0.00095 -0.00131 0.00025
Sn3 0.00227 0.00268 0.00076
Sn4 -0.00420 0.00280 -0.00017
Sn5 -0.00416 -0.00153 0.00214
Sn6 0.00008 -0.00039 0.00014
Sn7 0.00065 -0.00015 0.00009
Sn8 0.00045 0.00050 -0.00048

Se9 moved by 0.00008 0.00000 -0.01500
O1 0.00026 0.00105 -0.00064
O2 -0.00156 -0.00062 -0.00084
O3 -0.00003 0.00111 -0.00030
O4 0.00147 -0.00143 -0.00119
Si1 -0.04890 0.03170 -0.04836
Si2 0.00064 0.00110 -0.00016
Si3 -0.00160 0.00004 0.00096
Si4 0.03538 -0.04701 -0.10304
Si5 0.00075 -0.00007 -0.00040
Si6 -0.00370 0.00035 0.00189
Si7 0.00052 -0.00020 0.00120
Si8 -0.00021 0.00034 0.00178
Si9 -0.00307 -0.00251 -0.00297
Si10 0.00025 0.00035 0.00135
Si11 -0.00094 0.00029 0.00286
Si12 -0.00155 -0.00042 0.00241
Se1 -0.00381 0.00112 0.00204
Se2 -0.00083 0.00010 -0.00077
Se3 0.00966 -0.01143 -0.00443
Se4 -0.00105 -0.00022 -0.00048
Se5 0.00004 -0.00011 0.00122
Se6 0.00002 0.00023 -0.00098
Se7 0.00043 -0.00026 -0.00023
Se8 -0.00789 0.00600 -0.00367
Se9 0.01013 0.01693 0.17362
Se10 0.00096 -0.00093 -0.00109
Se11 -0.00009 0.00024 0.00079
Se12 -0.00037 -0.00040 -0.00009
Se13 -0.00030 0.00059 -0.00109
Se14 -0.00002 -0.00063 -0.00075
Se15 -0.00070 -0.00016 0.00038
Se16 -0.00036 -0.00054 -0.00049
Se17 -0.00040 0.00037 -0.00135
Se18 0.00582 -0.00672 -0.00851
Se19 0.00072 0.00054 0.00069
Se20 -0.00004 0.00052 -0.00075
Se21 0.00065 -0.00056 -0.00167
Se22 -0.00020 -0.00058 -0.00096
Se23 0.00125 0.00050 -0.00020
Se24 0.00002 -0.00033 -0.00114
Se25 0.00071 -0.00043 -0.00177
Se26 -0.00099 -0.00039 -0.00018
Se27 0.00694 -0.00086 -0.00473
Se28 0.00171 0.00135 0.00095
Se29 -0.00086 0.00009 -0.00073
Se30 0.00013 0.00033 0.00048
Se31 -0.00003 -0.00064 -0.00171
Se32 0.00009 0.00174 -0.00356
Se33 0.00046 0.00020 0.00101
Se34 0.00107 0.00041 0.00052
Se35 -0.00028 0.00078 -0.00109
Se36 -0.00574 0.00532 0.00235
Sn1 -0.00025 0.00063 0.00179
Sn2 -0.00046 -0.00054 0.00086
Sn3 0.00257 0.00294 0.00292
Sn4 0.00258 0.00103 -0.00082
Sn5 -0.00059 -0.00047 -0.00231
Sn6 0.00016 0.00013 0.00052
Sn7 0.00053 -0.00056 0.00079
Sn8 0.00087 0.00060 0.00008

Se9 moved by -0.00008 0.00000 0.01500
O1 0.00011 0.00119 0.00026
O2 -0.00137 -0.00146 0.00092
O3 -0.00035 0.00117 0.00066
O4 0.00145 -0.00067 0.00102
Si1 0.04869 -0.03059 0.04933
Si2 -0.00028 -0.00066 -0.00205
Si3 -0.00070 -0.00035 -0.00086
Si4 -0.03269 0.04430 0.09938
Si5 0.00098 0.00019 -0.00199
Si6 0.00439 0.00002 -0.00217
Si7 0.00177 -0.00023 -0.00104
Si8 -0.00018 0.00029 0.00035
Si9 0.00239 0.00296 0.00233
Si10 -0.00018 0.00015 -0.00129
Si11 0.00021 0.00013 -0.00263
Si12 -0.00023 0.00062 0.00014
Se1 0.00419 -0.00059 0.00067
Se2 -0.00088 0.00036 -0.00030
Se3 -0.00983 0.01022 0.00295
Se4 -0.00124 -0.00061 0.00072
Se5 0.00001 -0.00008 0.00158
Se6 -0.00022 0.00012 -0.00038
Se7 0.00041 0.00039 0.00071
Se8 0.00665 -0.00644 0.00395
Se9 -0.01306 -0.01416 -0.17095
Se10 0.00100 -0.00039 -0.00012
Se11 -0.00161 -0.00092 0.00217
Se12 0.00110 0.00056 0.00157
Se13 -0.00036 0.00045 -0.00044
Se14 0.00003 -0.00057 -0.00024
Se15 -0.00063 -0.00069 0.00139
Se16 0.00087 0.00082 0.00223
Se17 -0.00066 0.00055 -0.00066
Se18 -0.00496 0.00593 0.00778
Se19 0.00041 0.00047 0.00133
Se20 -0.00037 -0.00009 -0.00098
Se21 0.00063 -0.00026 -0.00016
Se22 0.00054 -0.00074 0.00214
Se23 -0.00050 0.00050 0.00181
Se24 -0.00083 0.00045 -0.00015
Se25 0.00092 -0.00028 -0.00120
Se26 -0.00094 -0.00083 0.00105
Se27 -0.00577 0.00093 0.00569
Se28 -0.00074 -0.00183 -0.00139
Se29 -0.00055 -0.00008 0.00033
Se30 0.00007 0.00006 0.00098
Se31 -0.00005 0.00049 -0.00107
Se32 0.00221 -0.00232 0.00328
Se33 -0.00050 -0.00130 0.00052
Se34 0.00089 0.00016 0.00037
Se35 0.00009 -0.00025 -0.00158
Se36 0.00497 -0.00614 -0.00184
Sn1 -0.00085 0.00043 -0.00002
Sn2 0.00033 0.00023 -0.00047
Sn3 -0.00273 -0.00244 -0.00268
Sn4 -0.00306 -0.00081 0.00141
Sn5 0.00112 0.00054 0.00161
Sn6 -0.00003 0.00028 -0.00092
Sn7 -0.00033 0.00032 -0.00128
Sn8 0.00027 0.00051 -0.00174

Se10 moved by 0.00000 -0.01500 0.00000
O1 -0.00951 -0.01875 -0.01098
O2 -0.00100 -0.00385 0.00357
O3 -0.00351 0.00073 0.00129
O4 0.00013 -0.00283 -0.00046
Si1 0.00007 0.00026 0.00089
Si2 -0.00099 0.00074 -0.00028
Si3 0.02751 -0.06026 -0.05218
Si4 0.00043 0.00024 0.00061
Si5 -0.00348 0.00200 -0.00425
Si6 0.00035 -0.00034 0.00063
Si7 0.00527 0.00273 0.00083
Si8 -0.00064 -0.00102 0.00275
Si9 -0.00053 0.00007 0.00034
Si10 0.00741 0.00482 -0.00692
Si11 -0.00036 0.00034 0.00098
Si12 -0.00294 0.00063 0.00292
Se1 0.00025 0.00026 0.00111
Se2 -0.00176 -0.00611 -0.00408
Se3 -0.00005 -0.00075 -0.00105
Se4 -0.00106 0.00009 -0.00020
Se5 0.00051 -0.00186 0.00430
Se6 0.00194 -0.00290 0.00178
Se7 0.00055 -0.00052 -0.00094
Se8 -0.00060 -0.00015 -0.00019
Se9 -0.00053 0.00007 -0.00075
Se10 0.01012 0.12736 0.08334
Se11 -0.00068 -0.00022 0.00101
Se12 0.00030 -0.00015 0.00077
Se13 0.00011 0.00072 -0.00074
Se14 0.00091 -0.00118 -0.00069
Se15 0.00071 0.00164 -0.00105
Se16 0.00031 0.00018 0.00050
Se17 0.00785 -0.00419 -0.01026
Se18 0.00038 -0.00043 -0.00092
Se19 -0.00385 -0.00200 -0.00192
Se20 -0.00016 0.00019 -0.00113
Se21 0.00065 -0.00107 -0.00058
Se22 0.00116 -0.00076 0.00063
Se23 0.00029 0.00054 0.00054
Se24 -0.00056 0.00007 -0.00073
Se25 0.00089 -0.00035 -0.00191
Se26 -0.00115 -0.00238 0.00053
Se27 0.00052 0.00007 0.00032
Se28 0.00054 -0.00041 -0.00077
Se29 -0.00181 0.00083 -0.00107
Se30 0.00368 -0.00215 0.00063
Se31 0.00032 0.00007 -0.00149
Se32 0.00085 -0.00034 -0.00070
Se33 -0.00019 -0.00084 0.00049
Se34 0.00192 0.00048 0.00017
Se35 0.00001 0.00017 -0.00145
Se36 -0.00053 -0.00027 -0.00020
Sn1 -0.04092 -0.02941 -0.01107
Sn2 0.00144 -0.00204 0.00105
Sn3 -0.00023 -0.00013 0.00079
Sn4 -0.00010 0.00004 0.00111
Sn5 0.00036 0.00008 0.00045
Sn6 0.00114 0.00153 0.00109
Sn7 -0.00030 0.00000 -0.00085
Sn8 -0.00146 0.00070 0.00442

Se10 moved by 0.00000 0.01500 0.00000
O1 0.00971 0.02055 0.01028
O2 -0.00193 0.00177 -0.00350
O3 0.00313 0.00152 -0.00092
O4 0.00279 0.00072 0.00028
Si1 0.00063 0.00025 -0.00018
Si2 0.00136 -0.00029 -0.00192
Si3 -0.02825 0.05796 0.04908
Si4 -0.00040 0.00008 -0.00075
Si5 0.00529 -0.00184 0.00190
Si6 0.00039 0.00072 -0.00092
Si7 -0.00298 -0.00318 -0.00070
Si8 0.00027 0.00167 -0.00061
Si9 -0.00014 0.00040 -0.00095
Si10 -0.00739 -0.00437 0.00696
Si11 -0.00038 0.00008 -0.00070
Si12 0.00111 -0.00043 -0.00039
Se1 0.00009 0.00027 0.00158
Se2 0.00003 0.00676 0.00314
Se3 -0.00005 -0.00052 -0.00042
Se4 -0.00123 -0.00092 0.00042
Se5 -0.00043 0.00167 -0.00147
Se6 -0.00214 0.00330 -0.00321
Se7 0.00029 0.00065 0.00142
Se8 -0.00058 -0.00042 0.00053
Se9 -0.00061 0.00020 -0.00021
Se10 -0.01122 -0.12693 -0.08161
Se11 -0.00102 -0.00046 0.00196
Se12 0.00043 0.00030 0.00070
Se13 -0.00077 0.00031 -0.00079
Se14 -0.00092 -0.00003 -0.00029
Se15 -0.00206 -0.00244 0.00285
Se16 0.00020 0.00011 0.00127
Se17 -0.00881 0.00505 0.00816
Se18 0.00045 -0.00016 0.00038
Se19 0.00506 0.00306 0.00394
Se20 -0.00024 0.00023 -0.00060
Se21 0.00063 0.00025 -0.00124
Se22 -0.00083 -0.00056 0.00052
Se23 0.00045 0.00047 0.00106
Se24 -0.00026 0.00006 -0.00056
Se25 0.00074 -0.00036 -0.00107
Se26 -0.00075 0.00114 0.00034
Se27 0.00053 0.00003 0.00077
Se28 0.00044 -0.00007 0.00033
Se29 0.00041 -0.00082 0.00067
Se30 -0.00356 0.00257 0.00083
Se31 -0.00040 -0.00022 -0.00130
Se32 0.00143 -0.00023 0.00039
Se33 0.00016 -0.00026 0.00105
Se34 0.00003 0.00009 0.00070
Se35 -0.00020 0.00036 -0.00123
Se36 -0.00026 -0.00052 0.00073
Sn1 0.04139 0.03089 0.01345
Sn2 -0.00159 0.00172 -0.00071
Sn3 0.00006 0.00064 -0.00054
Sn4 -0.00039 0.00013 -0.00051
Sn5 0.00020 0.00002 -0.00118
Sn6 -0.00103 -0.00113 -0.00149
Sn7 0.00049 -0.00025 0.00036
Sn8 0.00262 0.00040 -0.00604

Se10 moved by -0.01339 0.00675 0.00000
O1 0.00040 -0.00777 -0.00385
O2 -0.00242 -0.00153 -0.00006
O3 -0.00222 0.00187 -0.00026
O4 0.00028 -0.00188 -0.00064
Si1 0.00048 0.00027 0.00019
Si2 0.00092 -0.00015 -0.00154
Si3 -0.05542 0.06102 0.06243
Si4 -0.00022 0.00009 -0.00044
Si5 0.00559 -0.00002 -0.00015
Si6 0.00073 0.00099 -0.00065
Si7 0.00200 -0.00224 0.00185
Si8 -0.00152 -0.00084 0.00213
Si9 -0.00018 0.00040 -0.00070
Si10 0.00417 0.00202 -0.00061
Si11 -0.00063 0.00021 -0.00020
Si12 0.00130 0.00079 0.00117
Se1 0.00011 0.00025 0.00147
Se2 -0.00037 0.00738 0.00344
Se3 -0.00013 -0.00056 -0.00065
Se4 -0.00151 -0.00109 0.00066
Se5 0.00036 0.00288 -0.00175
Se6 -0.00177 0.00207 -0.00266
Se7 -0.00011 0.00054 0.00122
Se8 -0.00056 -0.00033 0.00027
Se9 -0.00060 0.00017 -0.00038
Se10 0.12788 -0.04784 -0.05692
Se11 -0.00093 -0.00039 0.00172
Se12 0.00040 0.00030 0.00063
Se13 -0.00034 0.00081 -0.00090
Se14 -0.00090 -0.00042 -0.00022
Se15 -0.00045 0.00025 0.00522
Se16 -0.00001 0.00008 0.00110
Se17 -0.00868 0.00692 0.00835
Se18 0.00023 -0.00028 0.00023
Se19 0.00011 0.00014 -0.00050
Se20 -0.00022 0.00024 -0.00060
Se21 0.00016 -0.00036 -0.00164
Se22 -0.00090 -0.00043 0.00012
Se23 0.00053 0.00056 0.00096
Se24 -0.00035 0.00006 -0.00059
Se25 0.00106 -0.00028 -0.00161
Se26 -0.00220 0.00035 -0.00006
Se27 0.00055 0.00004 0.00062
Se28 0.00043 -0.00012 0.00014
Se29 -0.00279 -0.00088 -0.00229
Se30 -0.00385 0.00298 0.00131
Se31 -0.00029 0.00007 -0.00123
Se32 0.00143 -0.00031 -0.00002
Se33 0.00006 -0.00045 0.00099
Se34 0.00042 -0.00008 0.00052
Se35 -0.00011 0.00030 -0.00129
Se36 -0.00028 -0.00046 0.00050
Sn1 -0.06097 -0.02752 -0.00817
Sn2 -0.00170 0.00113 0.00040
Sn3 0.00056 0.00016 -0.00013
Sn4 -0.00037 0.00015 0.00011
Sn5 0.00033 0.00000 -0.00078
Sn6 -0.00040 -0.00059 -0.00125
Sn7 0.00088 -0.00024 0.00067
Sn8 0.00204 0.00156 -0.00570

Se10 moved by 0.01339 -0.00675 0.00000
O1 0.00008 0.01006 0.00354
O2 -0.00050 -0.00058 0.00016
O3 0.00180 0.00038 0.00061
O4 0.00264 -0.00022 0.00046
Si1 0.00022 0.00024 0.00052
Si2 -0.00056 0.00061 -0.00065
Si3 0.05355 -0.06347 -0.06517
Si4 0.00025 0.00023 0.00029
Si5 -0.00384 0.00019 -0.00225
Si6 0.00003 -0.00057 0.00036
Si7 0.00034 0.00180 -0.00169
Si8 0.00114 0.00150 0.00001
Si9 -0.00049 0.00008 0.00009
Si10 -0.00414 -0.00147 0.00070
Si11 -0.00010 0.00021 0.00048
Si12 -0.00309 -0.00059 0.00136
Se1 0.00023 0.00028 0.00122
Se2 -0.00133 -0.00688 -0.00447
Se3 0.00003 -0.00070 -0.00082
Se4 -0.00080 0.00024 -0.00042
Se5 -0.00032 -0.00310 0.00458
Se6 0.00157 -0.00170 0.00126
Se7 0.00094 -0.00042 -0.00076
Se8 -0.00061 -0.00024 0.00007
Se9 -0.00055 0.00010 -0.00059
Se10 -0.12731 0.04753 0.05825
Se11 -0.00076 -0.00030 0.00124
Se12 0.00033 -0.00015 0.00085
Se13 -0.00033 0.00022 -0.00063
Se14 0.00090 -0.00080 -0.00077
Se15 -0.00090 -0.00107 -0.00350
Se16 0.00052 0.00020 0.00067
Se17 0.00784 -0.00622 -0.01054
Se18 0.00060 -0.00032 -0.00076
Se19 0.00105 0.00090 0.00249
Se20 -0.00018 0.00018 -0.00113
Se21 0.00112 -0.00046 -0.00019
Se22 0.00122 -0.00089 0.00102
Se23 0.00022 0.00044 0.00064
Se24 -0.00046 0.00006 -0.00070
Se25 0.00056 -0.00043 -0.00137
Se26 0.00032 -0.00160 0.00091
Se27 0.00050 0.00005 0.00046
Se28 0.00056 -0.00037 -0.00059
Se29 0.00144 0.00089 0.00193
Se30 0.00397 -0.00251 0.00017
Se31 0.00021 -0.00022 -0.00155
Se32 0.00085 -0.00026 -0.00029
Se33 -0.00010 -0.00066 0.00053
Se34 0.00153 0.00065 0.00037
Se35 -0.00008 0.00023 -0.00139
Se36 -0.00051 -0.00033 0.00003
Sn1 0.06055 0.02978 0.01025
Sn2 0.00154 -0.00145 -0.00004
Sn3 -0.00072 0.00036 0.00038
Sn4 -0.00011 0.00002 0.00050
Sn5 0.00023 0.00010 0.00006
Sn6 0.00053 0.00100 0.00086
Sn7 -0.00067 -0.00004 -0.00113
Sn8 -0.00093 -0.00048 0.00411

Se10 moved by 0.00008 0.00000 -0.01500
O1 -0.00493 -0.01052 -0.00194
O2 -0.00079 -0.00398 0.00381
O3 -0.00190 0.00079 0.00102
O4 0.00058 -0.00094 0.00096
Si1 -0.00016 0.00024 0.00139
Si2 -0.00048 -0.00023 -0.00067
Si3 0.03563 -0.05544 -0.07144
Si4 0.00062 0.00019 0.00117
Si5 -0.00218 0.00252 -0.00433
Si6 0.00040 0.00057 0.00018
Si7 0.00228 -0.00109 -0.00179
Si8 -0.00043 -0.00056 0.00406
Si9 -0.00183 -0.00001 0.00165
Si10 0.00273 0.00358 -0.00486
Si11 -0.00061 -0.00014 0.00148
Si12 0.00024 -0.00041 0.00119
Se1 0.00040 0.00028 0.00086
Se2 -0.00158 -0.00624 -0.00307
Se3 -0.00018 -0.00086 -0.00130
Se4 -0.00112 -0.00015 -0.00067
Se5 -0.00048 0.00310 -0.00414
Se6 -0.00288 0.00466 -0.00335
Se7 0.00050 -0.00001 0.00026
Se8 -0.00064 -0.00001 -0.00050
Se9 -0.00051 0.00006 -0.00096
Se10 -0.02360 0.08354 0.11130
Se11 -0.00071 -0.00016 0.00094
Se12 0.00017 0.00008 0.00029
Se13 -0.00084 0.00131 -0.00110
Se14 0.00085 -0.00099 -0.00078
Se15 0.00692 -0.00378 -0.01395
Se16 0.00008 0.00008 0.00056
Se17 0.00181 -0.00182 -0.00150
Se18 0.00028 -0.00059 -0.00101
Se19 0.00195 0.00164 0.00259
Se20 0.00024 0.00023 -0.00134
Se21 0.00079 -0.00015 -0.00033
Se22 -0.00039 -0.00029 -0.00009
Se23 0.00046 0.00117 0.00064
Se24 -0.00018 -0.00021 -0.00088
Se25 0.00072 -0.00056 -0.00245
Se26 -0.00146 -0.00071 0.00030
Se27 0.00072 0.00012 -0.00007
Se28 0.00072 -0.00073 -0.00142
Se29 -0.00433 -0.00062 -0.00225
Se30 0.00253 -0.00102 0.00046
Se31 -0.00002 0.00006 -0.00158
Se32 0.00071 -0.00029 -0.00118
Se33 0.00044 0.00023 -0.00117
Se34 0.00125 0.00040 0.00075
Se35 -0.00008 0.00052 -0.00203
Se36 -0.00057 -0.00007 -0.00054
Sn1 -0.01370 -0.01025 -0.01129
Sn2 0.00344 -0.00433 0.00364
Sn3 0.00059 0.00023 0.00099
Sn4 0.00046 -0.00008 0.00152
Sn5 0.00002 0.00042 0.00112
Sn6 -0.00136 0.00124 0.00223
Sn7 0.00034 -0.00198 -0.00054
Sn8 -0.00093 0.00196 -0.00084

Se10 moved by -0.00008 0.00000 0.01500
O1 0.00528 0.01255 0.00146
O2 -0.00213 0.00190 -0.00372
O3 0.00149 0.00149 -0.00066
O4 0.00233 -0.00117 -0.00115
Si1 0.00086 0.00026 -0.00068
Si2 0.00085 0.00067 -0.00153
Si3 -0.03627 0.05174 0.06939
Si4 -0.00059 0.00013 -0.00132
Si5 0.00389 -0.00240 0.00194
Si6 0.00034 -0.00020 -0.00046
Si7 0.00006 0.00066 0.00197
Si8 0.00005 0.00121 -0.00193
Si9 0.00118 0.00049 -0.00227
Si10 -0.00266 -0.00306 0.00494
Si11 -0.00012 0.00055 -0.00120
Si12 -0.00204 0.00062 0.00136
Se1 -0.00006 0.00025 0.00183
Se2 -0.00013 0.00680 0.00204
Se3 0.00008 -0.00041 -0.00017
Se4 -0.00118 -0.00068 0.00094
Se5 0.00055 -0.00338 0.00701
Se6 0.00266 -0.00422 0.00197
Se7 0.00033 0.00015 0.00023
Se8 -0.00053 -0.00056 0.00084
Se9 -0.00063 0.00021 0.00000
Se10 0.02389 -0.08129 -0.10988
Se11 -0.00099 -0.00053 0.00202
Se12 0.00056 0.00006 0.00118
Se13 0.00018 -0.00028 -0.00042
Se14 -0.00085 -0.00021 -0.00021
Se15 -0.00805 0.00286 0.01539
Se16 0.00044 0.00020 0.00122
Se17 -0.00289 0.00275 -0.00045
Se18 0.00055 -0.00001 0.00047
Se19 -0.00082 -0.00063 -0.00060
Se20 -0.00064 0.00019 -0.00037
Se21 0.00048 -0.00068 -0.00150
Se22 0.00073 -0.00104 0.00124
Se23 0.00029 -0.00016 0.00097
Se24 -0.00063 0.00035 -0.00041
Se25 0.00091 -0.00015 -0.00053
Se26 -0.00050 -0.00052 0.00056
Se27 0.00033 -0.00003 0.00116
Se28 0.00026 0.00025 0.00097
Se29 0.00296 0.00063 0.00185
Se30 -0.00235 0.00144 0.00101
Se31 -0.00006 -0.00021 -0.00120
Se32 0.00156 -0.00027 0.00087
Se33 -0.00048 -0.00135 0.00272
Se34 0.00070 0.00018 0.00014
Se35 -0.00011 0.00001 -0.00065
Se36 -0.00022 -0.00072 0.00107
Sn1 0.01246 0.01130 0.01285
Sn2 -0.00356 0.00398 -0.00329
Sn3 -0.00077 0.00029 -0.00075
Sn4 -0.00095 0.00026 -0.00092
Sn5 0.00053 -0.00033 -0.00185
Sn6 0.00151 -0.00085 -0.00264
Sn7 -0.00014 0.00177 0.00002
Sn8 0.00207 -0.00084 -0.00084

Se11 moved by 0.00000 -0.01500 0.00000
O1 0.00009 0.00107 0.00004
O2 -0.00142 -0.00124 0.00053
O3 -0.00026 0.00115 0.00042
O4 0.00147 -0.00113 0.00006
Si1 0.00276 0.00130 0.00201
Si2 -0.02525 -0.03703 0.04087
Si3 -0.00064 -0.00033 -0.00064
Si4 0.00001 0.00018 0.00003
Si5 0.00101 0.00006 -0.00167
Si6 0.00045 -0.00005 -0.00071
Si7 0.00146 -0.00020 -0.00051
Si8 0.00002 0.00011 0.00047
Si9 -0.00026 0.00018 -0.00091
Si10 -0.00018 0.00024 -0.00068
Si11 -0.00398 0.00282 -0.00176
Si12 -0.00021 0.00006 0.00162
Se1 0.00042 -0.00322 0.00344
Se2 -0.00092 0.00032 -0.00036
Se3 -0.00052 -0.00194 -0.00175
Se4 -0.00119 -0.00050 0.00048
Se5 -0.00002 -0.00014 0.00153
Se6 -0.00086 0.00058 -0.00020
Se7 0.00137 0.00231 -0.00169
Se8 -0.00112 -0.00063 0.00015
Se9 -0.00246 -0.00099 0.00008
Se10 0.00099 -0.00054 -0.00042
Se11 -0.01159 0.08176 -0.07326
Se12 0.00345 -0.00100 -0.00075
Se13 -0.00037 0.00056 -0.00058
Se14 0.00001 -0.00049 -0.00023
Se15 -0.00111 -0.00069 0.00139
Se16 0.00029 0.00012 0.00092
Se17 -0.00047 0.00040 -0.00069
Se18 0.00051 -0.00009 -0.00021
Se19 0.00053 0.00043 0.00081
Se20 0.00557 -0.00347 0.00344
Se21 0.00063 -0.00035 -0.00059
Se22 0.00015 -0.00085 -0.00007
Se23 -0.00526 -0.00513 0.01005
Se24 -0.00049 0.00003 -0.00038
Se25 0.00091 -0.00066 -0.00100
Se26 -0.00106 -0.00060 0.00063
Se27 0.00046 -0.00002 0.00062
Se28 0.00008 0.00069 -0.00052
Se29 -0.00075 -0.00013 0.00021
Se30 0.00005 0.00008 0.00096
Se31 0.00323 -0.00686 0.00553
Se32 0.00135 -0.00333 -0.00095
Se33 -0.00006 -0.00061 0.00094
Se34 0.00059 0.00002 0.00059
Se35 -0.00001 -0.00062 -0.00241
Se36 -0.00004 -0.00046 0.00013
Sn1 -0.00071 0.00059 0.00037
Sn2 0.00137 0.00227 -0.00389
Sn3 -0.00108 0.00100 0.00398
Sn4 -0.00063 0.00073 -0.00032
Sn5 0.03321 -0.02638 0.01734
Sn6 -0.00007 0.00022 -0.00075
Sn7 -0.00005 -0.00009 -0.00084
Sn8 0.00056 0.00047 -0.00086

Se11 moved by 0.00000 0.01500 0.00000
O1 0.00028 0.00116 -0.00041
O2 -0.00150 -0.00084 -0.00045
O3 -0.00013 0.00114 -0.00006
O4 0.00145 -0.00098 -0.00024
Si1 -0.00210 -0.00080 -0.00133
Si2 0.02479 0.03709 -0.04138
Si3 -0.00166 0.00003 0.00073
Si4 0.00002 0.00012 -0.00017
Si5 0.00072 0.00007 -0.00072
Si6 0.00030 0.00044 0.00042
Si7 0.00083 -0.00023 0.00068
Si8 -0.00041 0.00053 0.00166
Si9 -0.00041 0.00031 0.00028
Si10 0.00024 0.00025 0.00074
Si11 0.00327 -0.00240 0.00208
Si12 -0.00158 0.00013 0.00094
Se1 -0.00008 0.00387 -0.00085
Se2 -0.00079 0.00015 -0.00072
Se3 0.00043 0.00070 0.00029
Se4 -0.00110 -0.00034 -0.00025
Se5 0.00006 -0.00004 0.00127
Se6 0.00066 -0.00022 -0.00115
Se7 -0.00048 -0.00218 0.00210
Se8 -0.00005 0.00007 0.00019
Se9 0.00136 0.00130 -0.00106
Se10 0.00097 -0.00078 -0.00079
Se11 0.01190 -0.08230 0.07532
Se12 -0.00270 0.00113 0.00220
Se13 -0.00029 0.00047 -0.00095
Se14 -0.00001 -0.00072 -0.00075
Se15 -0.00022 -0.00017 0.00038
Se16 0.00022 0.00017 0.00086
Se17 -0.00058 0.00052 -0.00132
Se18 0.00031 -0.00051 -0.00033
Se19 0.00062 0.00058 0.00120
Se20 -0.00609 0.00395 -0.00518
Se21 0.00065 -0.00048 -0.00124
Se22 0.00018 -0.00048 0.00122
Se23 0.00593 0.00609 -0.00837
Se24 -0.00032 0.00010 -0.00091
Se25 0.00071 -0.00004 -0.00198
Se26 -0.00088 -0.00061 0.00023
Se27 0.00059 0.00012 0.00047
Se28 0.00091 -0.00117 0.00008
Se29 -0.00066 0.00015 -0.00062
Se30 0.00015 0.00031 0.00050
Se31 -0.00327 0.00660 -0.00815
Se32 0.00088 0.00275 0.00063
Se33 0.00002 -0.00050 0.00060
Se34 0.00135 0.00055 0.00029
Se35 -0.00020 0.00114 -0.00027
Se36 -0.00077 -0.00033 0.00040
Sn1 -0.00039 0.00047 0.00140
Sn2 -0.00155 -0.00258 0.00424
Sn3 0.00090 -0.00053 -0.00374
Sn4 0.00016 -0.00057 0.00091
Sn5 -0.03373 0.02665 -0.01889
Sn6 0.00020 0.00019 0.00035
Sn7 0.00025 -0.00015 0.00034
Sn8 0.00061 0.00065 -0.00077

Se11 moved by -0.01339 0.00675 0.00000
O1 -0.00012 0.00099 -0.00020
O2 -0.00157 -0.00096 -0.00021
O3 -0.00021 0.00113 -0.00001
O4 0.00089 -0.00082 -0.00048
Si1 0.00267 0.00024 0.00006
Si2 -0.03463 -0.01028 0.02627
Si3 -0.00070 -0.00005 -0.00008
Si4 0.00034 0.00022 -0.00009
Si5 0.00072 0.00009 -0.00104
Si6 0.00045 0.00036 0.00012
Si7 0.00087 -0.00014 0.00059
Si8 -0.00024 0.00022 0.00116
Si9 -0.00207 0.00173 0.00182
Si10 0.00066 0.00042 0.00060
Si11 0.00254 0.00037 0.00406
Si12 -0.00007 -0.00074 0.00129
Se1 0.00045 -0.00169 0.00375
Se2 -0.00069 0.00016 -0.00069
Se3 -0.00086 0.00002 0.00025
Se4 -0.00127 -0.00036 -0.00015
Se5 0.00008 -0.00004 0.00135
Se6 -0.00022 0.00034 -0.00078
Se7 0.00047 -0.00122 0.00604
Se8 -0.00090 -0.00032 0.00017
Se9 -0.00146 0.00022 -0.00007
Se10 0.00097 -0.00056 -0.00056
Se11 0.13605 -0.04913 0.01602
Se12 -0.00499 0.00153 0.00232
Se13 -0.00034 0.00059 -0.00086
Se14 0.00005 -0.00070 -0.00066
Se15 -0.00105 -0.00051 0.00113
Se16 0.00021 0.00009 0.00083
Se17 -0.00040 0.00067 -0.00086
Se18 0.00049 -0.00045 -0.00049
Se19 0.00063 0.00065 0.00148
Se20 -0.00564 0.00380 -0.00588
Se21 0.00067 -0.00047 -0.00108
Se22 -0.00016 -0.00025 0.00085
Se23 -0.00059 -0.00188 0.00340
Se24 -0.00053 0.00004 -0.00075
Se25 0.00075 -0.00030 -0.00136
Se26 -0.00064 -0.00068 0.00025
Se27 0.00059 -0.00045 0.00041
Se28 -0.00155 -0.00035 -0.00315
Se29 -0.00067 0.00016 -0.00037
Se30 0.00007 0.00022 0.00066
Se31 -0.00402 0.01107 -0.01220
Se32 -0.00110 0.00062 -0.00057
Se33 0.00027 -0.00056 0.00036
Se34 0.00109 0.00091 0.00031
Se35 0.00025 -0.00017 -0.00175
Se36 -0.00087 -0.00037 0.00007
Sn1 -0.00067 0.00022 0.00109
Sn2 -0.00049 -0.00168 -0.00097
Sn3 0.00329 -0.00114 -0.00415
Sn4 0.00021 0.00018 0.00044
Sn5 -0.08609 0.04899 -0.03745
Sn6 0.00007 0.00020 0.00024
Sn7 0.00032 -0.00020 -0.00001
Sn8 -0.00128 0.00000 -0.00045

Se11 moved by 0.01339 -0.00675 0.00000
O1 0.00050 0.00124 -0.00017
O2 -0.00136 -0.00112 0.00028
O3 -0.00017 0.00115 0.00036
O4 0.00203 -0.00129 0.00029
Si1 -0.00196 0.00025 0.00064
Si2 0.03545 0.01066 -0.02875
Si3 -0.00160 -0.00024 0.00017
Si4 -0.00030 0.00012 -0.00006
Si5 0.00102 0.00003 -0.00134
Si6 0.00030 0.00002 -0.00041
Si7 0.00142 -0.00029 -0.00042
Si8 -0.00015 0.00042 0.00097
Si9 0.00138 -0.00122 -0.00240
Si10 -0.00060 0.00007 -0.00052
Si11 -0.00315 0.00001 -0.00370
Si12 -0.00173 0.00094 0.00127
Se1 -0.00011 0.00227 -0.00109
Se2 -0.00101 0.00030 -0.00038
Se3 0.00076 -0.00128 -0.00170
Se4 -0.00103 -0.00048 0.00038
Se5 -0.00004 -0.00014 0.00145
Se6 0.00004 0.00002 -0.00058
Se7 0.00044 0.00133 -0.00556
Se8 -0.00027 -0.00026 0.00018
Se9 0.00032 0.00005 -0.00090
Se10 0.00099 -0.00076 -0.00064
Se11 -0.13437 0.04578 -0.00998
Se12 0.00583 -0.00144 -0.00090
Se13 -0.00032 0.00044 -0.00067
Se14 -0.00004 -0.00051 -0.00033
Se15 -0.00027 -0.00035 0.00066
Se16 0.00031 0.00020 0.00094
Se17 -0.00066 0.00024 -0.00115
Se18 0.00033 -0.00015 -0.00004
Se19 0.00051 0.00036 0.00053
Se20 0.00498 -0.00318 0.00409
Se21 0.00061 -0.00036 -0.00076
Se22 0.00049 -0.00108 0.00030
Se23 0.00139 0.00291 -0.00186
Se24 -0.00028 0.00009 -0.00054
Se25 0.00088 -0.00040 -0.00163
Se26 -0.00129 -0.00054 0.00060
Se27 0.00046 0.00053 0.00067
Se28 0.00244 -0.00013 0.00261
Se29 -0.00074 -0.00014 -0.00004
Se30 0.00013 0.00016 0.00080
Se31 0.00395 -0.01129 0.00954
Se32 0.00336 -0.00111 0.00030
Se33 -0.00030 -0.00055 0.00116
Se34 0.00086 -0.00034 0.00057
Se35 -0.00044 0.00070 -0.00092
Se36 0.00005 -0.00042 0.00047
Sn1 -0.00043 0.00084 0.00068
Sn2 0.00034 0.00129 0.00136
Sn3 -0.00347 0.00159 0.00437
Sn4 -0.00069 -0.00001 0.00017
Sn5 0.08282 -0.04627 0.03390
Sn6 0.00006 0.00021 -0.00064
Sn7 -0.00011 -0.00004 -0.00048
Sn8 0.00245 0.00113 -0.00116

Se11 moved by 0.00008 0.00000 -0.01500
O1 0.00048 0.00073 -0.00076
O2 -0.00152 -0.00035 -0.00129
O3 -0.00009 0.00129 -0.00048
O4 0.00111 -0.00130 -0.00090
Si1 -0.00215 -0.00220 -0.00275
Si2 0.04407 0.04115 -0.07806
Si3 -0.00188 0.00128 0.00050
Si4 -0.00031 0.00212 -0.00032
Si5 0.00053 -0.00005 0.00007
Si6 0.00025 -0.00028 0.00018
Si7 0.00036 -0.00034 0.00186
Si8 -0.00147 0.00076 0.00298
Si9 -0.00087 0.00096 0.00230
Si10 0.00000 -0.00005 0.00175
Si11 0.00138 0.00032 -0.00085
Si12 -0.00007 0.00021 0.00164
Se1 -0.00019 0.00625 -0.00159
Se2 -0.00076 0.00002 -0.00093
Se3 0.00051 0.00079 0.00098
Se4 -0.00119 -0.00014 -0.00044
Se5 0.00000 -0.00026 0.00072
Se6 0.00023 0.00049 -0.00035
Se7 0.00662 0.00004 -0.01379
Se8 0.00026 0.00027 0.00041
Se9 0.00181 0.00071 -0.00117
Se10 0.00101 -0.00113 -0.00114
Se11 -0.02278 -0.07322 0.12656
Se12 -0.00031 0.00009 0.00163
Se13 -0.00016 0.00045 -0.00130
Se14 -0.00004 -0.00086 -0.00111
Se15 -0.00045 -0.00064 0.00122
Se16 0.00058 0.00036 0.00076
Se17 -0.00041 -0.00074 -0.00164
Se18 0.00018 -0.00037 -0.00015
Se19 0.00074 0.00059 0.00054
Se20 -0.00033 0.00011 -0.00032
Se21 0.00069 -0.00072 -0.00183
Se22 -0.00038 -0.00070 0.00136
Se23 0.00323 0.00382 -0.00157
Se24 -0.00050 0.00023 -0.00104
Se25 0.00121 -0.00085 -0.00360
Se26 -0.00131 -0.00019 -0.00053
Se27 0.00038 -0.00076 0.00026
Se28 -0.00271 0.00000 -0.00277
Se29 -0.00058 0.00034 -0.00130
Se30 0.00017 0.00027 0.00030
Se31 -0.00315 0.00655 -0.00591
Se32 0.00030 0.00033 -0.00020
Se33 -0.00009 -0.00028 -0.00011
Se34 -0.00004 -0.00024 -0.00024
Se35 0.00039 -0.00173 -0.00536
Se36 -0.00017 -0.00115 0.00109
Sn1 -0.00032 0.00065 0.00242
Sn2 -0.00107 -0.00145 0.00112
Sn3 -0.00027 -0.00178 -0.00321
Sn4 -0.00175 -0.00067 0.00180
Sn5 -0.02491 0.01796 -0.02063
Sn6 0.00069 0.00010 0.00105
Sn7 0.00047 -0.00007 0.00116
Sn8 0.00456 0.00326 0.00300

Se11 moved by -0.00008 0.00000 0.01500
O1 -0.00010 0.00151 0.00039
O2 -0.00141 -0.00173 0.00137
O3 -0.00029 0.00100 0.00084
O4 0.00180 -0.00081 0.00071
Si1 0.00284 0.00269 0.00343
Si2 -0.04641 -0.04395 0.07961
Si3 -0.00042 -0.00161 -0.00039
Si4 0.00033 -0.00178 0.00018
Si5 0.00121 0.00018 -0.00246
Si6 0.00049 0.00067 -0.00047
Si7 0.00193 -0.00009 -0.00169
Si8 0.00107 -0.00012 -0.00084
Si9 0.00020 -0.00047 -0.00290
Si10 0.00007 0.00055 -0.00168
Si11 -0.00210 0.00012 0.00112
Si12 -0.00173 -0.00001 0.00091
Se1 0.00053 -0.00559 0.00414
Se2 -0.00095 0.00044 -0.00014
Se3 -0.00061 -0.00205 -0.00243
Se4 -0.00110 -0.00069 0.00068
Se5 0.00004 0.00007 0.00207
Se6 -0.00042 -0.00014 -0.00102
Se7 -0.00598 0.00007 0.01454
Se8 -0.00142 -0.00083 -0.00006
Se9 -0.00292 -0.00041 0.00019
Se10 0.00095 -0.00018 -0.00006
Se11 0.02473 0.07527 -0.12740
Se12 0.00098 0.00007 -0.00015
Se13 -0.00050 0.00058 -0.00023
Se14 0.00005 -0.00035 0.00012
Se15 -0.00087 -0.00021 0.00053
Se16 -0.00006 -0.00007 0.00101
Se17 -0.00064 0.00167 -0.00037
Se18 0.00065 -0.00023 -0.00040
Se19 0.00040 0.00042 0.00148
Se20 -0.00009 0.00031 -0.00137
Se21 0.00059 -0.00011 0.00000
Se22 0.00072 -0.00063 -0.00022
Se23 -0.00248 -0.00281 0.00312
Se24 -0.00031 -0.00010 -0.00025
Se25 0.00042 0.00013 0.00060
Se26 -0.00062 -0.00103 0.00139
Se27 0.00067 0.00084 0.00082
Se28 0.00363 -0.00048 0.00230
Se29 -0.00083 -0.00033 0.00089
Se30 0.00003 0.00011 0.00116
Se31 0.00312 -0.00682 0.00330
Se32 0.00200 -0.00090 -0.00011
Se33 0.00005 -0.00083 0.00164
Se34 0.00200 0.00083 0.00113
Se35 -0.00059 0.00219 0.00261
Se36 -0.00063 0.00035 -0.00055
Sn1 -0.00078 0.00041 -0.00065
Sn2 0.00091 0.00113 -0.00073
Sn3 0.00010 0.00227 0.00344
Sn4 0.00125 0.00083 -0.00120
Sn5 0.02477 -0.01730 0.01982
Sn6 -0.00055 0.00031 -0.00146
Sn7 -0.00027 -0.00017 -0.00165
Sn8 -0.00345 -0.00218 -0.00465

Se12 moved by 0.00000 -0.01500 0.00000
O1 0.00051 0.00142 -0.00023
O2 -0.00131 -0.00117 0.00014
O3 -0.00025 0.00124 0.00030
O4 0.00160 -0.00096 0.00137
Si1 -0.00161 0.00165 0.00354
Si2 0.00134 0.00023 -0.00034
Si3 -0.00160 -0.00057 0.00089
Si4 -0.00316 0.00091 -0.00169
Si5 0.00094 0.00007 -0.00120
Si6 0.00004 0.00040 -0.00004
Si7 0.00133 -0.00035 -0.00005
Si8 -0.00021 0.00033 0.00112
Si9 0.00110 0.00020 0.00007
Si10 -0.00050 -0.00008 -0.00059
Si11 -0.04490 -0.04565 -0.02918
Si12 0.00159 0.00266 -0.00235
Se1 0.00009 -0.00023 0.00072
Se2 -0.00087 0.00024 -0.00053
Se3 -0.00356 -0.00535 -0.00040
Se4 -0.00106 -0.00046 0.00013
Se5 -0.00010 -0.00009 0.00147
Se6 -0.00016 -0.00291 -0.00087
Se7 0.00001 0.00012 0.00004
Se8 -0.00092 -0.00199 -0.00274
Se9 0.00035 -0.00061 -0.00096
Se10 0.00112 -0.00088 -0.00059
Se11 0.00027 -0.00140 0.00151
Se12 0.07721 0.09620 -0.00681
Se13 -0.00029 0.00050 -0.00075
Se14 -0.00008 -0.00054 -0.00038
Se15 -0.00127 -0.00023 0.00010
Se16 0.00036 0.00014 0.00089
Se17 -0.00069 0.00063 -0.00110
Se18 0.00142 -0.00128 0.00185
Se19 0.00050 0.00048 0.00109
Se20 -0.00062 0.00218 -0.00026
Se21 0.00064 -0.00038 -0.00097
Se22 -0.00353 -0.00342 0.00647
Se23 -0.00032 0.00001 0.00042
Se24 -0.00049 0.00034 -0.00057
Se25 0.00086 -0.00039 -0.00165
Se26 -0.00097 -0.00061 0.00072
Se27 0.00055 -0.00029 0.00093
Se28 0.00159 -0.00192 -0.00149
Se29 -0.00071 -0.00002 -0.00018
Se30 0.00012 0.00023 0.00072
Se31 -0.00035 0.00092 -0.00169
Se32 -0.00813 -0.00637 -0.00746
Se33 -0.00020 -0.00049 0.00041
Se34 0.00056 -0.00037 0.00075
Se35 -0.00023 -0.00003 -0.00162
Se36 -0.00670 -0.00747 0.00387
Sn1 -0.00055 0.00052 0.00084
Sn2 0.00499 0.00216 0.00142
Sn3 -0.01622 -0.02831 0.03734
Sn4 -0.00025 0.00015 0.00083
Sn5 0.00120 0.00052 -0.00139
Sn6 0.00052 -0.00027 -0.00033
Sn7 0.00003 -0.00013 -0.00021
Sn8 0.00096 0.00075 -0.00130

Se12 moved by 0.00000 0.01500 0.00000
O1 -0.00013 0.00082 -0.00014
O2 -0.00162 -0.00091 -0.00005
O3 -0.00014 0.00105 0.00006
O4 0.00131 -0.00114 -0.00153
Si1 0.00229 -0.00116 -0.00277
Si2 -0.00098 0.00018 -0.00183
Si3 -0.00070 0.00025 -0.00080
Si4 0.00321 -0.00054 0.00155
Si5 0.00080 0.00005 -0.00119
Si6 0.00070 -0.00003 -0.00026
Si7 0.00097 -0.00007 0.00020
Si8 -0.00018 0.00030 0.00101
Si9 -0.00174 0.00027 -0.00071
Si10 0.00056 0.00057 0.00063
Si11 0.04637 0.04680 0.03065
Si12 -0.00335 -0.00245 0.00489
Se1 0.00024 0.00075 0.00196
Se2 -0.00083 0.00022 -0.00054
Se3 0.00333 0.00394 -0.00109
Se4 -0.00123 -0.00037 0.00012
Se5 0.00015 -0.00010 0.00133
Se6 -0.00003 0.00326 -0.00047
Se7 0.00084 0.00002 0.00044
Se8 -0.00027 0.00138 0.00303
Se9 -0.00149 0.00090 -0.00001
Se10 0.00084 -0.00043 -0.00061
Se11 -0.00198 0.00073 0.00147
Se12 -0.07803 -0.09658 0.00579
Se13 -0.00037 0.00054 -0.00077
Se14 0.00008 -0.00066 -0.00060
Se15 -0.00004 -0.00062 0.00166
Se16 0.00016 0.00015 0.00088
Se17 -0.00037 0.00029 -0.00091
Se18 -0.00061 0.00071 -0.00242
Se19 0.00063 0.00052 0.00093
Se20 0.00016 -0.00178 -0.00150
Se21 0.00064 -0.00044 -0.00086
Se22 0.00387 0.00203 -0.00522
Se23 0.00108 0.00100 0.00117
Se24 -0.00032 -0.00021 -0.00071
Se25 0.00076 -0.00032 -0.00132
Se26 -0.00096 -0.00062 0.00016
Se27 0.00050 0.00039 0.00016
Se28 -0.00057 0.00141 0.00105
Se29 -0.00070 0.00003 -0.00023
Se30 0.00008 0.00016 0.00075
Se31 0.00025 -0.00107 -0.00109
Se32 0.01050 0.00586 0.00723
Se33 0.00016 -0.00062 0.00113
Se34 0.00140 0.00094 0.00014
Se35 0.00004 0.00056 -0.00104
Se36 0.00605 0.00681 -0.00341
Sn1 -0.00055 0.00054 0.00092
Sn2 -0.00516 -0.00248 -0.00101
Sn3 0.01530 0.02863 -0.03586
Sn4 -0.00024 0.00002 -0.00023
Sn5 -0.00062 -0.00041 0.00064
Sn6 -0.00039 0.00068 -0.00008
Sn7 0.00017 -0.00011 -0.00029
Sn8 0.00019 0.00036 -0.00036

Se12 moved by -0.01339 0.00675 0.00000
O1 0.00013 0.00106 -0.00019
O2 -0.00151 -0.00101 0.00005
O3 -0.00005 0.00103 0.00019
O4 0.00157 -0.00127 -0.00074
Si1 -0.00026 0.00142 0.00165
Si2 0.00217 -0.00101 -0.00071
Si3 -0.00107 -0.00044 -0.00004
Si4 0.00003 0.00120 0.00091
Si5 0.00096 -0.00001 -0.00125
Si6 0.00097 -0.00067 -0.00111
Si7 0.00100 -0.00025 -0.00016
Si8 -0.00007 0.00043 0.00096
Si9 -0.00067 0.00095 -0.00131
Si10 0.00008 0.00049 0.00024
Si11 -0.04650 -0.02180 -0.02624
Si12 -0.00265 -0.00058 0.00294
Se1 -0.00032 0.00009 0.00112
Se2 -0.00097 0.00026 -0.00044
Se3 -0.00194 -0.00438 -0.00083
Se4 -0.00120 -0.00039 0.00044
Se5 0.00005 -0.00013 0.00143
Se6 -0.00020 0.00153 -0.00078
Se7 0.00009 0.00068 0.00064
Se8 -0.00127 -0.00041 -0.00084
Se9 -0.00028 -0.00023 -0.00092
Se10 0.00093 -0.00061 -0.00078
Se11 -0.00544 0.00293 0.00088
Se12 0.07246 0.02537 0.02464
Se13 -0.00024 0.00046 -0.00072
Se14 0.00000 -0.00057 -0.00039
Se15 -0.00026 -0.00028 0.00091
Se16 0.00019 0.00040 0.00096
Se17 -0.00054 0.00049 -0.00098
Se18 0.00022 -0.00001 -0.00043
Se19 0.00031 0.00035 0.00113
Se20 -0.01350 -0.00168 -0.00602
Se21 0.00069 -0.00037 -0.00081
Se22 0.00237 0.00111 -0.00306
Se23 0.00016 0.00058 0.00105
Se24 -0.00068 0.00002 -0.00023
Se25 0.00063 -0.00026 -0.00151
Se26 -0.00097 -0.00048 0.00051
Se27 0.00071 -0.00009 0.00075
Se28 -0.00219 0.00278 0.00260
Se29 -0.00077 -0.00013 0.00000
Se30 0.00012 0.00018 0.00079
Se31 -0.00239 -0.00061 0.00127
Se32 0.00354 -0.00004 0.00062
Se33 -0.00011 -0.00077 0.00106
Se34 0.00110 0.00040 0.00035
Se35 -0.00065 0.00057 -0.00043
Se36 -0.00103 -0.00297 0.00113
Sn1 -0.00020 0.00081 0.00067
Sn2 -0.00075 -0.00018 -0.00003
Sn3 -0.00652 -0.00118 0.00480
Sn4 0.00035 -0.00105 -0.00015
Sn5 0.00412 -0.00230 -0.00185
Sn6 -0.00021 0.00050 -0.00042
Sn7 -0.00013 -0.00006 -0.00048
Sn8 0.00060 0.00013 -0.00083

Se12 moved by 0.01339 -0.00675 0.00000
O1 0.00025 0.00117 -0.00018
O2 -0.00141 -0.00107 0.00003
O3 -0.00033 0.00126 0.00017
O4 0.00135 -0.00083 0.00056
Si1 0.00095 -0.00089 -0.00096
Si2 -0.00180 0.00145 -0.00148
Si3 -0.00122 0.00013 0.00014
Si4 0.00001 -0.00088 -0.00106
Si5 0.00077 0.00013 -0.00114
Si6 -0.00022 0.00103 0.00081
Si7 0.00129 -0.00018 0.00032
Si8 -0.00032 0.00021 0.00117
Si9 0.00003 -0.00049 0.00069
Si10 -0.00002 0.00001 -0.00017
Si11 0.04608 0.02326 0.02693
Si12 0.00084 0.00077 -0.00037
Se1 0.00065 0.00043 0.00157
Se2 -0.00073 0.00020 -0.00064
Se3 0.00180 0.00304 -0.00063
Se4 -0.00109 -0.00045 -0.00020
Se5 -0.00001 -0.00006 0.00137
Se6 0.00001 -0.00118 -0.00058
Se7 0.00074 -0.00055 -0.00015
Se8 0.00010 -0.00019 0.00118
Se9 -0.00086 0.00050 -0.00004
Se10 0.00104 -0.00070 -0.00042
Se11 0.00363 -0.00353 0.00209
Se12 -0.07239 -0.02644 -0.02318
Se13 -0.00042 0.00057 -0.00081
Se14 0.00000 -0.00064 -0.00060
Se15 -0.00107 -0.00057 0.00085
Se16 0.00033 -0.00010 0.00081
Se17 -0.00052 0.00043 -0.00103
Se18 0.00060 -0.00058 -0.00008
Se19 0.00083 0.00066 0.00089
Se20 0.01326 0.00217 0.00441
Se21 0.00059 -0.00046 -0.00102
Se22 -0.00203 -0.00244 0.00422
Se23 0.00058 0.00043 0.00054
Se24 -0.00013 0.00011 -0.00106
Se25 0.00100 -0.00045 -0.00148
Se26 -0.00096 -0.00074 0.00036
Se27 0.00033 0.00018 0.00034
Se28 0.00325 -0.00337 -0.00312
Se29 -0.00064 0.00015 -0.00041
Se30 0.00008 0.00020 0.00067
Se31 0.00229 0.00046 -0.00401
Se32 -0.00134 -0.00058 -0.00100
Se33 0.00007 -0.00033 0.00048
Se34 0.00085 0.00017 0.00054
Se35 0.00045 -0.00005 -0.00225
Se36 0.00028 0.00221 -0.00060
Sn1 -0.00090 0.00025 0.00110
Sn2 0.00064 -0.00014 0.00040
Sn3 0.00657 0.00193 -0.00508
Sn4 -0.00082 0.00122 0.00076
Sn5 -0.00356 0.00243 0.00118
Sn6 0.00034 -0.00008 0.00001
Sn7 0.00033 -0.00018 -0.00002
Sn8 0.00054 0.00097 -0.00083

Se12 moved by 0.00008 0.00000 -0.01500
O1 0.00015 0.00105 -0.00047
O2 -0.00149 -0.00077 -0.00078
O3 -0.00012 0.00108 -0.00018
O4 0.00155 -0.00155 -0.00075
Si1 -0.00008 0.00027 0.00315
Si2 -0.00092 0.00206 -0.00272
Si3 -0.00116 -0.00019 0.00058
Si4 0.00365 -0.00144 0.00273
Si5 0.00055 0.00008 -0.00035
Si6 -0.00035 0.00090 0.00044
Si7 0.00092 -0.00004 0.00084
Si8 -0.00062 0.00030 0.00171
Si9 0.00010 -0.00080 0.00115
Si10 0.00027 0.00049 0.00110
Si11 -0.05130 -0.03515 -0.05239
Si12 -0.00329 0.00071 0.00271
Se1 0.00019 0.00007 0.00132
Se2 -0.00074 0.00010 -0.00080
Se3 -0.00401 -0.00498 0.00002
Se4 -0.00100 -0.00025 -0.00049
Se5 0.00010 -0.00006 0.00107
Se6 -0.00057 0.00024 -0.00165
Se7 0.00061 -0.00019 0.00057
Se8 -0.00115 -0.00151 -0.00189
Se9 -0.00123 0.00063 -0.00131
Se10 0.00087 -0.00063 -0.00105
Se11 0.00024 -0.00183 0.00238
Se12 0.02354 -0.00586 0.15496
Se13 -0.00029 0.00053 -0.00105
Se14 0.00001 -0.00078 -0.00098
Se15 -0.00075 -0.00029 0.00079
Se16 0.00047 0.00002 0.00062
Se17 -0.00048 0.00048 -0.00106
Se18 -0.00063 0.00064 -0.00375
Se19 0.00087 0.00064 0.00047
Se20 -0.00538 -0.00079 -0.00069
Se21 0.00062 -0.00060 -0.00138
Se22 0.00335 0.00122 -0.00253
Se23 -0.00028 -0.00003 0.00081
Se24 0.00010 -0.00001 -0.00093
Se25 0.00083 -0.00061 -0.00188
Se26 -0.00095 -0.00053 0.00019
Se27 0.00018 0.00044 0.00005
Se28 0.00147 -0.00089 -0.00101
Se29 -0.00065 0.00026 -0.00072
Se30 0.00013 0.00030 0.00045
Se31 0.00243 0.00034 -0.00334
Se32 -0.00648 -0.00648 -0.00550
Se33 -0.00002 -0.00024 0.00030
Se34 0.00151 0.00051 0.00012
Se35 0.00087 0.00037 -0.00235
Se36 0.00723 0.00991 -0.00226
Sn1 -0.00044 0.00042 0.00178
Sn2 0.00331 -0.00119 -0.00018
Sn3 0.02797 0.04284 -0.08503
Sn4 -0.00080 0.00058 0.00106
Sn5 0.00005 -0.00001 -0.00262
Sn6 0.00030 0.00004 0.00042
Sn7 0.00039 -0.00023 0.00058
Sn8 0.00034 0.00037 -0.00030

Se12 moved by -0.00008 0.00000 0.01500
O1 0.00023 0.00119 0.00010
O2 -0.00144 -0.00131 0.00087
O3 -0.00026 0.00121 0.00054
O4 0.00136 -0.00054 0.00057
Si1 0.00079 0.00023 -0.00244
Si2 0.00130 -0.00165 0.00055
Si3 -0.00114 -0.00013 -0.00048
Si4 -0.00361 0.00178 -0.00287
Si5 0.00119 0.00005 -0.00205
Si6 0.00109 -0.00050 -0.00076
Si7 0.00138 -0.00039 -0.00069
Si8 0.00023 0.00034 0.00041
Si9 -0.00075 0.00127 -0.00175
Si10 -0.00021 0.00000 -0.00105
Si11 0.05177 0.03642 0.05259
Si12 0.00155 -0.00052 -0.00019
Se1 0.00015 0.00048 0.00138
Se2 -0.00097 0.00036 -0.00027
Se3 0.00387 0.00370 -0.00148
Se4 -0.00128 -0.00059 0.00073
Se5 -0.00005 -0.00012 0.00173
Se6 0.00039 0.00010 0.00032
Se7 0.00023 0.00033 -0.00009
Se8 -0.00004 0.00092 0.00221
Se9 0.00009 -0.00036 0.00035
Se10 0.00109 -0.00069 -0.00015
Se11 -0.00193 0.00115 0.00057
Se12 -0.02227 0.00762 -0.15657
Se13 -0.00037 0.00050 -0.00047
Se14 -0.00001 -0.00042 -0.00001
Se15 -0.00057 -0.00056 0.00097
Se16 0.00005 0.00027 0.00115
Se17 -0.00059 0.00044 -0.00095
Se18 0.00144 -0.00120 0.00315
Se19 0.00026 0.00037 0.00155
Se20 0.00498 0.00121 -0.00107
Se21 0.00067 -0.00023 -0.00044
Se22 -0.00302 -0.00267 0.00383
Se23 0.00104 0.00104 0.00078
Se24 -0.00090 0.00013 -0.00036
Se25 0.00080 -0.00009 -0.00110
Se26 -0.00098 -0.00069 0.00067
Se27 0.00086 -0.00036 0.00104
Se28 -0.00047 0.00041 0.00057
Se29 -0.00076 -0.00025 0.00032
Se30 0.00007 0.00008 0.00102
Se31 -0.00259 -0.00049 0.00064
Se32 0.00884 0.00605 0.00528
Se33 -0.00002 -0.00086 0.00124
Se34 0.00043 0.00006 0.00077
Se35 -0.00106 0.00016 -0.00033
Se36 -0.00799 -0.01066 0.00280
Sn1 -0.00066 0.00065 -0.00002
Sn2 -0.00348 0.00092 0.00057
Sn3 -0.02998 -0.04490 0.08819
Sn4 0.00029 -0.00040 -0.00047
Sn5 0.00053 0.00008 0.00187
Sn6 -0.00017 0.00038 -0.00085
Sn7 -0.00019 -0.00001 -0.00109
Sn8 0.00080 0.00074 -0.00136

Se13 moved by 0.00000 -0.01500 0.00000
O1 0.00033 0.00130 -0.00012
O2 -0.00113 -0.00109 0.00031
O3 0.00050 0.00035 -0.00042
O4 0.00150 -0.00114 -0.00018
Si1 0.00081 0.00042 0.00014
Si2 0.00008 0.00016 -0.00115
Si3 -0.00082 -0.00046 -0.00064
Si4 -0.00023 0.00001 -0.00046
Si5 -0.00041 -0.00069 -0.00185
Si6 0.00196 0.00130 -0.00296
Si7 -0.00124 0.00147 0.00449
Si8 0.04276 -0.04285 0.02741
Si9 -0.00128 0.00005 -0.00049
Si10 -0.00045 0.00052 0.00019
Si11 -0.00037 0.00028 0.00007
Si12 -0.00090 0.00007 0.00132
Se1 0.00027 0.00051 0.00126
Se2 -0.00022 0.00004 0.00019
Se3 -0.00017 -0.00067 -0.00069
Se4 0.00203 -0.00454 0.00009
Se5 -0.00078 0.00181 0.00069
Se6 -0.00008 0.00013 -0.00075
Se7 0.00043 0.00000 0.00036
Se8 -0.00131 -0.00092 -0.00093
Se9 -0.00063 0.00019 -0.00041
Se10 0.00141 -0.00045 0.00019
Se11 -0.00075 -0.00030 0.00141
Se12 0.00029 0.00005 0.00075
Se13 -0.07557 0.08496 -0.00061
Se14 -0.00129 -0.00149 -0.00055
Se15 -0.00089 -0.00059 0.00089
Se16 -0.00051 -0.00150 0.00166
Se17 -0.00067 0.00042 -0.00078
Se18 0.00101 -0.00154 0.00230
Se19 -0.00022 -0.00243 0.00119
Se20 -0.00005 0.00020 -0.00089
Se21 0.00485 -0.00275 -0.00582
Se22 0.00014 -0.00067 0.00058
Se23 0.00041 0.00055 0.00079
Se24 -0.00024 -0.00044 -0.00010
Se25 0.00626 -0.00590 -0.00475
Se26 -0.00105 -0.00057 -0.00024
Se27 0.00063 -0.00013 0.00053
Se28 0.00067 -0.00017 0.00002
Se29 0.00900 -0.00662 0.00614
Se30 -0.00020 0.00140 0.00122
Se31 -0.00008 0.00004 -0.00129
Se32 0.00115 -0.00031 -0.00018
Se33 -0.00037 -0.00150 0.00156
Se34 0.00096 0.00032 0.00043
Se35 -0.00013 0.00010 -0.00145
Se36 -0.00039 -0.00045 0.00044
Sn1 -0.00469 0.00314 -0.00130
Sn2 -0.00005 -0.00022 0.00024
Sn3 0.00004 0.00017 0.00002
Sn4 0.00233 0.00115 0.00111
Sn5 -0.00018 -0.00034 -0.00029
Sn6 -0.00058 0.00075 0.00083
Sn7 0.01719 -0.02169 -0.02877
Sn8 0.00092 0.00055 -0.00075

Se13 moved by 0.00000 0.01500 0.00000
O1 0.00004 0.00093 -0.00025
O2 -0.00179 -0.00099 -0.00022
O3 -0.00087 0.00193 0.00078
O4 0.00142 -0.00097 -0.00001
Si1 -0.00010 0.00008 0.00057
Si2 0.00029 0.00028 -0.00105
Si3 -0.00147 0.00015 0.00074
Si4 0.00026 0.00031 0.00032
Si5 0.00217 0.00080 -0.00057
Si6 -0.00118 -0.00091 0.00263
Si7 0.00349 -0.00189 -0.00430
Si8 -0.04530 0.04423 -0.02627
Si9 0.00061 0.00042 -0.00009
Si10 0.00050 -0.00001 -0.00013
Si11 -0.00036 0.00014 0.00022
Si12 -0.00090 0.00012 0.00123
Se1 0.00007 0.00002 0.00143
Se2 -0.00150 0.00043 -0.00126
Se3 0.00007 -0.00060 -0.00078
Se4 -0.00418 0.00359 0.00016
Se5 0.00090 -0.00201 0.00214
Se6 -0.00011 0.00023 -0.00060
Se7 0.00041 0.00014 0.00012
Se8 0.00014 0.00036 0.00130
Se9 -0.00052 0.00008 -0.00055
Se10 0.00054 -0.00087 -0.00139
Se11 -0.00095 -0.00038 0.00155
Se12 0.00044 0.00009 0.00072
Se13 0.07636 -0.08454 0.00100
Se14 0.00130 0.00030 -0.00044
Se15 -0.00043 -0.00026 0.00087
Se16 0.00102 0.00175 0.00012
Se17 -0.00039 0.00050 -0.00123
Se18 -0.00016 0.00092 -0.00278
Se19 0.00136 0.00345 0.00079
Se20 -0.00036 0.00022 -0.00084
Se21 -0.00353 0.00186 0.00390
Se22 0.00019 -0.00066 0.00057
Se23 0.00034 0.00045 0.00081
Se24 -0.00057 0.00056 -0.00118
Se25 -0.00477 0.00532 0.00182
Se26 -0.00088 -0.00064 0.00109
Se27 0.00042 0.00022 0.00054
Se28 0.00032 -0.00032 -0.00047
Se29 -0.01051 0.00670 -0.00663
Se30 0.00040 -0.00102 0.00025
Se31 -0.00001 -0.00020 -0.00150
Se32 0.00114 -0.00026 -0.00014
Se33 0.00032 0.00038 -0.00004
Se34 0.00099 0.00025 0.00046
Se35 -0.00007 0.00043 -0.00122
Se36 -0.00040 -0.00034 0.00009
Sn1 0.00361 -0.00208 0.00303
Sn2 -0.00010 -0.00010 0.00014
Sn3 -0.00022 0.00035 0.00023
Sn4 -0.00282 -0.00094 -0.00053
Sn5 0.00074 0.00044 -0.00044
Sn6 0.00069 -0.00033 -0.00121
Sn7 -0.01632 0.02137 0.02743
Sn8 0.00023 0.00055 -0.00090

Se13 moved by -0.01339 0.00675 0.00000
O1 -0.00004 0.00080 -0.00017
O2 -0.00212 -0.00219 0.00035
O3 -0.00034 0.00140 0.00043
O4 0.00143 -0.00113 0.00028
Si1 0.00041 0.00077 -0.00028
Si2 0.00035 0.00037 -0.00114
Si3 -0.00131 0.00012 0.00069
Si4 0.00087 0.00139 0.00003
Si5 0.00422 0.00243 -0.00012
Si6 -0.00183 -0.00227 0.00423
Si7 0.00214 -0.00170 -0.00225
Si8 -0.08752 0.06399 -0.04836
Si9 0.00054 -0.00012 -0.00105
Si10 0.00030 0.00099 -0.00029
Si11 -0.00034 0.00007 0.00019
Si12 -0.00100 0.00015 0.00075
Se1 -0.00014 0.00008 0.00174
Se2 -0.00171 0.00037 -0.00109
Se3 0.00000 -0.00064 -0.00050
Se4 -0.00645 0.00686 -0.00018
Se5 -0.01434 -0.00068 -0.00392
Se6 -0.00022 0.00063 -0.00026
Se7 0.00044 0.00009 0.00013
Se8 -0.00010 0.00019 0.00120
Se9 -0.00056 -0.00015 -0.00048
Se10 0.00098 -0.00036 -0.00141
Se11 -0.00093 -0.00040 0.00166
Se12 0.00050 0.00012 0.00077
Se13 0.14746 -0.10725 0.01716
Se14 -0.00349 -0.00284 -0.00045
Se15 -0.00053 -0.00028 0.00087
Se16 0.00139 0.00210 -0.00016
Se17 -0.00045 0.00040 -0.00084
Se18 -0.00076 0.00062 -0.00381
Se19 0.00080 0.00239 0.00065
Se20 -0.00033 0.00025 -0.00083
Se21 -0.00102 0.00064 0.00103
Se22 0.00024 -0.00066 0.00065
Se23 0.00022 0.00045 0.00094
Se24 -0.00100 0.00091 -0.00147
Se25 -0.00529 0.00725 0.00258
Se26 -0.00081 -0.00055 0.00081
Se27 -0.00006 -0.00001 0.00131
Se28 0.00022 -0.00008 -0.00028
Se29 -0.00708 0.00593 -0.00540
Se30 -0.00231 -0.00165 0.00314
Se31 -0.00002 -0.00017 -0.00140
Se32 0.00110 -0.00019 -0.00004
Se33 -0.00156 -0.00179 0.00254
Se34 0.00109 0.00028 0.00048
Se35 0.00004 0.00052 -0.00097
Se36 -0.00062 -0.00042 -0.00001
Sn1 0.00293 -0.00187 0.00229
Sn2 0.00000 -0.00053 -0.00012
Sn3 -0.00034 0.00026 0.00001
Sn4 -0.00282 -0.00202 0.00014
Sn5 0.00053 0.00018 -0.00059
Sn6 0.00476 0.00181 -0.00337
Sn7 -0.02559 0.02455 0.03513
Sn8 0.00003 0.00060 -0.00090

Se13 moved by 0.01339 -0.00675 0.00000
O1 0.00042 0.00144 -0.00021
O2 -0.00080 0.00012 -0.00026
O3 -0.00004 0.00089 -0.00008
O4 0.00149 -0.00098 -0.00047
Si1 0.00028 -0.00028 0.00100
Si2 0.00001 0.00008 -0.00105
Si3 -0.00099 -0.00044 -0.00059
Si4 -0.00085 -0.00109 -0.00016
Si5 -0.00250 -0.00232 -0.00231
Si6 0.00260 0.00264 -0.00458
Si7 0.00014 0.00127 0.00243
Si8 0.08132 -0.05878 0.04680
Si9 -0.00118 0.00060 0.00045
Si10 -0.00024 -0.00050 0.00037
Si11 -0.00040 0.00034 0.00010
Si12 -0.00081 0.00004 0.00182
Se1 0.00048 0.00045 0.00096
Se2 0.00001 0.00010 0.00002
Se3 -0.00010 -0.00063 -0.00097
Se4 0.00442 -0.00790 0.00045
Se5 0.01418 0.00051 0.00656
Se6 0.00003 -0.00028 -0.00109
Se7 0.00040 0.00004 0.00036
Se8 -0.00108 -0.00077 -0.00088
Se9 -0.00058 0.00042 -0.00048
Se10 0.00099 -0.00095 0.00022
Se11 -0.00077 -0.00028 0.00130
Se12 0.00022 0.00003 0.00070
Se13 -0.14295 0.10480 -0.01277
Se14 0.00348 0.00166 -0.00053
Se15 -0.00080 -0.00057 0.00089
Se16 -0.00089 -0.00185 0.00195
Se17 -0.00061 0.00052 -0.00117
Se18 0.00160 -0.00123 0.00334
Se19 0.00033 -0.00139 0.00135
Se20 -0.00008 0.00016 -0.00090
Se21 0.00230 -0.00151 -0.00291
Se22 0.00009 -0.00066 0.00049
Se23 0.00053 0.00056 0.00066
Se24 0.00019 -0.00079 0.00020
Se25 0.00668 -0.00779 -0.00544
Se26 -0.00112 -0.00067 0.00006
Se27 0.00113 0.00010 -0.00025
Se28 0.00076 -0.00041 -0.00018
Se29 0.00562 -0.00585 0.00493
Se30 0.00254 0.00205 -0.00174
Se31 -0.00006 0.00001 -0.00139
Se32 0.00118 -0.00038 -0.00028
Se33 0.00152 0.00067 -0.00101
Se34 0.00086 0.00029 0.00041
Se35 -0.00024 0.00001 -0.00171
Se36 -0.00018 -0.00037 0.00054
Sn1 -0.00401 0.00293 -0.00054
Sn2 -0.00015 0.00021 0.00049
Sn3 0.00016 0.00025 0.00024
Sn4 0.00236 0.00224 0.00046
Sn5 0.00003 -0.00009 -0.00013
Sn6 -0.00465 -0.00136 0.00294
Sn7 0.02657 -0.02585 -0.03766
Sn8 0.00111 0.00051 -0.00074

Se13 moved by 0.00008 0.00000 -0.01500
O1 0.00030 0.00114 -0.00040
O2 -0.00129 -0.00046 0.00039
O3 0.00029 0.00101 0.00005
O4 0.00148 -0.00121 -0.00064
Si1 -0.00060 -0.00047 0.00114
Si2 -0.00018 0.00009 -0.00041
Si3 -0.00142 -0.00013 0.00053
Si4 -0.00038 -0.00062 0.00071
Si5 -0.00094 -0.00259 -0.00319
Si6 -0.00015 -0.00004 0.00277
Si7 -0.00065 -0.00101 0.00116
Si8 -0.04723 0.03318 -0.04744
Si9 0.00008 0.00113 0.00084
Si10 -0.00012 0.00022 0.00058
Si11 -0.00070 0.00017 0.00075
Si12 -0.00090 -0.00010 0.00208
Se1 0.00066 0.00022 0.00111
Se2 -0.00097 0.00072 -0.00053
Se3 0.00013 -0.00077 -0.00137
Se4 -0.00601 0.00317 0.00068
Se5 -0.00625 0.00073 0.00237
Se6 0.00002 -0.00025 -0.00133
Se7 0.00042 0.00000 -0.00015
Se8 -0.00125 -0.00068 -0.00256
Se9 -0.00036 0.00032 -0.00081
Se10 0.00084 -0.00064 -0.00093
Se11 -0.00086 -0.00016 0.00095
Se12 0.00042 0.00008 0.00045
Se13 0.01475 0.00079 0.13781
Se14 0.00106 0.00061 0.00068
Se15 -0.00075 -0.00044 0.00054
Se16 -0.00037 0.00004 -0.00015
Se17 -0.00043 0.00052 -0.00118
Se18 -0.00014 0.00070 -0.00219
Se19 0.00030 0.00083 0.00009
Se20 -0.00013 0.00016 -0.00106
Se21 0.00331 -0.00105 -0.00228
Se22 0.00011 -0.00054 0.00020
Se23 0.00053 0.00051 0.00047
Se24 -0.00031 0.00044 -0.00063
Se25 0.00839 -0.00957 -0.00381
Se26 -0.00092 -0.00035 0.00026
Se27 0.00137 0.00017 -0.00046
Se28 0.00048 -0.00056 -0.00064
Se29 -0.00750 0.00534 -0.00360
Se30 0.00385 0.00126 -0.00190
Se31 0.00004 -0.00013 -0.00176
Se32 0.00117 -0.00047 -0.00061
Se33 0.00080 -0.00024 0.00010
Se34 0.00093 0.00038 0.00029
Se35 -0.00017 -0.00019 -0.00158
Se36 -0.00045 -0.00012 -0.00010
Sn1 0.00212 0.00109 0.00120
Sn2 0.00010 0.00026 0.00111
Sn3 0.00011 0.00042 0.00098
Sn4 0.00250 0.00224 0.00304
Sn5 0.00052 0.00029 0.00019
Sn6 -0.00058 0.00031 -0.00294
Sn7 0.03399 -0.03611 -0.07859
Sn8 0.00093 0.00032 -0.00027

Se13 moved by -0.00008 0.00000 0.01500
O1 0.00008 0.00110 0.00003
O2 -0.00163 -0.00160 -0.00030
O3 -0.00066 0.00127 0.00030
O4 0.00144 -0.00089 0.00044
Si1 0.00132 0.00100 -0.00042
Si2 0.00054 0.00035 -0.00179
Si3 -0.00088 -0.00019 -0.00043
Si4 0.00043 0.00094 -0.00085
Si5 0.00266 0.00266 0.00075
Si6 0.00088 0.00042 -0.00309
Si7 0.00291 0.00057 -0.00096
Si8 0.04594 -0.03190 0.04979
Si9 -0.00075 -0.00066 -0.00146
Si10 0.00018 0.00027 -0.00050
Si11 -0.00003 0.00024 -0.00047
Si12 -0.00090 0.00029 0.00049
Se1 -0.00033 0.00031 0.00159
Se2 -0.00074 -0.00025 -0.00055
Se3 -0.00024 -0.00050 -0.00010
Se4 0.00376 -0.00402 -0.00045
Se5 0.00628 -0.00090 0.00048
Se6 -0.00021 0.00060 -0.00003
Se7 0.00042 0.00013 0.00063
Se8 0.00008 0.00013 0.00296
Se9 -0.00078 -0.00005 -0.00016
Se10 0.00112 -0.00068 -0.00026
Se11 -0.00083 -0.00053 0.00201
Se12 0.00031 0.00006 0.00102
Se13 -0.01645 0.00154 -0.13707
Se14 -0.00106 -0.00181 -0.00166
Se15 -0.00057 -0.00041 0.00122
Se16 0.00089 0.00025 0.00193
Se17 -0.00063 0.00040 -0.00083
Se18 0.00098 -0.00132 0.00168
Se19 0.00083 0.00017 0.00190
Se20 -0.00028 0.00025 -0.00067
Se21 -0.00200 0.00013 0.00035
Se22 0.00023 -0.00079 0.00094
Se23 0.00022 0.00050 0.00113
Se24 -0.00051 -0.00030 -0.00066
Se25 -0.00682 0.00891 0.00083
Se26 -0.00101 -0.00087 0.00060
Se27 -0.00033 -0.00008 0.00155
Se28 0.00050 0.00008 0.00019
Se29 0.00603 -0.00522 0.00314
Se30 -0.00354 -0.00086 0.00326
Se31 -0.00012 -0.00002 -0.00103
Se32 0.00111 -0.00010 0.00030
Se33 -0.00085 -0.00087 0.00144
Se34 0.00103 0.00019 0.00060
Se35 -0.00001 0.00072 -0.00110
Se36 -0.00035 -0.00068 0.00064
Sn1 -0.00321 0.00001 0.00057
Sn2 -0.00025 -0.00058 -0.00074
Sn3 -0.00029 0.00010 -0.00073
Sn4 -0.00298 -0.00205 -0.00244
Sn5 0.00003 -0.00019 -0.00090
Sn6 0.00069 0.00007 0.00255
Sn7 -0.03184 0.03385 0.07573
Sn8 0.00022 0.00079 -0.00138

Se14 moved by 0.00000 -0.01500 0.00000
O1 0.00017 0.00079 -0.00037
O2 -0.00160 0.00175 0.00428
O3 0.00028 0.00110 0.00050
O4 0.00171 -0.00120 -0.00026
Si1 0.00018 -0.00001 0.00085
Si2 0.00017 0.00017 -0.00073
Si3 -0.00156 0.00022 0.00066
Si4 -0.00003 0.00049 0.00021
Si5 0.01875 -0.02881 -0.04152
Si6 -0.00190 0.00099 -0.00171
Si7 0.00034 -0.00041 -0.00062
Si8 0.00258 0.00321 0.00310
Si9 -0.00022 0.00054 -0.00026
Si10 -0.00059 0.00068 -0.00013
Si11 -0.00063 -0.00001 0.00071
Si12 -0.00103 0.00000 0.00178
Se1 0.00026 0.00024 0.00111
Se2 0.00588 -0.00723 -0.00721
Se3 0.00004 -0.00073 -0.00115
Se4 -0.00084 -0.00141 0.00091
Se5 -0.00606 -0.00387 -0.00215
Se6 -0.00012 0.00015 -0.00073
Se7 0.00033 0.00005 0.00005
Se8 -0.00059 -0.00010 0.00009
Se9 -0.00054 0.00013 -0.00051
Se10 0.00091 -0.00124 -0.00099
Se11 -0.00090 -0.00023 0.00123
Se12 0.00043 0.00013 0.00056
Se13 -0.00331 -0.00038 0.00044
Se14 0.01039 0.05931 0.06796
Se15 -0.00062 -0.00036 0.00060
Se16 0.00316 -0.00165 -0.00046
Se17 -0.00055 0.00056 -0.00136
Se18 0.00088 -0.00048 -0.00018
Se19 0.00190 0.00037 0.00045
Se20 -0.00018 0.00022 -0.00097
Se21 0.00065 -0.00033 -0.00028
Se22 0.00017 -0.00061 0.00035
Se23 0.00038 0.00050 0.00067
Se24 -0.00102 -0.00261 -0.00254
Se25 0.00044 -0.00053 -0.00145
Se26 -0.00117 -0.00071 0.00006
Se27 0.00050 -0.00018 0.00046
Se28 0.00046 -0.00030 -0.00030
Se29 -0.00185 -0.00237 0.00069
Se30 -0.00251 -0.00473 -0.00472
Se31 0.00002 -0.00015 -0.00172
Se32 0.00117 -0.00039 -0.00048
Se33 0.00035 0.00021 0.00122
Se34 0.00091 0.00036 0.00035
Se35 -0.00008 0.00009 -0.00139
Se36 -0.00034 -0.00052 -0.00026
Sn1 -0.00106 0.00515 0.00264
Sn2 0.00006 -0.00010 0.00070
Sn3 -0.00007 0.00038 0.00069
Sn4 -0.00013 0.00039 0.00009
Sn5 0.00046 0.00000 0.00006
Sn6 -0.02658 -0.01699 -0.01506
Sn7 0.00099 0.00022 -0.00361
Sn8 0.00117 0.00020 -0.00033

Se14 moved by 0.00000 0.01500 0.00000
O1 0.00019 0.00143 0.00000
O2 -0.00136 -0.00382 -0.00409
O3 -0.00065 0.00117 -0.00013
O4 0.00122 -0.00090 0.00009
Si1 0.00053 0.00051 -0.00014
Si2 0.00020 0.00028 -0.00147
Si3 -0.00073 -0.00052 -0.00055
Si4 0.00005 -0.00018 -0.00035
Si5 -0.01670 0.02906 0.03814
Si6 0.00270 -0.00060 0.00145
Si7 0.00192 -0.00002 0.00077
Si8 -0.00298 -0.00257 -0.00101
Si9 -0.00044 -0.00005 -0.00035
Si10 0.00063 -0.00015 0.00014
Si11 -0.00010 0.00043 -0.00043
Si12 -0.00077 0.00018 0.00077
Se1 0.00008 0.00029 0.00159
Se2 -0.00750 0.00769 0.00609
Se3 -0.00014 -0.00054 -0.00032
Se4 -0.00145 0.00060 -0.00067
Se5 0.00620 0.00373 0.00494
Se6 -0.00008 0.00021 -0.00063
Se7 0.00052 0.00008 0.00044
Se8 -0.00059 -0.00048 0.00025
Se9 -0.00060 0.00014 -0.00045
Se10 0.00105 -0.00009 -0.00021
Se11 -0.00080 -0.00045 0.00173
Se12 0.00030 0.00001 0.00092
Se13 0.00263 0.00140 -0.00195
Se14 -0.01130 -0.06053 -0.06844
Se15 -0.00071 -0.00049 0.00116
Se16 -0.00269 0.00199 0.00224
Se17 -0.00051 0.00037 -0.00065
Se18 -0.00007 -0.00011 -0.00036
Se19 -0.00075 0.00064 0.00156
Se20 -0.00023 0.00020 -0.00076
Se21 0.00063 -0.00050 -0.00155
Se22 0.00017 -0.00072 0.00080
Se23 0.00037 0.00051 0.00093
Se24 0.00021 0.00284 0.00135
Se25 0.00119 -0.00017 -0.00152
Se26 -0.00075 -0.00051 0.00081
Se27 0.00055 0.00027 0.00062
Se28 0.00053 -0.00019 -0.00015
Se29 0.00047 0.00239 -0.00110
Se30 0.00267 0.00502 0.00606
Se31 -0.00010 0.00000 -0.00107
Se32 0.00111 -0.00018 0.00016
Se33 -0.00039 -0.00131 0.00032
Se34 0.00104 0.00021 0.00054
Se35 -0.00011 0.00044 -0.00129
Se36 -0.00046 -0.00027 0.00079
Sn1 -0.00001 -0.00409 -0.00088
Sn2 -0.00021 -0.00022 -0.00033
Sn3 -0.00011 0.00014 -0.00045
Sn4 -0.00036 -0.00024 0.00051
Sn5 0.00010 0.00009 -0.00079
Sn6 0.02717 0.01720 0.01513
Sn7 -0.00077 -0.00052 0.00310
Sn8 -0.00003 0.00091 -0.00132

Se14 moved by -0.01339 0.00675 0.00000
O1 0.00061 0.00195 -0.00013
O2 0.00205 -0.00174 -0.00117
O3 -0.00095 0.00154 -0.00070
O4 0.00147 -0.00103 -0.00028
Si1 0.00052 0.00034 0.00012
Si2 0.00011 0.00019 -0.00125
Si3 -0.00058 -0.00098 -0.00076
Si4 0.00035 -0.00024 -0.00024
Si5 -0.04949 0.03208 0.06184
Si6 0.00438 -0.00067 0.00118
Si7 0.00313 0.00048 0.00073
Si8 0.00024 -0.00227 0.00457
Si9 -0.00166 -0.00077 0.00114
Si10 -0.00033 -0.00026 0.00169
Si11 -0.00017 0.00046 -0.00025
Si12 -0.00091 0.00012 0.00140
Se1 -0.00001 0.00027 0.00143
Se2 -0.01056 0.01336 0.01104
Se3 -0.00021 -0.00061 -0.00062
Se4 -0.00226 -0.00018 0.00031
Se5 -0.00172 -0.00120 -0.00123
Se6 -0.00010 0.00000 -0.00063
Se7 0.00039 0.00010 0.00038
Se8 -0.00050 -0.00036 -0.00004
Se9 -0.00062 0.00019 -0.00049
Se10 0.00053 0.00040 0.00032
Se11 -0.00078 -0.00038 0.00155
Se12 0.00030 -0.00003 0.00082
Se13 -0.00308 -0.00026 -0.00037
Se14 0.12664 -0.01807 -0.04834
Se15 -0.00072 -0.00050 0.00112
Se16 -0.00365 0.00239 0.00312
Se17 -0.00065 0.00056 -0.00088
Se18 -0.00020 -0.00002 -0.00038
Se19 -0.00100 0.00047 0.00172
Se20 -0.00017 0.00014 -0.00081
Se21 0.00020 -0.00115 -0.00131
Se22 0.00015 -0.00069 0.00063
Se23 0.00044 0.00053 0.00080
Se24 0.00041 0.00459 0.00310
Se25 0.00065 -0.00025 -0.00200
Se26 -0.00148 -0.00144 0.00010
Se27 0.00059 0.00049 0.00025
Se28 0.00071 -0.00025 -0.00045
Se29 -0.00215 0.00133 -0.00136
Se30 -0.00084 -0.00580 -0.00362
Se31 -0.00006 0.00003 -0.00118
Se32 0.00115 -0.00027 0.00003
Se33 -0.00138 -0.00113 -0.00125
Se34 0.00095 0.00029 0.00044
Se35 -0.00013 0.00076 -0.00148
Se36 -0.00050 -0.00029 0.00078
Sn1 -0.00074 -0.00354 -0.00367
Sn2 -0.00029 0.00000 -0.00003
Sn3 0.00002 0.00019 -0.00014
Sn4 0.00014 0.00004 0.00067
Sn5 0.00011 0.00015 -0.00041
Sn6 -0.06155 -0.02157 -0.02360
Sn7 0.00219 0.00188 -0.00132
Sn8 0.00101 0.00059 -0.00089

Se14 moved by 0.01339 -0.00675 0.00000
O1 -0.00024 0.00026 -0.00025
O2 -0.00499 -0.00035 0.00135
O3 0.00058 0.00075 0.00105
O4 0.00146 -0.00108 0.00009
Si1 0.00018 0.00018 0.00059
Si2 0.00025 0.00025 -0.00095
Si3 -0.00173 0.00069 0.00088
Si4 -0.00032 0.00056 0.00010
Si5 0.05132 -0.03247 -0.06649
Si6 -0.00360 0.00109 -0.00147
Si7 -0.00085 -0.00095 -0.00058
Si8 -0.00060 0.00290 -0.00245
Si9 0.00101 0.00126 -0.00175
Si10 0.00036 0.00080 -0.00164
Si11 -0.00057 -0.00005 0.00054
Si12 -0.00089 0.00006 0.00116
Se1 0.00035 0.00026 0.00126
Se2 0.00910 -0.01317 -0.01236
Se3 0.00012 -0.00067 -0.00085
Se4 -0.00003 -0.00065 -0.00006
Se5 0.00178 0.00105 0.00401
Se6 -0.00009 0.00035 -0.00073
Se7 0.00045 0.00004 0.00010
Se8 -0.00068 -0.00022 0.00037
Se9 -0.00052 0.00007 -0.00048
Se10 0.00144 -0.00174 -0.00154
Se11 -0.00092 -0.00030 0.00141
Se12 0.00043 0.00017 0.00064
Se13 0.00239 0.00125 -0.00114
Se14 -0.12795 0.01648 0.04877
Se15 -0.00060 -0.00035 0.00064
Se16 0.00410 -0.00205 -0.00130
Se17 -0.00041 0.00036 -0.00113
Se18 0.00103 -0.00059 -0.00017
Se19 0.00218 0.00054 0.00028
Se20 -0.00023 0.00027 -0.00093
Se21 0.00108 0.00034 -0.00051
Se22 0.00018 -0.00064 0.00051
Se23 0.00031 0.00048 0.00080
Se24 -0.00121 -0.00446 -0.00435
Se25 0.00098 -0.00044 -0.00098
Se26 -0.00044 0.00024 0.00077
Se27 0.00046 -0.00039 0.00084
Se28 0.00027 -0.00024 0.00000
Se29 0.00077 -0.00138 0.00096
Se30 0.00108 0.00615 0.00511
Se31 -0.00003 -0.00019 -0.00161
Se32 0.00113 -0.00030 -0.00035
Se33 0.00138 0.00002 0.00283
Se34 0.00101 0.00029 0.00045
Se35 -0.00006 -0.00023 -0.00120
Se36 -0.00029 -0.00050 -0.00025
Sn1 -0.00034 0.00466 0.00544
Sn2 0.00014 -0.00032 0.00040
Sn3 -0.00020 0.00033 0.00039
Sn4 -0.00064 0.00011 -0.00004
Sn5 0.00046 -0.00006 -0.00031
Sn6 0.06258 0.02316 0.02407
Sn7 -0.00202 -0.00211 0.00081
Sn8 0.00013 0.00051 -0.00075

Se14 moved by 0.00008 0.00000 -0.01500
O1 0.00174 0.00373 -0.00190
O2 0.00112 0.00098 -0.02417
O3 -0.00264 0.00345 -0.00059
O4 -0.00005 -0.00237 -0.00397
Si1 0.00030 0.00067 0.00083
Si2 -0.00020 0.00022 -0.00014
Si3 -0.00332 -0.00141 0.00092
Si4 -0.00078 0.00061 0.00113
Si5 0.04559 -0.03509 -0.09548
Si6 -0.00213 0.00320 -0.00327
Si7 0.00254 -0.00145 0.00016
Si8 0.00197 0.00095 -0.00050
Si9 -0.00100 -0.00058 0.00250
Si10 0.00646 -0.00748 0.00856
Si11 -0.00127 -0.00022 0.00173
Si12 -0.00130 0.00121 0.00387
Se1 0.00008 0.00010 0.00093
Se2 0.00513 -0.00661 -0.00510
Se3 -0.00012 -0.00085 -0.00138
Se4 -0.00066 -0.00157 0.00179
Se5 -0.00023 0.00026 0.00236
Se6 0.00012 -0.00004 -0.00115
Se7 0.00031 -0.00017 -0.00032
Se8 -0.00090 -0.00024 0.00033
Se9 -0.00034 -0.00009 -0.00073
Se10 0.00119 -0.00086 -0.00089
Se11 -0.00090 -0.00008 0.00087
Se12 0.00053 0.00018 0.00025
Se13 -0.00026 0.00048 0.00039
Se14 -0.02287 0.06891 0.15329
Se15 -0.00048 -0.00013 0.00013
Se16 0.00355 -0.00187 -0.00020
Se17 -0.00031 0.00060 -0.00156
Se18 0.00124 -0.00076 -0.00004
Se19 0.00067 0.00053 0.00114
Se20 -0.00016 0.00028 -0.00122
Se21 0.00046 -0.00063 -0.00017
Se22 0.00012 -0.00043 -0.00027
Se23 0.00046 0.00050 0.00043
Se24 -0.00154 -0.00573 -0.00377
Se25 0.00080 0.00029 -0.00070
Se26 -0.00143 -0.00066 -0.00022
Se27 0.00093 0.00056 -0.00099
Se28 0.00044 -0.00048 -0.00103
Se29 -0.00147 -0.00082 -0.00021
Se30 -0.00310 -0.00701 -0.00377
Se31 0.00006 -0.00010 -0.00189
Se32 0.00128 -0.00058 -0.00105
Se33 -0.00286 -0.00081 -0.00138
Se34 0.00085 0.00033 0.00006
Se35 -0.00018 0.00103 -0.00173
Se36 -0.00010 -0.00030 -0.00135
Sn1 -0.00216 0.00312 0.00389
Sn2 0.00009 0.00006 0.00169
Sn3 0.00026 0.00019 0.00145
Sn4 -0.00029 -0.00172 -0.00019
Sn5 0.00091 0.00011 0.00079
Sn6 -0.02738 -0.01427 -0.02396
Sn7 -0.00009 0.00242 -0.00449
Sn8 0.00135 0.00043 0.00030

Se14 moved by -0.00008 0.00000 0.01500
O1 -0.00135 -0.00146 0.00151
O2 -0.00388 -0.00306 0.02366
O3 0.00223 -0.00115 0.00095
O4 0.00295 0.00026 0.00375
Si1 0.00040 -0.00016 -0.00012
Si2 0.00057 0.00023 -0.00207
Si3 0.00101 0.00108 -0.00083
Si4 0.00082 -0.00029 -0.00129
Si5 -0.04098 0.03204 0.08766
Si6 0.00289 -0.00284 0.00301
Si7 -0.00024 0.00101 0.00000
Si8 -0.00237 -0.00028 0.00264
Si9 0.00035 0.00108 -0.00313
Si10 -0.00631 0.00789 -0.00846
Si11 0.00055 0.00064 -0.00145
Si12 -0.00050 -0.00101 -0.00130
Se1 0.00025 0.00043 0.00177
Se2 -0.00681 0.00708 0.00409
Se3 0.00002 -0.00041 -0.00008
Se4 -0.00164 0.00074 -0.00156
Se5 0.00026 -0.00046 0.00039
Se6 -0.00031 0.00040 -0.00021
Se7 0.00054 0.00031 0.00081
Se8 -0.00027 -0.00034 0.00002
Se9 -0.00081 0.00036 -0.00023
Se10 0.00077 -0.00045 -0.00031
Se11 -0.00079 -0.00060 0.00209
Se12 0.00019 -0.00003 0.00122
Se13 -0.00035 0.00058 -0.00194
Se14 0.01882 -0.06744 -0.14855
Se15 -0.00085 -0.00072 0.00163
Se16 -0.00309 0.00221 0.00197
Se17 -0.00075 0.00032 -0.00045
Se18 -0.00042 0.00017 -0.00050
Se19 0.00046 0.00048 0.00089
Se20 -0.00024 0.00013 -0.00050
Se21 0.00082 -0.00020 -0.00166
Se22 0.00021 -0.00089 0.00142
Se23 0.00028 0.00051 0.00117
Se24 0.00073 0.00599 0.00263
Se25 0.00083 -0.00100 -0.00229
Se26 -0.00048 -0.00056 0.00110
Se27 0.00012 -0.00048 0.00210
Se28 0.00055 0.00000 0.00059
Se29 0.00003 0.00083 -0.00019
Se30 0.00323 0.00726 0.00503
Se31 -0.00015 -0.00006 -0.00089
Se32 0.00101 0.00001 0.00074
Se33 0.00288 -0.00030 0.00295
Se34 0.00110 0.00024 0.00082
Se35 0.00000 -0.00051 -0.00095
Se36 -0.00070 -0.00050 0.00189
Sn1 0.00106 -0.00208 -0.00213
Sn2 -0.00024 -0.00038 -0.00132
Sn3 -0.00043 0.00032 -0.00121
Sn4 -0.00019 0.00191 0.00079
Sn5 -0.00036 -0.00001 -0.00153
Sn6 0.02848 0.01519 0.02381
Sn7 0.00029 -0.00268 0.00399
Sn8 -0.00021 0.00068 -0.00196

Se15 moved by 0.00000 -0.01500 0.00000
O1 -0.01221 -0.00717 0.00949
O2 -0.00193 -0.00307 0.00134
O3 -0.00276 0.00138 0.00063
O4 0.00168 -0.00585 -0.00226
Si1 0.00019 0.00023 0.00003
Si2 0.00100 0.00186 0.00203
Si3 -0.01345 -0.02705 0.02969
Si4 -0.00017 0.00013 -0.00049
Si5 0.00117 0.00039 -0.00173
Si6 0.00049 0.00009 -0.00044
Si7 0.00246 -0.00033 -0.00010
Si8 -0.00013 0.00046 0.00036
Si9 -0.00002 0.00009 -0.00086
Si10 0.00638 0.00623 -0.00053
Si11 -0.00011 0.00017 -0.00099
Si12 -0.00517 0.00309 -0.00276
Se1 0.00030 0.00021 0.00127
Se2 -0.00078 0.00035 -0.00039
Se3 0.00005 -0.00061 -0.00079
Se4 -0.00112 -0.00043 0.00034
Se5 0.00013 -0.00018 0.00114
Se6 0.00626 -0.00527 0.00393
Se7 0.00121 -0.00370 -0.00306
Se8 -0.00053 -0.00035 0.00044
Se9 -0.00050 0.00010 -0.00022
Se10 0.00277 0.00137 -0.00398
Se11 -0.00107 -0.00059 0.00126
Se12 0.00063 0.00027 0.00088
Se13 -0.00025 0.00035 -0.00078
Se14 -0.00005 -0.00054 -0.00020
Se15 -0.03194 0.09519 -0.06662
Se16 0.00021 0.00015 0.00095
Se17 0.00521 -0.00752 0.00946
Se18 0.00046 -0.00018 -0.00004
Se19 -0.00133 -0.00090 0.00016
Se20 -0.00043 -0.00069 -0.00192
Se21 0.00067 -0.00126 -0.00076
Se22 0.00096 -0.00058 0.00079
Se23 0.00034 -0.00175 0.00135
Se24 -0.00047 0.00010 -0.00046
Se25 0.00084 -0.00029 -0.00119
Se26 -0.00068 -0.00128 0.00018
Se27 0.00049 0.00004 0.00069
Se28 0.00039 -0.00037 0.00029
Se29 -0.00069 0.00002 0.00016
Se30 -0.00008 0.00050 0.00099
Se31 -0.00029 -0.00035 -0.00217
Se32 0.00117 0.00043 0.00031
Se33 -0.00006 -0.00065 0.00111
Se34 0.00485 0.00030 0.00030
Se35 -0.00016 0.00030 -0.00114
Se36 -0.00041 -0.00044 0.00050
Sn1 -0.00053 0.00002 0.00112
Sn2 0.03888 -0.04446 0.02147
Sn3 -0.00036 0.00006 0.00074
Sn4 -0.00037 0.00009 -0.00015
Sn5 0.00044 0.00061 -0.00128
Sn6 -0.00005 0.00030 -0.00079
Sn7 -0.00017 -0.00026 -0.00096
Sn8 -0.00138 0.00124 0.00366

Se15 moved by 0.00000 0.01500 0.00000
O1 0.01248 0.00940 -0.00974
O2 -0.00099 0.00099 -0.00124
O3 0.00236 0.00091 -0.00025
O4 0.00122 0.00382 0.00211
Si1 0.00051 0.00028 0.00069
Si2 -0.00067 -0.00146 -0.00425
Si3 0.01074 0.02650 -0.02849
Si4 0.00020 0.00019 0.00036
Si5 0.00056 -0.00026 -0.00068
Si6 0.00025 0.00029 0.00016
Si7 -0.00012 -0.00009 0.00027
Si8 -0.00026 0.00018 0.00178
Si9 -0.00064 0.00039 0.00025
Si10 -0.00637 -0.00577 0.00056
Si11 -0.00063 0.00025 0.00128
Si12 0.00339 -0.00296 0.00538
Se1 0.00004 0.00032 0.00142
Se2 -0.00092 0.00010 -0.00068
Se3 -0.00015 -0.00066 -0.00068
Se4 -0.00117 -0.00040 -0.00011
Se5 -0.00008 -0.00001 0.00165
Se6 -0.00661 0.00578 -0.00531
Se7 -0.00035 0.00373 0.00353
Se8 -0.00065 -0.00022 -0.00011
Se9 -0.00064 0.00017 -0.00075
Se10 -0.00077 -0.00271 0.00264
Se11 -0.00062 -0.00007 0.00170
Se12 0.00011 -0.00012 0.00060
Se13 -0.00041 0.00069 -0.00075
Se14 0.00006 -0.00067 -0.00079
Se15 0.03284 -0.09714 0.06854
Se16 0.00031 0.00014 0.00082
Se17 -0.00622 0.00834 -0.01124
Se18 0.00036 -0.00041 -0.00051
Se19 0.00247 0.00193 0.00188
Se20 0.00001 0.00110 0.00016
Se21 0.00061 0.00044 -0.00106
Se22 -0.00063 -0.00074 0.00035
Se23 0.00042 0.00286 0.00018
Se24 -0.00034 0.00003 -0.00083
Se25 0.00078 -0.00042 -0.00180
Se26 -0.00124 0.00004 0.00071
Se27 0.00056 0.00006 0.00039
Se28 0.00059 -0.00011 -0.00074
Se29 -0.00073 0.00000 -0.00058
Se30 0.00029 -0.00013 0.00047
Se31 0.00022 0.00020 -0.00063
Se32 0.00109 -0.00101 -0.00063
Se33 0.00002 -0.00046 0.00042
Se34 -0.00288 0.00028 0.00059
Se35 -0.00004 0.00023 -0.00154
Se36 -0.00039 -0.00036 0.00003
Sn1 -0.00052 0.00109 0.00068
Sn2 -0.04079 0.04542 -0.02258
Sn3 0.00018 0.00045 -0.00048
Sn4 -0.00011 0.00008 0.00076
Sn5 0.00013 -0.00052 0.00057
Sn6 0.00017 0.00011 0.00040
Sn7 0.00036 0.00002 0.00047
Sn8 0.00260 -0.00012 -0.00534

Se15 moved by -0.01339 0.00675 0.00000
O1 0.00124 -0.00165 0.00207
O2 -0.00138 -0.00131 0.00085
O3 -0.00073 0.00185 0.00055
O4 0.00042 0.00164 0.00083
Si1 0.00064 0.00032 0.00046
Si2 0.00298 0.00048 -0.00230
Si3 -0.03500 -0.00213 0.02898
Si4 -0.00005 0.00019 0.00026
Si5 0.00112 0.00029 -0.00141
Si6 0.00033 0.00036 -0.00002
Si7 0.00230 -0.00114 -0.00062
Si8 -0.00042 0.00034 0.00127
Si9 -0.00028 0.00016 -0.00037
Si10 -0.00021 -0.00149 -0.00150
Si11 -0.00254 0.00201 0.00255
Si12 0.00233 -0.00099 0.00585
Se1 0.00011 0.00021 0.00134
Se2 -0.00080 0.00062 -0.00047
Se3 0.00000 -0.00071 -0.00077
Se4 -0.00135 -0.00057 -0.00005
Se5 -0.00003 0.00005 0.00179
Se6 -0.00548 0.00526 -0.00495
Se7 -0.00090 0.00282 0.00264
Se8 -0.00074 -0.00021 -0.00007
Se9 -0.00086 0.00016 -0.00063
Se10 0.00106 -0.00034 0.00757
Se11 -0.00133 -0.00062 0.00176
Se12 0.00037 -0.00057 0.00059
Se13 -0.00034 0.00039 -0.00084
Se14 -0.00001 -0.00059 -0.00046
Se15 0.11612 -0.07418 0.00462
Se16 0.00028 0.00016 0.00090
Se17 -0.00593 0.00949 -0.01344
Se18 0.00042 -0.00037 -0.00035
Se19 0.00011 0.00033 0.00062
Se20 0.00048 -0.00014 -0.00111
Se21 -0.00030 -0.00005 -0.00120
Se22 -0.00063 -0.00071 0.00031
Se23 0.00062 -0.00217 0.00288
Se24 -0.00032 0.00005 -0.00075
Se25 0.00082 -0.00037 -0.00158
Se26 -0.00155 -0.00033 0.00069
Se27 0.00060 0.00012 0.00048
Se28 0.00043 -0.00020 -0.00003
Se29 -0.00040 -0.00002 -0.00038
Se30 0.00001 -0.00015 0.00060
Se31 -0.00070 0.00057 -0.00111
Se32 -0.00081 0.00016 -0.00451
Se33 -0.00003 -0.00055 0.00080
Se34 -0.00597 0.00089 0.00081
Se35 -0.00008 0.00030 -0.00141
Se36 -0.00011 -0.00045 -0.00015
Sn1 -0.00315 -0.00028 0.00124
Sn2 -0.06633 0.06059 -0.02785
Sn3 0.00045 0.00031 -0.00046
Sn4 -0.00011 -0.00002 0.00045
Sn5 0.00050 0.00028 -0.00034
Sn6 0.00007 0.00000 -0.00014
Sn7 0.00104 0.00038 0.00010
Sn8 0.00400 0.00153 -0.00458

Se15 moved by 0.01339 -0.00675 0.00000
O1 -0.00074 0.00393 -0.00248
O2 -0.00155 -0.00075 -0.00077
O3 0.00036 0.00044 -0.00019
O4 0.00246 -0.00365 -0.00098
Si1 0.00006 0.00018 0.00026
Si2 -0.00263 -0.00006 0.00011
Si3 0.03315 0.00171 -0.02913
Si4 0.00009 0.00012 -0.00039
Si5 0.00061 -0.00016 -0.00098
Si6 0.00040 0.00002 -0.00026
Si7 -0.00001 0.00072 0.00077
Si8 0.00003 0.00030 0.00087
Si9 -0.00039 0.00032 -0.00024
Si10 0.00020 0.00189 0.00155
Si11 0.00179 -0.00158 -0.00224
Si12 -0.00400 0.00116 -0.00323
Se1 0.00023 0.00032 0.00135
Se2 -0.00091 -0.00017 -0.00061
Se3 -0.00010 -0.00056 -0.00070
Se4 -0.00094 -0.00026 0.00028
Se5 0.00008 -0.00024 0.00100
Se6 0.00510 -0.00467 0.00359
Se7 0.00175 -0.00275 -0.00217
Se8 -0.00044 -0.00036 0.00041
Se9 -0.00028 0.00011 -0.00033
Se10 0.00096 -0.00098 -0.00878
Se11 -0.00036 -0.00006 0.00120
Se12 0.00035 0.00070 0.00088
Se13 -0.00033 0.00065 -0.00069
Se14 0.00002 -0.00061 -0.00053
Se15 -0.11573 0.07030 -0.00034
Se16 0.00024 0.00013 0.00087
Se17 0.00488 -0.00863 0.01160
Se18 0.00041 -0.00023 -0.00020
Se19 0.00100 0.00067 0.00140
Se20 -0.00088 0.00056 -0.00062
Se21 0.00157 -0.00077 -0.00064
Se22 0.00096 -0.00062 0.00084
Se23 0.00014 0.00323 -0.00133
Se24 -0.00049 0.00008 -0.00054
Se25 0.00080 -0.00034 -0.00140
Se26 -0.00035 -0.00090 0.00018
Se27 0.00044 -0.00002 0.00060
Se28 0.00056 -0.00029 -0.00042
Se29 -0.00102 0.00004 -0.00003
Se30 0.00019 0.00053 0.00086
Se31 0.00062 -0.00073 -0.00168
Se32 0.00299 -0.00073 0.00407
Se33 -0.00001 -0.00056 0.00073
Se34 0.00807 -0.00036 0.00005
Se35 -0.00011 0.00023 -0.00127
Se36 -0.00069 -0.00034 0.00067
Sn1 0.00210 0.00138 0.00055
Sn2 0.06393 -0.05784 0.02597
Sn3 -0.00062 0.00023 0.00069
Sn4 -0.00037 0.00019 0.00016
Sn5 0.00004 -0.00018 -0.00036
Sn6 0.00006 0.00041 -0.00026
Sn7 -0.00084 -0.00061 -0.00059
Sn8 -0.00287 -0.00052 0.00288

Se15 moved by 0.00008 0.00000 -0.01500
O1 0.00645 0.00658 -0.00235
O2 -0.00116 0.00011 -0.00079
O3 0.00113 0.00106 0.00009
O4 0.00233 0.00031 0.00170
Si1 0.00015 -0.00053 0.00064
Si2 -0.00140 -0.00290 -0.00516
Si3 0.04378 0.03577 -0.08727
Si4 0.00091 0.00050 0.00123
Si5 -0.00002 0.00048 -0.00045
Si6 -0.00024 -0.00023 0.00129
Si7 0.00105 0.00030 0.00013
Si8 -0.00064 0.00029 0.00271
Si9 -0.00196 0.00064 0.00185
Si10 -0.00376 -0.00357 0.00026
Si11 -0.00134 0.00121 0.00293
Si12 0.00003 -0.00048 -0.00063
Se1 0.00084 0.00050 0.00083
Se2 -0.00095 -0.00075 -0.00090
Se3 -0.00029 -0.00052 -0.00051
Se4 -0.00102 0.00019 -0.00086
Se5 0.00017 -0.00020 0.00109
Se6 0.00048 -0.00019 0.00004
Se7 0.00042 0.00160 0.00282
Se8 -0.00067 0.00012 -0.00052
Se9 -0.00079 0.00018 -0.00098
Se10 0.00479 -0.00260 -0.01514
Se11 -0.00032 0.00017 0.00184
Se12 0.00001 -0.00071 0.00064
Se13 -0.00034 0.00052 -0.00111
Se14 0.00013 -0.00088 -0.00125
Se15 -0.03079 -0.06652 0.14061
Se16 0.00043 0.00027 0.00045
Se17 -0.00529 0.00671 -0.00686
Se18 0.00030 -0.00065 -0.00123
Se19 -0.00194 -0.00139 -0.00070
Se20 0.00096 -0.00344 -0.00752
Se21 0.00039 -0.00056 -0.00137
Se22 0.00005 -0.00131 0.00132
Se23 0.00014 0.00545 -0.00058
Se24 -0.00032 0.00012 -0.00111
Se25 0.00080 -0.00068 -0.00241
Se26 -0.00160 -0.00095 0.00101
Se27 0.00052 -0.00026 -0.00022
Se28 0.00110 -0.00121 -0.00256
Se29 -0.00123 0.00006 -0.00112
Se30 0.00039 -0.00026 0.00034
Se31 0.00085 0.00010 -0.00080
Se32 -0.00258 0.00076 -0.00360
Se33 0.00012 -0.00017 -0.00042
Se34 0.00109 -0.00029 0.00127
Se35 0.00016 0.00018 -0.00201
Se36 -0.00055 -0.00020 -0.00066
Sn1 0.00468 0.00402 0.00263
Sn2 -0.01621 0.02175 -0.01721
Sn3 -0.00032 0.00161 -0.00047
Sn4 0.00017 0.00002 0.00185
Sn5 -0.00144 0.00000 0.00033
Sn6 0.00030 0.00013 0.00165
Sn7 0.00002 0.00015 0.00107
Sn8 0.00206 -0.00039 -0.00386

Se15 moved by -0.00008 0.00000 0.01500
O1 -0.00610 -0.00437 0.00197
O2 -0.00176 -0.00219 0.00086
O3 -0.00153 0.00123 0.00027
O4 0.00059 -0.00242 -0.00189
Si1 0.00055 0.00103 0.00006
Si2 0.00175 0.00331 0.00289
Si3 -0.04910 -0.03936 0.09236
Si4 -0.00088 -0.00017 -0.00138
Si5 0.00175 -0.00036 -0.00193
Si6 0.00098 0.00062 -0.00158
Si7 0.00128 -0.00072 0.00001
Si8 0.00025 0.00035 -0.00057
Si9 0.00128 -0.00016 -0.00245
Si10 0.00383 0.00406 -0.00019
Si11 0.00058 -0.00076 -0.00265
Si12 -0.00183 0.00069 0.00318
Se1 -0.00048 0.00004 0.00185
Se2 -0.00075 0.00122 -0.00017
Se3 0.00019 -0.00074 -0.00095
Se4 -0.00128 -0.00103 0.00108
Se5 -0.00013 0.00002 0.00170
Se6 -0.00067 0.00054 -0.00136
Se7 0.00040 -0.00141 -0.00230
Se8 -0.00050 -0.00068 0.00086
Se9 -0.00035 0.00009 0.00002
Se10 -0.00301 0.00132 0.01424
Se11 -0.00136 -0.00085 0.00114
Se12 0.00072 0.00084 0.00083
Se13 -0.00032 0.00051 -0.00042
Se14 -0.00012 -0.00032 0.00025
Se15 0.03318 0.06834 -0.14388
Se16 0.00009 0.00002 0.00132
Se17 0.00435 -0.00592 0.00509
Se18 0.00053 0.00005 0.00069
Se19 0.00309 0.00242 0.00272
Se20 -0.00135 0.00375 0.00563
Se21 0.00086 -0.00027 -0.00047
Se22 0.00029 -0.00003 -0.00017
Se23 0.00063 -0.00431 0.00209
Se24 -0.00049 0.00001 -0.00018
Se25 0.00083 -0.00003 -0.00058
Se26 -0.00033 -0.00028 -0.00014
Se27 0.00053 0.00035 0.00130
Se28 -0.00010 0.00070 0.00208
Se29 -0.00017 -0.00005 0.00071
Se30 -0.00020 0.00065 0.00112
Se31 -0.00092 -0.00025 -0.00198
Se32 0.00477 -0.00131 0.00325
Se33 -0.00016 -0.00093 0.00195
Se34 0.00083 0.00086 -0.00036
Se35 -0.00034 0.00035 -0.00067
Se36 -0.00025 -0.00059 0.00120
Sn1 -0.00582 -0.00297 -0.00083
Sn2 0.01562 -0.02140 0.01743
Sn3 0.00013 -0.00108 0.00070
Sn4 -0.00066 0.00015 -0.00124
Sn5 0.00198 0.00008 -0.00109
Sn6 -0.00017 0.00028 -0.00205
Sn7 0.00021 -0.00037 -0.00156
Sn8 -0.00090 0.00148 0.00220

Se16 moved by 0.00000 -0.01500 0.00000
O1 0.00016 0.00112 -0.00017
O2 -0.00167 -0.00089 -0.00023
O3 -0.00015 0.00110 0.00031
O4 0.00144 -0.00103 -0.00004
Si1 0.00338 0.00302 -0.00288
Si2 0.00035 0.00023 -0.00124
Si3 -0.00111 -0.00029 -0.00003
Si4 0.00493 0.00343 0.00099
Si5 0.00218 -0.00002 -0.00104
Si6 -0.03773 -0.03535 -0.02261
Si7 0.00134 -0.00014 0.00000
Si8 -0.00236 0.00200 0.00356
Si9 0.00085 0.00039 0.00029
Si10 0.00022 0.00012 -0.00006
Si11 -0.00072 -0.00001 0.00076
Si12 -0.00096 0.00002 0.00124
Se1 -0.00005 0.00007 0.00177
Se2 -0.00084 -0.00035 -0.00069
Se3 -0.00003 -0.00068 0.00002
Se4 -0.00811 -0.00652 0.00309
Se5 -0.00005 -0.00046 0.00084
Se6 -0.00009 0.00023 -0.00064
Se7 0.00039 0.00008 0.00026
Se8 -0.00523 -0.00421 0.00640
Se9 -0.00031 -0.00438 -0.00115
Se10 0.00093 -0.00062 -0.00066
Se11 -0.00092 -0.00037 0.00170
Se12 0.00064 0.00007 0.00062
Se13 0.00106 -0.00109 -0.00087
Se14 0.00158 -0.00243 -0.00252
Se15 -0.00064 -0.00042 0.00101
Se16 0.07106 0.08733 -0.01446
Se17 -0.00056 0.00046 -0.00101
Se18 -0.01002 -0.00615 -0.00628
Se19 0.00064 0.00059 0.00104
Se20 -0.00032 0.00033 -0.00094
Se21 0.00147 -0.00130 0.00266
Se22 0.00023 -0.00065 0.00050
Se23 0.00033 0.00049 0.00084
Se24 0.00072 0.00204 0.00034
Se25 -0.00128 -0.00412 -0.00141
Se26 -0.00099 -0.00063 0.00041
Se27 0.00003 -0.00032 0.00023
Se28 0.00006 -0.00020 -0.00036
Se29 -0.00107 -0.00148 -0.00263
Se30 0.00008 -0.00015 0.00101
Se31 -0.00003 -0.00007 -0.00135
Se32 0.00133 -0.00036 -0.00001
Se33 0.00071 -0.00127 0.00066
Se34 0.00098 0.00029 0.00047
Se35 -0.00026 0.00133 -0.00171
Se36 -0.00117 -0.00035 -0.00064
Sn1 -0.00038 0.00075 0.00112
Sn2 -0.00019 -0.00024 0.00007
Sn3 -0.00051 0.00019 0.00000
Sn4 -0.01896 -0.03026 0.03721
Sn5 0.00054 0.00000 -0.00080
Sn6 0.00099 0.00065 -0.00020
Sn7 -0.00248 -0.00013 -0.00191
Sn8 0.00057 0.00058 -0.00089

Se16 moved by 0.00000 0.01500 0.00000
O1 0.00022 0.00111 -0.00020
O2 -0.00126 -0.00118 0.00032
O3 -0.00023 0.00118 0.00005
O4 0.00148 -0.00108 -0.00014
Si1 -0.00264 -0.00249 0.00359
Si2 0.00002 0.00021 -0.00097
Si3 -0.00119 -0.00003 0.00013
Si4 -0.00491 -0.00312 -0.00110
Si5 -0.00042 0.00013 -0.00140
Si6 0.04000 0.03600 0.02300
Si7 0.00094 -0.00029 0.00017
Si8 0.00196 -0.00136 -0.00138
Si9 -0.00153 0.00007 -0.00089
Si10 -0.00015 0.00038 0.00012
Si11 -0.00001 0.00043 -0.00048
Si12 -0.00084 0.00016 0.00131
Se1 0.00039 0.00045 0.00093
Se2 -0.00087 0.00082 -0.00038
Se3 -0.00007 -0.00059 -0.00148
Se4 0.00599 0.00578 -0.00289
Se5 0.00008 0.00027 0.00195
Se6 -0.00010 0.00012 -0.00071
Se7 0.00045 0.00006 0.00023
Se8 0.00405 0.00356 -0.00594
Se9 -0.00083 0.00465 0.00021
Se10 0.00103 -0.00070 -0.00054
Se11 -0.00077 -0.00031 0.00127
Se12 0.00008 0.00008 0.00086
Se13 -0.00173 0.00216 -0.00067
Se14 -0.00155 0.00121 0.00154
Se15 -0.00068 -0.00043 0.00075
Se16 -0.07129 -0.08704 0.01427
Se17 -0.00050 0.00047 -0.00100
Se18 0.01093 0.00560 0.00585
Se19 0.00049 0.00042 0.00098
Se20 -0.00009 0.00008 -0.00079
Se21 -0.00021 0.00049 -0.00455
Se22 0.00010 -0.00067 0.00065
Se23 0.00042 0.00051 0.00076
Se24 -0.00161 -0.00192 -0.00166
Se25 0.00280 0.00330 -0.00159
Se26 -0.00094 -0.00059 0.00045
Se27 0.00102 0.00041 0.00085
Se28 0.00093 -0.00028 -0.00010
Se29 -0.00036 0.00146 0.00218
Se30 0.00013 0.00054 0.00045
Se31 -0.00005 -0.00008 -0.00144
Se32 0.00095 -0.00020 -0.00031
Se33 -0.00076 0.00018 0.00089
Se34 0.00097 0.00028 0.00042
Se35 0.00007 -0.00080 -0.00096
Se36 0.00039 -0.00044 0.00118
Sn1 -0.00071 0.00032 0.00064
Sn2 0.00003 -0.00008 0.00029
Sn3 0.00033 0.00032 0.00023
Sn4 0.01756 0.03015 -0.03538
Sn5 0.00003 0.00010 0.00008
Sn6 -0.00082 -0.00024 -0.00024
Sn7 0.00268 -0.00008 0.00139
Sn8 0.00057 0.00053 -0.00076

Se16 moved by -0.01339 0.00675 0.00000
O1 0.00011 0.00104 -0.00009
O2 -0.00144 -0.00149 0.00044
O3 -0.00039 0.00134 0.00025
O4 0.00147 -0.00096 0.00015
Si1 -0.00129 0.00001 0.00145
Si2 0.00021 0.00031 -0.00138
Si3 -0.00107 -0.00007 0.00002
Si4 0.00050 -0.00015 -0.00046
Si5 0.00049 0.00107 -0.00189
Si6 -0.05301 -0.02146 -0.03014
Si7 0.00163 -0.00126 -0.00100
Si8 -0.00097 0.00199 0.00266
Si9 0.00189 -0.00076 0.00036
Si10 -0.00006 0.00045 -0.00028
Si11 -0.00027 0.00004 -0.00013
Si12 -0.00082 0.00006 0.00108
Se1 0.00035 0.00025 0.00108
Se2 -0.00105 0.00069 0.00003
Se3 0.00006 -0.00069 -0.00095
Se4 -0.00274 -0.00310 0.00136
Se5 -0.00049 -0.00030 0.00118
Se6 -0.00016 0.00020 -0.00060
Se7 0.00045 0.00010 0.00036
Se8 0.00176 0.00167 -0.00294
Se9 -0.00105 0.00133 -0.00073
Se10 0.00076 -0.00062 -0.00074
Se11 -0.00085 -0.00030 0.00167
Se12 0.00022 0.00017 0.00098
Se13 -0.00016 0.00057 -0.00128
Se14 -0.00322 0.00278 0.00332
Se15 -0.00068 -0.00047 0.00098
Se16 0.08426 0.02368 0.02722
Se17 -0.00046 0.00042 -0.00100
Se18 0.00162 -0.00028 -0.00009
Se19 0.00058 0.00088 0.00112
Se20 -0.00020 0.00025 -0.00083
Se21 0.00084 0.00020 -0.00149
Se22 0.00018 -0.00069 0.00064
Se23 0.00034 0.00037 0.00084
Se24 -0.01439 -0.00044 -0.00573
Se25 -0.00097 -0.00393 -0.00165
Se26 -0.00095 -0.00064 0.00084
Se27 0.00012 0.00002 0.00082
Se28 0.00005 0.00061 0.00020
Se29 -0.00153 -0.00003 -0.00174
Se30 0.00029 0.00014 0.00098
Se31 -0.00002 -0.00011 -0.00133
Se32 0.00106 -0.00021 -0.00017
Se33 -0.00508 0.00269 0.00050
Se34 0.00099 0.00024 0.00050
Se35 -0.00291 -0.00027 0.00145
Se36 -0.00009 -0.00042 0.00062
Sn1 0.00003 -0.00094 0.00096
Sn2 0.00005 -0.00004 -0.00002
Sn3 -0.00011 0.00028 -0.00003
Sn4 -0.00746 -0.00316 0.00614
Sn5 0.00014 -0.00055 -0.00034
Sn6 0.00322 -0.00254 -0.00240
Sn7 -0.00005 0.00135 0.00033
Sn8 0.00027 0.00066 -0.00106

Se16 moved by 0.01339 -0.00675 0.00000
O1 0.00026 0.00119 -0.00028
O2 -0.00149 -0.00059 -0.00035
O3 0.00000 0.00095 0.00011
O4 0.00144 -0.00114 -0.00034
Si1 0.00196 0.00049 -0.00073
Si2 0.00015 0.00014 -0.00081
Si3 -0.00122 -0.00024 0.00008
Si4 -0.00042 0.00047 0.00031
Si5 0.00126 -0.00097 -0.00052
Si6 0.05472 0.02326 0.03059
Si7 0.00067 0.00081 0.00116
Si8 0.00056 -0.00133 -0.00054
Si9 -0.00255 0.00123 -0.00096
Si10 0.00013 0.00004 0.00035
Si11 -0.00046 0.00037 0.00041
Si12 -0.00098 0.00013 0.00148
Se1 -0.00001 0.00028 0.00161
Se2 -0.00066 -0.00022 -0.00111
Se3 -0.00016 -0.00058 -0.00052
Se4 0.00053 0.00231 -0.00112
Se5 0.00053 0.00010 0.00161
Se6 -0.00003 0.00015 -0.00076
Se7 0.00039 0.00004 0.00012
Se8 -0.00292 -0.00224 0.00328
Se9 -0.00009 -0.00106 -0.00025
Se10 0.00120 -0.00069 -0.00047
Se11 -0.00085 -0.00038 0.00129
Se12 0.00051 -0.00002 0.00049
Se13 -0.00050 0.00046 -0.00025
Se14 0.00330 -0.00409 -0.00441
Se15 -0.00065 -0.00038 0.00079
Se16 -0.08502 -0.02493 -0.02586
Se17 -0.00060 0.00051 -0.00101
Se18 -0.00090 -0.00036 -0.00049
Se19 0.00055 0.00014 0.00091
Se20 -0.00021 0.00016 -0.00090
Se21 0.00044 -0.00100 -0.00031
Se22 0.00016 -0.00064 0.00050
Se23 0.00041 0.00063 0.00075
Se24 0.01377 0.00063 0.00458
Se25 0.00256 0.00315 -0.00132
Se26 -0.00097 -0.00058 0.00003
Se27 0.00092 0.00008 0.00026
Se28 0.00093 -0.00110 -0.00064
Se29 0.00012 0.00002 0.00133
Se30 -0.00009 0.00025 0.00048
Se31 -0.00006 -0.00004 -0.00146
Se32 0.00122 -0.00036 -0.00014
Se33 0.00492 -0.00372 0.00104
Se34 0.00096 0.00033 0.00039
Se35 0.00269 0.00080 -0.00407
Se36 -0.00071 -0.00038 -0.00009
Sn1 -0.00111 0.00200 0.00082
Sn2 -0.00020 -0.00028 0.00039
Sn3 -0.00007 0.00024 0.00027
Sn4 0.00719 0.00352 -0.00596
Sn5 0.00041 0.00064 -0.00039
Sn6 -0.00309 0.00298 0.00205
Sn7 0.00026 -0.00161 -0.00085
Sn8 0.00087 0.00044 -0.00059

Se16 moved by 0.00008 0.00000 -0.01500
O1 0.00021 0.00103 -0.00050
O2 -0.00170 -0.00063 -0.00067
O3 -0.00039 0.00136 0.00034
O4 0.00140 -0.00127 -0.00071
Si1 -0.00212 0.00090 0.00097
Si2 0.00008 0.00032 -0.00065
Si3 -0.00169 0.00014 0.00079
Si4 0.00385 -0.00025 -0.00089
Si5 0.00177 -0.00078 0.00014
Si6 -0.05046 -0.02710 -0.05120
Si7 0.00023 -0.00008 -0.00075
Si8 -0.00083 0.00073 0.00443
Si9 -0.00154 0.00191 -0.00203
Si10 0.00040 0.00004 0.00085
Si11 -0.00043 0.00003 0.00075
Si12 -0.00108 0.00008 0.00193
Se1 0.00041 0.00036 0.00121
Se2 -0.00052 0.00001 -0.00115
Se3 0.00014 -0.00085 -0.00098
Se4 0.00795 0.00819 -0.00241
Se5 0.00004 -0.00040 0.00113
Se6 -0.00006 0.00012 -0.00089
Se7 0.00040 -0.00007 -0.00007
Se8 0.00266 0.00162 -0.00188
Se9 -0.00088 -0.00058 -0.00182
Se10 0.00103 -0.00104 -0.00093
Se11 -0.00090 -0.00031 0.00136
Se12 0.00045 0.00008 0.00047
Se13 -0.00113 0.00129 -0.00181
Se14 0.00182 -0.00197 -0.00158
Se15 -0.00061 -0.00036 0.00045
Se16 0.02218 -0.01381 0.14575
Se17 -0.00033 0.00037 -0.00117
Se18 -0.00855 -0.00591 -0.00412
Se19 0.00095 0.00038 0.00073
Se20 -0.00020 0.00028 -0.00093
Se21 -0.00017 0.00063 -0.00756
Se22 0.00018 -0.00056 0.00022
Se23 0.00040 0.00053 0.00060
Se24 -0.00584 -0.00055 -0.00047
Se25 -0.00261 -0.00464 -0.00098
Se26 -0.00079 -0.00035 -0.00005
Se27 -0.00013 -0.00065 0.00065
Se28 0.00069 -0.00058 0.00014
Se29 -0.00133 -0.00067 -0.00225
Se30 -0.00034 0.00028 0.00025
Se31 0.00001 -0.00015 -0.00159
Se32 0.00103 -0.00030 -0.00054
Se33 0.00084 -0.00154 0.00177
Se34 0.00101 0.00039 0.00028
Se35 0.00253 0.00069 -0.00318
Se36 -0.00068 -0.00017 -0.00012
Sn1 -0.00096 0.00103 0.00137
Sn2 0.00014 -0.00017 0.00088
Sn3 0.00003 0.00050 0.00079
Sn4 0.02880 0.04204 -0.07517
Sn5 0.00036 0.00002 -0.00004
Sn6 0.00010 0.00022 -0.00252
Sn7 0.00336 -0.00028 0.00366
Sn8 0.00079 0.00043 -0.00027

Se16 moved by -0.00008 0.00000 0.01500
O1 0.00016 0.00121 0.00013
O2 -0.00123 -0.00146 0.00076
O3 -0.00002 0.00094 0.00004
O4 0.00152 -0.00083 0.00054
Si1 0.00288 -0.00039 -0.00030
Si2 0.00029 0.00012 -0.00156
Si3 -0.00061 -0.00044 -0.00070
Si4 -0.00383 0.00063 0.00076
Si5 -0.00003 0.00090 -0.00251
Si6 0.05241 0.02811 0.05080
Si7 0.00207 -0.00037 0.00081
Si8 0.00043 -0.00009 -0.00226
Si9 0.00091 -0.00147 0.00144
Si10 -0.00032 0.00044 -0.00080
Si11 -0.00030 0.00039 -0.00047
Si12 -0.00071 0.00010 0.00062
Se1 -0.00008 0.00017 0.00149
Se2 -0.00118 0.00045 0.00008
Se3 -0.00024 -0.00041 -0.00048
Se4 -0.01018 -0.00898 0.00263
Se5 0.00001 0.00023 0.00166
Se6 -0.00013 0.00023 -0.00046
Se7 0.00044 0.00021 0.00057
Se8 -0.00386 -0.00234 0.00237
Se9 -0.00025 0.00083 0.00090
Se10 0.00093 -0.00027 -0.00027
Se11 -0.00080 -0.00037 0.00161
Se12 0.00027 0.00007 0.00100
Se13 0.00047 -0.00026 0.00028
Se14 -0.00180 0.00075 0.00060
Se15 -0.00071 -0.00050 0.00132
Se16 -0.02127 0.01571 -0.14624
Se17 -0.00072 0.00055 -0.00083
Se18 0.00947 0.00545 0.00368
Se19 0.00019 0.00063 0.00129
Se20 -0.00021 0.00013 -0.00080
Se21 0.00143 -0.00144 0.00561
Se22 0.00015 -0.00077 0.00094
Se23 0.00034 0.00047 0.00100
Se24 0.00505 0.00069 -0.00085
Se25 0.00419 0.00390 -0.00200
Se26 -0.00113 -0.00087 0.00092
Se27 0.00118 0.00074 0.00043
Se28 0.00029 0.00011 -0.00058
Se29 -0.00010 0.00067 0.00182
Se30 0.00053 0.00009 0.00120
Se31 -0.00009 -0.00001 -0.00119
Se32 0.00125 -0.00027 0.00023
Se33 -0.00087 0.00043 -0.00025
Se34 0.00094 0.00018 0.00061
Se35 -0.00282 -0.00017 0.00059
Se36 -0.00011 -0.00062 0.00065
Sn1 -0.00016 0.00003 0.00038
Sn2 -0.00030 -0.00015 -0.00052
Sn3 -0.00021 0.00002 -0.00056
Sn4 -0.03100 -0.04415 0.07796
Sn5 0.00019 0.00007 -0.00070
Sn6 0.00005 0.00017 0.00211
Sn7 -0.00312 0.00009 -0.00409
Sn8 0.00034 0.00068 -0.00140

Se17 moved by 0.00000 -0.01500 0.00000
O1 -0.00135 0.00389 0.00019
O2 -0.00155 -0.00082 0.00026
O3 -0.00005 0.00049 0.00086
O4 0.00174 -0.00124 -0.00006
Si1 0.00015 0.00026 0.00060
Si2 -0.00245 0.00357 0.00146
Si3 0.03795 -0.03430 0.02234
Si4 0.00012 0.00007 0.00008
Si5 0.00059 -0.00041 -0.00161
Si6 0.00032 0.00026 -0.00010
Si7 0.00244 0.00137 -0.00250
Si8 0.00024 0.00012 0.00069
Si9 -0.00036 0.00017 -0.00024
Si10 -0.00083 0.00043 -0.00010
Si11 0.00002 0.00000 -0.00047
Si12 -0.00100 0.00064 0.00120
Se1 0.00012 0.00028 0.00126
Se2 -0.00063 -0.00001 -0.00049
Se3 0.00002 -0.00070 -0.00100
Se4 -0.00117 -0.00041 0.00019
Se5 0.00031 0.00039 0.00012
Se6 0.00012 -0.00004 -0.00056
Se7 0.00378 -0.00397 -0.00639
Se8 -0.00057 -0.00027 0.00011
Se9 -0.00049 0.00014 -0.00057
Se10 0.00596 -0.00523 -0.00284
Se11 -0.00064 -0.00040 0.00027
Se12 0.00048 0.00024 0.00076
Se13 -0.00041 0.00048 -0.00070
Se14 0.00016 -0.00051 -0.00036
Se15 0.00545 -0.00833 0.00718
Se16 0.00021 0.00014 0.00079
Se17 -0.06466 0.05689 -0.00270
Se18 0.00039 -0.00036 -0.00037
Se19 0.00013 0.00007 0.00137
Se20 -0.00066 0.00029 -0.00074
Se21 0.00155 -0.00185 0.00101
Se22 0.00027 -0.00080 0.00055
Se23 -0.00026 -0.00243 0.00046
Se24 -0.00023 0.00005 -0.00078
Se25 0.00069 -0.00042 -0.00158
Se26 0.00078 -0.00318 -0.00070
Se27 0.00054 0.00011 0.00051
Se28 0.00040 -0.00023 -0.00011
Se29 -0.00169 -0.00108 -0.00222
Se30 0.00060 0.00035 0.00086
Se31 0.00022 -0.00023 -0.00185
Se32 0.00197 -0.00046 0.00085
Se33 0.00002 -0.00044 0.00062
Se34 0.00024 0.00070 0.00132
Se35 -0.00010 0.00027 -0.00141
Se36 -0.00057 -0.00038 0.00015
Sn1 0.00116 0.00159 0.00148
Sn2 -0.00253 0.00437 -0.00035
Sn3 -0.00034 0.00025 0.00075
Sn4 -0.00016 0.00007 0.00043
Sn5 0.00094 -0.00017 -0.00003
Sn6 -0.00024 -0.00016 -0.00028
Sn7 -0.00018 0.00035 -0.00078
Sn8 0.01302 -0.00946 -0.01682

Se17 moved by 0.00000 0.01500 0.00000
O1 0.00181 -0.00169 -0.00054
O2 -0.00136 -0.00126 -0.00019
O3 -0.00033 0.00178 -0.00049
O4 0.00118 -0.00086 -0.00012
Si1 0.00056 0.00024 0.00010
Si2 0.00281 -0.00312 -0.00367
Si3 -0.04169 0.03411 -0.02284
Si4 -0.00009 0.00024 -0.00022
Si5 0.00114 0.00053 -0.00076
Si6 0.00043 0.00012 -0.00018
Si7 -0.00012 -0.00177 0.00260
Si8 -0.00066 0.00049 0.00145
Si9 -0.00030 0.00031 -0.00037
Si10 0.00086 0.00007 0.00017
Si11 -0.00075 0.00042 0.00075
Si12 -0.00077 -0.00045 0.00136
Se1 0.00022 0.00026 0.00143
Se2 -0.00108 0.00047 -0.00058
Se3 -0.00012 -0.00057 -0.00047
Se4 -0.00113 -0.00042 0.00004
Se5 -0.00026 -0.00062 0.00268
Se6 -0.00032 0.00040 -0.00079
Se7 -0.00296 0.00408 0.00680
Se8 -0.00061 -0.00030 0.00023
Se9 -0.00066 0.00013 -0.00039
Se10 -0.00409 0.00401 0.00168
Se11 -0.00105 -0.00028 0.00268
Se12 0.00024 -0.00010 0.00072
Se13 -0.00025 0.00056 -0.00083
Se14 -0.00016 -0.00070 -0.00064
Se15 -0.00684 0.00753 -0.00551
Se16 0.00031 0.00015 0.00098
Se17 0.06490 -0.05627 0.00137
Se18 0.00043 -0.00024 -0.00017
Se19 0.00100 0.00093 0.00065
Se20 0.00025 0.00012 -0.00098
Se21 -0.00026 0.00097 -0.00281
Se22 0.00006 -0.00053 0.00060
Se23 0.00101 0.00345 0.00113
Se24 -0.00060 0.00009 -0.00050
Se25 0.00094 -0.00028 -0.00141
Se26 -0.00262 0.00188 0.00155
Se27 0.00051 -0.00002 0.00058
Se28 0.00059 -0.00026 -0.00034
Se29 0.00030 0.00110 0.00183
Se30 -0.00039 0.00002 0.00059
Se31 -0.00030 0.00007 -0.00094
Se32 0.00030 -0.00011 -0.00117
Se33 -0.00007 -0.00068 0.00092
Se34 0.00170 -0.00013 -0.00041
Se35 -0.00010 0.00026 -0.00126
Se36 -0.00023 -0.00041 0.00038
Sn1 -0.00226 -0.00046 0.00027
Sn2 0.00238 -0.00471 0.00068
Sn3 0.00015 0.00028 -0.00051
Sn4 -0.00033 0.00010 0.00018
Sn5 -0.00038 0.00026 -0.00070
Sn6 0.00039 0.00061 -0.00013
Sn7 0.00038 -0.00058 0.00030
Sn8 -0.01170 0.01076 0.01522

Se17 moved by -0.01339 0.00675 0.00000
O1 -0.02204 -0.00099 -0.00374
O2 -0.00269 -0.00299 0.00159
O3 -0.00360 0.00331 0.00032
O4 -0.00095 -0.00401 -0.00248
Si1 0.00067 0.00004 -0.00031
Si2 0.00123 -0.00204 -0.00329
Si3 -0.08538 0.04680 -0.04395
Si4 -0.00010 0.00016 -0.00054
Si5 0.00147 0.00116 -0.00180
Si6 0.00067 0.00010 -0.00032
Si7 0.00024 -0.00471 0.00394
Si8 -0.00025 0.00040 0.00067
Si9 -0.00014 0.00039 -0.00066
Si10 0.00933 0.00696 -0.00467
Si11 -0.00054 0.00039 0.00029
Si12 0.00309 0.00221 0.00452
Se1 0.00023 0.00034 0.00151
Se2 -0.00100 0.00081 -0.00036
Se3 -0.00012 -0.00056 -0.00006
Se4 -0.00126 -0.00055 0.00007
Se5 -0.00120 -0.00045 0.00424
Se6 -0.00106 0.00059 -0.00097
Se7 -0.00079 0.00156 0.00361
Se8 -0.00058 -0.00033 0.00040
Se9 -0.00067 0.00021 -0.00033
Se10 -0.00592 0.00896 0.00254
Se11 -0.00079 -0.00027 0.00213
Se12 0.00023 -0.00015 0.00078
Se13 -0.00028 0.00041 -0.00071
Se14 -0.00020 -0.00066 -0.00036
Se15 -0.00627 0.00828 -0.00634
Se16 0.00033 0.00012 0.00110
Se17 0.15405 -0.08441 0.00594
Se18 0.00040 -0.00016 0.00002
Se19 0.00149 0.00108 0.00036
Se20 0.00005 0.00010 -0.00058
Se21 -0.00104 0.00188 -0.00398
Se22 -0.00087 -0.00179 0.00067
Se23 0.00054 0.00254 0.00071
Se24 -0.00078 0.00013 -0.00031
Se25 0.00091 -0.00028 -0.00130
Se26 -0.00411 0.00444 0.00214
Se27 0.00045 -0.00005 0.00070
Se28 0.00059 -0.00021 -0.00024
Se29 0.00018 0.00008 0.00021
Se30 -0.00108 0.00000 0.00083
Se31 0.00009 -0.00032 -0.00105
Se32 0.00061 -0.00020 -0.00072
Se33 -0.00012 -0.00080 0.00121
Se34 -0.00138 -0.00009 0.00295
Se35 -0.00005 0.00020 -0.00117
Se36 -0.00031 -0.00046 0.00054
Sn1 -0.00444 -0.00210 0.00052
Sn2 0.00410 -0.00435 0.00162
Sn3 -0.00028 0.00128 -0.00097
Sn4 -0.00050 0.00015 -0.00004
Sn5 -0.00030 -0.00002 -0.00085
Sn6 0.00029 0.00060 -0.00037
Sn7 0.00066 0.00045 -0.00003
Sn8 -0.03079 0.01680 0.03638

Se17 moved by 0.01339 -0.00675 0.00000
O1 0.02198 0.00321 0.00320
O2 -0.00023 0.00088 -0.00149
O3 0.00319 -0.00103 0.00007
O4 0.00386 0.00187 0.00227
Si1 0.00003 0.00047 0.00102
Si2 -0.00085 0.00248 0.00109
Si3 0.07716 -0.04356 0.04054
Si4 0.00014 0.00016 0.00039
Si5 0.00027 -0.00104 -0.00059
Si6 0.00008 0.00028 0.00003
Si7 0.00211 0.00429 -0.00385
Si8 -0.00016 0.00022 0.00148
Si9 -0.00052 0.00009 0.00005
Si10 -0.00923 -0.00637 0.00466
Si11 -0.00020 0.00003 -0.00001
Si12 -0.00489 -0.00201 -0.00194
Se1 0.00011 0.00019 0.00118
Se2 -0.00070 -0.00034 -0.00071
Se3 0.00003 -0.00071 -0.00141
Se4 -0.00103 -0.00029 0.00017
Se5 0.00125 0.00026 -0.00138
Se6 0.00087 -0.00023 -0.00038
Se7 0.00156 -0.00142 -0.00315
Se8 -0.00059 -0.00025 -0.00006
Se9 -0.00047 0.00006 -0.00063
Se10 0.00762 -0.01008 -0.00365
Se11 -0.00091 -0.00042 0.00084
Se12 0.00050 0.00029 0.00070
Se13 -0.00038 0.00062 -0.00082
Se14 0.00020 -0.00054 -0.00062
Se15 0.00493 -0.00907 0.00802
Se16 0.00018 0.00017 0.00067
Se17 -0.14979 0.08229 -0.00223
Se18 0.00043 -0.00043 -0.00056
Se19 -0.00036 -0.00009 0.00167
Se20 -0.00046 0.00031 -0.00115
Se21 0.00237 -0.00278 0.00225
Se22 0.00121 0.00046 0.00047
Se23 0.00020 -0.00152 0.00088
Se24 -0.00004 0.00000 -0.00098
Se25 0.00072 -0.00042 -0.00168
Se26 0.00237 -0.00579 -0.00131
Se27 0.00060 0.00014 0.00039
Se28 0.00039 -0.00027 -0.00021
Se29 -0.00160 -0.00010 -0.00066
Se30 0.00131 0.00038 0.00063
Se31 -0.00017 0.00017 -0.00174
Se32 0.00167 -0.00037 0.00041
Se33 0.00008 -0.00031 0.00033
Se34 0.00335 0.00069 -0.00210
Se35 -0.00014 0.00033 -0.00151
Se36 -0.00048 -0.00033 -0.00001
Sn1 0.00334 0.00320 0.00124
Sn2 -0.00424 0.00401 -0.00125
Sn3 0.00010 -0.00076 0.00121
Sn4 0.00001 0.00002 0.00065
Sn5 0.00085 0.00012 0.00012
Sn6 -0.00015 -0.00018 -0.00004
Sn7 -0.00044 -0.00069 -0.00046
Sn8 0.03297 -0.01626 -0.04004

Se17 moved by 0.00008 0.00000 -0.01500
O1 -0.00155 0.00208 0.00444
O2 -0.00033 -0.00070 0.00024
O3 -0.00016 0.00173 0.00002
O4 0.00192 0.00081 0.00211
Si1 0.00011 0.00015 0.00101
Si2 -0.00391 0.00077 -0.00051
Si3 -0.04422 0.02651 -0.05135
Si4 0.00046 0.00017 0.00074
Si5 0.00040 0.00065 -0.00023
Si6 0.00011 0.00028 0.00055
Si7 0.00023 -0.00124 0.00266
Si8 -0.00241 -0.00187 0.00207
Si9 -0.00078 0.00027 0.00059
Si10 -0.00153 -0.00093 -0.00237
Si11 -0.00038 0.00030 0.00103
Si12 -0.00180 -0.00138 -0.00067
Se1 0.00028 0.00034 0.00112
Se2 -0.00103 -0.00032 -0.00099
Se3 -0.00014 -0.00061 -0.00101
Se4 -0.00117 -0.00022 -0.00036
Se5 0.00253 -0.00059 -0.00127
Se6 -0.00061 0.00084 -0.00066
Se7 0.00575 -0.00370 -0.00510
Se8 -0.00059 -0.00010 -0.00029
Se9 -0.00053 0.00010 -0.00083
Se10 0.00693 -0.00990 -0.00112
Se11 -0.00053 -0.00002 0.00084
Se12 0.00035 -0.00002 0.00068
Se13 -0.00004 0.00074 -0.00094
Se14 -0.00003 -0.00096 -0.00105
Se15 -0.00950 0.00996 -0.00516
Se16 0.00027 0.00014 0.00071
Se17 0.00132 -0.00092 0.15154
Se18 0.00027 -0.00055 -0.00081
Se19 0.00001 0.00014 0.00017
Se20 -0.00007 0.00017 -0.00114
Se21 -0.00020 0.00042 -0.00260
Se22 0.00071 -0.00009 0.00070
Se23 0.00008 0.00029 -0.00013
Se24 -0.00023 -0.00002 -0.00118
Se25 0.00124 -0.00017 -0.00197
Se26 -0.00409 0.00229 0.00201
Se27 0.00057 0.00007 0.00022
Se28 0.00055 -0.00038 -0.00087
Se29 -0.00187 -0.00178 -0.00366
Se30 0.00069 -0.00068 0.00001
Se31 0.00029 -0.00026 -0.00141
Se32 0.00055 -0.00019 -0.00071
Se33 -0.00009 -0.00035 0.00021
Se34 0.00240 -0.00018 -0.00012
Se35 0.00003 0.00025 -0.00167
Se36 -0.00063 -0.00030 -0.00025
Sn1 0.00205 0.00311 0.00195
Sn2 0.00435 -0.00188 -0.00082
Sn3 0.00028 0.00000 0.00062
Sn4 -0.00019 -0.00004 0.00130
Sn5 0.00049 -0.00018 0.00066
Sn6 0.00117 0.00097 -0.00041
Sn7 -0.00048 -0.00037 0.00103
Sn8 0.04271 -0.02266 -0.08753

Se17 moved by -0.00008 0.00000 0.01500
O1 0.00210 0.00018 -0.00476
O2 -0.00260 -0.00136 -0.00017
O3 -0.00021 0.00056 0.00033
O4 0.00102 -0.00287 -0.00227
Si1 0.00059 0.00035 -0.00029
Si2 0.00419 -0.00033 -0.00167
Si3 0.04088 -0.02616 0.05160
Si4 -0.00043 0.00015 -0.00086
Si5 0.00134 -0.00054 -0.00217
Si6 0.00062 0.00010 -0.00083
Si7 0.00205 0.00082 -0.00250
Si8 0.00211 0.00259 0.00009
Si9 0.00010 0.00021 -0.00118
Si10 0.00152 0.00133 0.00248
Si11 -0.00035 0.00012 -0.00073
Si12 -0.00003 0.00153 0.00318
Se1 0.00006 0.00019 0.00157
Se2 -0.00067 0.00077 -0.00008
Se3 0.00004 -0.00066 -0.00047
Se4 -0.00111 -0.00061 0.00060
Se5 -0.00255 0.00045 0.00406
Se6 0.00040 -0.00048 -0.00070
Se7 -0.00485 0.00367 0.00536
Se8 -0.00058 -0.00047 0.00063
Se9 -0.00061 0.00017 -0.00014
Se10 -0.00499 0.00861 -0.00011
Se11 -0.00117 -0.00065 0.00211
Se12 0.00038 0.00016 0.00079
Se13 -0.00063 0.00029 -0.00059
Se14 0.00004 -0.00024 0.00006
Se15 0.00807 -0.01068 0.00683
Se16 0.00025 0.00015 0.00105
Se17 -0.00411 0.00241 -0.15049
Se18 0.00055 -0.00005 0.00026
Se19 0.00112 0.00086 0.00185
Se20 -0.00034 0.00024 -0.00059
Se21 0.00151 -0.00128 0.00081
Se22 -0.00035 -0.00122 0.00044
Se23 0.00066 0.00070 0.00169
Se24 -0.00058 0.00015 -0.00010
Se25 0.00037 -0.00056 -0.00103
Se26 0.00218 -0.00353 -0.00113
Se27 0.00048 0.00003 0.00086
Se28 0.00044 -0.00011 0.00041
Se29 0.00048 0.00185 0.00332
Se30 -0.00049 0.00107 0.00146
Se31 -0.00037 0.00010 -0.00138
Se32 0.00173 -0.00038 0.00038
Se33 0.00006 -0.00075 0.00131
Se34 -0.00036 0.00078 0.00095
Se35 -0.00022 0.00028 -0.00101
Se36 -0.00017 -0.00049 0.00077
Sn1 -0.00313 -0.00203 -0.00018
Sn2 -0.00448 0.00160 0.00116
Sn3 -0.00045 0.00051 -0.00036
Sn4 -0.00028 0.00021 -0.00068
Sn5 0.00008 0.00027 -0.00137
Sn6 -0.00109 -0.00061 0.00008
Sn7 0.00069 0.00013 -0.00154
Sn8 -0.03890 0.02243 0.08290

Se18 moved by 0.00000 -0.01500 0.00000
O1 0.00024 0.00110 -0.00045
O2 -0.00149 -0.00081 -0.00047
O3 -0.00014 0.00116 -0.00007
O4 0.00141 -0.00128 -0.00064
Si1 -0.00226 0.00115 -0.00166
Si2 0.00005 0.00001 -0.00052
Si3 -0.00141 -0.00016 0.00063
Si4 -0.03703 -0.03481 -0.01824
Si5 0.00050 0.00012 -0.00051
Si6 0.02364 -0.03679 -0.03889
Si7 0.00092 -0.00021 0.00059
Si8 -0.00049 0.00030 0.00093
Si9 0.00356 0.00405 0.00259
Si10 0.00015 0.00025 0.00075
Si11 -0.00060 0.00009 0.00071
Si12 -0.00092 0.00003 0.00176
Se1 0.00279 -0.00112 0.00070
Se2 -0.00072 0.00015 -0.00071
Se3 0.00058 -0.00100 -0.00071
Se4 -0.00184 0.00160 0.00104
Se5 0.00089 -0.00008 0.00099
Se6 -0.00008 0.00008 -0.00079
Se7 0.00048 -0.00005 -0.00019
Se8 -0.00026 -0.00101 0.00130
Se9 -0.00158 -0.00600 -0.00673
Se10 0.00093 -0.00079 -0.00089
Se11 -0.00091 -0.00013 0.00141
Se12 0.00019 -0.00092 0.00166
Se13 0.00010 -0.00071 0.00024
Se14 0.00023 -0.00079 -0.00096
Se15 -0.00068 -0.00031 0.00054
Se16 -0.00268 -0.00580 -0.00488
Se17 -0.00041 0.00040 -0.00126
Se18 0.01939 0.09558 0.07655
Se19 0.00064 0.00052 0.00092
Se20 -0.00021 0.00025 -0.00109
Se21 0.00072 -0.00045 -0.00111
Se22 0.00012 -0.00079 0.00047
Se23 0.00043 0.00045 0.00052
Se24 0.00616 -0.00711 -0.01094
Se25 0.00082 -0.00043 -0.00074
Se26 -0.00096 -0.00049 0.00011
Se27 -0.01047 -0.00693 -0.00524
Se28 0.00011 -0.00044 -0.00022
Se29 -0.00077 -0.00024 -0.00046
Se30 0.00004 0.00014 0.00050
Se31 -0.00007 -0.00011 -0.00152
Se32 0.00112 -0.00034 -0.00033
Se33 -0.00052 -0.00510 0.00203
Se34 0.00099 0.00038 0.00031
Se35 -0.00268 -0.00034 -0.00047
Se36 0.00049 0.00176 0.00064
Sn1 -0.00034 0.00041 0.00146
Sn2 0.00016 -0.00007 0.00078
Sn3 0.00031 0.00086 0.00094
Sn4 0.00076 0.00103 -0.00332
Sn5 0.00041 0.00014 -0.00054
Sn6 -0.00073 0.00326 0.00379
Sn7 0.00025 -0.00016 -0.00004
Sn8 0.00069 0.00051 -0.00024

Se18 moved by 0.00000 0.01500 0.00000
O1 0.00014 0.00113 0.00007
O2 -0.00144 -0.00127 0.00055
O3 -0.00025 0.00113 0.00043
O4 0.00150 -0.00083 0.00046
Si1 0.00299 -0.00062 0.00240
Si2 0.00033 0.00044 -0.00169
Si3 -0.00089 -0.00016 -0.00053
Si4 0.03841 0.03539 0.01910
Si5 0.00124 0.00001 -0.00187
Si6 -0.02222 0.03683 0.03693
Si7 0.00138 -0.00022 -0.00044
Si8 0.00006 0.00035 0.00120
Si9 -0.00418 -0.00357 -0.00324
Si10 -0.00008 0.00025 -0.00068
Si11 -0.00012 0.00033 -0.00040
Si12 -0.00088 0.00016 0.00080
Se1 -0.00250 0.00169 0.00201
Se2 -0.00099 0.00031 -0.00037
Se3 -0.00068 -0.00027 -0.00075
Se4 -0.00047 -0.00241 -0.00077
Se5 -0.00084 -0.00010 0.00179
Se6 -0.00011 0.00028 -0.00057
Se7 0.00037 0.00019 0.00068
Se8 -0.00091 0.00046 -0.00096
Se9 0.00046 0.00642 0.00593
Se10 0.00103 -0.00052 -0.00031
Se11 -0.00078 -0.00055 0.00155
Se12 0.00055 0.00106 -0.00018
Se13 -0.00074 0.00175 -0.00179
Se14 -0.00023 -0.00042 -0.00003
Se15 -0.00065 -0.00054 0.00123
Se16 0.00314 0.00595 0.00651
Se17 -0.00065 0.00052 -0.00076
Se18 -0.02083 -0.09613 -0.07637
Se19 0.00050 0.00049 0.00111
Se20 -0.00020 0.00016 -0.00064
Se21 0.00056 -0.00038 -0.00072
Se22 0.00022 -0.00053 0.00067
Se23 0.00031 0.00056 0.00108
Se24 -0.00686 0.00717 0.00956
Se25 0.00080 -0.00029 -0.00224
Se26 -0.00097 -0.00073 0.00076
Se27 0.01167 0.00708 0.00634
Se28 0.00087 -0.00004 -0.00022
Se29 -0.00062 0.00026 0.00005
Se30 0.00016 0.00024 0.00096
Se31 -0.00001 -0.00004 -0.00127
Se32 0.00116 -0.00023 0.00001
Se33 0.00051 0.00399 -0.00050
Se34 0.00096 0.00019 0.00058
Se35 0.00248 0.00085 -0.00218
Se36 -0.00131 -0.00256 -0.00012
Sn1 -0.00076 0.00065 0.00031
Sn2 -0.00031 -0.00025 -0.00041
Sn3 -0.00051 -0.00035 -0.00069
Sn4 -0.00125 -0.00089 0.00391
Sn5 0.00015 -0.00006 -0.00020
Sn6 0.00090 -0.00284 -0.00418
Sn7 -0.00005 -0.00008 -0.00048
Sn8 0.00045 0.00060 -0.00141

Se18 moved by -0.01339 0.00675 0.00000
O1 0.00022 0.00113 -0.00012
O2 -0.00147 -0.00111 0.00030
O3 -0.00007 0.00110 0.00022
O4 0.00148 -0.00102 0.00015
Si1 0.00489 -0.00056 0.00173
Si2 0.00043 0.00027 -0.00128
Si3 -0.00113 -0.00024 -0.00002
Si4 -0.07065 -0.02427 -0.02228
Si5 0.00147 -0.00019 -0.00171
Si6 -0.05342 0.04224 0.05962
Si7 0.00093 -0.00023 0.00013
Si8 0.00135 0.00113 0.00052
Si9 0.00064 -0.00182 0.00268
Si10 -0.00014 0.00032 -0.00023
Si11 -0.00243 -0.00173 0.00281
Si12 -0.00081 0.00031 0.00099
Se1 -0.00367 0.00204 0.00266
Se2 -0.00110 0.00036 -0.00056
Se3 -0.00074 -0.00029 -0.00074
Se4 -0.00039 -0.00073 0.00271
Se5 -0.00092 -0.00042 0.00181
Se6 -0.00003 0.00014 -0.00067
Se7 0.00022 0.00007 0.00025
Se8 -0.00177 -0.00020 0.00033
Se9 0.00147 0.00839 0.00722
Se10 0.00080 -0.00063 -0.00060
Se11 -0.00069 -0.00035 0.00130
Se12 0.00071 0.00143 -0.00060
Se13 -0.00144 0.00160 -0.00173
Se14 -0.00050 -0.00010 0.00045
Se15 -0.00063 -0.00043 0.00093
Se16 -0.00187 -0.00660 -0.00462
Se17 -0.00061 0.00047 -0.00102
Se18 0.14376 -0.02552 -0.04382
Se19 0.00055 0.00065 0.00085
Se20 -0.00025 0.00088 -0.00102
Se21 0.00089 -0.00039 -0.00096
Se22 0.00011 -0.00066 0.00088
Se23 0.00013 0.00052 0.00088
Se24 -0.00677 0.00885 0.01065
Se25 0.00051 -0.00065 -0.00162
Se26 -0.00091 -0.00054 0.00042
Se27 -0.00261 -0.00324 -0.00170
Se28 0.00013 -0.00036 -0.00062
Se29 -0.00173 -0.00004 -0.00077
Se30 0.00032 0.00035 0.00088
Se31 -0.00011 0.00002 -0.00140
Se32 0.00146 -0.00029 -0.00060
Se33 -0.00138 0.00082 0.00063
Se34 0.00096 0.00022 0.00045
Se35 -0.00196 0.00032 -0.00113
Se36 -0.00570 -0.00216 -0.00581
Sn1 0.00024 0.00027 0.00103
Sn2 -0.00024 -0.00012 0.00027
Sn3 0.00014 -0.00042 -0.00029
Sn4 0.00239 0.00121 -0.00115
Sn5 0.00064 -0.00004 -0.00032
Sn6 0.00008 -0.00036 -0.00528
Sn7 -0.00146 0.00003 -0.00015
Sn8 0.00069 0.00057 -0.00090

Se18 moved by 0.01339 -0.00675 0.00000
O1 0.00016 0.00110 -0.00025
O2 -0.00146 -0.00096 -0.00023
O3 -0.00031 0.00119 0.00014
O4 0.00144 -0.00109 -0.00035
Si1 -0.00414 0.00110 -0.00102
Si2 -0.00006 0.00018 -0.00092
Si3 -0.00117 -0.00007 0.00012
Si4 0.07123 0.02594 0.02284
Si5 0.00026 0.00032 -0.00066
Si6 0.05461 -0.04291 -0.06256
Si7 0.00137 -0.00021 0.00003
Si8 -0.00173 -0.00049 0.00159
Si9 -0.00127 0.00231 -0.00328
Si10 0.00020 0.00017 0.00031
Si11 0.00171 0.00216 -0.00251
Si12 -0.00100 -0.00012 0.00158
Se1 0.00394 -0.00147 0.00006
Se2 -0.00061 0.00010 -0.00052
Se3 0.00064 -0.00099 -0.00073
Se4 -0.00191 -0.00010 -0.00247
Se5 0.00096 0.00024 0.00099
Se6 -0.00016 0.00022 -0.00069
Se7 0.00062 0.00006 0.00024
Se8 0.00059 -0.00037 0.00002
Se9 -0.00258 -0.00810 -0.00812
Se10 0.00116 -0.00068 -0.00061
Se11 -0.00100 -0.00034 0.00166
Se12 0.00002 -0.00128 0.00208
Se13 0.00077 -0.00055 0.00018
Se14 0.00051 -0.00111 -0.00145
Se15 -0.00070 -0.00042 0.00083
Se16 0.00242 0.00682 0.00638
Se17 -0.00045 0.00045 -0.00099
Se18 -0.14418 0.02484 0.04526
Se19 0.00059 0.00036 0.00117
Se20 -0.00016 -0.00047 -0.00071
Se21 0.00039 -0.00044 -0.00087
Se22 0.00022 -0.00066 0.00026
Se23 0.00062 0.00048 0.00072
Se24 0.00614 -0.00897 -0.01214
Se25 0.00111 -0.00006 -0.00135
Se26 -0.00102 -0.00068 0.00044
Se27 0.00363 0.00336 0.00274
Se28 0.00086 -0.00012 0.00018
Se29 0.00031 0.00006 0.00036
Se30 -0.00012 0.00004 0.00058
Se31 0.00003 -0.00018 -0.00139
Se32 0.00082 -0.00028 0.00028
Se33 0.00138 -0.00198 0.00092
Se34 0.00100 0.00035 0.00044
Se35 0.00172 0.00019 -0.00154
Se36 0.00497 0.00139 0.00644
Sn1 -0.00133 0.00079 0.00074
Sn2 0.00010 -0.00020 0.00010
Sn3 -0.00032 0.00093 0.00055
Sn4 -0.00287 -0.00101 0.00174
Sn5 -0.00010 0.00011 -0.00038
Sn6 0.00006 0.00076 0.00490
Sn7 0.00165 -0.00026 -0.00035
Sn8 0.00045 0.00054 -0.00075

Se18 moved by 0.00008 0.00000 -0.01500
O1 0.00026 0.00092 -0.00086
O2 -0.00150 -0.00046 -0.00099
O3 0.00002 0.00106 -0.00057
O4 0.00142 -0.00172 -0.00169
Si1 -0.00224 0.00301 -0.00277
Si2 0.00020 0.00077 -0.00073
Si3 -0.00190 0.00045 0.00154
Si4 -0.02704 -0.01863 -0.02841
Si5 0.00066 -0.00061 -0.00060
Si6 0.04345 -0.04270 -0.07585
Si7 0.00034 -0.00031 0.00175
Si8 0.00065 -0.00011 0.00058
Si9 0.00130 0.00083 -0.00176
Si10 0.00027 0.00053 0.00193
Si11 -0.00153 -0.00148 0.00370
Si12 -0.00172 -0.00015 0.00315
Se1 0.00272 -0.00075 0.00085
Se2 -0.00083 0.00036 -0.00087
Se3 0.00103 -0.00123 -0.00058
Se4 0.00248 -0.00121 -0.01123
Se5 0.00021 -0.00023 0.00150
Se6 -0.00015 0.00028 -0.00123
Se7 0.00027 -0.00025 -0.00039
Se8 0.00000 -0.00157 0.00188
Se9 -0.00230 -0.01040 -0.00856
Se10 0.00121 -0.00131 -0.00134
Se11 -0.00107 -0.00028 0.00161
Se12 0.00124 0.00217 -0.00268
Se13 -0.00308 0.00309 -0.00273
Se14 -0.00007 -0.00051 -0.00026
Se15 -0.00063 -0.00019 -0.00008
Se16 -0.00259 -0.00593 -0.00309
Se17 -0.00026 0.00036 -0.00154
Se18 -0.01370 0.07728 0.13565
Se19 0.00082 0.00062 0.00050
Se20 -0.00027 0.00111 -0.00125
Se21 0.00030 -0.00065 -0.00185
Se22 0.00048 -0.00014 -0.00104
Se23 0.00015 0.00032 0.00043
Se24 0.00243 -0.00361 -0.00318
Se25 0.00052 -0.00021 -0.00067
Se26 -0.00093 -0.00014 -0.00037
Se27 0.00155 0.00090 0.00265
Se28 0.00080 0.00047 0.00063
Se29 -0.00139 0.00021 -0.00093
Se30 0.00006 0.00088 0.00032
Se31 0.00019 -0.00032 -0.00170
Se32 0.00108 -0.00049 -0.00110
Se33 0.00007 -0.00114 0.00100
Se34 0.00113 0.00059 0.00006
Se35 -0.00064 0.00022 -0.00037
Se36 -0.00698 -0.00076 -0.00445
Sn1 -0.00023 0.00049 0.00204
Sn2 0.00072 -0.00023 0.00160
Sn3 -0.00132 0.00099 0.00189
Sn4 -0.00033 0.00231 -0.00306
Sn5 -0.00001 -0.00183 -0.00065
Sn6 -0.00051 0.00160 0.00072
Sn7 0.00431 -0.00250 0.00287
Sn8 0.00090 0.00027 0.00058

Se18 moved by -0.00008 0.00000 0.01500
O1 0.00012 0.00131 0.00049
O2 -0.00142 -0.00163 0.00107
O3 -0.00041 0.00123 0.00092
O4 0.00150 -0.00039 0.00150
Si1 0.00293 -0.00250 0.00349
Si2 0.00017 -0.00032 -0.00146
Si3 -0.00040 -0.00076 -0.00143
Si4 0.02815 0.01970 0.02852
Si5 0.00108 0.00073 -0.00179
Si6 -0.04032 0.03989 0.07193
Si7 0.00195 -0.00012 -0.00159
Si8 -0.00103 0.00076 0.00155
Si9 -0.00195 -0.00031 0.00117
Si10 -0.00021 -0.00004 -0.00187
Si11 0.00080 0.00191 -0.00341
Si12 -0.00007 0.00035 -0.00060
Se1 -0.00240 0.00130 0.00183
Se2 -0.00087 0.00011 -0.00021
Se3 -0.00113 -0.00003 -0.00089
Se4 -0.00463 0.00034 0.01122
Se5 -0.00017 0.00005 0.00130
Se6 -0.00004 0.00007 -0.00013
Se7 0.00057 0.00038 0.00087
Se8 -0.00117 0.00100 -0.00153
Se9 0.00119 0.01087 0.00781
Se10 0.00076 -0.00001 0.00013
Se11 -0.00063 -0.00040 0.00136
Se12 -0.00052 -0.00209 0.00421
Se13 0.00236 -0.00199 0.00116
Se14 0.00007 -0.00069 -0.00072
Se15 -0.00070 -0.00066 0.00184
Se16 0.00303 0.00608 0.00465
Se17 -0.00080 0.00056 -0.00047
Se18 0.01090 -0.07546 -0.13259
Se19 0.00032 0.00039 0.00152
Se20 -0.00014 -0.00070 -0.00048
Se21 0.00098 -0.00017 0.00002
Se22 -0.00015 -0.00119 0.00220
Se23 0.00059 0.00068 0.00117
Se24 -0.00322 0.00374 0.00193
Se25 0.00111 -0.00049 -0.00231
Se26 -0.00100 -0.00108 0.00124
Se27 -0.00055 -0.00085 -0.00161
Se28 0.00018 -0.00096 -0.00108
Se29 -0.00002 -0.00019 0.00052
Se30 0.00014 -0.00049 0.00115
Se31 -0.00027 0.00017 -0.00109
Se32 0.00121 -0.00008 0.00079
Se33 -0.00012 0.00002 0.00055
Se34 0.00082 -0.00002 0.00083
Se35 0.00048 0.00032 -0.00231
Se36 0.00629 -0.00002 0.00499
Sn1 -0.00087 0.00058 -0.00028
Sn2 -0.00087 -0.00009 -0.00122
Sn3 0.00115 -0.00049 -0.00164
Sn4 -0.00016 -0.00214 0.00363
Sn5 0.00057 0.00194 -0.00008
Sn6 0.00063 -0.00117 -0.00114
Sn7 -0.00405 0.00221 -0.00335
Sn8 0.00025 0.00083 -0.00224

Sn1 moved by 0.00000 -0.01500 0.00000
O1 0.00344 0.00647 -0.00083
O2 -0.00508 0.00476 -0.00523
O3 0.00456 0.00185 0.00011
O4 0.00227 -0.00183 -0.00198
Si1 0.00038 0.00031 0.00021
Si2 0.00169 -0.00036 -0.00157
Si3 -0.00027 -0.01500 -0.01107
Si4 0.00027 0.00041 -0.00045
Si5 0.02052 -0.01070 0.00454
Si6 0.00149 -0.00008 -0.00152
Si7 -0.00790 -0.00711 0.00259
Si8 -0.00207 -0.01037 0.01142
Si9 -0.00046 0.00078 -0.00099
Si10 -0.00263 -0.00448 0.00526
Si11 -0.00049 0.00012 -0.00029
Si12 -0.00130 0.00082 0.00257
Se1 0.00019 0.00026 0.00137
Se2 0.02120 -0.04719 -0.04366
Se3 0.00009 -0.00069 -0.00070
Se4 -0.00085 0.00009 0.00204
Se5 0.00255 0.00060 0.00035
Se6 0.00107 0.00015 -0.00099
Se7 0.00028 0.00063 0.00145
Se8 -0.00069 -0.00041 0.00031
Se9 -0.00065 0.00005 -0.00038
Se10 -0.04710 -0.03104 -0.01192
Se11 -0.00116 -0.00028 0.00160
Se12 0.00067 0.00007 0.00062
Se13 -0.00170 0.00310 -0.00022
Se14 -0.00231 0.00403 0.00210
Se15 -0.00186 -0.00096 0.00437
Se16 -0.00129 0.00036 0.00138
Se17 -0.00299 0.00150 0.00157
Se18 0.00006 -0.00042 -0.00032
Se19 -0.01281 -0.00974 0.02345
Se20 -0.00034 0.00023 -0.00074
Se21 -0.00085 0.00026 0.00000
Se22 0.00030 -0.00102 0.00070
Se23 0.00033 0.00050 0.00104
Se24 -0.00003 0.00026 -0.00046
Se25 0.00149 -0.00044 -0.00421
Se26 -0.00217 -0.00044 -0.00096
Se27 0.00055 -0.00013 0.00050
Se28 0.00046 -0.00013 0.00027
Se29 0.03363 -0.02043 0.01942
Se30 -0.00356 -0.00076 0.00075
Se31 -0.00026 -0.00050 -0.00168
Se32 0.00147 -0.00036 0.00015
Se33 0.00033 -0.00009 0.00103
Se34 0.00024 0.00010 0.00036
Se35 -0.00014 0.00013 -0.00143
Se36 -0.00039 -0.00044 0.00055
Sn1 0.00374 0.13977 0.00838
Sn2 -0.00161 0.00171 -0.00080
Sn3 -0.00067 0.00109 0.00005
Sn4 0.00074 0.00100 0.00078
Sn5 0.00035 -0.00006 -0.00078
Sn6 -0.00309 -0.00400 -0.00033
Sn7 -0.00051 -0.00245 -0.00445
Sn8 0.00288 0.00050 -0.00334

Sn1 moved by 0.00000 0.01500 0.00000
O1 -0.00306 -0.00432 0.00042
O2 0.00217 -0.00686 0.00530
O3 -0.00494 0.00043 0.00026
O4 0.00064 -0.00029 0.00179
Si1 0.00032 0.00020 0.00050
Si2 -0.00131 0.00079 -0.00064
Si3 -0.00224 0.01469 0.01114
Si4 -0.00023 -0.00009 0.00030
Si5 -0.01878 0.01092 -0.00678
Si6 -0.00075 0.00046 0.00123
Si7 0.01021 0.00660 -0.00255
Si8 0.00181 0.01102 -0.00928
Si9 -0.00020 -0.00030 0.00037
Si10 0.00270 0.00502 -0.00520
Si11 -0.00024 0.00029 0.00057
Si12 -0.00049 -0.00062 -0.00001
Se1 0.00015 0.00027 0.00133
Se2 -0.02442 0.04915 0.04441
Se3 -0.00019 -0.00058 -0.00077
Se4 -0.00144 -0.00092 -0.00182
Se5 -0.00249 -0.00079 0.00245
Se6 -0.00125 0.00020 -0.00035
Se7 0.00055 -0.00049 -0.00095
Se8 -0.00049 -0.00016 0.00003
Se9 -0.00049 0.00022 -0.00058
Se10 0.04746 0.02926 0.01015
Se11 -0.00054 -0.00040 0.00137
Se12 0.00006 0.00008 0.00085
Se13 0.00105 -0.00212 -0.00128
Se14 0.00223 -0.00520 -0.00307
Se15 0.00054 0.00010 -0.00261
Se16 0.00179 -0.00007 0.00039
Se17 0.00191 -0.00056 -0.00354
Se18 0.00076 -0.00018 -0.00022
Se19 0.01402 0.01048 -0.02146
Se20 -0.00007 0.00018 -0.00099
Se21 0.00213 -0.00111 -0.00185
Se22 0.00003 -0.00031 0.00045
Se23 0.00042 0.00050 0.00057
Se24 -0.00078 -0.00012 -0.00083
Se25 0.00013 -0.00026 0.00123
Se26 0.00026 -0.00074 0.00184
Se27 0.00049 0.00023 0.00059
Se28 0.00053 -0.00036 -0.00072
Se29 -0.03426 0.02042 -0.01919
Se30 0.00378 0.00113 0.00069
Se31 0.00018 0.00034 -0.00109
Se32 0.00081 -0.00021 -0.00046
Se33 -0.00036 -0.00102 0.00051
Se34 0.00171 0.00047 0.00053
Se35 -0.00005 0.00040 -0.00125
Se36 -0.00041 -0.00035 -0.00001
Sn1 -0.00249 -0.13936 -0.00854
Sn2 0.00146 -0.00202 0.00117
Sn3 0.00049 -0.00057 0.00019
Sn4 -0.00123 -0.00082 -0.00019
Sn5 0.00021 0.00015 0.00005
Sn6 0.00318 0.00435 -0.00009
Sn7 0.00073 0.00227 0.00403
Sn8 -0.00169 0.00058 0.00164

Sn1 moved by -0.01339 0.00675 0.00000
O1 0.00291 0.00773 0.00413
O2 0.00386 -0.00464 0.00340
O3 0.00557 -0.00037 -0.00091
O4 0.00341 -0.00047 0.00097
Si1 0.00066 0.00031 -0.00024
Si2 0.00031 0.00070 -0.00059
Si3 0.01270 -0.00726 -0.01068
Si4 -0.00072 -0.00013 -0.00022
Si5 -0.02283 0.00982 -0.00211
Si6 -0.00155 -0.00029 0.00078
Si7 -0.01078 -0.00380 0.00083
Si8 0.01463 0.01492 -0.01537
Si9 -0.00046 -0.00095 0.00038
Si10 -0.00800 0.00057 -0.00005
Si11 -0.00004 0.00021 -0.00050
Si12 -0.00236 0.00075 0.00020
Se1 -0.00008 0.00021 0.00151
Se2 -0.02497 0.04314 0.03655
Se3 0.00004 -0.00062 -0.00055
Se4 -0.00033 -0.00026 -0.00086
Se5 -0.00294 -0.00378 0.00357
Se6 -0.00004 0.00043 -0.00103
Se7 0.00042 0.00063 -0.00070
Se8 -0.00064 -0.00039 0.00078
Se9 -0.00046 0.00020 -0.00026
Se10 -0.05735 -0.02434 -0.00788
Se11 -0.00090 -0.00051 0.00163
Se12 0.00058 0.00008 0.00089
Se13 0.00189 -0.00438 0.00140
Se14 0.00054 -0.00312 -0.00308
Se15 -0.00275 -0.00019 0.00399
Se16 0.00158 0.00019 0.00031
Se17 -0.00255 0.00153 0.00016
Se18 0.00145 -0.00006 0.00004
Se19 -0.01970 -0.00582 0.02700
Se20 -0.00044 0.00019 -0.00072
Se21 0.00383 0.00105 0.00000
Se22 0.00082 -0.00104 0.00122
Se23 0.00001 0.00020 0.00101
Se24 -0.00037 -0.00036 -0.00093
Se25 -0.00137 -0.00028 0.00328
Se26 0.00016 0.00116 -0.00027
Se27 0.00051 0.00037 0.00083
Se28 0.00045 -0.00011 -0.00037
Se29 -0.08103 0.03364 -0.03508
Se30 0.00680 0.00230 0.00054
Se31 0.00012 -0.00060 -0.00063
Se32 0.00095 -0.00005 0.00052
Se33 0.00029 -0.00045 -0.00047
Se34 0.00155 0.00033 0.00071
Se35 -0.00036 0.00078 -0.00117
Se36 -0.00023 -0.00049 0.00044
Sn1 0.18380 -0.05921 -0.01111
Sn2 0.00023 -0.00003 -0.00183
Sn3 -0.00094 0.00074 -0.00015
Sn4 -0.00115 -0.00119 -0.00183
Sn5 0.00064 0.00012 -0.00075
Sn6 0.00056 0.00481 0.00087
Sn7 -0.00591 -0.00043 0.00352
Sn8 0.00000 -0.00148 -0.00111

Sn1 moved by 0.01339 -0.00675 0.00000
O1 -0.00251 -0.00550 -0.00451
O2 -0.00677 0.00256 -0.00334
O3 -0.00595 0.00263 0.00127
O4 -0.00050 -0.00164 -0.00116
Si1 0.00005 0.00020 0.00094
Si2 0.00006 -0.00026 -0.00162
Si3 -0.01502 0.00701 0.01075
Si4 0.00075 0.00045 0.00007
Si5 0.02453 -0.00956 -0.00007
Si6 0.00230 0.00068 -0.00108
Si7 0.01307 0.00339 -0.00075
Si8 -0.01500 -0.01438 0.01758
Si9 -0.00020 0.00143 -0.00100
Si10 0.00806 -0.00005 0.00012
Si11 -0.00069 0.00021 0.00078
Si12 0.00055 -0.00055 0.00235
Se1 0.00042 0.00032 0.00119
Se2 0.02228 -0.04060 -0.03575
Se3 -0.00014 -0.00065 -0.00091
Se4 -0.00196 -0.00057 0.00109
Se5 0.00301 0.00363 -0.00082
Se6 -0.00015 -0.00008 -0.00032
Se7 0.00042 -0.00050 0.00119
Se8 -0.00054 -0.00019 -0.00044
Se9 -0.00068 0.00008 -0.00071
Se10 0.05865 0.02201 0.00641
Se11 -0.00080 -0.00017 0.00133
Se12 0.00015 0.00007 0.00059
Se13 -0.00256 0.00538 -0.00290
Se14 -0.00064 0.00197 0.00212
Se15 0.00143 -0.00066 -0.00222
Se16 -0.00109 0.00009 0.00146
Se17 0.00149 -0.00060 -0.00214
Se18 -0.00062 -0.00054 -0.00058
Se19 0.02083 0.00715 -0.02529
Se20 0.00003 0.00022 -0.00101
Se21 -0.00259 -0.00189 -0.00183
Se22 -0.00048 -0.00029 -0.00007
Se23 0.00074 0.00081 0.00059
Se24 -0.00044 0.00050 -0.00036
Se25 0.00301 -0.00041 -0.00631
Se26 -0.00207 -0.00234 0.00113
Se27 0.00054 -0.00028 0.00026
Se28 0.00054 -0.00037 -0.00007
Se29 0.08308 -0.03577 0.03765
Se30 -0.00658 -0.00192 0.00090
Se31 -0.00021 0.00044 -0.00214
Se32 0.00133 -0.00052 -0.00083
Se33 -0.00032 -0.00067 0.00201
Se34 0.00041 0.00024 0.00018
Se35 0.00017 -0.00025 -0.00151
Se36 -0.00057 -0.00031 0.00010
Sn1 -0.18663 0.06092 0.00847
Sn2 -0.00038 -0.00030 0.00219
Sn3 0.00076 -0.00022 0.00039
Sn4 0.00068 0.00138 0.00244
Sn5 -0.00009 -0.00002 0.00002
Sn6 -0.00046 -0.00446 -0.00130
Sn7 0.00610 0.00018 -0.00399
Sn8 0.00117 0.00257 -0.00056

Sn1 moved by 0.00008 0.00000 -0.01500
O1 -0.00004 0.00176 0.00037
O2 -0.00590 0.00646 -0.00941
O3 -0.00809 0.00381 -0.00293
O4 -0.00004 -0.00064 -0.00133
Si1 0.00151 0.00024 -0.00181
Si2 0.00115 0.00007 -0.00353
Si3 -0.00448 -0.00607 -0.00550
Si4 -0.00091 0.00027 -0.00218
Si5 0.01797 -0.00433 0.01198
Si6 -0.00017 -0.00121 -0.00130
Si7 0.01678 0.01310 0.01957
Si8 0.00057 0.00974 -0.01275
Si9 0.00113 0.00014 -0.00257
Si10 0.00575 -0.00798 0.00389
Si11 0.00061 0.00041 -0.00193
Si12 -0.00098 0.00202 0.00047
Se1 -0.00016 0.00028 0.00233
Se2 0.01420 -0.04013 -0.05225
Se3 -0.00012 -0.00010 0.00077
Se4 -0.00107 -0.00012 -0.00028
Se5 0.00015 -0.00061 0.00377
Se6 -0.00060 -0.00095 0.00000
Se7 0.00068 0.00013 0.00173
Se8 -0.00037 -0.00077 0.00145
Se9 -0.00075 0.00027 0.00042
Se10 -0.01496 -0.01265 -0.01255
Se11 -0.00088 -0.00086 0.00302
Se12 0.00010 0.00004 0.00164
Se13 0.00015 -0.00165 -0.00044
Se14 -0.00423 0.00117 0.00250
Se15 -0.00014 -0.00020 0.00258
Se16 0.00045 0.00038 0.00138
Se17 -0.00061 0.00106 0.00005
Se18 0.00086 0.00028 0.00089
Se19 0.03677 0.01728 -0.08569
Se20 -0.00050 0.00027 -0.00030
Se21 -0.00131 -0.00495 -0.00398
Se22 0.00034 -0.00116 0.00170
Se23 0.00032 0.00043 0.00135
Se24 -0.00064 0.00054 -0.00011
Se25 0.00119 -0.00030 0.00231
Se26 -0.00382 -0.00585 0.00044
Se27 0.00021 -0.00009 0.00145
Se28 0.00037 0.00034 0.00124
Se29 -0.03694 0.01950 -0.02554
Se30 -0.00172 -0.00168 -0.00082
Se31 0.00026 0.00000 -0.00210
Se32 0.00123 0.00017 0.00128
Se33 -0.00009 -0.00090 0.00202
Se34 0.00138 -0.00024 0.00095
Se35 -0.00032 0.00044 -0.00041
Se36 -0.00018 -0.00098 0.00168
Sn1 -0.00990 0.00788 0.17391
Sn2 -0.00123 0.00027 -0.00320
Sn3 -0.00060 -0.00001 -0.00225
Sn4 -0.00233 -0.00050 -0.00294
Sn5 -0.00023 -0.00016 -0.00279
Sn6 -0.00078 -0.00149 -0.00516
Sn7 0.00197 0.00479 0.00081
Sn8 -0.00100 0.00305 -0.00188

Sn1 moved by -0.00008 0.00000 0.01500
O1 0.00039 0.00041 -0.00078
O2 0.00300 -0.00857 0.00952
O3 0.00764 -0.00154 0.00328
O4 0.00296 -0.00147 0.00115
Si1 -0.00080 0.00027 0.00252
Si2 -0.00076 0.00037 0.00133
Si3 0.00208 0.00573 0.00569
Si4 0.00093 0.00004 0.00203
Si5 -0.01633 0.00446 -0.01433
Si6 0.00092 0.00160 0.00101
Si7 -0.01442 -0.01348 -0.01939
Si8 -0.00080 -0.00916 0.01487
Si9 -0.00178 0.00034 0.00195
Si10 -0.00564 0.00849 -0.00387
Si11 -0.00135 0.00000 0.00221
Si12 -0.00083 -0.00180 0.00207
Se1 0.00050 0.00025 0.00036
Se2 -0.01684 0.04220 0.05187
Se3 0.00003 -0.00117 -0.00224
Se4 -0.00121 -0.00072 0.00052
Se5 -0.00012 0.00044 -0.00099
Se6 0.00041 0.00128 -0.00134
Se7 0.00016 0.00000 -0.00124
Se8 -0.00081 0.00020 -0.00111
Se9 -0.00040 0.00000 -0.00138
Se10 0.01706 0.01142 0.01161
Se11 -0.00083 0.00017 -0.00005
Se12 0.00063 0.00011 -0.00017
Se13 -0.00081 0.00263 -0.00105
Se14 0.00419 -0.00236 -0.00349
Se15 -0.00116 -0.00064 -0.00083
Se16 0.00006 -0.00010 0.00039
Se17 -0.00044 -0.00012 -0.00206
Se18 -0.00003 -0.00087 -0.00143
Se19 -0.03301 -0.01492 0.08480
Se20 0.00009 0.00014 -0.00143
Se21 0.00254 0.00407 0.00211
Se22 0.00000 -0.00017 -0.00055
Se23 0.00042 0.00058 0.00025
Se24 -0.00017 -0.00040 -0.00117
Se25 0.00041 -0.00039 -0.00529
Se26 0.00191 0.00464 0.00044
Se27 0.00084 0.00019 -0.00036
Se28 0.00061 -0.00082 -0.00168
Se29 0.03663 -0.02023 0.02545
Se30 0.00194 0.00207 0.00227
Se31 -0.00034 -0.00017 -0.00069
Se32 0.00105 -0.00074 -0.00159
Se33 0.00006 -0.00021 -0.00048
Se34 0.00058 0.00082 -0.00006
Se35 0.00013 0.00008 -0.00226
Se36 -0.00061 0.00019 -0.00114
Sn1 0.00591 -0.00896 -0.17057
Sn2 0.00107 -0.00058 0.00354
Sn3 0.00041 0.00055 0.00249
Sn4 0.00186 0.00068 0.00355
Sn5 0.00078 0.00026 0.00206
Sn6 0.00091 0.00187 0.00474
Sn7 -0.00178 -0.00501 -0.00128
Sn8 0.00214 -0.00196 0.00023

Sn2 moved by 0.00000 -0.01500 0.00000
O1 0.00537 0.00664 -0.00395
O2 -0.00116 0.00037 0.00074
O3 0.00045 0.00167 0.00055
O4 0.00147 0.00405 0.00262
Si1 -0.00044 0.00081 0.00204
Si2 -0.01028 -0.01069 -0.00191
Si3 -0.00779 -0.01125 0.01838
Si4 -0.00093 0.00018 -0.00038
Si5 0.00038 -0.00011 -0.00280
Si6 0.00046 0.00007 -0.00024
Si7 0.00200 -0.00077 -0.00102
Si8 0.00005 0.00006 0.00130
Si9 0.00070 0.00022 -0.00049
Si10 -0.00390 -0.00575 -0.00093
Si11 -0.00039 -0.00810 -0.01027
Si12 0.01133 -0.01283 0.00364
Se1 -0.00057 0.00011 0.00144
Se2 -0.00067 -0.00023 -0.00049
Se3 0.00005 -0.00065 -0.00249
Se4 -0.00134 -0.00046 0.00026
Se5 0.00001 -0.00009 0.00156
Se6 0.01311 -0.03045 -0.04775
Se7 0.00141 0.00108 0.00272
Se8 -0.00028 -0.00054 0.00015
Se9 0.00062 -0.00004 -0.00086
Se10 0.00148 -0.00253 -0.00477
Se11 -0.00127 0.00211 0.00019
Se12 0.00151 0.00237 -0.00032
Se13 -0.00077 0.00046 -0.00035
Se14 0.00021 -0.00054 -0.00027
Se15 0.04388 -0.04608 0.02342
Se16 0.00036 0.00006 0.00088
Se17 -0.00292 0.00498 -0.00273
Se18 0.00051 -0.00021 -0.00034
Se19 -0.00031 0.00096 0.00125
Se20 -0.00186 0.00018 -0.00068
Se21 0.00016 -0.00056 -0.00118
Se22 -0.00224 -0.00030 -0.00198
Se23 -0.01667 -0.02098 0.03524
Se24 -0.00047 0.00006 -0.00054
Se25 0.00089 -0.00032 -0.00153
Se26 -0.00091 -0.00048 0.00230
Se27 0.00049 0.00003 0.00099
Se28 -0.00001 0.00043 0.00063
Se29 -0.00091 -0.00006 -0.00036
Se30 0.00013 -0.00131 0.00122
Se31 0.00186 0.00028 -0.00126
Se32 -0.03466 -0.01984 -0.01874
Se33 -0.00014 -0.00055 0.00074
Se34 -0.00320 0.00007 -0.00033
Se35 -0.00020 -0.00011 -0.00121
Se36 -0.00054 -0.00044 0.00262
Sn1 0.00055 0.00240 0.00131
Sn2 -0.00120 0.14964 0.00848
Sn3 0.00137 -0.00124 0.00401
Sn4 -0.00062 0.00049 0.00043
Sn5 0.00327 -0.00223 -0.00224
Sn6 -0.00008 0.00019 -0.00024
Sn7 0.00054 0.00153 -0.00076
Sn8 0.00210 -0.00178 -0.00569

Sn2 moved by 0.00000 0.01500 0.00000
O1 -0.00499 -0.00439 0.00355
O2 -0.00177 -0.00244 -0.00064
O3 -0.00083 0.00062 -0.00019
O4 0.00142 -0.00607 -0.00283
Si1 0.00114 -0.00030 -0.00134
Si2 0.01065 0.01114 -0.00042
Si3 0.00562 0.01085 -0.01825
Si4 0.00095 0.00013 0.00024
Si5 0.00136 0.00024 0.00039
Si6 0.00029 0.00031 -0.00006
Si7 0.00030 0.00034 0.00119
Si8 -0.00044 0.00058 0.00083
Si9 -0.00135 0.00025 -0.00013
Si10 0.00394 0.00621 0.00099
Si11 -0.00045 0.00854 0.01053
Si12 -0.01316 0.01302 -0.00089
Se1 0.00091 0.00042 0.00126
Se2 -0.00103 0.00069 -0.00058
Se3 -0.00016 -0.00062 0.00104
Se4 -0.00095 -0.00037 -0.00001
Se5 0.00004 -0.00010 0.00124
Se6 -0.01400 0.03131 0.04802
Se7 -0.00057 -0.00095 -0.00224
Se8 -0.00089 -0.00004 0.00020
Se9 -0.00176 0.00031 -0.00009
Se10 0.00049 0.00123 0.00354
Se11 -0.00039 -0.00274 0.00277
Se12 -0.00078 -0.00227 0.00177
Se13 0.00011 0.00058 -0.00118
Se14 -0.00020 -0.00066 -0.00071
Se15 -0.04340 0.04380 -0.02021
Se16 0.00016 0.00022 0.00090
Se17 0.00187 -0.00410 0.00078
Se18 0.00032 -0.00039 -0.00019
Se19 0.00143 0.00004 0.00076
Se20 0.00143 0.00023 -0.00104
Se21 0.00112 -0.00028 -0.00065
Se22 0.00261 -0.00104 0.00315
Se23 0.01806 0.02207 -0.03450
Se24 -0.00034 0.00007 -0.00075
Se25 0.00074 -0.00038 -0.00144
Se26 -0.00100 -0.00073 -0.00145
Se27 0.00055 0.00006 0.00010
Se28 0.00098 -0.00091 -0.00106
Se29 -0.00050 0.00007 -0.00005
Se30 0.00008 0.00169 0.00023
Se31 -0.00193 -0.00044 -0.00152
Se32 0.03629 0.01938 0.01795
Se33 0.00010 -0.00056 0.00080
Se34 0.00515 0.00051 0.00120
Se35 0.00001 0.00064 -0.00146
Se36 -0.00025 -0.00035 -0.00208
Sn1 -0.00164 -0.00133 0.00045
Sn2 -0.00009 -0.14926 -0.00988
Sn3 -0.00159 0.00179 -0.00381
Sn4 0.00014 -0.00031 0.00016
Sn5 -0.00266 0.00228 0.00149
Sn6 0.00021 0.00023 -0.00018
Sn7 -0.00034 -0.00177 0.00026
Sn8 -0.00097 0.00293 0.00409

Sn2 moved by -0.01339 0.00675 0.00000
O1 -0.00756 -0.00544 0.00401
O2 -0.00139 -0.00299 -0.00108
O3 -0.00059 0.00068 -0.00010
O4 0.00302 -0.00516 -0.00285
Si1 -0.00048 0.00032 -0.00003
Si2 -0.00906 -0.00246 -0.00040
Si3 0.01322 0.00797 -0.02370
Si4 -0.00034 0.00072 -0.00165
Si5 0.00121 -0.00039 0.00065
Si6 0.00074 0.00021 -0.00094
Si7 -0.00028 -0.00155 0.00143
Si8 -0.00012 0.00047 0.00019
Si9 -0.00076 0.00120 0.00020
Si10 0.00343 0.00756 0.00084
Si11 0.01451 -0.00510 -0.01028
Si12 -0.01561 0.01199 0.00267
Se1 0.00058 0.00057 0.00132
Se2 -0.00109 0.00089 -0.00049
Se3 0.00021 -0.00052 -0.00029
Se4 -0.00103 -0.00055 0.00043
Se5 -0.00008 -0.00017 0.00147
Se6 -0.01804 0.02762 0.03954
Se7 0.00268 0.00015 -0.00139
Se8 0.00012 -0.00019 0.00076
Se9 -0.00026 0.00016 -0.00065
Se10 -0.00018 0.00155 0.00436
Se11 -0.00039 -0.00011 0.00118
Se12 0.00144 0.00355 0.00424
Se13 -0.00005 0.00057 -0.00079
Se14 -0.00024 -0.00051 -0.00044
Se15 -0.06635 0.05384 -0.02231
Se16 0.00029 0.00008 0.00109
Se17 0.00360 -0.00379 0.00377
Se18 0.00031 -0.00013 0.00047
Se19 0.00137 0.00054 0.00038
Se20 -0.00079 0.00253 0.00196
Se21 0.00168 -0.00012 -0.00088
Se22 0.00377 -0.00163 0.00157
Se23 -0.01047 -0.00477 0.01449
Se24 -0.00064 0.00013 -0.00043
Se25 0.00093 -0.00023 -0.00114
Se26 -0.00038 -0.00031 -0.00020
Se27 0.00028 -0.00053 0.00073
Se28 0.00111 -0.00040 -0.00179
Se29 -0.00062 -0.00001 0.00044
Se30 -0.00005 0.00130 0.00079
Se31 0.00368 -0.00099 -0.00197
Se32 -0.06047 -0.01780 -0.02062
Se33 -0.00005 -0.00072 0.00085
Se34 0.00520 0.00064 0.00071
Se35 -0.00006 0.00001 -0.00113
Se36 -0.00183 -0.00051 0.00293
Sn1 -0.00142 -0.00167 -0.00034
Sn2 0.15196 -0.06632 -0.00065
Sn3 -0.00570 -0.00040 0.00161
Sn4 -0.00088 0.00035 -0.00023
Sn5 -0.00156 -0.00137 -0.00007
Sn6 0.00040 0.00031 -0.00089
Sn7 -0.00050 -0.00125 -0.00037
Sn8 -0.00643 0.00218 0.00302

Sn2 moved by 0.01339 -0.00675 0.00000
O1 0.00799 0.00772 -0.00442
O2 -0.00154 0.00092 0.00117
O3 0.00020 0.00162 0.00046
O4 -0.00014 0.00315 0.00266
Si1 0.00119 0.00018 0.00073
Si2 0.00936 0.00291 -0.00188
Si3 -0.01547 -0.00838 0.02391
Si4 0.00037 -0.00040 0.00150
Si5 0.00052 0.00052 -0.00306
Si6 0.00001 0.00017 0.00064
Si7 0.00259 0.00112 -0.00127
Si8 -0.00027 0.00017 0.00194
Si9 0.00011 -0.00072 -0.00081
Si10 -0.00340 -0.00712 -0.00079
Si11 -0.01526 0.00559 0.01056
Si12 0.01382 -0.01176 0.00011
Se1 -0.00024 -0.00004 0.00138
Se2 -0.00061 -0.00043 -0.00058
Se3 -0.00031 -0.00074 -0.00118
Se4 -0.00126 -0.00029 -0.00019
Se5 0.00013 -0.00001 0.00134
Se6 0.01775 -0.02651 -0.03953
Se7 -0.00184 -0.00002 0.00189
Se8 -0.00129 -0.00038 -0.00042
Se9 -0.00089 0.00011 -0.00030
Se10 0.00214 -0.00285 -0.00562
Se11 -0.00127 -0.00053 0.00177
Se12 -0.00071 -0.00343 -0.00278
Se13 -0.00062 0.00047 -0.00073
Se14 0.00025 -0.00070 -0.00054
Se15 0.06734 -0.05780 0.02630
Se16 0.00023 0.00021 0.00068
Se17 -0.00467 0.00468 -0.00573
Se18 0.00052 -0.00047 -0.00101
Se19 -0.00025 0.00046 0.00164
Se20 0.00037 -0.00209 -0.00365
Se21 -0.00040 -0.00072 -0.00096
Se22 -0.00340 0.00027 -0.00042
Se23 0.01097 0.00575 -0.01264
Se24 -0.00017 0.00000 -0.00085
Se25 0.00070 -0.00047 -0.00184
Se26 -0.00154 -0.00090 0.00106
Se27 0.00077 0.00062 0.00036
Se28 -0.00014 -0.00008 0.00135
Se29 -0.00079 0.00003 -0.00085
Se30 0.00025 -0.00092 0.00067
Se31 -0.00376 0.00082 -0.00079
Se32 0.06200 0.01626 0.01954
Se33 0.00000 -0.00039 0.00069
Se34 -0.00324 -0.00006 0.00016
Se35 -0.00013 0.00051 -0.00155
Se36 0.00103 -0.00028 -0.00240
Sn1 0.00034 0.00275 0.00211
Sn2 -0.15333 0.06924 -0.00226
Sn3 0.00549 0.00094 -0.00140
Sn4 0.00039 -0.00018 0.00083
Sn5 0.00215 0.00143 -0.00067
Sn6 -0.00028 0.00011 0.00048
Sn7 0.00071 0.00102 -0.00013
Sn8 0.00753 -0.00105 -0.00467

Sn2 moved by 0.00008 0.00000 -0.01500
O1 -0.00111 -0.00021 0.00211
O2 -0.00149 -0.00221 0.00392
O3 -0.00115 0.00253 0.00181
O4 -0.00362 0.00812 0.00147
Si1 -0.00005 0.00184 -0.00079
Si2 0.01376 0.01180 0.01648
Si3 -0.00396 0.00585 -0.01231
Si4 -0.00202 0.00051 -0.00297
Si5 0.00182 0.00051 -0.00486
Si6 0.00143 0.00031 -0.00226
Si7 0.00152 -0.00231 -0.00164
Si8 0.00098 0.00017 -0.00099
Si9 0.00130 0.00017 -0.00261
Si10 -0.00008 -0.00232 -0.00542
Si11 -0.00209 -0.00808 -0.01329
Si12 0.01513 -0.01529 0.01962
Se1 0.00005 -0.00026 0.00186
Se2 -0.00078 0.00073 0.00022
Se3 0.00010 -0.00092 -0.00104
Se4 -0.00125 -0.00107 0.00155
Se5 -0.00020 -0.00001 0.00229
Se6 0.01659 -0.04053 -0.08508
Se7 -0.00206 -0.00439 -0.00388
Se8 -0.00042 -0.00090 0.00130
Se9 -0.00069 0.00004 0.00019
Se10 0.00167 0.00022 0.00285
Se11 -0.00419 -0.00441 0.00240
Se12 0.00072 0.00124 0.00032
Se13 -0.00065 0.00057 0.00016
Se14 0.00002 -0.00009 0.00101
Se15 -0.01916 0.02105 -0.01641
Se16 -0.00003 0.00004 0.00159
Se17 0.00081 -0.00006 -0.00198
Se18 0.00081 0.00030 0.00114
Se19 0.00053 0.00104 0.00229
Se20 -0.00037 0.00186 0.00302
Se21 0.00066 0.00030 0.00040
Se22 -0.00271 0.00268 -0.00367
Se23 0.02806 0.02970 -0.07760
Se24 -0.00065 0.00003 0.00019
Se25 0.00077 0.00024 -0.00008
Se26 -0.00026 0.00000 0.00015
Se27 0.00027 -0.00021 0.00157
Se28 0.00031 0.00020 0.00143
Se29 -0.00045 -0.00051 0.00105
Se30 0.00013 -0.00031 0.00108
Se31 -0.00285 0.00099 -0.00438
Se32 -0.03717 -0.01865 -0.02667
Se33 -0.00019 -0.00107 0.00233
Se34 -0.00253 0.00113 -0.00259
Se35 -0.00042 0.00030 -0.00070
Se36 -0.00016 -0.00062 0.00336
Sn1 -0.00329 -0.00044 -0.00249
Sn2 0.00455 0.00739 0.20520
Sn3 0.00328 -0.00392 0.00132
Sn4 -0.00076 0.00002 -0.00191
Sn5 -0.00032 0.00152 -0.00479
Sn6 -0.00054 0.00018 -0.00280
Sn7 -0.00028 0.00040 -0.00269
Sn8 0.00266 0.00481 0.00023

Sn2 moved by -0.00008 0.00000 0.01500
O1 0.00147 0.00244 -0.00248
O2 -0.00145 0.00014 -0.00383
O3 0.00075 -0.00024 -0.00145
O4 0.00653 -0.01022 -0.00169
Si1 0.00075 -0.00133 0.00149
Si2 -0.01333 -0.01134 -0.01867
Si3 0.00178 -0.00624 0.01236
Si4 0.00204 -0.00019 0.00282
Si5 -0.00009 -0.00038 0.00244
Si6 -0.00068 0.00007 0.00196
Si7 0.00078 0.00188 0.00182
Si8 -0.00136 0.00046 0.00312
Si9 -0.00195 0.00031 0.00200
Si10 0.00017 0.00280 0.00549
Si11 0.00121 0.00843 0.01354
Si12 -0.01699 0.01552 -0.01705
Se1 0.00029 0.00079 0.00083
Se2 -0.00092 -0.00027 -0.00130
Se3 -0.00020 -0.00035 -0.00042
Se4 -0.00105 0.00024 -0.00131
Se5 0.00024 -0.00018 0.00050
Se6 -0.01823 0.04361 0.08671
Se7 0.00285 0.00449 0.00434
Se8 -0.00075 0.00033 -0.00095
Se9 -0.00045 0.00023 -0.00115
Se10 0.00028 -0.00152 -0.00405
Se11 0.00252 0.00374 0.00057
Se12 0.00000 -0.00114 0.00111
Se13 -0.00001 0.00047 -0.00168
Se14 -0.00002 -0.00112 -0.00200
Se15 0.01830 -0.02254 0.01825
Se16 0.00054 0.00025 0.00019
Se17 -0.00185 0.00094 0.00003
Se18 0.00002 -0.00089 -0.00167
Se19 0.00060 -0.00004 -0.00028
Se20 -0.00004 -0.00141 -0.00470
Se21 0.00062 -0.00113 -0.00223
Se22 0.00308 -0.00404 0.00484
Se23 -0.02537 -0.02671 0.07679
Se24 -0.00017 0.00010 -0.00147
Se25 0.00085 -0.00094 -0.00290
Se26 -0.00166 -0.00122 0.00070
Se27 0.00077 0.00030 -0.00049
Se28 0.00067 -0.00069 -0.00188
Se29 -0.00096 0.00052 -0.00146
Se30 0.00008 0.00069 0.00039
Se31 0.00274 -0.00115 0.00159
Se32 0.03833 0.01743 0.02609
Se33 0.00015 -0.00004 -0.00080
Se34 0.00451 -0.00056 0.00348
Se35 0.00022 0.00023 -0.00197
Se36 -0.00063 -0.00018 -0.00282
Sn1 0.00220 0.00151 0.00427
Sn2 -0.00451 -0.01100 -0.20519
Sn3 -0.00345 0.00446 -0.00110
Sn4 0.00027 0.00015 0.00251
Sn5 0.00089 -0.00144 0.00405
Sn6 0.00067 0.00024 0.00239
Sn7 0.00049 -0.00063 0.00219
Sn8 -0.00155 -0.00367 -0.00186

Sn3 moved by 0.00000 -0.01500 0.00000
O1 -0.00063 -0.00004 -0.00055
O2 -0.00187 -0.00052 -0.00092
O3 0.00044 0.00090 -0.00047
O4 0.00171 -0.00235 -0.00525
Si1 0.00362 -0.00935 -0.01337
Si2 0.01168 -0.01028 -0.00008
Si3 -0.00066 0.00129 -0.00099
Si4 0.00325 -0.00203 -0.00226
Si5 0.00114 -0.00052 -0.00055
Si6 0.00104 0.00023 -0.00015
Si7 -0.00059 -0.00061 0.00039
Si8 0.00025 0.00048 0.00073
Si9 -0.00113 0.00017 0.00100
Si10 0.00104 0.00198 0.00251
Si11 -0.01298 -0.01052 -0.00053
Si12 -0.00105 -0.00773 0.01208
Se1 0.00152 0.00403 0.00169
Se2 -0.00133 0.00040 -0.00030
Se3 -0.04259 -0.03059 -0.02021
Se4 -0.00120 -0.00040 0.00009
Se5 0.00008 -0.00014 0.00131
Se6 -0.00131 0.00293 0.00043
Se7 0.00040 0.00264 0.00177
Se8 -0.00123 -0.00080 0.00337
Se9 -0.00263 0.00142 0.00220
Se10 0.00067 -0.00105 -0.00063
Se11 -0.00199 0.00042 -0.00054
Se12 -0.01540 -0.02827 0.04387
Se13 -0.00037 0.00042 -0.00060
Se14 -0.00001 -0.00048 -0.00056
Se15 -0.00072 -0.00062 0.00222
Se16 0.00025 0.00008 0.00113
Se17 0.00061 0.00045 -0.00126
Se18 -0.00005 0.00031 0.00047
Se19 0.00032 0.00012 0.00021
Se20 0.00266 0.00065 -0.00086
Se21 0.00083 -0.00032 -0.00084
Se22 0.03409 -0.01767 0.01568
Se23 -0.00168 0.00103 0.00066
Se24 -0.00049 -0.00041 -0.00047
Se25 0.00081 -0.00033 -0.00139
Se26 -0.00074 0.00073 -0.00061
Se27 -0.00017 0.00009 0.00062
Se28 0.00052 0.00006 -0.00193
Se29 -0.00102 -0.00038 0.00035
Se30 0.00018 0.00021 0.00073
Se31 0.01956 -0.02437 -0.04029
Se32 0.00285 -0.00022 0.00207
Se33 0.00042 -0.00066 0.00095
Se34 0.00217 0.00157 0.00074
Se35 0.00119 0.00031 -0.00163
Se36 -0.00129 0.00268 -0.00112
Sn1 0.00040 0.00136 0.00061
Sn2 -0.00157 -0.00166 -0.00398
Sn3 0.00465 0.13058 0.00085
Sn4 -0.00118 0.00078 -0.00035
Sn5 0.00050 -0.00284 0.00352
Sn6 -0.00042 0.00062 -0.00015
Sn7 0.00000 -0.00014 -0.00022
Sn8 -0.00255 -0.00366 0.00084

Sn3 moved by 0.00000 0.01500 0.00000
O1 0.00100 0.00228 0.00018
O2 -0.00106 -0.00156 0.00100
O3 -0.00083 0.00139 0.00082
O4 0.00120 0.00024 0.00506
Si1 -0.00305 0.00986 0.01407
Si2 -0.01133 0.01072 -0.00197
Si3 -0.00165 -0.00160 0.00110
Si4 -0.00317 0.00231 0.00210
Si5 0.00060 0.00065 -0.00184
Si6 -0.00029 0.00015 -0.00014
Si7 0.00288 0.00017 -0.00023
Si8 -0.00063 0.00016 0.00140
Si9 0.00048 0.00031 -0.00162
Si10 -0.00097 -0.00149 -0.00244
Si11 0.01230 0.01092 0.00065
Si12 -0.00061 0.00796 -0.00955
Se1 -0.00119 -0.00355 0.00095
Se2 -0.00038 0.00007 -0.00078
Se3 0.04128 0.02902 0.01789
Se4 -0.00109 -0.00043 0.00015
Se5 -0.00004 -0.00005 0.00149
Se6 0.00111 -0.00262 -0.00176
Se7 0.00039 -0.00246 -0.00128
Se8 0.00007 0.00023 -0.00302
Se9 0.00148 -0.00114 -0.00315
Se10 0.00129 -0.00027 -0.00057
Se11 0.00030 -0.00111 0.00352
Se12 0.01682 0.02867 -0.04367
Se13 -0.00029 0.00061 -0.00092
Se14 0.00002 -0.00072 -0.00043
Se15 -0.00061 -0.00023 -0.00047
Se16 0.00027 0.00021 0.00065
Se17 -0.00166 0.00048 -0.00075
Se18 0.00086 -0.00090 -0.00100
Se19 0.00082 0.00089 0.00178
Se20 -0.00307 -0.00024 -0.00084
Se21 0.00045 -0.00051 -0.00100
Se22 -0.03322 0.01651 -0.01414
Se23 0.00242 -0.00004 0.00092
Se24 -0.00032 0.00054 -0.00081
Se25 0.00081 -0.00037 -0.00159
Se26 -0.00117 -0.00194 0.00147
Se27 0.00121 0.00001 0.00048
Se28 0.00045 -0.00054 0.00149
Se29 -0.00039 0.00039 -0.00075
Se30 0.00002 0.00017 0.00073
Se31 -0.02037 0.02433 0.03850
Se32 -0.00059 -0.00034 -0.00240
Se33 -0.00046 -0.00045 0.00059
Se34 -0.00019 -0.00097 0.00014
Se35 -0.00137 0.00021 -0.00104
Se36 0.00052 -0.00342 0.00166
Sn1 -0.00150 -0.00030 0.00116
Sn2 0.00146 0.00138 0.00441
Sn3 -0.00412 -0.13036 0.00017
Sn4 0.00069 -0.00061 0.00094
Sn5 0.00004 0.00298 -0.00430
Sn6 0.00055 -0.00021 -0.00026
Sn7 0.00021 -0.00010 -0.00028
Sn8 0.00363 0.00470 -0.00249

Sn3 moved by -0.01339 0.00675 0.00000
O1 0.00164 0.00289 0.00093
O2 -0.00086 -0.00197 0.00246
O3 -0.00157 0.00258 0.00124
O4 -0.00023 0.00112 0.00958
Si1 0.01133 -0.00177 -0.00815
Si2 -0.01864 0.01247 -0.00104
Si3 -0.00221 -0.00153 0.00019
Si4 -0.00206 -0.00078 -0.00037
Si5 0.00089 0.00089 -0.00300
Si6 0.00005 0.00104 0.00035
Si7 0.00268 -0.00103 0.00029
Si8 -0.00022 -0.00002 0.00062
Si9 -0.00095 0.00078 -0.00042
Si10 -0.00161 -0.00342 -0.00559
Si11 -0.00649 -0.00280 0.00217
Si12 0.01329 0.01258 -0.02072
Se1 0.00181 0.00192 0.00438
Se2 -0.00038 0.00018 -0.00054
Se3 -0.04813 -0.01976 -0.01507
Se4 -0.00120 -0.00057 0.00006
Se5 0.00003 -0.00013 0.00172
Se6 0.00222 -0.00533 0.00173
Se7 0.00056 -0.00238 -0.00142
Se8 -0.00173 -0.00057 0.00205
Se9 -0.00104 0.00152 0.00069
Se10 0.00169 -0.00061 0.00002
Se11 0.00262 -0.00158 0.00225
Se12 -0.00615 -0.00131 0.00705
Se13 -0.00050 0.00068 -0.00065
Se14 0.00012 -0.00064 -0.00015
Se15 -0.00022 -0.00058 0.00007
Se16 0.00005 -0.00020 0.00089
Se17 -0.00135 0.00025 -0.00056
Se18 0.00103 -0.00020 -0.00169
Se19 0.00076 0.00096 0.00236
Se20 0.00207 -0.00081 -0.00081
Se21 0.00051 -0.00035 -0.00073
Se22 -0.08717 0.03010 -0.03003
Se23 0.00572 0.00083 0.00030
Se24 -0.00044 -0.00013 -0.00051
Se25 0.00076 -0.00024 -0.00098
Se26 -0.00103 -0.00219 -0.00037
Se27 0.00071 0.00025 0.00060
Se28 0.00087 -0.00047 0.00037
Se29 -0.00042 0.00025 -0.00038
Se30 -0.00014 -0.00002 0.00093
Se31 -0.02784 0.02917 0.04859
Se32 0.00310 0.00084 -0.00141
Se33 0.00045 -0.00060 0.00095
Se34 -0.00089 -0.00313 0.00177
Se35 0.00006 0.00021 -0.00159
Se36 -0.00034 -0.00103 0.00037
Sn1 -0.00209 -0.00036 0.00054
Sn2 -0.00433 0.00185 0.00507
Sn3 0.16988 -0.05376 -0.00045
Sn4 -0.00030 0.00067 -0.00074
Sn5 -0.00571 0.00058 0.00055
Sn6 -0.00013 0.00046 -0.00061
Sn7 0.00042 0.00002 -0.00080
Sn8 0.00106 0.00521 -0.00234

Sn3 moved by 0.01339 -0.00675 0.00000
O1 -0.00128 -0.00066 -0.00130
O2 -0.00207 -0.00011 -0.00239
O3 0.00119 -0.00031 -0.00088
O4 0.00315 -0.00323 -0.00986
Si1 -0.01065 0.00235 0.00883
Si2 0.01893 -0.01193 -0.00093
Si3 -0.00008 0.00121 -0.00008
Si4 0.00212 0.00107 0.00021
Si5 0.00085 -0.00077 0.00061
Si6 0.00070 -0.00066 -0.00065
Si7 -0.00039 0.00061 -0.00014
Si8 -0.00016 0.00066 0.00150
Si9 0.00030 -0.00031 -0.00020
Si10 0.00170 0.00396 0.00569
Si11 0.00569 0.00322 -0.00193
Si12 -0.01508 -0.01251 0.02338
Se1 -0.00147 -0.00140 -0.00170
Se2 -0.00133 0.00029 -0.00053
Se3 0.04780 0.01779 0.01325
Se4 -0.00109 -0.00027 0.00018
Se5 0.00002 -0.00006 0.00108
Se6 -0.00242 0.00566 -0.00306
Se7 0.00023 0.00258 0.00190
Se8 0.00055 -0.00001 -0.00171
Se9 -0.00012 -0.00123 -0.00162
Se10 0.00027 -0.00070 -0.00123
Se11 -0.00428 0.00087 0.00072
Se12 0.00661 0.00118 -0.00508
Se13 -0.00016 0.00036 -0.00087
Se14 -0.00012 -0.00056 -0.00083
Se15 -0.00110 -0.00027 0.00168
Se16 0.00046 0.00049 0.00089
Se17 0.00028 0.00068 -0.00144
Se18 -0.00021 -0.00039 0.00117
Se19 0.00038 0.00005 -0.00036
Se20 -0.00248 0.00120 -0.00090
Se21 0.00077 -0.00047 -0.00109
Se22 0.09152 -0.03333 0.03413
Se23 -0.00496 0.00018 0.00127
Se24 -0.00037 0.00025 -0.00077
Se25 0.00087 -0.00047 -0.00200
Se26 -0.00089 0.00095 0.00125
Se27 0.00034 -0.00015 0.00049
Se28 0.00011 -0.00001 -0.00082
Se29 -0.00099 -0.00024 -0.00002
Se30 0.00034 0.00040 0.00053
Se31 0.02695 -0.02819 -0.04923
Se32 -0.00081 -0.00142 0.00110
Se33 -0.00049 -0.00051 0.00059
Se34 0.00287 0.00377 -0.00092
Se35 -0.00025 0.00032 -0.00108
Se36 -0.00044 0.00027 0.00015
Sn1 0.00099 0.00143 0.00121
Sn2 0.00416 -0.00216 -0.00467
Sn3 -0.17264 0.05593 -0.00471
Sn4 -0.00019 -0.00050 0.00133
Sn5 0.00625 -0.00046 -0.00130
Sn6 0.00025 -0.00004 0.00020
Sn7 -0.00022 -0.00026 0.00030
Sn8 0.00008 -0.00414 0.00068

Sn3 moved by 0.00008 0.00000 -0.01500
O1 0.00088 0.00204 0.00115
O2 -0.00089 -0.00248 0.00292
O3 -0.00052 0.00105 0.00179
O4 0.00271 -0.00077 0.00481
Si1 -0.00165 -0.00704 -0.01205
Si2 0.01333 -0.01012 0.01713
Si3 -0.00131 -0.00247 -0.00089
Si4 -0.00096 0.00136 -0.00398
Si5 0.00159 0.00026 -0.00363
Si6 0.00176 -0.00012 -0.00245
Si7 0.00356 0.00018 -0.00334
Si8 0.00089 0.00045 -0.00101
Si9 -0.00057 0.00176 -0.00172
Si10 -0.00189 -0.00026 -0.00485
Si11 0.01431 0.01224 0.01783
Si12 -0.00474 0.00736 -0.01173
Se1 0.00072 0.00103 0.00056
Se2 -0.00113 0.00064 0.00022
Se3 -0.03023 -0.02000 -0.02071
Se4 -0.00124 -0.00092 0.00158
Se5 -0.00021 -0.00024 0.00244
Se6 0.00076 -0.00136 -0.00098
Se7 -0.00385 0.00437 0.00090
Se8 -0.00039 -0.00053 0.00346
Se9 -0.00078 0.00113 0.00231
Se10 0.00103 0.00001 0.00026
Se11 -0.00367 0.00351 -0.00184
Se12 0.02538 0.03801 -0.08738
Se13 -0.00051 0.00041 0.00009
Se14 -0.00001 -0.00003 0.00084
Se15 -0.00100 0.00018 0.00029
Se16 0.00003 0.00003 0.00156
Se17 -0.00143 0.00110 -0.00052
Se18 0.00035 0.00052 0.00150
Se19 0.00034 0.00058 0.00075
Se20 -0.00272 0.00018 -0.00319
Se21 0.00041 0.00018 0.00093
Se22 -0.03318 0.01403 -0.02323
Se23 -0.00266 -0.00052 -0.00196
Se24 -0.00071 0.00019 -0.00001
Se25 0.00103 0.00020 -0.00023
Se26 -0.00148 -0.00189 0.00287
Se27 0.00039 -0.00043 0.00126
Se28 0.00097 -0.00056 -0.00048
Se29 -0.00076 -0.00069 0.00135
Se30 0.00003 0.00009 0.00149
Se31 0.02868 -0.03272 -0.08115
Se32 -0.00136 -0.00367 -0.00400
Se33 0.00002 -0.00119 0.00196
Se34 -0.00058 -0.00093 0.00239
Se35 -0.00016 -0.00012 -0.00048
Se36 -0.00408 -0.00437 0.00119
Sn1 -0.00088 0.00047 -0.00148
Sn2 0.00361 0.00375 0.00141
Sn3 0.00130 -0.00113 0.20938
Sn4 -0.00222 0.00063 -0.00267
Sn5 0.00301 -0.00406 0.00058
Sn6 -0.00036 0.00015 -0.00262
Sn7 -0.00068 -0.00009 -0.00284
Sn8 0.00171 0.00064 -0.00575

Sn3 moved by -0.00008 0.00000 0.01500
O1 -0.00051 0.00020 -0.00153
O2 -0.00204 0.00040 -0.00284
O3 0.00014 0.00124 -0.00143
O4 0.00018 -0.00132 -0.00500
Si1 0.00223 0.00748 0.01276
Si2 -0.01301 0.01058 -0.01934
Si3 -0.00099 0.00216 0.00101
Si4 0.00099 -0.00105 0.00382
Si5 0.00014 -0.00014 0.00124
Si6 -0.00102 0.00051 0.00216
Si7 -0.00128 -0.00061 0.00350
Si8 -0.00127 0.00019 0.00313
Si9 -0.00009 -0.00128 0.00109
Si10 0.00196 0.00075 0.00493
Si11 -0.01498 -0.01180 -0.01753
Si12 0.00313 -0.00722 0.01430
Se1 -0.00040 -0.00054 0.00208
Se2 -0.00058 -0.00018 -0.00129
Se3 0.02937 0.01816 0.01914
Se4 -0.00105 0.00009 -0.00134
Se5 0.00025 0.00006 0.00036
Se6 -0.00095 0.00167 -0.00034
Se7 0.00467 -0.00422 -0.00043
Se8 -0.00077 -0.00004 -0.00312
Se9 -0.00036 -0.00084 -0.00326
Se10 0.00093 -0.00133 -0.00147
Se11 0.00201 -0.00423 0.00483
Se12 -0.02282 -0.03539 0.08590
Se13 -0.00015 0.00062 -0.00161
Se14 0.00002 -0.00117 -0.00182
Se15 -0.00032 -0.00104 0.00146
Se16 0.00048 0.00026 0.00021
Se17 0.00037 -0.00017 -0.00148
Se18 0.00047 -0.00111 -0.00204
Se19 0.00079 0.00043 0.00126
Se20 0.00228 0.00022 0.00147
Se21 0.00087 -0.00101 -0.00276
Se22 0.03452 -0.01587 0.02461
Se23 0.00344 0.00152 0.00356
Se24 -0.00010 -0.00007 -0.00128
Se25 0.00060 -0.00090 -0.00274
Se26 -0.00043 0.00068 -0.00201
Se27 0.00066 0.00052 -0.00017
Se28 0.00001 0.00008 0.00004
Se29 -0.00065 0.00070 -0.00176
Se30 0.00017 0.00030 -0.00003
Se31 -0.03083 0.03473 0.08091
Se32 0.00360 0.00306 0.00366
Se33 -0.00006 0.00007 -0.00042
Se34 0.00256 0.00152 -0.00155
Se35 -0.00003 0.00065 -0.00219
Se36 0.00330 0.00360 -0.00064
Sn1 -0.00022 0.00060 0.00325
Sn2 -0.00377 -0.00405 -0.00102
Sn3 -0.00154 -0.00175 -0.20885
Sn4 0.00173 -0.00045 0.00326
Sn5 -0.00244 0.00418 -0.00133
Sn6 0.00048 0.00027 0.00221
Sn7 0.00088 -0.00015 0.00235
Sn8 -0.00061 0.00043 0.00413

Sn4 moved by 0.00000 -0.01500 0.00000
O1 0.00023 0.00112 -0.00030
O2 -0.00135 -0.00098 -0.00034
O3 -0.00028 0.00109 -0.00007
O4 0.00139 -0.00115 -0.00029
Si1 -0.00150 -0.01075 0.01281
Si2 -0.00066 0.00018 -0.00105
Si3 -0.00123 -0.00013 0.00020
Si4 -0.00125 -0.00230 -0.00464
Si5 0.00046 0.00023 0.00043
Si6 -0.01269 -0.00965 -0.00202
Si7 0.00143 0.00038 0.00059
Si8 0.00240 -0.01010 -0.01166
Si9 0.01194 -0.00867 -0.00043
Si10 0.00008 0.00028 0.00043
Si11 0.00023 0.00054 -0.00139
Si12 -0.00078 0.00009 0.00146
Se1 0.00214 0.00082 -0.00069
Se2 -0.00023 -0.00008 -0.00072
Se3 0.00048 -0.00079 -0.00372
Se4 -0.00088 0.00250 -0.00143
Se5 0.00149 0.00338 0.00147
Se6 -0.00029 0.00020 -0.00062
Se7 0.00053 0.00004 0.00029
Se8 0.04421 -0.02972 0.01869
Se9 -0.00182 0.00368 0.00044
Se10 0.00103 -0.00071 -0.00077
Se11 -0.00041 0.00031 0.00073
Se12 -0.00088 0.00014 0.00122
Se13 -0.00220 0.00157 0.00138
Se14 0.00012 -0.00028 -0.00230
Se15 -0.00077 -0.00042 0.00082
Se16 -0.01829 -0.02988 0.04323
Se17 -0.00047 0.00044 -0.00113
Se18 0.00214 0.00066 0.00196
Se19 0.00076 0.00029 0.00124
Se20 0.00049 0.00016 -0.00084
Se21 0.00009 0.00015 -0.00088
Se22 0.00007 -0.00071 0.00051
Se23 0.00042 0.00012 0.00056
Se24 0.00201 0.00052 -0.00057
Se25 -0.03969 -0.02698 -0.01971
Se26 -0.00092 -0.00058 0.00006
Se27 -0.00155 0.00058 0.00102
Se28 0.00081 0.00228 0.00128
Se29 -0.00150 -0.00052 0.00288
Se30 -0.00057 -0.00007 0.00073
Se31 0.00000 -0.00011 -0.00169
Se32 0.00080 -0.00053 -0.00029
Se33 -0.00101 -0.00048 -0.00102
Se34 0.00100 0.00034 0.00039
Se35 0.01612 -0.02360 -0.04098
Se36 -0.00036 -0.00030 0.00214
Sn1 -0.00153 0.00144 0.00029
Sn2 0.00043 0.00024 0.00012
Sn3 0.00091 0.00095 0.00067
Sn4 -0.00296 0.14147 -0.00173
Sn5 -0.00246 -0.00214 0.00168
Sn6 0.00094 -0.00268 0.00389
Sn7 0.00282 -0.00240 -0.00172
Sn8 0.00055 0.00045 -0.00061

Sn4 moved by 0.00000 0.01500 0.00000
O1 0.00014 0.00112 -0.00007
O2 -0.00158 -0.00111 0.00043
O3 -0.00011 0.00119 0.00042
O4 0.00153 -0.00095 0.00010
Si1 0.00235 0.01125 -0.01208
Si2 0.00102 0.00026 -0.00115
Si3 -0.00107 -0.00018 -0.00010
Si4 0.00130 0.00265 0.00455
Si5 0.00128 -0.00011 -0.00283
Si6 0.01344 0.01004 0.00158
Si7 0.00086 -0.00080 -0.00043
Si8 -0.00291 0.01073 0.01377
Si9 -0.01261 0.00912 -0.00003
Si10 -0.00002 0.00021 -0.00036
Si11 -0.00097 -0.00012 0.00167
Si12 -0.00102 0.00009 0.00109
Se1 -0.00179 -0.00029 0.00336
Se2 -0.00148 0.00054 -0.00036
Se3 -0.00059 -0.00047 0.00224
Se4 -0.00135 -0.00329 0.00167
Se5 -0.00145 -0.00361 0.00128
Se6 0.00010 0.00016 -0.00073
Se7 0.00032 0.00009 0.00019
Se8 -0.04412 0.02890 -0.01758
Se9 0.00068 -0.00347 -0.00138
Se10 0.00093 -0.00061 -0.00043
Se11 -0.00127 -0.00099 0.00223
Se12 0.00160 0.00001 0.00025
Se13 0.00152 -0.00053 -0.00289
Se14 -0.00013 -0.00092 0.00133
Se15 -0.00055 -0.00043 0.00095
Se16 0.01968 0.03053 -0.04273
Se17 -0.00059 0.00048 -0.00088
Se18 -0.00131 -0.00126 -0.00251
Se19 0.00038 0.00072 0.00078
Se20 -0.00089 0.00025 -0.00089
Se21 0.00118 -0.00098 -0.00096
Se22 0.00026 -0.00062 0.00063
Se23 0.00033 0.00089 0.00104
Se24 -0.00282 -0.00041 -0.00069
Se25 0.04020 0.02604 0.01598
Se26 -0.00101 -0.00064 0.00081
Se27 0.00260 -0.00050 0.00004
Se28 0.00013 -0.00272 -0.00173
Se29 0.00010 0.00054 -0.00328
Se30 0.00077 0.00046 0.00073
Se31 -0.00008 -0.00005 -0.00110
Se32 0.00149 -0.00005 -0.00003
Se33 0.00099 -0.00063 0.00258
Se34 0.00095 0.00023 0.00050
Se35 -0.01690 0.02416 0.03926
Se36 -0.00043 -0.00049 -0.00162
Sn1 0.00043 -0.00038 0.00147
Sn2 -0.00058 -0.00056 0.00025
Sn3 -0.00109 -0.00044 -0.00043
Sn4 0.00204 -0.14117 0.00264
Sn5 0.00297 0.00219 -0.00238
Sn6 -0.00084 0.00314 -0.00436
Sn7 -0.00258 0.00211 0.00121
Sn8 0.00059 0.00066 -0.00104

Sn4 moved by -0.01339 0.00675 0.00000
O1 0.00025 0.00125 0.00020
O2 -0.00099 -0.00120 0.00054
O3 0.00002 0.00082 0.00039
O4 0.00154 -0.00076 0.00061
Si1 0.01523 0.01392 -0.01955
Si2 0.00045 -0.00071 -0.00064
Si3 -0.00071 -0.00028 -0.00099
Si4 -0.00459 0.00167 0.00547
Si5 0.00007 0.00025 -0.00170
Si6 -0.00677 -0.00196 0.00164
Si7 0.00074 0.00104 0.00042
Si8 0.01237 -0.00265 -0.00749
Si9 -0.01937 0.01129 0.00204
Si10 -0.00037 0.00021 -0.00092
Si11 -0.00161 -0.00035 0.00113
Si12 -0.00068 0.00016 0.00049
Se1 -0.00213 -0.00214 0.00464
Se2 -0.00061 0.00033 -0.00035
Se3 -0.00202 -0.00044 0.00427
Se4 -0.00159 -0.00092 -0.00006
Se5 0.00136 0.00208 0.00488
Se6 0.00016 0.00022 -0.00049
Se7 0.00038 0.00025 0.00027
Se8 -0.09310 0.04520 -0.02967
Se9 0.00199 -0.00539 0.00165
Se10 0.00090 -0.00050 0.00011
Se11 -0.00077 -0.00099 0.00049
Se12 0.00150 0.00004 0.00003
Se13 -0.00093 0.00235 0.00073
Se14 0.00039 -0.00064 0.00029
Se15 -0.00054 -0.00055 0.00128
Se16 -0.00687 -0.00266 0.00833
Se17 -0.00078 0.00055 -0.00091
Se18 0.00273 0.00017 -0.00133
Se19 0.00020 0.00001 0.00109
Se20 -0.00054 0.00000 -0.00080
Se21 0.00118 -0.00081 -0.00245
Se22 0.00012 -0.00081 0.00117
Se23 0.00040 0.00109 0.00113
Se24 0.00276 -0.00097 -0.00085
Se25 -0.05076 -0.01871 -0.01623
Se26 -0.00090 -0.00070 0.00038
Se27 0.00541 0.00079 -0.00044
Se28 0.00031 -0.00213 -0.00167
Se29 -0.00226 -0.00044 0.00222
Se30 0.00032 0.00051 0.00076
Se31 -0.00032 0.00038 -0.00104
Se32 0.00208 -0.00008 0.00043
Se33 0.00373 -0.00193 0.00149
Se34 0.00076 0.00014 0.00067
Se35 -0.02416 0.02588 0.04661
Se36 0.00002 -0.00056 -0.00084
Sn1 -0.00058 0.00100 -0.00073
Sn2 -0.00110 -0.00068 -0.00025
Sn3 -0.00101 -0.00088 -0.00189
Sn4 0.17495 -0.06428 -0.00149
Sn5 0.00065 0.00343 -0.00188
Sn6 -0.00623 0.00133 0.00032
Sn7 -0.00163 -0.00177 -0.00013
Sn8 0.00097 0.00054 -0.00137

Sn4 moved by 0.01339 -0.00675 0.00000
O1 0.00012 0.00098 -0.00057
O2 -0.00194 -0.00089 -0.00044
O3 -0.00040 0.00147 -0.00003
O4 0.00138 -0.00135 -0.00079
Si1 -0.01451 -0.01352 0.02034
Si2 -0.00008 0.00116 -0.00157
Si3 -0.00159 -0.00003 0.00108
Si4 0.00459 -0.00134 -0.00559
Si5 0.00166 -0.00014 -0.00070
Si6 0.00744 0.00236 -0.00201
Si7 0.00156 -0.00147 -0.00027
Si8 -0.01277 0.00336 0.00962
Si9 0.01863 -0.01075 -0.00240
Si10 0.00043 0.00029 0.00098
Si11 0.00089 0.00077 -0.00085
Si12 -0.00111 0.00003 0.00207
Se1 0.00249 0.00271 -0.00198
Se2 -0.00109 0.00014 -0.00072
Se3 0.00193 -0.00081 -0.00578
Se4 -0.00066 0.00012 0.00028
Se5 -0.00132 -0.00229 -0.00209
Se6 -0.00036 0.00014 -0.00087
Se7 0.00046 -0.00012 0.00022
Se8 0.09625 -0.04875 0.03289
Se9 -0.00314 0.00563 -0.00258
Se10 0.00107 -0.00081 -0.00130
Se11 -0.00092 0.00030 0.00248
Se12 -0.00079 0.00010 0.00143
Se13 0.00026 -0.00130 -0.00223
Se14 -0.00038 -0.00056 -0.00127
Se15 -0.00079 -0.00030 0.00049
Se16 0.00713 0.00274 -0.00616
Se17 -0.00028 0.00038 -0.00110
Se18 -0.00189 -0.00077 0.00081
Se19 0.00093 0.00100 0.00093
Se20 0.00013 0.00042 -0.00093
Se21 0.00009 -0.00002 0.00063
Se22 0.00022 -0.00052 -0.00002
Se23 0.00035 -0.00008 0.00047
Se24 -0.00356 0.00108 -0.00041
Se25 0.05201 0.01720 0.01282
Se26 -0.00103 -0.00052 0.00049
Se27 -0.00435 -0.00069 0.00149
Se28 0.00062 0.00171 0.00122
Se29 0.00085 0.00045 -0.00263
Se30 -0.00011 -0.00012 0.00071
Se31 0.00024 -0.00054 -0.00175
Se32 0.00020 -0.00049 -0.00075
Se33 -0.00371 0.00078 0.00007
Se34 0.00119 0.00043 0.00022
Se35 0.02341 -0.02446 -0.04736
Se36 -0.00081 -0.00023 0.00137
Sn1 -0.00051 0.00006 0.00249
Sn2 0.00095 0.00036 0.00062
Sn3 0.00085 0.00141 0.00214
Sn4 -0.17846 0.06749 -0.00288
Sn5 -0.00010 -0.00337 0.00114
Sn6 0.00631 -0.00088 -0.00077
Sn7 0.00185 0.00149 -0.00036
Sn8 0.00017 0.00057 -0.00028

Sn4 moved by 0.00008 0.00000 -0.01500
O1 -0.00012 0.00121 0.00093
O2 -0.00117 -0.00221 0.00208
O3 -0.00067 0.00113 0.00136
O4 0.00162 0.00008 0.00224
Si1 -0.00172 0.00860 -0.01071
Si2 0.00150 0.00045 -0.00328
Si3 0.00017 -0.00041 -0.00246
Si4 0.00414 0.00335 0.00023
Si5 0.00031 0.00114 -0.00271
Si6 0.01531 0.00888 0.01695
Si7 0.00285 0.00014 -0.00253
Si8 -0.00208 -0.00774 -0.01101
Si9 0.01528 -0.01042 0.01728
Si10 -0.00022 0.00006 -0.00307
Si11 -0.00071 -0.00126 -0.00090
Si12 -0.00030 -0.00007 -0.00096
Se1 0.00029 -0.00089 0.00389
Se2 -0.00058 0.00019 0.00021
Se3 -0.00003 -0.00064 0.00215
Se4 -0.00575 -0.00429 0.00092
Se5 0.00053 0.00092 0.00093
Se6 -0.00022 0.00038 0.00015
Se7 0.00029 0.00060 0.00170
Se8 -0.03125 0.01822 -0.01944
Se9 -0.00048 -0.00070 -0.00160
Se10 0.00117 0.00016 0.00062
Se11 -0.00101 -0.00096 0.00299
Se12 0.00012 0.00060 0.00150
Se13 -0.00008 0.00133 0.00197
Se14 0.00029 -0.00081 -0.00098
Se15 -0.00074 -0.00088 0.00243
Se16 0.02633 0.03765 -0.07682
Se17 -0.00085 0.00059 -0.00001
Se18 -0.00307 -0.00393 -0.00364
Se19 0.00019 0.00017 0.00202
Se20 -0.00040 0.00065 -0.00054
Se21 0.00018 0.00051 -0.00021
Se22 0.00032 -0.00108 0.00173
Se23 0.00015 0.00042 0.00134
Se24 -0.00265 0.00108 -0.00290
Se25 -0.02992 -0.01855 -0.02178
Se26 -0.00103 -0.00143 0.00191
Se27 -0.00202 -0.00053 -0.00143
Se28 -0.00356 0.00404 0.00045
Se29 -0.00041 -0.00030 0.00303
Se30 -0.00009 -0.00030 0.00132
Se31 -0.00023 0.00009 -0.00049
Se32 0.00120 0.00030 0.00083
Se33 -0.00290 0.00268 -0.00247
Se34 0.00083 -0.00009 0.00110
Se35 0.02584 -0.03182 -0.08664
Se36 -0.00045 -0.00022 -0.00002
Sn1 -0.00269 0.00102 -0.00237
Sn2 -0.00059 -0.00002 -0.00203
Sn3 -0.00157 -0.00038 -0.00284
Sn4 -0.00151 -0.00373 0.20058
Sn5 -0.00038 -0.00201 -0.00386
Sn6 0.00312 -0.00369 0.00075
Sn7 -0.00050 0.00175 -0.00467
Sn8 -0.00007 0.00097 -0.00325

Sn4 moved by -0.00008 0.00000 0.01500
O1 0.00049 0.00102 -0.00131
O2 -0.00175 0.00012 -0.00199
O3 0.00029 0.00116 -0.00101
O4 0.00130 -0.00218 -0.00242
Si1 0.00255 -0.00816 0.01141
Si2 -0.00113 0.00000 0.00107
Si3 -0.00246 0.00009 0.00256
Si4 -0.00411 -0.00302 -0.00036
Si5 0.00142 -0.00101 0.00030
Si6 -0.01451 -0.00849 -0.01724
Si7 -0.00056 -0.00056 0.00270
Si8 0.00156 0.00831 0.01315
Si9 -0.01600 0.01092 -0.01792
Si10 0.00028 0.00044 0.00314
Si11 -0.00002 0.00168 0.00120
Si12 -0.00149 0.00026 0.00352
Se1 0.00004 0.00145 -0.00122
Se2 -0.00113 0.00027 -0.00129
Se3 -0.00008 -0.00062 -0.00362
Se4 0.00349 0.00347 -0.00067
Se5 -0.00049 -0.00114 0.00182
Se6 0.00002 -0.00003 -0.00150
Se7 0.00055 -0.00046 -0.00121
Se8 0.03070 -0.01924 0.01973
Se9 -0.00066 0.00093 0.00067
Se10 0.00079 -0.00147 -0.00182
Se11 -0.00068 0.00028 -0.00002
Se12 0.00061 -0.00046 -0.00003
Se13 -0.00057 -0.00028 -0.00348
Se14 -0.00029 -0.00039 0.00000
Se15 -0.00059 0.00003 -0.00066
Se16 -0.02405 -0.03516 0.07637
Se17 -0.00021 0.00034 -0.00199
Se18 0.00386 0.00331 0.00309
Se19 0.00094 0.00083 -0.00001
Se20 -0.00002 -0.00023 -0.00119
Se21 0.00110 -0.00134 -0.00164
Se22 0.00001 -0.00024 -0.00059
Se23 0.00060 0.00058 0.00025
Se24 0.00181 -0.00096 0.00162
Se25 0.03082 0.01731 0.01874
Se26 -0.00090 0.00021 -0.00105
Se27 0.00310 0.00061 0.00251
Se28 0.00452 -0.00451 -0.00091
Se29 -0.00098 0.00032 -0.00344
Se30 0.00030 0.00068 0.00014
Se31 0.00015 -0.00025 -0.00229
Se32 0.00108 -0.00088 -0.00114
Se33 0.00291 -0.00384 0.00403
Se34 0.00113 0.00066 -0.00021
Se35 -0.02809 0.03461 0.08696
Se36 -0.00034 -0.00057 0.00054
Sn1 0.00158 0.00005 0.00412
Sn2 0.00045 -0.00030 0.00239
Sn3 0.00140 0.00090 0.00309
Sn4 0.00143 0.00059 -0.20061
Sn5 0.00094 0.00208 0.00314
Sn6 -0.00298 0.00413 -0.00117
Sn7 0.00070 -0.00201 0.00417
Sn8 0.00121 0.00014 0.00160
```

### The modes' shifts

Each relaxed mode's eigenvector was applied to the two cells' dynamical matrices, which gives its frequency in each to first order and keeps the modes paired. The bulk modulus from the two cells is 0.5649/0.02400 = 23.5 GPa. For the highest mode the slope is (1099.47 − 1101.80)/0.5649 = -4.12 cm⁻¹ per GPa, and its Grüneisen parameter, the modulus times the slope over the frequency, is 23.5 × -4.12/1100.8 = -0.09. An error bar is half the difference between the slopes from squeezing and from stretching, so it holds both the noise and the curvature.

| cm⁻¹ | Symmetry | Squeezed | Stretched | Slope (cm⁻¹ per GPa) | Grüneisen parameter | Kinetic energy and motion |
| --- | --- | --- | --- | --- | --- | --- |
| 27.90 | B | 28.25 | 27.62 | 1.12 ± 0.09 | 0.94 | Se 71%, Sn 17% |
| 28.75 | A | 29.14 | 28.44 | 1.24 ± 0.10 | 1.02 | Se 72%, Sn 21% |
| 33.89 | B | 33.98 | 33.87 | 0.20 ± 0.13 | 0.14 | Se 78% |
| 37.67 | A | 38.20 | 37.19 | 1.79 ± 0.05 | 1.12 | Se 68%, Sn 22% |
| 37.98 | B | 38.11 | 37.93 | 0.33 ± 0.14 | 0.21 | Se 84% |
| 40.10 | B | 40.48 | 39.80 | 1.21 ± 0.11 | 0.71 | Se 81% |
| 41.66 | A | 42.04 | 41.36 | 1.20 ± 0.13 | 0.68 | Se 81%, Sn 15% |
| 44.19 | B | 45.01 | 43.46 | 2.74 ± 0.12 | 1.46 | Se 78% |
| 45.42 | A | 46.21 | 44.75 | 2.58 ± 0.16 | 1.34 | Se 79%, Sn 17% |
| 45.91 | B | 46.66 | 45.26 | 2.49 ± 0.13 | 1.27 | Se 69%, Sn 26% |
| 47.54 | A | 48.26 | 46.92 | 2.38 ± 0.12 | 1.18 | Se 79%, Sn 16% |
| 48.05 | A | 49.10 | 47.09 | 3.56 ± 0.09 | 1.74 | Se 74%, Sn 22% |
| 48.41 | B | 48.86 | 48.04 | 1.44 ± 0.09 | 0.70 | Se 69%, Sn 27% |
| 51.22 | A | 52.08 | 50.44 | 2.89 ± 0.06 | 1.33 | Se 74%, Sn 20% |
| 51.82 | A | 52.30 | 51.43 | 1.54 ± 0.12 | 0.70 | Se 70%, Sn 27% |
| 52.25 | B | 52.96 | 51.61 | 2.38 ± 0.10 | 1.07 | Se 79%, Sn 16% |
| 53.86 | A | 54.44 | 53.37 | 1.89 ± 0.12 | 0.83 | Se 71%, Sn 24% |
| 54.31 | B | 54.22 | 54.43 | -0.38 ± 0.06 | -0.16 | Se 73%, Sn 21% |
| 54.93 | A | 55.32 | 54.59 | 1.30 ± 0.07 | 0.56 | Se 73%, Sn 23% |
| 56.63 | B | 57.63 | 55.72 | 3.38 ± 0.11 | 1.41 | Se 81%, Sn 15% |
| 57.81 | A | 58.30 | 57.41 | 1.56 ± 0.12 | 0.64 | Se 72%, Sn 26% |
| 57.89 | B | 58.62 | 57.24 | 2.43 ± 0.08 | 0.99 | Se 74%, Sn 22% |
| 59.11 | B | 59.77 | 58.55 | 2.16 ± 0.12 | 0.86 | Se 84% |
| 59.37 | B | 60.34 | 58.50 | 3.26 ± 0.09 | 1.29 | Se 84% |
| 60.07 | A | 60.84 | 59.36 | 2.62 ± 0.06 | 1.03 | Se 87% |
| 61.33 | B | 61.88 | 60.85 | 1.84 ± 0.10 | 0.71 | Se 77%, Sn 20% |
| 61.60 | A | 62.39 | 60.88 | 2.67 ± 0.07 | 1.02 | Se 78%, Sn 19% |
| 61.84 | A | 62.79 | 60.97 | 3.22 ± 0.10 | 1.22 | Se 76%, Sn 22% |
| 63.39 | A | 64.05 | 62.79 | 2.22 ± 0.06 | 0.83 | Se 80%, Sn 15% |
| 63.43 | B | 64.67 | 62.30 | 4.19 ± 0.10 | 1.55 | Se 77%, Sn 21% |
| 64.44 | B | 64.86 | 64.07 | 1.40 ± 0.06 | 0.51 | Se 67%, Sn 29% |
| 65.23 | A | 65.60 | 64.91 | 1.23 ± 0.04 | 0.44 | Se 73%, Sn 23% |
| 66.01 | B | 67.06 | 65.03 | 3.60 ± 0.05 | 1.28 | Se 79%, Sn 18% |
| 67.32 | A | 68.39 | 66.33 | 3.65 ± 0.07 | 1.28 | Se 86% |
| 68.45 | B | 69.30 | 67.65 | 2.92 ± 0.05 | 1.00 | Se 78%, Sn 17% |
| 69.09 | B | 69.86 | 68.38 | 2.62 ± 0.05 | 0.89 | Se 79%, Sn 17% |
| 70.50 | A | 71.18 | 69.88 | 2.29 ± 0.07 | 0.77 | Se 82% |
| 70.87 | B | 71.26 | 70.52 | 1.31 ± 0.04 | 0.43 | Se 67%, Sn 30% |
| 71.62 | A | 72.40 | 70.91 | 2.64 ± 0.07 | 0.87 | Se 76%, Sn 22%; bends Si₅Se₁₆ groups |
| 72.50 | A | 72.95 | 72.11 | 1.49 ± 0.07 | 0.48 | Se 77%, Sn 20% |
| 73.57 | A | 74.36 | 72.84 | 2.69 ± 0.05 | 0.86 | Se 74%, Sn 23% |
| 73.97 | B | 74.97 | 73.02 | 3.46 ± 0.03 | 1.10 | Se 85% |
| 75.62 | B | 76.27 | 75.04 | 2.17 ± 0.06 | 0.68 | Se 90% |
| 76.07 | A | 76.75 | 75.45 | 2.30 ± 0.05 | 0.71 | Se 78%, Sn 18% |
| 77.00 | B | 77.42 | 76.62 | 1.41 ± 0.06 | 0.43 | Se 81%, Sn 15%; bends Si₅Se₁₆ groups |
| 77.44 | A | 78.01 | 76.90 | 1.95 ± 0.03 | 0.59 | Se 82%, Sn 17% |
| 79.02 | B | 79.28 | 78.78 | 0.89 ± 0.02 | 0.26 | Se 85% |
| 79.59 | A | 80.13 | 79.09 | 1.85 ± 0.03 | 0.55 | Se 75%, Sn 22% |
| 81.01 | B | 81.75 | 80.33 | 2.52 ± 0.05 | 0.73 | Se 85% |
| 81.31 | B | 82.10 | 80.56 | 2.74 ± 0.03 | 0.79 | Se 87% |
| 82.45 | A | 82.96 | 82.00 | 1.71 ± 0.06 | 0.49 | Se 77%, Sn 20% |
| 83.62 | A | 84.61 | 82.69 | 3.40 ± 0.06 | 0.96 | Se 92% |
| 87.27 | B | 87.97 | 86.61 | 2.41 ± 0.01 | 0.65 | Se 82%; bends Si₅O₄Se₁₂ groups |
| 89.23 | B | 89.97 | 88.55 | 2.51 ± 0.04 | 0.66 | Se 83% |
| 89.65 | A | 90.49 | 88.88 | 2.85 ± 0.05 | 0.75 | Se 88% |
| 91.49 | A | 92.15 | 90.88 | 2.24 ± 0.04 | 0.58 | Se 82%, Sn 17% |
| 92.39 | B | 92.82 | 91.98 | 1.49 ± 0.02 | 0.38 | Se 80%; bends Si₅Se₁₆ groups |
| 92.94 | A | 93.69 | 92.25 | 2.55 ± 0.05 | 0.65 | Se 90%; bends Si₅Se₁₆ groups |
| 94.80 | B | 95.23 | 94.41 | 1.44 ± 0.03 | 0.36 | Se 77% |
| 98.74 | B | 99.25 | 98.28 | 1.71 ± 0.04 | 0.41 | Se 65%, Sn 21% |
| 99.74 | B | 100.02 | 99.48 | 0.95 ± 0.02 | 0.22 | Se 64%, Sn 24% |
| 102.15 | A | 102.63 | 101.70 | 1.65 ± 0.03 | 0.38 | Se 77% |
| 102.95 | A | 103.37 | 102.57 | 1.41 ± 0.03 | 0.32 | Se 81% |
| 106.27 | B | 106.67 | 105.91 | 1.34 ± 0.02 | 0.30 | Se 76% |
| 109.20 | A | 109.70 | 108.71 | 1.77 ± 0.01 | 0.38 | Se 80% |
| 111.90 | A | 112.30 | 111.52 | 1.39 ± 0.01 | 0.29 | Se 78%; bends Si₅Se₁₆ groups |
| 112.03 | B | 112.34 | 111.75 | 1.05 ± 0.02 | 0.22 | Se 69%, Sn 15% |
| 113.20 | B | 113.55 | 112.87 | 1.20 ± 0.03 | 0.25 | Se 67% |
| 114.24 | B | 114.83 | 113.69 | 2.01 ± 0.03 | 0.42 | Se 73% |
| 114.98 | A | 115.18 | 114.80 | 0.68 ± 0.01 | 0.14 | Se 70%, Sn 21% |
| 117.52 | A | 118.00 | 117.06 | 1.66 ± 0.01 | 0.33 | Se 78%; bends Si₅Se₁₆ groups |
| 117.64 | B | 118.22 | 117.09 | 2.01 ± 0.01 | 0.40 | Se 70%, Sn 20% |
| 120.26 | B | 120.93 | 119.62 | 2.32 ± 0.01 | 0.45 | Se 70%, Sn 18% |
| 120.93 | A | 121.43 | 120.44 | 1.76 ± 0.02 | 0.34 | Se 72%, Sn 20%; bends Si₅Se₁₆ groups |
| 122.05 | A | 122.57 | 121.56 | 1.79 ± 0.03 | 0.35 | Se 72%; bends Si₅O₄Se₁₂ groups |
| 123.17 | A | 123.80 | 122.56 | 2.19 ± 0.01 | 0.42 | Se 69%, Sn 19%; bends Si₅O₄Se₁₂ groups |
| 126.59 | B | 126.78 | 126.41 | 0.66 ± 0.01 | 0.12 | Se 76%; bends Si₅Se₁₆ groups |
| 128.50 | B | 128.70 | 128.31 | 0.69 ± 0.01 | 0.13 | Se 76%; bends Si₅Se₁₆ groups |
| 131.16 | A | 131.77 | 130.59 | 2.08 ± 0.02 | 0.37 | Se 74%; bends Si₅O₄Se₁₂ groups |
| 137.29 | A | 137.58 | 137.01 | 1.00 ± 0.01 | 0.17 | Se 82%; bends Si₅Se₁₆ groups |
| 141.80 | A | 142.08 | 141.53 | 0.98 ± 0.02 | 0.16 | Se 76%, Si 17%; bends Si₅Se₁₆ groups |
| 143.84 | B | 144.06 | 143.62 | 0.78 ± 0.01 | 0.13 | Se 81%; bends SiSe₄ groups |
| 145.02 | A | 145.37 | 144.68 | 1.22 ± 0.01 | 0.20 | Se 62%, Si 21% |
| 148.21 | A | 148.54 | 147.89 | 1.16 ± 0.01 | 0.18 | Se 72% |
| 152.31 | B | 152.59 | 152.04 | 0.96 ± 0.03 | 0.15 | Se 82%; bends Si₅Se₁₆ groups |
| 153.04 | B | 153.37 | 152.72 | 1.15 ± 0.03 | 0.18 | Se 84%; bends Si₅Se₁₆ groups |
| 161.62 | B | 161.89 | 161.37 | 0.93 ± 0.01 | 0.13 | Se 67%, Si 19%; bends Si₅O₄Se₁₂ groups |
| 164.34 | B | 164.54 | 164.16 | 0.67 ± 0.03 | 0.10 | Se 68%, Si 19%; bends Si₅O₄Se₁₂ groups |
| 169.52 | A | 169.89 | 169.15 | 1.32 ± 0.04 | 0.18 | Se 85%; bends Si₅Se₁₆ groups |
| 174.99 | A | 175.89 | 174.08 | 3.21 ± 0.09 | 0.43 | Se 92%; bends Si₅O₄Se₁₂ groups |
| 176.85 | B | 177.99 | 175.73 | 3.99 ± 0.05 | 0.53 | Se 87% |
| 178.05 | A | 178.89 | 177.22 | 2.96 ± 0.03 | 0.39 | Se 81% |
| 183.70 | B | 184.82 | 182.62 | 3.89 ± 0.01 | 0.50 | Se 76%, O 17%; bends Si₅O₄Se₁₂ groups |
| 185.72 | A | 186.90 | 184.54 | 4.17 ± 0.10 | 0.53 | Se 95% |
| 190.13 | B | 191.28 | 188.99 | 4.06 ± 0.08 | 0.50 | Se 92% |
| 193.13 | A | 194.19 | 192.07 | 3.76 ± 0.11 | 0.46 | Se 97%; stretches Sn–Se |
| 193.83 | B | 195.00 | 192.65 | 4.16 ± 0.11 | 0.51 | Se 98%; stretches Sn–Se |
| 196.52 | A | 197.61 | 195.42 | 3.89 ± 0.10 | 0.47 | Se 98%; stretches Sn–Se |
| 205.67 | A | 206.77 | 204.56 | 3.91 ± 0.09 | 0.45 | Se 96%; stretches Si–Se symmetrically |
| 208.32 | B | 209.15 | 207.56 | 2.81 ± 0.04 | 0.32 | Se 44%, O 35%, Sn 18%; bends Si₅O₄Se₁₂ groups |
| 209.32 | B | 210.53 | 208.13 | 4.26 ± 0.08 | 0.48 | Se 73%, Sn 15% |
| 211.62 | A | 212.78 | 210.44 | 4.15 ± 0.13 | 0.46 | Se 83% |
| 213.76 | B | 214.66 | 212.88 | 3.14 ± 0.06 | 0.35 | Se 79% |
| 213.81 | B | 214.73 | 212.89 | 3.26 ± 0.05 | 0.36 | Se 70% |
| 214.11 | A | 215.22 | 212.99 | 3.94 ± 0.12 | 0.43 | Se 92%; stretches Si–Se |
| 215.99 | B | 217.11 | 214.84 | 4.02 ± 0.13 | 0.44 | Se 88%; stretches Si–Se |
| 216.15 | A | 217.42 | 214.87 | 4.52 ± 0.11 | 0.49 | Se 66%, Sn 22%; stretches Sn–Se |
| 223.33 | B | 224.51 | 222.13 | 4.21 ± 0.13 | 0.44 | Se 73%, Sn 25%; stretches Sn–Se |
| 223.52 | A | 224.38 | 222.64 | 3.09 ± 0.11 | 0.33 | Se 88%; stretches Si–Se |
| 224.60 | B | 225.82 | 223.37 | 4.35 ± 0.12 | 0.46 | Se 61%, Sn 30%; stretches Sn–Se |
| 224.85 | A | 225.87 | 223.82 | 3.63 ± 0.11 | 0.38 | Se 78%, Sn 21%; stretches Sn–Se |
| 225.76 | A | 226.84 | 224.65 | 3.88 ± 0.13 | 0.40 | Se 76%, Sn 23%; stretches Sn–Se |
| 226.72 | B | 227.75 | 225.66 | 3.71 ± 0.13 | 0.39 | Se 73%, Sn 25%; stretches Sn–Se |
| 227.36 | A | 228.57 | 226.13 | 4.32 ± 0.14 | 0.45 | Se 65%, Sn 32%; stretches Sn–Se |
| 228.59 | B | 229.79 | 227.37 | 4.29 ± 0.13 | 0.44 | Se 62%, Sn 29%; stretches Sn–Se |
| 228.99 | A | 229.94 | 227.99 | 3.47 ± 0.15 | 0.36 | Se 70%, Sn 29%; stretches Sn–Se |
| 231.74 | B | 232.61 | 230.83 | 3.15 ± 0.12 | 0.32 | Se 67%, Sn 21%; stretches Sn–Se |
| 235.11 | B | 236.23 | 233.96 | 4.02 ± 0.16 | 0.40 | Se 60%, Sn 35%; stretches Sn–Se |
| 235.34 | A | 236.65 | 234.00 | 4.68 ± 0.17 | 0.47 | Se 64%, Sn 35%; stretches Sn–Se |
| 239.69 | B | 241.11 | 238.24 | 5.08 ± 0.17 | 0.50 | Se 59%, Sn 37%; stretches Sn–Se |
| 240.91 | A | 242.32 | 239.48 | 5.02 ± 0.16 | 0.49 | Se 59%, Sn 40%; stretches Sn–Se |
| 241.69 | B | 242.85 | 240.51 | 4.15 ± 0.14 | 0.40 | Se 59%, Sn 30%; stretches Sn–Se |
| 242.73 | A | 243.98 | 241.45 | 4.48 ± 0.16 | 0.43 | Se 58%, Sn 39%; stretches Sn–Se |
| 243.32 | A | 244.68 | 241.90 | 4.92 ± 0.19 | 0.48 | Se 58%, Sn 40%; stretches Sn–Se |
| 244.00 | B | 245.13 | 242.84 | 4.06 ± 0.14 | 0.39 | Se 59%, Sn 27%; stretches Sn–Se |
| 244.86 | A | 246.13 | 243.55 | 4.58 ± 0.15 | 0.44 | Se 56%, Sn 39%; stretches Sn–Se |
| 246.23 | B | 247.37 | 245.06 | 4.09 ± 0.15 | 0.39 | Se 57%, Sn 38%; stretches Sn–Se |
| 246.89 | A | 248.08 | 245.66 | 4.28 ± 0.15 | 0.41 | Se 58%, Sn 41%; stretches Sn–Se |
| 247.73 | B | 248.82 | 246.60 | 3.92 ± 0.15 | 0.37 | Se 59%, Sn 36%; stretches Sn–Se |
| 249.92 | B | 250.93 | 248.87 | 3.64 ± 0.14 | 0.34 | Se 59%, Sn 37%; stretches Sn–Se |
| 251.45 | A | 252.40 | 250.47 | 3.41 ± 0.13 | 0.32 | Se 57%, Sn 29%; stretches Sn–Se |
| 253.43 | A | 254.43 | 252.40 | 3.59 ± 0.12 | 0.33 | Se 55%, Sn 30%; stretches Sn–Se |
| 259.87 | B | 260.79 | 258.94 | 3.27 ± 0.08 | 0.30 | Se 50%, O 26%, Sn 17%; stretches Sn–Se |
| 261.04 | B | 261.96 | 260.08 | 3.32 ± 0.13 | 0.30 | Se 53%, O 20%, Sn 19%; stretches Sn–Se |
| 267.50 | A | 268.76 | 266.28 | 4.39 ± 0.03 | 0.39 | O 49%, Se 39% |
| 325.46 | A | 326.38 | 324.56 | 3.23 ± 0.02 | 0.23 | O 73%; bends Si₅O₄Se₁₂ groups |
| 329.07 | A | 329.96 | 328.23 | 3.08 ± 0.02 | 0.22 | O 60%, Si 26% |
| 356.98 | B | 358.04 | 355.92 | 3.76 ± 0.08 | 0.25 | Si 49%, O 41% |
| 357.47 | A | 359.01 | 355.88 | 5.54 ± 0.21 | 0.36 | Si 75%, Se 25%; stretches Si–Se out of phase |
| 362.64 | B | 363.54 | 361.75 | 3.18 ± 0.05 | 0.21 | O 46%, Si 45%; bends Si₅O₄Se₁₂ groups |
| 376.05 | B | 377.43 | 374.61 | 4.98 ± 0.23 | 0.31 | Si 78%, Se 21%; stretches Si–Se out of phase |
| 378.69 | B | 380.10 | 377.21 | 5.10 ± 0.22 | 0.32 | Si 79%, Se 21%; stretches Si–Se out of phase |
| 386.83 | A | 388.33 | 385.30 | 5.37 ± 0.20 | 0.33 | Si 81%, Se 18%; stretches Si–Se |
| 386.94 | A | 388.19 | 385.65 | 4.50 ± 0.18 | 0.27 | Si 80%, Se 18%; stretches Si–Se out of phase |
| 390.61 | A | 391.92 | 389.30 | 4.63 ± 0.09 | 0.28 | O 63%, Si 31%; bends Si₅O₄Se₁₂ groups |
| 395.62 | B | 397.53 | 393.62 | 6.91 ± 0.31 | 0.41 | Si 81%, Se 18%; stretches Si–Se out of phase |
| 398.48 | A | 400.22 | 396.67 | 6.28 ± 0.26 | 0.37 | Si 76%, Se 17%; stretches Si–Se out of phase |
| 407.09 | B | 408.70 | 405.45 | 5.75 ± 0.20 | 0.33 | Si 81%, Se 18%; stretches Si–Se out of phase |
| 411.68 | A | 412.86 | 410.48 | 4.21 ± 0.15 | 0.24 | Si 80%; stretches Si–Se out of phase |
| 414.99 | B | 416.53 | 413.40 | 5.53 ± 0.20 | 0.31 | Si 82%, Se 18%; stretches Si–Se out of phase |
| 416.54 | B | 417.81 | 415.26 | 4.51 ± 0.13 | 0.26 | Si 79%; stretches Si–Se out of phase |
| 418.57 | A | 420.00 | 417.09 | 5.17 ± 0.19 | 0.29 | Si 81%; stretches Si–Se out of phase |
| 422.08 | B | 423.33 | 420.81 | 4.47 ± 0.15 | 0.25 | Si 78%; stretches Si–Se out of phase |
| 434.01 | B | 435.04 | 432.90 | 3.79 ± 0.23 | 0.21 | Si 83%, Se 16%; stretches Si–Se out of phase |
| 434.15 | A | 435.10 | 433.13 | 3.48 ± 0.22 | 0.19 | Si 82%, Se 16%; stretches Si–Se out of phase |
| 436.40 | B | 437.67 | 435.04 | 4.66 ± 0.25 | 0.25 | Si 83%, Se 16%; stretches Si–Se out of phase |
| 438.76 | A | 440.23 | 437.25 | 5.29 ± 0.19 | 0.28 | Si 84%, Se 15%; stretches Si–Se |
| 444.02 | A | 445.10 | 442.86 | 3.98 ± 0.24 | 0.21 | Si 83%, Se 16%; stretches Si–Se out of phase |
| 445.63 | A | 447.24 | 443.96 | 5.81 ± 0.24 | 0.31 | Si 83%, Se 16%; stretches Si–Se out of phase |
| 446.23 | B | 447.61 | 444.79 | 4.99 ± 0.23 | 0.26 | Si 83%, Se 16%; stretches Si–Se out of phase |
| 450.09 | B | 451.50 | 448.62 | 5.11 ± 0.23 | 0.27 | Si 84%, Se 16%; stretches Si–Se out of phase |
| 450.93 | A | 452.16 | 449.63 | 4.47 ± 0.23 | 0.23 | Si 83%, Se 16%; stretches Si–Se |
| 453.34 | A | 455.15 | 451.49 | 6.47 ± 0.22 | 0.34 | Si 81%; stretches Si–Se out of phase |
| 455.86 | B | 457.45 | 454.20 | 5.75 ± 0.24 | 0.30 | Si 82%; stretches Si–Se out of phase |
| 456.00 | A | 457.76 | 454.18 | 6.34 ± 0.25 | 0.33 | Si 83%; stretches Si–Se out of phase |
| 463.82 | B | 465.23 | 462.36 | 5.08 ± 0.21 | 0.26 | Si 82%; stretches Si–Se |
| 466.59 | A | 468.17 | 464.97 | 5.67 ± 0.20 | 0.29 | Si 76%; stretches Si–Se out of phase |
| 470.26 | B | 471.89 | 468.58 | 5.85 ± 0.21 | 0.29 | Si 85%; stretches Si–Se |
| 473.30 | B | 474.71 | 471.86 | 5.04 ± 0.19 | 0.25 | Si 86%; stretches Si–Se |
| 516.89 | A | 520.16 | 513.54 | 11.71 ± 0.42 | 0.53 | Si 60%, O 38%; stretches Si–O symmetrically |
| 701.72 | A | 703.87 | 699.40 | 7.92 ± 0.47 | 0.27 | Si 85%; stretches Si–O |
| 716.05 | B | 718.58 | 713.38 | 9.20 ± 0.47 | 0.30 | Si 81%, O 19%; stretches Si–O |
| 716.33 | B | 718.89 | 713.61 | 9.34 ± 0.47 | 0.31 | Si 80%, O 20%; stretches Si–O |
| 1005.00 | A | 1004.90 | 1004.74 | 0.29 ± 0.65 | 0.01 | O 77%, Si 23%; stretches Si–O out of phase |
| 1009.32 | B | 1009.65 | 1008.66 | 1.75 ± 0.63 | 0.04 | O 77%, Si 23%; stretches Si–O out of phase |
| 1023.15 | B | 1023.00 | 1022.92 | 0.15 ± 0.68 | 0.00 | O 77%, Si 23%; stretches Si–O out of phase |
| 1100.82 | A | 1099.47 | 1101.80 | -4.12 ± 0.56 | -0.09 | O 86%; stretches Si–O |

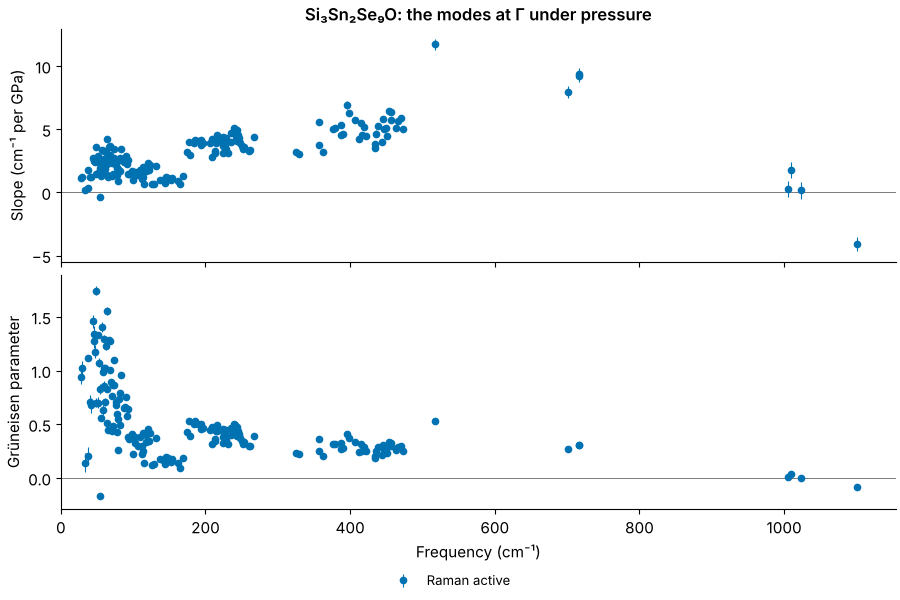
The slope with pressure (top) and the Grüneisen parameter (bottom) of each mode at Γ of polymorph F2 of Si3Sn2Se9O. An error bar is half the difference between the slopes from squeezing and from stretching.

The error bars are numerical, and rounded up. They leave out the functional's own error, which is usually the larger, and all effects of temperature.

```
Our DFT code, r²SCAN+rVV10, the forces in the squeezed cell: 60 atoms (C2 at rest), 4×3×2 k-points, 500 eV, 6 s (median of 181 runs) on one NVIDIA H100 GPU
Our DFT code, r²SCAN+rVV10, the forces in the stretched cell: 60 atoms (C2 at rest), 4×3×2 k-points, 500 eV, 7 s (median of 181 runs) on one NVIDIA H100 GPU
```

## Thermal expansion and heat capacity of polymorph F2

The phonons here are calculated in the learned interatomic potential that was used for the structure search.

A harmonic crystal doesn't expand. A real one does because its frequencies change with strain, so that straining it can lower the phonons' free energy at the cost of some elastic energy. Two routes are taken. The first expands to first order about the static structure, which gives every direction. The second finds the least of the free energy over several volumes, which also gives the bulk modulus against temperature, but it keeps the static shape of the cell at each volume. Neither includes the change of frequency that the phonons' own amplitudes bring.

Polymorph F2's values are those of ordering F2-1 (C2, 60 atoms) alone. It stands for 100% of the weight at 300 K, which is its own and that of any other orderings that weren't calculated and are assigned to it. It is periodic, so disorder among the sites isn't included.

### Polymorph F2

The ordering (C2, 60 atoms) was taken from DFT and relaxed again in the learned potential, since phonons need a structure at rest in the forces that are used. Its volume went from 26.833 to 26.136 Å³ per atom, a change of −2.6%, and the furthest that an atom moved within the cell was 0.063 Å. The conventional cell is then a = 18.306, b = 9.344 and c = 18.336 Å, with α = 90.0°, β = 90.3° and γ = 90.0°.

The force constants come from moving each of the 60 atoms of the primitive cell by ±0.02 Å along three axes, in a supercell of 1560 atoms whose shortest repeat is 36.7 Å. On a mesh of 8×8×4 wave vectors, which avoids Γ, the frequencies reach 33.65 THz and average 6.66 THz. The lowest is 0.09 THz, so none is imaginary.

The mesh's modes are spread as follows, per atom of the crystal. Each mode is divided among the elements by their shares of its kinetic energy.

| Frequency (THz) | All | O | Si | Se | Sn |
| --- | --- | --- | --- | --- | --- |
| 0.00 to 1.12 | 0.1044 | 0.0019 | 0.0071 | 0.0756 | 0.0198 |
| 1.12 to 2.24 | 0.6086 | 0.0044 | 0.0213 | 0.4691 | 0.1138 |
| 2.24 to 3.37 | 0.4208 | 0.0039 | 0.0196 | 0.3383 | 0.0590 |
| 3.37 to 4.49 | 0.3085 | 0.0069 | 0.0369 | 0.2251 | 0.0396 |
| 4.49 to 5.61 | 0.1312 | 0.0082 | 0.0172 | 0.1012 | 0.0046 |
| 5.61 to 6.73 | 0.2424 | 0.0168 | 0.0039 | 0.2085 | 0.0134 |
| 6.73 to 7.85 | 0.4173 | 0.0167 | 0.0062 | 0.2618 | 0.1326 |
| 7.85 to 8.97 | 0.0667 | 0.0157 | 0.0033 | 0.0330 | 0.0147 |
| 8.97 to 10.10 | 0.0333 | 0.0220 | 0.0064 | 0.0047 | 0.0002 |
| 10.10 to 11.22 | 0.0385 | 0.0148 | 0.0191 | 0.0046 | 0.0001 |
| 11.22 to 12.34 | 0.1266 | 0.0119 | 0.0916 | 0.0226 | 0.0005 |
| 12.34 to 13.46 | 0.1210 | 0.0039 | 0.0980 | 0.0184 | 0.0007 |
| 13.46 to 14.58 | 0.2395 | 0.0061 | 0.1971 | 0.0353 | 0.0010 |
| 14.58 to 15.70 | 0.0107 | 0.0011 | 0.0084 | 0.0011 | 0.0000 |
| 15.70 to 16.83 | 0.0138 | 0.0049 | 0.0085 | 0.0004 | 0.0000 |
| 20.19 to 21.31 | 0.0167 | 0.0023 | 0.0143 | 0.0001 | 0.0000 |
| 21.31 to 22.43 | 0.0333 | 0.0062 | 0.0270 | 0.0001 | 0.0000 |
| 30.29 to 31.41 | 0.0500 | 0.0383 | 0.0117 | 0.0000 | 0.0000 |
| 32.53 to 33.65 | 0.0167 | 0.0142 | 0.0024 | 0.0000 | 0.0000 |

#### Heat capacity and entropy

With x = hν/kT, a mode adds k·x²eˣ/(eˣ − 1)² to the heat capacity, k[x/(eˣ − 1) − ln(1 − e⁻ˣ)] to the entropy, and hν/2 + kT ln(1 − e⁻ˣ) to the free energy. These are averaged over the mesh, and given per atom. The mean square frequency is 79.38 THz², which corresponds to a Debye temperature of (h/k)·√(5⟨ν²⟩/3) = 552 K.

| T (K) | Free energy (meV) | Energy (meV) | Entropy (k) | Cv (k) | Cv (J/(g K)) |
| --- | --- | --- | --- | --- | --- |
| 0 | 41.33 | 41.33 | 0.0000 | 0.0000 | 0.0000 |
| 30 | 41.12 | 41.84 | 0.2805 | 0.5634 | 0.0670 |
| 40 | 40.79 | 42.43 | 0.4768 | 0.8052 | 0.0958 |
| 50 | 40.29 | 43.22 | 0.6790 | 1.0096 | 0.1201 |
| 75 | 38.30 | 45.85 | 1.1688 | 1.4126 | 0.1680 |
| 100 | 35.29 | 49.23 | 1.6183 | 1.7132 | 0.2038 |
| 125 | 31.35 | 53.18 | 2.0265 | 1.9440 | 0.2313 |
| 150 | 26.58 | 57.57 | 2.3975 | 2.1234 | 0.2526 |
| 200 | 14.81 | 67.30 | 3.0457 | 2.3753 | 0.2826 |
| 250 | 0.48 | 77.91 | 3.5942 | 2.5361 | 0.3017 |
| 300 | −16.05 | 89.08 | 4.0667 | 2.6436 | 0.3145 |
| 350 | −34.48 | 100.64 | 4.4802 | 2.7186 | 0.3234 |
| 400 | −54.59 | 112.48 | 4.8469 | 2.7728 | 0.3298 |
| 450 | −76.20 | 124.52 | 5.1760 | 2.8131 | 0.3346 |
| 500 | −99.15 | 136.71 | 5.4740 | 2.8439 | 0.3383 |
| 600 | −148.63 | 161.41 | 5.9966 | 2.8868 | 0.3434 |
| 700 | −202.28 | 186.42 | 6.4438 | 2.9144 | 0.3467 |
| 800 | −259.53 | 211.62 | 6.8343 | 2.9332 | 0.3489 |
| 900 | −319.94 | 236.95 | 7.1806 | 2.9464 | 0.3505 |
| 1000 | −383.18 | 262.39 | 7.4915 | 2.9562 | 0.3517 |

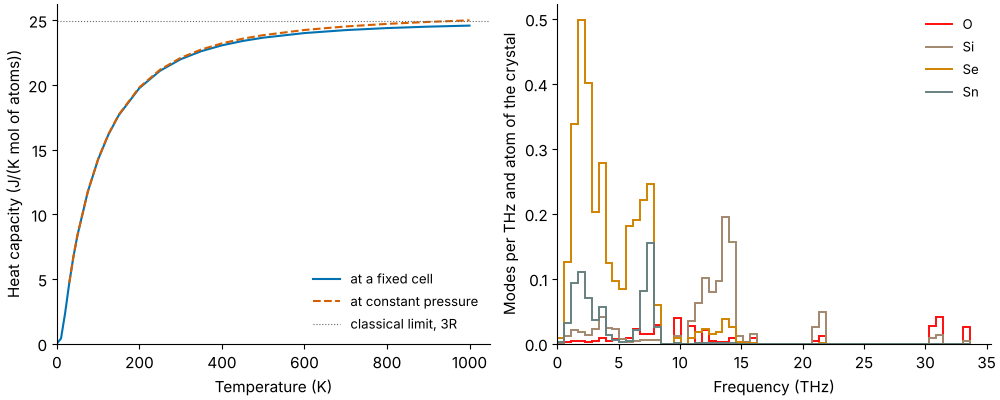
The lattice's heat capacity in F2 (left), and the density of the phonons from which it comes, divided among the elements by their shares of each mode's kinetic energy (right).

#### Stiffness

The cell was strained by ±0.6% in each of the six Voigt directions, with shears as engineering strains, and its atoms were relaxed each time. x, y and z are the Cartesian axes in which the conventional cell's unit vectors are a = (1.000, 0.000, 0.000), b = (0.000, 1.000, 0.000), c = (−0.005, 0.000, 1.000). Stresses are in GPa, and positive in tension.

| Strain | xx | yy | zz | yz | xz | xy | Energy (meV/atom) | Largest shift (Å) |
| --- | --- | --- | --- | --- | --- | --- | --- | --- |
| +xx | 0.247 | 0.143 | 0.047 | 0.000 | −0.018 | 0.000 | 0.125 | 0.019 |
| −xx | −0.257 | −0.149 | −0.050 | 0.000 | 0.017 | 0.000 | 0.128 | 0.019 |
| +yy | 0.143 | 0.276 | 0.144 | 0.000 | 0.001 | 0.000 | 0.138 | 0.011 |
| −yy | −0.148 | −0.279 | −0.149 | 0.000 | −0.001 | 0.000 | 0.139 | 0.012 |
| +zz | 0.047 | 0.143 | 0.241 | 0.000 | 0.014 | 0.000 | 0.122 | 0.019 |
| −zz | −0.050 | −0.150 | −0.250 | 0.000 | −0.013 | 0.000 | 0.125 | 0.019 |
| +yz | −0.001 | −0.001 | −0.001 | 0.145 | 0.000 | 0.003 | 0.074 | 0.015 |
| −yz | −0.001 | −0.001 | −0.001 | −0.145 | 0.000 | −0.003 | 0.074 | 0.015 |
| +xz | −0.018 | 0.000 | 0.013 | 0.000 | 0.088 | 0.000 | 0.046 | 0.009 |
| −xz | 0.017 | −0.002 | −0.014 | 0.000 | −0.088 | 0.000 | 0.046 | 0.009 |
| +xy | −0.001 | −0.001 | −0.001 | 0.003 | 0.000 | 0.150 | 0.076 | 0.013 |
| −xy | −0.001 | −0.001 | −0.001 | −0.003 | 0.000 | −0.150 | 0.076 | 0.013 |

Each column of the stiffness is the difference between two such stresses over 0.012. So C₁₁ = (0.247 − (−0.257))/0.012 = 42.0 GPa. Making the matrix symmetric and giving it the relaxed structure's symmetry changes no entry by more than 0.1 GPa.

| C (GPa) | xx | yy | zz | yz | xz | xy |
| --- | --- | --- | --- | --- | --- | --- |
| xx | 42.0 | 24.3 | 8.1 | 0.0 | −2.9 | 0.0 |
| yy | 24.3 | 46.3 | 24.4 | 0.0 | 0.2 | 0.0 |
| zz | 8.1 | 24.4 | 40.9 | 0.0 | 2.2 | 0.0 |
| yz | 0.0 | 0.0 | 0.0 | 24.2 | 0.0 | 0.5 |
| xz | −2.9 | 0.2 | 2.2 | 0.0 | 14.6 | 0.0 |
| xy | 0.0 | 0.0 | 0.0 | 0.5 | 0.0 | 25.0 |

Its least eigenvalue is 13.2 GPa, so it resists every strain. Its inverse is the compliance S, and one over the sum of S's upper left nine entries is the static bulk modulus under even pressure, 24.8 GPa.

#### Grüneisen parameters

The force constants were calculated again in each of the twelve strained cells. A mode with eigenvector e and angular frequency ω then has γᵢ = −⟨e|∂D/∂εᵢ|e⟩/(2ω²) = −∂ln ω/∂εᵢ, where D is the dynamical matrix, and its volume parameter is the mean of γ along x, y and z. The optical modes at Γ are these. Each tensor is given the relaxed structure's symmetry, since a supercell can have less. Modes within 0.005 THz share their mean. No separate long-range electric term is added to the phonons, so the splitting of longitudinal from transverse optical modes is missing at Γ and rough near it.

| Mode | THz | Mostly | γ xx | γ yy | γ zz | γ volume |
| --- | --- | --- | --- | --- | --- | --- |
| 4 | 0.86 | Se 71% | 1.51 | 1.10 | 0.63 | 1.08 |
| 5 | 0.89 | Se 72% | 1.20 | 1.15 | 1.28 | 1.21 |
| 6 | 1.04 | Se 78% | −0.75 | −0.17 | 1.10 | 0.06 |
| 7 | 1.16 | Se 84% | 0.75 | 0.69 | 0.71 | 0.72 |
| 8 | 1.16 | Se 69% | 0.75 | 0.69 | 0.71 | 0.72 |
| 9 | 1.24 | Se 82% | 0.05 | 0.88 | 1.72 | 0.88 |
| 10 | 1.27 | Se 81% | 0.92 | 0.53 | 0.79 | 0.75 |
| 11 | 1.35 | Se 78% | 0.81 | 1.03 | 2.03 | 1.29 |
| 12 | 1.39 | Se 79% | 1.22 | 0.68 | 1.32 | 1.07 |
| 13 | 1.41 | Se 70% | 0.63 | 0.99 | 1.44 | 1.02 |
| 14 | 1.45 | Se 79% | 1.12 | 1.15 | 1.24 | 1.17 |
| 15 | 1.47 | Se 74% | 1.70 | 1.56 | 1.84 | 1.70 |
| 16 | 1.49 | Se 69% | 0.74 | 0.83 | 0.68 | 0.75 |
| 17 | 1.57 | Se 76% | 0.64 | 0.93 | 2.30 | 1.29 |
| 18 | 1.59 | Se 69% | 0.21 | 0.50 | 0.99 | 0.57 |
| 19 | 1.61 | Se 76% | 0.89 | 0.78 | 1.20 | 0.96 |
| 20 | 1.65 | Se 73% | 0.61 | 0.60 | 1.13 | 0.78 |
| 21 | 1.67 | Se 75% | −0.05 | 0.32 | 0.03 | 0.10 |
| 22 | 1.69 | Se 73% | 0.54 | 0.71 | 0.61 | 0.62 |
| 23 | 1.75 | Se 84% | 2.37 | 1.35 | 0.88 | 1.53 |
| 24 | 1.79 | Se 72% | 0.89 | 0.39 | 0.57 | 0.61 |
| 25 | 1.80 | Se 74% | 1.09 | 0.64 | 0.80 | 0.85 |
| 26 | 1.82 | Se 84% | 0.51 | 0.75 | 1.38 | 0.88 |
| 27 | 1.83 | Se 83% | 1.76 | 0.91 | 1.06 | 1.24 |
| 28 | 1.85 | Se 87% | 1.36 | 0.92 | 0.77 | 1.02 |
| 29 | 1.88 | Se 79% | 0.37 | 0.77 | 1.05 | 0.73 |
| 30 | 1.90 | Se 78% | 1.29 | 1.03 | 1.29 | 1.20 |
| 31 | 1.91 | Se 79% | 0.77 | 1.01 | 1.40 | 1.06 |
| 32 | 1.95 | Se 79% | 0.87 | 0.83 | 0.69 | 0.80 |
| 33 | 1.95 | Se 77% | 1.29 | 1.48 | 2.11 | 1.63 |
| 34 | 1.99 | Se 68% | 0.42 | 0.42 | 0.69 | 0.51 |
| 35 | 2.00 | Se 73% | 0.76 | 0.67 | 0.54 | 0.65 |
| 36 | 2.04 | Se 79% | 1.98 | 1.52 | 0.64 | 1.38 |
| 37 | 2.07 | Se 86% | 1.14 | 1.40 | 1.40 | 1.31 |
| 38 | 2.12 | Se 80% | 1.24 | 1.25 | 0.74 | 1.08 |
| 39 | 2.12 | Se 81% | 0.96 | 1.24 | 1.10 | 1.10 |
| 40 | 2.17 | Se 81% | 0.92 | 0.60 | 0.38 | 0.63 |
| 41 | 2.18 | Se 66% | 0.92 | 0.60 | 0.38 | 0.63 |
| 42 | 2.20 | Se 77% | 1.19 | 0.91 | 0.73 | 0.94 |
| 43 | 2.22 | Se 77% | 0.76 | 0.68 | 0.30 | 0.58 |
| 44 | 2.27 | Se 74% | 0.64 | 0.88 | 1.00 | 0.84 |
| 45 | 2.27 | Se 84% | 1.01 | 1.61 | 1.47 | 1.36 |
| 46 | 2.31 | Se 89% | 0.92 | 0.76 | 0.57 | 0.75 |
| 47 | 2.34 | Se 80% | 0.91 | 0.68 | 0.80 | 0.80 |
| 48 | 2.35 | Se 82% | 0.70 | 0.52 | 0.36 | 0.53 |
| 49 | 2.38 | Se 78% | 0.47 | 0.59 | 0.70 | 0.59 |
| 50 | 2.42 | Se 83% | −0.06 | 0.21 | 0.45 | 0.20 |
| 51 | 2.45 | Se 76% | 0.10 | 0.46 | 0.93 | 0.50 |
| 52 | 2.48 | Se 85% | 0.85 | 0.51 | 0.68 | 0.68 |
| 53 | 2.49 | Se 86% | 0.82 | 0.90 | 0.94 | 0.89 |
| 54 | 2.53 | Se 80% | 1.07 | 0.39 | 0.26 | 0.57 |
| 55 | 2.56 | Se 88% | 1.02 | 0.90 | 1.00 | 0.97 |
| 56 | 2.67 | Se 83% | 0.25 | 0.61 | 1.13 | 0.66 |
| 57 | 2.73 | Se 88% | 0.64 | 0.55 | 0.86 | 0.68 |
| 58 | 2.73 | Se 83% | 0.64 | 0.55 | 0.86 | 0.68 |
| 59 | 2.78 | Se 83% | 0.97 | 0.35 | 0.32 | 0.54 |
| 60 | 2.81 | Se 81% | 0.15 | 0.41 | 0.59 | 0.38 |
| 61 | 2.83 | Se 90% | 0.67 | 0.37 | 0.87 | 0.64 |
| 62 | 2.90 | Se 79% | 0.69 | 0.41 | 0.08 | 0.40 |
| 63 | 3.04 | Se 65% | 0.37 | 0.59 | 0.47 | 0.48 |
| 64 | 3.08 | Se 62% | 0.23 | 0.27 | 0.11 | 0.20 |
| 65 | 3.12 | Se 76% | 0.45 | 0.38 | 0.46 | 0.43 |
| 66 | 3.15 | Se 81% | 0.27 | 0.45 | 0.23 | 0.31 |
| 67 | 3.26 | Se 76% | 0.33 | 0.51 | 0.17 | 0.34 |
| 68 | 3.34 | Se 81% | 0.45 | 0.64 | 0.26 | 0.45 |
| 69 | 3.42 | Se 78% | 0.26 | 0.57 | 0.24 | 0.36 |
| 70 | 3.44 | Se 69% | 0.13 | 0.44 | 0.22 | 0.27 |
| 71 | 3.48 | Se 66% | 0.22 | 0.41 | 0.15 | 0.26 |
| 72 | 3.51 | Se 74% | 0.55 | 0.71 | 0.41 | 0.55 |
| 73 | 3.53 | Se 70% | 0.13 | 0.26 | 0.14 | 0.18 |
| 74 | 3.60 | Se 77% | 0.28 | 0.50 | 0.34 | 0.37 |
| 75 | 3.62 | Se 70% | 0.40 | 0.55 | 0.41 | 0.45 |
| 76 | 3.70 | Se 70% | 0.50 | 0.62 | 0.39 | 0.50 |
| 77 | 3.71 | Se 71% | 0.33 | 0.44 | 0.32 | 0.36 |
| 78 | 3.77 | Se 68% | 0.33 | 0.50 | 0.34 | 0.39 |
| 79 | 3.79 | Se 73% | 0.42 | 0.72 | 0.39 | 0.51 |
| 80 | 3.86 | Se 76% | 0.02 | 0.24 | 0.18 | 0.15 |
| 81 | 3.92 | Se 75% | 0.13 | 0.23 | 0.10 | 0.15 |
| 82 | 4.03 | Se 74% | 0.43 | 0.37 | 0.34 | 0.38 |
| 83 | 4.18 | Se 82% | 0.20 | 0.22 | 0.14 | 0.19 |
| 84 | 4.32 | Se 77% | 0.15 | 0.22 | 0.19 | 0.18 |
| 85 | 4.37 | Se 80% | 0.17 | 0.05 | 0.11 | 0.11 |
| 86 | 4.43 | Se 63% | 0.21 | 0.27 | 0.21 | 0.23 |
| 87 | 4.52 | Se 69% | 0.20 | −0.01 | 0.21 | 0.14 |
| 88 | 4.63 | Se 82% | 0.15 | 0.19 | 0.16 | 0.17 |
| 89 | 4.64 | Se 84% | 0.17 | 0.25 | 0.18 | 0.20 |
| 90 | 4.94 | Se 67% | 0.12 | 0.23 | 0.12 | 0.16 |
| 91 | 5.02 | Se 68% | 0.07 | 0.26 | 0.07 | 0.14 |
| 92 | 5.15 | Se 84% | 0.18 | 0.17 | 0.20 | 0.19 |
| 93 | 5.38 | Se 86% | 0.29 | 0.27 | 0.25 | 0.27 |
| 94 | 5.49 | Se 84% | 0.55 | 0.74 | 0.50 | 0.60 |
| 95 | 5.53 | Se 88% | 0.56 | 0.59 | 0.53 | 0.56 |
| 96 | 5.69 | Se 71% | 0.56 | 0.67 | 0.39 | 0.54 |
| 97 | 5.78 | Se 94% | 0.53 | 0.64 | 0.52 | 0.56 |
| 98 | 5.90 | Se 90% | 0.44 | 0.56 | 0.56 | 0.52 |
| 99 | 6.01 | Se 97% | 0.42 | 0.57 | 0.45 | 0.48 |
| 100 | 6.02 | Se 98% | 0.44 | 0.61 | 0.55 | 0.53 |
| 101 | 6.12 | Se 98% | 0.40 | 0.57 | 0.51 | 0.49 |
| 102 | 6.33 | Se 95% | 0.43 | 0.54 | 0.43 | 0.47 |
| 103 | 6.41 | Se 51% | 0.44 | 0.46 | 0.19 | 0.36 |
| 104 | 6.45 | Se 71% | 0.43 | 0.53 | 0.44 | 0.47 |
| 105 | 6.53 | Se 87% | 0.42 | 0.53 | 0.44 | 0.46 |
| 106 | 6.59 | Se 85% | 0.27 | 0.44 | 0.40 | 0.37 |
| 107 | 6.60 | Se 94% | 0.39 | 0.54 | 0.42 | 0.45 |
| 108 | 6.61 | Se 68% | 0.27 | 0.41 | 0.39 | 0.36 |
| 109 | 6.65 | Se 88% | 0.38 | 0.47 | 0.40 | 0.42 |
| 110 | 6.72 | Se 62% | 0.54 | 0.52 | 0.40 | 0.49 |
| 111 | 6.91 | Se 96% | 0.26 | 0.35 | 0.26 | 0.29 |
| 112 | 6.97 | Se 72% | 0.37 | 0.30 | 0.49 | 0.39 |
| 113 | 6.99 | Se 58% | 0.47 | 0.58 | 0.45 | 0.50 |
| 114 | 7.01 | Se 74% | 0.21 | 0.23 | 0.56 | 0.33 |
| 115 | 7.05 | Se 70% | 0.44 | 0.28 | 0.40 | 0.37 |
| 116 | 7.07 | Se 70% | 0.42 | 0.35 | 0.34 | 0.37 |
| 117 | 7.10 | Se 65% | 0.47 | 0.52 | 0.36 | 0.45 |
| 118 | 7.13 | Se 63% | 0.49 | 0.55 | 0.35 | 0.47 |
| 119 | 7.16 | Se 68% | 0.33 | 0.41 | 0.35 | 0.36 |
| 120 | 7.19 | Se 64% | 0.39 | 0.46 | 0.26 | 0.37 |
| 121 | 7.34 | Se 61% | 0.27 | 0.60 | 0.44 | 0.44 |
| 122 | 7.38 | Se 62% | 0.47 | 0.77 | 0.41 | 0.55 |
| 123 | 7.49 | Se 60% | 0.41 | 0.72 | 0.47 | 0.53 |
| 124 | 7.53 | Se 60% | 0.42 | 0.63 | 0.34 | 0.46 |
| 125 | 7.53 | Se 58% | 0.24 | 0.67 | 0.66 | 0.53 |
| 126 | 7.59 | Se 56% | 0.51 | 0.74 | 0.30 | 0.52 |
| 127 | 7.60 | Se 58% | 0.38 | 0.59 | 0.36 | 0.45 |
| 128 | 7.62 | Se 57% | 0.44 | 0.71 | 0.42 | 0.53 |
| 129 | 7.63 | Se 55% | 0.46 | 0.67 | 0.37 | 0.50 |
| 130 | 7.67 | Se 57% | 0.42 | 0.61 | 0.30 | 0.44 |
| 131 | 7.72 | Se 57% | 0.30 | 0.56 | 0.42 | 0.43 |
| 132 | 7.73 | Se 58% | 0.17 | 0.54 | 0.53 | 0.41 |
| 133 | 7.80 | Se 58% | 0.42 | 0.56 | 0.24 | 0.41 |
| 134 | 7.82 | Se 56% | 0.34 | 0.48 | 0.21 | 0.34 |
| 135 | 7.88 | Se 55% | 0.38 | 0.61 | 0.29 | 0.43 |
| 136 | 8.05 | Se 51% | 0.29 | 0.66 | 0.22 | 0.39 |
| 137 | 8.10 | Se 53% | 0.31 | 0.63 | 0.21 | 0.39 |
| 138 | 8.22 | O 45% | 0.46 | 0.66 | 0.21 | 0.45 |
| 139 | 9.94 | O 71% | 0.34 | 0.02 | 0.15 | 0.17 |
| 140 | 10.04 | O 61% | 0.22 | 0.56 | 0.21 | 0.33 |
| 141 | 10.92 | Si 48% | 0.44 | 0.50 | 0.06 | 0.33 |
| 142 | 11.08 | O 47% | 0.10 | 0.48 | 0.28 | 0.29 |
| 143 | 11.16 | Si 75% | 0.34 | 0.14 | 0.33 | 0.27 |
| 144 | 11.68 | Si 79% | 0.27 | 0.12 | 0.29 | 0.23 |
| 145 | 11.77 | Si 78% | 0.37 | 0.13 | 0.25 | 0.25 |
| 146 | 11.92 | Si 65% | 0.34 | 0.09 | 0.28 | 0.23 |
| 147 | 11.94 | Si 74% | 0.30 | 0.06 | 0.26 | 0.20 |
| 148 | 11.97 | Si 49% | 0.32 | 0.13 | 0.23 | 0.23 |
| 149 | 12.23 | Si 80% | 0.43 | 0.33 | 0.40 | 0.38 |
| 150 | 12.29 | Si 78% | 0.42 | 0.25 | 0.35 | 0.34 |
| 151 | 12.68 | Si 81% | 0.15 | 0.49 | 0.44 | 0.36 |
| 152 | 12.70 | Si 81% | 0.28 | 0.28 | 0.19 | 0.25 |
| 153 | 12.85 | Si 80% | 0.32 | 0.32 | 0.19 | 0.28 |
| 154 | 12.91 | Si 81% | 0.34 | 0.38 | 0.22 | 0.31 |
| 155 | 12.91 | Si 82% | 0.34 | 0.38 | 0.22 | 0.31 |
| 156 | 13.03 | Si 78% | 0.18 | 0.31 | 0.28 | 0.26 |
| 157 | 13.39 | Si 83% | 0.33 | 0.60 | 0.07 | 0.33 |
| 158 | 13.39 | Si 82% | 0.36 | 0.61 | 0.01 | 0.32 |
| 159 | 13.46 | Si 83% | 0.08 | 0.60 | 0.38 | 0.35 |
| 160 | 13.58 | Si 84% | 0.18 | 0.48 | 0.34 | 0.33 |
| 161 | 13.71 | Si 83% | 0.11 | 0.54 | 0.31 | 0.32 |
| 162 | 13.76 | Si 83% | 0.24 | 0.54 | 0.32 | 0.37 |
| 163 | 13.78 | Si 83% | 0.34 | 0.51 | 0.18 | 0.34 |
| 164 | 13.91 | Si 83% | 0.13 | 0.49 | 0.36 | 0.33 |
| 165 | 13.94 | Si 83% | 0.24 | 0.48 | 0.21 | 0.31 |
| 166 | 13.98 | Si 80% | 0.32 | 0.59 | 0.31 | 0.41 |
| 167 | 14.06 | Si 83% | 0.27 | 0.53 | 0.34 | 0.38 |
| 168 | 14.08 | Si 82% | 0.37 | 0.62 | 0.18 | 0.39 |
| 169 | 14.31 | Si 82% | 0.21 | 0.57 | 0.26 | 0.35 |
| 170 | 14.37 | Si 77% | 0.29 | 0.63 | 0.23 | 0.39 |
| 171 | 14.50 | Si 85% | 0.19 | 0.51 | 0.36 | 0.36 |
| 172 | 14.60 | Si 86% | 0.31 | 0.46 | 0.15 | 0.30 |
| 173 | 15.70 | Si 61% | 0.60 | 0.89 | 0.43 | 0.64 |
| 174 | 21.30 | Si 86% | 0.31 | 0.30 | 0.21 | 0.27 |
| 175 | 21.72 | Si 82% | 0.28 | 0.63 | 0.30 | 0.40 |
| 176 | 21.74 | Si 80% | 0.41 | 0.64 | 0.17 | 0.41 |
| 177 | 30.58 | O 77% | 0.00 | −0.05 | 0.00 | −0.01 |
| 178 | 30.71 | O 77% | 0.15 | 0.18 | −0.09 | 0.08 |
| 179 | 31.11 | O 77% | −0.13 | 0.20 | 0.11 | 0.06 |
| 180 | 33.64 | O 85% | −0.13 | −0.11 | −0.06 | −0.10 |

Over the whole mesh, with the branches numbered by frequency at each wave vector:

| Branch | Range (THz) | Mean γ | Its standard deviation | Heat capacity at 300 K (k) | Mostly |
| --- | --- | --- | --- | --- | --- |
| 1 | 0.09 to 0.86 | 0.45 | 0.57 | 0.991 | Se 70% |
| 2 | 0.21 to 0.96 | 0.60 | 0.42 | 0.999 | Se 71% |
| 3 | 0.35 to 1.01 | 0.84 | 0.37 | 0.998 | Se 72% |
| 4 | 0.69 to 1.10 | 0.76 | 0.36 | 0.998 | Se 72% |
| 5 | 0.72 to 1.14 | 0.78 | 0.34 | 0.998 | Se 73% |
| 6 | 0.98 to 1.19 | 0.77 | 0.26 | 0.997 | Se 74% |
| 7 | 1.05 to 1.24 | 0.82 | 0.23 | 0.997 | Se 75% |
| 8 | 1.12 to 1.27 | 0.90 | 0.25 | 0.997 | Se 75% |
| 9 | 1.15 to 1.31 | 0.92 | 0.18 | 0.997 | Se 74% |
| 10 | 1.19 to 1.36 | 0.95 | 0.20 | 0.997 | Se 74% |
| 11 | 1.26 to 1.40 | 1.05 | 0.16 | 0.996 | Se 74% |
| 12 | 1.29 to 1.42 | 1.03 | 0.20 | 0.996 | Se 74% |
| 13 | 1.33 to 1.44 | 0.99 | 0.25 | 0.996 | Se 73% |
| 14 | 1.34 to 1.47 | 1.03 | 0.20 | 0.996 | Se 74% |
| 15 | 1.39 to 1.50 | 0.97 | 0.18 | 0.996 | Se 73% |
| 16 | 1.42 to 1.53 | 0.99 | 0.18 | 0.995 | Se 72% |
| 17 | 1.46 to 1.57 | 1.00 | 0.20 | 0.995 | Se 74% |
| 18 | 1.48 to 1.60 | 0.92 | 0.17 | 0.995 | Se 73% |
| 19 | 1.51 to 1.61 | 0.98 | 0.18 | 0.995 | Se 75% |
| 20 | 1.58 to 1.66 | 0.96 | 0.16 | 0.994 | Se 75% |
| 21 | 1.60 to 1.68 | 0.99 | 0.16 | 0.994 | Se 76% |
| 22 | 1.63 to 1.71 | 1.01 | 0.15 | 0.994 | Se 77% |
| 23 | 1.66 to 1.75 | 0.95 | 0.15 | 0.994 | Se 78% |
| 24 | 1.69 to 1.77 | 0.90 | 0.17 | 0.994 | Se 77% |
| 25 | 1.72 to 1.79 | 0.95 | 0.14 | 0.993 | Se 79% |
| 26 | 1.76 to 1.81 | 0.95 | 0.14 | 0.993 | Se 78% |
| 27 | 1.79 to 1.84 | 1.04 | 0.20 | 0.993 | Se 79% |
| 28 | 1.81 to 1.87 | 1.07 | 0.16 | 0.993 | Se 80% |
| 29 | 1.84 to 1.91 | 1.06 | 0.14 | 0.993 | Se 80% |
| 30 | 1.87 to 1.94 | 1.01 | 0.13 | 0.992 | Se 80% |
| 31 | 1.89 to 1.95 | 0.99 | 0.16 | 0.992 | Se 80% |
| 32 | 1.92 to 1.97 | 1.04 | 0.13 | 0.992 | Se 81% |
| 33 | 1.94 to 2.00 | 1.03 | 0.15 | 0.992 | Se 80% |
| 34 | 1.95 to 2.02 | 1.08 | 0.15 | 0.992 | Se 81% |
| 35 | 1.98 to 2.04 | 1.06 | 0.13 | 0.991 | Se 80% |
| 36 | 2.00 to 2.07 | 1.00 | 0.12 | 0.991 | Se 79% |
| 37 | 2.02 to 2.09 | 0.96 | 0.12 | 0.991 | Se 78% |
| 38 | 2.04 to 2.13 | 0.92 | 0.12 | 0.991 | Se 77% |
| 39 | 2.09 to 2.15 | 0.93 | 0.11 | 0.990 | Se 79% |
| 40 | 2.12 to 2.18 | 0.90 | 0.14 | 0.990 | Se 78% |
| 41 | 2.16 to 2.22 | 0.96 | 0.15 | 0.990 | Se 79% |
| 42 | 2.17 to 2.24 | 0.89 | 0.14 | 0.990 | Se 80% |
| 43 | 2.22 to 2.26 | 0.86 | 0.16 | 0.989 | Se 80% |
| 44 | 2.24 to 2.30 | 0.84 | 0.15 | 0.989 | Se 80% |
| 45 | 2.26 to 2.32 | 0.86 | 0.14 | 0.989 | Se 82% |
| 46 | 2.29 to 2.37 | 0.82 | 0.11 | 0.989 | Se 82% |
| 47 | 2.31 to 2.39 | 0.77 | 0.12 | 0.988 | Se 82% |
| 48 | 2.33 to 2.41 | 0.74 | 0.11 | 0.988 | Se 83% |
| 49 | 2.38 to 2.45 | 0.67 | 0.09 | 0.988 | Se 82% |
| 50 | 2.42 to 2.49 | 0.61 | 0.09 | 0.987 | Se 80% |
| 51 | 2.45 to 2.56 | 0.62 | 0.10 | 0.987 | Se 81% |
| 52 | 2.47 to 2.58 | 0.67 | 0.07 | 0.986 | Se 84% |
| 53 | 2.49 to 2.62 | 0.65 | 0.09 | 0.986 | Se 83% |
| 54 | 2.53 to 2.65 | 0.63 | 0.08 | 0.986 | Se 84% |
| 55 | 2.57 to 2.67 | 0.62 | 0.09 | 0.985 | Se 84% |
| 56 | 2.60 to 2.70 | 0.60 | 0.06 | 0.985 | Se 84% |
| 57 | 2.63 to 2.74 | 0.61 | 0.07 | 0.985 | Se 84% |
| 58 | 2.70 to 2.78 | 0.57 | 0.08 | 0.984 | Se 84% |
| 59 | 2.73 to 2.81 | 0.59 | 0.06 | 0.984 | Se 83% |
| 60 | 2.78 to 2.88 | 0.53 | 0.06 | 0.983 | Se 81% |
| 61 | 2.83 to 2.93 | 0.48 | 0.05 | 0.983 | Se 79% |
| 62 | 2.86 to 2.98 | 0.46 | 0.05 | 0.982 | Se 78% |
| 63 | 2.94 to 3.05 | 0.44 | 0.07 | 0.981 | Se 70% |
| 64 | 3.01 to 3.09 | 0.43 | 0.06 | 0.980 | Se 72% |
| 65 | 3.09 to 3.19 | 0.36 | 0.03 | 0.979 | Se 77% |
| 66 | 3.15 to 3.29 | 0.33 | 0.03 | 0.978 | Se 78% |
| 67 | 3.24 to 3.33 | 0.34 | 0.04 | 0.977 | Se 77% |
| 68 | 3.30 to 3.37 | 0.33 | 0.03 | 0.977 | Se 77% |
| 69 | 3.35 to 3.41 | 0.33 | 0.03 | 0.976 | Se 75% |
| 70 | 3.39 to 3.45 | 0.32 | 0.03 | 0.975 | Se 73% |
| 71 | 3.43 to 3.50 | 0.33 | 0.04 | 0.975 | Se 73% |
| 72 | 3.48 to 3.54 | 0.33 | 0.05 | 0.974 | Se 72% |
| 73 | 3.50 to 3.59 | 0.35 | 0.04 | 0.974 | Se 73% |
| 74 | 3.54 to 3.62 | 0.36 | 0.04 | 0.973 | Se 72% |
| 75 | 3.59 to 3.67 | 0.35 | 0.05 | 0.972 | Se 71% |
| 76 | 3.62 to 3.71 | 0.36 | 0.06 | 0.972 | Se 70% |
| 77 | 3.65 to 3.74 | 0.38 | 0.04 | 0.971 | Se 69% |
| 78 | 3.72 to 3.77 | 0.36 | 0.04 | 0.971 | Se 70% |
| 79 | 3.74 to 3.83 | 0.36 | 0.05 | 0.970 | Se 73% |
| 80 | 3.80 to 3.89 | 0.23 | 0.06 | 0.969 | Se 74% |
| 81 | 3.85 to 3.94 | 0.25 | 0.05 | 0.968 | Se 75% |
| 82 | 3.92 to 4.04 | 0.35 | 0.02 | 0.967 | Se 71% |
| 83 | 4.09 to 4.19 | 0.22 | 0.03 | 0.964 | Se 80% |
| 84 | 4.21 to 4.38 | 0.14 | 0.04 | 0.961 | Se 79% |
| 85 | 4.37 to 4.42 | 0.11 | 0.04 | 0.960 | Se 78% |
| 86 | 4.42 to 4.46 | 0.17 | 0.03 | 0.959 | Se 68% |
| 87 | 4.46 to 4.53 | 0.20 | 0.05 | 0.958 | Se 64% |
| 88 | 4.63 to 4.67 | 0.17 | 0.01 | 0.955 | Se 81% |
| 89 | 4.65 to 4.74 | 0.18 | 0.01 | 0.954 | Se 82% |
| 90 | 4.84 to 4.98 | 0.16 | 0.01 | 0.950 | Se 66% |
| 91 | 4.93 to 5.02 | 0.12 | 0.01 | 0.949 | Se 67% |
| 92 | 5.06 to 5.14 | 0.18 | 0.00 | 0.946 | Se 84% |
| 93 | 5.38 to 5.47 | 0.21 | 0.04 | 0.940 | Se 82% |
| 94 | 5.47 to 5.62 | 0.56 | 0.02 | 0.937 | Se 82% |
| 95 | 5.52 to 5.65 | 0.56 | 0.03 | 0.936 | Se 82% |
| 96 | 5.67 to 5.77 | 0.56 | 0.03 | 0.933 | Se 86% |
| 97 | 5.75 to 5.84 | 0.56 | 0.02 | 0.931 | Se 94% |
| 98 | 5.84 to 5.96 | 0.54 | 0.02 | 0.929 | Se 95% |
| 99 | 5.87 to 6.02 | 0.55 | 0.02 | 0.928 | Se 96% |
| 100 | 5.91 to 6.05 | 0.52 | 0.02 | 0.927 | Se 96% |
| 101 | 6.02 to 6.11 | 0.50 | 0.01 | 0.925 | Se 95% |
| 102 | 6.21 to 6.34 | 0.48 | 0.01 | 0.920 | Se 90% |
| 103 | 6.26 to 6.41 | 0.41 | 0.02 | 0.919 | Se 54% |
| 104 | 6.33 to 6.49 | 0.43 | 0.01 | 0.917 | Se 54% |
| 105 | 6.49 to 6.61 | 0.45 | 0.03 | 0.913 | Se 88% |
| 106 | 6.52 to 6.65 | 0.42 | 0.02 | 0.912 | Se 88% |
| 107 | 6.58 to 6.68 | 0.42 | 0.02 | 0.911 | Se 88% |
| 108 | 6.61 to 6.70 | 0.41 | 0.01 | 0.910 | Se 91% |
| 109 | 6.65 to 6.74 | 0.40 | 0.02 | 0.909 | Se 92% |
| 110 | 6.73 to 6.87 | 0.41 | 0.04 | 0.907 | Se 77% |
| 111 | 6.87 to 6.95 | 0.36 | 0.05 | 0.904 | Se 80% |
| 112 | 6.94 to 6.98 | 0.39 | 0.02 | 0.903 | Se 68% |
| 113 | 6.95 to 7.01 | 0.41 | 0.03 | 0.902 | Se 68% |
| 114 | 6.97 to 7.05 | 0.41 | 0.02 | 0.901 | Se 67% |
| 115 | 7.04 to 7.08 | 0.40 | 0.02 | 0.900 | Se 67% |
| 116 | 7.06 to 7.11 | 0.39 | 0.03 | 0.900 | Se 69% |
| 117 | 7.08 to 7.14 | 0.41 | 0.03 | 0.899 | Se 66% |
| 118 | 7.12 to 7.25 | 0.41 | 0.02 | 0.897 | Se 63% |
| 119 | 7.16 to 7.28 | 0.40 | 0.03 | 0.896 | Se 64% |
| 120 | 7.19 to 7.32 | 0.43 | 0.03 | 0.895 | Se 61% |
| 121 | 7.31 to 7.38 | 0.45 | 0.02 | 0.893 | Se 61% |
| 122 | 7.33 to 7.40 | 0.48 | 0.04 | 0.892 | Se 61% |
| 123 | 7.37 to 7.51 | 0.50 | 0.03 | 0.890 | Se 58% |
| 124 | 7.50 to 7.53 | 0.52 | 0.01 | 0.888 | Se 58% |
| 125 | 7.52 to 7.56 | 0.51 | 0.01 | 0.887 | Se 58% |
| 126 | 7.55 to 7.59 | 0.50 | 0.01 | 0.886 | Se 58% |
| 127 | 7.58 to 7.62 | 0.48 | 0.01 | 0.885 | Se 57% |
| 128 | 7.60 to 7.65 | 0.48 | 0.03 | 0.885 | Se 58% |
| 129 | 7.64 to 7.67 | 0.48 | 0.02 | 0.884 | Se 58% |
| 130 | 7.66 to 7.71 | 0.45 | 0.01 | 0.883 | Se 58% |
| 131 | 7.70 to 7.73 | 0.44 | 0.01 | 0.882 | Se 58% |
| 132 | 7.73 to 7.77 | 0.42 | 0.01 | 0.881 | Se 58% |
| 133 | 7.75 to 7.81 | 0.41 | 0.01 | 0.880 | Se 58% |
| 134 | 7.79 to 7.84 | 0.40 | 0.01 | 0.879 | Se 57% |
| 135 | 7.87 to 7.97 | 0.37 | 0.01 | 0.876 | Se 54% |
| 136 | 7.95 to 8.07 | 0.40 | 0.01 | 0.874 | Se 51% |
| 137 | 8.06 to 8.12 | 0.39 | 0.01 | 0.872 | Se 51% |
| 138 | 8.22 to 8.30 | 0.44 | 0.01 | 0.867 | Se 42% |
| 139 | 9.94 to 9.95 | 0.17 | 0.01 | 0.813 | O 72% |
| 140 | 10.02 to 10.05 | 0.33 | 0.01 | 0.810 | O 61% |
| 141 | 10.92 to 10.94 | 0.33 | 0.00 | 0.780 | Si 47% |
| 142 | 11.08 to 11.11 | 0.29 | 0.00 | 0.774 | O 46% |
| 143 | 11.17 to 11.37 | 0.26 | 0.00 | 0.768 | Si 75% |
| 144 | 11.65 to 11.71 | 0.22 | 0.01 | 0.753 | Si 79% |
| 145 | 11.69 to 11.77 | 0.24 | 0.00 | 0.752 | Si 79% |
| 146 | 11.89 to 11.94 | 0.20 | 0.00 | 0.745 | Si 78% |
| 147 | 11.95 to 12.02 | 0.26 | 0.02 | 0.742 | O 51% |
| 148 | 11.96 to 12.10 | 0.21 | 0.01 | 0.741 | Si 70% |
| 149 | 12.22 to 12.27 | 0.37 | 0.01 | 0.733 | Si 80% |
| 150 | 12.25 to 12.39 | 0.35 | 0.01 | 0.731 | Si 80% |
| 151 | 12.63 to 12.68 | 0.35 | 0.02 | 0.719 | Si 81% |
| 152 | 12.72 to 12.79 | 0.27 | 0.01 | 0.715 | Si 81% |
| 153 | 12.76 to 12.85 | 0.26 | 0.01 | 0.713 | Si 80% |
| 154 | 12.89 to 12.94 | 0.32 | 0.02 | 0.709 | Si 81% |
| 155 | 12.92 to 13.00 | 0.29 | 0.02 | 0.708 | Si 81% |
| 156 | 12.99 to 13.09 | 0.27 | 0.01 | 0.704 | Si 81% |
| 157 | 13.38 to 13.47 | 0.33 | 0.01 | 0.690 | Si 83% |
| 158 | 13.40 to 13.52 | 0.33 | 0.01 | 0.688 | Si 83% |
| 159 | 13.48 to 13.57 | 0.34 | 0.01 | 0.687 | Si 83% |
| 160 | 13.54 to 13.67 | 0.32 | 0.01 | 0.684 | Si 83% |
| 161 | 13.59 to 13.71 | 0.31 | 0.02 | 0.682 | Si 83% |
| 162 | 13.69 to 13.76 | 0.38 | 0.03 | 0.679 | Si 83% |
| 163 | 13.78 to 13.92 | 0.35 | 0.01 | 0.674 | Si 83% |
| 164 | 13.90 to 13.98 | 0.34 | 0.01 | 0.672 | Si 83% |
| 165 | 13.94 to 14.03 | 0.35 | 0.02 | 0.669 | Si 82% |
| 166 | 13.97 to 14.11 | 0.38 | 0.02 | 0.667 | Si 80% |
| 167 | 14.04 to 14.22 | 0.35 | 0.02 | 0.664 | Si 83% |
| 168 | 14.10 to 14.31 | 0.36 | 0.01 | 0.660 | Si 81% |
| 169 | 14.28 to 14.47 | 0.37 | 0.01 | 0.657 | Si 80% |
| 170 | 14.31 to 14.50 | 0.37 | 0.01 | 0.654 | Si 79% |
| 171 | 14.39 to 14.54 | 0.35 | 0.00 | 0.652 | Si 85% |
| 172 | 14.52 to 14.66 | 0.32 | 0.01 | 0.648 | Si 86% |
| 173 | 15.70 to 15.73 | 0.63 | 0.01 | 0.606 | Si 62% |
| 174 | 21.29 to 21.31 | 0.27 | 0.00 | 0.411 | Si 86% |
| 175 | 21.72 to 21.73 | 0.40 | 0.00 | 0.398 | Si 82% |
| 176 | 21.74 to 21.75 | 0.41 | 0.00 | 0.397 | Si 80% |
| 177 | 30.59 to 30.81 | 0.02 | 0.03 | 0.180 | O 77% |
| 178 | 30.71 to 30.94 | 0.04 | 0.03 | 0.177 | O 76% |
| 179 | 31.03 to 31.21 | 0.06 | 0.00 | 0.174 | O 77% |
| 180 | 33.63 to 33.65 | −0.10 | 0.00 | 0.134 | O 85% |

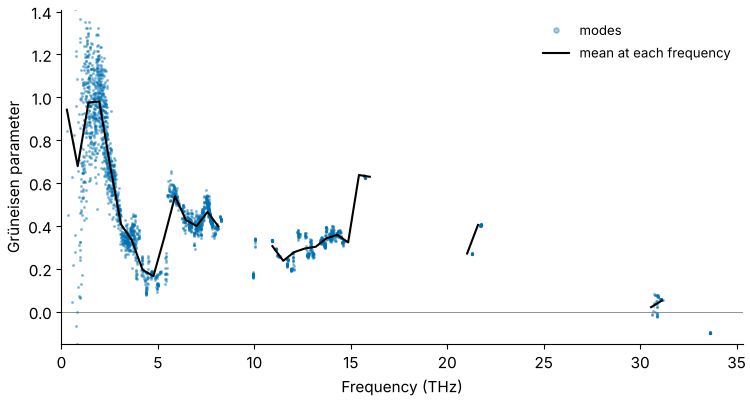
The volume Grüneisen parameters of 2,500 modes of F2 picked at random from the mesh, of which 13 lie outside the plot. A positive one softens as the crystal swells. Modes with a negative one hold 0.3% of the heat capacity at 300 K.

#### Expansion to first order

Warming at a fixed cell builds up a thermal pressure, positive in compression, whose slope with temperature is Σ c·γᵢ/V over the modes, where c is a mode's heat capacity. Letting the cell yield turns that into α = S·Σ c·γ/V. At 300 K, Cv = 2.6436 k per atom and V = 26.136 Å³ per atom, so Cv/V = 1.3965 MPa/K.

| Direction | γ, weighted by heat capacity | Thermal pressure's slope (MPa/K) | α (10⁻⁶/K) |
| --- | --- | --- | --- |
| xx | 0.536 | 0.749 | 13.56 |
| yy | 0.574 | 0.802 | 2.81 |
| zz | 0.539 | 0.753 | 13.98 |
| yz | 0.000 | 0.000 | 0.00 |
| xz | 0.004 | 0.005 | 0.86 |
| xy | 0.000 | 0.000 | 0.00 |

The first three add up to a volume coefficient of 30.4×10⁻⁶/K, and the shears are engineering strains. The tensor's principal values are 2.8, 13.3, 14.3×10⁻⁶/K. Zero-point motion alone swells the static cell by 0.34% in volume. The heat capacity at constant pressure adds T·V·α·C·α, which is 0.0130 k per atom at 300 K.

| T (K) | γ = αBV/Cv | α along a (10⁻⁶/K) | along b | along c | α volume | Volume over the static one (%) | Cp (J/(K mol of atoms)) |
| --- | --- | --- | --- | --- | --- | --- | --- |
| 30 | 0.870 | 5.83 | −1.56 | 6.18 | 10.46 | 0.349 | 4.686 |
| 40 | 0.814 | 7.59 | −1.63 | 8.01 | 13.97 | 0.361 | 6.698 |
| 50 | 0.767 | 8.77 | −1.51 | 9.24 | 16.51 | 0.376 | 8.400 |
| 75 | 0.687 | 10.52 | −0.87 | 11.05 | 20.70 | 0.423 | 11.757 |
| 100 | 0.640 | 11.50 | −0.15 | 12.04 | 23.39 | 0.479 | 14.266 |
| 125 | 0.610 | 12.13 | 0.49 | 12.67 | 25.29 | 0.540 | 16.194 |
| 150 | 0.589 | 12.56 | 1.03 | 13.08 | 26.68 | 0.605 | 17.697 |
| 200 | 0.563 | 13.09 | 1.86 | 13.57 | 28.53 | 0.743 | 19.813 |
| 250 | 0.548 | 13.39 | 2.42 | 13.83 | 29.64 | 0.889 | 21.172 |
| 300 | 0.539 | 13.56 | 2.81 | 13.98 | 30.36 | 1.039 | 22.088 |
| 350 | 0.532 | 13.68 | 3.08 | 14.07 | 30.83 | 1.192 | 22.734 |
| 400 | 0.527 | 13.75 | 3.28 | 14.13 | 31.16 | 1.347 | 23.207 |
| 450 | 0.523 | 13.80 | 3.42 | 14.17 | 31.40 | 1.503 | 23.564 |
| 500 | 0.521 | 13.84 | 3.53 | 14.20 | 31.57 | 1.661 | 23.841 |
| 600 | 0.517 | 13.89 | 3.68 | 14.23 | 31.81 | 1.978 | 24.241 |
| 700 | 0.514 | 13.91 | 3.78 | 14.25 | 31.95 | 2.297 | 24.513 |
| 800 | 0.512 | 13.93 | 3.85 | 14.27 | 32.05 | 2.617 | 24.711 |
| 900 | 0.511 | 13.94 | 3.89 | 14.27 | 32.12 | 2.938 | 24.864 |
| 1000 | 0.510 | 13.95 | 3.93 | 14.28 | 32.17 | 3.259 | 24.986 |

Under 30 K the mesh is too coarse for the few modes that count.

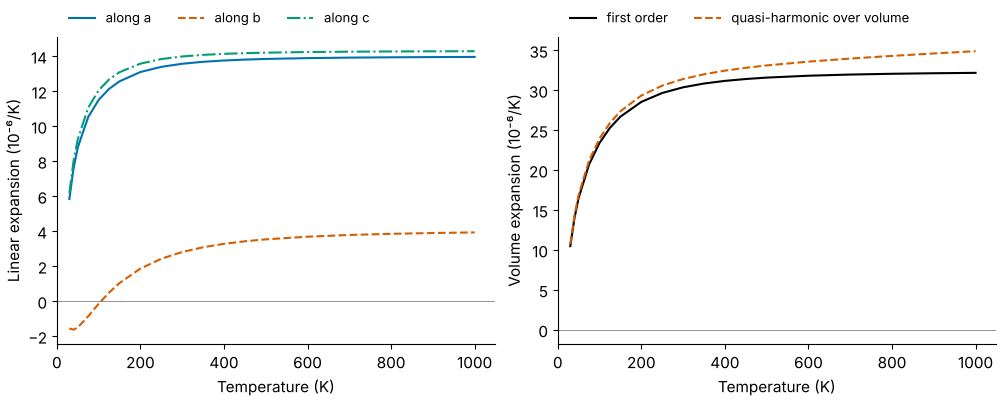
The coefficients of thermal expansion of F2, along the conventional cell's axes to first order (left) and of its volume (right). The quasi-harmonic curve ends where its least free energy leaves the volumes in the fit, or at 1,000 K.

#### The quasi-harmonic approximation over volume

At each of these volumes the cell's shape and the atoms were relaxed in the static potential, and the phonons were calculated again. Energies are in meV per atom, the static one being measured from the static minimum.

| Change (%) | Volume (Å³/atom) | Static energy | Static pressure (GPa) | Lowest mode (THz) | Mean (THz) | Phonons' free energy at 0 K | 300 K | 600 K | 900 K | In the fit |
| --- | --- | --- | --- | --- | --- | --- | --- | --- | --- | --- |
| −3.5 | 25.221 | 2.67 | 0.972 | 0.10 | 6.743 | 41.83 | −14.52 | −145.72 | −315.62 | yes |
| −2.0 | 25.613 | 0.84 | 0.528 | 0.09 | 6.708 | 41.61 | −15.18 | −146.98 | −317.49 | yes |
| −1.0 | 25.874 | 0.21 | 0.256 | 0.09 | 6.685 | 41.47 | −15.62 | −147.83 | −318.74 | yes |
| 0.0 | 26.136 | 0.00 | 0.000 | 0.08 | 6.663 | 41.33 | −16.05 | −148.64 | −319.94 | yes |
| 1.0 | 26.397 | 0.20 | −0.240 | 0.08 | 6.641 | 41.20 | −16.46 | −149.42 | −321.11 | yes |
| 2.0 | 26.658 | 0.78 | −0.466 | 0.08 | 6.620 | 41.06 | −16.87 | −150.20 | −322.27 | yes |
| 3.5 | 27.050 | 2.31 | −0.781 | 0.09 | 6.588 | 40.87 | −17.49 | −151.37 | −324.01 | yes |
| 5.0 | 27.442 | 4.57 | −1.067 | 0.08 | 6.557 | 40.68 | −18.10 | −152.53 | −325.73 | yes |
| 7.0 | 27.965 | 8.63 | −1.411 | 0.08 | 6.518 | 40.43 | −18.87 | −154.01 | −327.92 | yes |
| 9.5 | 28.619 | 15.17 | −1.787 | 0.08 | 6.470 | 40.14 | −19.80 | −155.78 | −330.55 | yes |

The static energy is fitted by a third-order Birch–Murnaghan curve, which gives the calculated pressures within 0.01 GPa, and the phonons' free energy by a parabola, which misses it at 300 K by at most 0.009 meV per atom. Their sum F is least at the equilibrium volume. There B = V·∂²F/∂V², α = (∂s/∂V)/B with s the entropy, and Cp = Cv + T·V·B·α².

| T (K) | Volume (Å³/atom) | B (GPa) | α volume (10⁻⁶/K) | The same to first order | Cp (J/(K mol of atoms)) |
| --- | --- | --- | --- | --- | --- |
| 0 | 26.2258 | 24.5 | 0.0 | 0.0 | 0.000 |
| 50 | 26.2360 | 24.5 | 16.9 | 16.5 | 8.415 |
| 75 | 26.2487 | 24.4 | 21.2 | 20.7 | 11.773 |
| 100 | 26.2632 | 24.4 | 23.9 | 23.4 | 14.283 |
| 125 | 26.2802 | 24.3 | 25.9 | 25.3 | 16.212 |
| 150 | 26.2972 | 24.2 | 27.4 | 26.7 | 17.715 |
| 200 | 26.3345 | 24.1 | 29.3 | 28.5 | 19.831 |
| 250 | 26.3745 | 24.0 | 30.6 | 29.6 | 21.190 |
| 300 | 26.4152 | 23.9 | 31.4 | 30.4 | 22.106 |
| 350 | 26.4568 | 23.7 | 32.0 | 30.8 | 22.752 |
| 400 | 26.5002 | 23.6 | 32.4 | 31.2 | 23.224 |
| 450 | 26.5426 | 23.4 | 32.8 | 31.4 | 23.582 |
| 500 | 26.5868 | 23.3 | 33.1 | 31.6 | 23.860 |
| 600 | 26.6760 | 23.0 | 33.6 | 31.8 | 24.261 |
| 700 | 26.7660 | 22.8 | 34.0 | 32.0 | 24.535 |
| 800 | 26.8569 | 22.5 | 34.3 | 32.1 | 24.737 |
| 900 | 26.9504 | 22.2 | 34.6 | 32.1 | 24.893 |
| 1000 | 27.0438 | 22.0 | 34.9 | 32.2 | 25.019 |

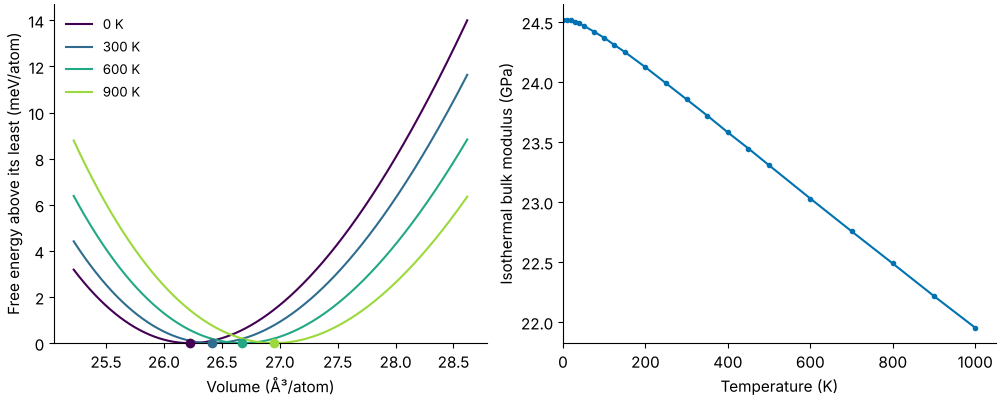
The fitted quasi-harmonic free energy of F2 against volume, each curve measured from its own lowest value, with a dot on each minimum that lies inside the range (left). The bulk modulus is the curvature at the minimum (right).

#### Error bars

The first-order calculation was repeated with a supercell of 720 atoms, a mesh of 6×6×2 and strains of ±1.0%. Its lowest mode is 0.17 THz. At 300 K the two runs give the following.

| Run | α along a (10⁻⁶/K) | along b | along c | α volume | γ = αBV/Cv | Static B (GPa) | Cp (J/(K mol of atoms)) | Entropy (J/(K mol of atoms)) |
| --- | --- | --- | --- | --- | --- | --- | --- | --- |
| Main | 13.56 | 2.81 | 13.98 | 30.36 | 0.54 | 24.78 | 22.09 | 33.81 |
| Repeated | 13.64 | 2.96 | 13.99 | 30.60 | 0.54 | 24.80 | 22.09 | 33.82 |

The fit over volume was repeated without an outer volume.

| Fit | B (GPa) | α volume (10⁻⁶/K) |
| --- | --- | --- |
| All volumes | 23.85 | 31.40 |
| Without the smallest | 23.82 | 31.42 |
| Without the largest | 23.84 | 31.42 |

The potential was tested against r²SCAN+rVV10 in a cell of 60 atoms of F2, at rest and with every atom moved at random by about 0.06 Å along each axis, one way and then the opposite way. The part of the forces that changes sign is harmonic, and the part that keeps its sign is anharmonic.

| Part | DFT's rms force (eV/Å) | The potential's over DFT's, by least squares | Rms miss |
| --- | --- | --- | --- |
| Harmonic | 1.2610 | 1.01 | 2% |
| Anharmonic | 0.3699 | 1.01 | 2% |

Scaling each set of constants to match DFT gives a further row. The expansion goes as the cubic constants over the square of the harmonic ones, γ as their plain ratio, B as the harmonic ones, and the entropy as −1.5R times their logarithm.

| Value | Source | Arithmetic | Change |
| --- | --- | --- | --- |
| Volume expansion, first order (10⁻⁶/K) | supercell, mesh and strain | 30.60 − 30.36 | 0.24 |
| Volume expansion, first order (10⁻⁶/K) | the two theories | 31.40 − 30.36 | 1.04 |
| Volume expansion, first order (10⁻⁶/K) | the overall force ratio to DFT | 30.36 × (1.01²/1.01 − 1) | 0.30 |
| Volume expansion, quasi-harmonic over volume (10⁻⁶/K) | the two theories | 30.36 − 31.40 | −1.04 |
| Volume expansion, quasi-harmonic over volume (10⁻⁶/K) | the fit's range | 31.42 − 31.40 | 0.02 |
| Volume expansion, quasi-harmonic over volume (10⁻⁶/K) | the overall force ratio to DFT | 31.40 × (1.01²/1.01 − 1) | 0.31 |
| Grüneisen parameter, αBV/Cv | supercell, mesh and strain | 0.54 − 0.54 | 0.00 |
| Grüneisen parameter, αBV/Cv | the two theories | 1.04 × 0.0177, which is BV/Cv in 10⁶ K | 0.02 |
| Grüneisen parameter, αBV/Cv | the overall force ratio to DFT | 0.54 × (1.01/1.01 − 1) | 0.00 |
| Cp (J/(K mol of atoms)) | supercell, mesh and strain | 22.09 − 22.09 | 0.00 |
| Cp (J/(K mol of atoms)) | the expansion's bar | 2 × 1.11/30.36 × 0.11, which is Cp − Cv | 0.01 |
| Vibrational entropy (J/(K mol of atoms)) | supercell, mesh and strain | 33.82 − 33.81 | 0.01 |
| Vibrational entropy (J/(K mol of atoms)) | the overall force ratio to DFT | 1.5R × ln 1.01 | 0.12 |
| Static bulk modulus (GPa) | supercell, mesh and strain | 24.80 − 24.78 | 0.02 |
| Static bulk modulus (GPa) | the overall force ratio to DFT | 24.78 × (1/1.01 − 1) | −0.25 |
| Bulk modulus, quasi-harmonic over volume (GPa) | the fit's range | 23.82 − 23.85 | −0.03 |
| Bulk modulus, quasi-harmonic over volume (GPa) | the overall force ratio to DFT | 23.85 × (1/1.01 − 1) | −0.24 |

A value's bar is the root of the sum of the squares of its changes, and at least one in the last place that is printed.

### The polymorph's values

| At 300 K | Value | Error bar | The bar covers |
| --- | --- | --- | --- |
| Volume expansion, first order (10⁻⁶/K) | 30.4 | ±1.1 | supercell, mesh and strain; the two theories; the overall force ratio to DFT |
| Volume expansion, quasi-harmonic over volume (10⁻⁶/K) | 31.4 | ±1.1 | the two theories; the fit's range; the overall force ratio to DFT |
| Grüneisen parameter, αBV/Cv | 0.54 | ±0.02 | supercell, mesh and strain; the two theories; the overall force ratio to DFT |
| Cp (J/(K mol of atoms)) | 22.09 | ±0.01 | supercell, mesh and strain; the expansion's bar |
| Vibrational entropy (J/(K mol of atoms)) | 33.81 | ±0.12 | supercell, mesh and strain; the overall force ratio to DFT |
| Static bulk modulus (GPa) | 24.8 | ±0.3 | supercell, mesh and strain; the overall force ratio to DFT |
| Bulk modulus, quasi-harmonic over volume (GPa) | 23.9 | ±0.2 | the fit's range; the overall force ratio to DFT |
| Cp (J/(g K)) | 0.316 | ±0.001 | supercell, mesh and strain; the expansion's bar |
| Debye temperature of the hot limit, from the mean square frequency (K) | 552 | not calculated | nothing |

The linear expansion of F2 at 300 K, to first order and in 10⁻⁶/K, is:

| Run | Along a | Along b | Along c | Least principal value | Middle | Greatest |
| --- | --- | --- | --- | --- | --- | --- |
| Main | 13.6 | 2.8 | 14.0 | 2.8 | 13.3 | 14.3 |
| Repeated with other settings | 13.6 | 3.0 | 14.0 | 3.0 | 13.3 | 14.3 |

No bar covers anharmonicity beyond the quasi-harmonic level or the functional's error. The test against DFT enters only as overall ratios of the forces in a fixed cell, and strains nothing, so the potential's error can be far over these bars, most of all in the bulk modulus. No separate long-range electric term is added to the phonons, so the splitting of longitudinal from transverse optical modes is missing at Γ and rough near it. Values above room temperature assume that the phase survives.

